# Simulated properties of NaInAgHgO2, polymorph F1 (part 1 of 2)

The nominal charges in NaInAgHgO2 are Na +1, In +1, Ag +1, Hg +1 and O -2. A structure search gave the polymorphs and their orderings their names. “The learned potential” is the interatomic potential of that search. PET-MAD and PET-OMat are open learned potentials, and are named wherever they're used. Our DFT code, like VASP, is a plane-wave DFT code. These logs supplement a report on the compound, whose other calculations supply the inputs that aren't derived here.

F1-1, one ordering of polymorph F1, as partly relaxed in r²SCAN+rVV10 with no U, in fractional coordinates:
Cm; a 16.793, b 3.232, c 21.442, α 90.0, β 106.9, γ 90.0
Na 2a 0.790 0.500 0.007
Na 2a 0.101 0.500 0.264
Na 2a 0.955 0.000 0.009
Na 2a 0.781 0.500 0.264
Na 2a 0.622 0.000 0.007
Na 2a 0.981 0.000 0.752
In 2a 0.782 0.000 0.137
In 2a 0.295 0.500 0.874
In 2a 0.949 0.500 0.142
In 2a 0.963 0.500 0.879
In 2a 0.615 0.500 0.137
In 2a 0.129 0.000 0.876
Ag 2a 0.229 0.000 0.504
Ag 2a 0.298 0.500 0.724
Ag 2a 0.881 0.000 0.528
Ag 2a 0.155 0.000 0.711
Ag 2a 0.181 0.500 0.604
Ag 2a 0.918 0.500 0.429
Hg 2a 0.843 0.500 0.631
Hg 2a 0.956 0.000 0.323
Hg 2a 0.051 0.000 0.516
Hg 2a 0.018 0.500 0.636
Hg 2a 0.768 0.000 0.389
Hg 2a 0.105 0.500 0.409
O 2a 0.873 0.000 0.082
O 2a 0.206 0.500 0.932
O 2a 0.390 0.500 0.822
O 2a 0.855 0.500 0.193
O 2a 0.038 0.500 0.083
O 2a 0.371 0.000 0.933
O 2a 0.051 0.500 0.822
O 2a 0.028 0.000 0.196
O 2a 0.704 0.500 0.081
O 2a 0.040 0.000 0.935
O 2a 0.219 0.000 0.820
O 2a 0.693 0.000 0.197
Na has 3 or 6 O at 2.24–2.44 Å; In has 6 O at 2.16–2.25 Å; Ag has 0 or 1 O at 2.22–2.27 Å; Ag–Ag contacts of 2.75 Å.
By those neighbours, the Na polyhedra share corners and edges with one another and form chains and sheets; the In polyhedra share edges with one another and form sheets; no two Ag share an anion; no two Hg share an anion. All the bonds between cations and anions together form isolated groups and sheets.

F1-37, an ordering of polymorph F1, as relaxed in r²SCAN+rVV10 with no U, in fractional coordinates:
Cm; a 16.911, b 3.219, c 21.386, α 90.0, β 107.5, γ 90.0
Na 2a 0.208 0.500 0.992
Na 2a 0.894 0.500 0.734
Na 2a 0.043 0.000 0.990
Na 2a 0.214 0.500 0.733
Na 2a 0.375 0.000 0.992
Na 2a 0.018 0.000 0.249
In 2a 0.214 0.000 0.860
In 2a 0.704 0.500 0.125
In 2a 0.048 0.500 0.856
In 2a 0.036 0.500 0.121
In 2a 0.381 0.500 0.861
In 2a 0.870 0.000 0.124
Ag 2a 0.772 0.000 0.500
Ag 2a 0.701 0.500 0.278
Ag 2a 0.117 0.000 0.474
Ag 2a 0.897 0.500 0.589
Ag 2a 0.845 0.000 0.288
Ag 2a 0.092 0.500 0.582
Hg 2a 0.149 0.500 0.370
Hg 2a 0.029 0.000 0.674
Hg 2a 0.957 0.000 0.497
Hg 2a 0.979 0.500 0.369
Hg 2a 0.240 0.000 0.608
Hg 2a 0.818 0.500 0.401
O 2a 0.124 0.000 0.916
O 2a 0.792 0.500 0.067
O 2a 0.610 0.500 0.179
O 2a 0.140 0.500 0.805
O 2a 0.958 0.500 0.916
O 2a 0.627 0.000 0.067
O 2a 0.949 0.500 0.178
O 2a 0.967 0.000 0.802
O 2a 0.293 0.500 0.917
O 2a 0.959 0.000 0.065
O 2a 0.780 0.000 0.179
O 2a 0.303 0.000 0.800
Na has 3 or 6 O at 2.25–2.48 Å; In has 6 O at 2.16–2.25 Å; Ag has 0 or 1 O at 2.21–2.24 Å.
By those neighbours, the Na polyhedra share corners and edges with one another and form chains and sheets; the In polyhedra share edges with one another and form sheets; no two Ag share an anion; no two Hg share an anion. All the bonds between cations and anions together form isolated groups and sheets.

A calculation below may use another cell or other axes, or relax the structure again.

## Charges and bonding of NaInAgHgO2 in polymorph F1

Values are weighted means over 2 orderings of this polymorph, ordering F1-1 (Cm) (70%) and ordering F1-37 (Cm) (28%), which together stand for 99% of its weight at 300 K. Each one's share includes the orderings that it stands for, which have no DFT of their own.

Bader's analysis divides space at the surfaces across which the electron density has no gradient, so that each nucleus has a basin. The basins were found in the density of all electrons, rebuilt from the projector-augmented waves, with the weights of Yu and Trinkle in critic2. The smooth valence density was then added up in them, since a grid can't resolve the cusps at the nuclei.

### Ordering F1-1 (Cm)

The cell has 36 atoms, and these vectors in Å, which fix the axes x, y and z and all fractional coordinates: a₁ = (0.0000, -3.2317, 0.0000); a₂ = (-8.3964, 1.6158, 0.0001); a₃ = (-2.1571, 1.6158, -20.5143). The density is that of r²SCAN+rVV10 in VASP at 600 eV, on an 11×4×2 mesh of k-points, and is tabulated on a grid of 54×144×360 points.

```
       N       E                     dE             d eps       ncg     rms          rms(c)
DAV:   1     0.138771960395E+05    0.13877E+05   -0.17782E+05 42272   0.703E+03
DAV:   2     0.493780231631E+04   -0.89394E+04   -0.83961E+04 35352   0.247E+03
DAV:   3     0.101930943555E+04   -0.39185E+04   -0.36789E+04 36680   0.109E+03
DAV:   4    -0.201999798838E+03   -0.12213E+04   -0.11235E+04 39664   0.657E+02
DAV:   5    -0.610711563037E+03   -0.40871E+03   -0.38018E+03 40880   0.530E+02
DAV:   6    -0.818717250346E+03   -0.20801E+03   -0.20133E+03 44120   0.338E+02    0.118E+02
DAV:   7    -0.677537010329E+03    0.14118E+03   -0.43040E+02 44800   0.137E+02    0.769E+01
DAV:   8    -0.672740200348E+03    0.47968E+01   -0.11978E+02 45560   0.887E+01    0.694E+01
DAV:   9    -0.674154318615E+03   -0.14141E+01   -0.37122E+01 45312   0.345E+01    0.634E+01
DAV:  10    -0.673352523353E+03    0.80180E+00   -0.96366E+00 45432   0.252E+01    0.599E+01
DAV:  11    -0.672799441968E+03    0.55308E+00   -0.26199E+01 43072   0.541E+01    0.390E+01
DAV:  12    -0.671356442823E+03    0.14430E+01   -0.73285E+00 43896   0.197E+01    0.368E+01
DAV:  13    -0.671293974571E+03    0.62468E-01   -0.22255E+00 45488   0.933E+00    0.320E+01
DAV:  14    -0.670410555436E+03    0.88342E+00   -0.15939E+00 41288   0.161E+01    0.210E+01
DAV:  15    -0.670211410164E+03    0.19915E+00   -0.67842E-01 43928   0.739E+00    0.181E+01
DAV:  16    -0.670043809116E+03    0.16760E+00   -0.32024E-01 45280   0.458E+00    0.152E+01
DAV:  17    -0.669972906147E+03    0.70903E-01   -0.17325E-01 45344   0.340E+00    0.134E+01
DAV:  18    -0.669943886671E+03    0.29019E-01   -0.37156E-02 45520   0.162E+00    0.122E+01
DAV:  19    -0.669780770496E+03    0.16312E+00   -0.14055E-01 41624   0.643E+00    0.784E+00
DAV:  20    -0.669756643629E+03    0.24127E-01   -0.22471E-01 44952   0.342E+00    0.578E+00
DAV:  21    -0.669766102788E+03   -0.94592E-02   -0.59443E-02 45504   0.163E+00    0.598E+00
DAV:  22    -0.669773851293E+03   -0.77485E-02   -0.88011E-03 42312   0.145E+00    0.645E+00
DAV:  23    -0.669754581768E+03    0.19270E-01   -0.27793E-02 43168   0.356E+00    0.322E+00
DAV:  24    -0.669756372095E+03   -0.17903E-02   -0.30312E-02 44496   0.113E+00    0.239E+00
DAV:  25    -0.669756406545E+03   -0.34450E-04   -0.82858E-03 43464   0.773E-01    0.204E+00
DAV:  26    -0.669757550807E+03   -0.11443E-02   -0.30864E-03 43032   0.772E-01    0.106E+00
DAV:  27    -0.669756554741E+03    0.99607E-03   -0.48424E-03 44248   0.737E-01    0.621E-01
DAV:  28    -0.669756683422E+03   -0.12868E-03   -0.32109E-03 42760   0.394E-01    0.497E-01
DAV:  29    -0.669756585326E+03    0.98096E-04   -0.30518E-04 34128   0.147E-01    0.525E-01
DAV:  30    -0.669756672435E+03   -0.87108E-04   -0.85021E-05 26136   0.103E-01    0.522E-01
DAV:  31    -0.669756569637E+03    0.10280E-03   -0.48857E-04 34720   0.246E-01    0.326E-01
DAV:  32    -0.669755957313E+03    0.61232E-03   -0.59389E-04 41464   0.449E-01    0.295E-01
DAV:  33    -0.669756009658E+03   -0.52345E-04   -0.59002E-04 36984   0.157E-01    0.231E-01
DAV:  34    -0.669756021330E+03   -0.11673E-04   -0.74160E-05 25272   0.762E-02    0.237E-01
DAV:  35    -0.669755999643E+03    0.21687E-04   -0.10295E-05 15800   0.560E-02    0.250E-01
DAV:  36    -0.669756200446E+03   -0.20080E-03   -0.12561E-04 27728   0.268E-01    0.167E-01
DAV:  37    -0.669756420631E+03   -0.22019E-03   -0.26884E-04 29568   0.214E-01    0.184E-01
DAV:  38    -0.669756410761E+03    0.98696E-05   -0.11340E-04 26768   0.952E-02    0.180E-01
DAV:  39    -0.669756413749E+03   -0.29878E-05   -0.92708E-06 14432   0.496E-02
   1 F= -.66975641E+03 E0= -.66974840E+03  d E =-.160355E-01
```

This is critic2's table, with the atoms in order of atomic number. Volumes are in bohr³, each of 0.14818 Å³. The last column has the valence electrons in each basin, and the columns cp, ncp and mult, which label the sites, aren't used. Nor are Pop and Lap, the sums of the whole density and its Laplacian, which the cusps spoil.

```
* Integrated atomic properties
# Integrable properties 1 to 4
# Id   cp   ncp   Name  Z   mult     Volume            Pop             Lap          electrons
  1    1    1      O    8   --   9.83753347E+01  9.35230067E+00  1.23414756E+00  7.36149433E+00
  2    2    2      O    8   --   9.82751345E+01  9.38614010E+00 -4.70802558E-01  7.35485139E+00
  3    3    3      O    8   --   8.85850707E+01  9.34333526E+00 -1.57883950E-01  7.28660228E+00
  4    4    4      O    8   --   9.55508001E+01  9.28852823E+00  8.18070194E-02  7.30428874E+00
  5    5    5      O    8   --   9.79335988E+01  9.39384043E+00  7.72554324E-03  7.35652899E+00
  6    6    6      O    8   --   9.79456715E+01  9.34971429E+00 -8.76268269E-01  7.35325890E+00
  7    7    7      O    8   --   9.82482630E+01  9.34238552E+00 -2.42079214E-01  7.34625131E+00
  8    8    8      O    8   --   9.86868975E+01  9.33300376E+00  4.98641405E-02  7.34702024E+00
  9    9    9      O    8   --   9.76118638E+01  9.41578873E+00  3.43741911E-01  7.35358032E+00
  10   10   10     O    8   --   9.74668388E+01  9.36136045E+00 -4.23312861E-02  7.35824290E+00
  11   11   11     O    8   --   8.82734369E+01  9.27648150E+00  2.44569353E-01  7.24591336E+00
  12   12   12     O    8   --   1.02270248E+02  9.39974414E+00 -1.70439203E-01  7.38709120E+00
  13   13   13     Na   11  --   5.34052457E+01  1.00353506E+01 -8.07287678E-02  6.14363295E+00
  14   14   14     Na   11  --   6.23736145E+01  1.01576910E+01 -1.92332776E-02  6.16606069E+00
  15   15   15     Na   11  --   5.31844915E+01  1.00954482E+01  7.11694050E-02  6.14409436E+00
  16   16   16     Na   11  --   5.93526445E+01  1.02586547E+01  3.34717568E-01  6.16503892E+00
  17   17   17     Na   11  --   5.26183725E+01  1.00598324E+01  8.34993620E-02  6.14528178E+00
  18   18   18     Na   11  --   5.72849635E+01  1.04366629E+01 -2.74963978E-01  6.16325142E+00
  19   19   19     Ag   47  --   1.25044397E+02  4.53738817E+01 -7.18322470E-01  1.89677165E+01
  20   20   20     Ag   47  --   1.27460022E+02  4.51885438E+01  4.24844490E-01  1.87765772E+01
  21   21   21     Ag   47  --   1.24261411E+02  4.53602251E+01  6.47647034E-01  1.89531715E+01
  22   22   22     Ag   47  --   1.31751387E+02  4.63607656E+01  3.11253409E-01  1.87639373E+01
  23   23   23     Ag   47  --   1.21204520E+02  4.56597907E+01  7.70132123E-01  1.89247220E+01
  24   24   24     Ag   47  --   1.24805247E+02  4.54288286E+01  3.39949224E-01  1.89097719E+01
  25   25   25     In   49  --   7.93109246E+01  4.54525423E+01 -3.12605603E-03  1.11442888E+01
  26   26   26     In   49  --   7.84427592E+01  5.41585008E+01 -6.33218198E-01  1.11203872E+01
  27   27   27     In   49  --   8.02370609E+01  4.69266054E+01 -3.11507333E-01  1.11242394E+01
  28   28   28     In   49  --   7.84395753E+01  4.57603135E+01 -1.12964041E-01  1.11291012E+01
  29   29   29     In   49  --   7.93915973E+01  4.54969129E+01 -1.02693426E-01  1.11475889E+01
  30   30   30     In   49  --   7.95729477E+01  4.87543216E+01 -1.94709699E-01  1.11289082E+01
  31   31   31     Hg   80  --   1.57738030E+02  7.93176864E+01 -5.60475643E-01  2.01541439E+01
  32   32   32     Hg   80  --   1.92305868E+02  7.48823962E+01 -5.22882641E-01  2.00774826E+01
  33   33   33     Hg   80  --   1.47332190E+02  7.52829132E+01  3.72880405E-01  2.00970650E+01
  34   34   34     Hg   80  --   1.67620984E+02  8.29448828E+01  7.50498661E-01  2.01533843E+01
  35   35   35     Hg   80  --   1.96905285E+02  7.90895139E+01 -1.50423465E+00  2.03134522E+01
  36   36   36     Hg   80  --   1.67162472E+02  7.65347466E+01  9.30417454E-01  2.01315793E+01
------------------------------------------------------------------------------------------------
  Sum                            3.75642917E+03  1.20125963E+03  5.17563770E-12  4.26000001E+02
```

critic2 took 6.8 s, reading the grids included, with 16 threads (AMD EPYC).

The basins hold 426.000 of the cell's 426 valence electrons, and fill 556.65 of its 556.65 Å³. An atom's charge is the valence count that the calculation gives it, less the electrons N in its basin. Its radius is that of a sphere of the basin's volume.

| Site | Atoms | Fractional position | Valence | N | Charge (e) | Volume (Å³) | Radius (Å) |
| --- | --- | --- | --- | --- | --- | --- | --- |
| Na1 | 1 | 0.710 0.428 0.993 | 7 | 6.144 | +0.856 | 7.91 | 1.24 |
| Na2 | 1 | 0.399 0.062 0.736 | 7 | 6.166 | +0.834 | 9.24 | 1.30 |
| Na3 | 1 | 0.045 0.099 0.991 | 7 | 6.144 | +0.856 | 7.88 | 1.23 |
| Na4 | 1 | 0.719 0.703 0.736 | 7 | 6.165 | +0.835 | 8.80 | 1.28 |
| Na5 | 1 | 0.378 0.762 0.993 | 7 | 6.145 | +0.855 | 7.80 | 1.23 |
| Na6 | 1 | 0.019 0.791 0.248 | 7 | 6.163 | +0.837 | 8.49 | 1.27 |
| In1 | 1 | 0.218 0.573 0.863 | 13 | 11.144 | +1.856 | 11.75 | 1.41 |
| In2 | 1 | 0.205 0.285 0.126 | 13 | 11.120 | +1.880 | 11.62 | 1.41 |
| In3 | 1 | 0.551 0.245 0.858 | 13 | 11.124 | +1.876 | 11.89 | 1.42 |
| In4 | 1 | 0.537 0.952 0.121 | 13 | 11.129 | +1.871 | 11.62 | 1.41 |
| In5 | 1 | 0.885 0.907 0.863 | 13 | 11.148 | +1.852 | 11.76 | 1.41 |
| In6 | 1 | 0.871 0.617 0.124 | 13 | 11.129 | +1.871 | 11.79 | 1.41 |
| Ag1 | 1 | 0.771 0.046 0.496 | 19 | 18.968 | +0.032 | 18.53 | 1.64 |
| Ag2 | 1 | 0.202 0.129 0.276 | 19 | 18.777 | +0.223 | 18.89 | 1.65 |
| Ag3 | 1 | 0.119 0.766 0.472 | 19 | 18.953 | +0.047 | 18.41 | 1.64 |
| Ag4 | 1 | 0.845 0.402 0.289 | 19 | 18.764 | +0.236 | 19.52 | 1.67 |
| Ag5 | 1 | 0.319 0.242 0.396 | 19 | 18.925 | +0.075 | 17.96 | 1.62 |
| Ag6 | 1 | 0.582 0.592 0.571 | 19 | 18.910 | +0.090 | 18.49 | 1.64 |
| Hg1 | 1 | 0.657 0.944 0.369 | 20 | 20.154 | -0.154 | 23.37 | 1.77 |
| Hg2 | 1 | 0.044 0.412 0.677 | 20 | 20.078 | -0.078 | 28.50 | 1.89 |
| Hg3 | 1 | 0.949 0.414 0.484 | 20 | 20.097 | -0.097 | 21.83 | 1.73 |
| Hg4 | 1 | 0.482 0.599 0.364 | 20 | 20.153 | -0.153 | 24.84 | 1.81 |
| Hg5 | 1 | 0.232 0.853 0.611 | 20 | 20.314 | -0.314 | 29.18 | 1.91 |
| Hg6 | 1 | 0.395 0.199 0.591 | 20 | 20.132 | -0.132 | 24.77 | 1.81 |
| O1 | 1 | 0.127 0.335 0.918 | 6 | 7.362 | -1.362 | 14.58 | 1.52 |
| O2 | 1 | 0.294 0.521 0.068 | 6 | 7.355 | -1.355 | 14.56 | 1.51 |
| O3 | 1 | 0.110 0.042 0.178 | 6 | 7.287 | -1.287 | 13.13 | 1.46 |
| O4 | 1 | 0.645 0.482 0.807 | 6 | 7.304 | -1.304 | 14.16 | 1.50 |
| O5 | 1 | 0.462 0.006 0.917 | 6 | 7.356 | -1.356 | 14.51 | 1.51 |
| O6 | 1 | 0.629 0.190 0.067 | 6 | 7.353 | -1.353 | 14.51 | 1.51 |
| O7 | 1 | 0.449 0.720 0.178 | 6 | 7.346 | -1.346 | 14.56 | 1.51 |
| O8 | 1 | 0.972 0.139 0.804 | 6 | 7.347 | -1.347 | 14.62 | 1.52 |
| O9 | 1 | 0.796 0.673 0.919 | 6 | 7.354 | -1.354 | 14.46 | 1.51 |
| O10 | 1 | 0.960 0.855 0.065 | 6 | 7.358 | -1.358 | 14.44 | 1.51 |
| O11 | 1 | 0.781 0.381 0.180 | 6 | 7.246 | -1.246 | 13.08 | 1.46 |
| O12 | 1 | 0.307 0.812 0.803 | 6 | 7.387 | -1.387 | 15.15 | 1.54 |

For an error bar the charges were found again in r²SCAN with lighter settings: 500 eV, a 7×3×1 mesh, a grid of 48×120×288 points and no rVV10.

```
* Integrated atomic properties
# Integrable properties 1 to 4
# Id   cp   ncp   Name  Z   mult     Volume            Pop             Lap          electrons
  1    1    1      O    8   --   9.82164032E+01  9.36675910E+00  8.00821973E-01  7.36303309E+00
  2    2    2      O    8   --   9.80495710E+01  9.31162208E+00 -5.80179883E-01  7.35363053E+00
  3    3    3      O    8   --   8.82511034E+01  9.28250903E+00 -4.31725563E-01  7.28456757E+00
  4    4    4      O    8   --   9.53261168E+01  9.30284223E+00  2.58890142E-01  7.30525486E+00
  5    5    5      O    8   --   9.77712495E+01  9.36857556E+00 -7.75313397E-02  7.35720777E+00
  6    6    6      O    8   --   9.77403116E+01  9.33740589E+00 -7.68053388E-01  7.35242087E+00
  7    7    7      O    8   --   9.79748418E+01  9.29547620E+00 -2.72352944E+00  7.34128854E+00
  8    8    8      O    8   --   9.86571946E+01  9.30317159E+00  1.25558970E-01  7.34761784E+00
  9    9    9      O    8   --   9.74387129E+01  9.32850263E+00  4.47131709E-01  7.35384580E+00
  10   10   10     O    8   --   9.72375891E+01  9.34178943E+00  1.84708065E-01  7.35678783E+00
  11   11   11     O    8   --   8.80604410E+01  9.23220858E+00  7.63798512E-01  7.24463053E+00
  12   12   12     O    8   --   1.02131012E+02  9.36564588E+00 -1.26805127E-02  7.38695688E+00
  13   13   13     Na   11  --   5.33350156E+01  1.02706518E+01 -3.19093474E-02  6.14244853E+00
  14   14   14     Na   11  --   6.22423865E+01  1.01370476E+01 -7.88315984E-02  6.16309797E+00
  15   15   15     Na   11  --   5.31120246E+01  1.00843774E+01  9.74874017E-02  6.14299363E+00
  16   16   16     Na   11  --   5.93031313E+01  1.00788312E+01 -5.94727169E-01  6.16300776E+00
  17   17   17     Na   11  --   5.25540448E+01  1.01299726E+01 -1.70820211E-01  6.14428535E+00
  18   18   18     Na   11  --   5.72292424E+01  1.02671259E+01  5.89340644E-02  6.16217331E+00
  19   19   19     Ag   47  --   1.25137613E+02  4.55663000E+01 -1.15780557E+00  1.89685553E+01
  20   20   20     Ag   47  --   1.27258528E+02  4.47939986E+01  1.77102831E+00  1.87743464E+01
  21   21   21     Ag   47  --   1.24502699E+02  4.69817533E+01  1.54709669E+00  1.89623608E+01
  22   22   22     Ag   47  --   1.31978947E+02  4.52468886E+01 -1.45467737E+00  1.87694535E+01
  23   23   23     Ag   47  --   1.21327002E+02  4.69954930E+01  2.51950717E+00  1.89251847E+01
  24   24   24     Ag   47  --   1.25184239E+02  4.55626832E+01  1.29190949E+00  1.89183175E+01
  25   25   25     In   49  --   7.97960148E+01  4.51036366E+01  9.33893292E-02  1.11458642E+01
  26   26   26     In   49  --   7.88169818E+01  4.72760268E+01 -4.32126142E-02  1.11205820E+01
  27   27   27     In   49  --   8.06796991E+01  4.53206363E+01 -4.30212052E-02  1.11253712E+01
  28   28   28     In   49  --   7.88866651E+01  4.56990820E+01  1.35916214E-01  1.11294937E+01
  29   29   29     In   49  --   7.98392816E+01  4.52701647E+01  1.82223708E-01  1.11488087E+01
  30   30   30     In   49  --   7.99727573E+01  4.83453490E+01  3.26176433E-01  1.11291307E+01
  31   31   31     Hg   80  --   1.57726587E+02  7.30278927E+01  9.53520891E-01  2.01558206E+01
  32   32   32     Hg   80  --   1.91845135E+02  7.79064939E+01  1.97151156E-01  2.00690776E+01
  33   33   33     Hg   80  --   1.46990961E+02  7.31958195E+01  1.22380620E+00  2.00852654E+01
  34   34   34     Hg   80  --   1.67800340E+02  9.36657914E+01 -1.64851553E+00  2.01566457E+01
  35   35   35     Hg   80  --   1.96562819E+02  8.02344799E+01 -1.58190722E+00  2.03066873E+01
  36   36   36     Hg   80  --   1.67492507E+02  8.68607906E+01 -1.57992848E+00  2.01437892E+01
------------------------------------------------------------------------------------------------
  Sum                            3.75642917E+03  1.20985779E+03  6.83231249E-12  4.26000003E+02
```

critic2 took 6.2 s, reading the grids included, with 16 threads (AMD EPYC).

The error bar is the size of the change in each element's mean. It covers the settings, but neither the functional nor the choice of how to divide space.

| Element | First run (e) | Lighter settings (e) | ± |
| --- | --- | --- | --- |
| Na | +0.845 | +0.847 | 0.002 |
| In | +1.868 | +1.867 | 0.001 |
| Ag | +0.117 | +0.114 | 0.004 |
| Hg | -0.155 | -0.153 | 0.002 |
| O | -1.338 | -1.337 | 0.001 |

Hirshfeld's rule divides space otherwise. It shares the density at each point among the atoms in proportion to their free, neutral densities, and usually gives smaller charges. Here it was applied to the smooth valence density of the first run.

```
* Integrated atomic properties
# Integrable properties 1 to 4
# Id   cp   ncp   Name  Z   mult     Volume            Pop             Lap          electrons
  1    1    1      O    8   --   5.70782815E+01  8.37716127E+00 -2.42776614E+00  6.38051495E+00
  2    2    2      O    8   --   5.70958278E+01  8.41416950E+00 -2.42578217E+00  6.37674034E+00
  3    3    3      O    8   --   5.43045223E+01  8.43042894E+00 -2.30310447E+00  6.36670524E+00
  4    4    4      O    8   --   5.86758348E+01  8.38461313E+00 -2.24335689E+00  6.39262950E+00
  5    5    5      O    8   --   5.68950557E+01  8.41670948E+00 -2.44279696E+00  6.37347389E+00
  6    6    6      O    8   --   5.69467280E+01  8.37782509E+00 -2.42325129E+00  6.37512637E+00
  7    7    7      O    8   --   5.87604453E+01  8.41060151E+00 -2.28408779E+00  6.40777946E+00
  8    8    8      O    8   --   5.86252994E+01  8.39953411E+00 -2.29115344E+00  6.40731769E+00
  9    9    9      O    8   --   5.67488112E+01  8.43874638E+00 -2.44014144E+00  6.37050139E+00
  10   10   10     O    8   --   5.67609447E+01  8.38520839E+00 -2.43256302E+00  6.37616426E+00
  11   11   11     O    8   --   5.51749078E+01  8.39766547E+00 -2.23749741E+00  6.35962545E+00
  12   12   12     O    8   --   5.87042964E+01  8.42575777E+00 -2.38849118E+00  6.40821868E+00
  13   13   13     Na   11  --   8.88602718E+01  1.06725195E+01  1.64475315E+00  6.77115981E+00
  14   14   14     Na   11  --   1.14561201E+02  1.08422021E+01  1.52431391E+00  6.84323125E+00
  15   15   15     Na   11  --   8.84947511E+01  1.07334556E+01  1.64235078E+00  6.77236146E+00
  16   16   16     Na   11  --   1.08081582E+02  1.09571292E+01  1.56602856E+00  6.85629806E+00
  17   17   17     Na   11  --   8.76799312E+01  1.06994224E+01  1.63677721E+00  6.77483536E+00
  18   18   18     Na   11  --   1.02344585E+02  1.11533900E+01  1.66228089E+00  6.87313632E+00
  19   19   19     Ag   47  --   1.27178139E+02  4.54315078E+01  7.91465698E-02  1.90231706E+01
  20   20   20     Ag   47  --   1.30436050E+02  4.52812446E+01  1.71707311E-01  1.88669494E+01
  21   21   21     Ag   47  --   1.27043243E+02  4.54326502E+01  9.17833470E-02  1.90235300E+01
  22   22   22     Ag   47  --   1.35190183E+02  4.64795825E+01  2.12073863E-01  1.88810761E+01
  23   23   23     Ag   47  --   1.24247786E+02  4.57441624E+01  1.05943925E-01  1.90072707E+01
  24   24   24     Ag   47  --   1.28890108E+02  4.55217190E+01  7.31108086E-02  1.89998911E+01
  25   25   25     In   49  --   1.28208554E+02  4.67999092E+01  3.32588288E+00  1.25128107E+01
  26   26   26     In   49  --   1.27768319E+02  5.55371682E+01  3.44679998E+00  1.25183898E+01
  27   27   27     In   49  --   1.31535663E+02  4.82808433E+01  3.35925707E+00  1.24980747E+01
  28   28   28     In   49  --   1.27394737E+02  4.71231721E+01  3.39269126E+00  1.25136240E+01
  29   29   29     In   49  --   1.27554616E+02  4.68307834E+01  3.27811042E+00  1.25033000E+01
  30   30   30     In   49  --   1.29961144E+02  5.01109402E+01  3.38319913E+00  1.25057256E+01
  31   31   31     Hg   80  --   1.45122028E+02  7.91105063E+01 -3.37347910E-01  1.99507189E+01
  32   32   32     Hg   80  --   1.73293956E+02  7.46520079E+01 -4.78311188E-01  1.98491948E+01
  33   33   33     Hg   80  --   1.42872295E+02  7.51647430E+01 -1.47523051E-01  1.99814267E+01
  34   34   34     Hg   80  --   1.54192511E+02  8.27323346E+01 -3.86384144E-01  1.99435692E+01
  35   35   35     Hg   80  --   1.64667535E+02  7.87418568E+01 -5.99646116E-01  1.99689262E+01
  36   36   36     Hg   80  --   1.55079026E+02  7.63679625E+01 -3.07006452E-01  1.99665333E+01
------------------------------------------------------------------------------------------------
  Sum                            3.75642917E+03  1.20125963E+03 -8.21595736E-10  4.26000001E+02
```

critic2 took 22.8 s, reading the grids included, with 16 threads (AMD EPYC).

| Element | Valence | Mean N | Hirshfeld charge (e) | Bader charge (e) |
| --- | --- | --- | --- | --- |
| Na | 7 | 6.815 | +0.185 | +0.845 |
| In | 13 | 12.509 | +0.491 | +1.868 |
| Ag | 19 | 18.967 | +0.033 | +0.117 |
| Hg | 20 | 19.943 | +0.057 | -0.155 |
| O | 6 | 6.383 | -0.383 | -1.338 |

The nominal charges are oxidation states that were assumed with the composition, and not calculated, so they need not be this structure's. Against them the mean Bader charges are Na +0.85 for +1 (85%), In +1.87 for +1 (187%), Ag +0.12 for +1 (12%), Hg -0.15 for +1 (the opposite sign) and O -1.34 for -2 (67%).

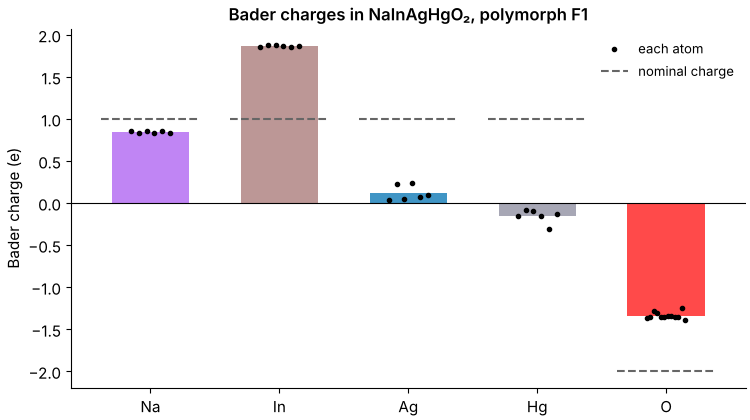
Ordering F1-1 (Cm). The Bader charge of each atom (dots) and each element's mean (bars), with the assumed nominal charges (dashed).

Neighbours are pairs with no third atom in the sphere that they span, and within 1.2 times either atom's nearest distance, with each distance scaled by the two covalent radii. A contact with under a fifth of the density of the densest one between the same elements is left out, as is one whose line dips twice. Along each pair's straight line the density of all electrons was interpolated, and its least value found. That lies close to the bond critical point of an unbent bond. It is low where closed shells touch, and higher where electrons are shared. Its place divides the distance into two radii.

| Pair | Distance (Å) | In the cell | Least density (e/Å³) | First radius (Å) | Second radius (Å) |
| --- | --- | --- | --- | --- | --- |
| In3–O4 | 2.156 | 1 | 0.539 | 1.10 | 1.06 |
| In1–O4 | 2.159 | 2 | 0.538 | 1.10 | 1.06 |
| In2–O11 | 2.171 | 2 | 0.519 | 1.11 | 1.06 |
| In4–O6 | 2.176 | 1 | 0.518 | 1.11 | 1.07 |
| In4–O7 | 2.176 | 1 | 0.519 | 1.11 | 1.07 |
| In5–O9 | 2.179 | 1 | 0.514 | 1.11 | 1.07 |
| In6–O11 | 2.183 | 1 | 0.507 | 1.11 | 1.07 |
| In5–O5 | 2.184 | 2 | 0.508 | 1.11 | 1.07 |
| In4–O3 | 2.185 | 2 | 0.501 | 1.11 | 1.07 |
| In5–O8 | 2.185 | 1 | 0.509 | 1.11 | 1.07 |
| In1–O1 | 2.191 | 1 | 0.501 | 1.12 | 1.07 |
| In4–O10 | 2.191 | 2 | 0.501 | 1.12 | 1.07 |
| In6–O7 | 2.191 | 2 | 0.499 | 1.12 | 1.07 |
| In6–O2 | 2.200 | 2 | 0.491 | 1.12 | 1.08 |
| In2–O2 | 2.204 | 1 | 0.486 | 1.12 | 1.08 |
| In3–O8 | 2.204 | 2 | 0.485 | 1.12 | 1.08 |
| In2–O3 | 2.205 | 1 | 0.482 | 1.12 | 1.08 |
| In1–O9 | 2.208 | 2 | 0.483 | 1.13 | 1.08 |
| In2–O6 | 2.209 | 2 | 0.482 | 1.13 | 1.08 |
| In3–O1 | 2.212 | 2 | 0.478 | 1.13 | 1.08 |
| In6–O10 | 2.228 | 1 | 0.463 | 1.14 | 1.09 |
| In5–O12 | 2.233 | 2 | 0.457 | 1.14 | 1.09 |
| In3–O5 | 2.236 | 1 | 0.455 | 1.14 | 1.10 |
| In1–O12 | 2.246 | 1 | 0.444 | 1.15 | 1.10 |
| Ag2–O3 | 2.215 | 1 | 0.454 | 1.15 | 1.06 |
| Ag4–O11 | 2.268 | 1 | 0.402 | 1.18 | 1.09 |
| Ag1–Hg1 | 2.835 | 1 | 0.261 | 1.39 | 1.45 |
| Ag2–Hg1 | 2.844 | 2 | 0.263 | 1.39 | 1.45 |
| Ag4–Hg4 | 2.885 | 2 | 0.243 | 1.38 | 1.50 |
| Ag6–Hg5 | 2.912 | 2 | 0.227 | 1.40 | 1.51 |
| Ag5–Hg3 | 2.924 | 2 | 0.227 | 1.40 | 1.52 |
| Ag6–Hg3 | 2.934 | 2 | 0.222 | 1.41 | 1.53 |
| Ag3–Hg1 | 2.936 | 2 | 0.219 | 1.41 | 1.53 |
| Ag1–Hg6 | 2.937 | 2 | 0.215 | 1.41 | 1.53 |
| Ag3–Hg3 | 2.942 | 1 | 0.221 | 1.41 | 1.53 |
| Ag6–Hg2 | 2.986 | 2 | 0.194 | 1.43 | 1.55 |
| Ag5–Hg4 | 2.999 | 1 | 0.199 | 1.44 | 1.56 |
| Ag3–Hg5 | 3.042 | 1 | 0.182 | 1.49 | 1.55 |
| Ag1–Hg3 | 3.073 | 1 | 0.178 | 1.48 | 1.60 |
| Ag5–Hg1 | 3.075 | 2 | 0.173 | 1.48 | 1.60 |
| Ag1–Hg5 | 3.168 | 2 | 0.144 | 1.55 | 1.62 |
| Ag3–Hg4 | 3.183 | 2 | 0.143 | 1.56 | 1.62 |
| Ag6–Hg6 | 3.277 | 1 | 0.125 | 1.57 | 1.70 |
| Hg5–Hg6 | 2.891 | 1 | 0.278 | 1.45 | 1.45 |
| Hg1–Hg4 | 2.913 | 1 | 0.274 | 1.46 | 1.46 |
| Hg2–Hg6 | 3.094 | 2 | 0.188 | 1.55 | 1.55 |
| Hg3–Hg6 | 3.144 | 2 | 0.172 | 1.57 | 1.57 |
| Hg3–Hg4 | 3.219 | 2 | 0.150 | 1.61 | 1.61 |
| Hg1–Hg1 | 3.232 | 1 | 0.154 | 1.62 | 1.62 |
| Hg2–Hg2 | 3.232 | 1 | 0.154 | 1.62 | 1.62 |
| Hg3–Hg3 | 3.232 | 1 | 0.151 | 1.62 | 1.62 |
| Hg4–Hg4 | 3.232 | 1 | 0.150 | 1.62 | 1.62 |
| Hg5–Hg5 | 3.232 | 1 | 0.155 | 1.62 | 1.62 |
| Hg6–Hg6 | 3.232 | 1 | 0.150 | 1.62 | 1.62 |
| Ag2–Ag5 | 2.746 | 1 | 0.281 | 1.37 | 1.37 |
| Ag2–Ag4 | 2.839 | 2 | 0.220 | 1.42 | 1.42 |
| Ag3–Ag6 | 2.895 | 2 | 0.208 | 1.45 | 1.45 |
| Ag1–Ag3 | 2.940 | 2 | 0.194 | 1.47 | 1.47 |
| Ag4–Ag5 | 2.952 | 2 | 0.189 | 1.48 | 1.48 |
| Ag1–Ag5 | 2.977 | 2 | 0.178 | 1.49 | 1.49 |
| Ag1–Ag1 | 3.232 | 1 | 0.126 | 1.62 | 1.62 |
| Ag2–Ag2 | 3.232 | 1 | 0.118 | 1.62 | 1.62 |
| Ag3–Ag3 | 3.232 | 1 | 0.127 | 1.62 | 1.62 |
| Ag4–Ag4 | 3.232 | 1 | 0.122 | 1.62 | 1.62 |
| Ag5–Ag5 | 3.232 | 1 | 0.122 | 1.62 | 1.62 |
| Ag6–Ag6 | 3.232 | 1 | 0.127 | 1.62 | 1.62 |
| Na4–O4 | 2.243 | 1 | 0.182 | 1.01 | 1.23 |
| Na6–O7 | 2.278 | 2 | 0.168 | 1.03 | 1.25 |
| Na2–O8 | 2.279 | 2 | 0.168 | 1.03 | 1.25 |
| Na3–O1 | 2.365 | 1 | 0.135 | 1.06 | 1.30 |
| Na4–O12 | 2.367 | 2 | 0.137 | 1.07 | 1.30 |
| Na5–O10 | 2.384 | 2 | 0.129 | 1.07 | 1.31 |
| Na1–O6 | 2.388 | 1 | 0.127 | 1.07 | 1.31 |
| Na2–O12 | 2.390 | 1 | 0.130 | 1.08 | 1.31 |
| Na5–O9 | 2.396 | 2 | 0.125 | 1.08 | 1.32 |
| Na3–O5 | 2.408 | 2 | 0.121 | 1.08 | 1.32 |
| Na1–O2 | 2.416 | 2 | 0.119 | 1.09 | 1.33 |
| Na5–O2 | 2.416 | 1 | 0.119 | 1.09 | 1.33 |
| Na6–O3 | 2.421 | 1 | 0.120 | 1.09 | 1.33 |
| Na1–O1 | 2.422 | 2 | 0.118 | 1.09 | 1.33 |
| Na3–O10 | 2.423 | 1 | 0.118 | 1.09 | 1.33 |
| Na1–O9 | 2.430 | 1 | 0.116 | 1.09 | 1.34 |
| Na3–O6 | 2.432 | 2 | 0.115 | 1.09 | 1.34 |
| Na5–O5 | 2.437 | 1 | 0.115 | 1.10 | 1.34 |
| Na6–In6 | 3.064 | 1 | 0.072 | 1.23 | 1.84 |
| Na2–In3 | 3.089 | 1 | 0.070 | 1.24 | 1.85 |
| Na5–In4 | 3.226 | 1 | 0.060 | 1.26 | 1.97 |
| Na3–In5 | 3.247 | 1 | 0.058 | 1.27 | 1.98 |
| Na3–In4 | 3.253 | 2 | 0.057 | 1.27 | 1.98 |
| Na1–In1 | 3.263 | 2 | 0.056 | 1.27 | 1.99 |
| Na2–Hg6 | 3.082 | 1 | 0.068 | 1.20 | 1.88 |
| Na4–Hg5 | 3.188 | 2 | 0.059 | 1.24 | 1.94 |
| Na6–Hg4 | 3.192 | 2 | 0.056 | 1.24 | 1.95 |
| Na2–Hg5 | 3.262 | 1 | 0.056 | 1.24 | 2.02 |
| Na4–Hg2 | 3.271 | 2 | 0.045 | 1.28 | 2.00 |
| Na6–Hg1 | 3.355 | 2 | 0.048 | 1.27 | 2.08 |
| Na2–Hg2 | 3.461 | 2 | 0.036 | 1.35 | 2.11 |
| Na6–Ag2 | 2.953 | 1 | 0.068 | 1.21 | 1.74 |
| Na6–Ag4 | 3.291 | 1 | 0.039 | 1.32 | 1.97 |
| Na4–Ag6 | 3.613 | 1 | 0.038 | 1.37 | 2.24 |
| Na1–Na3 | 3.200 | 2 | 0.034 | 1.60 | 1.60 |
| Na1–Na1 | 3.232 | 1 | 0.033 | 1.62 | 1.62 |
| Na3–Na3 | 3.232 | 1 | 0.033 | 1.62 | 1.62 |
| Na4–Na4 | 3.232 | 1 | 0.033 | 1.62 | 1.62 |
| Na5–Na5 | 3.232 | 1 | 0.036 | 1.62 | 1.62 |
| Na1–Na5 | 3.240 | 2 | 0.034 | 1.59 | 1.65 |
| Na3–Na5 | 3.255 | 2 | 0.035 | 1.63 | 1.63 |

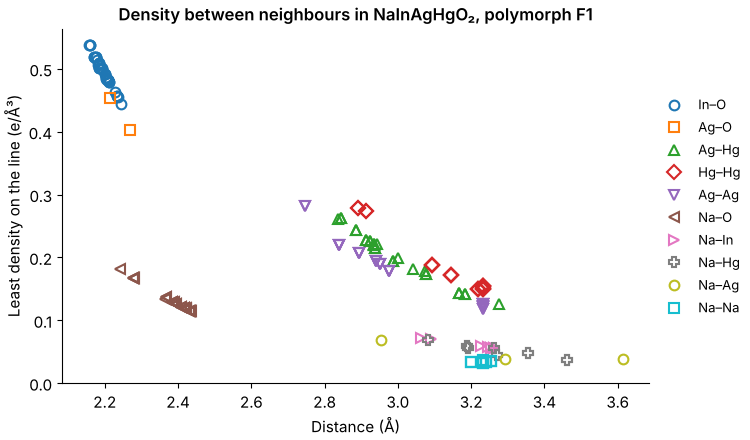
Ordering F1-1 (Cm). The least electron density on the straight line between each pair of neighbours, against their distance.

This is the density in e/Å³ along the densest contact of each pair of elements, against the share of the way from the first atom to the second.

| Share | In–O, 2.16 Å | Ag–O, 2.22 Å | Ag–Hg, 2.84 Å | Hg–Hg, 2.89 Å | Ag–Ag, 2.75 Å | Na–O, 2.24 Å | Na–In, 3.06 Å | Na–Hg, 3.08 Å | Na–Ag, 2.95 Å | Na–Na, 3.23 Å |
| --- | --- | --- | --- | --- | --- | --- | --- | --- | --- | --- |
| 0.15 | 27.7 | 23.1 | 15.3 | 19.6 | 16 | 12.3 | 4.82 | 4.74 | 5.5 | 3.96 |
| 0.20 | 18.1 | 14.6 | 7.65 | 8.31 | 8.44 | 5.26 | 1.44 | 1.42 | 1.72 | 1.11 |
| 0.25 | 9.68 | 8.35 | 3.18 | 3.45 | 3.65 | 2.17 | 0.448 | 0.442 | 0.555 | 0.329 |
| 0.30 | 4.57 | 4.16 | 1.36 | 1.52 | 1.6 | 0.909 | 0.164 | 0.158 | 0.199 | 0.113 |
| 0.35 | 2.14 | 2.03 | 0.656 | 0.756 | 0.782 | 0.411 | 0.0859 | 0.0801 | 0.0924 | 0.0541 |
| 0.40 | 1.09 | 1.04 | 0.38 | 0.44 | 0.452 | 0.227 | 0.0717 | 0.069 | 0.0683 | 0.0399 |
| 0.45 | 0.672 | 0.616 | 0.28 | 0.311 | 0.32 | 0.182 | 0.0786 | 0.0846 | 0.0757 | 0.0369 |
| 0.50 | 0.543 | 0.466 | 0.265 | 0.278 | 0.281 | 0.214 | 0.0961 | 0.121 | 0.103 | 0.0364 |
| 0.55 | 0.575 | 0.475 | 0.317 | 0.314 | 0.31 | 0.311 | 0.127 | 0.187 | 0.158 | 0.0369 |
| 0.60 | 0.736 | 0.609 | 0.465 | 0.444 | 0.434 | 0.488 | 0.189 | 0.309 | 0.266 | 0.0399 |
| 0.65 | 1.07 | 0.901 | 0.81 | 0.76 | 0.761 | 0.803 | 0.336 | 0.564 | 0.511 | 0.0541 |
| 0.70 | 1.64 | 1.44 | 1.63 | 1.52 | 1.58 | 1.36 | 0.738 | 1.14 | 1.11 | 0.113 |
| 0.75 | 2.59 | 2.34 | 3.69 | 3.45 | 3.67 | 2.29 | 1.96 | 2.62 | 2.68 | 0.329 |
| 0.80 | 4.03 | 3.77 | 8.76 | 8.29 | 8.52 | 3.77 | 5.78 | 6.59 | 6.72 | 1.11 |
| 0.85 | 5.95 | 5.72 | 20.5 | 19.6 | 16.1 | 5.81 | 15.5 | 16.3 | 14.4 | 3.96 |

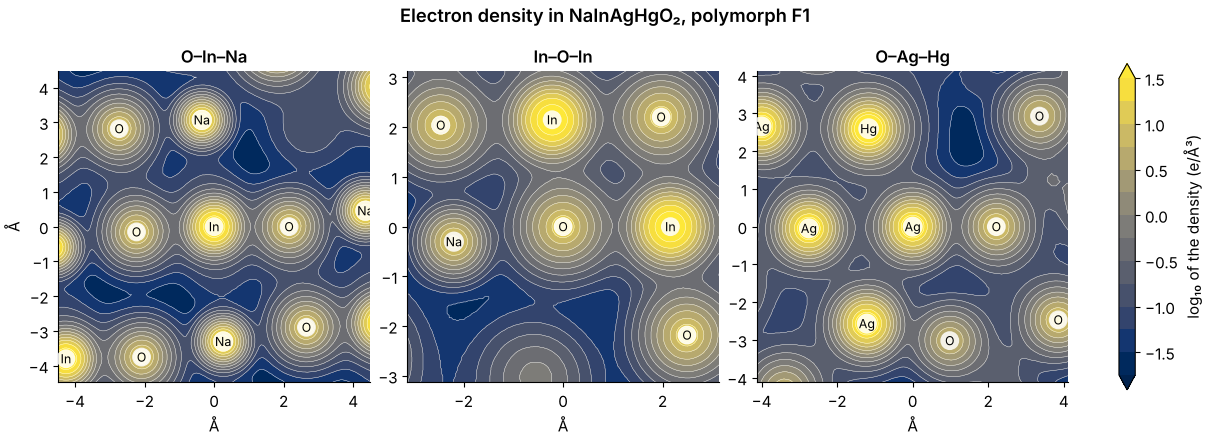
Ordering F1-1 (Cm). The density of all electrons in planes through O–In–Na, In–O–In and O–Ag–Hg, with contours a quarter of a decade apart. Atoms within 0.35 Å of a plane are labelled.

The electron localisation function, ELF, is near 1 where electrons pair, 0.5 in a uniform gas, and near 0 between closed shells. It was found from the smooth valence orbitals on a grid of 20×54×126 points, so it is only qualitative near a nucleus, and means nothing inside the cores. These are its values along the same lines.

| Share | In–O | Ag–O | Ag–Hg | Hg–Hg | Ag–Ag | Na–O | Na–In | Na–Hg | Na–Ag | Na–Na |
| --- | --- | --- | --- | --- | --- | --- | --- | --- | --- | --- |
| 0.25 | 0.06 | 0.62 | 0.54 | 0.51 | 0.54 | 0.30 | 0.23 | 0.27 | 0.30 | 0.22 |
| 0.30 | 0.14 | 0.56 | 0.40 | 0.42 | 0.42 | 0.29 | 0.05 | 0.07 | 0.10 | 0.04 |
| 0.35 | 0.20 | 0.42 | 0.26 | 0.33 | 0.30 | 0.14 | 0.01 | 0.01 | 0.02 | 0.01 |
| 0.40 | 0.20 | 0.26 | 0.19 | 0.27 | 0.23 | 0.04 | 0.02 | 0.04 | 0.02 | 0.01 |
| 0.45 | 0.16 | 0.14 | 0.17 | 0.23 | 0.20 | 0.03 | 0.04 | 0.16 | 0.06 | 0.02 |
| 0.50 | 0.16 | 0.10 | 0.19 | 0.22 | 0.18 | 0.14 | 0.06 | 0.31 | 0.11 | 0.02 |
| 0.55 | 0.31 | 0.20 | 0.24 | 0.23 | 0.18 | 0.45 | 0.09 | 0.36 | 0.16 | 0.02 |
| 0.60 | 0.57 | 0.45 | 0.28 | 0.28 | 0.20 | 0.70 | 0.10 | 0.36 | 0.21 | 0.01 |
| 0.65 | 0.76 | 0.71 | 0.34 | 0.33 | 0.28 | 0.80 | 0.15 | 0.37 | 0.28 | 0.01 |
| 0.70 | 0.83 | 0.82 | 0.42 | 0.42 | 0.42 | 0.84 | 0.22 | 0.41 | 0.39 | 0.04 |
| 0.75 | 0.83 | 0.83 | 0.52 | 0.51 | 0.55 | 0.85 | 0.21 | 0.49 | 0.53 | 0.22 |

| Pair | Mean ELF where the density is least |
| --- | --- |
| In–O | 0.17 |
| Ag–O | 0.12 |
| Ag–Hg | 0.15 |
| Hg–Hg | 0.15 |
| Ag–Ag | 0.14 |
| Na–O | 0.03 |
| Na–In | 0.02 |
| Na–Hg | 0.03 |
| Na–Ag | 0.03 |
| Na–Na | 0.02 |

Its maxima above 0.6 that lie over 0.45 Å from every nucleus mark bonding pairs, lone pairs, or the closed outer shell of an anion or a cation. One this close to a heavy atom can lie inside its core. In a void with almost no density the function is unreliable. Those over 0.5 Å beyond the nearest atom's covalent radius aren't listed. This is the highest beside each site.

| Nearest site | ELF | Fractional position | Distance (Å) | Next nearest | Its distance (Å) |
| --- | --- | --- | --- | --- | --- |
| O4 | 0.87 | 0.650 0.500 0.778 | 0.61 | Na4 | 1.83 |
| O7 | 0.87 | 0.450 0.722 0.206 | 0.58 | Na6 | 1.91 |
| O6 | 0.87 | 0.600 0.204 0.040 | 0.58 | Na1 | 2.02 |
| O2 | 0.86 | 0.300 0.519 0.040 | 0.58 | Na1 | 2.02 |
| O5 | 0.86 | 0.500 0.019 0.944 | 0.58 | Na3 | 1.99 |
| O1 | 0.86 | 0.100 0.315 0.944 | 0.57 | Na3 | 1.96 |
| O9 | 0.86 | 0.800 0.667 0.952 | 0.69 | Na5 | 2.00 |
| O10 | 0.86 | 0.950 0.870 0.032 | 0.69 | Na3 | 2.01 |
| O8 | 0.86 | 0.900 0.130 0.778 | 0.58 | Na2 | 1.80 |
| O12 | 0.85 | 0.300 0.815 0.770 | 0.67 | Na4 | 2.01 |
| O11 | 0.85 | 0.600 0.352 0.175 | 0.60 | In2 | 1.63 |
| O3 | 0.85 | 0.950 0.000 0.183 | 0.58 | In4 | 1.80 |
| Ag2 | 0.63 | 0.100 0.093 0.262 | 0.51 | O3 | 1.83 |
| Ag4 | 0.62 | 0.850 0.370 0.270 | 0.50 | O11 | 1.85 |
| Ag6 | 0.62 | 0.550 0.574 0.548 | 0.53 | Hg3 | 2.52 |
| Ag3 | 0.62 | 0.100 0.704 0.476 | 0.53 | Hg3 | 2.42 |
| Ag5 | 0.62 | 0.350 0.296 0.381 | 0.53 | Hg4 | 2.53 |
| Ag1 | 0.62 | 0.800 0.111 0.492 | 0.54 | Hg3 | 2.53 |

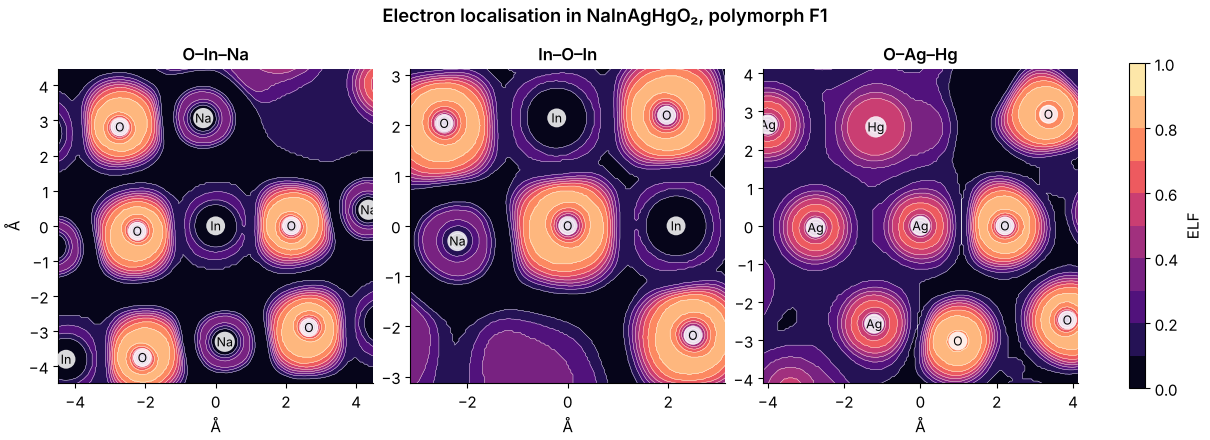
Ordering F1-1 (Cm). The electron localisation function of the valence electrons in planes through O–In–Na, In–O–In and O–Ag–Hg. Atoms within 0.35 Å of a plane are labelled, and values inside their cores mean nothing. Any specks or ragged edges where the density is low are numerical noise.

VASP averages an electron's electrostatic energy in the smooth density over a small sphere round each nucleus. Between atoms of one element, a lower energy tends to bind the core electrons more tightly. It isn't a core level, which also feels exchange and correlation, and the true shape of the atom's own shells inside its sphere. So calculated core levels can split by more or less. These are VASP's values in eV, with the atoms in order of atomic number.

```
 average (electrostatic) potential at core
       1-118.0587       2-118.1567       3-118.5799       4-118.0957       5-118.1223
       6-118.2100       7-118.2089       8-118.2391       9-118.2251      10-118.1431
      11-118.5151      12-118.2645      13 -47.5376      14 -48.4984      15 -47.5013
      16 -48.4163      17 -47.4733      18 -48.4298      19 -94.7198      20 -94.3690
      21 -94.7351      22 -94.2952      23 -94.6753      24 -94.7671      25 -77.7370
      26 -77.8224      27 -77.7525      28 -77.7702      29 -77.8303      30 -77.7963
      31 -96.1330      32 -95.6842      33 -96.0916      34 -96.0654      35 -95.9687
      36 -96.0673
```

| Site | Energy at the core (eV) | Below the element's mean (eV) | Madelung potential of the Bader charges (V) | Of the nominal charges (V) |
| --- | --- | --- | --- | --- |
| Na1 | -47.538 | -0.44 | -10.10 | -113.70 |
| Na2 | -48.498 | +0.52 | -7.22 | -12.09 |
| Na3 | -47.501 | -0.47 | -10.11 | -113.78 |
| Na4 | -48.416 | +0.44 | -7.20 | -11.60 |
| Na5 | -47.473 | -0.50 | -10.01 | -113.82 |
| Na6 | -48.430 | +0.45 | -7.83 | -7.17 |
| In1 | -77.737 | -0.05 | -18.59 | -93.79 |
| In2 | -77.822 | +0.04 | -19.95 | -90.16 |
| In3 | -77.752 | -0.03 | -19.13 | -92.37 |
| In4 | -77.770 | -0.01 | -19.42 | -92.12 |
| In5 | -77.830 | +0.05 | -18.30 | -93.52 |
| In6 | -77.796 | +0.01 | -19.43 | -90.63 |
| Ag1 | -94.720 | +0.13 | -1.65 | +101.01 |
| Ag2 | -94.369 | -0.22 | -3.11 | +17.14 |
| Ag3 | -94.735 | +0.14 | -1.57 | +100.69 |
| Ag4 | -94.295 | -0.30 | -3.12 | +25.81 |
| Ag5 | -94.675 | +0.08 | -0.96 | +86.14 |
| Ag6 | -94.767 | +0.17 | -1.71 | +87.40 |
| Hg1 | -96.133 | +0.13 | +1.12 | +75.03 |
| Hg2 | -95.684 | -0.32 | -0.09 | +33.06 |
| Hg3 | -96.092 | +0.09 | -0.58 | +100.67 |
| Hg4 | -96.065 | +0.06 | +1.04 | +71.54 |
| Hg5 | -95.969 | -0.03 | +2.22 | +71.21 |
| Hg6 | -96.067 | +0.07 | -0.04 | +79.34 |
| O1 | -118.059 | -0.18 | +15.68 | -76.06 |
| O2 | -118.157 | -0.08 | +15.32 | -74.59 |
| O3 | -118.580 | +0.34 | +14.08 | -27.27 |
| O4 | -118.096 | -0.14 | +15.07 | -32.35 |
| O5 | -118.122 | -0.11 | +15.82 | -75.82 |
| O6 | -118.210 | -0.02 | +15.32 | -74.52 |
| O7 | -118.209 | -0.03 | +15.72 | -27.33 |
| O8 | -118.239 | 0.00 | +16.08 | -29.79 |
| O9 | -118.225 | -0.01 | +16.01 | -75.88 |
| O10 | -118.143 | -0.09 | +15.61 | -74.92 |
| O11 | -118.515 | +0.28 | +12.99 | -26.86 |
| O12 | -118.264 | +0.03 | +17.11 | -28.33 |

The Madelung potentials are Ewald sums over point charges at the other nuclei. A higher one binds electrons more tightly, but it leaves out the atom's own charge and the shapes of its neighbours, so it need not follow small shifts. Their energy, E = ½ Σ qV, is -7.07 eV per atom with the Bader charges and 16.27 with the nominal ones.

### Ordering F1-37 (Cm)

The cell has 36 atoms, and these vectors in Å, which fix the axes x, y and z and all fractional coordinates: a₁ = (0.0000, -3.2193, 0.0000); a₂ = (-8.4556, 1.6096, -0.0049); a₃ = (-2.0077, 1.6096, -20.3963). The density is that of r²SCAN+rVV10 in VASP at 600 eV, on an 11×4×2 mesh of k-points, and is tabulated on a grid of 54×144×360 points.

```
       N       E                     dE             d eps       ncg     rms          rms(c)
DAV:   1     0.138118072610E+05    0.13812E+05   -0.17902E+05 42416   0.704E+03
DAV:   2     0.495851816538E+04   -0.88533E+04   -0.83047E+04 35176   0.247E+03
DAV:   3     0.102087552103E+04   -0.39376E+04   -0.36982E+04 36464   0.109E+03
DAV:   4    -0.201464053236E+03   -0.12223E+04   -0.11233E+04 39600   0.658E+02
DAV:   5    -0.614900620448E+03   -0.41344E+03   -0.38458E+03 41008   0.530E+02
DAV:   6    -0.819293376434E+03   -0.20439E+03   -0.19777E+03 44024   0.338E+02    0.119E+02
DAV:   7    -0.678515803603E+03    0.14078E+03   -0.42479E+02 44920   0.136E+02    0.801E+01
DAV:   8    -0.671942232730E+03    0.65736E+01   -0.11801E+02 45488   0.894E+01    0.729E+01
DAV:   9    -0.674076982854E+03   -0.21348E+01   -0.37088E+01 45296   0.353E+01    0.669E+01
DAV:  10    -0.674343257378E+03   -0.26627E+00   -0.85394E+00 45616   0.238E+01    0.649E+01
DAV:  11    -0.676157106694E+03   -0.18138E+01   -0.24206E+01 41208   0.546E+01    0.476E+01
DAV:  12    -0.670335215865E+03    0.58219E+01   -0.16450E+01 43856   0.350E+01    0.412E+01
DAV:  13    -0.670532900338E+03   -0.19768E+00   -0.58110E+00 45560   0.144E+01    0.375E+01
DAV:  14    -0.670613800606E+03   -0.80900E-01   -0.97310E-01 45608   0.736E+00    0.370E+01
DAV:  15    -0.669970899778E+03    0.64290E+00   -0.11026E+00 37128   0.149E+01    0.296E+01
DAV:  16    -0.670051415177E+03   -0.80515E-01   -0.61697E-01 41312   0.710E+00    0.226E+01
DAV:  17    -0.670030025396E+03    0.21390E-01   -0.17682E-01 44696   0.396E+00    0.215E+01
DAV:  18    -0.669879054002E+03    0.15097E+00   -0.75756E-02 42840   0.298E+00    0.194E+01
DAV:  19    -0.669772139175E+03    0.10691E+00   -0.92605E-02 43304   0.269E+00    0.175E+01
DAV:  20    -0.669788620133E+03   -0.16481E-01   -0.47935E-02 43480   0.201E+00    0.172E+01
DAV:  21    -0.669682225257E+03    0.10639E+00   -0.62167E-02 39872   0.387E+00    0.135E+01
DAV:  22    -0.669649496575E+03    0.32729E-01   -0.85148E-02 43592   0.228E+00    0.109E+01
DAV:  23    -0.669631526804E+03    0.17970E-01   -0.28963E-02 44696   0.154E+00    0.938E+00
DAV:  24    -0.669620253161E+03    0.11274E-01   -0.13444E-02 44568   0.106E+00    0.844E+00
DAV:  25    -0.669609957305E+03    0.10296E-01   -0.99395E-03 41608   0.106E+00    0.623E+00
DAV:  26    -0.669595314610E+03    0.14643E-01   -0.17101E-02 43400   0.161E+00    0.385E+00
DAV:  27    -0.669586290562E+03    0.90240E-02   -0.34804E-02 44272   0.183E+00    0.200E+00
DAV:  28    -0.669588519343E+03   -0.22288E-02   -0.23974E-02 45144   0.100E+00    0.180E+00
DAV:  29    -0.669588257716E+03    0.26163E-03   -0.23325E-03 40576   0.338E-01    0.167E+00
DAV:  30    -0.669588470044E+03   -0.21233E-03   -0.47915E-04 29984   0.196E-01    0.169E+00
DAV:  31    -0.669587175722E+03    0.12943E-02   -0.34832E-03 41096   0.723E-01    0.940E-01
DAV:  32    -0.669586997974E+03    0.17775E-03   -0.23885E-03 38248   0.434E-01    0.104E+00
DAV:  33    -0.669586765495E+03    0.23248E-03   -0.70261E-04 41520   0.271E-01    0.931E-01
DAV:  34    -0.669586658077E+03    0.10742E-03   -0.19907E-04 28680   0.145E-01    0.874E-01
DAV:  35    -0.669585947779E+03    0.71030E-03   -0.67513E-04 39696   0.386E-01    0.483E-01
DAV:  36    -0.669585652230E+03    0.29555E-03   -0.21237E-03 42408   0.517E-01    0.117E-01
DAV:  37    -0.669585779432E+03   -0.12720E-03   -0.12946E-03 37344   0.195E-01    0.106E-01
DAV:  38    -0.669585788153E+03   -0.87207E-05   -0.10877E-04 26376   0.856E-02    0.106E-01
DAV:  39    -0.669585787222E+03    0.93100E-06   -0.15498E-05 16592   0.646E-02
   1 F= -.66958579E+03 E0= -.66957956E+03  d E =-.124532E-01
```

This is critic2's table, with the atoms in order of atomic number. Volumes are in bohr³, each of 0.14818 Å³. The last column has the valence electrons in each basin, and the columns cp, ncp and mult, which label the sites, aren't used. Nor are Pop and Lap, the sums of the whole density and its Laplacian, which the cusps spoil.

```
* Integrated atomic properties
# Integrable properties 1 to 4
# Id   cp   ncp   Name  Z   mult     Volume            Pop             Lap          electrons
  1    1    1      O    8   --   9.86637436E+01  9.35444530E+00 -2.58015816E-01  7.36122953E+00
  2    2    2      O    8   --   9.86639812E+01  9.35933245E+00  4.74253179E-02  7.35574448E+00
  3    3    3      O    8   --   8.92152542E+01  9.31988667E+00 -2.39424702E+00  7.28367569E+00
  4    4    4      O    8   --   9.73189316E+01  9.28199910E+00 -9.65181532E-02  7.30711349E+00
  5    5    5      O    8   --   9.82623014E+01  9.37151155E+00 -1.24401506E-01  7.35723736E+00
  6    6    6      O    8   --   9.83264955E+01  9.43981792E+00  6.01007767E-01  7.35359051E+00
  7    7    7      O    8   --   9.85148878E+01  9.34194626E+00 -1.19668873E+00  7.34720650E+00
  8    8    8      O    8   --   9.69306238E+01  9.37394151E+00 -7.23745301E-03  7.34381408E+00
  9    9    9      O    8   --   9.79681628E+01  9.37399332E+00 -8.46272934E-02  7.35388735E+00
  10   10   10     O    8   --   9.78412504E+01  9.37566350E+00 -1.80588408E-01  7.35866922E+00
  11   11   11     O    8   --   8.82039920E+01  9.25241084E+00  3.69762273E-01  7.24408863E+00
  12   12   12     O    8   --   1.02763552E+02  9.40271880E+00 -8.01763890E-02  7.38620219E+00
  13   13   13     Na   11  --   5.35396974E+01  1.03097357E+01  1.20347919E-01  6.14313175E+00
  14   14   14     Na   11  --   6.11916383E+01  1.02243234E+01 -3.31512517E-01  6.16891575E+00
  15   15   15     Na   11  --   5.33483339E+01  1.00683551E+01 -1.33775203E-01  6.14349643E+00
  16   16   16     Na   11  --   6.07248472E+01  1.01536229E+01 -3.02670626E-01  6.16602947E+00
  17   17   17     Na   11  --   5.28045295E+01  1.01585713E+01  1.37930083E-02  6.14480825E+00
  18   18   18     Na   11  --   5.76351593E+01  1.01439592E+01  8.47105729E-01  6.16301691E+00
  19   19   19     Ag   47  --   1.21791707E+02  4.57445789E+01  6.69632274E-01  1.89591757E+01
  20   20   20     Ag   47  --   1.27627317E+02  6.95672535E+01  3.39917145E+00  1.87576389E+01
  21   21   21     Ag   47  --   1.24036715E+02  4.54377219E+01 -3.83941466E-01  1.89485850E+01
  22   22   22     Ag   47  --   1.35971282E+02  4.54044240E+01 -4.00572910E-01  1.90023051E+01
  23   23   23     Ag   47  --   1.32129047E+02  4.52334626E+01 -6.65781445E-02  1.87362299E+01
  24   24   24     Ag   47  --   1.28265631E+02  4.57480595E+01  2.85303257E-02  1.89517302E+01
  25   25   25     In   49  --   7.95761468E+01  4.54810246E+01  4.95748703E-02  1.11454152E+01
  26   26   26     In   49  --   7.87125451E+01  5.05010622E+01 -2.42839528E-01  1.11189993E+01
  27   27   27     In   49  --   8.03227318E+01  4.54128956E+01  5.37648073E-02  1.11236595E+01
  28   28   28     In   49  --   7.86493041E+01  4.58220275E+01 -2.75894793E-02  1.11280582E+01
  29   29   29     In   49  --   7.95643660E+01  4.58046604E+01 -3.69229843E-02  1.11473891E+01
  30   30   30     In   49  --   7.97013151E+01  4.55892342E+01 -1.37734552E-01  1.11278375E+01
  31   31   31     Hg   80  --   1.59128604E+02  8.45220897E+01 -1.18936276E-01  2.01586148E+01
  32   32   32     Hg   80  --   1.89942362E+02  7.52423814E+01 -6.90139149E-02  2.00872627E+01
  33   33   33     Hg   80  --   1.46811744E+02  8.15922828E+01  1.74508866E+00  2.00961899E+01
  34   34   34     Hg   80  --   1.66880468E+02  8.13425190E+01 -9.18904809E-01  2.01479197E+01
  35   35   35     Hg   80  --   1.93127772E+02  7.78639703E+01  1.86472883E-01  2.03401429E+01
  36   36   36     Hg   80  --   1.42323333E+02  8.01011685E+01 -5.38184109E-01  2.00409890E+01
------------------------------------------------------------------------------------------------
  Sum                            3.74647977E+03  1.22971705E+03  4.04898337E-12  4.26000000E+02
```

critic2 took 7.3 s, reading the grids included, with 16 threads (AMD EPYC).

The basins hold 426.000 of the cell's 426 valence electrons, and fill 555.17 of its 555.17 Å³. An atom's charge is the valence count that the calculation gives it, less the electrons N in its basin. Its radius is that of a sphere of the basin's volume.

| Site | Atoms | Fractional position | Valence | N | Charge (e) | Volume (Å³) | Radius (Å) |
| --- | --- | --- | --- | --- | --- | --- | --- |
| Na1 | 1 | 0.708 0.424 0.992 | 7 | 6.143 | +0.857 | 7.93 | 1.24 |
| Na2 | 1 | 0.394 0.055 0.734 | 7 | 6.169 | +0.831 | 9.07 | 1.29 |
| Na3 | 1 | 0.043 0.096 0.990 | 7 | 6.144 | +0.856 | 7.91 | 1.24 |
| Na4 | 1 | 0.714 0.695 0.733 | 7 | 6.166 | +0.834 | 9.00 | 1.29 |
| Na5 | 1 | 0.375 0.759 0.992 | 7 | 6.145 | +0.855 | 7.82 | 1.23 |
| Na6 | 1 | 0.018 0.787 0.249 | 7 | 6.163 | +0.837 | 8.54 | 1.27 |
| In1 | 1 | 0.214 0.567 0.860 | 13 | 11.145 | +1.855 | 11.79 | 1.41 |
| In2 | 1 | 0.204 0.283 0.125 | 13 | 11.119 | +1.881 | 11.66 | 1.41 |
| In3 | 1 | 0.548 0.239 0.856 | 13 | 11.124 | +1.876 | 11.90 | 1.42 |
| In4 | 1 | 0.536 0.951 0.121 | 13 | 11.128 | +1.872 | 11.65 | 1.41 |
| In5 | 1 | 0.881 0.901 0.861 | 13 | 11.147 | +1.853 | 11.79 | 1.41 |
| In6 | 1 | 0.870 0.616 0.124 | 13 | 11.128 | +1.872 | 11.81 | 1.41 |
| Ag1 | 1 | 0.772 0.043 0.500 | 19 | 18.959 | +0.041 | 18.05 | 1.63 |
| Ag2 | 1 | 0.201 0.125 0.278 | 19 | 18.758 | +0.242 | 18.91 | 1.65 |
| Ag3 | 1 | 0.117 0.760 0.474 | 19 | 18.949 | +0.051 | 18.38 | 1.64 |
| Ag4 | 1 | 0.397 0.204 0.589 | 19 | 19.002 | -0.002 | 20.15 | 1.69 |
| Ag5 | 1 | 0.845 0.402 0.288 | 19 | 18.736 | +0.264 | 19.58 | 1.67 |
| Ag6 | 1 | 0.592 0.602 0.582 | 19 | 18.952 | +0.048 | 19.01 | 1.66 |
| Hg1 | 1 | 0.649 0.929 0.370 | 20 | 20.159 | -0.159 | 23.58 | 1.78 |
| Hg2 | 1 | 0.029 0.384 0.674 | 20 | 20.087 | -0.087 | 28.15 | 1.89 |
| Hg3 | 1 | 0.957 0.417 0.497 | 20 | 20.096 | -0.096 | 21.76 | 1.73 |
| Hg4 | 1 | 0.479 0.589 0.369 | 20 | 20.148 | -0.148 | 24.73 | 1.81 |
| Hg5 | 1 | 0.240 0.871 0.608 | 20 | 20.340 | -0.340 | 28.62 | 1.90 |
| Hg6 | 1 | 0.318 0.234 0.401 | 20 | 20.041 | -0.041 | 21.09 | 1.71 |
| O1 | 1 | 0.124 0.331 0.916 | 6 | 7.361 | -1.361 | 14.62 | 1.52 |
| O2 | 1 | 0.292 0.518 0.067 | 6 | 7.356 | -1.356 | 14.62 | 1.52 |
| O3 | 1 | 0.110 0.042 0.179 | 6 | 7.284 | -1.284 | 13.22 | 1.47 |
| O4 | 1 | 0.640 0.476 0.805 | 6 | 7.307 | -1.307 | 14.42 | 1.51 |
| O5 | 1 | 0.458 0.001 0.916 | 6 | 7.357 | -1.357 | 14.56 | 1.51 |
| O6 | 1 | 0.627 0.187 0.067 | 6 | 7.354 | -1.354 | 14.57 | 1.52 |
| O7 | 1 | 0.449 0.719 0.178 | 6 | 7.347 | -1.347 | 14.60 | 1.52 |
| O8 | 1 | 0.967 0.133 0.802 | 6 | 7.344 | -1.344 | 14.36 | 1.51 |
| O9 | 1 | 0.793 0.668 0.917 | 6 | 7.354 | -1.354 | 14.52 | 1.51 |
| O10 | 1 | 0.959 0.853 0.065 | 6 | 7.359 | -1.359 | 14.50 | 1.51 |
| O11 | 1 | 0.780 0.381 0.179 | 6 | 7.244 | -1.244 | 13.07 | 1.46 |
| O12 | 1 | 0.303 0.805 0.800 | 6 | 7.386 | -1.386 | 15.23 | 1.54 |

For an error bar the charges were found again in r²SCAN with lighter settings: 500 eV, a 7×3×1 mesh, a grid of 48×120×288 points and no rVV10.

```
* Integrated atomic properties
# Integrable properties 1 to 4
# Id   cp   ncp   Name  Z   mult     Volume            Pop             Lap          electrons
  1    1    1      O    8   --   9.84362452E+01  9.40610089E+00  1.35963602E+00  7.35740749E+00
  2    2    2      O    8   --   9.85045336E+01  9.43630001E+00 -3.92255751E-01  7.35603998E+00
  3    3    3      O    8   --   8.89432985E+01  9.26554273E+00 -1.55075948E+00  7.28358479E+00
  4    4    4      O    8   --   9.70582535E+01  9.33712877E+00  6.63165763E-01  7.30639796E+00
  5    5    5      O    8   --   9.80528939E+01  9.46482385E+00  7.91536525E-01  7.35321116E+00
  6    6    6      O    8   --   9.81865488E+01  9.32856851E+00 -1.40143927E+00  7.35414506E+00
  7    7    7      O    8   --   9.84705462E+01  9.30555352E+00  1.64192806E+00  7.34733508E+00
  8    8    8      O    8   --   9.67903461E+01  9.37076849E+00 -1.03883010E-01  7.34361689E+00
  9    9    9      O    8   --   9.77455167E+01  9.47615644E+00  4.22595555E-01  7.35049921E+00
  10   10   10     O    8   --   9.76757229E+01  9.33562553E+00 -1.20169419E+00  7.35893013E+00
  11   11   11     O    8   --   8.80466850E+01  9.20654349E+00 -4.23831328E-01  7.24449989E+00
  12   12   12     O    8   --   1.02571439E+02  9.32725806E+00  5.09360435E-01  7.38501142E+00
  13   13   13     Na   11  --   5.34682220E+01  1.01655292E+01 -4.97598014E-01  6.14237850E+00
  14   14   14     Na   11  --   6.09918955E+01  1.00869483E+01  1.41804168E-01  6.16783970E+00
  15   15   15     Na   11  --   5.32758462E+01  1.01001304E+01 -3.91060676E-03  6.14279350E+00
  16   16   16     Na   11  --   6.05915034E+01  1.01033987E+01  2.88344624E-01  6.16393079E+00
  17   17   17     Na   11  --   5.27429897E+01  1.01577792E+01 -5.01618151E-02  6.14406243E+00
  18   18   18     Na   11  --   5.75480888E+01  1.00606705E+01 -1.38661700E-01  6.16156245E+00
  19   19   19     Ag   47  --   1.22070319E+02  5.70083839E+01  2.18757068E+00  1.89665721E+01
  20   20   20     Ag   47  --   1.27340947E+02  4.71594547E+01  4.41041047E-01  1.87516538E+01
  21   21   21     Ag   47  --   1.24158075E+02  4.52202925E+01 -5.26795405E+00  1.89533286E+01
  22   22   22     Ag   47  --   1.36167868E+02  4.53521972E+01 -1.47209095E-01  1.90040484E+01
  23   23   23     Ag   47  --   1.32269409E+02  4.51996310E+01 -3.20151592E-01  1.87365681E+01
  24   24   24     Ag   47  --   1.28892007E+02  4.50560753E+01  7.15910350E-02  1.89653486E+01
  25   25   25     In   49  --   8.00483912E+01  4.71708559E+01  1.79897213E-01  1.11493878E+01
  26   26   26     In   49  --   7.90999532E+01  5.72420955E+01  1.28961774E-01  1.11206001E+01
  27   27   27     In   49  --   8.07542176E+01  4.51886136E+01  2.63650939E-01  1.11273179E+01
  28   28   28     In   49  --   7.90836662E+01  4.68467536E+01  3.52389436E-01  1.11299869E+01
  29   29   29     In   49  --   8.00038824E+01  4.74817633E+01  2.81078043E-01  1.11511462E+01
  30   30   30     In   49  --   8.01035433E+01  4.55848502E+01  1.72061952E-01  1.11296224E+01
  31   31   31     Hg   80  --   1.59299786E+02  7.35862985E+01 -1.00685151E+00  2.01646390E+01
  32   32   32     Hg   80  --   1.89672171E+02  8.18786011E+01 -2.35819826E+00  2.00815276E+01
  33   33   33     Hg   80  --   1.46644521E+02  1.06340990E+02  7.26636534E+00  2.00926921E+01
  34   34   34     Hg   80  --   1.66869058E+02  7.98306490E+01 -2.81955394E+00  2.01508523E+01
  35   35   35     Hg   80  --   1.92781538E+02  7.47560585E+01 -7.30932592E-01  2.03258662E+01
  36   36   36     Hg   80  --   1.42119844E+02  7.71706481E+01  1.25206760E+00  2.00356001E+01
------------------------------------------------------------------------------------------------
  Sum                            3.74647977E+03  1.24100904E+03  1.70206071E-11  4.26000005E+02
```

critic2 took 3.9 s, reading the grids included, with 16 threads (Intel(R) Xeon(R) Processor).

The error bar is the size of the change in each element's mean. It covers the settings, but neither the functional nor the choice of how to divide space.

| Element | First run (e) | Lighter settings (e) | ± |
| --- | --- | --- | --- |
| Na | +0.845 | +0.846 | 0.001 |
| In | +1.868 | +1.865 | 0.003 |
| Ag | +0.107 | +0.104 | 0.004 |
| Hg | -0.145 | -0.142 | 0.003 |
| O | -1.338 | -1.337 | 0.001 |

Hirshfeld's rule divides space otherwise. It shares the density at each point among the atoms in proportion to their free, neutral densities, and usually gives smaller charges. Here it was applied to the smooth valence density of the first run.

```
* Integrated atomic properties
# Integrable properties 1 to 4
# Id   cp   ncp   Name  Z   mult     Volume            Pop             Lap          electrons
  1    1    1      O    8   --   5.71831440E+01  8.37965489E+00 -2.42772328E+00  6.38044120E+00
  2    2    2      O    8   --   5.72396743E+01  8.38766632E+00 -2.42411995E+00  6.37804998E+00
  3    3    3      O    8   --   5.46112764E+01  8.40887976E+00 -2.30089499E+00  6.36561958E+00
  4    4    4      O    8   --   5.93055539E+01  8.37702536E+00 -2.24316478E+00  6.39433916E+00
  5    5    5      O    8   --   5.70267685E+01  8.39501042E+00 -2.44000385E+00  6.37465832E+00
  6    6    6      O    8   --   5.70866935E+01  8.46817203E+00 -2.42845003E+00  6.37578002E+00
  7    7    7      O    8   --   5.88144469E+01  8.40960715E+00 -2.28596445E+00  6.40808983E+00
  8    8    8      O    8   --   5.80213555E+01  8.44124568E+00 -2.29824748E+00  6.40453537E+00
  9    9    9      O    8   --   5.68740038E+01  8.39712585E+00 -2.43850772E+00  6.37083042E+00
  10   10   10     O    8   --   5.68983497E+01  8.39985266E+00 -2.43245449E+00  6.37692782E+00
  11   11   11     O    8   --   5.51144831E+01  8.37459839E+00 -2.23436630E+00  6.35843157E+00
  12   12   12     O    8   --   5.88540155E+01  8.42891467E+00 -2.39027573E+00  6.40715924E+00
  13   13   13     Na   11  --   8.92211040E+01  1.09471651E+01  1.64287093E+00  6.77089849E+00
  14   14   14     Na   11  --   1.10924167E+02  1.09100138E+01  1.51354293E+00  6.84746662E+00
  15   15   15     Na   11  --   8.88816488E+01  1.07065598E+01  1.64370199E+00  6.77197630E+00
  16   16   16     Na   11  --   1.10282290E+02  1.08486841E+01  1.54782012E+00  6.85403062E+00
  17   17   17     Na   11  --   8.80611945E+01  1.07981046E+01  1.63454989E+00  6.77431745E+00
  18   18   18     Na   11  --   1.03190201E+02  1.08625184E+01  1.66884842E+00  6.87439462E+00
  19   19   19     Ag   47  --   1.24387897E+02  4.58115095E+01  8.38715784E-02  1.90237068E+01
  20   20   20     Ag   47  --   1.31351368E+02  6.96815717E+01  1.83666420E-01  1.88696771E+01
  21   21   21     Ag   47  --   1.26739326E+02  4.55122107E+01  9.36750524E-02  1.90208966E+01
  22   22   22     Ag   47  --   1.33661668E+02  4.54097693E+01 -6.17662723E-02  1.90055774E+01
  23   23   23     Ag   47  --   1.36383109E+02  4.53798352E+01  2.49543370E-01  1.88808098E+01
  24   24   24     Ag   47  --   1.29769790E+02  4.57992706E+01 -9.02636245E-03  1.90006516E+01
  25   25   25     In   49  --   1.28898256E+02  4.68266397E+01  3.32107564E+00  1.25124225E+01
  26   26   26     In   49  --   1.28442696E+02  5.18799434E+01  3.45653525E+00  1.25171623E+01
  27   27   27     In   49  --   1.31533318E+02  4.67669867E+01  3.36176188E+00  1.24976081E+01
  28   28   28     In   49  --   1.27988215E+02  4.71849776E+01  3.39120445E+00  1.25125413E+01
  29   29   29     In   49  --   1.27861514E+02  4.71375026E+01  3.27717280E+00  1.25025012E+01
  30   30   30     In   49  --   1.30310155E+02  4.69459540E+01  3.38819838E+00  1.25048068E+01
  31   31   31     Hg   80  --   1.46378100E+02  8.43195500E+01 -3.44804407E-01  1.99590768E+01
  32   32   32     Hg   80  --   1.69587656E+02  7.49847434E+01 -4.88238753E-01  1.98326655E+01
  33   33   33     Hg   80  --   1.42573557E+02  8.14779693E+01 -1.48968471E-01  1.99842678E+01
  34   34   34     Hg   80  --   1.54133450E+02  8.11483607E+01 -3.51528141E-01  1.99559512E+01
  35   35   35     Hg   80  --   1.59389665E+02  7.74867146E+01 -6.01619063E-01  1.99670241E+01
  36   36   36     Hg   80  --   1.39499664E+02  8.00227433E+01 -1.07914580E-01  1.99647070E+01
------------------------------------------------------------------------------------------------
  Sum                            3.74647977E+03  1.22971705E+03 -1.02850468E-09  4.26000000E+02
```

critic2 took 21.2 s, reading the grids included, with 16 threads (AMD EPYC).

| Element | Valence | Mean N | Hirshfeld charge (e) | Bader charge (e) |
| --- | --- | --- | --- | --- |
| Na | 7 | 6.816 | +0.184 | +0.845 |
| In | 13 | 12.508 | +0.492 | +1.868 |
| Ag | 19 | 18.967 | +0.033 | +0.107 |
| Hg | 20 | 19.944 | +0.056 | -0.145 |
| O | 6 | 6.383 | -0.383 | -1.338 |

The nominal charges are oxidation states that were assumed with the composition, and not calculated, so they need not be this structure's. Against them the mean Bader charges are Na +0.85 for +1 (85%), In +1.87 for +1 (187%), Ag +0.11 for +1 (11%), Hg -0.15 for +1 (the opposite sign) and O -1.34 for -2 (67%).

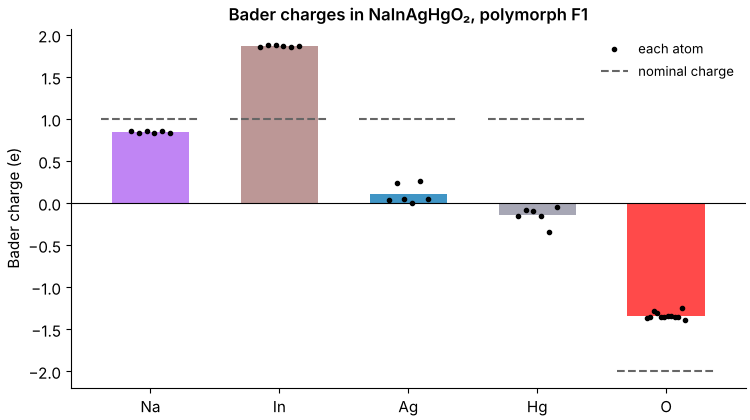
Ordering F1-37 (Cm). The Bader charge of each atom (dots) and each element's mean (bars), with the assumed nominal charges (dashed).

Neighbours are pairs with no third atom in the sphere that they span, and within 1.2 times either atom's nearest distance, with each distance scaled by the two covalent radii. A contact with under a fifth of the density of the densest one between the same elements is left out, as is one whose line dips twice. Along each pair's straight line the density of all electrons was interpolated, and its least value found. That lies close to the bond critical point of an unbent bond. It is low where closed shells touch, and higher where electrons are shared. Its place divides the distance into two radii.

| Pair | Distance (Å) | In the cell | Least density (e/Å³) | First radius (Å) | Second radius (Å) |
| --- | --- | --- | --- | --- | --- |
| In1–O4 | 2.161 | 2 | 0.537 | 1.10 | 1.06 |
| In2–O11 | 2.169 | 2 | 0.522 | 1.11 | 1.06 |
| In3–O4 | 2.169 | 1 | 0.524 | 1.11 | 1.06 |
| In4–O7 | 2.182 | 1 | 0.513 | 1.11 | 1.07 |
| In5–O5 | 2.183 | 2 | 0.510 | 1.11 | 1.07 |
| In4–O3 | 2.184 | 2 | 0.502 | 1.11 | 1.07 |
| In5–O9 | 2.187 | 1 | 0.505 | 1.12 | 1.07 |
| In4–O6 | 2.188 | 1 | 0.504 | 1.12 | 1.07 |
| In4–O10 | 2.190 | 2 | 0.502 | 1.12 | 1.07 |
| In6–O7 | 2.190 | 2 | 0.501 | 1.12 | 1.07 |
| In6–O11 | 2.190 | 1 | 0.498 | 1.12 | 1.07 |
| In5–O8 | 2.191 | 1 | 0.501 | 1.12 | 1.07 |
| In3–O8 | 2.198 | 2 | 0.491 | 1.12 | 1.08 |
| In6–O2 | 2.198 | 2 | 0.494 | 1.12 | 1.08 |
| In1–O1 | 2.200 | 1 | 0.491 | 1.12 | 1.08 |
| In2–O6 | 2.204 | 2 | 0.487 | 1.12 | 1.08 |
| In1–O9 | 2.206 | 2 | 0.485 | 1.13 | 1.08 |
| In3–O1 | 2.209 | 2 | 0.482 | 1.13 | 1.08 |
| In2–O3 | 2.215 | 1 | 0.472 | 1.13 | 1.09 |
| In2–O2 | 2.217 | 1 | 0.474 | 1.13 | 1.09 |
| In5–O12 | 2.231 | 2 | 0.459 | 1.14 | 1.09 |
| In6–O10 | 2.235 | 1 | 0.455 | 1.14 | 1.10 |
| In3–O5 | 2.249 | 1 | 0.441 | 1.15 | 1.10 |
| In1–O12 | 2.254 | 1 | 0.436 | 1.15 | 1.10 |
| Ag2–O3 | 2.213 | 1 | 0.456 | 1.15 | 1.06 |
| Ag5–O11 | 2.245 | 1 | 0.423 | 1.17 | 1.08 |
| Ag2–Hg6 | 2.769 | 1 | 0.310 | 1.36 | 1.41 |
| Ag4–Hg5 | 2.800 | 1 | 0.291 | 1.34 | 1.46 |
| Ag2–Hg1 | 2.876 | 2 | 0.250 | 1.41 | 1.47 |
| Ag6–Hg5 | 2.880 | 2 | 0.245 | 1.38 | 1.50 |
| Ag3–Hg3 | 2.890 | 1 | 0.242 | 1.39 | 1.50 |
| Ag5–Hg4 | 2.890 | 2 | 0.241 | 1.39 | 1.50 |
| Ag4–Hg2 | 2.900 | 2 | 0.229 | 1.39 | 1.51 |
| Ag6–Hg3 | 2.931 | 2 | 0.223 | 1.41 | 1.52 |
| Ag1–Hg1 | 2.937 | 1 | 0.217 | 1.44 | 1.50 |
| Ag3–Hg1 | 2.939 | 2 | 0.218 | 1.41 | 1.53 |
| Ag1–Hg6 | 2.957 | 2 | 0.211 | 1.42 | 1.54 |
| Ag4–Hg3 | 2.958 | 2 | 0.209 | 1.42 | 1.54 |
| Ag3–Hg5 | 2.978 | 1 | 0.201 | 1.46 | 1.52 |
| Ag1–Hg5 | 2.983 | 2 | 0.200 | 1.46 | 1.52 |
| Ag6–Hg2 | 2.983 | 2 | 0.196 | 1.43 | 1.55 |
| Ag5–Hg6 | 3.051 | 2 | 0.182 | 1.46 | 1.59 |
| Ag1–Hg3 | 3.157 | 1 | 0.157 | 1.52 | 1.64 |
| Ag3–Hg4 | 3.159 | 2 | 0.150 | 1.52 | 1.64 |
| Hg1–Hg4 | 2.877 | 1 | 0.288 | 1.44 | 1.44 |
| Hg4–Hg6 | 3.003 | 1 | 0.224 | 1.50 | 1.50 |
| Hg3–Hg6 | 3.078 | 2 | 0.198 | 1.54 | 1.54 |
| Hg1–Hg6 | 3.161 | 2 | 0.169 | 1.58 | 1.58 |
| Hg1–Hg1 | 3.219 | 1 | 0.157 | 1.61 | 1.61 |
| Hg2–Hg2 | 3.219 | 1 | 0.164 | 1.61 | 1.61 |
| Hg3–Hg3 | 3.219 | 1 | 0.156 | 1.61 | 1.61 |
| Hg4–Hg4 | 3.219 | 1 | 0.156 | 1.61 | 1.61 |
| Hg3–Hg4 | 3.294 | 2 | 0.134 | 1.65 | 1.65 |
| Ag2–Ag5 | 2.868 | 2 | 0.207 | 1.43 | 1.43 |
| Ag1–Ag4 | 2.876 | 2 | 0.215 | 1.44 | 1.44 |
| Ag3–Ag6 | 2.936 | 2 | 0.193 | 1.47 | 1.47 |
| Ag1–Ag3 | 2.976 | 2 | 0.183 | 1.49 | 1.49 |
| Ag1–Ag1 | 3.219 | 1 | 0.129 | 1.61 | 1.61 |
| Ag2–Ag2 | 3.219 | 1 | 0.119 | 1.61 | 1.61 |
| Ag3–Ag3 | 3.219 | 1 | 0.128 | 1.61 | 1.61 |
| Ag4–Ag4 | 3.219 | 1 | 0.128 | 1.61 | 1.61 |
| Ag5–Ag5 | 3.219 | 1 | 0.121 | 1.61 | 1.61 |
| Ag6–Ag6 | 3.219 | 1 | 0.130 | 1.61 | 1.61 |
| Ag4–Ag6 | 3.355 | 1 | 0.105 | 1.68 | 1.68 |
| Na4–O4 | 2.252 | 1 | 0.178 | 1.01 | 1.24 |
| Na6–O7 | 2.278 | 2 | 0.168 | 1.03 | 1.25 |
| Na2–O8 | 2.279 | 2 | 0.168 | 1.03 | 1.25 |
| Na4–O12 | 2.370 | 2 | 0.136 | 1.07 | 1.30 |
| Na3–O1 | 2.380 | 1 | 0.130 | 1.07 | 1.31 |
| Na5–O10 | 2.384 | 2 | 0.129 | 1.07 | 1.31 |
| Na5–O9 | 2.397 | 2 | 0.125 | 1.08 | 1.32 |
| Na2–O12 | 2.398 | 1 | 0.127 | 1.08 | 1.32 |
| Na1–O6 | 2.405 | 1 | 0.122 | 1.08 | 1.32 |
| Na3–O5 | 2.405 | 2 | 0.122 | 1.08 | 1.32 |
| Na1–O2 | 2.412 | 2 | 0.120 | 1.09 | 1.33 |
| Na1–O1 | 2.419 | 2 | 0.119 | 1.09 | 1.33 |
| Na3–O6 | 2.431 | 2 | 0.116 | 1.09 | 1.34 |
| Na5–O2 | 2.431 | 1 | 0.116 | 1.09 | 1.34 |
| Na3–O10 | 2.434 | 1 | 0.116 | 1.10 | 1.34 |
| Na1–O9 | 2.441 | 1 | 0.113 | 1.10 | 1.34 |
| Na5–O5 | 2.442 | 1 | 0.114 | 1.10 | 1.34 |
| Na6–O3 | 2.476 | 1 | 0.106 | 1.09 | 1.39 |
| Na6–In6 | 3.070 | 1 | 0.072 | 1.23 | 1.84 |
| Na2–In3 | 3.091 | 1 | 0.071 | 1.24 | 1.85 |
| Na3–In4 | 3.259 | 2 | 0.056 | 1.27 | 1.99 |
| Na1–In1 | 3.263 | 2 | 0.055 | 1.27 | 1.99 |
| Na6–Ag2 | 2.974 | 1 | 0.066 | 1.22 | 1.75 |
| Na2–Ag4 | 3.095 | 1 | 0.061 | 1.24 | 1.86 |
| Na6–Ag5 | 3.272 | 1 | 0.040 | 1.31 | 1.96 |
| Na4–Ag6 | 3.274 | 1 | 0.049 | 1.28 | 2.00 |
| Na2–Hg5 | 3.135 | 1 | 0.067 | 1.22 | 1.91 |
| Na6–Hg4 | 3.258 | 2 | 0.051 | 1.27 | 1.99 |
| Na4–Hg5 | 3.264 | 2 | 0.054 | 1.24 | 2.02 |
| Na6–Hg1 | 3.275 | 2 | 0.053 | 1.24 | 2.03 |
| Na2–Hg2 | 3.340 | 2 | 0.044 | 1.30 | 2.04 |
| Na4–Hg2 | 3.410 | 2 | 0.037 | 1.33 | 2.08 |
| Na1–Na3 | 3.215 | 2 | 0.034 | 1.61 | 1.61 |
| Na1–Na1 | 3.219 | 1 | 0.033 | 1.61 | 1.61 |
| Na2–Na2 | 3.219 | 1 | 0.040 | 1.61 | 1.61 |
| Na3–Na3 | 3.219 | 1 | 0.033 | 1.61 | 1.61 |
| Na4–Na4 | 3.219 | 1 | 0.031 | 1.61 | 1.61 |
| Na5–Na5 | 3.219 | 1 | 0.036 | 1.61 | 1.61 |
| Na6–Na6 | 3.219 | 1 | 0.041 | 1.61 | 1.61 |
| Na1–Na5 | 3.257 | 2 | 0.034 | 1.60 | 1.66 |
| Na3–Na5 | 3.266 | 2 | 0.035 | 1.63 | 1.63 |

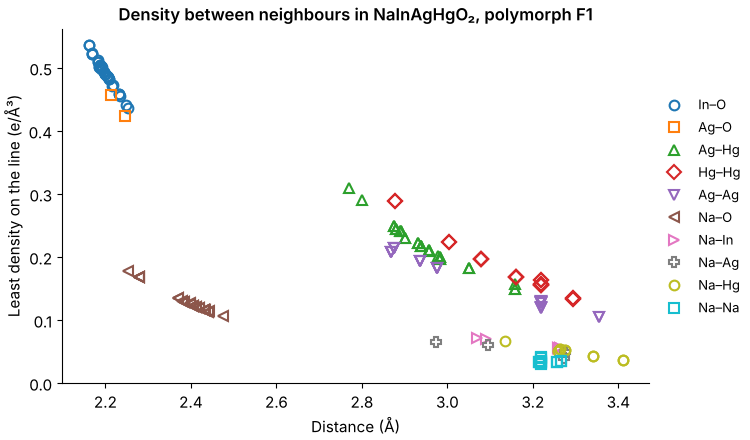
Ordering F1-37 (Cm). The least electron density on the straight line between each pair of neighbours, against their distance.

This is the density in e/Å³ along the densest contact of each pair of elements, against the share of the way from the first atom to the second.

| Share | In–O, 2.16 Å | Ag–O, 2.21 Å | Ag–Hg, 2.77 Å | Hg–Hg, 2.88 Å | Ag–Ag, 2.88 Å | Na–O, 2.25 Å | Na–In, 3.07 Å | Na–Ag, 2.97 Å | Na–Hg, 3.14 Å | Na–Na, 3.22 Å |
| --- | --- | --- | --- | --- | --- | --- | --- | --- | --- | --- |
| 0.15 | 27.6 | 23.1 | 15.8 | 19.9 | 15 | 12.2 | 4.79 | 5.37 | 4.45 | 4.02 |
| 0.20 | 18 | 14.6 | 8.22 | 8.44 | 7.33 | 5.18 | 1.42 | 1.67 | 1.3 | 1.13 |
| 0.25 | 9.6 | 8.36 | 3.52 | 3.52 | 3 | 2.13 | 0.444 | 0.534 | 0.4 | 0.338 |
| 0.30 | 4.52 | 4.17 | 1.53 | 1.55 | 1.26 | 0.891 | 0.163 | 0.191 | 0.144 | 0.118 |
| 0.35 | 2.12 | 2.03 | 0.751 | 0.78 | 0.602 | 0.402 | 0.0855 | 0.0887 | 0.0753 | 0.0581 |
| 0.40 | 1.09 | 1.05 | 0.443 | 0.456 | 0.341 | 0.222 | 0.0717 | 0.0662 | 0.0675 | 0.044 |
| 0.45 | 0.669 | 0.619 | 0.331 | 0.324 | 0.241 | 0.178 | 0.0787 | 0.0736 | 0.0835 | 0.0413 |
| 0.50 | 0.541 | 0.469 | 0.312 | 0.288 | 0.215 | 0.21 | 0.0961 | 0.0999 | 0.118 | 0.041 |
| 0.55 | 0.572 | 0.477 | 0.367 | 0.323 | 0.244 | 0.305 | 0.127 | 0.153 | 0.18 | 0.0413 |
| 0.60 | 0.731 | 0.611 | 0.533 | 0.453 | 0.346 | 0.48 | 0.188 | 0.258 | 0.292 | 0.044 |
| 0.65 | 1.06 | 0.905 | 0.922 | 0.775 | 0.608 | 0.791 | 0.332 | 0.493 | 0.524 | 0.0581 |
| 0.70 | 1.63 | 1.44 | 1.85 | 1.55 | 1.27 | 1.34 | 0.731 | 1.07 | 1.05 | 0.118 |
| 0.75 | 2.56 | 2.34 | 4.14 | 3.52 | 2.99 | 2.26 | 1.94 | 2.6 | 2.41 | 0.338 |
| 0.80 | 3.99 | 3.77 | 9.6 | 8.44 | 7.31 | 3.74 | 5.73 | 6.55 | 6.16 | 1.13 |
| 0.85 | 5.9 | 5.72 | 22.2 | 19.9 | 15 | 5.78 | 15.4 | 14.2 | 15.6 | 4.02 |

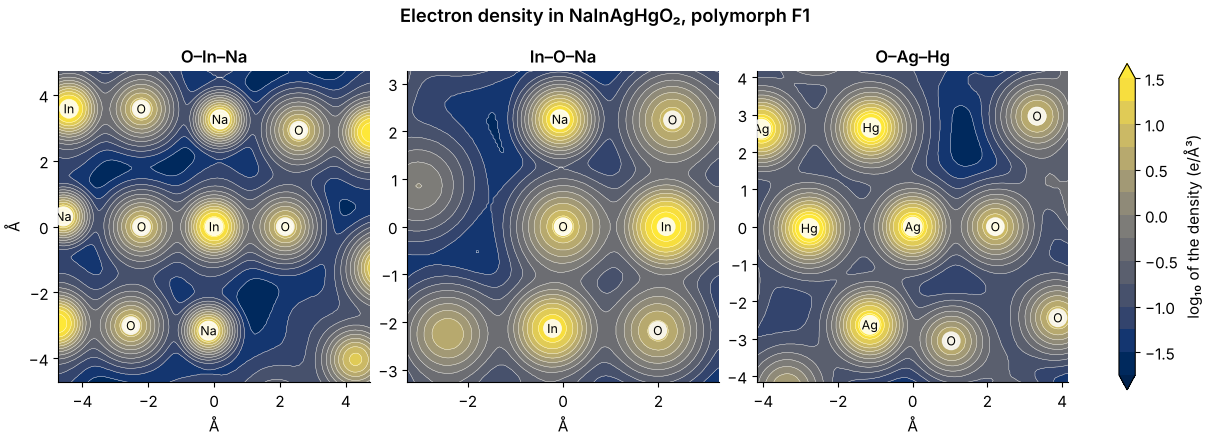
Ordering F1-37 (Cm). The density of all electrons in planes through O–In–Na, In–O–Na and O–Ag–Hg, with contours a quarter of a decade apart. Atoms within 0.35 Å of a plane are labelled.

The electron localisation function, ELF, is near 1 where electrons pair, 0.5 in a uniform gas, and near 0 between closed shells. It was found from the smooth valence orbitals on a grid of 20×54×126 points, so it is only qualitative near a nucleus, and means nothing inside the cores. These are its values along the same lines.

| Share | In–O | Ag–O | Ag–Hg | Hg–Hg | Ag–Ag | Na–O | Na–In | Na–Ag | Na–Hg | Na–Na |
| --- | --- | --- | --- | --- | --- | --- | --- | --- | --- | --- |
| 0.25 | 0.06 | 0.61 | 0.53 | 0.51 | 0.53 | 0.31 | 0.23 | 0.30 | 0.25 | 0.22 |
| 0.30 | 0.14 | 0.56 | 0.40 | 0.42 | 0.39 | 0.29 | 0.05 | 0.09 | 0.06 | 0.04 |
| 0.35 | 0.20 | 0.42 | 0.28 | 0.33 | 0.26 | 0.14 | 0.01 | 0.02 | 0.02 | 0.01 |
| 0.40 | 0.20 | 0.26 | 0.21 | 0.27 | 0.19 | 0.04 | 0.02 | 0.02 | 0.05 | 0.02 |
| 0.45 | 0.16 | 0.14 | 0.20 | 0.24 | 0.16 | 0.03 | 0.04 | 0.06 | 0.20 | 0.05 |
| 0.50 | 0.17 | 0.10 | 0.22 | 0.22 | 0.15 | 0.15 | 0.07 | 0.12 | 0.35 | 0.06 |
| 0.55 | 0.31 | 0.20 | 0.25 | 0.23 | 0.17 | 0.45 | 0.09 | 0.17 | 0.38 | 0.05 |
| 0.60 | 0.56 | 0.45 | 0.29 | 0.27 | 0.20 | 0.69 | 0.10 | 0.21 | 0.36 | 0.02 |
| 0.65 | 0.75 | 0.71 | 0.35 | 0.33 | 0.26 | 0.80 | 0.15 | 0.27 | 0.36 | 0.01 |
| 0.70 | 0.82 | 0.82 | 0.44 | 0.42 | 0.39 | 0.84 | 0.22 | 0.39 | 0.40 | 0.05 |
| 0.75 | 0.83 | 0.83 | 0.53 | 0.51 | 0.53 | 0.85 | 0.21 | 0.52 | 0.48 | 0.21 |

| Pair | Mean ELF where the density is least |
| --- | --- |
| In–O | 0.17 |
| Ag–O | 0.12 |
| Ag–Hg | 0.16 |
| Hg–Hg | 0.16 |
| Ag–Ag | 0.14 |
| Na–O | 0.03 |
| Na–In | 0.02 |
| Na–Ag | 0.03 |
| Na–Hg | 0.03 |
| Na–Na | 0.03 |

Its maxima above 0.6 that lie over 0.45 Å from every nucleus mark bonding pairs, lone pairs, or the closed outer shell of an anion or a cation. One this close to a heavy atom can lie inside its core. In a void with almost no density the function is unreliable. Those over 0.5 Å beyond the nearest atom's covalent radius aren't listed. This is the highest beside each site.

| Nearest site | ELF | Fractional position | Distance (Å) | Next nearest | Its distance (Å) |
| --- | --- | --- | --- | --- | --- |
| O4 | 0.87 | 0.650 0.500 0.778 | 0.57 | Na4 | 1.81 |
| O7 | 0.87 | 0.450 0.722 0.206 | 0.58 | Na6 | 1.90 |
| O5 | 0.87 | 0.450 0.000 0.944 | 0.59 | Na3 | 2.01 |
| O1 | 0.87 | 0.150 0.315 0.944 | 0.59 | Na3 | 1.99 |
| O9 | 0.86 | 0.850 0.667 0.944 | 0.58 | Na5 | 1.96 |
| O6 | 0.86 | 0.650 0.204 0.040 | 0.57 | Na1 | 2.02 |
| O10 | 0.86 | 0.950 0.852 0.032 | 0.67 | Na5 | 1.98 |
| O2 | 0.86 | 0.250 0.519 0.040 | 0.56 | Na1 | 2.01 |
| O8 | 0.86 | 0.950 0.130 0.770 | 0.67 | Na2 | 1.91 |
| O12 | 0.86 | 0.300 0.815 0.770 | 0.62 | Na4 | 2.06 |
| O11 | 0.85 | 0.600 0.352 0.175 | 0.59 | In2 | 1.63 |
| O3 | 0.85 | 0.950 0.000 0.183 | 0.58 | In4 | 1.79 |
| Ag2 | 0.63 | 0.300 0.111 0.262 | 0.51 | O3 | 1.89 |
| Ag5 | 0.62 | 0.950 0.407 0.270 | 0.51 | O11 | 1.92 |
| Ag4 | 0.62 | 0.400 0.222 0.563 | 0.54 | Hg3 | 2.58 |
| Ag1 | 0.62 | 0.750 0.981 0.500 | 0.52 | Ag3 | 2.55 |
| Ag6 | 0.62 | 0.750 0.611 0.579 | 0.51 | Hg5 | 2.58 |
| Ag3 | 0.62 | 0.250 0.741 0.468 | 0.51 | Hg1 | 2.70 |

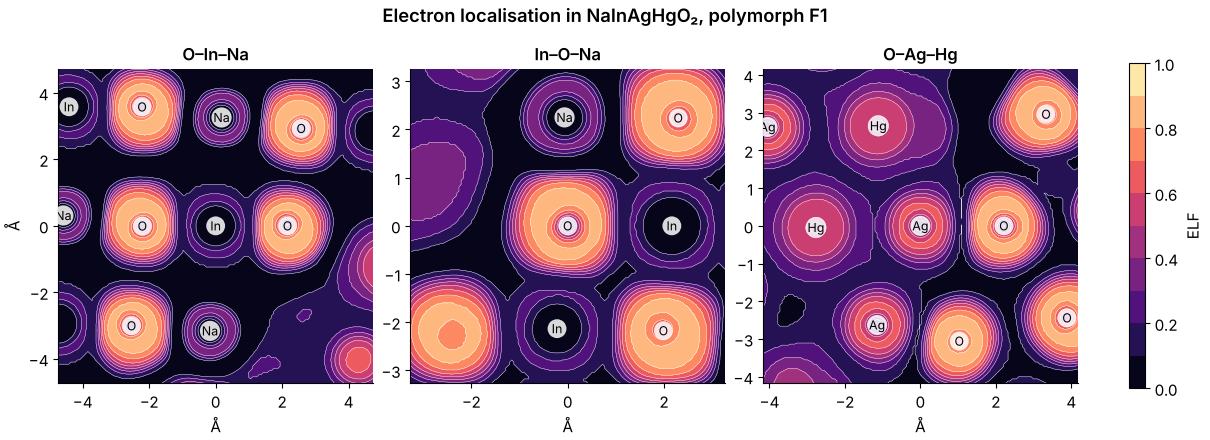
Ordering F1-37 (Cm). The electron localisation function of the valence electrons in planes through O–In–Na, In–O–Na and O–Ag–Hg. Atoms within 0.35 Å of a plane are labelled, and values inside their cores mean nothing. Any specks or ragged edges where the density is low are numerical noise.

VASP averages an electron's electrostatic energy in the smooth density over a small sphere round each nucleus. Between atoms of one element, a lower energy tends to bind the core electrons more tightly. It isn't a core level, which also feels exchange and correlation, and the true shape of the atom's own shells inside its sphere. So calculated core levels can split by more or less. These are VASP's values in eV, with the atoms in order of atomic number.

```
 average (electrostatic) potential at core
       1-118.0723       2-118.1439       3-118.5837       4-118.0936       5-118.1129
       6-118.2037       7-118.2092       8-118.2598       9-118.2246      10-118.1355
      11-118.5537      12-118.2653      13 -47.5463      14 -48.4269      15 -47.5106
      16 -48.3912      17 -47.4878      18 -48.4365      19 -94.6645      20 -94.3669
      21 -94.6827      22 -94.6519      23 -94.2631      24 -94.6417      25 -77.7369
      26 -77.8306      27 -77.7609      28 -77.7712      29 -77.8268      30 -77.8044
      31 -96.0975      32 -95.7523      33 -95.9915      34 -96.0373      35 -95.9129
      36 -96.0458
```

| Site | Energy at the core (eV) | Below the element's mean (eV) | Madelung potential of the Bader charges (V) | Of the nominal charges (V) |
| --- | --- | --- | --- | --- |
| Na1 | -47.546 | -0.42 | -9.99 | -112.60 |
| Na2 | -48.427 | +0.46 | -6.89 | -9.74 |
| Na3 | -47.511 | -0.46 | -10.00 | -112.66 |
| Na4 | -48.391 | +0.42 | -6.99 | -9.30 |
| Na5 | -47.488 | -0.48 | -9.88 | -112.68 |
| Na6 | -48.437 | +0.47 | -7.82 | -6.96 |
| In1 | -77.737 | -0.05 | -18.43 | -91.94 |
| In2 | -77.831 | +0.04 | -19.92 | -90.04 |
| In3 | -77.761 | -0.03 | -18.98 | -90.53 |
| In4 | -77.771 | -0.02 | -19.39 | -91.71 |
| In5 | -77.827 | +0.04 | -18.14 | -91.70 |
| In6 | -77.804 | +0.02 | -19.40 | -90.53 |
| Ag1 | -94.665 | +0.12 | -1.91 | +100.37 |
| Ag2 | -94.367 | -0.18 | -3.52 | +16.82 |
| Ag3 | -94.683 | +0.14 | -1.96 | +99.87 |
| Ag4 | -94.652 | +0.11 | -0.65 | +81.01 |
| Ag5 | -94.263 | -0.28 | -3.65 | +23.50 |
| Ag6 | -94.642 | +0.10 | -1.27 | +83.96 |
| Hg1 | -96.097 | +0.12 | +0.76 | +73.33 |
| Hg2 | -95.752 | -0.22 | +0.24 | +35.40 |
| Hg3 | -95.992 | +0.02 | -0.85 | +99.70 |
| Hg4 | -96.037 | +0.06 | +0.59 | +71.92 |
| Hg5 | -95.913 | -0.06 | +2.53 | +73.21 |
| Hg6 | -96.046 | +0.07 | -0.75 | +85.53 |
| O1 | -118.072 | -0.17 | +15.79 | -74.52 |
| O2 | -118.144 | -0.09 | +15.38 | -74.05 |
| O3 | -118.584 | +0.35 | +13.99 | -27.35 |
| O4 | -118.094 | -0.14 | +15.18 | -30.18 |
| O5 | -118.113 | -0.13 | +15.94 | -74.31 |
| O6 | -118.204 | -0.03 | +15.37 | -73.93 |
| O7 | -118.209 | -0.03 | +15.76 | -27.58 |
| O8 | -118.260 | +0.02 | +16.27 | -27.90 |
| O9 | -118.225 | -0.01 | +16.13 | -74.35 |
| O10 | -118.135 | -0.10 | +15.66 | -74.27 |
| O11 | -118.554 | +0.32 | +13.01 | -27.38 |
| O12 | -118.265 | +0.03 | +17.25 | -26.34 |

The Madelung potentials are Ewald sums over point charges at the other nuclei. A higher one binds electrons more tightly, but it leaves out the atom's own charge and the shapes of its neighbours, so it need not follow small shifts. Their energy, E = ½ Σ qV, is -7.07 eV per atom with the Bader charges and 16.09 with the nominal ones.

### Means over the orderings

The weights are scaled to add to one: 0.712 and 0.288. The spread is the weighted standard deviation.

| Element | Bader charge (e) | Spread between orderings (e) | Volume (Å³) |
| --- | --- | --- | --- |
| Na | +0.845 | 0.000 | 8.36 |
| In | +1.868 | 0.000 | 11.75 |
| Ag | +0.114 | 0.005 | 18.74 |
| Hg | -0.152 | 0.004 | 25.20 |
| O | -1.338 | 0.000 | 14.33 |

| Pair | Distance (Å) | Least density (e/Å³) | Orderings that have it |
| --- | --- | --- | --- |
| In–O | 2.197 | 0.495 | F1-1 (Cm) and F1-37 (Cm) |
| Ag–O | 2.238 | 0.431 | F1-1 (Cm) and F1-37 (Cm) |
| Ag–Hg | 2.979 | 0.208 | F1-1 (Cm) and F1-37 (Cm) |
| Hg–Hg | 3.151 | 0.178 | F1-1 (Cm) and F1-37 (Cm) |
| Ag–Ag | 3.033 | 0.173 | F1-1 (Cm) and F1-37 (Cm) |
| Na–O | 2.382 | 0.132 | F1-1 (Cm) and F1-37 (Cm) |
| Na–In | 3.205 | 0.061 | F1-1 (Cm) and F1-37 (Cm) |
| Na–Hg | 3.279 | 0.051 | F1-1 (Cm) and F1-37 (Cm) |
| Na–Ag | 3.248 | 0.050 | F1-1 (Cm) and F1-37 (Cm) |
| Na–Na | 3.232 | 0.034 | F1-1 (Cm) and F1-37 (Cm) |

## Elastic constants of NaInAgHgO2, polymorph F1

The elastic tensor says how hard the crystal is to deform in each way, and so whether it is mechanically stable, how stiff a polycrystal or a film of it would be, and how fast sound travels in it. It is found here by straining the cell a little, relaxing the atoms and reading the stress.

This polymorph has several orderings, and the values are for one of them: F1-1, 36 atoms in Cm, standing for 70% of the weight at 300 K.

### The set-up

The calculations are in VASP, with the projector augmented-wave method, plane waves up to 600 eV and r²SCAN+rVV10. The cell has 36 atoms, and its k-mesh is 13×5×2, centred on Γ. Since it is treated as a metal, as this cell has no gap at rest in this functional without spin polarisation, the levels are filled by linear tetrahedra, without Blöchl's correction and ignoring SIGMA, and the strains are twice the usual ones. Both lessen the swing of the shear constants with the mesh. There is no spin polarisation or spin–orbit coupling. Every distorted cell keeps that mesh and the same Fourier grids, of which the finer is 90×216×540, so that the errors of the grids cancel between cells. VASP calculates one fixed geometry at a time, which is called a point, and a quasi-Newton optimiser outside it moves the atoms between points, with a first guess at the curvatures that it corrects as it goes. The first point of a run starts from rough orbitals in PBE.

These settings move the minimum a little, so the cell was relaxed again, from where an earlier relaxation had ended, and then the atoms alone. The points' volumes were 556.65, 556.65, 567.84, 558.05, 557.10, 556.21, 556.99, 556.99, 556.99, 556.99, 556.99, 556.99, 556.99, 556.99, 556.99, 556.99, 556.99, 556.99, 556.99 and 556.99 Å³. A soft crystal's stress depends strongly on where its atoms sit, so the limit on forces is 3 meV/Å, or 6 after eight points. A relaxation that never meets its limits ends by calculating its best geometry again. VASP's input for the last of these points was:

```
ENCUT = 600
PREC = Normal
LASPH = True
GGA_COMPAT = False
LMAXMIX = 6
LREAL = False
ISIF = 2
ALGO = Normal
EDIFF = 1.8e-06
NELM = 100
NELMIN = 14
NBANDS = 246
ISMEAR = -4
SIGMA = 0.03
NGXF = 90
NGYF = 216
NGZF = 540
NGX = 20
NGY = 54
NGZ = 128
AMIX = 0.4
AMIX_MAG = 0.6
BMIX_MAG = 0.3
AMIN = 0.1
METAGGA = R2SCAN
LUSE_VDW = True
IVDW_NL = 2
BPARAM = 11.95
CPARAM = 0.0093
```

The run was last resumed at point 18, which starts the electrons afresh. There they settled in these cycles, whose columns are the step, the energy in eV, its change, the change of the band energy, the number of evaluations, and the residuals of the orbitals and of the density:

```
DAV:   1    -0.675449177020E+03   -0.67545E+03   -0.26788E+01 63825   0.579E+01    0.331E+01
DAV:   2    -0.688109563850E+03   -0.12660E+02   -0.14848E+02 64845   0.862E+01    0.448E+01
DAV:   3    -0.670407831420E+03    0.17702E+02   -0.68334E+01 65700   0.463E+01    0.113E+01
DAV:   4    -0.670231483988E+03    0.17635E+00   -0.36389E+00 65625   0.137E+01    0.898E+00
DAV:   5    -0.670085221456E+03    0.14626E+00   -0.77359E-01 67230   0.608E+00    0.696E+00
DAV:   6    -0.669960254891E+03    0.12497E+00   -0.13218E-01 67320   0.389E+00    0.544E+00
DAV:   7    -0.669704831978E+03    0.25542E+00   -0.51078E-01 66660   0.872E+00    0.205E+00
DAV:   8    -0.669692778442E+03    0.12054E-01   -0.38592E-01 65400   0.319E+00    0.130E+00
DAV:   9    -0.669690579438E+03    0.21990E-02   -0.66683E-02 66750   0.237E+00    0.114E+00
DAV:  10    -0.669680516631E+03    0.10063E-01   -0.19532E-02 66165   0.176E+00    0.530E-01
DAV:  11    -0.669679642503E+03    0.87413E-03   -0.17560E-02 66165   0.941E-01    0.310E-01
DAV:  12    -0.669679381765E+03    0.26074E-03   -0.55846E-03 65670   0.622E-01    0.129E-01
DAV:  13    -0.669679337761E+03    0.44005E-04   -0.98300E-04 67230   0.346E-01    0.879E-02
DAV:  14    -0.669679296683E+03    0.41078E-04   -0.34577E-04 67275   0.293E-01    0.668E-02
DAV:  15    -0.669679313165E+03   -0.16482E-04   -0.19891E-04 65580   0.172E-01    0.656E-02
DAV:  16    -0.669679322295E+03   -0.91303E-05   -0.76639E-05 53280   0.630E-02    0.514E-02
DAV:  17    -0.669679332731E+03   -0.10436E-04   -0.52096E-06 31830   0.420E-02    0.339E-02
DAV:  18    -0.669679310898E+03    0.21834E-04   -0.29659E-05 40335   0.707E-02    0.189E-02
DAV:  19    -0.669679311801E+03   -0.90343E-06   -0.12569E-05 45150   0.245E-02
```

For each point the next listing has VASP's last cycle, its energy in eV and its stress, and then the largest force. The stress is in kbar, in the order xx, yy, zz, xy, yz, zx, and is positive in compression. Below, stresses are multiplied by −0.1, to be in GPa and positive in tension, and are put in the order xx, yy, zz, yz, xz, xy.

```
point 1
DAV:  44    -0.669661746088E+03    0.17972E-05   -0.78046E-06 29816   0.260E-02
   1 F= -.66966175E+03 E0= -.66966175E+03  d E =0.000000E+00
  in kB      -0.91594    -6.02258    -0.55254     0.00000    -0.00000     0.52155
  largest force 112.6 meV/Å
point 2
DAV:  38    -0.669661614196E+03   -0.13538E-05   -0.75573E-06 37665   0.262E-02
   1 F= -.66966161E+03 E0= -.66966161E+03  d E =0.000000E+00
  in kB       1.12744    -4.00014     1.44358     0.00000    -0.00000     0.46670
  largest force 114.5 meV/Å
point 3
DAV:  14    -0.669624388978E+03    0.52036E-06   -0.60805E-06 34755   0.271E-02
   1 F= -.66962439E+03 E0= -.66962439E+03  d E =0.000000E+00
  in kB     -13.52752   -18.67610   -12.43356    -0.00000    -0.00000     0.48151
  largest force 111.5 meV/Å
point 4
DAV:  15    -0.669678342740E+03   -0.15230E-05   -0.67811E-06 33015   0.260E-02
   1 F= -.66967834E+03 E0= -.66967834E+03  d E =0.000000E+00
  in kB      -3.40077    -3.34473    -3.68793    -0.00000    -0.00000     0.00711
  largest force 27.8 meV/Å
point 5
DAV:  14    -0.669679169660E+03   -0.52742E-06   -0.10106E-06 22770   0.175E-02
   1 F= -.66967917E+03 E0= -.66967917E+03  d E =0.000000E+00
  in kB      -2.28452    -1.95176    -2.36868    -0.00000    -0.00000     0.03441
  largest force 19.2 meV/Å
point 6
DAV:  15    -0.669676886070E+03   -0.78061E-06   -0.18351E-06 23745   0.265E-02
   1 F= -.66967689E+03 E0= -.66967689E+03  d E =0.000000E+00
  in kB      -0.97289    -0.64479    -0.72327     0.00000    -0.00000     0.13649
  largest force 34.3 meV/Å
point 7
DAV:  16    -0.669679328372E+03   -0.32704E-06   -0.13838E-06 24930   0.148E-02
   1 F= -.66967933E+03 E0= -.66967933E+03  d E =0.000000E+00
  in kB      -2.00398    -1.97785    -1.95228    -0.00000    -0.00000     0.01874
  largest force 10.4 meV/Å
point 8
DAV:   5    -0.669679327819E+03   -0.13570E-06   -0.16597E-06 20520   0.186E-02
   1 F= -.66967933E+03 E0= -.66967933E+03  d E =0.000000E+00
  in kB      -1.98147    -1.95530    -1.92771    -0.00000     0.00000     0.01954
  largest force 16.7 meV/Å
point 9
DAV:  13    -0.669678878319E+03    0.11630E-05   -0.51289E-06 33180   0.234E-02
   1 F= -.66967888E+03 E0= -.66967888E+03  d E =0.000000E+00
  in kB      -1.91819    -1.77678    -1.87510    -0.00000     0.00000     0.01304
  largest force 18.0 meV/Å
point 10
DAV:  13    -0.669679310530E+03    0.13062E-06   -0.35162E-06 28305   0.257E-02
   1 F= -.66967931E+03 E0= -.66967931E+03  d E =0.000000E+00
  in kB      -1.98863    -1.94124    -1.98716    -0.00000     0.00000     0.00688
  largest force 12.6 meV/Å
point 11
DAV:  19    -0.669679310299E+03   -0.11580E-05   -0.59265E-06 33810   0.192E-02
   1 F= -.66967931E+03 E0= -.66967931E+03  d E =0.000000E+00
  in kB      -1.93168    -1.88467    -1.91603     0.00000     0.00000     0.00543
  largest force 11.8 meV/Å
point 12
DAV:   9    -0.669679311212E+03    0.61996E-06   -0.12681E-05 39525   0.349E-02
   1 F= -.66967931E+03 E0= -.66967931E+03  d E =0.000000E+00
  in kB      -2.07499    -2.01426    -2.14349     0.00000     0.00000     0.03554
  largest force 6.6 meV/Å
point 13
DAV:  14    -0.669679308119E+03   -0.54119E-07   -0.54497E-07 19800   0.111E-02
   1 F= -.66967931E+03 E0= -.66967931E+03  d E =0.000000E+00
  in kB      -2.05294    -1.96203    -2.07320     0.00000    -0.00000     0.03415
  largest force 19.2 meV/Å
point 14
DAV:  14    -0.669679323729E+03   -0.16275E-06   -0.10636E-06 19800   0.168E-02
   1 F= -.66967932E+03 E0= -.66967932E+03  d E =0.000000E+00
  in kB      -2.05412    -1.98395    -2.05133     0.00000     0.00000    -0.01906
  largest force 24.3 meV/Å
point 15
DAV:  14    -0.669679259365E+03    0.13450E-06   -0.90072E-07 20430   0.167E-02
   1 F= -.66967926E+03 E0= -.66967926E+03  d E =0.000000E+00
  in kB      -2.02983    -2.05018    -2.15528    -0.00000     0.00000    -0.03784
  largest force 13.2 meV/Å
point 16
DAV:  14    -0.669679338334E+03   -0.11813E-06   -0.54688E-07 19770   0.124E-02
   1 F= -.66967934E+03 E0= -.66967934E+03  d E =0.000000E+00
  in kB      -2.07082    -2.03977    -2.14777     0.00000     0.00000     0.01978
  largest force 17.4 meV/Å
point 17
DAV:  14    -0.669679290856E+03    0.22771E-06   -0.12030E-06 20550   0.165E-02
   1 F= -.66967929E+03 E0= -.66967929E+03  d E =0.000000E+00
  in kB      -2.06610    -2.06616    -2.16247    -0.00000    -0.00000     0.07214
  largest force 15.8 meV/Å
point 18
DAV:  19    -0.669679311801E+03   -0.90343E-06   -0.12569E-05 45150   0.245E-02
   1 F= -.66967931E+03 E0= -.66967931E+03  d E =0.000000E+00
  in kB      -1.91321    -1.85089    -1.98216     0.00000     0.00000     0.03590
  largest force 3.6 meV/Å
point 19
DAV:  14    -0.669679309686E+03   -0.33644E-07   -0.31116E-07 20025   0.728E-03
   1 F= -.66967931E+03 E0= -.66967931E+03  d E =0.000000E+00
  in kB      -2.07121    -2.01090    -2.14234     0.00000     0.00000     0.03724
  largest force 10.3 meV/Å
point 20
DAV:  14    -0.669679309789E+03   -0.12646E-07   -0.14378E-07 19800   0.473E-03
   1 F= -.66967931E+03 E0= -.66967931E+03  d E =0.000000E+00
  in kB      -2.07847    -2.01779    -2.14936     0.00000     0.00000     0.03668
  largest force 9.2 meV/Å
```

The last point's cell, and its atoms' positions in Å and forces in eV/Å, follow. The atoms are in the order 12 O, 6 Na, 6 Ag, 6 In and 6 Hg.

```
  volume of cell :      556.99
      direct lattice vectors                 reciprocal lattice vectors
    -0.000000010 -3.218749700 -0.000000003    -0.059413887 -0.310679640 -0.017880445
    -8.408159995  1.609374875 -0.024525999    -0.118969504  0.000000000  0.012828312
    -2.219886195  1.609374875-20.587180199     0.000141731  0.000000000 -0.048589201

 POSITION                                       TOTAL-FORCE (eV/Angst)
 -----------------------------------------------------------------------------------
     -4.87103      1.60937    -18.89730         0.000094     -0.000000      0.000210
     -4.52125      0.00000     -1.39315         0.000059     -0.000000      0.000761
     -0.73576      0.00000     -3.67156         0.000605     -0.000000      0.001708
     -5.87737      0.00000    -16.63106         0.000308      0.000000     -0.001140
     -2.10301      0.00000    -18.88171        -0.000031     -0.000000      0.000303
     -1.74290     -1.60937     -1.39093         0.000108     -0.000000      0.001159
     -6.43235      0.00000     -3.67879         0.000026     -0.000000      0.001655
     -2.98568     -1.60937    -16.54752        -0.000033      0.000000     -0.000276
     -7.71258      0.00000    -18.93178         0.000336     -0.000000      0.000968
     -7.33170     -1.60937     -1.35443         0.000234     -0.000000      0.000017
     -3.59435     -1.60937     -3.70099        -0.000221     -0.000000      0.001308
     -8.63854      1.60937    -16.54567         0.000557     -0.000000     -0.000640
     -5.80480      0.00000    -20.45172        -0.000173      0.000000      0.000271
     -2.18474      0.00000    -15.14357         0.000362     -0.000000      0.000080
     -3.04041      1.60937    -20.40884        -0.001412      0.000000     -0.000629
     -7.59154      0.00000    -15.17446        -0.000256      0.000000     -0.000953
     -8.62088      1.60937    -20.45550         0.000185      0.000000     -0.001152
     -7.17065      1.60937     -5.10817        -0.000155     -0.000000      0.002348
     -1.50754     -1.60937    -10.18540        -0.003767      0.000000     -0.000134
     -1.64880      0.00000     -5.69572        -0.000133      0.000000     -0.006563
     -7.50759      1.60937     -9.80155         0.001890     -0.000000      0.009038
     -3.95899     -1.60937     -5.93769         0.003453     -0.000000      0.003485
     -2.88056      0.00000     -8.15358        -0.000822      0.000000     -0.004342
     -6.20657      0.00000    -11.80076         0.002453     -0.000000     -0.003263
     -6.75354      1.60937    -17.77263         0.001462     -0.000000      0.000341
     -2.66171      0.00000     -2.59073         0.000403     -0.000000      0.003699
     -3.98434      0.00000    -17.67191        -0.000601      0.000000     -0.000874
     -8.26678      0.00000     -2.50785         0.000933     -0.000000      0.002406
     -9.56567      0.00000    -17.77792        -0.000628      0.000000     -0.000854
     -5.45546     -1.60937     -2.56273        -0.000763      0.000000      0.002066
     -8.68975      0.00000     -7.64188         0.000472     -0.000000      0.003279
     -5.02504      1.60937    -14.04028         0.001196     -0.000000      0.002556
     -4.55850     -1.60937     -9.95875        -0.001869      0.000000     -0.007868
     -5.78676      0.00000     -7.47606        -0.001215      0.000000     -0.005559
     -8.53810      1.60937    -12.59706        -0.000332      0.000000     -0.000701
     -3.02412      0.00000    -12.18153        -0.002722      0.000000     -0.002706
 -----------------------------------------------------------------------------------
    total drift:                               -0.008173     -0.000567     -0.032694
```

This is the unstrained structure of polymorph F1. Reduced by its symmetry, with the conventional cell in Å and degrees and one atom of each site, it is:

```
Cm; a 16.816, b 3.219, c 21.474, α 90.0, β 106.6, γ 90.0
Na 2a 0.789 0.500 0.007
Na 2a 0.099 0.500 0.264
Na 2a 0.954 0.000 0.009
Na 2a 0.778 0.500 0.264
Na 2a 0.622 0.000 0.007
Na 2a 0.983 0.000 0.753
In 2a 0.781 0.000 0.137
In 2a 0.296 0.500 0.874
In 2a 0.947 0.500 0.142
In 2a 0.964 0.500 0.879
In 2a 0.614 0.500 0.138
In 2a 0.130 0.000 0.876
Ag 2a 0.228 0.000 0.505
Ag 2a 0.300 0.500 0.723
Ag 2a 0.879 0.000 0.525
Ag 2a 0.159 0.000 0.712
Ag 2a 0.183 0.500 0.604
Ag 2a 0.920 0.500 0.427
Hg 2a 0.847 0.500 0.630
Hg 2a 0.950 0.000 0.319
Hg 2a 0.051 0.000 0.517
Hg 2a 0.023 0.500 0.638
Hg 2a 0.767 0.000 0.389
Hg 2a 0.103 0.500 0.409
O 2a 0.873 0.000 0.082
O 2a 0.206 0.500 0.933
O 2a 0.391 0.500 0.822
O 2a 0.853 0.500 0.193
O 2a 0.037 0.500 0.083
O 2a 0.372 0.000 0.933
O 2a 0.052 0.500 0.822
O 2a 0.027 0.000 0.196
O 2a 0.703 0.500 0.081
O 2a 0.040 0.000 0.935
O 2a 0.220 0.000 0.821
O 2a 0.691 0.000 0.197
Na has 3 or 6 O at 2.25–2.44 Å; In has 6 O at 2.16–2.25 Å; Ag has 0 or 1 O at 2.22–2.27 Å; Hg has 0 or 3 O at 3.17–3.23 Å; Ag–Ag contacts of 2.75 Å.
```

Tensors and directions refer to the frame that has x along a and y along b. In it the conventional cell's vectors, in Å, are:

```
a = 16.8163 0.0000 0.0491
b = 0.0000 3.2187 0.0000
c = -6.1883 0.0000 20.5627
```

### The strained cells

Hooke's law in Voigt's notation is σ = C ε, where the indices 1 to 6 stand for xx, yy, zz, yz, xz and xy, and a shear is the engineering strain, twice the tensor's entry. The symmetry of this cell leaves 13 independent constants. Each strain gives six stresses, and 4 strains fix them all. Each is taken with both signs, and half the difference of the two stresses is used, which cancels the stress at rest and the term of second order. In each run the first point has the atoms carried along by the strain, and the later ones relax them at a fixed cell. The last geometry is calculated again, from its own orbitals, since the stress settles later than the energy. The forces' change between such repeats is their noise, and can take them a little over the limit.

Strain 1 is ε₃ = 2%, ε₄ = 3%.

```
point 1
DAV:  18    -0.669518820762E+03   -0.15744E-05   -0.21094E-06 24930   0.202E-02
   1 F= -.66951882E+03 E0= -.66951882E+03  d E =0.000000E+00
  in kB     -14.23755   -13.53593   -31.02294    -0.90105   -11.90787    -0.44306
  largest force 303.0 meV/Å
point 2
DAV:  18    -0.669616176592E+03    0.11101E-05   -0.13020E-05 40830   0.376E-02
   1 F= -.66961618E+03 E0= -.66961618E+03  d E =0.000000E+00
  in kB      -9.10008    -8.25183   -17.17159     0.00150    -3.57854    -0.18302
  largest force 30.3 meV/Å
point 3
DAV:  19    -0.669619102371E+03   -0.59289E-06   -0.10624E-05 42060   0.246E-02
   1 F= -.66961910E+03 E0= -.66961910E+03  d E =0.000000E+00
  in kB      -8.85978    -8.17602   -16.43054     0.08014    -2.80062    -0.27162
  largest force 28.6 meV/Å
point 4
DAV:  17    -0.669620096264E+03   -0.12369E-06   -0.12586E-06 21645   0.150E-02
   1 F= -.66962010E+03 E0= -.66962010E+03  d E =0.000000E+00
  in kB      -8.78550    -8.10985   -16.13731    -0.01782    -2.71811    -0.26415
  largest force 20.0 meV/Å
point 5
DAV:  14    -0.669619903831E+03    0.15232E-05   -0.14061E-06 23265   0.216E-02
   1 F= -.66961990E+03 E0= -.66961990E+03  d E =0.000000E+00
  in kB      -9.11380    -8.40889   -16.61290    -0.00135    -2.98295    -0.16540
  largest force 10.7 meV/Å
point 6
DAV:  14    -0.669620204623E+03    0.30539E-06   -0.11692E-06 22845   0.181E-02
   1 F= -.66962020E+03 E0= -.66962020E+03  d E =0.000000E+00
  in kB      -8.89942    -8.17546   -16.15851    -0.00016    -2.69156    -0.22244
  largest force 13.8 meV/Å
point 7
DAV:  14    -0.669620289625E+03    0.39392E-07   -0.70966E-07 19890   0.166E-02
   1 F= -.66962029E+03 E0= -.66962029E+03  d E =0.000000E+00
  in kB      -8.87778    -8.11144   -16.07641    -0.03889    -2.73360    -0.18932
  largest force 9.3 meV/Å
point 8
DAV:  14    -0.669620359362E+03   -0.10111E-06   -0.95958E-07 20550   0.148E-02
   1 F= -.66962036E+03 E0= -.66962036E+03  d E =0.000000E+00
  in kB      -8.91925    -8.15099   -16.23640    -0.04854    -2.80940    -0.20781
  largest force 16.3 meV/Å
point 9
DAV:  14    -0.669620362597E+03    0.96654E-07   -0.75678E-07 19890   0.147E-02
   1 F= -.66962036E+03 E0= -.66962036E+03  d E =0.000000E+00
  in kB      -8.93278    -8.19783   -16.30032    -0.04655    -2.84538    -0.19818
  largest force 7.8 meV/Å
point 10
DAV:  14    -0.669620171442E+03    0.85101E-06   -0.20878E-06 24960   0.233E-02
   1 F= -.66962017E+03 E0= -.66962017E+03  d E =0.000000E+00
  in kB      -8.80481    -8.15594   -16.10800    -0.05771    -2.82246    -0.15225
  largest force 21.3 meV/Å
point 11
DAV:  14    -0.669620386355E+03    0.33414E-06   -0.11941E-06 24315   0.161E-02
   1 F= -.66962039E+03 E0= -.66962039E+03  d E =0.000000E+00
  in kB      -8.79646    -8.06909   -16.00330    -0.04103    -2.76753    -0.19680
  largest force 6.5 meV/Å
point 12
DAV:  14    -0.669620359464E+03   -0.15425E-07   -0.61925E-07 19935   0.136E-02
   1 F= -.66962036E+03 E0= -.66962036E+03  d E =0.000000E+00
  in kB      -8.76763    -8.06792   -15.96763    -0.04205    -2.72506    -0.15213
  largest force 9.1 meV/Å
point 13
DAV:  58    -0.669620387688E+03   -0.68831E-08   -0.71909E-07 20655   0.132E-02
   1 F= -.66962039E+03 E0= -.66962039E+03  d E =0.000000E+00
  in kB      -8.88396    -8.16283   -16.09702    -0.03828    -2.76768    -0.19885
  largest force 6.5 meV/Å
point 14
DAV:  14    -0.669620497117E+03   -0.19534E-06   -0.14029E-06 23460   0.165E-02
   1 F= -.66962050E+03 E0= -.66962050E+03  d E =0.000000E+00
  in kB      -8.86408    -8.14590   -16.20011    -0.05287    -2.80572    -0.17860
  largest force 5.6 meV/Å
point 15
DAV:  14    -0.669620447499E+03    0.28464E-06   -0.93114E-07 19935   0.172E-02
   1 F= -.66962045E+03 E0= -.66962045E+03  d E =0.000000E+00
  in kB      -8.90610    -8.18469   -16.23365    -0.05296    -2.80337    -0.20724
  largest force 15.5 meV/Å
point 16
DAV:  14    -0.669620429119E+03   -0.10183E-06   -0.10133E-06 19980   0.165E-02
   1 F= -.66962043E+03 E0= -.66962043E+03  d E =0.000000E+00
  in kB      -8.83081    -8.12286   -16.05178    -0.04154    -2.78803    -0.21758
  largest force 18.2 meV/Å
point 17
DAV:  20    -0.669602499965E+03   -0.10569E-06   -0.45532E-06 26775   0.218E-02
   1 F= -.66960250E+03 E0= -.66960250E+03  d E =0.000000E+00
  in kB      -7.83170    -7.23074   -13.47887     0.21940    -2.57302    -0.33145
  largest force 101.8 meV/Å
point 18
DAV:  31    -0.669620491546E+03    0.86128E-06   -0.13555E-06 23265   0.214E-02
   1 F= -.66962049E+03 E0= -.66962049E+03  d E =0.000000E+00
  in kB      -8.78002    -8.05748   -16.11207    -0.05443    -2.80368    -0.18412
  largest force 6.6 meV/Å
point 19
DAV:  14    -0.669620500928E+03   -0.29162E-07   -0.71579E-07 19800   0.122E-02
   1 F= -.66962050E+03 E0= -.66962050E+03  d E =0.000000E+00
  in kB      -8.89810    -8.21462   -16.20833    -0.05299    -2.77618    -0.24305
  largest force 20.9 meV/Å
point 20
DAV:  14    -0.669620358183E+03    0.27911E-07   -0.35284E-07 19800   0.113E-02
   1 F= -.66962036E+03 E0= -.66962036E+03  d E =0.000000E+00
  in kB      -8.86943    -8.19454   -16.19653    -0.04386    -2.74228    -0.26766
  largest force 18.2 meV/Å
point 21
DAV:  14    -0.669620506529E+03    0.75437E-07   -0.68165E-07 19800   0.157E-02
   1 F= -.66962051E+03 E0= -.66962051E+03  d E =0.000000E+00
  in kB      -8.90091    -8.19453   -16.25895    -0.04708    -2.77315    -0.22095
  largest force 10.3 meV/Å
point 22
DAV:  14    -0.669620445853E+03    0.17894E-06   -0.77636E-07 19800   0.120E-02
   1 F= -.66962045E+03 E0= -.66962045E+03  d E =0.000000E+00
  in kB      -8.84833    -8.11878   -16.25055    -0.02612    -2.81024    -0.22959
  largest force 33.9 meV/Å
point 23
DAV:  14    -0.669620459589E+03   -0.59532E-07   -0.74327E-07 19800   0.137E-02
   1 F= -.66962046E+03 E0= -.66962046E+03  d E =0.000000E+00
  in kB      -8.86007    -8.14614   -16.20373    -0.03910    -2.78693    -0.23268
  largest force 16.9 meV/Å
point 24
DAV:  14    -0.669620368805E+03   -0.36426E-06   -0.74130E-07 19845   0.139E-02
   1 F= -.66962037E+03 E0= -.66962037E+03  d E =0.000000E+00
  in kB      -8.90645    -8.18612   -16.18133    -0.01744    -2.81005    -0.21532
  largest force 20.6 meV/Å
point 25
DAV:  14    -0.669620459078E+03    0.58237E-07   -0.57040E-07 19800   0.142E-02
   1 F= -.66962046E+03 E0= -.66962046E+03  d E =0.000000E+00
  in kB      -8.86248    -8.13478   -16.17127    -0.03215    -2.80714    -0.23997
  largest force 6.2 meV/Å
point 26
DAV:  14    -0.669620487100E+03   -0.10476E-06   -0.51236E-07 19800   0.119E-02
   1 F= -.66962049E+03 E0= -.66962049E+03  d E =0.000000E+00
  in kB      -8.85063    -8.10670   -16.12627    -0.03509    -2.79275    -0.22773
  largest force 19.3 meV/Å
point 27
DAV:  14    -0.669620498843E+03   -0.11803E-06   -0.75177E-07 19800   0.142E-02
   1 F= -.66962050E+03 E0= -.66962050E+03  d E =0.000000E+00
  in kB      -8.86128    -8.12345   -16.18110    -0.04775    -2.78290    -0.21762
  largest force 14.9 meV/Å
point 28
DAV:  14    -0.669620458815E+03    0.96625E-08   -0.64410E-07 19815   0.113E-02
   1 F= -.66962046E+03 E0= -.66962046E+03  d E =0.000000E+00
  in kB      -8.85252    -8.12234   -16.16404    -0.03116    -2.80769    -0.24022
  largest force 9.9 meV/Å
point 29
DAV:  14    -0.669620459182E+03   -0.18510E-07   -0.11958E-07 19710   0.421E-03
   1 F= -.66962046E+03 E0= -.66962046E+03  d E =0.000000E+00
  in kB      -8.85580    -8.12676   -16.16741    -0.03123    -2.80654    -0.24039
  largest force 5.5 meV/Å
```

The last point's cell, positions and forces are:

```
  volume of cell :      568.01
      direct lattice vectors                 reciprocal lattice vectors
     0.000000000 -3.218749700 -0.048281200    -0.059413888 -0.310485182 -0.012963890
    -8.408160000  1.609007000 -0.000875900    -0.118969504 -0.000188693  0.012579551
    -2.219886200  1.300567200-20.974783200     0.000141731  0.000714704 -0.047646981

 POSITION                                       TOTAL-FORCE (eV/Angst)
 -----------------------------------------------------------------------------------
     -4.87192      1.27233    -19.29000         0.000098     -0.000446     -0.000146
     -4.52342     -0.00689     -1.42882         0.000584     -0.000146     -0.000056
     -0.74209      0.01788     -3.72861         0.000427     -0.000037      0.000197
     -5.88120     -0.36929    -17.04468        -0.000041     -0.000343      0.000236
     -2.10415     -0.33531    -19.29085         0.000140     -0.000407     -0.000200
     -1.74940     -1.61733     -1.46110         0.000316     -0.000104     -0.000069
     -6.43590      0.02365     -3.71649         0.000474     -0.000139      0.000090
     -2.98692      1.24220    -16.92758         0.000102     -0.000383      0.000352
     -7.71967     -0.33427    -19.34415         0.000297     -0.000446      0.000205
     -7.34102     -1.61646     -1.41610         0.000404     -0.000102      0.000242
     -3.60619     -1.58790     -3.77443         0.000346     -0.000164     -0.000032
     -8.64149      1.24951    -16.91674         0.000042     -0.000363      0.000104
     -5.80493     -0.32631    -20.87799        -0.000350     -0.000120     -0.000109
     -2.21917     -0.38710    -15.52187        -0.000126     -0.000223     -0.000271
     -3.04272      1.28283    -20.80790         0.000112     -0.000130      0.000075
     -7.57310     -0.34016    -15.57515        -0.000178     -0.000270      0.000394
     -8.63096      1.28593    -20.85352         0.000294      0.000071     -0.000326
     -7.15788     -1.57060     -5.17425         0.000330     -0.000166     -0.000044
     -1.55475     -1.69055    -10.34474         0.001339     -0.000136      0.001848
     -1.60843     -0.09803     -5.78144        -0.000843     -0.001303      0.001014
     -7.56741      1.51438     -9.97370         0.000591      0.002576     -0.001322
     -3.92638     -1.68988     -6.01761        -0.001933     -0.000513     -0.000546
     -2.88346     -0.08161     -8.23827        -0.000828     -0.000018     -0.001645
     -6.19634     -0.10402    -11.92549         0.001221      0.003502     -0.000810
     -6.75540      1.25921    -18.15908         0.000245      0.000443      0.000153
     -2.66728      0.00867     -2.64011         0.000610     -0.000483      0.001839
     -3.98745     -0.35282    -18.07847         0.000968      0.000221      0.001185
     -8.27413      0.00576     -2.55069         0.000467     -0.000744     -0.000067
     -9.56917     -0.34947    -18.17759         0.000485      0.000290      0.001403
     -5.46069     -1.60007     -2.61709        -0.001060     -0.000498     -0.000055
     -8.67782     -0.07682     -7.78023        -0.001084      0.002026     -0.005013
     -5.03954      1.40018    -14.21437         0.000029     -0.000535      0.002328
     -4.55674     -1.70183    -10.11880         0.000401     -0.000785     -0.000378
     -5.77404     -0.03087     -7.55073        -0.000345      0.001915      0.000492
     -8.48193      1.46015    -12.86698        -0.001477     -0.004059     -0.000416
     -2.96634     -0.06650    -12.40595        -0.002056      0.002018     -0.000652
 -----------------------------------------------------------------------------------
    total drift:                               -0.000070      0.004074      0.003660
```

Strain 1 reversed is ε₃ = −2%, ε₄ = −3%.

```
point 1
DAV:  15    -0.669478923365E+03   -0.26426E-06   -0.11611E-05 43140   0.303E-02
   1 F= -.66947892E+03 E0= -.66947892E+03  d E =0.000000E+00
  in kB      13.80342    13.61274    31.95941     1.36357    15.40625     0.86297
  largest force 361.9 meV/Å
point 2
DAV:  17    -0.669587537301E+03    0.72151E-06   -0.78209E-06 32550   0.287E-02
   1 F= -.66958754E+03 E0= -.66958754E+03  d E =0.000000E+00
  in kB       7.69759     6.79073    17.73970     0.20987     4.50497     0.01037
  largest force 40.3 meV/Å
point 3
DAV:  13    -0.669589242436E+03   -0.32253E-06   -0.94346E-06 37935   0.289E-02
   1 F= -.66958924E+03 E0= -.66958924E+03  d E =0.000000E+00
  in kB       7.53917     6.42730    17.54660     0.17835     3.19634    -0.30655
  largest force 14.0 meV/Å
point 4
DAV:  22    -0.669574406774E+03    0.38036E-06   -0.76205E-06 32490   0.254E-02
   1 F= -.66957441E+03 E0= -.66957441E+03  d E =0.000000E+00
  in kB       7.78015     5.77760    17.65826     0.33934    -0.24574    -1.34352
  largest force 102.8 meV/Å
point 5
DAV:  19    -0.669589355773E+03    0.17303E-05   -0.66371E-06 35820   0.348E-02
   1 F= -.66958936E+03 E0= -.66958936E+03  d E =0.000000E+00
  in kB       7.44280     6.11762    17.36566     0.20174     2.58616    -0.55375
  largest force 21.1 meV/Å
point 6
DAV:  14    -0.669589622143E+03    0.13536E-06   -0.11323E-06 22320   0.182E-02
   1 F= -.66958962E+03 E0= -.66958962E+03  d E =0.000000E+00
  in kB       7.67842     6.44680    17.69780     0.17481     2.84472    -0.44406
  largest force 17.4 meV/Å
point 7
DAV:  14    -0.669589718152E+03    0.61237E-06   -0.10039E-06 20025   0.166E-02
   1 F= -.66958972E+03 E0= -.66958972E+03  d E =0.000000E+00
  in kB       7.69350     6.44257    17.62986     0.16036     2.87668    -0.46007
  largest force 17.8 meV/Å
point 8
DAV:  14    -0.669589699398E+03    0.32800E-07   -0.76898E-07 19845   0.160E-02
   1 F= -.66958970E+03 E0= -.66958970E+03  d E =0.000000E+00
  in kB       7.70635     6.46805    17.58968     0.20963     2.89061    -0.45677
  largest force 24.8 meV/Å
point 9
DAV:  14    -0.669589761771E+03    0.43074E-08   -0.63547E-07 19845   0.147E-02
   1 F= -.66958976E+03 E0= -.66958976E+03  d E =0.000000E+00
  in kB       7.71234     6.48305    17.66525     0.17826     3.03858    -0.41293
  largest force 7.7 meV/Å
point 10
DAV:  14    -0.669589779887E+03   -0.11084E-06   -0.64758E-07 19800   0.124E-02
   1 F= -.66958978E+03 E0= -.66958978E+03  d E =0.000000E+00
  in kB       7.68864     6.44968    17.58939     0.16864     3.02964    -0.43351
  largest force 8.2 meV/Å
point 11
DAV:  14    -0.669589777499E+03    0.10736E-06   -0.58892E-07 20070   0.133E-02
   1 F= -.66958978E+03 E0= -.66958978E+03  d E =0.000000E+00
  in kB       7.76194     6.51789    17.62807     0.16381     3.02117    -0.46882
  largest force 6.2 meV/Å
point 12
DAV:  14    -0.669589821753E+03   -0.63679E-07   -0.66552E-07 19800   0.129E-02
   1 F= -.66958982E+03 E0= -.66958982E+03  d E =0.000000E+00
  in kB       7.71711     6.47532    17.59015     0.18040     3.05590    -0.45149
  largest force 14.5 meV/Å
point 13
DAV:  20    -0.669589248910E+03   -0.19456E-06   -0.21727E-06 23700   0.180E-02
   1 F= -.66958925E+03 E0= -.66958925E+03  d E =0.000000E+00
  in kB       7.63036     6.36088    17.49902     0.23021     3.07495    -0.39735
  largest force 22.8 meV/Å
point 14
DAV:  14    -0.669589704781E+03   -0.54861E-08   -0.16742E-06 25470   0.181E-02
   1 F= -.66958970E+03 E0= -.66958970E+03  d E =0.000000E+00
  in kB       8.15598     6.94691    17.98443     0.16696     3.02522    -0.48757
  largest force 9.7 meV/Å
point 15
DAV:  14    -0.669589826746E+03   -0.28391E-06   -0.71722E-07 20850   0.155E-02
   1 F= -.66958983E+03 E0= -.66958983E+03  d E =0.000000E+00
  in kB       7.63700     6.33845    17.47415     0.18100     3.01215    -0.45807
  largest force 13.1 meV/Å
point 16
DAV:  14    -0.669589827100E+03    0.92507E-07   -0.75137E-07 19800   0.155E-02
   1 F= -.66958983E+03 E0= -.66958983E+03  d E =0.000000E+00
  in kB       7.67242     6.41796    17.53490     0.17752     3.02332    -0.43328
  largest force 8.3 meV/Å
point 17
DAV:  14    -0.669589691317E+03    0.21301E-06   -0.60098E-07 20025   0.147E-02
   1 F= -.66958969E+03 E0= -.66958969E+03  d E =0.000000E+00
  in kB       7.77877     6.54592    17.68977     0.15326     3.01977    -0.37386
  largest force 10.5 meV/Å
point 18
DAV:  14    -0.669589813724E+03    0.30950E-06   -0.11825E-06 19845   0.187E-02
   1 F= -.66958981E+03 E0= -.66958981E+03  d E =0.000000E+00
  in kB       7.74527     6.48489    17.60018     0.16187     3.01869    -0.43748
  largest force 14.1 meV/Å
point 19
DAV:  14    -0.669589613160E+03    0.45242E-07   -0.85918E-07 19800   0.139E-02
   1 F= -.66958961E+03 E0= -.66958961E+03  d E =0.000000E+00
  in kB       7.88893     6.61164    17.73465     0.14231     2.99466    -0.43871
  largest force 27.7 meV/Å
point 20
DAV:  14    -0.669589799624E+03    0.26266E-07   -0.92165E-07 19800   0.162E-02
   1 F= -.66958980E+03 E0= -.66958980E+03  d E =0.000000E+00
  in kB       7.77235     6.50370    17.62590     0.16882     3.02209    -0.43324
  largest force 15.3 meV/Å
point 21
DAV:  14    -0.669589743076E+03   -0.23880E-07   -0.43665E-07 19800   0.109E-02
   1 F= -.66958974E+03 E0= -.66958974E+03  d E =0.000000E+00
  in kB       7.79869     6.53529    17.60103     0.15902     3.03404    -0.42047
  largest force 15.4 meV/Å
point 22
DAV:  14    -0.669589742126E+03   -0.78842E-07   -0.79878E-07 19800   0.147E-02
   1 F= -.66958974E+03 E0= -.66958974E+03  d E =0.000000E+00
  in kB       7.78706     6.53557    17.63612     0.19519     3.06356    -0.41180
  largest force 8.7 meV/Å
point 23
DAV:  16    -0.669589594759E+03    0.43232E-06   -0.10998E-06 19890   0.174E-02
   1 F= -.66958959E+03 E0= -.66958959E+03  d E =0.000000E+00
  in kB       7.77153     6.51997    17.61875     0.23990     3.07749    -0.41904
  largest force 28.9 meV/Å
point 24
DAV:  14    -0.669589826955E+03   -0.13824E-07   -0.97547E-07 21555   0.179E-02
   1 F= -.66958983E+03 E0= -.66958983E+03  d E =0.000000E+00
  in kB       7.66370     6.40897    17.52536     0.17840     3.02499    -0.43331
  largest force 8.8 meV/Å
point 25
DAV:  20    -0.669589806147E+03    0.24066E-06   -0.10457E-06 22410   0.166E-02
   1 F= -.66958981E+03 E0= -.66958981E+03  d E =0.000000E+00
  in kB       7.85642     6.59644    17.70856     0.18025     3.02506    -0.43135
  largest force 6.4 meV/Å
point 26
DAV:  14    -0.669589826743E+03   -0.15231E-06   -0.21752E-07 19800   0.816E-03
   1 F= -.66958983E+03 E0= -.66958983E+03  d E =0.000000E+00
  in kB       7.67130     6.41502    17.53221     0.17988     3.02498    -0.43211
  largest force 7.5 meV/Å
point 27
DAV:  14    -0.669589827086E+03   -0.90949E-08   -0.10649E-07 19800   0.478E-03
   1 F= -.66958983E+03 E0= -.66958983E+03  d E =0.000000E+00
  in kB       7.66426     6.40970    17.52642     0.17976     3.02501    -0.43244
  largest force 7.7 meV/Å
```

The last point's cell, positions and forces are:

```
  volume of cell :      545.73
      direct lattice vectors                 reciprocal lattice vectors
    -0.000000000 -3.218749700  0.048281200    -0.059413889 -0.311024729 -0.023005935
    -8.408160000  1.609742800 -0.048176100    -0.118969504  0.000196397  0.013093120
    -2.219886200  1.918182600-20.199577200     0.000141731 -0.000743882 -0.049592203

 POSITION                                       TOTAL-FORCE (eV/Angst)
 -----------------------------------------------------------------------------------
     -4.85371      1.94640    -18.52137        -0.000189      0.000055     -0.000478
     -4.51203      0.00232     -1.35952        -0.000160      0.000173     -0.001158
     -0.72418     -0.02142     -3.60985        -0.000308      0.000317      0.002928
     -5.85614      0.37108    -16.24138         0.000161      0.000009     -0.001759
     -2.08551      0.33489    -18.48888         0.000099     -0.000035      0.000947
     -1.72865     -1.60659     -1.31832        -0.000288      0.000385     -0.002023
     -6.42272     -0.02481     -3.64054        -0.000059      0.000327      0.006414
     -2.96664     -1.23951    -16.13942         0.000199      0.000131     -0.001618
     -7.69015      0.33242    -18.53700        -0.000243      0.000034      0.000206
     -7.31347     -1.60564     -1.29376        -0.000223      0.000283     -0.002464
     -3.57288     -1.63683     -3.62603        -0.000113      0.000103      0.002836
     -8.61768      1.96370    -16.19630        -0.000175      0.000051     -0.001449
     -5.79196      0.32338    -20.03033         0.000247      0.000511     -0.000209
     -2.13811      0.40122    -14.78178        -0.000497      0.001001     -0.001615
     -3.02492      1.93409    -20.01244        -0.000340      0.000485     -0.000015
     -7.58563      0.31715    -14.80650         0.000558     -0.000630     -0.001374
     -8.60096      1.93242    -20.06476         0.000097      0.000237      0.000328
     -7.19904      1.57908     -5.07633         0.000757      0.000694     -0.001186
     -1.51069     -1.51956    -10.00027        -0.000514     -0.000910      0.001043
     -1.71041      0.13284     -5.58980        -0.002379     -0.001835     -0.003349
     -7.50301      1.70246     -9.61326         0.000344     -0.001184     -0.000732
     -4.01272     -1.49718     -5.84896        -0.002611     -0.002544     -0.005704
     -2.90832      0.09592     -8.04735        -0.001476     -0.000823      0.005635
     -6.24992      0.09741    -11.62641        -0.001648      0.000705     -0.001276
     -6.73507      1.95831    -17.40862        -0.000915      0.000618      0.001189
     -2.64854     -0.01487     -2.53531        -0.000482      0.000130     -0.002248
     -3.96303      0.35277    -17.28280         0.000177      0.000790      0.001627
     -8.25246     -0.00892     -2.46135        -0.000828      0.000189     -0.001424
     -9.54632      0.34788    -17.39484         0.000537      0.000519      0.001594
     -5.44281     -1.62241     -2.51005         0.001707      0.000246     -0.000621
     -8.73558      0.09330     -7.48726         0.002636     -0.001164      0.005078
     -5.01396      1.78321    -13.82217        -0.000815      0.001578     -0.007495
     -4.58590     -1.52618     -9.78912         0.003180     -0.001188      0.005879
     -5.82945      0.06098     -7.38819        -0.001791     -0.001274      0.004016
     -8.58433      1.74094    -12.34080         0.000022      0.001127     -0.000323
     -3.06250      0.04998    -11.95991         0.005334      0.000889     -0.001197
 -----------------------------------------------------------------------------------
    total drift:                                0.010948      0.007492     -0.024437
```

Strain 2 is ε₅ = 3%, ε₆ = 3%.

```
point 1
DAV:  23    -0.669529485141E+03   -0.92993E-06   -0.18885E-06 25275   0.201E-02
   1 F= -.66952949E+03 E0= -.66952949E+03  d E =0.000000E+00
  in kB      -0.14716    -2.19800    -1.25021   -14.28125    -0.51277   -14.21543
  largest force 226.1 meV/Å
point 2
DAV:  17    -0.669576325808E+03   -0.14746E-05   -0.16543E-05 43785   0.303E-02
   1 F= -.66957633E+03 E0= -.66957633E+03  d E =0.000000E+00
  in kB      -2.01597    -1.65097    -0.73057   -13.44006     0.20224    -6.28926
  largest force 16.2 meV/Å
point 3
DAV:  13    -0.669577135893E+03   -0.45984E-08   -0.15393E-05 44670   0.389E-02
   1 F= -.66957714E+03 E0= -.66957714E+03  d E =0.000000E+00
  in kB      -2.04954    -1.69607    -0.60483   -13.45744    -0.01347    -5.83293
  largest force 11.7 meV/Å
point 4
DAV:  15    -0.669576959113E+03    0.14564E-05   -0.23934E-06 26610   0.206E-02
   1 F= -.66957696E+03 E0= -.66957696E+03  d E =0.000000E+00
  in kB      -2.01850    -1.69558    -0.37278   -13.53691    -0.14720    -5.22109
  largest force 25.3 meV/Å
point 5
DAV:  15    -0.669577349006E+03    0.48007E-06   -0.22286E-06 25020   0.233E-02
   1 F= -.66957735E+03 E0= -.66957735E+03  d E =0.000000E+00
  in kB      -2.05833    -1.74556    -0.61026   -13.49490    -0.03502    -5.69710
  largest force 12.8 meV/Å
point 6
DAV:  14    -0.669577398779E+03    0.18388E-06   -0.67701E-07 21555   0.165E-02
   1 F= -.66957740E+03 E0= -.66957740E+03  d E =0.000000E+00
  in kB      -1.98248    -1.65677    -0.53063   -13.55144    -0.04945    -5.44308
  largest force 19.6 meV/Å
point 7
DAV:  14    -0.669577469561E+03   -0.14575E-06   -0.10865E-06 19800   0.168E-02
   1 F= -.66957747E+03 E0= -.66957747E+03  d E =0.000000E+00
  in kB      -1.99617    -1.66055    -0.54969   -13.54222    -0.05506    -5.53708
  largest force 16.7 meV/Å
point 8
DAV:  16    -0.669576242724E+03    0.11289E-05   -0.51645E-06 29850   0.199E-02
   1 F= -.66957624E+03 E0= -.66957624E+03  d E =0.000000E+00
  in kB      -1.98337    -1.48577    -0.49750   -13.47589    -0.12004    -5.87819
  largest force 24.3 meV/Å
point 9
DAV:  14    -0.669577400680E+03    0.57014E-07   -0.23412E-06 26010   0.213E-02
   1 F= -.66957740E+03 E0= -.66957740E+03  d E =0.000000E+00
  in kB      -1.96592    -1.59437    -0.53708   -13.51850    -0.09255    -5.62000
  largest force 12.0 meV/Å
point 10
DAV:  14    -0.669577399484E+03   -0.55617E-07   -0.67292E-07 19800   0.143E-02
   1 F= -.66957740E+03 E0= -.66957740E+03  d E =0.000000E+00
  in kB      -2.03728    -1.64643    -0.64216   -13.54971    -0.09389    -5.61582
  largest force 14.4 meV/Å
point 11
DAV:  14    -0.669577463476E+03   -0.43015E-07   -0.42495E-07 19800   0.111E-02
   1 F= -.66957746E+03 E0= -.66957746E+03  d E =0.000000E+00
  in kB      -2.00871    -1.62155    -0.58027   -13.51878    -0.14221    -5.52736
  largest force 8.4 meV/Å
point 12
DAV:  14    -0.669577491488E+03   -0.38577E-07   -0.50404E-07 19800   0.114E-02
   1 F= -.66957749E+03 E0= -.66957749E+03  d E =0.000000E+00
  in kB      -2.02154    -1.64242    -0.56123   -13.50864    -0.07655    -5.52614
  largest force 10.3 meV/Å
point 13
DAV:  14    -0.669577530040E+03   -0.49651E-07   -0.66082E-07 19800   0.136E-02
   1 F= -.66957753E+03 E0= -.66957753E+03  d E =0.000000E+00
  in kB      -2.00491    -1.63824    -0.56537   -13.52190    -0.08010    -5.51814
  largest force 10.4 meV/Å
point 14
DAV:  20    -0.669577462467E+03    0.16739E-06   -0.25694E-06 26730   0.165E-02
   1 F= -.66957746E+03 E0= -.66957746E+03  d E =0.000000E+00
  in kB      -1.98011    -1.59367    -0.54826   -13.51753    -0.14008    -5.52709
  largest force 7.0 meV/Å
point 15
DAV:  14    -0.669577565071E+03   -0.14364E-06   -0.95261E-07 20655   0.146E-02
   1 F= -.66957757E+03 E0= -.66957757E+03  d E =0.000000E+00
  in kB      -2.00756    -1.62968    -0.44235   -13.52557    -0.05623    -5.47935
  largest force 23.6 meV/Å
point 16
DAV:  20    -0.669571435687E+03   -0.70046E-06   -0.82432E-06 38145   0.239E-02
   1 F= -.66957144E+03 E0= -.66957144E+03  d E =0.000000E+00
  in kB      -3.58670    -3.31475    -1.05635   -13.57052     0.75465    -5.13953
  largest force 100.3 meV/Å
point 17
DAV:  29    -0.669577178398E+03   -0.92865E-06   -0.45523E-06 28410   0.196E-02
   1 F= -.66957718E+03 E0= -.66957718E+03  d E =0.000000E+00
  in kB      -1.87587    -1.55137    -0.10929   -13.52760     0.13708    -5.40844
  largest force 19.9 meV/Å
point 18
DAV:  20    -0.669577522513E+03    0.80447E-06   -0.47805E-06 28140   0.233E-02
   1 F= -.66957752E+03 E0= -.66957752E+03  d E =0.000000E+00
  in kB      -2.00191    -1.65515    -0.47995   -13.51446    -0.01771    -5.47269
  largest force 11.8 meV/Å
point 19
DAV:  14    -0.669577589710E+03   -0.33469E-07   -0.46699E-07 19800   0.111E-02
   1 F= -.66957759E+03 E0= -.66957759E+03  d E =0.000000E+00
  in kB      -1.98613    -1.64068    -0.48627   -13.51840    -0.00902    -5.45350
  largest force 9.2 meV/Å
point 20
DAV:  14    -0.669577589783E+03   -0.20722E-07   -0.23228E-07 19800   0.693E-03
   1 F= -.66957759E+03 E0= -.66957759E+03  d E =0.000000E+00
  in kB      -1.98644    -1.64095    -0.48726   -13.51785    -0.00821    -5.45343
  largest force 10.2 meV/Å
```

The last point's cell, positions and forces are:

```
  volume of cell :      556.74
      direct lattice vectors                 reciprocal lattice vectors
    -0.048281200 -3.218749700 -0.000000000    -0.054510017 -0.309861991 -0.017062795
    -8.384387300  1.483252500 -0.150648400    -0.119215576  0.001788232  0.014616545
    -2.504553300  1.576076600-20.620478500     0.000870961 -0.000013064 -0.048602265

 POSITION                                       TOTAL-FORCE (eV/Angst)
 -----------------------------------------------------------------------------------
     -5.17242      1.53260    -18.97521        -0.000132      0.000198      0.001882
     -4.54253     -0.08143     -1.46289        -0.000110     -0.000129      0.000879
     -0.73371     -0.00668     -3.68413         0.000562     -0.000021     -0.000071
     -6.22927     -0.10227    -16.72946        -0.000087      0.000211      0.001192
     -2.42958     -0.03208    -18.91634         0.000327      0.000305      0.002847
     -1.78490     -1.64695     -1.41344         0.000691     -0.000238     -0.000044
     -6.42794     -0.10492     -3.77953        -0.000847     -0.000091     -0.001618
     -3.36126     -1.65638    -16.59447         0.000289      0.000534     -0.000975
     -8.03994     -0.11929    -19.05511        -0.000784      0.000223      0.001498
     -7.37561     -1.73141     -1.46683         0.000093     -0.000304      0.000021
     -3.60850     -1.66409     -3.75260         0.000176     -0.000015     -0.000818
     -8.96450      1.47447    -16.68111        -0.000089      0.000440     -0.000268
     -6.13464     -0.09864    -20.54256        -0.002654     -0.000346      0.000174
     -2.52165     -0.04506    -15.18681        -0.001304     -0.000937      0.000316
     -3.34226      1.55773    -20.45675        -0.001214     -0.000809      0.000755
     -7.93995     -0.12845    -15.29178         0.000172     -0.000120     -0.000314
     -8.92572      1.46847    -20.59132        -0.002005     -0.001173      0.000198
     -7.16969      1.51074     -5.20870         0.000747     -0.001366      0.000361
     -1.61908     -1.61804    -10.20273        -0.000549      0.001462      0.001729
     -1.68446     -0.00792     -5.70823        -0.000258      0.000599     -0.009067
     -7.57277      1.47606     -9.92333         0.005010      0.000345      0.008794
     -4.01759     -1.60360     -5.98815        -0.003159      0.000781     -0.009108
     -2.92813     -0.00756     -8.18143        -0.000976      0.001585     -0.002369
     -6.29788     -0.11590    -11.88614         0.003207      0.000045      0.009678
     -7.06854      1.50298    -17.88232        -0.000658     -0.000058     -0.000839
     -2.66794     -0.05257     -2.62611         0.001791     -0.000386      0.001151
     -4.32402     -0.06137    -17.73602         0.004038     -0.000164      0.001764
     -8.27576     -0.12943     -2.63238         0.001370      0.000507      0.001249
     -9.90376     -0.15128    -17.92798         0.002538     -0.000417     -0.000505
     -5.48727     -1.70509     -2.65053         0.001813     -0.000225      0.000364
     -8.73317     -0.13650     -7.77457         0.001486      0.000104      0.002973
     -5.27010      1.50482    -14.15271         0.002592     -0.000916     -0.001955
     -4.66791     -1.65828     -9.99812        -0.006511     -0.001183      0.005589
     -5.83314     -0.02136     -7.53946        -0.000930      0.000001     -0.006102
     -8.64560      1.49342    -12.69908        -0.001880     -0.000428     -0.005092
     -3.17492     -0.03001    -12.22765        -0.002753      0.001987     -0.004271
 -----------------------------------------------------------------------------------
    total drift:                               -0.030724     -0.014438     -0.034577
```

Strain 2 reversed is ε₅ = −3%, ε₆ = −3%.

```
point 1
DAV:  30    -0.669523520279E+03    0.54762E-06   -0.17442E-05 39045   0.400E-02
   1 F= -.66952352E+03 E0= -.66952352E+03  d E =0.000000E+00
  in kB       0.16716     0.34821     0.59146    15.31655     1.88828    14.68058
  largest force 227.0 meV/Å
point 2
DAV:  33    -0.669572911781E+03   -0.20213E-06   -0.20954E-06 22455   0.179E-02
   1 F= -.66957291E+03 E0= -.66957291E+03  d E =0.000000E+00
  in kB       0.79895    -0.98871    -0.85325    13.73522     0.46508     6.61724
  largest force 53.0 meV/Å
point 3
DAV:  19    -0.669569145329E+03    0.60481E-06   -0.16623E-06 23220   0.192E-02
   1 F= -.66956915E+03 E0= -.66956915E+03  d E =0.000000E+00
  in kB       0.53829    -1.50931    -0.98742    13.58499    -0.07476     6.36217
  largest force 53.7 meV/Å
point 4
DAV:  18    -0.669572671167E+03    0.64494E-06   -0.10633E-06 22215   0.165E-02
   1 F= -.66957267E+03 E0= -.66957267E+03  d E =0.000000E+00
  in kB       0.56245    -1.25900    -0.81785    13.75860     0.33827     6.78971
  largest force 26.2 meV/Å
point 5
DAV:  14    -0.669573061309E+03   -0.11839E-06   -0.10585E-06 20160   0.148E-02
   1 F= -.66957306E+03 E0= -.66957306E+03  d E =0.000000E+00
  in kB       0.78359    -1.08725    -0.75989    13.72364     0.39877     6.67065
  largest force 22.6 meV/Å
point 6
DAV:  14    -0.669573194197E+03   -0.38897E-07   -0.46507E-07 19845   0.118E-02
   1 F= -.66957319E+03 E0= -.66957319E+03  d E =0.000000E+00
  in kB       0.63061    -1.21084    -0.84180    13.73803     0.32309     6.71486
  largest force 15.3 meV/Å
point 7
DAV:  14    -0.669573261511E+03   -0.44674E-08   -0.49141E-07 19800   0.127E-02
   1 F= -.66957326E+03 E0= -.66957326E+03  d E =0.000000E+00
  in kB       0.50925    -1.30412    -0.90978    13.72611     0.22870     6.82756
  largest force 12.8 meV/Å
point 8
DAV:  14    -0.669573294478E+03   -0.61817E-07   -0.55057E-07 19800   0.124E-02
   1 F= -.66957329E+03 E0= -.66957329E+03  d E =0.000000E+00
  in kB       0.67775    -1.18146    -0.80729    13.72336     0.23874     6.78337
  largest force 13.1 meV/Å
point 9
DAV:  14    -0.669573258606E+03   -0.11278E-07   -0.73948E-07 19935   0.126E-02
   1 F= -.66957326E+03 E0= -.66957326E+03  d E =0.000000E+00
  in kB       0.72618    -1.10966    -0.77364    13.73750     0.26667     6.73269
  largest force 14.5 meV/Å
point 10
DAV:  14    -0.669573368928E+03    0.11407E-06   -0.69820E-07 20205   0.144E-02
   1 F= -.66957337E+03 E0= -.66957337E+03  d E =0.000000E+00
  in kB       0.60611    -1.21806    -0.84312    13.73023     0.28450     6.74595
  largest force 13.5 meV/Å
point 11
DAV:  27    -0.669573355505E+03   -0.74186E-06   -0.16615E-05 46620   0.320E-02
   1 F= -.66957336E+03 E0= -.66957336E+03  d E =0.000000E+00
  in kB      -0.14854    -1.96909    -1.44803    13.72294     0.22721     6.83529
  largest force 24.4 meV/Å
point 12
DAV:  14    -0.669573283366E+03    0.66559E-06   -0.60825E-07 22380   0.146E-02
   1 F= -.66957328E+03 E0= -.66957328E+03  d E =0.000000E+00
  in kB       0.72106    -1.15170    -1.05222    13.78280     0.36262     6.72600
  largest force 17.0 meV/Å
point 13
DAV:  14    -0.669573409612E+03    0.30268E-08   -0.12898E-06 22815   0.195E-02
   1 F= -.66957341E+03 E0= -.66957341E+03  d E =0.000000E+00
  in kB       0.73210    -1.13843    -0.93422    13.71294     0.35435     6.69570
  largest force 21.5 meV/Å
point 14
DAV:  20    -0.669557867174E+03    0.87166E-06   -0.10941E-06 22800   0.174E-02
   1 F= -.66955787E+03 E0= -.66955787E+03  d E =0.000000E+00
  in kB       0.90400    -0.92899     0.61276    13.02485     0.26263     6.38852
  largest force 132.5 meV/Å
point 15
DAV:  21    -0.669573362612E+03    0.68765E-06   -0.14416E-06 22755   0.170E-02
   1 F= -.66957336E+03 E0= -.66957336E+03  d E =0.000000E+00
  in kB       0.61965    -1.23420    -0.71002    13.65774     0.32424     6.69147
  largest force 26.2 meV/Å
point 16
DAV:  14    -0.669573499794E+03   -0.22017E-07   -0.43419E-07 19935   0.105E-02
   1 F= -.66957350E+03 E0= -.66957350E+03  d E =0.000000E+00
  in kB       0.64787    -1.19319    -0.81351    13.72237     0.33243     6.70282
  largest force 7.8 meV/Å
point 17
DAV:  14    -0.669573519044E+03   -0.97993E-07   -0.80084E-07 19800   0.139E-02
   1 F= -.66957352E+03 E0= -.66957352E+03  d E =0.000000E+00
  in kB       0.68466    -1.15491    -0.88736    13.70898     0.37120     6.69864
  largest force 18.6 meV/Å
point 18
DAV:  14    -0.669572998505E+03   -0.28829E-06   -0.17608E-05 45645   0.348E-02
   1 F= -.66957300E+03 E0= -.66957300E+03  d E =0.000000E+00
  in kB       0.77450    -1.08210    -1.10369    13.71509     0.52876     6.73071
  largest force 17.4 meV/Å
point 19
DAV:  14    -0.669573528299E+03    0.50321E-07   -0.12599E-06 24795   0.195E-02
   1 F= -.66957353E+03 E0= -.66957353E+03  d E =0.000000E+00
  in kB       0.73141    -1.10959    -0.84111    13.71992     0.39698     6.69873
  largest force 17.6 meV/Å
point 20
DAV:  14    -0.669573498994E+03    0.87428E-07   -0.65326E-07 20250   0.139E-02
   1 F= -.66957350E+03 E0= -.66957350E+03  d E =0.000000E+00
  in kB       0.68057    -1.15914    -0.77833    13.72111     0.33228     6.70254
  largest force 9.7 meV/Å
point 21
DAV:  14    -0.669573499430E+03   -0.26703E-07   -0.31111E-07 19800   0.790E-03
   1 F= -.66957350E+03 E0= -.66957350E+03  d E =0.000000E+00
  in kB       0.65502    -1.18374    -0.80393    13.72094     0.33270     6.70279
  largest force 12.4 meV/Å
```

The last point's cell, positions and forces are:

```
  volume of cell :      556.74
      direct lattice vectors                 reciprocal lattice vectors
     0.048281200 -3.218749700 -0.000000000    -0.064371257 -0.311645209 -0.018846014
    -8.431932700  1.735497300  0.101596400    -0.118830553 -0.001782457  0.011045853
    -1.935219100  1.642673200-20.553881900    -0.000587371 -0.000008811 -0.048598011

 POSITION                                       TOTAL-FORCE (eV/Angst)
 -----------------------------------------------------------------------------------
     -4.58826      1.67578    -18.82204        -0.000648      0.000395     -0.001330
     -4.51056      0.06814     -1.31578         0.000509      0.000398     -0.000376
     -0.74940     -0.00645     -3.64883        -0.000267      0.000200     -0.000781
     -5.54170      0.09343    -16.53448        -0.000097      0.000295      0.001779
     -1.79420      0.02203    -18.85146        -0.000027      0.000102     -0.001086
     -1.71156     -1.58512     -1.36194        -0.000102      0.000106     -0.000659
     -6.44708      0.09051     -3.57092         0.000018      0.000454     -0.000806
     -2.62685     -1.57044    -16.50767        -0.000321      0.000271      0.001218
     -7.40202      0.10880    -18.80934         0.000175      0.000240     -0.000190
     -7.29816     -1.50110     -1.23574        -0.000372      0.000179     -0.000237
     -3.59319     -1.56766     -3.64158        -0.000339     -0.000256     -0.000205
     -8.33035      1.73506    -16.41459         0.000371      0.000275      0.001684
     -5.48770      0.08343    -20.35908         0.000500      0.000325      0.000060
     -1.86461      0.03906    -15.11321        -0.000509     -0.000637     -0.001072
     -2.75298      1.64681    -20.36237         0.000786     -0.001145      0.001200
     -7.26973      0.11812    -15.06182        -0.000094     -0.000701     -0.001213
     -8.33055      1.73537    -20.31758         0.000229     -0.000533     -0.000060
     -7.16051      1.69671     -5.00598        -0.000982      0.000469     -0.000050
     -1.36511     -1.56080    -10.16221        -0.000968      0.000173      0.000444
     -1.59821      0.05148     -5.67933        -0.003164     -0.000267      0.002897
     -7.40500      1.76520     -9.67236         0.001288     -0.000422      0.001774
     -3.88619     -1.57582     -5.88137         0.000221      0.001141     -0.000862
     -2.80887      0.05537     -8.11876        -0.001346     -0.000233     -0.001134
     -6.07014      0.11440    -11.71536         0.001641     -0.001722     -0.004130
     -6.45563      1.70627    -17.66389         0.001982     -0.000732     -0.000672
     -2.66749      0.03902     -2.55037         0.000156     -0.000129      0.000507
     -3.66279      0.05218    -17.61370         0.000828     -0.000490     -0.002487
     -8.26852      0.11639     -2.37775         0.000948     -0.000455      0.001970
     -9.24543      0.14162    -17.63464        -0.000282     -0.000613     -0.002935
     -5.43477     -1.52830     -2.46660         0.000795     -0.000316     -0.001123
     -8.62140      0.16725     -7.50114         0.003225      0.000310      0.000318
     -4.80031      1.70731    -13.94897        -0.004030     -0.000209     -0.008688
     -4.40015     -1.52911     -9.92991         0.004618     -0.000162      0.001521
     -5.71662      0.04384     -7.42432        -0.002961      0.000219      0.012005
     -8.38724      1.68600    -12.48132         0.003682      0.004839     -0.000263
     -2.82946      0.07936    -12.16019        -0.005465     -0.001369      0.002983
 -----------------------------------------------------------------------------------
    total drift:                                0.010575     -0.007725      0.015721
```

Strain 3 is ε₁ = 2%.

```
point 1
DAV:  15    -0.669567057519E+03   -0.46473E-06   -0.89292E-06 35610   0.244E-02
   1 F= -.66956706E+03 E0= -.66956706E+03  d E =0.000000E+00
  in kB     -35.72794   -16.39168   -15.09849     0.00000     0.00000    -0.72398
  largest force 176.3 meV/Å
point 2
DAV:  18    -0.669583904305E+03    0.13925E-06   -0.84792E-06 30285   0.184E-02
   1 F= -.66958390E+03 E0= -.66958390E+03  d E =0.000000E+00
  in kB     -30.85975   -12.73259    -9.78992     0.00000     0.00000    -1.42761
  largest force 24.5 meV/Å
point 3
DAV:  13    -0.669584245261E+03   -0.24248E-06   -0.87473E-06 39510   0.284E-02
   1 F= -.66958425E+03 E0= -.66958425E+03  d E =0.000000E+00
  in kB     -30.76248   -12.61794    -9.59237     0.00000     0.00000    -0.99989
  largest force 10.5 meV/Å
point 4
DAV:  11    -0.669584357106E+03   -0.64590E-06   -0.84563E-06 36390   0.266E-02
   1 F= -.66958436E+03 E0= -.66958436E+03  d E =0.000000E+00
  in kB     -30.88284   -12.76999    -9.74212     0.00000     0.00000    -1.01048
  largest force 7.9 meV/Å
point 5
DAV:  18    -0.669582474819E+03    0.14162E-06   -0.49605E-06 30090   0.176E-02
   1 F= -.66958247E+03 E0= -.66958247E+03  d E =0.000000E+00
  in kB     -31.14155   -13.23414   -10.18994     0.00000    -0.00000    -0.92894
  largest force 40.2 meV/Å
point 6
DAV:  16    -0.669584373708E+03    0.46410E-06   -0.10782E-05 36330   0.235E-02
   1 F= -.66958437E+03 E0= -.66958437E+03  d E =0.000000E+00
  in kB     -30.91250   -12.83097    -9.80425     0.00000     0.00000    -1.01519
  largest force 17.9 meV/Å
point 7
DAV:  14    -0.669583675960E+03   -0.34939E-07   -0.88581E-07 22725   0.167E-02
   1 F= -.66958368E+03 E0= -.66958368E+03  d E =0.000000E+00
  in kB     -31.00618   -13.03306   -10.03951     0.00000     0.00000    -0.96715
  largest force 22.8 meV/Å
point 8
DAV:  14    -0.669584280470E+03    0.41557E-06   -0.74313E-07 21870   0.206E-02
   1 F= -.66958428E+03 E0= -.66958428E+03  d E =0.000000E+00
  in kB     -30.90030   -12.84313    -9.81876     0.00000     0.00000    -0.99167
  largest force 13.2 meV/Å
point 9
DAV:  14    -0.669584334785E+03   -0.57553E-07   -0.52372E-07 19800   0.101E-02
   1 F= -.66958433E+03 E0= -.66958433E+03  d E =0.000000E+00
  in kB     -30.86348   -12.80896    -9.75666     0.00000     0.00000    -1.01216
  largest force 9.5 meV/Å
point 10
DAV:  14    -0.669584167602E+03    0.89087E-07   -0.18816E-06 23490   0.169E-02
   1 F= -.66958417E+03 E0= -.66958417E+03  d E =0.000000E+00
  in kB     -30.83189   -12.83535    -9.59110     0.00000     0.00000    -1.18097
  largest force 15.0 meV/Å
point 11
DAV:  14    -0.669584357382E+03    0.10440E-06   -0.87167E-07 19845   0.170E-02
   1 F= -.66958436E+03 E0= -.66958436E+03  d E =0.000000E+00
  in kB     -30.85774   -12.81488    -9.71779     0.00000     0.00000    -1.01658
  largest force 20.9 meV/Å
point 12
DAV:  14    -0.669584321105E+03   -0.60099E-08   -0.55432E-07 19800   0.140E-02
   1 F= -.66958432E+03 E0= -.66958432E+03  d E =0.000000E+00
  in kB     -30.87061   -12.82344    -9.62415     0.00000     0.00000    -1.03465
  largest force 21.6 meV/Å
point 13
DAV:  14    -0.669584360767E+03   -0.50946E-07   -0.54426E-07 19800   0.112E-02
   1 F= -.66958436E+03 E0= -.66958436E+03  d E =0.000000E+00
  in kB     -30.87720   -12.81781    -9.75314     0.00000     0.00000    -1.08350
  largest force 17.7 meV/Å
point 14
DAV:  14    -0.669584358576E+03    0.91906E-06   -0.79980E-06 34005   0.342E-02
   1 F= -.66958436E+03 E0= -.66958436E+03  d E =0.000000E+00
  in kB     -30.86763   -12.74902    -9.73037     0.00000     0.00000    -1.01050
  largest force 8.9 meV/Å
point 15
DAV:  14    -0.669584398621E+03    0.16757E-06   -0.21227E-06 24945   0.198E-02
   1 F= -.66958440E+03 E0= -.66958440E+03  d E =0.000000E+00
  in kB     -30.94614   -12.83370    -9.81974     0.00000     0.00000    -1.13209
  largest force 8.6 meV/Å
point 16
DAV:  21    -0.669579413002E+03   -0.16512E-06   -0.10984E-06 21195   0.167E-02
   1 F= -.66957941E+03 E0= -.66957941E+03  d E =0.000000E+00
  in kB     -31.20789   -12.98629    -9.89285     0.00000     0.00000    -1.72598
  largest force 51.7 meV/Å
point 17
DAV:  17    -0.669584283205E+03   -0.53820E-06   -0.13478E-05 43365   0.363E-02
   1 F= -.66958428E+03 E0= -.66958428E+03  d E =0.000000E+00
  in kB     -31.14492   -12.99400    -9.94577     0.00000     0.00000    -1.18577
  largest force 13.8 meV/Å
point 18
DAV:  14    -0.669584377799E+03    0.89349E-07   -0.63651E-07 19845   0.147E-02
   1 F= -.66958438E+03 E0= -.66958438E+03  d E =0.000000E+00
  in kB     -30.94964   -12.81167    -9.78859     0.00000     0.00000    -1.13172
  largest force 11.0 meV/Å
point 19
DAV:  16    -0.669584404834E+03    0.10269E-05   -0.22901E-06 26490   0.193E-02
   1 F= -.66958440E+03 E0= -.66958440E+03  d E =0.000000E+00
  in kB     -31.06472   -12.95807    -9.92851     0.00000     0.00000    -1.13293
  largest force 6.9 meV/Å
point 20
DAV:  14    -0.669584318155E+03   -0.22017E-06   -0.67685E-07 20070   0.140E-02
   1 F= -.66958432E+03 E0= -.66958432E+03  d E =0.000000E+00
  in kB     -31.00865   -12.92489    -9.90478     0.00000     0.00000    -1.06353
  largest force 10.4 meV/Å
point 21
DAV:  14    -0.669584399118E+03    0.42336E-06   -0.65674E-07 19890   0.172E-02
   1 F= -.66958440E+03 E0= -.66958440E+03  d E =0.000000E+00
  in kB     -30.91905   -12.80825    -9.79251     0.00000     0.00000    -1.13392
  largest force 6.9 meV/Å
point 22
DAV:  14    -0.669584399190E+03   -0.27474E-07   -0.23383E-07 19800   0.683E-03
   1 F= -.66958440E+03 E0= -.66958440E+03  d E =0.000000E+00
  in kB     -30.93632   -12.82790    -9.81008     0.00000     0.00000    -1.13513
  largest force 14.5 meV/Å
```

The last point's cell, positions and forces are:

```
  volume of cell :      568.13
      direct lattice vectors                 reciprocal lattice vectors
    -0.000000009 -3.218749700 -0.000000003    -0.058248909 -0.310679640 -0.017880445
    -8.576323195  1.609374875 -0.024525999    -0.116636769  0.000000000  0.012828311
    -2.264283895  1.609374875-20.587180199     0.000138952  0.000000000 -0.048589201

 POSITION                                       TOTAL-FORCE (eV/Angst)
 -----------------------------------------------------------------------------------
     -4.97652      1.60937    -18.89429         0.000206     -0.000000      0.000512
     -4.62148      0.00000     -1.40329         0.000646     -0.000000      0.001264
     -0.76293      0.00000     -3.66708        -0.000273      0.000000     -0.000937
     -6.00774      0.00000    -16.65433        -0.000512      0.000000     -0.004149
     -2.15594      0.00000    -18.87874         0.000745     -0.000000      0.000387
     -1.78754     -1.60937     -1.40543        -0.000083      0.000000     -0.000734
     -6.57846      0.00000     -3.66316         0.000011      0.000000     -0.002434
     -3.04993     -1.60937    -16.56344         0.000881     -0.000000     -0.002839
     -7.88025      0.00000    -18.93295        -0.000918      0.000000      0.000778
     -7.49294     -1.60937     -1.36249         0.000533     -0.000000      0.000985
     -3.68556     -1.60937     -3.68684        -0.000183      0.000000     -0.002969
     -8.81939      1.60937    -16.56373        -0.000006      0.000000     -0.001453
     -5.92613      0.00000    -20.46095        -0.000033      0.000000     -0.000024
     -2.22023      0.00000    -15.16332        -0.006395      0.000000      0.000044
     -3.11509      1.60937    -20.40575        -0.001454      0.000000      0.000676
     -7.73934      0.00000    -15.20165        -0.000942      0.000000     -0.000870
     -8.80460      1.60937    -20.46237        -0.000335      0.000000      0.000728
     -7.32366      1.60937     -5.09127         0.001350     -0.000000     -0.000679
     -1.52651     -1.60937    -10.15873        -0.000687     -0.000000      0.007846
     -1.65054      0.00000     -5.71372         0.000168      0.000000     -0.011415
     -7.66031      1.60937     -9.80595        -0.001200      0.000000     -0.001763
     -3.97797     -1.60937     -5.93234         0.001167      0.000000     -0.005061
     -2.93812      0.00000     -8.15336         0.000776     -0.000000      0.003823
     -6.33887      0.00000    -11.77417        -0.000841      0.000000     -0.003051
     -6.89651      1.60937    -17.78953        -0.001238      0.000000     -0.003767
     -2.72378      0.00000     -2.59700        -0.000908      0.000000     -0.002250
     -4.07805      0.00000    -17.67006         0.001722     -0.000000     -0.000892
     -8.44489      0.00000     -2.50604        -0.000234      0.000000     -0.000451
     -9.76685      0.00000    -17.78869        -0.000605      0.000000     -0.002812
     -5.57459     -1.60937     -2.56170         0.000511     -0.000000      0.000591
     -8.81465      0.00000     -7.64102        -0.000873     -0.000000      0.005889
     -5.13261      1.60937    -13.99473         0.003566     -0.000000      0.004505
     -4.64457     -1.60937     -9.96257        -0.000828      0.000000     -0.000605
     -5.86568      0.00000     -7.43864         0.001788      0.000000     -0.006884
     -8.69630      1.60937    -12.59670         0.001757     -0.000000      0.013775
     -3.04043      0.00000    -12.17515         0.002721     -0.000000      0.014236
 -----------------------------------------------------------------------------------
    total drift:                                0.015398     -0.000491     -0.005561
```

Strain 3 reversed is ε₁ = −2%.

```
point 1
DAV:  36    -0.669537948180E+03    0.48263E-06   -0.41265E-06 30045   0.218E-02
   1 F= -.66953795E+03 E0= -.66953795E+03  d E =0.000000E+00
  in kB      37.27853    14.79893    12.91416    -0.00000     0.00000    -0.48820
  largest force 202.2 meV/Å
point 2
DAV:  16    -0.669557407236E+03   -0.50562E-06   -0.64328E-06 33660   0.241E-02
   1 F= -.66955741E+03 E0= -.66955741E+03  d E =0.000000E+00
  in kB      31.36182    10.78176     6.89272    -0.00000     0.00000     0.75991
  largest force 19.8 meV/Å
point 3
DAV:  11    -0.669557414177E+03    0.94005E-07   -0.11752E-05 42360   0.359E-02
   1 F= -.66955741E+03 E0= -.66955741E+03  d E =0.000000E+00
  in kB      31.46172    11.00296     7.07996    -0.00000     0.00000     0.82086
  largest force 7.4 meV/Å
point 4
DAV:  10    -0.669557498899E+03   -0.55460E-06   -0.82116E-06 35970   0.357E-02
   1 F= -.66955750E+03 E0= -.66955750E+03  d E =0.000000E+00
  in kB      31.48321    11.03504     7.05765    -0.00000     0.00000     0.79195
  largest force 11.8 meV/Å
point 5
DAV:  21    -0.669535003589E+03   -0.16937E-05   -0.33247E-06 26145   0.259E-02
   1 F= -.66953500E+03 E0= -.66953500E+03  d E =0.000000E+00
  in kB      29.85476    10.19500     5.27178    -0.00000     0.00000    -0.23309
  largest force 111.7 meV/Å
point 6
DAV:  21    -0.669556581755E+03    0.74873E-06   -0.31915E-06 25590   0.188E-02
   1 F= -.66955658E+03 E0= -.66955658E+03  d E =0.000000E+00
  in kB      31.02064    10.71449     6.68565    -0.00000     0.00000     0.53613
  largest force 17.2 meV/Å
point 7
DAV:  14    -0.669557482006E+03    0.16564E-05   -0.15675E-05 42315   0.274E-02
   1 F= -.66955748E+03 E0= -.66955748E+03  d E =0.000000E+00
  in kB      31.24371    10.84448     6.85197    -0.00000     0.00000     0.72495
  largest force 12.1 meV/Å
point 8
DAV:  14    -0.669557059433E+03    0.48074E-06   -0.18532E-06 22395   0.199E-02
   1 F= -.66955706E+03 E0= -.66955706E+03  d E =0.000000E+00
  in kB      31.11201    10.77288     6.83245    -0.00000     0.00000     0.65312
  largest force 22.3 meV/Å
point 9
DAV:  14    -0.669557410625E+03    0.19617E-06   -0.12000E-06 20085   0.215E-02
   1 F= -.66955741E+03 E0= -.66955741E+03  d E =0.000000E+00
  in kB      31.24446    10.85438     6.88744    -0.00000     0.00000     0.71334
  largest force 13.3 meV/Å
point 10
DAV:  43    -0.669557426917E+03    0.24535E-07   -0.10435E-06 21780   0.188E-02
   1 F= -.66955743E+03 E0= -.66955743E+03  d E =0.000000E+00
  in kB      31.32337    10.86143     6.93335    -0.00000     0.00000     0.82493
  largest force 9.0 meV/Å
point 11
DAV:  14    -0.669557498230E+03    0.57771E-08   -0.95040E-07 21060   0.165E-02
   1 F= -.66955750E+03 E0= -.66955750E+03  d E =0.000000E+00
  in kB      31.34439    10.87704     6.94477    -0.00000     0.00000     0.77437
  largest force 17.9 meV/Å
point 12
DAV:  14    -0.669557465585E+03    0.26936E-07   -0.79306E-07 19980   0.169E-02
   1 F= -.66955747E+03 E0= -.66955747E+03  d E =0.000000E+00
  in kB      31.43597    10.98028     7.05765    -0.00000     0.00000     0.84156
  largest force 10.7 meV/Å
point 13
DAV:  14    -0.669557499415E+03   -0.32916E-07   -0.55144E-07 19800   0.134E-02
   1 F= -.66955750E+03 E0= -.66955750E+03  d E =0.000000E+00
  in kB      31.40657    10.99155     7.00178    -0.00000     0.00000     0.79728
  largest force 7.6 meV/Å
point 14
DAV:  14    -0.669557444578E+03   -0.74040E-07   -0.55176E-07 19800   0.109E-02
   1 F= -.66955744E+03 E0= -.66955744E+03  d E =0.000000E+00
  in kB      31.41441    11.02077     7.03868    -0.00000     0.00000     0.82290
  largest force 15.1 meV/Å
point 15
DAV:  14    -0.669557485244E+03   -0.91692E-07   -0.81388E-07 19800   0.156E-02
   1 F= -.66955749E+03 E0= -.66955749E+03  d E =0.000000E+00
  in kB      31.40210    10.96794     6.97755    -0.00000     0.00000     0.82039
  largest force 27.6 meV/Å
point 16
DAV:  14    -0.669557489499E+03   -0.11540E-06   -0.68478E-07 19800   0.135E-02
   1 F= -.66955749E+03 E0= -.66955749E+03  d E =0.000000E+00
  in kB      31.38104    10.98563     6.95522    -0.00000     0.00000     0.80500
  largest force 20.4 meV/Å
point 17
DAV:  14    -0.669557432689E+03   -0.65978E-07   -0.67162E-07 19800   0.131E-02
   1 F= -.66955743E+03 E0= -.66955743E+03  d E =0.000000E+00
  in kB      31.36310    10.97096     7.09960    -0.00000     0.00000     0.79507
  largest force 19.9 meV/Å
point 18
DAV:  14    -0.669557502172E+03   -0.10070E-06   -0.82119E-07 19890   0.141E-02
   1 F= -.66955750E+03 E0= -.66955750E+03  d E =0.000000E+00
  in kB      31.38162    10.89662     6.98327    -0.00000     0.00000     0.79199
  largest force 17.9 meV/Å
point 19
DAV:  35    -0.669557499237E+03   -0.49025E-06   -0.13887E-05 45285   0.252E-02
   1 F= -.66955750E+03 E0= -.66955750E+03  d E =0.000000E+00
  in kB      31.69697    11.26701     7.28342    -0.00000     0.00000     0.78539
  largest force 6.4 meV/Å
point 20
DAV:  14    -0.669557514121E+03   -0.48181E-07   -0.52195E-07 20295   0.123E-02
   1 F= -.66955751E+03 E0= -.66955751E+03  d E =0.000000E+00
  in kB      31.31508    10.87563     6.88131    -0.00000     0.00000     0.78054
  largest force 18.1 meV/Å
point 21
DAV:  14    -0.669557518366E+03   -0.67870E-07   -0.66220E-07 19800   0.122E-02
   1 F= -.66955752E+03 E0= -.66955752E+03  d E =0.000000E+00
  in kB      31.32699    10.89725     6.91965    -0.00000     0.00000     0.81182
  largest force 14.7 meV/Å
point 22
DAV:  14    -0.669557502322E+03   -0.22468E-07   -0.60746E-07 19800   0.136E-02
   1 F= -.66955750E+03 E0= -.66955750E+03  d E =0.000000E+00
  in kB      31.37385    10.97338     6.98915    -0.00000     0.00000     0.79952
  largest force 12.8 meV/Å
point 23
DAV:  14    -0.669557481804E+03   -0.23108E-07   -0.59592E-07 19800   0.125E-02
   1 F= -.66955748E+03 E0= -.66955748E+03  d E =0.000000E+00
  in kB      31.37686    10.95893     6.92272    -0.00000     0.00000     0.80168
  largest force 18.7 meV/Å
point 24
DAV:  14    -0.669557478081E+03   -0.11685E-07   -0.72726E-07 19800   0.133E-02
   1 F= -.66955748E+03 E0= -.66955748E+03  d E =0.000000E+00
  in kB      31.38016    10.96184     6.98118    -0.00000     0.00000     0.78808
  largest force 20.4 meV/Å
point 25
DAV:  14    -0.669557436724E+03   -0.79744E-08   -0.51339E-07 19800   0.152E-02
   1 F= -.66955744E+03 E0= -.66955744E+03  d E =0.000000E+00
  in kB      31.40883    10.99461     7.02255    -0.00000     0.00000     0.80535
  largest force 8.1 meV/Å
point 26
DAV:  14    -0.669557501009E+03   -0.47992E-07   -0.45972E-07 19800   0.110E-02
   1 F= -.66955750E+03 E0= -.66955750E+03  d E =0.000000E+00
  in kB      31.36355    10.93005     6.93215    -0.00000     0.00000     0.80240
  largest force 11.1 meV/Å
point 27
DAV:  14    -0.669555503985E+03    0.15833E-05   -0.91360E-06 39045   0.313E-02
   1 F= -.66955550E+03 E0= -.66955550E+03  d E =0.000000E+00
  in kB      31.06145    10.75710     6.64756    -0.00000     0.00000     0.88836
  largest force 45.1 meV/Å
point 28
DAV:  44    -0.669557819226E+03    0.17567E-05   -0.87275E-07 19980   0.134E-02
   1 F= -.66955782E+03 E0= -.66955782E+03  d E =0.000000E+00
  in kB      32.80997    12.41778     8.23886    -0.00000     0.00000     0.75920
  largest force 289.3 meV/Å
point 29
DAV:  38    -0.669557459732E+03    0.64590E-06   -0.12941E-05 38370   0.331E-02
   1 F= -.66955746E+03 E0= -.66955746E+03  d E =0.000000E+00
  in kB      31.32892    10.94450     6.95462    -0.00000     0.00000     0.83443
  largest force 17.3 meV/Å
point 30
DAV:  14    -0.669557410809E+03   -0.38910E-06   -0.94318E-07 22470   0.155E-02
   1 F= -.66955741E+03 E0= -.66955741E+03  d E =0.000000E+00
  in kB      31.23842    10.83210     6.74023    -0.00000     0.00000     0.78032
  largest force 12.3 meV/Å
point 31
DAV:  15    -0.669556018058E+03    0.14603E-06   -0.61575E-06 34575   0.229E-02
   1 F= -.66955602E+03 E0= -.66955602E+03  d E =0.000000E+00
  in kB      31.44934    10.91188     6.87649    -0.00000     0.00000     0.64645
  largest force 46.8 meV/Å
point 32
DAV:  14    -0.669557433318E+03   -0.33446E-06   -0.30548E-06 25905   0.203E-02
   1 F= -.66955743E+03 E0= -.66955743E+03  d E =0.000000E+00
  in kB      31.29675    10.84593     6.79953    -0.00000     0.00000     0.74232
  largest force 14.6 meV/Å
point 33
DAV:  14    -0.669557477130E+03   -0.43190E-07   -0.64007E-07 19800   0.131E-02
   1 F= -.66955748E+03 E0= -.66955748E+03  d E =0.000000E+00
  in kB      31.31125    10.87257     6.85192    -0.00000     0.00000     0.75600
  largest force 10.9 meV/Å
point 34
DAV:  14    -0.669557116345E+03    0.41880E-07   -0.46598E-06 29565   0.233E-02
   1 F= -.66955712E+03 E0= -.66955712E+03  d E =0.000000E+00
  in kB      31.31437    11.03796     7.07068    -0.00000     0.00000     0.84908
  largest force 21.2 meV/Å
point 35
DAV:  42    -0.669557453194E+03   -0.15847E-05   -0.10488E-06 22905   0.190E-02
   1 F= -.66955745E+03 E0= -.66955745E+03  d E =0.000000E+00
  in kB      31.52714    11.09115     7.01305    -0.00000     0.00000     0.74049
  largest force 6.7 meV/Å
point 36
DAV:  14    -0.669557499714E+03   -0.20918E-06   -0.54863E-07 19800   0.127E-02
   1 F= -.66955750E+03 E0= -.66955750E+03  d E =0.000000E+00
  in kB      31.29804    10.86910     6.94476    -0.00000     0.00000     0.78869
  largest force 11.7 meV/Å
point 37
DAV:  14    -0.669557493731E+03   -0.43219E-07   -0.42880E-07 19800   0.114E-02
   1 F= -.66955749E+03 E0= -.66955749E+03  d E =0.000000E+00
  in kB      31.28310    10.84409     6.85769    -0.00000     0.00000     0.76508
  largest force 10.2 meV/Å
point 38
DAV:  14    -0.669557309260E+03    0.73589E-07   -0.73056E-07 20340   0.148E-02
   1 F= -.66955731E+03 E0= -.66955731E+03  d E =0.000000E+00
  in kB      31.27467    10.78818     6.71159    -0.00000     0.00000     0.74216
  largest force 23.3 meV/Å
point 39
DAV:  14    -0.669557490128E+03    0.10716E-06   -0.60391E-07 19890   0.127E-02
   1 F= -.66955749E+03 E0= -.66955749E+03  d E =0.000000E+00
  in kB      31.30789    10.86501     6.88362    -0.00000     0.00000     0.76312
  largest force 14.9 meV/Å
point 40
DAV:  14    -0.669557392276E+03   -0.17972E-07   -0.39715E-07 19800   0.985E-03
   1 F= -.66955739E+03 E0= -.66955739E+03  d E =0.000000E+00
  in kB      31.35615    10.90024     6.93241    -0.00000     0.00000     0.75096
  largest force 23.6 meV/Å
point 41
DAV:  14    -0.669557453925E+03   -0.98153E-07   -0.69261E-07 19800   0.125E-02
   1 F= -.66955745E+03 E0= -.66955745E+03  d E =0.000000E+00
  in kB      31.35229    10.87553     6.92433    -0.00000     0.00000     0.74369
  largest force 14.6 meV/Å
point 42
DAV:  14    -0.669557219755E+03    0.10143E-06   -0.48234E-07 20430   0.123E-02
   1 F= -.66955722E+03 E0= -.66955722E+03  d E =0.000000E+00
  in kB      31.17456    10.85124     6.80468    -0.00000     0.00000     0.83925
  largest force 22.0 meV/Å
point 43
DAV:  14    -0.669557477354E+03   -0.50073E-07   -0.60883E-07 20565   0.126E-02
   1 F= -.66955748E+03 E0= -.66955748E+03  d E =0.000000E+00
  in kB      31.35578    10.90661     6.94785    -0.00000     0.00000     0.73976
  largest force 16.0 meV/Å
point 44
DAV:  14    -0.669557462762E+03   -0.27212E-08   -0.40476E-07 19800   0.996E-03
   1 F= -.66955746E+03 E0= -.66955746E+03  d E =0.000000E+00
  in kB      31.32368    10.88813     6.91542    -0.00000     0.00000     0.74808
  largest force 11.5 meV/Å
point 45
DAV:  14    -0.669557477208E+03   -0.62922E-07   -0.60230E-07 19800   0.136E-02
   1 F= -.66955748E+03 E0= -.66955748E+03  d E =0.000000E+00
  in kB      31.30843    10.87322     6.85217    -0.00000     0.00000     0.75630
  largest force 13.4 meV/Å
point 46
DAV:  14    -0.669557477799E+03   -0.36511E-07   -0.23739E-07 19710   0.677E-03
   1 F= -.66955748E+03 E0= -.66955748E+03  d E =0.000000E+00
  in kB      31.31017    10.87342     6.85187    -0.00000     0.00000     0.75698
  largest force 12.5 meV/Å
```

The last point's cell, positions and forces are:

```
  volume of cell :      545.85
      direct lattice vectors                 reciprocal lattice vectors
    -0.000000010 -3.218749700 -0.000000003    -0.060626416 -0.310679640 -0.017880445
    -8.239996795  1.609374875 -0.024525999    -0.121397453  0.000000000  0.012828312
    -2.175488495  1.609374875-20.587180199     0.000144624  0.000000000 -0.048589201

 POSITION                                       TOTAL-FORCE (eV/Angst)
 -----------------------------------------------------------------------------------
     -4.76604      1.60937    -18.89968         0.000479     -0.000000     -0.001174
     -4.41851      0.00000     -1.38007         0.000096      0.000000     -0.000354
     -0.70044      0.00000     -3.67522        -0.000085      0.000000     -0.000053
     -5.75298      0.00000    -16.60686        -0.000301      0.000000      0.000559
     -2.05015      0.00000    -18.88622        -0.000162      0.000000     -0.001036
     -1.69556     -1.60937     -1.37443        -0.000213      0.000000      0.000358
     -6.27782      0.00000     -3.69224         0.000204     -0.000000      0.001272
     -2.92723     -1.60937    -16.53216         0.000518     -0.000000      0.000425
     -7.54480      0.00000    -18.93048        -0.000402      0.000000     -0.001346
     -7.16866     -1.60937     -1.34392         0.000668     -0.000000      0.000767
     -3.49535     -1.60937     -3.71317         0.000288     -0.000000      0.002044
     -8.46452      1.60937    -16.52867         0.000044     -0.000000      0.000043
     -5.68060      0.00000    -20.44064        -0.000094      0.000000      0.000213
     -2.14984      0.00000    -15.12724        -0.000155      0.000000      0.000072
     -2.96624      1.60937    -20.40864        -0.000268      0.000000      0.000568
     -7.45138      0.00000    -15.15061         0.000079      0.000000     -0.000346
     -8.43413      1.60937    -20.44758        -0.000250      0.000000     -0.000088
     -7.01298      1.60937     -5.11952        -0.001371      0.000000     -0.000019
     -1.49697     -1.60937    -10.21314         0.002479     -0.000000     -0.001217
     -1.63867      0.00000     -5.68005        -0.005226      0.000000      0.004314
     -7.37191      1.60937     -9.80218         0.001172     -0.000000      0.000479
     -3.92861     -1.60937     -5.94033         0.004407     -0.000000     -0.008644
     -2.83094      0.00000     -8.15485        -0.002069      0.000000      0.005233
     -6.08766      0.00000    -11.82352         0.001414     -0.000000     -0.001669
     -6.61313      1.60937    -17.75564         0.000374     -0.000000     -0.000744
     -2.59329      0.00000     -2.58275        -0.000646      0.000000     -0.000532
     -3.89489      0.00000    -17.67232         0.000135      0.000000     -0.001196
     -8.08321      0.00000     -2.50720        -0.000044      0.000000     -0.000401
     -9.36807      0.00000    -17.76911         0.000261     -0.000000     -0.000421
     -5.32991     -1.60937     -2.56159        -0.000040     -0.000000      0.000336
     -8.55921      0.00000     -7.64355        -0.000263     -0.000000      0.003845
     -4.92358      1.60937    -14.07189        -0.001973      0.000000     -0.005546
     -4.47729     -1.60937     -9.96545        -0.000766      0.000000     -0.009119
     -5.70111      0.00000     -7.51074         0.008108     -0.000000      0.009511
     -8.38155      1.60937    -12.61097        -0.003369      0.000000     -0.002683
     -3.00249      0.00000    -12.19852        -0.003028      0.000000      0.006550
 -----------------------------------------------------------------------------------
    total drift:                               -0.000495     -0.000721      0.003587
```

Strain 4 is ε₂ = 2%.

```
point 1
DAV:  18    -0.669574329935E+03    0.15013E-05   -0.19734E-06 26115   0.246E-02
   1 F= -.66957433E+03 E0= -.66957433E+03  d E =0.000000E+00
  in kB     -16.71811   -33.71357   -14.51964    -0.00000    -0.00000    -0.27004
  largest force 185.2 meV/Å
point 2
DAV:  16    -0.669589955030E+03    0.48529E-06   -0.62334E-06 37875   0.224E-02
   1 F= -.66958996E+03 E0= -.66958996E+03  d E =0.000000E+00
  in kB     -13.22744   -29.33451    -9.03015    -0.00000    -0.00000    -0.11635
  largest force 20.5 meV/Å
point 3
DAV:  13    -0.669589845738E+03   -0.17813E-06   -0.38782E-06 29355   0.218E-02
   1 F= -.66958985E+03 E0= -.66958985E+03  d E =0.000000E+00
  in kB     -13.44992   -29.58364    -9.26089    -0.00000    -0.00000    -0.12287
  largest force 28.2 meV/Å
point 4
DAV:  13    -0.669590116301E+03   -0.48314E-06   -0.31205E-06 28320   0.195E-02
   1 F= -.66959012E+03 E0= -.66959012E+03  d E =0.000000E+00
  in kB     -13.40734   -29.49094    -9.13670    -0.00000    -0.00000    -0.09804
  largest force 18.1 meV/Å
point 5
DAV:  14    -0.669590072661E+03    0.19220E-06   -0.11275E-06 19800   0.237E-02
   1 F= -.66959007E+03 E0= -.66959007E+03  d E =0.000000E+00
  in kB     -13.46327   -29.47770    -9.10773    -0.00000    -0.00000    -0.03953
  largest force 14.0 meV/Å
point 6
DAV:  14    -0.669589456996E+03   -0.86919E-07   -0.10796E-06 21615   0.153E-02
   1 F= -.66958946E+03 E0= -.66958946E+03  d E =0.000000E+00
  in kB     -13.46796   -29.34080    -9.03070    -0.00000    -0.00000     0.04796
  largest force 21.9 meV/Å
point 7
DAV:  14    -0.669590080166E+03    0.17927E-05   -0.14378E-06 21825   0.265E-02
   1 F= -.66959008E+03 E0= -.66959008E+03  d E =0.000000E+00
  in kB     -13.43659   -29.41184    -9.12493    -0.00000    -0.00000    -0.03553
  largest force 11.8 meV/Å
point 8
DAV:  14    -0.669590074845E+03    0.98808E-08   -0.62676E-07 19800   0.133E-02
   1 F= -.66959007E+03 E0= -.66959007E+03  d E =0.000000E+00
  in kB     -13.25285   -29.25883    -8.94594    -0.00000    -0.00000    -0.00668
  largest force 13.5 meV/Å
point 9
DAV:  24    -0.669590093823E+03    0.21773E-06   -0.93453E-07 24840   0.169E-02
   1 F= -.66959009E+03 E0= -.66959009E+03  d E =0.000000E+00
  in kB     -13.20975   -29.19281    -8.92084    -0.00000    -0.00000    -0.03828
  largest force 8.3 meV/Å
point 10
DAV:  14    -0.669590130355E+03   -0.21406E-07   -0.57575E-07 20850   0.128E-02
   1 F= -.66959013E+03 E0= -.66959013E+03  d E =0.000000E+00
  in kB     -13.25555   -29.25327    -8.85161    -0.00000    -0.00000    -0.07245
  largest force 11.6 meV/Å
point 11
DAV:  14    -0.669590078410E+03   -0.22101E-06   -0.76870E-07 19845   0.179E-02
   1 F= -.66959008E+03 E0= -.66959008E+03  d E =0.000000E+00
  in kB     -13.16333   -29.22266    -8.76057    -0.00000    -0.00000    -0.00623
  largest force 8.6 meV/Å
point 12
DAV:  14    -0.669590009264E+03    0.35478E-07   -0.79719E-07 21465   0.147E-02
   1 F= -.66959001E+03 E0= -.66959001E+03  d E =0.000000E+00
  in kB     -13.21722   -29.29801    -8.88670    -0.00000    -0.00000     0.06650
  largest force 9.9 meV/Å
point 13
DAV:  14    -0.669590122213E+03    0.17634E-06   -0.71724E-07 20745   0.171E-02
   1 F= -.66959012E+03 E0= -.66959012E+03  d E =0.000000E+00
  in kB     -13.20023   -29.25431    -8.83280    -0.00000    -0.00000    -0.01131
  largest force 8.7 meV/Å
point 14
DAV:  14    -0.669590140945E+03   -0.32902E-07   -0.58428E-07 19800   0.127E-02
   1 F= -.66959014E+03 E0= -.66959014E+03  d E =0.000000E+00
  in kB     -13.21065   -29.28028    -8.87197    -0.00000    -0.00000    -0.00634
  largest force 20.2 meV/Å
point 15
DAV:  14    -0.669590100358E+03    0.34051E-08   -0.59274E-07 19800   0.131E-02
   1 F= -.66959010E+03 E0= -.66959010E+03  d E =0.000000E+00
  in kB     -13.29974   -29.34093    -9.01495    -0.00000    -0.00000     0.00077
  largest force 5.6 meV/Å
point 16
DAV:  14    -0.669590100647E+03   -0.87894E-08   -0.24695E-07 19800   0.779E-03
   1 F= -.66959010E+03 E0= -.66959010E+03  d E =0.000000E+00
  in kB     -13.29732   -29.33707    -9.00949    -0.00000    -0.00000     0.00114
  largest force 13.8 meV/Å
```

The last point's cell, positions and forces are:

```
  volume of cell :      568.13
      direct lattice vectors                 reciprocal lattice vectors
    -0.000000010 -3.283124700 -0.000000003    -0.059413887 -0.304587882 -0.017880445
    -8.408159995  1.641562375 -0.024525999    -0.118969504  0.000000000  0.012828312
    -2.219886195  1.641562375-20.587180199     0.000141731  0.000000000 -0.048589201

 POSITION                                       TOTAL-FORCE (eV/Angst)
 -----------------------------------------------------------------------------------
     -4.87209      1.64156    -18.90284         0.000277     -0.000000      0.002340
     -4.53048      0.00000     -1.40405         0.000628     -0.000000     -0.000274
     -0.74044      0.00000     -3.66642        -0.000238      0.000000     -0.003355
     -5.88512      0.00000    -16.66347         0.001918     -0.000000      0.001210
     -2.10570      0.00000    -18.88431         0.000158     -0.000000      0.000531
     -1.75401     -1.64156     -1.40895         0.000984     -0.000000     -0.001481
     -6.43810      0.00000     -3.66817        -0.000330      0.000000     -0.001305
     -2.98784     -1.64156    -16.57025        -0.001342      0.000000      0.001611
     -7.71783      0.00000    -18.93609         0.001773     -0.000000      0.000168
     -7.34392     -1.64156     -1.36811        -0.000336      0.000000     -0.000400
     -3.60234     -1.64156     -3.69301         0.000786      0.000000     -0.003453
     -8.64094      1.64156    -16.56617         0.000571     -0.000000      0.003725
     -5.80888      0.00000    -20.45703        -0.001498      0.000000      0.000693
     -2.19528      0.00000    -15.16949        -0.005688      0.000000      0.000349
     -3.04715      1.64156    -20.41720         0.000433     -0.000000      0.000246
     -7.59319      0.00000    -15.20073         0.000024      0.000000     -0.000780
     -8.63008      1.64156    -20.46079        -0.000187      0.000000      0.000484
     -7.15648      1.64156     -5.09295         0.000726     -0.000000      0.000890
     -1.50117     -1.64156    -10.18351        -0.005093      0.000000      0.000525
     -1.62665      0.00000     -5.70282         0.007066     -0.000000     -0.001136
     -7.51952      1.64156     -9.77769        -0.005749      0.000000     -0.012543
     -3.91615     -1.64156     -5.94400         0.001558     -0.000000      0.004672
     -2.86022      0.00000     -8.15890        -0.001683      0.000000     -0.000158
     -6.20751      0.00000    -11.73397        -0.002676      0.000000     -0.009989
     -6.75590      1.64156    -17.78407        -0.003017      0.000000     -0.003942
     -2.67356      0.00000     -2.59861        -0.001233      0.000000      0.002702
     -3.98819      0.00000    -17.68728         0.004230     -0.000000     -0.001513
     -8.27722      0.00000     -2.51341         0.000938     -0.000000      0.004602
     -9.57035      0.00000    -17.79222         0.004649     -0.000000     -0.001471
     -5.46499     -1.64156     -2.55757         0.001524     -0.000000      0.002161
     -8.67309      0.00000     -7.63438        -0.002279     -0.000000      0.008648
     -5.04357      1.64156    -13.99017        -0.002198     -0.000000      0.012239
     -4.55275     -1.64156     -9.92738        -0.001617      0.000000     -0.002832
     -5.76109      0.00000     -7.44926        -0.000435      0.000000     -0.000881
     -8.51578      1.64156    -12.58990         0.003923     -0.000000      0.003985
     -3.02180      0.00000    -12.16602         0.003434     -0.000000     -0.006268
 -----------------------------------------------------------------------------------
    total drift:                                0.002483     -0.000290     -0.012314
```

Strain 4 reversed is ε₂ = −2%.

```
point 1
DAV:  51    -0.669544969681E+03    0.72879E-06   -0.83626E-07 19800   0.126E-02
   1 F= -.66954497E+03 E0= -.66954497E+03  d E =0.000000E+00
  in kB      14.19866    34.99100    12.27942     0.00000     0.00000     1.33235
  largest force 214.9 meV/Å
point 2
DAV:  22    -0.669563436952E+03   -0.10082E-06   -0.28164E-06 27120   0.205E-02
   1 F= -.66956344E+03 E0= -.66956344E+03  d E =0.000000E+00
  in kB      10.08757    29.34480     5.79067     0.00000     0.00000     0.24041
  largest force 17.9 meV/Å
point 3
DAV:  13    -0.669563614849E+03   -0.22454E-07   -0.21094E-06 28710   0.156E-02
   1 F= -.66956361E+03 E0= -.66956361E+03  d E =0.000000E+00
  in kB      10.27881    29.57993     5.88497     0.00000     0.00000     0.15667
  largest force 8.1 meV/Å
point 4
DAV:  17    -0.669562755010E+03   -0.43731E-06   -0.44367E-06 26925   0.174E-02
   1 F= -.66956276E+03 E0= -.66956276E+03  d E =0.000000E+00
  in kB      10.57040    29.92013     6.11148     0.00000     0.00000     0.05202
  largest force 37.2 meV/Å
point 5
DAV:  14    -0.669563558759E+03   -0.79580E-06   -0.12279E-06 24210   0.182E-02
   1 F= -.66956356E+03 E0= -.66956356E+03  d E =0.000000E+00
  in kB      10.34420    29.64415     5.94113     0.00000     0.00000     0.11939
  largest force 8.8 meV/Å
point 6
DAV:  14    -0.669563588261E+03   -0.92317E-07   -0.72420E-07 19800   0.131E-02
   1 F= -.66956359E+03 E0= -.66956359E+03  d E =0.000000E+00
  in kB      10.31791    29.60250     5.90428     0.00000     0.00000     0.10047
  largest force 18.4 meV/Å
point 7
DAV:  14    -0.669563590599E+03   -0.32887E-08   -0.50847E-07 19845   0.115E-02
   1 F= -.66956359E+03 E0= -.66956359E+03  d E =0.000000E+00
  in kB      10.27416    29.55316     5.84623     0.00000     0.00000     0.11055
  largest force 5.9 meV/Å
point 8
DAV:  14    -0.669563595890E+03   -0.27067E-07   -0.39954E-07 19800   0.126E-02
   1 F= -.66956360E+03 E0= -.66956360E+03  d E =0.000000E+00
  in kB      10.23787    29.49582     5.81394     0.00000     0.00000     0.11582
  largest force 7.3 meV/Å
point 9
DAV:  14    -0.669563645398E+03    0.11177E-06   -0.59928E-07 19800   0.121E-02
   1 F= -.66956365E+03 E0= -.66956365E+03  d E =0.000000E+00
  in kB      10.26836    29.54082     5.86213     0.00000     0.00000     0.13170
  largest force 21.4 meV/Å
point 10
DAV:  39    -0.669563592124E+03    0.51658E-06   -0.41916E-06 30990   0.184E-02
   1 F= -.66956359E+03 E0= -.66956359E+03  d E =0.000000E+00
  in kB      10.24153    29.51946     5.81412     0.00000     0.00000     0.11218
  largest force 6.7 meV/Å
point 11
DAV:  14    -0.669563669849E+03    0.15716E-08   -0.79893E-07 19845   0.155E-02
   1 F= -.66956367E+03 E0= -.66956367E+03  d E =0.000000E+00
  in kB      10.27258    29.53418     5.91365     0.00000     0.00000     0.14815
  largest force 20.5 meV/Å
point 12
DAV:  34    -0.669563568217E+03    0.20329E-06   -0.24015E-06 25695   0.185E-02
   1 F= -.66956357E+03 E0= -.66956357E+03  d E =0.000000E+00
  in kB      10.43252    29.71320     6.03987     0.00000     0.00000     0.11328
  largest force 10.1 meV/Å
point 13
DAV:  14    -0.669563613401E+03    0.28114E-07   -0.58244E-07 19935   0.115E-02
   1 F= -.66956361E+03 E0= -.66956361E+03  d E =0.000000E+00
  in kB      10.30022    29.55550     5.87384     0.00000     0.00000     0.14646
  largest force 15.5 meV/Å
point 14
DAV:  14    -0.669563544422E+03   -0.20562E-07   -0.56905E-07 19800   0.108E-02
   1 F= -.66956354E+03 E0= -.66956354E+03  d E =0.000000E+00
  in kB      10.31183    29.58402     5.81528     0.00000     0.00000     0.17877
  largest force 15.7 meV/Å
point 15
DAV:  14    -0.669563614998E+03   -0.32474E-06   -0.59692E-07 19890   0.150E-02
   1 F= -.66956361E+03 E0= -.66956361E+03  d E =0.000000E+00
  in kB      10.27168    29.56050     5.82055     0.00000     0.00000     0.11509
  largest force 6.1 meV/Å
point 16
DAV:  14    -0.669563657537E+03   -0.11247E-06   -0.79097E-07 19800   0.149E-02
   1 F= -.66956366E+03 E0= -.66956366E+03  d E =0.000000E+00
  in kB      10.28320    29.52848     5.88541     0.00000     0.00000     0.13984
  largest force 13.4 meV/Å
point 17
DAV:  14    -0.669563620353E+03    0.15137E-06   -0.62720E-07 19800   0.163E-02
   1 F= -.66956362E+03 E0= -.66956362E+03  d E =0.000000E+00
  in kB      10.26189    29.48788     5.84209     0.00000     0.00000     0.13111
  largest force 12.5 meV/Å
point 18
DAV:  21    -0.669563614869E+03    0.67441E-06   -0.74667E-06 36285   0.183E-02
   1 F= -.66956361E+03 E0= -.66956361E+03  d E =0.000000E+00
  in kB      10.25970    29.54483     5.81583     0.00000     0.00000     0.11563
  largest force 9.5 meV/Å
point 19
DAV:  14    -0.669563622541E+03   -0.14241E-06   -0.59655E-07 19980   0.123E-02
   1 F= -.66956362E+03 E0= -.66956362E+03  d E =0.000000E+00
  in kB      10.17890    29.43216     5.77710     0.00000     0.00000     0.15914
  largest force 14.1 meV/Å
point 20
DAV:  14    -0.669563613290E+03   -0.29977E-08   -0.11256E-06 19800   0.169E-02
   1 F= -.66956361E+03 E0= -.66956361E+03  d E =0.000000E+00
  in kB      10.19978    29.47506     5.76127     0.00000     0.00000     0.16634
  largest force 29.4 meV/Å
point 21
DAV:  14    -0.669563657451E+03   -0.24404E-07   -0.48417E-07 19800   0.106E-02
   1 F= -.66956366E+03 E0= -.66956366E+03  d E =0.000000E+00
  in kB      10.28469    29.56395     5.89099     0.00000     0.00000     0.13078
  largest force 8.8 meV/Å
point 22
DAV:  14    -0.669563657553E+03   -0.11307E-07   -0.20795E-07 19800   0.625E-03
   1 F= -.66956366E+03 E0= -.66956366E+03  d E =0.000000E+00
  in kB      10.28504    29.56453     5.88958     0.00000     0.00000     0.13129
  largest force 10.1 meV/Å
```

The last point's cell, positions and forces are:

```
  volume of cell :      545.85
      direct lattice vectors                 reciprocal lattice vectors
    -0.000000009 -3.154374700 -0.000000003    -0.059413887 -0.317020042 -0.017880445
    -8.408159995  1.577187375 -0.024525999    -0.118969504  0.000000000  0.012828312
    -2.219886195  1.577187375-20.587180199     0.000141731  0.000000000 -0.048589201

 POSITION                                       TOTAL-FORCE (eV/Angst)
 -----------------------------------------------------------------------------------
     -4.86643      1.57719    -18.89277        -0.000029     -0.000000      0.000789
     -4.51554      0.00000     -1.38147         0.000087     -0.000000      0.000413
     -0.73970      0.00000     -3.67547        -0.000266      0.000000     -0.000940
     -5.86315      0.00000    -16.60219         0.000043     -0.000000      0.002738
     -2.09868      0.00000    -18.88098         0.000110     -0.000000      0.000661
     -1.73567     -1.57719     -1.37122        -0.000010     -0.000000      0.000223
     -6.43534      0.00000     -3.68937         0.000016      0.000000     -0.000692
     -2.97394     -1.57719    -16.52524        -0.000098     -0.000000      0.002025
     -7.70530      0.00000    -18.93067        -0.000134     -0.000000      0.000852
     -7.32281     -1.57719     -1.33988        -0.000284      0.000000      0.000372
     -3.59436     -1.57719     -3.70953        -0.000069      0.000000     -0.001156
     -8.62730      1.57719    -16.52858        -0.000348     -0.000000      0.001914
     -5.79848      0.00000    -20.44391         0.000017     -0.000000      0.000506
     -2.15448      0.00000    -15.11949         0.000409     -0.000000      0.001817
     -3.03438      1.57719    -20.39943        -0.000176      0.000000      0.000394
     -7.58200      0.00000    -15.15120         0.000188      0.000000     -0.000904
     -8.61220      1.57719    -20.45106        -0.000267      0.000000      0.000474
     -7.19542      1.57719     -5.12306        -0.000392     -0.000000      0.001524
     -1.51309     -1.57719    -10.19034         0.004022     -0.000000      0.004853
     -1.67851      0.00000     -5.68740        -0.002129      0.000000      0.001175
     -7.49730      1.57719     -9.81669        -0.001333      0.000000     -0.003025
     -4.00790     -1.57719     -5.93360        -0.001099      0.000000      0.000888
     -2.90259      0.00000     -8.14970         0.000626     -0.000000      0.002853
     -6.20517      0.00000    -11.85780        -0.000121      0.000000     -0.005665
     -6.74583      1.57719    -17.76358         0.000684     -0.000000     -0.001013
     -2.65625      0.00000     -2.58215         0.000168     -0.000000      0.002375
     -3.97491      0.00000    -17.65683        -0.000394      0.000000     -0.000863
     -8.26253      0.00000     -2.50157         0.000195     -0.000000      0.002338
     -9.55628      0.00000    -17.76719        -0.000853      0.000000     -0.001156
     -5.45179     -1.57719     -2.56730        -0.000414     -0.000000      0.001955
     -8.71330      0.00000     -7.64708         0.000953      0.000000     -0.009019
     -5.00106      1.57719    -14.08685        -0.002565      0.000000     -0.004669
     -4.56209     -1.57719     -9.98941         0.003193     -0.000000     -0.008599
     -5.81824      0.00000     -7.50281         0.004557     -0.000000     -0.001809
     -8.55332      1.57719    -12.60196        -0.002497      0.000000     -0.001605
     -3.02402      0.00000    -12.20337        -0.001789     -0.000000      0.009977
 -----------------------------------------------------------------------------------
    total drift:                               -0.002390      0.000100     -0.015753
```

### From the stresses to their changes

With a finite basis, VASP's normal stresses carry an offset, which its energies don't, and which falls as one over the volume. It can be read from any strain that changes the volume, provided that both its cells settled and stayed in the same state. Between the two signs, Simpson's rule gives the work per volume as (σ₊ + 4σ₀ + σ₋)·ε/3, and the excess of that over the rise in energy per volume, divided by the change in relative volume, is the offset.

| strain | work (MPa) | rise in energy (MPa) | change in relative volume | offset (GPa) |
| --- | --- | --- | --- | --- |
| 1 | 4.61 | -8.81 | 0.040 | 0.335 |
| 3 | 5.29 | -7.74 | 0.040 | 0.326 |
| 4 | 5.23 | -7.61 | 0.040 | 0.321 |

Their median, 0.326 GPa, times the unstrained volume over the cell's own, is taken off every normal stress from here on. The values span 0.015 GPa. That leaves the unstrained cell with a stress of -0.118 -0.124 -0.111 0.000 -0.004 0.000 GPa.

Strain 1. Less the offset, the relaxed stress is 0.566 0.493 1.297 0.281 0.024 0.003 GPa, and the opposite strain's -1.099 -0.974 -2.085 -0.303 0.043 -0.018. Half their difference is 0.833 0.733 1.691 0.292 -0.010 0.011 GPa. From the first points, with the atoms clamped, it is 1.409 1.364 3.156 1.366 0.065 0.113 GPa. The atoms relaxed away from where the strain put them. Taking half the difference between the two signs, the root mean square and the largest shift of each element are, in mÅ: O 84.5 and 139.6; Na 106.7 and 184.5; Ag 82.7 and 118.4; In 76.1 and 99.1; Hg 89.1 and 135.0.

Strain 2. Less the offset, the relaxed stress is -0.127 -0.162 -0.277 0.001 0.545 1.352 GPa, and the opposite strain's -0.392 -0.208 -0.246 -0.033 -0.670 -1.372. Half their difference is 0.132 0.023 -0.016 0.017 0.608 1.362 GPa. From the first points, with the atoms clamped, it is 0.016 0.127 0.092 0.120 1.445 1.480 GPa. The atoms relaxed away from where the strain put them. Taking half the difference between the two signs, the root mean square and the largest shift of each element are, in mÅ: O 60.7 and 95.3; Na 65.0 and 107.9; Ag 58.1 and 67.3; In 52.5 and 65.6; Hg 57.9 and 81.8.

Strain 3. Less the offset, the relaxed stress is 2.774 0.963 0.661 0.000 0.114 0.000 GPa, and the opposite strain's -3.464 -1.420 -1.018 0.000 -0.076 0.000. Half their difference is 3.119 1.192 0.840 0.000 0.095 0.000 GPa. From the first points, with the atoms clamped, it is 3.657 1.566 1.407 0.000 0.012 0.000 GPa. The atoms relaxed away from where the strain put them. Taking half the difference between the two signs, the root mean square and the largest shift of each element are, in mÅ: O 18.8 and 26.7; Na 18.3 and 26.7; Ag 30.7 and 54.6; In 14.4 and 18.2; Hg 37.0 and 49.2.

Strain 4. Less the offset, the relaxed stress is 1.010 2.614 0.581 0.000 0.000 0.000 GPa, and the opposite strain's -1.361 -3.289 -0.922 0.000 -0.013 0.000. Half their difference is 1.186 2.952 0.751 0.000 0.007 0.000 GPa. From the first points, with the atoms clamped, it is 1.552 3.442 1.346 0.000 0.080 0.000 GPa. The atoms relaxed away from where the strain put them. Taking half the difference between the two signs, the root mean square and the largest shift of each element are, in mÅ: O 16.5 and 32.5; Na 20.8 and 32.3; Ag 35.9 and 61.9; In 12.3 and 16.6; Hg 32.9 and 52.8.

### Checks

The energies give a second estimate of each strain's stiffness, ε·Cε/|ε|², which owes nothing to the stresses. It can be much noisier, since the number of plane waves changes in steps with the cell, and so is only a check against gross errors. The sag is the work done on a cell, by the trapezoid rule, less its rise in energy, as a mean over the two signs. It is near zero if the response is linear, and large if the atoms or electrons fell into another state.

| strain | stiffness from the stresses (GPa) | from the energies (GPa) | mean sag (meV/atom) | largest shift of an atom (mÅ) | largest stress that the fit misses (GPa) |
| --- | --- | --- | --- | --- | --- |
| 1 | 32.7 | 32.8 | -0.005 | 189.6 | 0.009 |
| 2 | 32.8 | 33.2 | -0.029 | 121.7 | 0.004 |
| 3 | 155.9 | 155.9 | 0.002 | 60.4 | 0.005 |
| 4 | 147.6 | 147.3 | 0.005 | 66.8 | 0.009 |

To test the strain's size, strain 2 was repeated at half of it.

For ε₅ = 1.5%, ε₆ = 1.5%, the points were:

```
point 1
DAV:  22    -0.669641559921E+03    0.84756E-06   -0.78593E-06 34545   0.259E-02
   1 F= -.66964156E+03 E0= -.66964156E+03  d E =0.000000E+00
  in kB      -1.42661    -2.17435    -1.95528    -7.29640    -0.40180    -7.14088
  largest force 112.3 meV/Å
point 2
DAV:  15    -0.669653250365E+03    0.82910E-06   -0.11687E-06 22950   0.190E-02
   1 F= -.66965325E+03 E0= -.66965325E+03  d E =0.000000E+00
  in kB      -2.41512    -1.96110    -1.70654    -6.79842     0.12312    -3.23320
  largest force 21.7 meV/Å
point 3
DAV:  15    -0.669652062505E+03    0.36835E-06   -0.44313E-06 30885   0.188E-02
   1 F= -.66965206E+03 E0= -.66965206E+03  d E =0.000000E+00
  in kB      -2.65825    -2.07933    -1.93447    -6.92609     0.14458    -3.27150
  largest force 34.4 meV/Å
point 4
DAV:  14    -0.669653203459E+03    0.45239E-06   -0.42576E-06 30165   0.200E-02
   1 F= -.66965320E+03 E0= -.66965320E+03  d E =0.000000E+00
  in kB      -2.50846    -2.02270    -1.88552    -6.88987     0.10678    -3.30199
  largest force 21.5 meV/Å
point 5
DAV:  14    -0.669652795425E+03    0.80065E-07   -0.10122E-06 20205   0.177E-02
   1 F= -.66965280E+03 E0= -.66965280E+03  d E =0.000000E+00
  in kB      -2.59631    -2.05362    -1.90873    -6.92900     0.14745    -3.29589
  largest force 27.0 meV/Å
point 6
DAV:  14    -0.669653171219E+03    0.16240E-07   -0.58557E-07 19935   0.138E-02
   1 F= -.66965317E+03 E0= -.66965317E+03  d E =0.000000E+00
  in kB      -2.51516    -2.01613    -1.84301    -6.88432     0.12358    -3.27354
  largest force 8.6 meV/Å
point 7
DAV:  14    -0.669653182604E+03    0.34197E-07   -0.55583E-07 19800   0.118E-02
   1 F= -.66965318E+03 E0= -.66965318E+03  d E =0.000000E+00
  in kB      -2.54549    -2.03317    -1.76685    -6.86756     0.15078    -3.25757
  largest force 12.2 meV/Å
point 8
DAV:  14    -0.669653202541E+03   -0.19223E-07   -0.33144E-07 19800   0.929E-03
   1 F= -.66965320E+03 E0= -.66965320E+03  d E =0.000000E+00
  in kB      -2.52887    -2.00762    -1.73245    -6.83939     0.13463    -3.25570
  largest force 6.5 meV/Å
point 9
DAV:  14    -0.669653227479E+03   -0.30952E-07   -0.50883E-07 19800   0.121E-02
   1 F= -.66965323E+03 E0= -.66965323E+03  d E =0.000000E+00
  in kB      -2.50864    -1.99427    -1.74095    -6.84212     0.13932    -3.24053
  largest force 12.6 meV/Å
point 10
DAV:  20    -0.669653196742E+03   -0.32192E-06   -0.13018E-06 21600   0.115E-02
   1 F= -.66965320E+03 E0= -.66965320E+03  d E =0.000000E+00
  in kB      -2.42037    -1.93013    -1.74625    -6.84928     0.11272    -3.21230
  largest force 14.6 meV/Å
point 11
DAV:  14    -0.669653251870E+03    0.33536E-06   -0.54940E-07 19890   0.145E-02
   1 F= -.66965325E+03 E0= -.66965325E+03  d E =0.000000E+00
  in kB      -2.48093    -1.98748    -1.73474    -6.85617     0.15606    -3.20613
  largest force 9.3 meV/Å
point 12
DAV:  14    -0.669653288948E+03   -0.13024E-07   -0.41804E-07 19800   0.112E-02
   1 F= -.66965329E+03 E0= -.66965329E+03  d E =0.000000E+00
  in kB      -2.49014    -1.96918    -1.68073    -6.82783     0.07863    -3.21634
  largest force 4.1 meV/Å
point 13
DAV:  29    -0.669653305881E+03    0.57208E-06   -0.12802E-06 24450   0.205E-02
   1 F= -.66965331E+03 E0= -.66965331E+03  d E =0.000000E+00
  in kB      -2.55088    -2.04079    -1.79044    -6.82780     0.07758    -3.21598
  largest force 3.8 meV/Å
point 14
DAV:  14    -0.669653408643E+03    0.14900E-06   -0.89008E-07 20820   0.168E-02
   1 F= -.66965341E+03 E0= -.66965341E+03  d E =0.000000E+00
  in kB      -2.37728    -1.89938    -1.61559    -6.80250     0.15287    -3.11980
  largest force 8.4 meV/Å
point 15
DAV:  14    -0.669653356730E+03    0.10864E-06   -0.74660E-07 19845   0.155E-02
   1 F= -.66965336E+03 E0= -.66965336E+03  d E =0.000000E+00
  in kB      -2.46954    -1.96640    -1.69330    -6.81404     0.10918    -3.21638
  largest force 10.4 meV/Å
point 16
DAV:  14    -0.669653401793E+03   -0.37529E-07   -0.49690E-07 19800   0.120E-02
   1 F= -.66965340E+03 E0= -.66965340E+03  d E =0.000000E+00
  in kB      -2.41183    -1.94801    -1.67850    -6.81367     0.06021    -3.18040
  largest force 6.1 meV/Å
point 17
DAV:  14    -0.669653353214E+03   -0.86526E-07   -0.80941E-07 20205   0.159E-02
   1 F= -.66965335E+03 E0= -.66965335E+03  d E =0.000000E+00
  in kB      -2.34905    -1.94910    -1.63163    -6.82000     0.15445    -3.09129
  largest force 9.6 meV/Å
point 18
DAV:  20    -0.669633728845E+03    0.13656E-05   -0.46639E-06 29415   0.221E-02
   1 F= -.66963373E+03 E0= -.66963373E+03  d E =0.000000E+00
  in kB      -1.71144    -2.17606    -0.82815    -6.90885     1.27109    -1.90393
  largest force 79.9 meV/Å
point 19
DAV:  23    -0.669653002409E+03   -0.12365E-05   -0.14886E-05 37965   0.311E-02
   1 F= -.66965300E+03 E0= -.66965300E+03  d E =0.000000E+00
  in kB      -2.12619    -1.80469    -1.41559    -6.82865     0.31845    -2.94107
  largest force 16.7 meV/Å
point 20
DAV:  15    -0.669653289288E+03    0.16877E-05   -0.13463E-05 44955   0.331E-02
   1 F= -.66965329E+03 E0= -.66965329E+03  d E =0.000000E+00
  in kB      -2.48485    -1.95767    -1.67025    -6.83088     0.07894    -3.21448
  largest force 11.2 meV/Å
point 21
DAV:  14    -0.669653289164E+03   -0.23312E-07   -0.18996E-07 19800   0.568E-03
   1 F= -.66965329E+03 E0= -.66965329E+03  d E =0.000000E+00
  in kB      -2.49445    -1.96957    -1.67989    -6.82978     0.07815    -3.21609
  largest force 6.0 meV/Å
```

For ε₅ = −1.5%, ε₆ = −1.5%, the points were:

```
point 1
DAV:  19    -0.669640551433E+03    0.13700E-05   -0.32839E-06 27525   0.702E-02
   1 F= -.66964055E+03 E0= -.66964055E+03  d E =0.000000E+00
  in kB      -1.36032    -1.00966    -1.11435     7.50643     0.77297     7.31498
  largest force 114.5 meV/Å
point 2
DAV:  17    -0.669653025793E+03    0.48487E-07   -0.91687E-07 22680   0.170E-02
   1 F= -.66965303E+03 E0= -.66965303E+03  d E =0.000000E+00
  in kB      -0.93873    -1.60738    -1.76538     6.85377     0.28302     3.28242
  largest force 13.5 meV/Å
point 3
DAV:  13    -0.669653112627E+03   -0.58484E-06   -0.11553E-05 43680   0.230E-02
   1 F= -.66965311E+03 E0= -.66965311E+03  d E =0.000000E+00
  in kB      -1.04245    -1.72459    -1.78515     6.89577     0.23263     3.33627
  largest force 9.4 meV/Å
point 4
DAV:  11    -0.669653257002E+03    0.79071E-06   -0.75469E-06 38490   0.314E-02
   1 F= -.66965326E+03 E0= -.66965326E+03  d E =0.000000E+00
  in kB      -1.07750    -1.74056    -1.78923     6.85645     0.23094     3.33222
  largest force 18.2 meV/Å
point 5
DAV:  19    -0.669622845289E+03   -0.45489E-07   -0.15081E-05 42930   0.363E-02
   1 F= -.66962285E+03 E0= -.66962285E+03  d E =0.000000E+00
  in kB      -1.65166    -2.04638    -1.71087     6.15150     0.09031     3.25282
  largest force 136.7 meV/Å
point 6
DAV:  22    -0.669651871545E+03    0.16578E-06   -0.18404E-06 24030   0.186E-02
   1 F= -.66965187E+03 E0= -.66965187E+03  d E =0.000000E+00
  in kB      -1.19389    -1.82393    -1.67405     6.76375     0.26976     3.05524
  largest force 29.4 meV/Å
point 7
DAV:  14    -0.669653198826E+03    0.18075E-06   -0.62634E-06 32100   0.212E-02
   1 F= -.66965320E+03 E0= -.66965320E+03  d E =0.000000E+00
  in kB      -1.07819    -1.71258    -1.72237     6.83156     0.20296     3.25799
  largest force 7.6 meV/Å
point 8
DAV:  14    -0.669653112724E+03    0.15422E-05   -0.86198E-06 34740   0.204E-02
   1 F= -.66965311E+03 E0= -.66965311E+03  d E =0.000000E+00
  in kB      -1.09123    -1.71903    -1.76559     6.80576     0.27488     3.21210
  largest force 10.4 meV/Å
point 9
DAV:  14    -0.669653173204E+03    0.60565E-07   -0.44673E-07 19935   0.121E-02
   1 F= -.66965317E+03 E0= -.66965317E+03  d E =0.000000E+00
  in kB      -1.08892    -1.72290    -1.76255     6.83225     0.23989     3.22803
  largest force 6.7 meV/Å
point 10
DAV:  14    -0.669653195535E+03    0.14654E-07   -0.48409E-07 19890   0.138E-02
   1 F= -.66965320E+03 E0= -.66965320E+03  d E =0.000000E+00
  in kB      -1.08660    -1.71675    -1.77277     6.82704     0.24468     3.24191
  largest force 8.8 meV/Å
point 11
DAV:  14    -0.669653245522E+03   -0.15413E-06   -0.73375E-07 19800   0.153E-02
   1 F= -.66965325E+03 E0= -.66965325E+03  d E =0.000000E+00
  in kB      -1.09463    -1.75271    -1.80730     6.81131     0.24477     3.22939
  largest force 7.2 meV/Å
point 12
DAV:  14    -0.669653264443E+03    0.20096E-07   -0.24443E-07 19800   0.811E-03
   1 F= -.66965326E+03 E0= -.66965326E+03  d E =0.000000E+00
  in kB      -1.09552    -1.74501    -1.80334     6.82932     0.23766     3.24379
  largest force 4.2 meV/Å
point 13
DAV:  14    -0.669653264364E+03   -0.11525E-07   -0.23180E-07 19800   0.640E-03
   1 F= -.66965326E+03 E0= -.66965326E+03  d E =0.000000E+00
  in kB      -1.10032    -1.74943    -1.80734     6.82894     0.23764     3.24435
  largest force 11.4 meV/Å
```

Less the offset, the relaxed stress is -0.077 -0.129 -0.158 -0.008 0.322 0.683 GPa, and the opposite strain's -0.216 -0.151 -0.145 -0.024 -0.324 -0.683. Half their difference is 0.070 0.011 -0.006 0.008 0.323 0.683 GPa. Doubled, that is 0.139 0.022 -0.013 0.016 0.646 1.366 GPa, against the whole strain's 0.132 0.023 -0.016 0.017 0.608 1.362. The difference has a part of 0.0032 GPa that is common to the three normal stresses, and at most 0.0382 GPa besides. The first is read as noise in the pressure, which any strain would have, and over a normal strain of 2% it is 0.16 GPa in a constant. The second holds noise as well as any curvature, and over the whole strain's smallest component, 3%, it is 1.27 GPa.

### The tensor

A least-squares fit of a tensor with the crystal's symmetry to all these stresses has 7 to spare. It leaves at most 0.45 GPa unexplained in a constant, and a standard deviation of 0.32 GPa. With the atoms relaxed it is, in GPa:

```
   155.9     59.4     41.8      0.0      4.5      0.0
    59.4    147.6     37.1      0.0      0.6      0.0
    41.8     37.1     84.6      0.0     -0.5      0.0
     0.0      0.0      0.0      9.7      0.0      0.5
     4.5      0.6     -0.5      0.0     20.3      0.0
     0.0      0.0      0.0      0.5      0.0     45.4
```

With the atoms clamped it is:

```
   182.8     78.0     70.4      0.0      0.5      0.0
    78.0    172.1     67.8      0.0      4.2      0.0
    70.4     67.8    157.8      0.0      3.1      0.0
     0.0      0.0      0.0     45.5      0.0      3.9
     0.5      4.2      3.1      0.0     48.2      0.0
     0.0      0.0      0.0      3.9      0.0     49.3
```

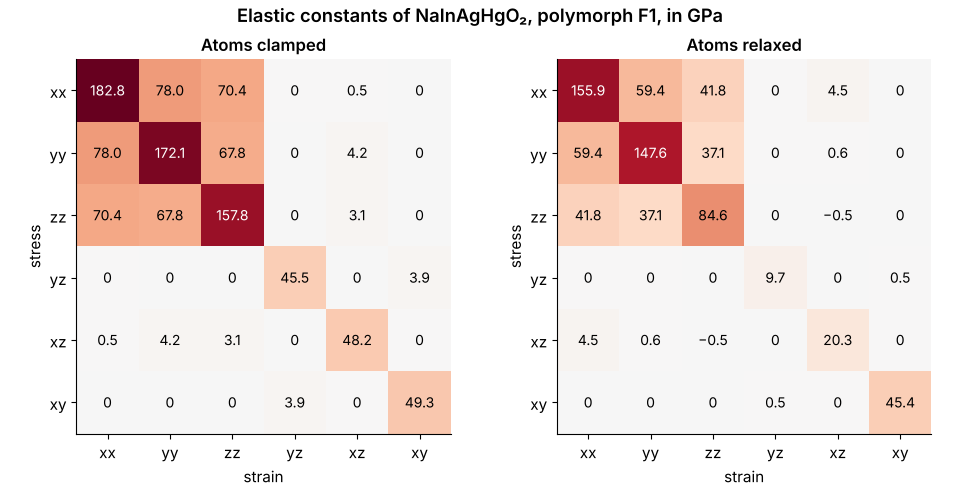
The elastic constants of polymorph F1 in GPa, with the atoms carried along by the strain (left) and after they relax (right). The atoms' own relaxation lowers the six diagonal constants by 8 to 79%.

The error bar of a constant is taken as the root of the summed squares of the fit's scatter and the change with the size of the strain, which is √(0.32² + 1.27²) = 1.31 GPa. A constant with an index of 1, 2 or 3 also has the noise in the pressure, which makes √(1.31² + 0.16²) = 1.32 GPa. It covers those alone, as far as the runs here test them. It leaves out the k-mesh, which wasn't tested, the cutoff, the Fourier grids, the limit on forces, the stress left in the unstrained cell, the functional's error and the effect of temperature.

A crystal is mechanically stable if every strain costs energy, which needs all six eigenvalues to be positive in Kelvin's form, where each shear's row and column is multiplied by √2. They are 19.4, 39.9, 63.7, 90.8, 92.5 and 232.6 GPa. It is mechanically stable, since the tensor's least eigenvalue is 19.4 GPa, for a strain in the proportions ε₄ = 1. This tests uniform strains only. The atoms relax within each strained cell's own size and symmetry, so an unstable vibration need not show.

In 6 of the 11 cells the relaxation stopped above the limit on forces, at up to 14 meV/Å.

### A polycrystal's moduli

The compliance is the tensor's inverse. In 1/TPa it is:

```
    8.24    -2.57    -2.96     0.00    -1.83     0.00
   -2.57     8.42    -2.43     0.00     0.25     0.00
   -2.96    -2.43    14.36     0.00     1.10     0.00
    0.00     0.00     0.00   102.94     0.00    -1.04
   -1.83     0.25     1.10     0.00    49.78     0.00
    0.00     0.00     0.00    -1.04     0.00    22.04
```

Voigt's bound gives every grain the same strain. With A = C₁₁ + C₂₂ + C₃₃ = 388.1, B = C₁₂ + C₁₃ + C₂₃ = 138.4 and D = C₄₄ + C₅₅ + C₆₆ = 75.4 GPa, the bulk modulus is (A + 2B)/9 = 73.9 GPa and the shear modulus (A − B + 3D)/15 = 31.7 GPa. Reuss's bound gives every grain the same stress. The same sums of the compliance are A′ = 31.01, B′ = -7.95 and D′ = 174.76 per TPa, so the bulk modulus is 1/(A′ + 2B′) = 66.1 GPa and the shear modulus 15/(4A′ − 4B′ + 3D′) = 22.1 GPa.

Hill's means of the two bounds are K = 70.0 GPa and G = 26.9 GPa. Young's modulus is then 9KG/(3K + G) = 71.5 GPa, and Poisson's ratio (3K − 2G)/(6K + 2G) = 0.330. The universal index of anisotropy comes from the ratios of the bounds, as 5 × 31.724/22.055 + 73.866/66.147 − 6 = 2.31, where an isotropic solid has 0. The bounds are so far apart that the means are only a rough guide.

Pugh's ratio K/G is 2.60. The larger it is, the more easily the crystal shears for its resistance to compression.

### How it depends on direction

Written with four indices, C_ijkl is the entry of Voigt's matrix, and S_ijkl is that of the compliance above, halved for each of its two pairs of indices that is a shear. Along a unit vector n, Young's modulus is 1/(S_ijkl n_i n_j n_k n_l), and the linear compressibility, by which a pressure shortens that direction, is S_ijkk n_i n_j. The shear modulus and Poisson's ratio also depend on a second direction at right angles, so the table has their ranges. The squares of the three sound speeds are the eigenvalues of C_ijkl n_j n_l over the density. The directions are those of the conventional cell.

| direction | Young's modulus (GPa) | linear compressibility (1/TPa) | shear modulus (GPa) | Poisson's ratio | sound speeds (km/s) |
| --- | --- | --- | --- | --- | --- |
| [1 0 0] | 121.6 | 2.71 | 20.1 to 45.4 | 0.31 to 0.36 | 1.53, 2.30, 4.27 |
| [0 1 0] | 118.8 | 3.43 | 9.7 to 45.4 | 0.28 to 0.31 | 1.07, 2.30, 4.15 |
| [0 0 1] | 66.7 | 8.59 | 10.3 to 21.7 | 0.17 to 0.26 | 1.21, 1.67, 3.15 |
| [1 1 0] | 121.3 | 2.74 | 19.3 to 45.5 | 0.31 to 0.36 | 1.52, 2.31, 4.27 |
| [1 0 1] | 58.8 | 7.46 | 11.8 to 30.4 | 0.14 to 0.42 | 1.43, 2.00, 3.22 |
| [1 0 −1] | 59.8 | 5.73 | 17.0 to 35.6 | 0.16 to 0.50 | 1.85, 2.02, 3.52 |
| [0 1 1] | 61.3 | 8.48 | 11.0 to 22.1 | 0.13 to 0.35 | 1.29, 1.70, 3.13 |
| [1 1 1] | 56.0 | 7.39 | 12.3 to 30.7 | 0.12 to 0.46 | 1.48, 2.01, 3.22 |
| [1 1 −1] | 59.0 | 5.70 | 17.2 to 35.6 | 0.14 to 0.53 | 1.85, 2.02, 3.52 |

Over all directions, given as Cartesian unit vectors, Young's modulus runs from 33.0 GPa along (0.01, -0.68, 0.73) to 123.2 GPa along (1.00, 0.00, 0.07), and the linear compressibility runs from 2.70 per TPa along (1.00, 0.00, 0.04) to 8.99 per TPa along (-0.04, 0.00, 1.00). The shear modulus runs from 9.7 to 46.2 GPa, and Poisson's ratio from 0.02 to 0.74.

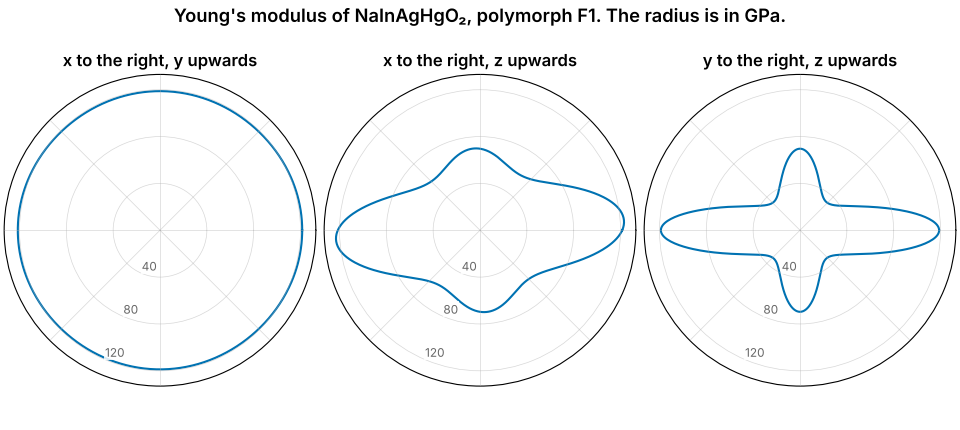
Young's modulus of polymorph F1 along each direction in the three Cartesian planes. An isotropic solid would give three equal circles. Over all directions, in these planes or not, it runs from 33.0 to 123.2 GPa.

### Sound and the Debye temperature

With the standard atomic masses, the cell's 2869.60 u in 556.99 Å³ make a density ρ of 8.555 g/cm³. In a polycrystal the longitudinal speed is √((K + 4G/3)/ρ) = 3.518 km/s and the transverse √(G/ρ) = 1.773 km/s. With these as v_l and v_t, Debye's mean speed is v = [(2/v_t³ + 1/v_l³)/3]^(−1/3) = 1.988 km/s. Averaging the single crystal's own 1/v³ over directions gives 1.914 km/s instead. With 36 atoms in the cell, Debye's wave number is k_D = (6π² N/V)^(1/3) = 1.5642 per Å, and the Debye temperature is ħ k_D v/k_B = 238 K. It governs the lattice's heat capacity at low temperatures, and ignores the optical branches.

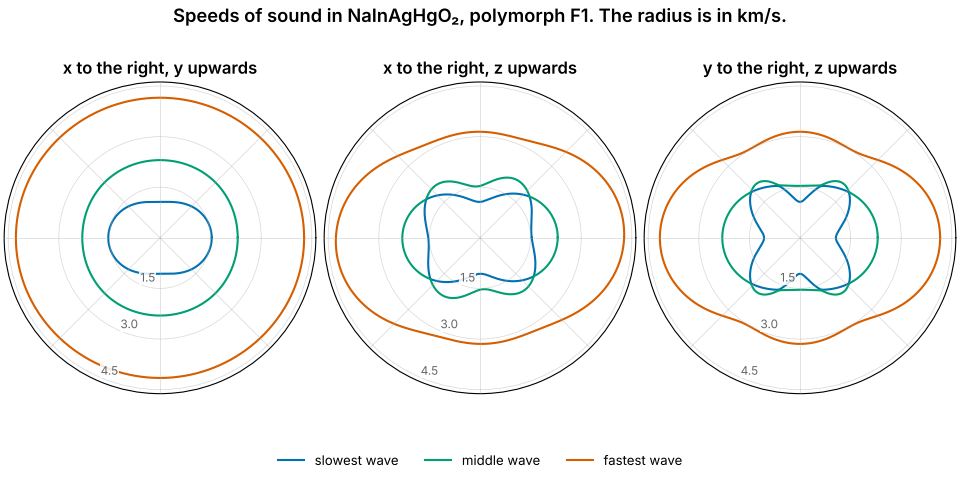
The phase speeds of the three sound waves of polymorph F1 along each direction in the three Cartesian planes. In these planes the slowest falls to 1.07 km/s, and the fastest reaches 4.28 km/s.

For error bars, the working above was repeated on 1,000 tensors. In each, every independent constant was shifted by a Gaussian draw with a standard deviation of 1.31 GPa. The noise in the pressure, 0.16 GPa, was drawn once for all the constants whose indices are both at most 3, and separately for each that has one such index. Half the range that holds the middle 68% of the results gives K = 70.0 ± 0.6 GPa, G = 26.9 ± 0.9 GPa, a Young's modulus of 71.5 ± 2.1 GPa, a Poisson's ratio of 0.330 ± 0.005, a longitudinal speed of 3.52 ± 0.02 km/s, a transverse speed of 1.77 ± 0.03 km/s and a Debye temperature of 238 ± 4 K. These leave out the uncertainty of Hill's mean itself, which the bounds put within ±3.9 GPa for K and ±4.8 GPa for G.

### Films

A film that is held to a substrate has an equal strain e in its plane and no stress on its faces. Its energy per volume is M e², where M is the plane's biaxial modulus, and its strain along the normal is proportional to e. The tensor gives these for the low-index planes:

| plane | biaxial modulus (GPa) | normal strain over e | energy at a misfit of 2% (meV/atom) |
| --- | --- | --- | --- |
| (1 0 0) | 118.5 | -0.72 | 4.6 |
| (0 1 0) | 130.5 | -0.65 | 5.0 |
| (0 0 1) | 173.7 | -0.93 | 6.7 |
| (1 1 0) | 128.7 | -0.67 | 5.0 |
| (1 0 1) | 113.5 | -1.03 | 4.4 |
| (1 0 −1) | 109.5 | -0.93 | 4.2 |
| (0 1 1) | 122.9 | -0.78 | 4.7 |
| (1 1 1) | 117.7 | -0.85 | 4.5 |
| (1 1 −1) | 127.2 | -0.70 | 4.9 |

### How far to trust it

These are the constants of a perfect crystal at 0 K without vibrations. Warming usually softens a crystal, and pores soften a polycrystal much more. No error bar here covers the functional's own error.

## Vibrations at the zone centre, in DFT: polymorph F1 of NaInAgHgO2

Polymorph F1 of NaInAgHgO2 has several orderings, and each that is calculated stands for those nearest to it. At 300 K, ordering F1-1 (P1) stands for 70% and ordering F1-37 (P1) stands for 28% of the polymorph. Orderings that stand for the other 1% weren't taken further.

### Ordering F1-1 (P1)

#### The relaxed cell

Frequencies are curvatures of the energy at its minimum, and a low one moves a lot with a small error in the structure. So the cell and the atoms were relaxed again with the settings that give the forces: r²SCAN+rVV10 in our DFT code, with projector-augmented waves up to 500 eV and a mesh of 11×4×2 k-points through Γ. All the runs here are without spin polarisation or spin–orbit coupling, so what follows holds for the unpolarised crystal only. Our DFT code's steps follow, between which the energy can also shift slightly as the basis follows the cell. The aim was forces under 0.004 eV/Å and stresses under 0.01 GPa.

| Step | Energy above the lowest (meV/atom) | Largest force component (eV/Å) | Pressure (GPa) |
| --- | --- | --- | --- |
| 1 | 0.692 | 0.1138 | 0.030 |
| 2 | 0.131 | 0.0579 | 0.086 |
| 3 | 0.025 | 0.0223 | -0.016 |
| 4 | 0.003 | 0.0122 | 0.001 |
| 5 | 0.000 | 0.0040 | 0.002 |
| 6 | 0.000 | 0.0007 | 0.001 |

The volume went from 15.462 to 15.505 Å³ per atom. The total energy at rest is -4943.8885 eV per atom, which compares only with runs of the same build and settings. The space group is P1 and the point group 1. The primitive cell that it returned, averaged over that symmetry, has these vectors, as rows in Å. They fix the Cartesian axes x, y and z of every tensor below:

```
  0.0010   -3.2151    0.0006
 -8.4057    1.6102   -0.0156
 -2.1970    1.6121  -20.6589
```

| Atom | Fractional coordinates in the primitive cell |
| --- | --- |
| O1 | 0.12698 0.33632 0.91747 |
| O2 | 0.29404 0.52002 0.06728 |
| O3 | 0.11067 0.04123 0.17811 |
| O4 | 0.64560 0.48432 0.80748 |
| O5 | 0.46236 0.00717 0.91724 |
| O6 | 0.62907 0.18964 0.06762 |
| O7 | 0.44901 0.71876 0.17768 |
| O8 | 0.97256 0.14120 0.80415 |
| O9 | 0.79634 0.67372 0.91879 |
| O10 | 0.96039 0.85484 0.06501 |
| O11 | 0.78083 0.38112 0.17927 |
| O12 | 0.30831 0.81381 0.80325 |
| Na1 | 0.71056 0.42776 0.99289 |
| Na2 | 0.39988 0.06391 0.73610 |
| Na3 | 0.04575 0.09966 0.99119 |
| Na4 | 0.72122 0.70644 0.73673 |
| Na5 | 0.37804 0.76281 0.99273 |
| Na6 | 0.01877 0.78811 0.24694 |
| Ag1 | 0.76880 0.05199 0.49386 |
| Ag2 | 0.20433 0.12402 0.27599 |
| Ag3 | 0.12157 0.77003 0.47550 |
| Ag4 | 0.84560 0.39566 0.28769 |
| Ag5 | 0.31638 0.23943 0.39476 |
| Ag6 | 0.58107 0.58943 0.57201 |
| In1 | 0.21840 0.57424 0.86272 |
| In2 | 0.20523 0.28395 0.12555 |
| In3 | 0.55216 0.24614 0.85823 |
| In4 | 0.53690 0.95172 0.12067 |
| In5 | 0.88569 0.90873 0.86275 |
| In6 | 0.87069 0.61656 0.12370 |
| Hg1 | 0.65816 0.93770 0.36960 |
| Hg2 | 0.04103 0.41626 0.67991 |
| Hg3 | 0.94883 0.41459 0.48303 |
| Hg4 | 0.48158 0.59345 0.36276 |
| Hg5 | 0.23842 0.85416 0.61177 |
| Hg6 | 0.38171 0.20231 0.59228 |

On the 11×4×2 k-mesh, r²SCAN+rVV10 gives this structure no gap. The levels are filled as a metal's, with a Gaussian smearing of 0.1 eV, and the frequencies can depend on both that width and the mesh. The response to an electric field wasn't calculated, as that is done here only for gaps above 0.3 eV.

#### Displaced cells and force constants

Each atom that symmetry doesn't relate to an earlier one was moved by 0.015 Å, in as many directions as its site's symmetry needs, and in both senses unless symmetry turns one into the other. That takes 216 cells, where there would be 216 without symmetry. Our DFT code returned these energies in eV (at zero smearing) and forces along x, y and z in eV/Å, with the shifts in Å:

```
at rest; energy -177979.985641
O1 0.00012 0.00001 0.00029
O2 -0.00002 -0.00005 -0.00035
O3 -0.00002 -0.00002 -0.00005
O4 -0.00010 0.00027 -0.00023
O5 0.00001 0.00005 0.00014
O6 0.00012 -0.00002 -0.00032
O7 0.00029 -0.00002 -0.00074
O8 -0.00002 -0.00026 -0.00037
O9 -0.00010 -0.00002 0.00029
O10 -0.00007 0.00000 -0.00024
O11 -0.00026 -0.00005 -0.00013
O12 0.00010 -0.00018 -0.00020
Na1 -0.00007 -0.00004 0.00017
Na2 0.00026 0.00024 0.00057
Na3 0.00016 0.00008 0.00017
Na4 -0.00007 -0.00028 0.00032
Na5 -0.00007 0.00003 0.00003
Na6 0.00000 0.00006 0.00018
Ag1 0.00006 0.00015 0.00032
Ag2 -0.00008 -0.00020 -0.00028
Ag3 0.00015 -0.00009 0.00002
Ag4 -0.00012 0.00007 -0.00003
Ag5 0.00016 -0.00012 -0.00002
Ag6 -0.00007 0.00003 0.00000
In1 0.00022 -0.00008 0.00001
In2 0.00005 0.00005 0.00037
In3 -0.00006 -0.00007 -0.00061
In4 -0.00003 -0.00005 0.00061
In5 -0.00035 0.00009 -0.00061
In6 -0.00012 0.00004 0.00045
Hg1 0.00001 -0.00009 0.00007
Hg2 0.00036 0.00000 0.00017
Hg3 -0.00014 -0.00001 -0.00004
Hg4 0.00001 0.00015 -0.00001
Hg5 0.00001 0.00004 0.00000
Hg6 -0.00032 0.00028 0.00005

O1 moved by 0.00000 -0.01500 0.00000; energy -177979.984911
O1 -0.00115 0.09737 -0.00131
O2 -0.00002 0.00020 -0.00033
O3 -0.00002 -0.00009 -0.00005
O4 -0.00032 -0.01543 0.00004
O5 0.00018 -0.00619 0.00013
O6 0.00012 -0.00136 -0.00034
O7 0.00029 -0.00003 -0.00073
O8 -0.00012 0.00651 -0.00043
O9 -0.00011 -0.00538 0.00031
O10 -0.00006 -0.00002 -0.00024
O11 -0.00027 0.00000 -0.00013
O12 0.00011 -0.00044 -0.00021
Na1 -0.00032 -0.01007 -0.00027
Na2 0.00026 0.00034 0.00057
Na3 0.00012 -0.00162 0.00020
Na4 -0.00007 -0.00038 0.00033
Na5 -0.00008 -0.00008 0.00002
Na6 0.00000 0.00006 0.00018
Ag1 0.00006 0.00015 0.00032
Ag2 -0.00008 -0.00021 -0.00028
Ag3 0.00015 -0.00009 0.00002
Ag4 -0.00012 0.00007 -0.00003
Ag5 0.00016 -0.00011 -0.00002
Ag6 -0.00007 0.00005 0.00000
In1 0.00049 -0.00524 -0.00010
In2 0.00006 -0.00001 0.00036
In3 0.00142 -0.05891 0.00134
In4 -0.00004 -0.00009 0.00062
In5 -0.00037 0.00049 -0.00065
In6 -0.00012 0.00002 0.00044
Hg1 0.00001 -0.00009 0.00007
Hg2 0.00036 0.00013 0.00017
Hg3 -0.00014 -0.00001 -0.00004
Hg4 0.00001 0.00016 -0.00001
Hg5 0.00001 0.00003 -0.00001
Hg6 -0.00032 0.00027 0.00005

O1 moved by 0.00000 0.01500 0.00000; energy -177979.984912
O1 -0.00140 -0.09735 -0.00168
O2 -0.00001 -0.00030 -0.00033
O3 -0.00002 0.00005 -0.00005
O4 -0.00033 0.01597 0.00000
O5 0.00024 0.00629 0.00012
O6 0.00012 0.00132 -0.00035
O7 0.00029 -0.00001 -0.00074
O8 -0.00015 -0.00702 -0.00048
O9 -0.00009 0.00534 0.00030
O10 -0.00007 0.00002 -0.00024
O11 -0.00027 -0.00009 -0.00013
O12 0.00009 0.00007 -0.00020
Na1 -0.00029 0.01000 -0.00019
Na2 0.00026 0.00015 0.00057
Na3 0.00011 0.00178 0.00021
Na4 -0.00006 -0.00018 0.00032
Na5 -0.00008 0.00014 0.00003
Na6 0.00000 0.00006 0.00018
Ag1 0.00006 0.00016 0.00032
Ag2 -0.00008 -0.00020 -0.00028
Ag3 0.00015 -0.00009 0.00002
Ag4 -0.00012 0.00007 -0.00003
Ag5 0.00016 -0.00013 -0.00001
Ag6 -0.00007 0.00000 0.00000
In1 0.00041 0.00508 -0.00006
In2 0.00006 0.00011 0.00036
In3 0.00166 0.05877 0.00172
In4 -0.00004 -0.00001 0.00062
In5 -0.00035 -0.00032 -0.00066
In6 -0.00012 0.00006 0.00045
Hg1 0.00001 -0.00009 0.00007
Hg2 0.00037 -0.00012 0.00017
Hg3 -0.00014 -0.00001 -0.00004
Hg4 0.00001 0.00015 -0.00001
Hg5 0.00001 0.00004 0.00000
Hg6 -0.00033 0.00029 0.00005

O1 moved by -0.01473 0.00282 -0.00003; energy -177979.984465
O1 0.15871 -0.01762 -0.01046
O2 -0.00061 -0.00010 -0.00614
O3 -0.00025 0.00000 0.00135
O4 0.01316 0.00325 0.01856
O5 -0.03369 0.00117 -0.00258
O6 0.00284 0.00024 0.00470
O7 -0.00080 -0.00002 -0.00073
O8 -0.00961 -0.00149 -0.01958
O9 -0.03185 0.00099 0.00313
O10 -0.00338 0.00000 0.00166
O11 0.00103 -0.00006 -0.00051
O12 -0.01172 -0.00013 0.00241
Na1 -0.01179 0.00192 -0.00098
Na2 0.00158 0.00022 0.00326
Na3 -0.00935 0.00041 0.00085
Na4 0.00164 -0.00026 -0.00148
Na5 0.00623 0.00005 0.00145
Na6 0.00008 0.00006 0.00001
Ag1 -0.00001 0.00016 0.00026
Ag2 -0.00025 -0.00021 -0.00061
Ag3 0.00012 -0.00010 0.00008
Ag4 -0.00010 0.00007 -0.00005
Ag5 0.00017 -0.00012 0.00000
Ag6 -0.00015 0.00003 -0.00013
In1 -0.05064 0.00083 0.01785
In2 -0.00395 0.00006 -0.00051
In3 -0.04963 0.01025 -0.01427
In4 0.00150 -0.00004 -0.00178
In5 0.02919 0.00002 0.00254
In6 0.00240 0.00004 0.00238
Hg1 -0.00009 -0.00008 -0.00001
Hg2 -0.00055 0.00001 -0.00035
Hg3 -0.00008 -0.00001 -0.00004
Hg4 0.00007 0.00015 0.00004
Hg5 0.00009 0.00003 -0.00012
Hg6 -0.00028 0.00029 -0.00021

O1 moved by 0.01473 -0.00282 0.00003; energy -177979.984456
O1 -0.15500 0.01867 0.00744
O2 0.00060 0.00000 0.00542
O3 0.00020 -0.00003 -0.00143
O4 -0.01301 -0.00263 -0.01893
O5 0.03395 -0.00113 0.00289
O6 -0.00263 -0.00027 -0.00528
O7 0.00137 -0.00002 -0.00075
O8 0.00955 0.00104 0.01906
O9 0.03126 -0.00097 -0.00257
O10 0.00323 -0.00001 -0.00217
O11 -0.00155 -0.00004 0.00026
O12 0.01199 -0.00023 -0.00276
Na1 0.01150 -0.00181 0.00106
Na2 -0.00104 0.00026 -0.00212
Na3 0.01044 -0.00023 -0.00120
Na4 -0.00179 -0.00030 0.00213
Na5 -0.00634 0.00001 -0.00135
Na6 -0.00008 0.00006 0.00035
Ag1 0.00013 0.00015 0.00038
Ag2 0.00009 -0.00020 0.00004
Ag3 0.00018 -0.00008 -0.00005
Ag4 -0.00014 0.00007 -0.00002
Ag5 0.00014 -0.00012 -0.00004
Ag6 0.00002 0.00003 0.00013
In1 0.04634 -0.00116 -0.01479
In2 0.00403 0.00004 0.00119
In3 0.04985 -0.01162 0.01433
In4 -0.00153 -0.00005 0.00300
In5 -0.02983 0.00016 -0.00391
In6 -0.00264 0.00004 -0.00149
Hg1 0.00012 -0.00010 0.00015
Hg2 0.00129 0.00000 0.00068
Hg3 -0.00021 -0.00001 -0.00004
Hg4 -0.00006 0.00016 -0.00007
Hg5 -0.00006 0.00004 0.00011
Hg6 -0.00036 0.00027 0.00031

O1 moved by -0.00158 0.00116 -0.01487; energy -177979.984425
O1 0.00727 -0.00700 0.16197
O2 -0.00585 -0.00007 -0.01013
O3 0.00030 -0.00003 -0.00837
O4 0.01946 0.00150 -0.01968
O5 -0.00173 0.00053 0.01386
O6 0.00508 0.00009 -0.01465
O7 -0.00074 -0.00002 -0.00508
O8 -0.01737 -0.00074 -0.01161
O9 -0.00726 0.00040 0.01415
O10 0.00075 0.00000 -0.00041
O11 -0.00044 -0.00006 -0.00915
O12 0.00152 -0.00016 0.00354
Na1 0.00085 0.00077 -0.00909
Na2 0.00103 0.00023 0.00338
Na3 -0.00246 0.00020 -0.00798
Na4 -0.00125 -0.00027 0.00303
Na5 0.00257 0.00004 -0.00280
Na6 -0.00003 0.00006 0.00282
Ag1 0.00013 0.00016 0.00012
Ag2 0.00095 -0.00021 0.00351
Ag3 -0.00002 -0.00010 -0.00008
Ag4 -0.00010 0.00007 0.00376
Ag5 0.00019 -0.00010 0.00006
Ag6 -0.00031 0.00004 0.00066
In1 0.02256 0.00031 -0.04954
In2 0.00160 0.00006 0.01419
In3 -0.03103 0.00390 -0.07971
In4 -0.00430 -0.00004 0.00603
In5 0.00617 0.00006 -0.01270
In6 0.00238 0.00004 0.00715
Hg1 -0.00038 -0.00012 -0.00010
Hg2 0.00056 -0.00008 0.00362
Hg3 0.00004 0.00000 -0.00038
Hg4 0.00015 0.00018 -0.00008
Hg5 0.00004 0.00006 -0.00037
Hg6 -0.00037 0.00031 0.00005

O1 moved by 0.00158 -0.00116 0.01487; energy -177979.984422
O1 -0.00789 0.00761 -0.16279
O2 0.00575 -0.00003 0.00939
O3 -0.00034 -0.00001 0.00826
O4 -0.02005 -0.00103 0.01949
O5 0.00168 -0.00044 -0.01364
O6 -0.00480 -0.00012 0.01395
O7 0.00130 -0.00002 0.00361
O8 0.01767 0.00026 0.01108
O9 0.00716 -0.00043 -0.01355
O10 -0.00088 0.00000 -0.00002
O11 -0.00009 -0.00004 0.00887
O12 -0.00131 -0.00020 -0.00403
Na1 -0.00150 -0.00071 0.00863
Na2 -0.00051 0.00025 -0.00222
Na3 0.00321 -0.00005 0.00798
Na4 0.00112 -0.00029 -0.00236
Na5 -0.00268 0.00002 0.00280
Na6 0.00002 0.00006 -0.00246
Ag1 -0.00002 0.00014 0.00051
Ag2 -0.00111 -0.00020 -0.00407
Ag3 0.00032 -0.00008 0.00011
Ag4 -0.00015 0.00007 -0.00382
Ag5 0.00012 -0.00013 -0.00010
Ag6 0.00017 0.00002 -0.00066
In1 -0.02319 -0.00044 0.04983
In2 -0.00148 0.00004 -0.01342
In3 0.03294 -0.00478 0.08037
In4 0.00420 -0.00005 -0.00485
In5 -0.00690 0.00012 0.01167
In6 -0.00258 0.00004 -0.00628
Hg1 0.00041 -0.00007 0.00023
Hg2 0.00017 0.00009 -0.00330
Hg3 -0.00033 -0.00002 0.00031
Hg4 -0.00013 0.00013 0.00005
Hg5 -0.00002 0.00002 0.00036
Hg6 -0.00028 0.00026 0.00005

O2 moved by 0.00000 -0.01500 0.00000; energy -177979.984868
O1 0.00011 0.00026 0.00027
O2 0.00165 0.10320 0.00161
O3 -0.00002 -0.00019 -0.00004
O4 -0.00010 0.00032 -0.00023
O5 0.00001 0.00003 0.00014
O6 0.00012 -0.00615 -0.00034
O7 0.00043 0.00778 -0.00061
O8 -0.00002 -0.00027 -0.00037
O9 -0.00010 -0.00139 0.00031
O10 -0.00027 -0.00582 -0.00022
O11 -0.00007 -0.01364 -0.00037
O12 0.00009 -0.00025 -0.00020
Na1 0.00018 -0.01107 0.00057
Na2 0.00026 0.00024 0.00057
Na3 0.00017 -0.00003 0.00017
Na4 -0.00006 -0.00028 0.00032
Na5 -0.00004 -0.00197 0.00000
Na6 0.00000 0.00017 0.00017
Ag1 0.00006 0.00015 0.00032
Ag2 -0.00008 -0.00007 -0.00028
Ag3 0.00015 -0.00009 0.00002
Ag4 -0.00012 -0.00032 -0.00002
Ag5 0.00016 -0.00015 -0.00002
Ag6 -0.00007 0.00002 -0.00001
In1 0.00021 -0.00017 0.00002
In2 -0.00011 -0.00586 0.00044
In3 -0.00006 -0.00009 -0.00061
In4 -0.00003 0.00037 0.00067
In5 -0.00034 0.00004 -0.00061
In6 -0.00204 -0.06510 -0.00190
Hg1 0.00001 -0.00007 0.00007
Hg2 0.00036 0.00001 0.00017
Hg3 -0.00015 -0.00001 -0.00004
Hg4 0.00001 0.00008 -0.00001
Hg5 0.00001 0.00005 0.00000
Hg6 -0.00032 0.00027 0.00005

O2 moved by 0.00000 0.01500 0.00000; energy -177979.984866
O1 0.00011 -0.00023 0.00027
O2 0.00142 -0.10329 0.00130
O3 -0.00003 0.00015 -0.00004
O4 -0.00010 0.00022 -0.00023
O5 0.00001 0.00007 0.00014
O6 0.00015 0.00611 -0.00035
O7 0.00040 -0.00783 -0.00065
O8 -0.00003 -0.00025 -0.00037
O9 -0.00010 0.00136 0.00031
O10 -0.00023 0.00582 -0.00023
O11 -0.00006 0.01354 -0.00039
O12 0.00010 -0.00011 -0.00020
Na1 0.00021 0.01100 0.00064
Na2 0.00026 0.00024 0.00057
Na3 0.00017 0.00019 0.00017
Na4 -0.00007 -0.00028 0.00032
Na5 -0.00004 0.00203 0.00000
Na6 0.00000 -0.00005 0.00018
Ag1 0.00006 0.00015 0.00031
Ag2 -0.00009 -0.00034 -0.00028
Ag3 0.00015 -0.00010 0.00001
Ag4 -0.00012 0.00046 -0.00003
Ag5 0.00015 -0.00009 -0.00002
Ag6 -0.00007 0.00004 0.00000
In1 0.00021 0.00000 0.00001
In2 -0.00016 0.00595 0.00046
In3 -0.00006 -0.00006 -0.00061
In4 -0.00001 -0.00046 0.00066
In5 -0.00034 0.00014 -0.00061
In6 -0.00185 0.06518 -0.00162
Hg1 0.00001 -0.00011 0.00007
Hg2 0.00037 0.00000 0.00017
Hg3 -0.00014 -0.00001 -0.00004
Hg4 0.00001 0.00023 -0.00001
Hg5 0.00002 0.00003 -0.00001
Hg6 -0.00033 0.00029 0.00005

O2 moved by -0.01473 0.00282 -0.00003; energy -177979.984510
O1 -0.00050 -0.00004 -0.00540
O2 0.14920 -0.01989 0.00654
O3 -0.01112 0.00001 0.00204
O4 0.00146 0.00026 -0.00034
O5 -0.00327 0.00005 0.00212
O6 -0.03261 0.00107 0.00234
O7 -0.01119 -0.00153 -0.02110
O8 -0.00115 -0.00025 -0.00019
O9 0.00250 0.00025 0.00566
O10 -0.03308 0.00110 -0.00220
O11 0.01331 0.00250 0.01840
O12 -0.00016 -0.00017 0.00120
Na1 -0.01209 0.00191 -0.00128
Na2 0.00037 0.00024 0.00029
Na3 0.00656 0.00010 0.00167
Na4 -0.00021 -0.00028 -0.00005
Na5 -0.00699 0.00040 -0.00137
Na6 0.00129 0.00004 0.00338
Ag1 -0.00002 0.00016 0.00036
Ag2 0.00024 -0.00022 -0.00084
Ag3 0.00019 -0.00009 -0.00004
Ag4 -0.00072 0.00014 -0.00304
Ag5 0.00008 -0.00012 0.00026
Ag6 0.00000 0.00004 -0.00003
In1 -0.00425 -0.00007 -0.00110
In2 -0.03915 0.00124 0.01039
In3 0.00237 -0.00007 0.00120
In4 0.03014 -0.00012 0.00340
In5 0.00137 0.00010 -0.00309
In6 -0.05270 0.01287 -0.01897
Hg1 0.00010 -0.00010 -0.00010
Hg2 0.00041 0.00001 0.00009
Hg3 -0.00006 -0.00002 -0.00012
Hg4 0.00008 0.00016 -0.00009
Hg5 0.00000 0.00004 0.00008
Hg6 -0.00041 0.00028 -0.00009

O2 moved by 0.01473 -0.00282 0.00003; energy -177979.984499
O1 0.00071 0.00006 0.00601
O2 -0.15211 0.01864 -0.00356
O3 0.01100 -0.00005 -0.00221
O4 -0.00168 0.00028 -0.00011
O5 0.00331 0.00004 -0.00179
O6 0.03327 -0.00116 -0.00294
O7 0.01174 0.00140 0.01937
O8 0.00111 -0.00026 -0.00054
O9 -0.00266 -0.00028 -0.00513
O10 0.03273 -0.00105 0.00170
O11 -0.01414 -0.00265 -0.01868
O12 0.00036 -0.00020 -0.00161
Na1 0.01211 -0.00219 0.00191
Na2 0.00015 0.00024 0.00085
Na3 -0.00626 0.00006 -0.00138
Na4 0.00007 -0.00028 0.00070
Na5 0.00621 -0.00036 0.00194
Na6 -0.00130 0.00007 -0.00302
Ag1 0.00014 0.00015 0.00027
Ag2 -0.00039 -0.00019 0.00029
Ag3 0.00011 -0.00010 0.00007
Ag4 0.00046 0.00000 0.00294
Ag5 0.00023 -0.00011 -0.00029
Ag6 -0.00014 0.00002 0.00003
In1 0.00471 -0.00010 0.00116
In2 0.04332 -0.00101 -0.01247
In3 -0.00249 -0.00008 -0.00244
In4 -0.03026 0.00003 -0.00203
In5 -0.00210 0.00008 0.00187
In6 0.05202 -0.01141 0.01839
Hg1 -0.00007 -0.00008 0.00023
Hg2 0.00033 0.00000 0.00023
Hg3 -0.00023 0.00000 0.00004
Hg4 -0.00007 0.00015 0.00007
Hg5 0.00003 0.00004 -0.00009
Hg6 -0.00024 0.00029 0.00019

O2 moved by -0.00158 0.00116 -0.01487; energy -177979.984426
O1 -0.00574 -0.00001 -0.00943
O2 0.02141 -0.00814 0.16145
O3 -0.00010 0.00000 0.00418
O4 -0.00129 0.00028 -0.00857
O5 0.00113 0.00005 -0.00027
O6 -0.00707 0.00046 0.01372
O7 -0.01894 -0.00064 -0.01062
O8 -0.00023 -0.00026 -0.00621
O9 0.00502 0.00008 -0.01378
O10 -0.00049 0.00045 0.01363
O11 0.01758 0.00104 -0.02316
O12 0.00146 -0.00018 -0.00724
Na1 0.00081 0.00071 -0.00926
Na2 -0.00028 0.00024 0.00392
Na3 0.00290 0.00009 -0.00261
Na4 0.00053 -0.00028 0.00411
Na5 -0.00532 0.00018 -0.00601
Na6 0.00099 0.00005 0.00233
Ag1 0.00020 0.00016 0.00012
Ag2 -0.00068 -0.00024 0.00136
Ag3 -0.00010 -0.00010 -0.00004
Ag4 0.00024 0.00010 0.00636
Ag5 0.00021 -0.00010 -0.00028
Ag6 -0.00035 0.00003 0.00062
In1 0.00222 -0.00007 0.01361
In2 0.02075 0.00048 -0.04728
In3 0.00293 -0.00007 0.00705
In4 0.00686 -0.00008 -0.01218
In5 -0.00564 0.00009 0.00482
In6 -0.03903 0.00529 -0.08217
Hg1 -0.00033 -0.00011 0.00007
Hg2 0.00039 -0.00006 0.00262
Hg3 0.00003 0.00000 -0.00035
Hg4 0.00012 0.00020 -0.00001
Hg5 0.00008 0.00006 -0.00064
Hg6 -0.00024 0.00030 0.00011

O2 moved by 0.00158 -0.00116 0.01487; energy -177979.984418
O1 0.00603 0.00003 0.01007
O2 -0.02066 0.00745 -0.16078
O3 0.00005 -0.00003 -0.00419
O4 0.00109 0.00026 0.00814
O5 -0.00110 0.00005 0.00052
O6 0.00720 -0.00050 -0.01437
O7 0.01912 0.00055 0.00894
O8 0.00020 -0.00025 0.00548
O9 -0.00527 -0.00013 0.01443
O10 0.00045 -0.00046 -0.01407
O11 -0.01776 -0.00107 0.02256
O12 -0.00128 -0.00019 0.00686
Na1 -0.00039 -0.00093 0.01042
Na2 0.00081 0.00024 -0.00279
Na3 -0.00261 0.00007 0.00300
Na4 -0.00066 -0.00028 -0.00348
Na5 0.00486 -0.00012 0.00635
Na6 -0.00100 0.00006 -0.00198
Ag1 -0.00008 0.00015 0.00052
Ag2 0.00050 -0.00017 -0.00193
Ag3 0.00039 -0.00008 0.00007
Ag4 -0.00047 0.00004 -0.00642
Ag5 0.00011 -0.00014 0.00024
Ag6 0.00022 0.00003 -0.00063
In1 -0.00178 -0.00009 -0.01368
In2 -0.01949 -0.00041 0.04761
In3 -0.00308 -0.00008 -0.00829
In4 -0.00690 -0.00001 0.01324
In5 0.00497 0.00008 -0.00604
In6 0.03673 -0.00446 0.08150
Hg1 0.00035 -0.00007 0.00007
Hg2 0.00034 0.00007 -0.00230
Hg3 -0.00033 -0.00002 0.00027
Hg4 -0.00010 0.00011 -0.00001
Hg5 -0.00005 0.00002 0.00063
Hg6 -0.00041 0.00026 -0.00001

O3 moved by 0.00000 -0.01500 0.00000; energy -177979.984859
O1 0.00012 -0.00006 0.00029
O2 -0.00002 -0.00022 -0.00034
O3 -0.00197 0.10424 -0.00259
O4 -0.00011 0.00026 -0.00023
O5 0.00002 0.00008 0.00013
O6 -0.00009 -0.01341 -0.00006
O7 0.00047 -0.00695 -0.00075
O8 -0.00002 -0.00025 -0.00038
O9 -0.00010 -0.00003 0.00028
O10 -0.00019 0.00610 -0.00033
O11 -0.00029 -0.00447 -0.00007
O12 0.00010 -0.00018 -0.00020
Na1 -0.00006 -0.00015 0.00018
Na2 0.00026 0.00024 0.00057
Na3 0.00015 0.00015 0.00018
Na4 -0.00007 -0.00028 0.00032
Na5 -0.00006 0.00001 0.00004
Na6 -0.00002 -0.00152 0.00021
Ag1 0.00005 0.00028 0.00031
Ag2 -0.00007 -0.00278 -0.00029
Ag3 0.00015 -0.00030 0.00002
Ag4 -0.00013 -0.00041 -0.00003
Ag5 0.00016 0.00046 0.00001
Ag6 -0.00007 0.00005 0.00000
In1 0.00022 -0.00008 0.00001
In2 0.00030 -0.00402 0.00024
In3 -0.00007 -0.00007 -0.00061
In4 0.00185 -0.07660 0.00309
In5 -0.00035 0.00009 -0.00060
In6 -0.00012 0.00050 0.00039
Hg1 -0.00002 -0.00115 0.00003
Hg2 0.00038 0.00000 0.00017
Hg3 -0.00012 0.00006 -0.00004
Hg4 0.00002 0.00008 -0.00001
Hg5 0.00000 -0.00002 0.00000
Hg6 -0.00033 0.00033 0.00006

O3 moved by 0.00000 0.01500 0.00000; energy -177979.984860
O1 0.00012 0.00008 0.00032
O2 -0.00002 0.00012 -0.00034
O3 -0.00212 -0.10429 -0.00295
O4 -0.00010 0.00028 -0.00021
O5 0.00002 0.00001 0.00016
O6 -0.00007 0.01337 -0.00011
O7 0.00053 0.00690 -0.00075
O8 -0.00003 -0.00026 -0.00035
O9 -0.00010 -0.00001 0.00030
O10 -0.00014 -0.00610 -0.00031
O11 -0.00027 0.00438 -0.00016
O12 0.00009 -0.00018 -0.00020
Na1 -0.00006 0.00008 0.00016
Na2 0.00026 0.00024 0.00056
Na3 0.00014 0.00000 0.00015
Na4 -0.00007 -0.00028 0.00032
Na5 -0.00007 0.00005 0.00002
Na6 -0.00005 0.00163 0.00022
Ag1 0.00007 0.00003 0.00033
Ag2 0.00011 0.00237 0.00020
Ag3 0.00014 0.00012 0.00001
Ag4 -0.00011 0.00055 -0.00002
Ag5 0.00013 -0.00070 -0.00008
Ag6 -0.00008 0.00001 0.00000
In1 0.00022 -0.00008 0.00000
In2 0.00028 0.00412 0.00029
In3 -0.00007 -0.00008 -0.00062
In4 0.00176 0.07651 0.00302
In5 -0.00034 0.00009 -0.00061
In6 -0.00014 -0.00042 0.00039
Hg1 0.00005 0.00097 0.00011
Hg2 0.00036 0.00001 0.00016
Hg3 -0.00017 -0.00008 -0.00004
Hg4 0.00000 0.00023 -0.00001
Hg5 0.00002 0.00009 -0.00001
Hg6 -0.00031 0.00023 0.00004

O3 moved by -0.01473 0.00282 -0.00003; energy -177979.984495
O1 -0.00010 0.00003 0.00061
O2 -0.01104 -0.00002 0.00079
O3 0.15170 -0.01875 0.02774
O4 -0.00055 0.00027 -0.00143
O5 0.00138 0.00004 -0.00199
O6 0.01400 0.00252 0.01468
O7 -0.03378 0.00123 -0.00163
O8 0.00041 -0.00026 -0.00156
O9 -0.00126 -0.00002 -0.00204
O10 -0.00873 -0.00113 -0.01876
O11 -0.02675 0.00076 -0.00185
O12 0.00003 -0.00018 -0.00151
Na1 0.00196 -0.00002 -0.00034
Na2 0.00020 0.00024 0.00126
Na3 -0.00363 0.00006 0.00071
Na4 0.00010 -0.00028 0.00100
Na5 0.00167 0.00003 0.00333
Na6 -0.00536 0.00036 -0.00469
Ag1 0.00022 0.00012 0.00023
Ag2 -0.01079 0.00011 -0.02814
Ag3 0.00025 -0.00005 0.00004
Ag4 -0.00099 0.00017 0.00200
Ag5 0.00081 -0.00023 0.00012
Ag6 -0.00006 0.00001 -0.00003
In1 0.00143 -0.00008 0.00162
In2 -0.04746 0.00080 0.02051
In3 -0.00108 -0.00007 0.00008
In4 -0.04852 0.01366 -0.01800
In5 -0.00051 0.00009 0.00170
In6 0.02735 -0.00004 0.00398
Hg1 -0.00055 0.00010 0.00092
Hg2 0.00019 -0.00002 0.00058
Hg3 -0.00026 0.00000 0.00004
Hg4 -0.00003 0.00020 0.00007
Hg5 -0.00008 0.00006 -0.00024
Hg6 -0.00017 0.00028 0.00020

O3 moved by 0.01473 -0.00282 0.00003; energy -177979.984521
O1 0.00035 0.00000 -0.00004
O2 0.01108 -0.00008 -0.00143
O3 -0.14851 0.02022 -0.03105
O4 0.00035 0.00027 0.00096
O5 -0.00135 0.00006 0.00227
O6 -0.01344 -0.00249 -0.01525
O7 0.03465 -0.00134 0.00020
O8 -0.00046 -0.00026 0.00082
O9 0.00106 -0.00002 0.00262
O10 0.00860 0.00120 0.01852
O11 0.02582 -0.00081 0.00152
O12 0.00016 -0.00018 0.00110
Na1 -0.00211 -0.00006 0.00069
Na2 0.00033 0.00024 -0.00012
Na3 0.00396 0.00009 -0.00035
Na4 -0.00023 -0.00028 -0.00035
Na5 -0.00180 0.00002 -0.00327
Na6 0.00605 -0.00023 0.00454
Ag1 -0.00010 0.00018 0.00041
Ag2 0.01076 -0.00060 0.02706
Ag3 0.00005 -0.00013 -0.00001
Ag4 0.00071 -0.00003 -0.00200
Ag5 -0.00051 0.00000 -0.00020
Ag6 -0.00008 0.00005 0.00003
In1 -0.00100 -0.00008 -0.00158
In2 0.04295 -0.00085 -0.01710
In3 0.00095 -0.00007 -0.00128
In4 0.04870 -0.01517 0.02052
In5 -0.00018 0.00009 -0.00290
In6 -0.02753 0.00013 -0.00326
Hg1 0.00058 -0.00028 -0.00076
Hg2 0.00054 0.00003 -0.00024
Hg3 -0.00002 -0.00001 -0.00013
Hg4 0.00004 0.00011 -0.00009
Hg5 0.00010 0.00001 0.00023
Hg6 -0.00047 0.00028 -0.00009

O3 moved by -0.00158 0.00116 -0.01487; energy -177979.984124
O1 0.00151 0.00002 -0.00815
O2 0.00092 -0.00004 0.00369
O3 0.04597 -0.00738 0.19921
O4 -0.00059 0.00029 -0.00826
O5 -0.00036 0.00004 -0.00820
O6 0.02306 0.00102 -0.02082
O7 -0.00797 0.00050 0.01623
O8 0.00104 -0.00026 -0.00727
O9 -0.00117 -0.00002 -0.00646
O10 -0.02298 -0.00045 -0.01465
O11 -0.00084 0.00030 0.02142
O12 -0.00045 -0.00018 -0.00615
Na1 -0.00300 -0.00003 0.00543
Na2 -0.00024 0.00024 0.00409
Na3 0.00094 0.00008 0.00866
Na4 0.00069 -0.00028 0.00386
Na5 0.00199 0.00003 0.00576
Na6 0.00117 0.00017 -0.00977
Ag1 0.00001 0.00017 -0.00096
Ag2 -0.02735 -0.00028 -0.06431
Ag3 0.00050 -0.00009 -0.00120
Ag4 -0.00085 0.00013 -0.00908
Ag5 0.00171 -0.00024 0.00280
Ag6 0.00020 0.00008 0.00036
In1 0.00056 -0.00008 0.00815
In2 0.00403 0.00034 -0.04309
In3 -0.00101 -0.00007 0.00857
In4 -0.02781 0.00547 -0.07445
In5 0.00019 0.00009 0.00764
In6 0.01180 0.00000 -0.01242
Hg1 -0.00055 -0.00006 -0.00328
Hg2 0.00032 -0.00004 0.00228
Hg3 -0.00014 -0.00004 0.00038
Hg4 -0.00023 0.00015 0.00006
Hg5 -0.00024 0.00007 -0.00025
Hg6 -0.00085 0.00032 0.00017

O3 moved by 0.00158 -0.00116 0.01487; energy -177979.984132
O1 -0.00127 0.00001 0.00871
O2 -0.00097 -0.00006 -0.00446
O3 -0.04508 0.00828 -0.19693
O4 0.00039 0.00025 0.00778
O5 0.00039 0.00005 0.00845
O6 -0.02321 -0.00112 0.02045
O7 0.00839 -0.00055 -0.01777
O8 -0.00108 -0.00025 0.00651
O9 0.00097 -0.00002 0.00702
O10 0.02329 0.00048 0.01446
O11 0.00043 -0.00040 -0.02157
O12 0.00064 -0.00018 0.00573
Na1 0.00286 -0.00005 -0.00505
Na2 0.00076 0.00024 -0.00294
Na3 -0.00063 0.00008 -0.00831
Na4 -0.00081 -0.00028 -0.00320
Na5 -0.00212 0.00003 -0.00568
Na6 -0.00088 -0.00006 0.00991
Ag1 0.00011 0.00014 0.00158
Ag2 0.02472 -0.00022 0.05897
Ag3 -0.00019 -0.00009 0.00123
Ag4 0.00057 0.00001 0.00889
Ag5 -0.00143 0.00000 -0.00288
Ag6 -0.00034 -0.00002 -0.00037
In1 -0.00012 -0.00008 -0.00810
In2 -0.00481 -0.00022 0.04405
In3 0.00088 -0.00008 -0.00977
In4 0.02991 -0.00640 0.07761
In5 -0.00087 0.00009 -0.00883
In6 -0.01202 0.00008 0.01349
Hg1 0.00059 -0.00012 0.00333
Hg2 0.00040 0.00005 -0.00195
Hg3 -0.00016 0.00002 -0.00046
Hg4 0.00025 0.00015 -0.00008
Hg5 0.00026 0.00000 0.00025
Hg6 0.00020 0.00023 -0.00006

O4 moved by 0.00000 -0.01500 0.00000; energy -177979.984806
O1 0.00031 -0.01569 0.00011
O2 -0.00003 0.00000 -0.00031
O3 -0.00002 -0.00003 -0.00002
O4 0.00216 0.11116 0.00279
O5 0.00003 -0.00014 0.00015
O6 0.00012 -0.00010 -0.00030
O7 0.00029 -0.00003 -0.00071
O8 -0.00006 -0.00497 -0.00042
O9 0.00008 0.00924 0.00046
O10 -0.00006 -0.00001 -0.00020
O11 -0.00027 -0.00003 -0.00011
O12 -0.00009 -0.00648 -0.00020
Na1 -0.00005 0.00001 0.00014
Na2 0.00028 0.00011 0.00061
Na3 0.00015 -0.00006 0.00015
Na4 0.00002 -0.00029 0.00028
Na5 -0.00007 0.00001 0.00000
Na6 0.00000 0.00006 0.00017
Ag1 0.00004 0.00013 0.00030
Ag2 -0.00008 -0.00021 -0.00029
Ag3 0.00015 -0.00004 0.00002
Ag4 -0.00012 0.00008 -0.00005
Ag5 0.00016 0.00000 -0.00001
Ag6 -0.00007 0.00048 -0.00003
In1 -0.00212 -0.09146 -0.00302
In2 0.00006 0.00005 0.00034
In3 -0.00021 -0.00380 -0.00054
In4 -0.00004 -0.00005 0.00058
In5 -0.00038 0.00053 -0.00055
In6 -0.00011 0.00004 0.00041
Hg1 -0.00001 -0.00006 0.00006
Hg2 0.00036 0.00135 0.00020
Hg3 -0.00012 -0.00002 -0.00003
Hg4 0.00002 0.00020 0.00001
Hg5 0.00001 -0.00001 -0.00003
Hg6 -0.00032 0.00002 0.00003

O4 moved by 0.00000 0.01500 0.00000; energy -177979.984814
O1 0.00036 0.01571 0.00001
O2 -0.00003 -0.00010 -0.00034
O3 -0.00002 -0.00001 -0.00005
O4 0.00211 -0.11062 0.00263
O5 0.00002 0.00024 0.00013
O6 0.00012 0.00006 -0.00033
O7 0.00029 -0.00002 -0.00074
O8 -0.00001 0.00445 -0.00040
O9 0.00003 -0.00928 0.00039
O10 -0.00006 0.00001 -0.00023
O11 -0.00027 -0.00007 -0.00012
O12 -0.00009 0.00611 -0.00019
Na1 -0.00006 -0.00009 0.00017
Na2 0.00027 0.00038 0.00056
Na3 0.00015 0.00021 0.00017
Na4 0.00004 -0.00027 0.00023
Na5 -0.00007 0.00005 0.00002
Na6 -0.00001 0.00006 0.00019
Ag1 0.00007 0.00018 0.00032
Ag2 -0.00008 -0.00020 -0.00028
Ag3 0.00015 -0.00014 0.00001
Ag4 -0.00012 0.00006 -0.00003
Ag5 0.00016 -0.00024 -0.00002
Ag6 -0.00006 -0.00042 0.00000
In1 -0.00193 0.09129 -0.00270
In2 0.00005 0.00005 0.00037
In3 -0.00044 0.00365 -0.00044
In4 -0.00004 -0.00004 0.00061
In5 -0.00034 -0.00035 -0.00055
In6 -0.00011 0.00004 0.00044
Hg1 0.00003 -0.00012 0.00007
Hg2 0.00035 -0.00134 0.00010
Hg3 -0.00016 0.00000 -0.00005
Hg4 0.00000 0.00011 -0.00003
Hg5 0.00002 0.00009 0.00002
Hg6 -0.00033 0.00054 0.00006

O4 moved by -0.01473 0.00282 -0.00003; energy -177979.984300
O1 0.01303 0.00294 0.01837
O2 0.00155 -0.00006 -0.00170
O3 -0.00048 -0.00002 -0.00050
O4 0.17853 -0.02134 -0.01770
O5 -0.01170 0.00008 0.00177
O6 -0.00027 0.00000 0.00103
O7 0.00026 -0.00002 -0.00135
O8 -0.02872 0.00055 -0.00230
O9 -0.01034 -0.00181 -0.02036
O10 -0.00136 0.00000 -0.00196
O11 0.00013 -0.00005 -0.00058
O12 -0.03366 0.00101 0.00040
Na1 -0.00437 -0.00005 -0.00009
Na2 0.00493 0.00027 0.00130
Na3 0.00259 0.00010 -0.00112
Na4 -0.02205 -0.00031 0.01130
Na5 0.00172 0.00003 0.00297
Na6 0.00009 0.00006 0.00041
Ag1 0.00006 0.00016 0.00054
Ag2 -0.00013 -0.00020 -0.00007
Ag3 0.00019 -0.00011 0.00034
Ag4 -0.00014 0.00007 0.00027
Ag5 0.00001 -0.00012 -0.00003
Ag6 -0.00028 -0.00004 0.00034
In1 -0.05769 0.01786 -0.02521
In2 -0.00100 0.00005 0.00003
In3 -0.05951 0.00077 0.02531
In4 0.00131 -0.00005 0.00134
In5 0.02789 0.00001 0.00273
In6 -0.00037 0.00004 0.00190
Hg1 0.00002 -0.00012 0.00006
Hg2 -0.00014 -0.00025 0.00156
Hg3 -0.00028 -0.00001 -0.00024
Hg4 0.00013 0.00016 -0.00001
Hg5 0.00024 0.00007 0.00073
Hg6 -0.00020 0.00032 0.00048

O4 moved by 0.01473 -0.00282 0.00003; energy -177979.984262
O1 -0.01316 -0.00299 -0.01789
O2 -0.00159 -0.00004 0.00102
O3 0.00043 -0.00002 0.00041
O4 -0.18289 0.02022 0.02131
O5 0.01164 0.00001 -0.00154
O6 0.00051 -0.00003 -0.00165
O7 0.00031 -0.00002 -0.00011
O8 0.02905 -0.00111 0.00160
O9 0.01019 0.00168 0.02071
O10 0.00123 0.00000 0.00148
O11 -0.00066 -0.00004 0.00033
O12 0.03362 -0.00131 -0.00084
Na1 0.00422 -0.00003 0.00040
Na2 -0.00443 0.00022 -0.00020
Na3 -0.00226 0.00005 0.00144
Na4 0.02075 -0.00032 -0.00941
Na5 -0.00186 0.00002 -0.00293
Na6 -0.00009 0.00006 -0.00005
Ag1 0.00006 0.00014 0.00009
Ag2 -0.00003 -0.00021 -0.00049
Ag3 0.00011 -0.00007 -0.00030
Ag4 -0.00010 0.00007 -0.00034
Ag5 0.00030 -0.00011 0.00000
Ag6 0.00015 0.00010 -0.00035
In1 0.05791 -0.01635 0.02382
In2 0.00110 0.00005 0.00068
In3 0.06528 -0.00071 -0.03010
In4 -0.00137 -0.00005 -0.00013
In5 -0.02863 0.00016 -0.00378
In6 0.00014 0.00004 -0.00102
Hg1 0.00000 -0.00007 0.00008
Hg2 0.00086 0.00026 -0.00128
Hg3 -0.00001 -0.00002 0.00016
Hg4 -0.00012 0.00015 -0.00001
Hg5 -0.00022 0.00000 -0.00073
Hg6 -0.00046 0.00024 -0.00039

O4 moved by -0.00158 0.00116 -0.01487; energy -177979.984443
O1 0.02067 0.00129 -0.01947
O2 0.00005 -0.00006 -0.00881
O3 -0.00126 -0.00003 -0.00797
O4 0.00049 -0.00869 0.15767
O5 0.00202 0.00006 0.00296
O6 0.00087 -0.00001 -0.00879
O7 0.00013 -0.00002 -0.00596
O8 -0.00224 0.00011 0.01360
O9 -0.02362 -0.00074 -0.01344
O10 -0.00090 0.00000 -0.00701
O11 0.00024 -0.00006 -0.00827
O12 -0.00212 0.00031 0.01688
Na1 0.00086 -0.00004 0.00877
Na2 0.00173 0.00026 -0.00505
Na3 -0.00249 0.00009 0.00574
Na4 0.01290 -0.00027 -0.01762
Na5 0.00155 0.00003 0.00585
Na6 0.00013 0.00006 0.00301
Ag1 0.00021 0.00016 0.00047
Ag2 0.00083 -0.00019 0.00327
Ag3 0.00013 -0.00008 0.00014
Ag4 -0.00018 0.00007 0.00369
Ag5 -0.00006 -0.00011 -0.00003
Ag6 -0.00016 0.00001 0.00126
In1 -0.03667 0.00732 -0.08664
In2 0.00000 0.00005 0.00994
In3 0.02007 0.00016 -0.04699
In4 0.00050 -0.00004 0.00843
In5 0.00712 0.00005 -0.01374
In6 -0.00071 0.00004 0.00854
Hg1 -0.00001 -0.00017 0.00007
Hg2 0.00070 -0.00022 -0.00121
Hg3 -0.00016 0.00001 -0.00059
Hg4 0.00021 0.00022 -0.00016
Hg5 -0.00002 0.00009 0.00081
Hg6 -0.00082 0.00032 0.00064

O4 moved by 0.00158 -0.00116 0.01487; energy -177979.984494
O1 -0.02007 -0.00119 0.01984
O2 -0.00009 -0.00004 0.00817
O3 0.00122 0.00000 0.00792
O4 0.00151 0.00826 -0.15628
O5 -0.00201 0.00003 -0.00260
O6 -0.00063 -0.00002 0.00819
O7 0.00045 -0.00002 0.00452
O8 0.00212 -0.00062 -0.01440
O9 0.02304 0.00066 0.01380
O10 0.00076 0.00000 0.00657
O11 -0.00077 -0.00004 0.00804
O12 0.00244 -0.00068 -0.01728
Na1 -0.00099 -0.00004 -0.00846
Na2 -0.00122 0.00023 0.00628
Na3 0.00281 0.00007 -0.00545
Na4 -0.01391 -0.00027 0.01879
Na5 -0.00169 0.00003 -0.00584
Na6 -0.00013 0.00006 -0.00266
Ag1 -0.00009 0.00015 0.00015
Ag2 -0.00099 -0.00021 -0.00385
Ag3 0.00016 -0.00010 -0.00010
Ag4 -0.00006 0.00007 -0.00377
Ag5 0.00037 -0.00013 -0.00001
Ag6 0.00003 0.00005 -0.00128
In1 0.03479 -0.00653 0.08494
In2 0.00011 0.00004 -0.00926
In3 -0.01919 -0.00035 0.04568
In4 -0.00056 -0.00005 -0.00724
In5 -0.00781 0.00012 0.01236
In6 0.00048 0.00004 -0.00769
Hg1 0.00004 -0.00001 0.00006
Hg2 0.00002 0.00023 0.00160
Hg3 -0.00014 -0.00003 0.00052
Hg4 -0.00020 0.00008 0.00014
Hg5 0.00004 -0.00002 -0.00082
Hg6 0.00016 0.00024 -0.00058

O5 moved by 0.00000 -0.01500 0.00000; energy -177979.984764
O1 0.00009 -0.00623 0.00032
O2 -0.00002 -0.00007 -0.00035
O3 -0.00002 0.00002 -0.00004
O4 -0.00010 0.00008 -0.00023
O5 -0.00164 0.11702 -0.00176
O6 0.00013 0.00021 -0.00030
O7 0.00029 -0.00011 -0.00073
O8 -0.00023 -0.01500 -0.00010
O9 0.00007 -0.00647 0.00028
O10 -0.00006 -0.00145 -0.00026
O11 -0.00026 -0.00006 -0.00012
O12 -0.00001 0.00633 -0.00029
Na1 -0.00008 -0.00016 0.00017
Na2 0.00025 0.00012 0.00058
Na3 -0.00013 -0.01136 -0.00031
Na4 -0.00006 -0.00026 0.00033
Na5 -0.00009 -0.00203 0.00005
Na6 0.00000 0.00006 0.00018
Ag1 0.00006 0.00015 0.00032
Ag2 -0.00008 -0.00020 -0.00028
Ag3 0.00015 -0.00009 0.00001
Ag4 -0.00012 0.00007 -0.00004
Ag5 0.00016 -0.00012 -0.00002
Ag6 -0.00007 0.00003 0.00000
In1 0.00020 0.00029 -0.00002
In2 0.00005 0.00003 0.00034
In3 0.00011 -0.00631 -0.00066
In4 -0.00003 -0.00014 0.00059
In5 0.00163 -0.07467 0.00168
In6 -0.00012 -0.00001 0.00043
Hg1 0.00002 -0.00009 0.00007
Hg2 0.00038 -0.00004 0.00016
Hg3 -0.00014 0.00000 -0.00004
Hg4 0.00001 0.00015 -0.00001
Hg5 0.00001 0.00002 -0.00001
Hg6 -0.00033 0.00029 0.00005

O5 moved by 0.00000 0.01500 0.00000; energy -177979.984764
O1 0.00012 0.00625 0.00031
O2 -0.00002 -0.00003 -0.00035
O3 -0.00002 -0.00005 -0.00005
O4 -0.00010 0.00046 -0.00023
O5 -0.00185 -0.11693 -0.00201
O6 0.00013 -0.00025 -0.00030
O7 0.00029 0.00006 -0.00074
O8 -0.00023 0.01449 -0.00012
O9 0.00011 0.00643 0.00027
O10 -0.00006 0.00144 -0.00026
O11 -0.00026 -0.00004 -0.00013
O12 -0.00002 -0.00669 -0.00032
Na1 -0.00008 0.00008 0.00017
Na2 0.00025 0.00037 0.00058
Na3 -0.00009 0.01152 -0.00024
Na4 -0.00006 -0.00030 0.00033
Na5 -0.00009 0.00208 0.00005
Na6 0.00000 0.00006 0.00018
Ag1 0.00006 0.00015 0.00031
Ag2 -0.00008 -0.00021 -0.00028
Ag3 0.00015 -0.00009 0.00002
Ag4 -0.00012 0.00007 -0.00003
Ag5 0.00016 -0.00011 -0.00002
Ag6 -0.00007 0.00003 -0.00001
In1 0.00022 -0.00045 -0.00005
In2 0.00005 0.00006 0.00036
In3 0.00006 0.00617 -0.00066
In4 -0.00003 0.00004 0.00061
In5 0.00179 0.07485 0.00191
In6 -0.00012 0.00009 0.00045
Hg1 0.00001 -0.00009 0.00006
Hg2 0.00036 0.00004 0.00016
Hg3 -0.00015 -0.00002 -0.00004
Hg4 0.00001 0.00016 -0.00001
Hg5 0.00001 0.00006 0.00000
Hg6 -0.00032 0.00028 0.00005

O5 moved by -0.01473 0.00282 -0.00003; energy -177979.984538
O1 -0.03392 0.00118 0.00220
O2 -0.00331 -0.00005 0.00109
O3 0.00135 -0.00002 -0.00058
O4 -0.01173 0.00031 0.00305
O5 0.14532 -0.02116 0.01239
O6 -0.00036 -0.00006 -0.00649
O7 -0.00003 -0.00001 0.00025
O8 0.01544 0.00257 0.01642
O9 -0.03355 0.00114 -0.00197
O10 0.00282 0.00027 0.00472
O11 -0.00135 -0.00004 -0.00044
O12 -0.00834 -0.00137 -0.01922
Na1 0.00657 -0.00001 0.00203
Na2 -0.00300 0.00027 0.00028
Na3 -0.01217 0.00231 -0.00125
Na4 0.00168 -0.00028 0.00260
Na5 -0.00538 0.00042 -0.00255
Na6 -0.00012 0.00006 0.00002
Ag1 0.00010 0.00015 0.00023
Ag2 -0.00001 -0.00020 -0.00017
Ag3 0.00012 -0.00009 -0.00021
Ag4 -0.00011 0.00007 -0.00002
Ag5 0.00023 -0.00012 -0.00004
Ag6 0.00003 0.00002 0.00001
In1 0.03015 -0.00015 0.00298
In2 0.00255 0.00005 0.00266
In3 -0.03260 0.00106 0.00616
In4 -0.00456 -0.00003 0.00000
In5 -0.05740 0.01327 -0.02192
In6 0.00156 0.00005 -0.00142
Hg1 0.00003 -0.00009 0.00013
Hg2 0.00062 0.00001 -0.00085
Hg3 -0.00011 -0.00001 0.00011
Hg4 -0.00010 0.00016 -0.00003
Hg5 -0.00006 0.00004 -0.00039
Hg6 -0.00036 0.00027 0.00021

O5 moved by 0.01473 -0.00282 0.00003; energy -177979.984560
O1 0.03375 -0.00109 -0.00166
O2 0.00326 -0.00006 -0.00182
O3 -0.00138 -0.00001 0.00049
O4 0.01162 0.00024 -0.00343
O5 -0.14291 0.02256 -0.01552
O6 0.00063 0.00003 0.00583
O7 0.00060 -0.00004 -0.00170
O8 -0.01518 -0.00302 -0.01713
O9 0.03360 -0.00124 0.00258
O10 -0.00299 -0.00028 -0.00513
O11 0.00082 -0.00005 0.00018
O12 0.00852 0.00108 0.01904
Na1 -0.00669 -0.00006 -0.00164
Na2 0.00354 0.00022 0.00089
Na3 0.01232 -0.00195 0.00128
Na4 -0.00181 -0.00028 -0.00195
Na5 0.00585 -0.00035 0.00214
Na6 0.00011 0.00006 0.00034
Ag1 0.00001 0.00016 0.00040
Ag2 -0.00015 -0.00021 -0.00040
Ag3 0.00017 -0.00010 0.00025
Ag4 -0.00014 0.00007 -0.00005
Ag5 0.00008 -0.00011 0.00001
Ag6 -0.00017 0.00003 -0.00001
In1 -0.02967 -0.00001 -0.00310
In2 -0.00245 0.00004 -0.00196
In3 0.02886 -0.00131 -0.00496
In4 0.00446 -0.00006 0.00115
In5 0.05723 -0.01466 0.02232
In6 -0.00175 0.00003 0.00229
Hg1 0.00000 -0.00009 0.00000
Hg2 0.00011 -0.00001 0.00117
Hg3 -0.00017 -0.00001 -0.00019
Hg4 0.00011 0.00016 0.00000
Hg5 0.00008 0.00003 0.00038
Hg6 -0.00029 0.00029 -0.00010

O5 moved by -0.00158 0.00116 -0.01487; energy -177979.984432
O1 -0.00624 0.00050 0.01455
O2 0.00160 -0.00005 -0.00078
O3 -0.00201 -0.00004 -0.00822
O4 0.00032 0.00029 0.00268
O5 0.02889 -0.00850 0.16010
O6 -0.00620 -0.00004 -0.00966
O7 0.00212 -0.00002 -0.00683
O8 0.01768 0.00086 -0.02021
O9 -0.00126 0.00049 0.01372
O10 0.00502 0.00011 -0.01436
O11 -0.00083 -0.00005 -0.00719
O12 -0.01804 -0.00066 -0.01085
Na1 0.00260 -0.00003 -0.00267
Na2 0.00046 0.00025 0.00602
Na3 0.00031 0.00100 -0.01071
Na4 0.00172 -0.00028 0.00314
Na5 -0.00572 0.00018 -0.00576
Na6 0.00006 0.00006 0.00319
Ag1 0.00011 0.00016 0.00000
Ag2 0.00101 -0.00021 0.00348
Ag3 -0.00007 -0.00011 -0.00016
Ag4 -0.00019 0.00007 0.00330
Ag5 0.00025 -0.00010 0.00013
Ag6 -0.00033 0.00004 0.00056
In1 0.00701 -0.00011 -0.01114
In2 0.00374 0.00005 0.00804
In3 0.01192 0.00041 -0.04602
In4 0.00244 -0.00004 0.01393
In5 -0.03918 0.00532 -0.08471
In6 -0.00648 0.00004 0.00563
Hg1 -0.00050 -0.00011 -0.00018
Hg2 -0.00026 -0.00004 0.00214
Hg3 0.00010 -0.00001 -0.00032
Hg4 0.00018 0.00017 -0.00006
Hg5 0.00013 0.00005 -0.00068
Hg6 -0.00036 0.00030 -0.00009

O5 moved by 0.00158 -0.00116 0.01487; energy -177979.984406
O1 0.00659 -0.00047 -0.01395
O2 -0.00164 -0.00005 0.00012
O3 0.00197 0.00000 0.00810
O4 -0.00051 0.00025 -0.00323
O5 -0.02975 0.00927 -0.16105
O6 0.00638 0.00000 0.00897
O7 -0.00153 -0.00003 0.00533
O8 -0.01809 -0.00143 0.01982
O9 0.00098 -0.00052 -0.01318
O10 -0.00510 -0.00011 0.01381
O11 0.00029 -0.00004 0.00692
O12 0.01857 0.00033 0.01065
Na1 -0.00271 -0.00005 0.00296
Na2 0.00006 0.00024 -0.00488
Na3 -0.00055 -0.00070 0.01022
Na4 -0.00185 -0.00028 -0.00247
Na5 0.00590 -0.00013 0.00553
Na6 -0.00007 0.00006 -0.00282
Ag1 0.00001 0.00014 0.00064
Ag2 -0.00117 -0.00020 -0.00403
Ag3 0.00036 -0.00008 0.00019
Ag4 -0.00006 0.00007 -0.00335
Ag5 0.00007 -0.00013 -0.00017
Ag6 0.00019 0.00002 -0.00057
In1 -0.00659 -0.00005 0.01133
In2 -0.00361 0.00005 -0.00730
In3 -0.01308 -0.00053 0.04521
In4 -0.00250 -0.00006 -0.01262
In5 0.04064 -0.00596 0.08491
In6 0.00622 0.00004 -0.00474
Hg1 0.00052 -0.00008 0.00031
Hg2 0.00101 0.00005 -0.00182
Hg3 -0.00038 -0.00001 0.00024
Hg4 -0.00016 0.00014 0.00005
Hg5 -0.00010 0.00002 0.00067
Hg6 -0.00029 0.00026 0.00018

O6 moved by 0.00000 -0.01500 0.00000; energy -177979.984932
O1 0.00012 -0.00133 0.00032
O2 -0.00024 -0.00618 -0.00032
O3 0.00017 -0.01341 -0.00026
O4 -0.00010 0.00019 -0.00022
O5 0.00001 0.00028 0.00013
O6 0.00183 0.09474 0.00166
O7 0.00029 -0.00024 -0.00074
O8 -0.00002 -0.00022 -0.00037
O9 -0.00010 -0.00003 0.00030
O10 -0.00007 -0.00609 -0.00025
O11 -0.00013 0.00789 0.00001
O12 0.00009 -0.00019 -0.00020
Na1 -0.00003 -0.00184 0.00013
Na2 0.00026 0.00024 0.00057
Na3 0.00036 -0.00909 0.00051
Na4 -0.00006 -0.00028 0.00032
Na5 -0.00005 -0.00009 0.00002
Na6 0.00000 -0.00004 0.00019
Ag1 0.00006 0.00016 0.00031
Ag2 -0.00007 -0.00066 -0.00026
Ag3 0.00015 -0.00010 0.00002
Ag4 -0.00012 0.00028 -0.00005
Ag5 0.00016 -0.00007 -0.00001
Ag6 -0.00007 0.00003 -0.00001
In1 0.00022 -0.00012 0.00000
In2 -0.00181 -0.05978 -0.00201
In3 -0.00007 -0.00012 -0.00061
In4 -0.00024 -0.00489 0.00070
In5 -0.00034 0.00008 -0.00061
In6 -0.00011 0.00048 0.00050
Hg1 0.00001 -0.00012 0.00007
Hg2 0.00036 0.00000 0.00017
Hg3 -0.00014 0.00000 -0.00003
Hg4 0.00001 0.00018 -0.00001
Hg5 0.00001 0.00003 -0.00001
Hg6 -0.00032 0.00029 0.00005

O6 moved by 0.00000 0.01500 0.00000; energy -177979.984930
O1 0.00012 0.00135 0.00032
O2 -0.00019 0.00608 -0.00034
O3 0.00021 0.01337 -0.00032
O4 -0.00010 0.00035 -0.00022
O5 0.00001 -0.00018 0.00012
O6 0.00144 -0.09476 0.00117
O7 0.00028 0.00020 -0.00073
O8 -0.00002 -0.00030 -0.00037
O9 -0.00011 0.00000 0.00029
O10 -0.00005 0.00609 -0.00027
O11 -0.00017 -0.00799 -0.00004
O12 0.00009 -0.00017 -0.00020
Na1 -0.00004 0.00176 0.00014
Na2 0.00026 0.00024 0.00057
Na3 0.00040 0.00925 0.00059
Na4 -0.00007 -0.00028 0.00032
Na5 -0.00005 0.00014 0.00003
Na6 0.00000 0.00016 0.00018
Ag1 0.00006 0.00014 0.00032
Ag2 -0.00007 0.00025 -0.00028
Ag3 0.00014 -0.00008 0.00002
Ag4 -0.00012 -0.00014 -0.00004
Ag5 0.00016 -0.00017 -0.00002
Ag6 -0.00007 0.00003 0.00000
In1 0.00023 -0.00004 0.00000
In2 -0.00143 0.05986 -0.00148
In3 -0.00007 -0.00003 -0.00061
In4 -0.00036 0.00480 0.00074
In5 -0.00034 0.00010 -0.00061
In6 -0.00009 -0.00040 0.00049
Hg1 0.00001 -0.00006 0.00007
Hg2 0.00037 0.00000 0.00016
Hg3 -0.00014 -0.00002 -0.00005
Hg4 0.00001 0.00013 -0.00001
Hg5 0.00001 0.00004 0.00000
Hg6 -0.00033 0.00027 0.00005

O6 moved by -0.01473 0.00282 -0.00003; energy -177979.984421
O1 0.00288 0.00027 0.00484
O2 -0.03307 0.00110 -0.00391
O3 0.01353 0.00247 0.02133
O4 -0.00048 0.00029 0.00054
O5 -0.00050 0.00000 -0.00604
O6 0.16171 -0.01816 -0.00580
O7 -0.01032 0.00002 0.00255
O8 0.00128 -0.00026 -0.00119
O9 -0.00340 -0.00002 0.00137
O10 -0.03227 0.00109 0.00186
O11 -0.01009 -0.00158 -0.02376
O12 -0.00093 -0.00018 -0.00078
Na1 -0.00867 0.00029 0.00089
Na2 0.00031 0.00024 0.00084
Na3 -0.01125 0.00169 0.00019
Na4 -0.00002 -0.00028 0.00039
Na5 0.00621 0.00005 0.00197
Na6 0.00152 0.00008 -0.00178
Ag1 0.00016 0.00015 0.00041
Ag2 -0.00265 -0.00015 -0.00356
Ag3 0.00001 -0.00009 0.00023
Ag4 0.00003 0.00003 0.00487
Ag5 0.00003 -0.00011 -0.00056
Ag6 -0.00023 0.00001 0.00005
In1 0.00184 -0.00008 -0.00156
In2 -0.04819 0.01174 -0.01523
In3 -0.00405 -0.00007 -0.00103
In4 -0.05337 0.00099 0.01673
In5 0.00216 0.00009 0.00202
In6 0.02764 -0.00004 0.00360
Hg1 0.00009 -0.00007 0.00036
Hg2 0.00031 0.00000 0.00025
Hg3 -0.00018 0.00000 -0.00013
Hg4 0.00001 0.00017 0.00000
Hg5 0.00006 0.00003 -0.00010
Hg6 -0.00009 0.00028 0.00012

O6 moved by 0.01473 -0.00282 0.00003; energy -177979.984403
O1 -0.00260 -0.00024 -0.00431
O2 0.03278 -0.00115 0.00318
O3 -0.01390 -0.00257 -0.02150
O4 0.00029 0.00026 -0.00100
O5 0.00050 0.00009 0.00635
O6 -0.16542 0.01701 0.00915
O7 0.01081 -0.00007 -0.00408
O8 -0.00133 -0.00025 0.00045
O9 0.00321 -0.00002 -0.00075
O10 0.03256 -0.00115 -0.00228
O11 0.00959 0.00140 0.02326
O12 0.00112 -0.00018 0.00039
Na1 0.00783 -0.00039 0.00006
Na2 0.00021 0.00024 0.00030
Na3 0.01170 -0.00171 0.00039
Na4 -0.00012 -0.00028 0.00025
Na5 -0.00636 0.00000 -0.00196
Na6 -0.00151 0.00004 0.00214
Ag1 -0.00004 0.00016 0.00022
Ag2 0.00247 -0.00026 0.00298
Ag3 0.00029 -0.00009 -0.00020
Ag4 -0.00028 0.00011 -0.00492
Ag5 0.00029 -0.00013 0.00051
Ag6 0.00009 0.00004 -0.00005
In1 -0.00144 -0.00009 0.00158
In2 0.04788 -0.01037 0.01460
In3 0.00395 -0.00008 -0.00016
In4 0.05851 -0.00090 -0.01879
In5 -0.00284 0.00009 -0.00325
In6 -0.02793 0.00012 -0.00254
Hg1 -0.00006 -0.00011 -0.00022
Hg2 0.00043 0.00001 0.00008
Hg3 -0.00011 -0.00002 0.00005
Hg4 0.00000 0.00014 -0.00002
Hg5 -0.00004 0.00004 0.00010
Hg6 -0.00055 0.00028 -0.00002

O6 moved by -0.00158 0.00116 -0.01487; energy -177979.984451
O1 0.00545 0.00011 -0.01402
O2 -0.00088 0.00043 0.01306
O3 0.01679 0.00108 -0.02014
O4 0.00123 0.00029 -0.00876
O5 -0.00621 0.00003 -0.00915
O6 0.01039 -0.00734 0.15973
O7 0.00173 -0.00001 0.00454
O8 0.00023 -0.00026 -0.00785
O9 0.00045 -0.00002 -0.00041
O10 -0.00778 0.00047 0.01350
O11 -0.01933 -0.00067 -0.01450
O12 -0.00115 -0.00018 -0.00560
Na1 -0.00401 0.00010 -0.00657
Na2 -0.00001 0.00024 0.00416
Na3 0.00191 0.00068 -0.00745
Na4 0.00043 -0.00028 0.00376
Na5 0.00245 0.00004 -0.00254
Na6 -0.00154 0.00007 0.00160
Ag1 0.00014 0.00016 0.00001
Ag2 0.00208 -0.00016 0.00570
Ag3 -0.00005 -0.00011 -0.00022
Ag4 -0.00009 0.00006 0.00416
Ag5 0.00028 -0.00011 0.00020
Ag6 -0.00025 0.00004 0.00061
In1 -0.00419 -0.00008 0.00615
In2 -0.03335 0.00474 -0.07913
In3 0.00059 -0.00007 0.01262
In4 0.02583 0.00028 -0.04934
In5 0.00325 0.00009 0.00614
In6 0.00600 0.00000 -0.01196
Hg1 -0.00050 -0.00011 -0.00016
Hg2 0.00036 -0.00006 0.00268
Hg3 0.00001 -0.00001 -0.00026
Hg4 0.00007 0.00017 -0.00011
Hg5 0.00001 0.00006 -0.00052
Hg6 -0.00034 0.00030 0.00008

O6 moved by 0.00158 -0.00116 0.01487; energy -177979.984437
O1 -0.00526 -0.00009 0.01467
O2 0.00091 -0.00053 -0.01370
O3 -0.01646 -0.00105 0.01976
O4 -0.00144 0.00025 0.00833
O5 0.00630 0.00007 0.00948
O6 -0.00922 0.00674 -0.15913
O7 -0.00117 -0.00004 -0.00593
O8 -0.00028 -0.00025 0.00714
O9 -0.00065 -0.00002 0.00096
O10 0.00755 -0.00048 -0.01399
O11 0.01841 0.00054 0.01398
O12 0.00136 -0.00018 0.00521
Na1 0.00349 -0.00017 0.00723
Na2 0.00054 0.00024 -0.00303
Na3 -0.00110 -0.00065 0.00859
Na4 -0.00057 -0.00028 -0.00312
Na5 -0.00260 0.00002 0.00265
Na6 0.00154 0.00005 -0.00125
Ag1 -0.00003 0.00014 0.00062
Ag2 -0.00224 -0.00024 -0.00625
Ag3 0.00034 -0.00008 0.00025
Ag4 -0.00016 0.00008 -0.00421
Ag5 0.00003 -0.00013 -0.00023
Ag6 0.00012 0.00002 -0.00061
In1 0.00465 -0.00009 -0.00614
In2 0.03144 -0.00393 0.07818
In3 -0.00071 -0.00008 -0.01391
In4 -0.02488 -0.00042 0.05039
In5 -0.00396 0.00009 -0.00737
In6 -0.00619 0.00007 0.01269
Hg1 0.00053 -0.00008 0.00030
Hg2 0.00038 0.00007 -0.00236
Hg3 -0.00029 -0.00002 0.00018
Hg4 -0.00005 0.00013 0.00009
Hg5 0.00001 0.00002 0.00051
Hg6 -0.00031 0.00025 0.00002

O7 moved by 0.00000 -0.01500 0.00000; energy -177979.984704
O1 0.00012 0.00000 0.00029
O2 -0.00012 0.00775 -0.00043
O3 -0.00005 -0.00694 -0.00003
O4 -0.00010 0.00026 -0.00023
O5 0.00001 -0.00004 0.00015
O6 0.00013 -0.00024 -0.00032
O7 -0.00128 0.12504 -0.00198
O8 -0.00002 -0.00026 -0.00037
O9 -0.00010 0.00003 0.00029
O10 -0.00029 -0.01504 0.00003
O11 -0.00009 -0.00531 -0.00014
O12 0.00010 -0.00018 -0.00020
Na1 -0.00006 -0.00007 0.00018
Na2 0.00026 0.00024 0.00057
Na3 0.00016 -0.00005 0.00017
Na4 -0.00007 -0.00028 0.00032
Na5 -0.00007 0.00005 0.00003
Na6 -0.00045 -0.03191 -0.00072
Ag1 0.00005 0.00014 0.00031
Ag2 -0.00009 -0.00026 -0.00029
Ag3 0.00015 -0.00006 0.00001
Ag4 -0.00012 0.00049 -0.00001
Ag5 0.00015 -0.00009 -0.00002
Ag6 -0.00007 0.00005 0.00000
In1 0.00022 -0.00008 0.00001
In2 0.00003 0.00042 0.00032
In3 -0.00006 -0.00008 -0.00061
In4 0.00028 -0.00522 0.00049
In5 -0.00035 0.00009 -0.00061
In6 0.00180 -0.06907 0.00254
Hg1 0.00002 -0.00008 0.00007
Hg2 0.00036 -0.00002 0.00017
Hg3 -0.00014 0.00001 -0.00004
Hg4 0.00000 0.00037 -0.00001
Hg5 0.00002 0.00003 0.00000
Hg6 -0.00032 0.00029 0.00005

O7 moved by 0.00000 0.01500 0.00000; energy -177979.984703
O1 0.00011 0.00002 0.00029
O2 -0.00014 -0.00785 -0.00046
O3 -0.00003 0.00691 -0.00001
O4 -0.00010 0.00028 -0.00023
O5 0.00001 0.00013 0.00015
O6 0.00011 0.00020 -0.00032
O7 -0.00124 -0.12509 -0.00197
O8 -0.00002 -0.00025 -0.00037
O9 -0.00009 -0.00006 0.00029
O10 -0.00028 0.01503 -0.00001
O11 -0.00007 0.00522 -0.00017
O12 0.00010 -0.00019 -0.00020
Na1 -0.00006 -0.00001 0.00018
Na2 0.00026 0.00024 0.00057
Na3 0.00016 0.00021 0.00017
Na4 -0.00007 -0.00028 0.00032
Na5 -0.00008 0.00001 0.00003
Na6 -0.00055 0.03203 -0.00086
Ag1 0.00006 0.00016 0.00032
Ag2 -0.00009 -0.00014 -0.00029
Ag3 0.00015 -0.00012 0.00002
Ag4 -0.00013 -0.00035 0.00000
Ag5 0.00016 -0.00015 -0.00002
Ag6 -0.00007 0.00001 0.00000
In1 0.00022 -0.00009 0.00001
In2 0.00006 -0.00032 0.00032
In3 -0.00006 -0.00007 -0.00061
In4 0.00020 0.00513 0.00051
In5 -0.00035 0.00009 -0.00061
In6 0.00191 0.06915 0.00273
Hg1 0.00001 -0.00010 0.00007
Hg2 0.00036 0.00003 0.00016
Hg3 -0.00015 -0.00004 -0.00004
Hg4 0.00001 -0.00006 0.00000
Hg5 0.00001 0.00005 -0.00001
Hg6 -0.00033 0.00027 0.00005

O7 moved by -0.01473 0.00282 -0.00003; energy -177979.984418
O1 -0.00096 0.00001 -0.00061
O2 -0.01147 -0.00147 -0.01787
O3 -0.03446 0.00128 -0.00453
O4 -0.00013 0.00027 -0.00040
O5 -0.00030 0.00006 0.00196
O6 -0.01039 0.00003 0.00227
O7 0.16081 -0.02295 0.00849
O8 -0.00028 -0.00026 -0.00008
O9 0.00132 -0.00003 -0.00035
O10 0.01457 0.00286 0.01471
O11 -0.02905 0.00091 0.00385
O12 0.00039 -0.00018 -0.00007
Na1 0.00174 -0.00003 0.00234
Na2 0.00019 0.00024 0.00047
Na3 0.00216 0.00010 -0.00161
Na4 -0.00004 -0.00028 0.00030
Na5 -0.00396 0.00002 -0.00044
Na6 -0.01262 0.00630 -0.00885
Ag1 -0.00002 0.00017 -0.00018
Ag2 0.00352 -0.00014 0.00542
Ag3 0.00039 -0.00010 0.00009
Ag4 0.00034 0.00000 -0.00615
Ag5 0.00061 -0.00015 0.00028
Ag6 0.00007 0.00005 -0.00010
In1 0.00009 -0.00008 0.00077
In2 0.02626 -0.00002 0.00058
In3 0.00093 -0.00007 -0.00061
In4 -0.05376 0.00085 0.02438
In5 -0.00127 0.00009 -0.00162
In6 -0.05383 0.01220 -0.02263
Hg1 -0.00036 -0.00011 -0.00052
Hg2 0.00046 0.00002 0.00006
Hg3 -0.00015 -0.00003 0.00016
Hg4 -0.00017 0.00009 0.00026
Hg5 0.00000 0.00005 0.00017
Hg6 -0.00064 0.00028 0.00005

O7 moved by 0.01473 -0.00282 0.00003; energy -177979.984461
O1 0.00121 0.00001 0.00120
O2 0.01146 0.00145 0.01743
O3 0.03397 -0.00124 0.00434
O4 -0.00008 0.00027 -0.00007
O5 0.00034 0.00003 -0.00170
O6 0.01073 -0.00006 -0.00287
O7 -0.15643 0.02404 -0.01490
O8 0.00024 -0.00026 -0.00067
O9 -0.00153 -0.00001 0.00092
O10 -0.01439 -0.00280 -0.01515
O11 0.02875 -0.00105 -0.00409
O12 -0.00020 -0.00018 -0.00034
Na1 -0.00186 -0.00005 -0.00199
Na2 0.00033 0.00024 0.00067
Na3 -0.00188 0.00006 0.00195
Na4 -0.00009 -0.00028 0.00035
Na5 0.00386 0.00003 0.00053
Na6 0.01266 -0.00581 0.00889
Ag1 0.00014 0.00014 0.00081
Ag2 -0.00367 -0.00026 -0.00591
Ag3 -0.00009 -0.00008 -0.00005
Ag4 -0.00061 0.00014 0.00612
Ag5 -0.00030 -0.00009 -0.00031
Ag6 -0.00021 0.00000 0.00009
In1 0.00035 -0.00008 -0.00074
In2 -0.02613 0.00012 0.00002
In3 -0.00107 -0.00007 -0.00061
In4 0.04895 -0.00112 -0.01983
In5 0.00059 0.00009 0.00043
In6 0.05425 -0.01365 0.02519
Hg1 0.00038 -0.00007 0.00066
Hg2 0.00027 -0.00001 0.00027
Hg3 -0.00014 0.00001 -0.00024
Hg4 0.00018 0.00022 -0.00028
Hg5 0.00002 0.00003 -0.00018
Hg6 -0.00001 0.00027 0.00005

O7 moved by -0.00158 0.00116 -0.01487; energy -177979.984397
O1 0.00002 0.00001 -0.00415
O2 -0.02149 -0.00063 -0.00974
O3 -0.00456 0.00052 0.01661
O4 -0.00072 0.00028 -0.00542
O5 0.00098 0.00005 -0.00585
O6 0.00233 0.00000 0.00481
O7 0.02890 -0.00946 0.16454
O8 0.00083 -0.00026 -0.00522
O9 -0.00093 -0.00002 -0.00561
O10 0.01848 0.00115 -0.01846
O11 -0.00418 0.00037 0.01663
O12 -0.00011 -0.00018 -0.00459
Na1 0.00151 -0.00004 0.00382
Na2 -0.00010 0.00024 0.00298
Na3 -0.00258 0.00009 0.00359
Na4 0.00041 -0.00028 0.00279
Na5 0.00113 0.00003 0.00629
Na6 -0.01191 0.00278 -0.02624
Ag1 -0.00009 0.00017 0.00035
Ag2 -0.00045 -0.00018 -0.00348
Ag3 -0.00026 -0.00009 -0.00036
Ag4 -0.00114 0.00003 -0.00361
Ag5 -0.00021 -0.00013 0.00066
Ag6 -0.00023 0.00004 0.00067
In1 0.00139 -0.00008 0.00615
In2 0.00696 0.00002 -0.01447
In3 -0.00106 -0.00007 0.00490
In4 0.01963 0.00035 -0.05395
In5 -0.00052 0.00009 0.00557
In6 -0.03310 0.00490 -0.07756
Hg1 0.00008 -0.00011 -0.00053
Hg2 0.00038 -0.00001 0.00187
Hg3 0.00051 -0.00001 -0.00094
Hg4 0.00035 0.00013 -0.00123
Hg5 0.00001 0.00005 -0.00047
Hg6 -0.00028 0.00025 -0.00037

O7 moved by 0.00158 -0.00116 0.01487; energy -177979.984363
O1 0.00022 0.00001 0.00473
O2 0.02180 0.00056 0.00927
O3 0.00469 -0.00055 -0.01663
O4 0.00051 0.00026 0.00496
O5 -0.00095 0.00004 0.00613
O6 -0.00207 -0.00003 -0.00550
O7 -0.02825 0.00984 -0.16705
O8 -0.00087 -0.00025 0.00448
O9 0.00073 -0.00001 0.00618
O10 -0.01897 -0.00123 0.01829
O11 0.00357 -0.00046 -0.01686
O12 0.00030 -0.00018 0.00418
Na1 -0.00165 -0.00004 -0.00346
Na2 0.00063 0.00025 -0.00184
Na3 0.00289 0.00007 -0.00324
Na4 -0.00054 -0.00028 -0.00214
Na5 -0.00127 0.00003 -0.00624
Na6 0.01106 -0.00233 0.02536
Ag1 0.00021 0.00014 0.00027
Ag2 0.00026 -0.00023 0.00285
Ag3 0.00055 -0.00010 0.00039
Ag4 0.00085 0.00011 0.00352
Ag5 0.00052 -0.00010 -0.00069
Ag6 0.00009 0.00002 -0.00067
In1 -0.00095 -0.00008 -0.00613
In2 -0.00689 0.00008 0.01532
In3 0.00093 -0.00007 -0.00612
In4 -0.02105 -0.00041 0.05556
In5 -0.00016 0.00009 -0.00678
In6 0.03498 -0.00558 0.07973
Hg1 -0.00005 -0.00008 0.00066
Hg2 0.00035 0.00002 -0.00154
Hg3 -0.00080 -0.00001 0.00086
Hg4 -0.00034 0.00018 0.00121
Hg5 0.00002 0.00002 0.00046
Hg6 -0.00037 0.00031 0.00047

O8 moved by 0.00000 -0.01500 0.00000; energy -177979.984749
O1 0.00023 0.00677 0.00041
O2 -0.00002 -0.00006 -0.00035
O3 -0.00002 -0.00001 -0.00005
O4 -0.00033 -0.00444 -0.00021
O5 0.00024 -0.01470 -0.00010
O6 0.00011 0.00002 -0.00032
O7 0.00029 -0.00003 -0.00074
O8 0.00165 0.11915 0.00105
O9 -0.00009 -0.00022 0.00029
O10 -0.00007 -0.00008 -0.00025
O11 -0.00026 -0.00006 -0.00013
O12 0.00010 -0.00706 -0.00020
Na1 -0.00007 -0.00007 0.00017
Na2 0.00071 -0.03081 0.00136
Na3 0.00017 0.00011 0.00017
Na4 -0.00005 -0.00044 0.00031
Na5 -0.00007 -0.00010 0.00003
Na6 0.00000 0.00006 0.00019
Ag1 0.00006 0.00013 0.00032
Ag2 -0.00008 -0.00020 -0.00028
Ag3 0.00015 -0.00010 0.00002
Ag4 -0.00012 0.00007 -0.00003
Ag5 0.00016 -0.00014 -0.00002
Ag6 -0.00007 -0.00002 0.00001
In1 0.00022 0.00028 0.00005
In2 0.00005 0.00005 0.00037
In3 -0.00209 -0.06282 -0.00283
In4 -0.00003 -0.00005 0.00063
In5 -0.00059 -0.00531 -0.00052
In6 -0.00012 0.00004 0.00045
Hg1 0.00001 -0.00010 0.00006
Hg2 0.00038 -0.00024 0.00014
Hg3 -0.00014 -0.00001 -0.00004
Hg4 0.00001 0.00013 -0.00001
Hg5 0.00002 0.00000 0.00000
Hg6 -0.00032 0.00024 0.00006

O8 moved by 0.00000 0.01500 0.00000; energy -177979.984742
O1 0.00020 -0.00675 0.00036
O2 -0.00002 -0.00004 -0.00034
O3 -0.00002 -0.00002 -0.00004
O4 -0.00023 0.00498 -0.00022
O5 0.00022 0.01479 -0.00010
O6 0.00012 -0.00006 -0.00031
O7 0.00029 -0.00002 -0.00073
O8 0.00113 -0.11966 0.00047
O9 -0.00011 0.00018 0.00029
O10 -0.00007 0.00008 -0.00024
O11 -0.00026 -0.00004 -0.00012
O12 0.00012 0.00669 -0.00023
Na1 -0.00007 -0.00001 0.00017
Na2 0.00085 0.03130 0.00162
Na3 0.00016 0.00004 0.00016
Na4 -0.00005 -0.00012 0.00034
Na5 -0.00007 0.00015 0.00002
Na6 0.00000 0.00006 0.00018
Ag1 0.00006 0.00018 0.00031
Ag2 -0.00008 -0.00021 -0.00029
Ag3 0.00015 -0.00009 0.00001
Ag4 -0.00012 0.00007 -0.00004
Ag5 0.00016 -0.00009 -0.00001
Ag6 -0.00007 0.00008 -0.00001
In1 0.00025 -0.00044 0.00006
In2 0.00006 0.00005 0.00034
In3 -0.00176 0.06266 -0.00241
In4 -0.00003 -0.00005 0.00059
In5 -0.00061 0.00549 -0.00049
In6 -0.00012 0.00004 0.00042
Hg1 0.00002 -0.00008 0.00007
Hg2 0.00036 0.00025 0.00017
Hg3 -0.00014 -0.00001 -0.00004
Hg4 0.00000 0.00018 -0.00001
Hg5 0.00001 0.00008 -0.00001
Hg6 -0.00032 0.00032 0.00004

O8 moved by -0.01473 0.00282 -0.00003; energy -177979.984514
O1 -0.00947 -0.00129 -0.01618
O2 -0.00115 -0.00005 -0.00045
O3 0.00041 -0.00002 0.00095
O4 -0.02909 0.00114 0.00069
O5 0.01517 0.00280 0.01618
O6 0.00143 -0.00002 -0.00021
O7 0.00002 -0.00002 0.00013
O8 0.14868 -0.02294 0.01415
O9 -0.01145 0.00002 0.00369
O10 -0.00034 0.00002 0.00242
O11 -0.00036 -0.00004 0.00036
O12 -0.03328 0.00104 -0.00006
Na1 0.00171 -0.00003 0.00172
Na2 -0.01337 0.00583 -0.00681
Na3 -0.00385 0.00007 -0.00109
Na4 0.00519 -0.00025 0.00355
Na5 0.00193 0.00005 -0.00245
Na6 -0.00009 0.00006 -0.00018
Ag1 -0.00009 0.00016 0.00027
Ag2 -0.00010 -0.00021 -0.00072
Ag3 0.00009 -0.00009 -0.00057
Ag4 -0.00004 0.00007 -0.00044
Ag5 0.00026 -0.00013 0.00008
Ag6 0.00034 0.00002 -0.00081
In1 0.02748 -0.00015 -0.00017
In2 0.00004 0.00005 0.00020
In3 -0.05482 0.01226 -0.02377
In4 -0.00111 -0.00005 -0.00130
In5 -0.04440 0.00120 0.01506
In6 0.00099 0.00004 -0.00040
Hg1 0.00006 -0.00006 0.00016
Hg2 0.00018 0.00011 -0.00259
Hg3 0.00020 -0.00001 0.00019
Hg4 -0.00021 0.00015 -0.00001
Hg5 -0.00063 0.00000 -0.00112
Hg6 -0.00033 0.00029 -0.00044

O8 moved by 0.01473 -0.00282 0.00003; energy -177979.984490
O1 0.00970 0.00124 0.01654
O2 0.00111 -0.00005 -0.00025
O3 -0.00045 -0.00002 -0.00104
O4 0.02869 -0.00056 -0.00118
O5 -0.01546 -0.00277 -0.01592
O6 -0.00118 -0.00001 -0.00042
O7 0.00055 -0.00002 -0.00159
O8 -0.15213 0.02139 -0.01021
O9 0.01115 -0.00006 -0.00316
O10 0.00020 -0.00002 -0.00287
O11 -0.00017 -0.00005 -0.00062
O12 0.03390 -0.00148 -0.00031
Na1 -0.00185 -0.00005 -0.00137
Na2 0.01390 -0.00573 0.00833
Na3 0.00413 0.00009 0.00139
Na4 -0.00536 -0.00031 -0.00294
Na5 -0.00203 0.00000 0.00250
Na6 0.00008 0.00006 0.00055
Ag1 0.00021 0.00014 0.00036
Ag2 -0.00007 -0.00020 0.00016
Ag3 0.00020 -0.00009 0.00060
Ag4 -0.00020 0.00008 0.00038
Ag5 0.00006 -0.00010 -0.00011
Ag6 -0.00047 0.00004 0.00078
In1 -0.02709 -0.00002 0.00034
In2 0.00006 0.00005 0.00053
In3 0.05394 -0.01096 0.02088
In4 0.00104 -0.00005 0.00251
In5 0.04810 -0.00086 -0.01937
In6 -0.00121 0.00004 0.00129
Hg1 -0.00003 -0.00012 -0.00003
Hg2 0.00056 -0.00010 0.00287
Hg3 -0.00049 -0.00001 -0.00027
Hg4 0.00023 0.00016 -0.00001
Hg5 0.00066 0.00007 0.00111
Hg6 -0.00032 0.00027 0.00053

O8 moved by -0.00158 0.00116 -0.01487; energy -177979.984472
O1 -0.02056 -0.00051 -0.01083
O2 0.00005 -0.00005 -0.00621
O3 -0.00116 -0.00003 -0.00669
O4 -0.00516 0.00063 0.01408
O5 0.01881 0.00124 -0.02010
O6 -0.00055 -0.00002 -0.00770
O7 0.00056 -0.00002 -0.00551
O8 0.02809 -0.00935 0.15916
O9 0.00239 0.00000 0.00373
O10 0.00063 0.00000 -0.00751
O11 -0.00001 -0.00005 -0.00713
O12 -0.00572 0.00034 0.01720
Na1 0.00154 -0.00004 0.00510
Na2 -0.01140 0.00235 -0.02498
Na3 0.00129 0.00008 0.00768
Na4 0.00147 -0.00026 -0.00405
Na5 -0.00282 0.00004 0.00466
Na6 0.00008 0.00006 0.00261
Ag1 -0.00009 0.00017 -0.00001
Ag2 0.00081 -0.00022 0.00294
Ag3 -0.00007 -0.00013 0.00034
Ag4 -0.00018 0.00007 0.00308
Ag5 0.00013 -0.00009 0.00023
Ag6 -0.00068 0.00006 0.00032
In1 0.00816 -0.00011 -0.01259
In2 0.00085 0.00005 0.00839
In3 -0.03308 0.00487 -0.07499
In4 0.00077 -0.00004 0.00840
In5 0.01760 0.00047 -0.05375
In6 -0.00181 0.00004 0.00678
Hg1 -0.00070 -0.00009 -0.00039
Hg2 0.00001 0.00000 -0.00078
Hg3 0.00009 -0.00002 -0.00053
Hg4 0.00044 0.00015 0.00002
Hg5 0.00039 0.00005 -0.00029
Hg6 -0.00017 0.00034 -0.00067

O8 moved by 0.00158 -0.00116 0.01487; energy -177979.984391
O1 0.02046 0.00050 0.01123
O2 -0.00009 -0.00005 0.00554
O3 0.00113 0.00000 0.00662
O4 0.00502 -0.00008 -0.01453
O5 -0.01842 -0.00107 0.02008
O6 0.00079 -0.00001 0.00709
O7 0.00001 -0.00002 0.00406
O8 -0.02836 0.00843 -0.15873
O9 -0.00261 -0.00003 -0.00307
O10 -0.00076 -0.00001 0.00706
O11 -0.00052 -0.00004 0.00690
O12 0.00577 -0.00071 -0.01766
Na1 -0.00167 -0.00004 -0.00478
Na2 0.01278 -0.00217 0.02730
Na3 -0.00098 0.00008 -0.00736
Na4 -0.00161 -0.00030 0.00477
Na5 0.00269 0.00002 -0.00463
Na6 -0.00008 0.00005 -0.00225
Ag1 0.00022 0.00013 0.00064
Ag2 -0.00097 -0.00019 -0.00352
Ag3 0.00037 -0.00005 -0.00030
Ag4 -0.00006 0.00006 -0.00316
Ag5 0.00019 -0.00015 -0.00026
Ag6 0.00056 0.00000 -0.00035
In1 -0.00768 -0.00005 0.01247
In2 -0.00075 0.00005 -0.00770
In3 0.03092 -0.00432 0.07253
In4 -0.00085 -0.00005 -0.00721
In5 -0.01693 -0.00033 0.05206
In6 0.00158 0.00004 -0.00593
Hg1 0.00073 -0.00010 0.00052
Hg2 0.00078 0.00001 0.00108
Hg3 -0.00038 0.00000 0.00046
Hg4 -0.00043 0.00016 -0.00004
Hg5 -0.00037 0.00003 0.00028
Hg6 -0.00048 0.00022 0.00078

O9 moved by 0.00000 -0.01500 0.00000; energy -177979.984914
O1 0.00029 -0.00535 0.00029
O2 -0.00002 -0.00143 -0.00037
O3 -0.00002 -0.00003 -0.00005
O4 -0.00022 0.00953 -0.00032
O5 -0.00001 -0.00640 0.00017
O6 0.00013 -0.00003 -0.00033
O7 0.00028 0.00002 -0.00074
O8 -0.00001 -0.00046 -0.00037
O9 -0.00155 0.09704 -0.00115
O10 -0.00006 0.00028 -0.00022
O11 -0.00026 -0.00012 -0.00014
O12 -0.00010 -0.01231 0.00003
Na1 -0.00009 -0.00201 0.00020
Na2 0.00026 0.00014 0.00057
Na3 0.00014 -0.00002 0.00017
Na4 -0.00007 -0.00027 0.00032
Na5 -0.00036 -0.01256 -0.00048
Na6 0.00000 0.00006 0.00018
Ag1 0.00006 0.00015 0.00032
Ag2 -0.00008 -0.00020 -0.00028
Ag3 0.00015 -0.00009 0.00001
Ag4 -0.00012 0.00007 -0.00003
Ag5 0.00016 -0.00012 -0.00002
Ag6 -0.00007 0.00001 0.00000
In1 0.00187 -0.06160 0.00194
In2 0.00005 0.00000 0.00037
In3 -0.00009 0.00040 -0.00066
In4 -0.00004 -0.00006 0.00061
In5 -0.00005 -0.00493 -0.00073
In6 -0.00011 -0.00004 0.00045
Hg1 0.00001 -0.00009 0.00007
Hg2 0.00037 -0.00006 0.00017
Hg3 -0.00014 -0.00001 -0.00004
Hg4 0.00001 0.00016 -0.00001
Hg5 0.00001 0.00005 0.00000
Hg6 -0.00033 0.00029 0.00005

O9 moved by 0.00000 0.01500 0.00000; energy -177979.984913
O1 0.00033 0.00538 0.00029
O2 -0.00002 0.00133 -0.00037
O3 -0.00002 -0.00001 -0.00005
O4 -0.00024 -0.00899 -0.00037
O5 0.00001 0.00650 0.00016
O6 0.00012 0.00000 -0.00033
O7 0.00028 -0.00007 -0.00073
O8 -0.00003 -0.00006 -0.00037
O9 -0.00175 -0.09708 -0.00145
O10 -0.00006 -0.00028 -0.00022
O11 -0.00026 0.00002 -0.00013
O12 -0.00010 0.01194 0.00001
Na1 -0.00009 0.00193 0.00020
Na2 0.00027 0.00035 0.00057
Na3 0.00014 0.00018 0.00017
Na4 -0.00008 -0.00029 0.00033
Na5 -0.00033 0.01262 -0.00041
Na6 0.00000 0.00006 0.00019
Ag1 0.00006 0.00015 0.00031
Ag2 -0.00008 -0.00020 -0.00028
Ag3 0.00015 -0.00009 0.00002
Ag4 -0.00012 0.00007 -0.00003
Ag5 0.00016 -0.00012 -0.00001
Ag6 -0.00007 0.00005 -0.00001
In1 0.00206 0.06145 0.00222
In2 0.00005 0.00009 0.00037
In3 -0.00006 -0.00055 -0.00067
In4 -0.00004 -0.00003 0.00061
In5 -0.00012 0.00511 -0.00070
In6 -0.00011 0.00012 0.00044
Hg1 0.00001 -0.00009 0.00006
Hg2 0.00036 0.00007 0.00018
Hg3 -0.00015 -0.00001 -0.00004
Hg4 0.00001 0.00015 -0.00001
Hg5 0.00002 0.00002 0.00000
Hg6 -0.00032 0.00027 0.00005

O9 moved by -0.01473 0.00282 -0.00003; energy -177979.984414
O1 -0.03131 0.00098 -0.00345
O2 0.00254 0.00021 0.00448
O3 -0.00118 -0.00002 -0.00100
O4 -0.01037 -0.00141 -0.02214
O5 -0.03378 0.00126 0.00261
O6 -0.00319 -0.00001 0.00056
O7 0.00172 -0.00003 -0.00171
O8 -0.01128 -0.00021 0.00335
O9 0.16304 -0.01756 0.00034
O10 -0.00069 -0.00006 -0.00723
O11 -0.00059 -0.00004 0.00067
O12 0.01393 0.00213 0.01626
Na1 -0.00525 0.00034 -0.00158
Na2 0.00216 0.00026 -0.00179
Na3 0.00668 0.00010 0.00244
Na4 -0.00364 -0.00028 -0.00018
Na5 -0.01269 0.00248 -0.00169
Na6 0.00003 0.00006 0.00052
Ag1 0.00007 0.00015 0.00048
Ag2 0.00002 -0.00020 -0.00006
Ag3 0.00021 -0.00009 0.00016
Ag4 -0.00017 0.00007 -0.00006
Ag5 0.00005 -0.00011 0.00000
Ag6 -0.00007 0.00004 0.00011
In1 -0.05185 0.01070 -0.01666
In2 0.00170 0.00006 -0.00100
In3 0.02905 -0.00016 0.00167
In4 0.00268 -0.00004 0.00369
In5 -0.05391 0.00097 0.01896
In6 -0.00458 0.00005 0.00011
Hg1 0.00011 -0.00011 0.00009
Hg2 0.00105 -0.00002 0.00161
Hg3 -0.00022 -0.00001 -0.00017
Hg4 0.00008 0.00017 -0.00004
Hg5 0.00002 0.00004 0.00046
Hg6 -0.00037 0.00028 0.00020

O9 moved by 0.01473 -0.00282 0.00003; energy -177979.984441
O1 0.03177 -0.00100 0.00408
O2 -0.00262 -0.00031 -0.00511
O3 0.00114 -0.00002 0.00090
O4 0.01015 0.00204 0.02195
O5 0.03339 -0.00110 -0.00236
O6 0.00342 -0.00002 -0.00123
O7 -0.00113 -0.00001 0.00025
O8 0.01132 -0.00030 -0.00403
O9 -0.15971 0.01866 -0.00392
O10 0.00059 0.00005 0.00673
O11 0.00005 -0.00006 -0.00092
O12 -0.01345 -0.00244 -0.01663
Na1 0.00575 -0.00040 0.00145
Na2 -0.00166 0.00022 0.00293
Na3 -0.00636 0.00006 -0.00207
Na4 0.00352 -0.00028 0.00086
Na5 0.01243 -0.00221 0.00145
Na6 -0.00003 0.00006 -0.00015
Ag1 0.00005 0.00015 0.00015
Ag2 -0.00018 -0.00021 -0.00050
Ag3 0.00009 -0.00010 -0.00013
Ag4 -0.00008 0.00007 -0.00001
Ag5 0.00026 -0.00012 -0.00003
Ag6 -0.00007 0.00002 -0.00012
In1 0.05281 -0.01222 0.01814
In2 -0.00156 0.00004 0.00172
In3 -0.02912 0.00002 -0.00305
In4 -0.00277 -0.00005 -0.00247
In5 0.04845 -0.00096 -0.01692
In6 0.00433 0.00003 0.00073
Hg1 -0.00008 -0.00008 0.00005
Hg2 -0.00032 0.00002 -0.00130
Hg3 -0.00007 -0.00001 0.00009
Hg4 -0.00006 0.00014 0.00002
Hg5 0.00000 0.00003 -0.00047
Hg6 -0.00027 0.00028 -0.00010

O9 moved by -0.00158 0.00116 -0.01487; energy -177979.984419
O1 -0.00044 0.00044 0.01342
O2 0.00576 0.00006 -0.01454
O3 -0.00249 -0.00003 -0.00665
O4 -0.02169 -0.00040 -0.01388
O5 -0.00586 0.00055 0.01410
O6 0.00084 -0.00001 -0.00101
O7 -0.00019 -0.00003 -0.00668
O8 0.00222 -0.00024 0.00302
O9 0.01881 -0.00707 0.16140
O10 -0.00715 -0.00003 -0.00977
O11 0.00183 -0.00005 -0.00929
O12 0.01479 0.00074 -0.01710
Na1 -0.00540 0.00011 -0.00544
Na2 -0.00207 0.00025 0.00305
Na3 0.00266 0.00009 -0.00279
Na4 0.00134 -0.00028 0.00555
Na5 -0.00081 0.00105 -0.01189
Na6 0.00022 0.00006 0.00310
Ag1 0.00017 0.00016 0.00005
Ag2 0.00074 -0.00020 0.00319
Ag3 -0.00006 -0.00010 -0.00030
Ag4 -0.00012 0.00007 0.00375
Ag5 0.00026 -0.00011 0.00002
Ag6 -0.00021 0.00004 0.00062
In1 -0.03330 0.00416 -0.07809
In2 -0.00447 0.00005 0.00701
In3 0.00663 -0.00011 -0.01209
In4 0.00478 -0.00004 0.00760
In5 0.02341 0.00048 -0.05090
In6 -0.00029 0.00005 0.01309
Hg1 -0.00039 -0.00011 -0.00004
Hg2 0.00069 -0.00006 0.00244
Hg3 0.00009 0.00000 -0.00026
Hg4 0.00008 0.00018 -0.00009
Hg5 0.00000 0.00006 -0.00083
Hg6 -0.00037 0.00029 0.00021

O9 moved by 0.00158 -0.00116 0.01487; energy -177979.984420
O1 0.00061 -0.00041 -0.01287
O2 -0.00575 -0.00015 0.01379
O3 0.00244 0.00000 0.00654
O4 0.02191 0.00098 0.01368
O5 0.00599 -0.00045 -0.01382
O6 -0.00060 -0.00002 0.00040
O7 0.00077 -0.00002 0.00519
O8 -0.00225 -0.00027 -0.00384
O9 -0.01968 0.00757 -0.16197
O10 0.00695 0.00002 0.00925
O11 -0.00235 -0.00005 0.00901
O12 -0.01490 -0.00116 0.01699
Na1 0.00557 -0.00019 0.00553
Na2 0.00260 0.00024 -0.00190
Na3 -0.00233 0.00007 0.00307
Na4 -0.00148 -0.00028 -0.00491
Na5 0.00011 -0.00083 0.01107
Na6 -0.00023 0.00006 -0.00273
Ag1 -0.00005 0.00014 0.00058
Ag2 -0.00090 -0.00020 -0.00374
Ag3 0.00035 -0.00008 0.00033
Ag4 -0.00012 0.00007 -0.00381
Ag5 0.00006 -0.00013 -0.00006
Ag6 0.00008 0.00002 -0.00062
In1 0.03574 -0.00504 0.07955
In2 0.00455 0.00004 -0.00628
In3 -0.00679 -0.00003 0.01103
In4 -0.00482 -0.00005 -0.00637
In5 -0.02528 -0.00026 0.05000
In6 0.00006 0.00003 -0.01213
Hg1 0.00041 -0.00007 0.00017
Hg2 0.00003 0.00007 -0.00212
Hg3 -0.00038 -0.00002 0.00018
Hg4 -0.00006 0.00012 0.00007
Hg5 0.00003 0.00002 0.00082
Hg6 -0.00028 0.00027 -0.00011

O10 moved by 0.00000 -0.01500 0.00000; energy -177979.984790
O1 0.00012 0.00000 0.00030
O2 -0.00002 -0.00587 -0.00036
O3 0.00009 0.00608 0.00010
O4 -0.00010 0.00026 -0.00023
O5 0.00001 -0.00140 0.00017
O6 -0.00009 -0.00611 -0.00030
O7 0.00049 -0.01506 -0.00097
O8 -0.00002 -0.00034 -0.00036
O9 -0.00011 0.00026 0.00027
O10 0.00160 0.11349 0.00174
O11 -0.00027 -0.00028 -0.00014
O12 0.00010 -0.00014 -0.00020
Na1 -0.00005 -0.00015 0.00017
Na2 0.00026 0.00024 0.00057
Na3 0.00018 -0.00189 0.00014
Na4 -0.00006 -0.00028 0.00032
Na5 0.00023 -0.01394 0.00050
Na6 0.00001 -0.00008 0.00018
Ag1 0.00006 0.00015 0.00031
Ag2 -0.00008 0.00020 -0.00030
Ag3 0.00015 -0.00008 0.00002
Ag4 -0.00013 0.00013 -0.00003
Ag5 0.00016 -0.00012 -0.00002
Ag6 -0.00007 0.00003 0.00000
In1 0.00022 -0.00010 0.00002
In2 0.00007 0.00046 0.00039
In3 -0.00006 -0.00012 -0.00060
In4 -0.00200 -0.06973 -0.00180
In5 -0.00035 -0.00001 -0.00059
In6 -0.00026 -0.00603 0.00048
Hg1 0.00002 -0.00006 0.00006
Hg2 0.00037 0.00000 0.00016
Hg3 -0.00015 -0.00001 -0.00004
Hg4 0.00000 0.00018 -0.00001
Hg5 0.00001 0.00004 0.00000
Hg6 -0.00032 0.00028 0.00006

O10 moved by 0.00000 0.01500 0.00000; energy -177979.984791
O1 0.00011 0.00003 0.00030
O2 -0.00001 0.00577 -0.00037
O3 0.00010 -0.00612 0.00006
O4 -0.00011 0.00028 -0.00023
O5 0.00001 0.00149 0.00017
O6 -0.00006 0.00607 -0.00031
O7 0.00051 0.01501 -0.00102
O8 -0.00002 -0.00018 -0.00036
O9 -0.00010 -0.00030 0.00027
O10 0.00144 -0.11349 0.00155
O11 -0.00027 0.00018 -0.00012
O12 0.00010 -0.00022 -0.00020
Na1 -0.00005 0.00007 0.00018
Na2 0.00026 0.00025 0.00057
Na3 0.00018 0.00205 0.00014
Na4 -0.00007 -0.00028 0.00032
Na5 0.00026 0.01400 0.00057
Na6 0.00000 0.00020 0.00018
Ag1 0.00006 0.00016 0.00032
Ag2 -0.00009 -0.00061 -0.00029
Ag3 0.00015 -0.00010 0.00001
Ag4 -0.00012 0.00001 -0.00003
Ag5 0.00016 -0.00011 -0.00001
Ag6 -0.00007 0.00003 0.00000
In1 0.00022 -0.00006 0.00001
In2 0.00007 -0.00037 0.00041
In3 -0.00006 -0.00003 -0.00062
In4 -0.00190 0.06963 -0.00160
In5 -0.00036 0.00019 -0.00061
In6 -0.00030 0.00611 0.00051
Hg1 0.00001 -0.00012 0.00007
Hg2 0.00036 0.00000 0.00017
Hg3 -0.00014 -0.00001 -0.00004
Hg4 0.00001 0.00013 -0.00001
Hg5 0.00001 0.00004 -0.00001
Hg6 -0.00033 0.00028 0.00004

O10 moved by -0.01473 0.00282 -0.00003; energy -177979.984551
O1 -0.00318 0.00002 0.00147
O2 -0.03274 0.00099 0.00272
O3 -0.00867 -0.00123 -0.02219
O4 -0.00140 0.00027 -0.00092
O5 0.00294 0.00033 0.00479
O6 -0.03240 0.00114 -0.00447
O7 0.01461 0.00278 0.01622
O8 -0.00028 -0.00024 0.00033
O9 -0.00075 -0.00007 -0.00663
O10 0.14314 -0.02182 0.01256
O11 -0.01081 0.00000 0.00418
O12 0.00144 -0.00019 -0.00106
Na1 0.00644 -0.00002 0.00205
Na2 0.00009 0.00024 0.00058
Na3 -0.00649 0.00044 -0.00085
Na4 0.00002 -0.00028 0.00065
Na5 -0.01289 0.00252 -0.00220
Na6 -0.00276 0.00008 -0.00101
Ag1 0.00006 0.00016 0.00016
Ag2 0.00192 -0.00026 0.00337
Ag3 0.00025 -0.00010 -0.00012
Ag4 0.00007 0.00006 -0.00159
Ag5 0.00035 -0.00013 0.00025
Ag6 0.00001 0.00004 -0.00004
In1 0.00304 -0.00008 0.00285
In2 0.02712 -0.00003 0.00371
In3 0.00155 -0.00007 -0.00205
In4 -0.05470 0.01373 -0.01888
In5 -0.00501 0.00011 -0.00073
In6 -0.03045 0.00125 0.00641
Hg1 -0.00018 -0.00010 -0.00003
Hg2 0.00039 0.00000 0.00021
Hg3 -0.00022 -0.00001 0.00010
Hg4 -0.00005 0.00015 0.00000
Hg5 -0.00004 0.00004 0.00004
Hg6 -0.00042 0.00029 0.00010

O10 moved by 0.01473 -0.00282 0.00003; energy -177979.984543
O1 0.00343 0.00001 -0.00085
O2 0.03309 -0.00115 -0.00340
O3 0.00865 0.00113 0.02187
O4 0.00119 0.00027 0.00047
O5 -0.00287 -0.00022 -0.00457
O6 0.03240 -0.00111 0.00378
O7 -0.01434 -0.00289 -0.01773
O8 0.00025 -0.00027 -0.00108
O9 0.00052 0.00004 0.00724
O10 -0.14575 0.02064 -0.00965
O11 0.01020 -0.00010 -0.00450
O12 -0.00126 -0.00017 0.00066
Na1 -0.00659 -0.00006 -0.00174
Na2 0.00044 0.00024 0.00056
Na3 0.00614 -0.00030 0.00168
Na4 -0.00015 -0.00028 -0.00001
Na5 0.01291 -0.00270 0.00258
Na6 0.00273 0.00003 0.00134
Ag1 0.00006 0.00015 0.00047
Ag2 -0.00208 -0.00015 -0.00391
Ag3 0.00005 -0.00008 0.00015
Ag4 -0.00031 0.00008 0.00154
Ag5 -0.00003 -0.00011 -0.00029
Ag6 -0.00015 0.00002 0.00004
In1 -0.00259 -0.00009 -0.00285
In2 -0.02705 0.00012 -0.00281
In3 -0.00172 -0.00008 0.00081
In4 0.05415 -0.01236 0.01861
In5 0.00435 0.00007 -0.00045
In6 0.03396 -0.00106 -0.00801
Hg1 0.00021 -0.00008 0.00017
Hg2 0.00034 0.00001 0.00012
Hg3 -0.00007 -0.00001 -0.00018
Hg4 0.00007 0.00016 -0.00002
Hg5 0.00006 0.00003 -0.00005
Hg6 -0.00023 0.00027 0.00000

O10 moved by -0.00158 0.00116 -0.01487; energy -177979.984393
O1 0.00169 0.00002 0.00000
O2 -0.00560 0.00040 0.01404
O3 -0.01993 -0.00053 -0.01510
O4 -0.00196 0.00028 -0.00690
O5 0.00530 0.00016 -0.01394
O6 -0.00125 0.00046 0.01279
O7 0.01714 0.00120 -0.01906
O8 0.00262 -0.00026 -0.00785
O9 -0.00717 -0.00004 -0.00918
O10 0.02679 -0.00897 0.16520
O11 0.00176 -0.00004 0.00269
O12 -0.00087 -0.00019 -0.00696
Na1 0.00238 -0.00003 -0.00308
Na2 -0.00024 0.00024 0.00423
Na3 -0.00516 0.00023 -0.00602
Na4 0.00074 -0.00028 0.00388
Na5 -0.00078 0.00099 -0.01253
Na6 0.00077 0.00008 0.00512
Ag1 0.00009 0.00017 0.00008
Ag2 0.00154 -0.00022 0.00429
Ag3 -0.00002 -0.00010 -0.00027
Ag4 -0.00054 0.00006 0.00140
Ag5 0.00025 -0.00012 0.00035
Ag6 -0.00024 0.00004 0.00058
In1 0.00483 -0.00008 0.00722
In2 0.00552 0.00001 -0.01030
In3 -0.00568 -0.00007 0.00528
In4 -0.03718 0.00563 -0.08265
In5 0.00087 0.00010 0.01240
In6 0.01456 0.00048 -0.04683
Hg1 -0.00045 -0.00012 -0.00022
Hg2 0.00028 -0.00005 0.00249
Hg3 0.00011 -0.00001 -0.00037
Hg4 0.00013 0.00017 -0.00014
Hg5 0.00003 0.00006 -0.00059
Hg6 -0.00038 0.00029 -0.00005

O10 moved by 0.00158 -0.00116 0.01487; energy -177979.984387
O1 -0.00146 0.00001 0.00055
O2 0.00545 -0.00051 -0.01473
O3 0.01953 0.00046 0.01474
O4 0.00176 0.00026 0.00646
O5 -0.00532 -0.00006 0.01429
O6 0.00157 -0.00050 -0.01338
O7 -0.01620 -0.00118 0.01726
O8 -0.00268 -0.00026 0.00714
O9 0.00703 0.00001 0.00982
O10 -0.02614 0.00833 -0.16437
O11 -0.00230 -0.00006 -0.00285
O12 0.00106 -0.00018 0.00658
Na1 -0.00253 -0.00005 0.00348
Na2 0.00076 0.00024 -0.00310
Na3 0.00514 -0.00007 0.00662
Na4 -0.00087 -0.00028 -0.00324
Na5 0.00126 -0.00110 0.01345
Na6 -0.00077 0.00004 -0.00475
Ag1 0.00003 0.00014 0.00056
Ag2 -0.00171 -0.00019 -0.00484
Ag3 0.00032 -0.00008 0.00030
Ag4 0.00028 0.00008 -0.00148
Ag5 0.00006 -0.00012 -0.00038
Ag6 0.00010 0.00002 -0.00059
In1 -0.00442 -0.00009 -0.00722
In2 -0.00540 0.00008 0.01087
In3 0.00558 -0.00008 -0.00651
In4 0.03500 -0.00494 0.08238
In5 -0.00156 0.00008 -0.01369
In6 -0.01373 -0.00043 0.04731
Hg1 0.00047 -0.00007 0.00036
Hg2 0.00045 0.00006 -0.00217
Hg3 -0.00040 -0.00001 0.00029
Hg4 -0.00012 0.00014 0.00013
Hg5 0.00000 0.00002 0.00058
Hg6 -0.00027 0.00026 0.00014

O11 moved by 0.00000 -0.01500 0.00000; energy -177979.984815
O1 0.00012 0.00006 0.00028
O2 -0.00021 -0.01364 -0.00012
O3 0.00010 -0.00444 -0.00005
O4 -0.00010 0.00029 -0.00024
O5 0.00001 0.00004 0.00013
O6 0.00002 0.00793 -0.00040
O7 0.00028 -0.00529 -0.00070
O8 -0.00002 -0.00026 -0.00038
O9 -0.00010 -0.00009 0.00029
O10 -0.00006 -0.00023 -0.00024
O11 -0.00250 0.10997 -0.00247
O12 0.00009 -0.00019 -0.00020
Na1 -0.00007 0.00001 0.00018
Na2 0.00026 0.00024 0.00058
Na3 0.00016 0.00004 0.00018
Na4 -0.00006 -0.00028 0.00033
Na5 -0.00006 -0.00009 0.00004
Na6 -0.00002 -0.00017 0.00016
Ag1 0.00008 0.00007 0.00033
Ag2 -0.00005 0.00045 -0.00029
Ag3 0.00013 -0.00007 0.00001
Ag4 -0.00011 -0.00165 -0.00008
Ag5 0.00020 -0.00084 -0.00003
Ag6 -0.00007 -0.00005 0.00000
In1 0.00022 -0.00008 0.00001
In2 0.00216 -0.08817 0.00279
In3 -0.00007 -0.00007 -0.00060
In4 -0.00005 0.00033 0.00057
In5 -0.00034 0.00009 -0.00060
In6 0.00018 -0.00346 0.00032
Hg1 0.00003 0.00015 0.00007
Hg2 0.00036 0.00008 0.00018
Hg3 -0.00018 -0.00004 -0.00007
Hg4 -0.00001 -0.00086 0.00001
Hg5 0.00000 0.00009 0.00001
Hg6 -0.00032 0.00015 0.00002

O11 moved by 0.00000 0.01500 0.00000; energy -177979.984817
O1 0.00012 -0.00003 0.00029
O2 -0.00022 0.01354 -0.00012
O3 0.00018 0.00441 -0.00007
O4 -0.00010 0.00025 -0.00022
O5 0.00001 0.00006 0.00014
O6 0.00000 -0.00796 -0.00044
O7 0.00028 0.00524 -0.00071
O8 -0.00002 -0.00025 -0.00037
O9 -0.00010 0.00005 0.00030
O10 -0.00008 0.00023 -0.00023
O11 -0.00273 -0.11010 -0.00329
O12 0.00009 -0.00017 -0.00020
Na1 -0.00008 -0.00009 0.00017
Na2 0.00027 0.00024 0.00056
Na3 0.00016 0.00012 0.00017
Na4 -0.00007 -0.00028 0.00031
Na5 -0.00006 0.00014 0.00002
Na6 -0.00001 0.00029 0.00020
Ag1 0.00004 0.00024 0.00031
Ag2 -0.00012 -0.00086 -0.00025
Ag3 0.00016 -0.00011 0.00002
Ag4 -0.00004 0.00180 0.00033
Ag5 0.00012 0.00060 0.00000
Ag6 -0.00006 0.00011 0.00000
In1 0.00021 -0.00008 0.00000
In2 0.00237 0.08827 0.00314
In3 -0.00006 -0.00008 -0.00062
In4 -0.00002 -0.00042 0.00056
In5 -0.00034 0.00009 -0.00061
In6 0.00013 0.00354 0.00033
Hg1 -0.00001 -0.00033 0.00006
Hg2 0.00038 -0.00007 0.00016
Hg3 -0.00011 0.00002 -0.00001
Hg4 0.00001 0.00117 -0.00002
Hg5 0.00003 -0.00002 -0.00002
Hg6 -0.00034 0.00041 0.00008

O11 moved by -0.01473 0.00282 -0.00003; energy -177979.984564
O1 0.00141 0.00000 -0.00003
O2 0.01386 0.00254 0.01567
O3 -0.02618 0.00078 0.00218
O4 0.00029 0.00027 0.00022
O5 -0.00107 0.00005 -0.00031
O6 -0.00973 -0.00146 -0.01787
O7 -0.02880 0.00098 -0.00148
O8 -0.00012 -0.00025 -0.00011
O9 -0.00042 0.00000 0.00238
O10 -0.01053 0.00004 0.00293
O11 0.14515 -0.01973 0.00840
O12 -0.00016 -0.00018 0.00033
Na1 -0.00388 -0.00005 -0.00064
Na2 0.00037 0.00024 0.00039
Na3 0.00185 0.00009 0.00203
Na4 -0.00016 -0.00028 0.00009
Na5 0.00187 0.00005 -0.00199
Na6 0.00434 0.00011 0.00307
Ag1 -0.00005 0.00017 0.00055
Ag2 -0.00170 -0.00028 -0.00490
Ag3 -0.00026 -0.00010 -0.00044
Ag4 -0.00094 0.00034 -0.00323
Ag5 -0.00069 0.00004 0.00106
Ag6 -0.00009 0.00003 0.00019
In1 -0.00075 -0.00008 -0.00135
In2 -0.05546 0.01564 -0.02966
In3 -0.00016 -0.00007 -0.00038
In4 0.02565 -0.00011 0.00120
In5 0.00073 0.00009 -0.00105
In6 -0.05473 0.00062 0.02466
Hg1 0.00021 -0.00007 -0.00044
Hg2 0.00029 0.00000 0.00009
Hg3 0.00006 0.00001 -0.00045
Hg4 -0.00007 0.00031 -0.00086
Hg5 -0.00012 -0.00001 -0.00018
Hg6 -0.00001 0.00028 -0.00008

O11 moved by 0.01473 -0.00282 0.00003; energy -177979.984548
O1 -0.00118 0.00002 0.00062
O2 -0.01360 -0.00258 -0.01633
O3 0.02638 -0.00086 -0.00223
O4 -0.00050 0.00027 -0.00068
O5 0.00110 0.00005 0.00060
O6 0.00997 0.00150 0.01747
O7 0.02898 -0.00097 0.00000
O8 0.00008 -0.00026 -0.00062
O9 0.00023 -0.00003 -0.00181
O10 0.01048 -0.00004 -0.00334
O11 -0.14159 0.02136 -0.01409
O12 0.00036 -0.00019 -0.00074
Na1 0.00378 -0.00003 0.00101
Na2 0.00015 0.00024 0.00074
Na3 -0.00153 0.00007 -0.00170
Na4 0.00003 -0.00028 0.00055
Na5 -0.00203 0.00001 0.00205
Na6 -0.00431 0.00001 -0.00265
Ag1 0.00017 0.00014 0.00008
Ag2 0.00150 -0.00011 0.00444
Ag3 0.00055 -0.00009 0.00047
Ag4 0.00076 -0.00023 0.00345
Ag5 0.00101 -0.00027 -0.00108
Ag6 -0.00005 0.00003 -0.00019
In1 0.00120 -0.00008 0.00138
In2 0.05599 -0.01724 0.03196
In3 0.00003 -0.00007 -0.00085
In4 -0.02568 0.00002 -0.00014
In5 -0.00143 0.00009 -0.00018
In6 0.04966 -0.00073 -0.02057
Hg1 -0.00019 -0.00011 0.00058
Hg2 0.00044 0.00001 0.00024
Hg3 -0.00035 -0.00003 0.00038
Hg4 0.00007 0.00000 0.00083
Hg5 0.00015 0.00009 0.00017
Hg6 -0.00064 0.00027 0.00018

O11 moved by -0.00158 0.00116 -0.01487; energy -177979.984236
O1 -0.00011 0.00001 -0.00873
O2 0.02001 0.00098 -0.02333
O3 -0.00462 0.00038 0.02188
O4 -0.00050 0.00028 -0.00830
O5 -0.00040 0.00005 -0.00694
O6 -0.02444 -0.00059 -0.01380
O7 0.00124 0.00040 0.01552
O8 0.00047 -0.00026 -0.00743
O9 0.00068 -0.00002 -0.00874
O10 0.00319 0.00001 0.00236
O11 0.02611 -0.00764 0.18943
O12 0.00005 -0.00018 -0.00733
Na1 0.00117 -0.00004 0.00922
Na2 -0.00002 0.00024 0.00433
Na3 0.00189 0.00008 0.00621
Na4 0.00040 -0.00028 0.00418
Na5 -0.00311 0.00004 0.00589
Na6 0.00108 0.00007 -0.00728
Ag1 0.00059 0.00015 0.00025
Ag2 0.00015 -0.00033 -0.00990
Ag3 -0.00040 -0.00011 0.00040
Ag4 -0.01106 -0.00025 -0.05223
Ag5 -0.00025 0.00004 -0.00246
Ag6 -0.00077 -0.00002 0.00068
In1 0.00066 -0.00008 0.00986
In2 -0.02891 0.00624 -0.07384
In3 0.00008 -0.00007 0.00871
In4 0.00637 -0.00008 -0.01320
In5 -0.00104 0.00009 0.00752
In6 0.01097 0.00031 -0.04451
Hg1 0.00007 -0.00009 0.00068
Hg2 0.00021 -0.00011 0.00302
Hg3 -0.00030 0.00005 -0.00086
Hg4 -0.00016 0.00038 -0.00080
Hg5 0.00014 0.00004 -0.00081
Hg6 0.00056 0.00033 0.00032

O11 moved by 0.00158 -0.00116 0.01487; energy -177979.984197
O1 0.00035 0.00002 0.00928
O2 -0.02045 -0.00114 0.02293
O3 0.00449 -0.00041 -0.02195
O4 0.00030 0.00026 0.00781
O5 0.00044 0.00005 0.00720
O6 0.02509 0.00060 0.01342
O7 -0.00052 -0.00044 -0.01696
O8 -0.00052 -0.00025 0.00667
O9 -0.00088 -0.00002 0.00929
O10 -0.00330 -0.00001 -0.00292
O11 -0.02693 0.00848 -0.18733
O12 0.00014 -0.00018 0.00690
Na1 -0.00130 -0.00004 -0.00885
Na2 0.00054 0.00024 -0.00317
Na3 -0.00158 0.00007 -0.00585
Na4 -0.00052 -0.00028 -0.00352
Na5 0.00298 0.00002 -0.00580
Na6 -0.00109 0.00005 0.00754
Ag1 -0.00046 0.00015 0.00038
Ag2 -0.00029 -0.00007 0.00924
Ag3 0.00069 -0.00008 -0.00037
Ag4 0.01002 0.00031 0.04756
Ag5 0.00056 -0.00028 0.00234
Ag6 0.00064 0.00008 -0.00068
In1 -0.00022 -0.00009 -0.00982
In2 0.03125 -0.00702 0.07606
In3 -0.00021 -0.00008 -0.00991
In4 -0.00649 -0.00001 0.01459
In5 0.00035 0.00009 -0.00871
In6 -0.01237 -0.00020 0.04578
Hg1 -0.00003 -0.00009 -0.00051
Hg2 0.00051 0.00012 -0.00267
Hg3 0.00000 -0.00007 0.00076
Hg4 0.00014 -0.00006 0.00069
Hg5 -0.00011 0.00004 0.00080
Hg6 -0.00120 0.00023 -0.00022

O12 moved by 0.00000 -0.01500 0.00000; energy -177979.984947
O1 0.00012 -0.00024 0.00029
O2 -0.00002 -0.00012 -0.00035
O3 -0.00002 -0.00002 -0.00004
O4 -0.00010 -0.00602 -0.00024
O5 0.00013 0.00656 0.00025
O6 0.00013 -0.00002 -0.00031
O7 0.00028 -0.00002 -0.00073
O8 -0.00025 -0.00713 -0.00036
O9 0.00009 -0.01214 0.00009
O10 -0.00007 0.00004 -0.00023
O11 -0.00026 -0.00006 -0.00013
O12 0.00122 0.09257 0.00134
Na1 -0.00007 -0.00016 0.00017
Na2 0.00030 -0.00163 0.00054
Na3 0.00015 0.00004 0.00016
Na4 0.00033 -0.01749 0.00082
Na5 -0.00005 0.00008 0.00002
Na6 0.00000 0.00006 0.00018
Ag1 0.00006 0.00019 0.00031
Ag2 -0.00008 -0.00021 -0.00029
Ag3 0.00015 -0.00012 0.00002
Ag4 -0.00012 0.00007 -0.00003
Ag5 0.00016 -0.00011 -0.00001
Ag6 -0.00007 0.00002 0.00000
In1 0.00010 -0.00605 0.00005
In2 0.00005 0.00005 0.00035
In3 -0.00006 0.00035 -0.00055
In4 -0.00003 -0.00004 0.00059
In5 -0.00187 -0.04914 -0.00259
In6 -0.00011 0.00004 0.00043
Hg1 0.00002 -0.00009 0.00006
Hg2 0.00037 0.00005 0.00016
Hg3 -0.00014 -0.00002 -0.00004
Hg4 0.00001 0.00015 -0.00001
Hg5 0.00001 0.00031 0.00000
Hg6 -0.00032 0.00026 0.00005

O12 moved by 0.00000 0.01500 0.00000; energy -177979.984944
O1 0.00011 0.00027 0.00029
O2 -0.00002 0.00002 -0.00036
O3 -0.00002 -0.00002 -0.00005
O4 -0.00007 0.00656 -0.00025
O5 0.00011 -0.00646 0.00021
O6 0.00012 -0.00001 -0.00032
O7 0.00029 -0.00003 -0.00074
O8 -0.00021 0.00662 -0.00035
O9 0.00009 0.01211 0.00006
O10 -0.00007 -0.00004 -0.00024
O11 -0.00026 -0.00004 -0.00013
O12 0.00096 -0.09292 0.00105
Na1 -0.00007 0.00008 0.00017
Na2 0.00031 0.00211 0.00054
Na3 0.00015 0.00012 0.00017
Na4 0.00039 0.01693 0.00091
Na5 -0.00006 -0.00003 0.00003
Na6 0.00000 0.00006 0.00018
Ag1 0.00006 0.00011 0.00032
Ag2 -0.00008 -0.00020 -0.00028
Ag3 0.00015 -0.00006 0.00001
Ag4 -0.00012 0.00007 -0.00003
Ag5 0.00016 -0.00013 -0.00002
Ag6 -0.00007 0.00004 0.00000
In1 0.00005 0.00588 0.00006
In2 0.00005 0.00005 0.00037
In3 -0.00004 -0.00050 -0.00057
In4 -0.00003 -0.00005 0.00061
In5 -0.00169 0.04932 -0.00233
In6 -0.00011 0.00004 0.00045
Hg1 0.00001 -0.00010 0.00007
Hg2 0.00037 -0.00004 0.00017
Hg3 -0.00014 0.00000 -0.00004
Hg4 0.00001 0.00016 -0.00001
Hg5 0.00001 -0.00023 -0.00002
Hg6 -0.00032 0.00030 0.00005

O12 moved by -0.01473 0.00282 -0.00003; energy -177979.984551
O1 -0.01178 0.00006 0.00294
O2 -0.00029 -0.00004 0.00104
O3 -0.00009 -0.00002 -0.00058
O4 -0.03353 0.00141 0.00114
O5 -0.00841 -0.00121 -0.01722
O6 -0.00090 -0.00002 -0.00146
O7 0.00058 -0.00002 -0.00097
O8 -0.03375 0.00105 -0.00246
O9 0.01345 0.00224 0.01349
O10 0.00129 -0.00001 -0.00135
O11 -0.00053 -0.00005 -0.00015
O12 0.14089 -0.01782 0.00910
Na1 0.00182 -0.00002 -0.00130
Na2 -0.00879 0.00058 0.00027
Na3 0.00199 0.00009 0.00263
Na4 -0.01377 0.00277 -0.00325
Na5 -0.00381 0.00002 -0.00024
Na6 0.00001 0.00006 0.00034
Ag1 0.00023 0.00013 0.00019
Ag2 -0.00004 -0.00020 -0.00009
Ag3 0.00018 -0.00007 0.00013
Ag4 -0.00016 0.00007 0.00006
Ag5 0.00017 -0.00013 -0.00012
Ag6 0.00013 0.00003 0.00028
In1 -0.02661 0.00110 0.00500
In2 0.00097 0.00005 0.00070
In3 0.02963 -0.00015 0.00266
In4 -0.00008 -0.00005 0.00181
In5 -0.04893 0.00980 -0.01430
In6 -0.00103 0.00004 -0.00008
Hg1 0.00010 -0.00010 0.00009
Hg2 0.00158 -0.00005 0.00112
Hg3 -0.00032 -0.00001 -0.00007
Hg4 -0.00003 0.00017 -0.00008
Hg5 0.00020 -0.00001 0.00042
Hg6 -0.00041 0.00028 0.00034

O12 moved by 0.01473 -0.00282 0.00003; energy -177979.984593
O1 0.01194 -0.00004 -0.00240
O2 0.00024 -0.00006 -0.00171
O3 0.00005 -0.00002 0.00050
O4 0.03375 -0.00094 -0.00155
O5 0.00846 0.00123 0.01729
O6 0.00114 -0.00002 0.00082
O7 -0.00001 -0.00002 -0.00049
O8 0.03342 -0.00150 0.00171
O9 -0.01393 -0.00233 -0.01294
O10 -0.00141 0.00001 0.00088
O11 -0.00001 -0.00005 -0.00010
O12 -0.14278 0.01673 -0.00682
Na1 -0.00192 -0.00006 0.00165
Na2 0.00844 -0.00012 0.00150
Na3 -0.00169 0.00007 -0.00230
Na4 0.01387 -0.00364 0.00433
Na5 0.00366 0.00004 0.00027
Na6 -0.00001 0.00006 0.00003
Ag1 -0.00011 0.00017 0.00044
Ag2 -0.00013 -0.00021 -0.00047
Ag3 0.00011 -0.00012 -0.00010
Ag4 -0.00008 0.00007 -0.00013
Ag5 0.00015 -0.00011 0.00009
Ag6 -0.00027 0.00003 -0.00029
In1 0.03044 -0.00116 -0.00726
In2 -0.00085 0.00005 0.00002
In3 -0.02980 0.00000 -0.00375
In4 0.00001 -0.00005 -0.00059
In5 0.04782 -0.00852 0.01184
In6 0.00079 0.00004 0.00096
Hg1 -0.00008 -0.00008 0.00004
Hg2 -0.00085 0.00006 -0.00083
Hg3 0.00003 -0.00001 0.00000
Hg4 0.00005 0.00014 0.00006
Hg5 -0.00018 0.00008 -0.00046
Hg6 -0.00024 0.00027 -0.00025

O12 moved by -0.00158 0.00116 -0.01487; energy -177979.984529
O1 0.00144 0.00003 0.00413
O2 0.00139 -0.00005 -0.00740
O3 -0.00134 -0.00003 -0.00590
O4 -0.00320 0.00075 0.01692
O5 -0.02037 -0.00046 -0.01052
O6 -0.00057 -0.00002 -0.00578
O7 0.00046 -0.00002 -0.00516
O8 -0.00347 0.00029 0.01685
O9 0.01817 0.00096 -0.01724
O10 -0.00078 -0.00001 -0.00703
O11 0.00026 -0.00005 -0.00730
O12 0.02345 -0.00740 0.14591
Na1 -0.00267 -0.00003 0.00446
Na2 -0.00134 0.00039 -0.00690
Na3 0.00187 0.00008 0.00480
Na4 -0.00441 0.00090 -0.01382
Na5 0.00083 0.00003 0.00701
Na6 0.00007 0.00006 0.00257
Ag1 0.00027 0.00016 -0.00057
Ag2 0.00075 -0.00020 0.00277
Ag3 -0.00025 -0.00009 -0.00138
Ag4 -0.00016 0.00006 0.00282
Ag5 0.00055 -0.00013 0.00005
Ag6 0.00021 0.00002 0.00032
In1 0.00860 0.00035 -0.04611
In2 -0.00007 0.00005 0.00738
In3 0.00744 -0.00011 -0.01375
In4 0.00143 -0.00004 0.00756
In5 -0.02624 0.00407 -0.07606
In6 -0.00148 0.00004 0.00739
Hg1 -0.00043 -0.00007 0.00006
Hg2 0.00034 0.00000 -0.00273
Hg3 0.00036 0.00000 0.00043
Hg4 -0.00027 0.00016 -0.00010
Hg5 -0.00040 0.00002 -0.00395
Hg6 -0.00044 0.00028 0.00030

O12 moved by 0.00158 -0.00116 0.01487; energy -177979.984551
O1 -0.00122 0.00000 -0.00346
O2 -0.00142 -0.00006 0.00672
O3 0.00130 -0.00001 0.00582
O4 0.00284 -0.00021 -0.01739
O5 0.02002 0.00052 0.01058
O6 0.00081 -0.00002 0.00515
O7 0.00011 -0.00002 0.00369
O8 0.00355 -0.00080 -0.01754
O9 -0.01804 -0.00094 0.01754
O10 0.00064 0.00000 0.00656
O11 -0.00079 -0.00005 0.00705
O12 -0.02264 0.00658 -0.14448
Na1 0.00254 -0.00005 -0.00413
Na2 0.00153 0.00010 0.00828
Na3 -0.00156 0.00007 -0.00448
Na4 0.00497 -0.00164 0.01524
Na5 -0.00096 0.00003 -0.00696
Na6 -0.00008 0.00006 -0.00221
Ag1 -0.00015 0.00015 0.00120
Ag2 -0.00091 -0.00020 -0.00333
Ag3 0.00055 -0.00010 0.00142
Ag4 -0.00008 0.00008 -0.00289
Ag5 -0.00024 -0.00010 -0.00009
Ag6 -0.00035 0.00004 -0.00033
In1 -0.00716 -0.00054 0.04566
In2 0.00018 0.00005 -0.00666
In3 -0.00753 -0.00004 0.01235
In4 -0.00149 -0.00005 -0.00634
In5 0.02363 -0.00325 0.07305
In6 0.00125 0.00004 -0.00651
Hg1 0.00046 -0.00011 0.00008
Hg2 0.00039 0.00000 0.00309
Hg3 -0.00065 -0.00002 -0.00051
Hg4 0.00028 0.00015 0.00008
Hg5 0.00044 0.00005 0.00393
Hg6 -0.00021 0.00028 -0.00020

Na1 moved by 0.00000 -0.01500 0.00000; energy -177979.985383
O1 0.00034 -0.01002 0.00067
O2 -0.00030 -0.01109 -0.00082
O3 -0.00002 -0.00013 -0.00005
O4 -0.00011 0.00032 -0.00023
O5 0.00002 -0.00007 0.00014
O6 0.00008 -0.00182 -0.00028
O7 0.00028 -0.00006 -0.00074
O8 -0.00002 -0.00029 -0.00037
O9 -0.00006 -0.00199 0.00026
O10 -0.00007 -0.00011 -0.00023
O11 -0.00026 0.00000 -0.00013
O12 0.00010 -0.00030 -0.00020
Na1 0.00001 0.03442 0.00023
Na2 0.00026 0.00024 0.00057
Na3 0.00019 -0.00213 0.00017
Na4 -0.00007 -0.00029 0.00032
Na5 -0.00011 -0.00192 0.00002
Na6 0.00000 0.00006 0.00018
Ag1 0.00006 0.00015 0.00032
Ag2 -0.00008 -0.00021 -0.00028
Ag3 0.00015 -0.00009 0.00002
Ag4 -0.00012 0.00007 -0.00003
Ag5 0.00016 -0.00012 -0.00002
Ag6 -0.00007 0.00003 0.00000
In1 0.00021 -0.00396 0.00010
In2 0.00006 -0.00341 0.00029
In3 -0.00009 0.00111 -0.00064
In4 -0.00003 -0.00013 0.00061
In5 -0.00035 0.00000 -0.00061
In6 -0.00009 0.00134 0.00048
Hg1 0.00001 -0.00009 0.00007
Hg2 0.00037 0.00000 0.00017
Hg3 -0.00014 -0.00001 -0.00004
Hg4 0.00001 0.00015 -0.00001
Hg5 0.00001 0.00004 0.00000
Hg6 -0.00032 0.00028 0.00005

Na1 moved by 0.00000 0.01500 0.00000; energy -177979.985382
O1 0.00038 0.01005 0.00074
O2 -0.00026 0.01098 -0.00075
O3 -0.00002 0.00010 -0.00005
O4 -0.00011 0.00022 -0.00023
O5 0.00002 0.00017 0.00014
O6 0.00007 0.00179 -0.00028
O7 0.00028 0.00001 -0.00074
O8 -0.00002 -0.00022 -0.00037
O9 -0.00007 0.00195 0.00026
O10 -0.00007 0.00011 -0.00023
O11 -0.00026 -0.00010 -0.00013
O12 0.00010 -0.00006 -0.00020
Na1 -0.00008 -0.03451 0.00012
Na2 0.00026 0.00025 0.00057
Na3 0.00021 0.00229 0.00018
Na4 -0.00007 -0.00027 0.00032
Na5 -0.00010 0.00198 0.00002
Na6 0.00000 0.00006 0.00018
Ag1 0.00006 0.00015 0.00032
Ag2 -0.00008 -0.00020 -0.00028
Ag3 0.00015 -0.00009 0.00002
Ag4 -0.00012 0.00007 -0.00003
Ag5 0.00016 -0.00012 -0.00002
Ag6 -0.00007 0.00003 0.00000
In1 0.00021 0.00379 0.00009
In2 0.00006 0.00351 0.00028
In3 -0.00009 -0.00126 -0.00065
In4 -0.00003 0.00003 0.00061
In5 -0.00035 0.00017 -0.00061
In6 -0.00009 -0.00126 0.00048
Hg1 0.00001 -0.00009 0.00007
Hg2 0.00037 0.00000 0.00017
Hg3 -0.00014 -0.00001 -0.00004
Hg4 0.00001 0.00016 -0.00001
Hg5 0.00001 0.00004 0.00000
Hg6 -0.00032 0.00028 0.00005

Na1 moved by -0.01473 0.00282 -0.00003; energy -177979.985224
O1 -0.01146 0.00179 0.00282
O2 -0.01221 0.00211 0.00139
O3 0.00202 0.00000 -0.00315
O4 -0.00441 0.00026 0.00116
O5 0.00664 0.00007 0.00202
O6 -0.00776 0.00033 -0.00346
O7 0.00208 -0.00002 0.00065
O8 0.00178 -0.00025 0.00104
O9 -0.00592 0.00035 -0.00434
O10 0.00646 0.00002 0.00153
O11 -0.00409 -0.00005 0.00152
O12 0.00196 -0.00016 -0.00298
Na1 0.05542 -0.00647 -0.00002
Na2 -0.00017 0.00024 0.00051
Na3 -0.01319 0.00047 -0.00030
Na4 0.00023 -0.00028 0.00081
Na5 -0.01274 0.00040 -0.00032
Na6 -0.00035 0.00006 0.00006
Ag1 0.00005 0.00015 0.00029
Ag2 0.00030 -0.00020 0.00030
Ag3 0.00015 -0.00009 -0.00005
Ag4 -0.00014 0.00007 -0.00034
Ag5 0.00018 -0.00012 0.00005
Ag6 -0.00004 0.00003 -0.00001
In1 0.01133 0.00066 0.01124
In2 0.01057 0.00070 0.01074
In3 -0.00519 -0.00029 -0.01214
In4 -0.00761 -0.00003 0.00194
In5 -0.00797 0.00010 0.00075
In6 -0.00579 -0.00021 -0.01174
Hg1 -0.00002 -0.00009 0.00005
Hg2 0.00038 0.00001 0.00000
Hg3 -0.00014 -0.00001 -0.00001
Hg4 0.00000 0.00015 -0.00003
Hg5 0.00000 0.00004 -0.00005
Hg6 -0.00035 0.00028 0.00006

Na1 moved by 0.01473 -0.00282 0.00003; energy -177979.985222
O1 0.01185 -0.00195 -0.00197
O2 0.01201 -0.00200 -0.00236
O3 -0.00206 -0.00003 0.00306
O4 0.00418 0.00028 -0.00161
O5 -0.00663 0.00002 -0.00181
O6 0.00874 -0.00035 0.00223
O7 -0.00153 -0.00003 -0.00211
O8 -0.00179 -0.00026 -0.00178
O9 0.00507 -0.00039 0.00538
O10 -0.00657 -0.00002 -0.00193
O11 0.00358 -0.00004 -0.00179
O12 -0.00178 -0.00020 0.00257
Na1 -0.05566 0.00637 0.00053
Na2 0.00069 0.00024 0.00063
Na3 0.01370 -0.00034 0.00064
Na4 -0.00036 -0.00028 -0.00016
Na5 0.01242 -0.00032 0.00037
Na6 0.00035 0.00006 0.00031
Ag1 0.00007 0.00015 0.00035
Ag2 -0.00046 -0.00021 -0.00085
Ag3 0.00014 -0.00009 0.00008
Ag4 -0.00011 0.00007 0.00027
Ag5 0.00014 -0.00012 -0.00009
Ag6 -0.00010 0.00003 0.00001
In1 -0.01077 -0.00081 -0.01125
In2 -0.01058 -0.00061 -0.00998
In3 0.00499 0.00016 0.01099
In4 0.00751 -0.00006 -0.00076
In5 0.00730 0.00007 -0.00192
In6 0.00562 0.00028 0.01253
Hg1 0.00005 -0.00009 0.00009
Hg2 0.00035 0.00000 0.00033
Hg3 -0.00014 -0.00001 -0.00008
Hg4 0.00002 0.00016 0.00001
Hg5 0.00003 0.00004 0.00004
Hg6 -0.00030 0.00028 0.00004

Na1 moved by -0.00158 0.00116 -0.01487; energy -177979.985051
O1 -0.00192 0.00068 -0.00780
O2 -0.00316 0.00083 -0.01022
O3 -0.00034 0.00000 0.00491
O4 -0.00084 0.00025 0.00855
O5 0.00258 0.00005 -0.00266
O6 -0.00017 0.00012 -0.00772
O7 0.00266 -0.00002 0.00281
O8 0.00172 -0.00025 0.00456
O9 -0.00234 0.00013 -0.00543
O10 0.00256 0.00001 -0.00354
O11 -0.00152 -0.00004 0.00918
O12 -0.00119 -0.00017 0.00396
Na1 0.00549 -0.00264 0.07816
Na2 0.00049 0.00024 -0.00216
Na3 -0.00187 0.00025 0.00899
Na4 -0.00023 -0.00028 -0.00276
Na5 -0.00166 0.00018 0.00862
Na6 -0.00018 0.00006 -0.00193
Ag1 -0.00003 0.00015 0.00051
Ag2 -0.00065 -0.00020 -0.00314
Ag3 0.00032 -0.00008 0.00014
Ag4 -0.00020 0.00007 -0.00368
Ag5 0.00009 -0.00013 0.00000
Ag6 0.00012 0.00002 -0.00052
In1 0.01163 0.00021 -0.02094
In2 0.01072 0.00033 -0.02091
In3 -0.01219 -0.00016 -0.01679
In4 0.00120 -0.00004 -0.00131
In5 0.00152 0.00010 -0.00265
In6 -0.01254 -0.00007 -0.01508
Hg1 0.00036 -0.00007 0.00017
Hg2 0.00029 0.00006 -0.00208
Hg3 -0.00031 -0.00002 0.00022
Hg4 -0.00008 0.00013 0.00004
Hg5 -0.00002 0.00002 0.00047
Hg6 -0.00033 0.00026 0.00000

Na1 moved by 0.00158 -0.00116 0.01487; energy -177979.985061
O1 0.00263 -0.00079 0.00919
O2 0.00263 -0.00079 0.00872
O3 0.00028 -0.00004 -0.00502
O4 0.00062 0.00029 -0.00903
O5 -0.00256 0.00004 0.00295
O6 0.00075 -0.00015 0.00678
O7 -0.00209 -0.00003 -0.00430
O8 -0.00177 -0.00026 -0.00528
O9 0.00189 -0.00017 0.00626
O10 -0.00268 -0.00001 0.00306
O11 0.00100 -0.00005 -0.00942
O12 0.00140 -0.00019 -0.00435
Na1 -0.00564 0.00255 -0.07774
Na2 0.00003 0.00024 0.00330
Na3 0.00209 -0.00009 -0.00867
Na4 0.00009 -0.00028 0.00341
Na5 0.00160 -0.00012 -0.00855
Na6 0.00017 0.00006 0.00229
Ag1 0.00015 0.00016 0.00012
Ag2 0.00049 -0.00021 0.00258
Ag3 -0.00002 -0.00010 -0.00011
Ag4 -0.00005 0.00007 0.00360
Ag5 0.00022 -0.00010 -0.00003
Ag6 -0.00026 0.00003 0.00052
In1 -0.01140 -0.00040 0.02121
In2 -0.01042 -0.00021 0.02138
In3 0.01226 0.00002 0.01574
In4 -0.00128 -0.00005 0.00254
In5 -0.00220 0.00008 0.00143
In6 0.01210 0.00014 0.01578
Hg1 -0.00033 -0.00011 -0.00004
Hg2 0.00044 -0.00005 0.00241
Hg3 0.00002 0.00000 -0.00029
Hg4 0.00010 0.00018 -0.00006
Hg5 0.00004 0.00005 -0.00048
Hg6 -0.00032 0.00030 0.00010

Na2 moved by 0.00000 -0.01500 0.00000; energy -177979.985367
O1 0.00010 0.00011 0.00028
O2 -0.00002 -0.00005 -0.00035
O3 -0.00002 -0.00002 -0.00005
O4 -0.00012 0.00013 -0.00021
O5 0.00003 -0.00008 0.00013
O6 0.00012 -0.00002 -0.00033
O7 0.00029 -0.00002 -0.00074
O8 -0.00061 -0.03131 -0.00145
O9 -0.00010 -0.00013 0.00029
O10 -0.00007 0.00000 -0.00024
O11 -0.00026 -0.00005 -0.00013
O12 0.00005 -0.00205 -0.00016
Na1 -0.00006 -0.00004 0.00018
Na2 0.00084 0.03636 0.00182
Na3 0.00015 0.00008 0.00017
Na4 -0.00005 -0.00162 0.00032
Na5 -0.00007 0.00002 0.00003
Na6 0.00000 0.00006 0.00018
Ag1 0.00006 0.00016 0.00032
Ag2 -0.00008 -0.00020 -0.00028
Ag3 0.00015 -0.00008 0.00002
Ag4 -0.00012 0.00007 -0.00003
Ag5 0.00015 -0.00011 -0.00002
Ag6 -0.00007 0.00000 0.00001
In1 0.00023 -0.00015 0.00001
In2 0.00005 0.00005 0.00035
In3 0.00000 0.00246 -0.00053
In4 -0.00004 -0.00005 0.00060
In5 -0.00036 -0.00428 -0.00068
In6 -0.00012 0.00004 0.00043
Hg1 0.00002 -0.00010 0.00006
Hg2 0.00026 -0.00116 0.00020
Hg3 -0.00014 -0.00003 -0.00004
Hg4 0.00001 0.00015 -0.00002
Hg5 0.00003 0.00044 0.00001
Hg6 -0.00025 0.00142 -0.00018

Na2 moved by 0.00000 0.01500 0.00000; energy -177979.985374
O1 0.00011 -0.00008 0.00029
O2 -0.00002 -0.00005 -0.00035
O3 -0.00002 -0.00002 -0.00005
O4 -0.00011 0.00041 -0.00022
O5 0.00003 0.00017 0.00014
O6 0.00012 -0.00002 -0.00032
O7 0.00029 -0.00002 -0.00074
O8 -0.00049 0.03080 -0.00119
O9 -0.00010 0.00009 0.00029
O10 -0.00007 0.00000 -0.00024
O11 -0.00026 -0.00005 -0.00013
O12 0.00004 0.00169 -0.00016
Na1 -0.00006 -0.00004 0.00018
Na2 0.00074 -0.03586 0.00131
Na3 0.00016 0.00008 0.00017
Na4 -0.00002 0.00106 0.00032
Na5 -0.00007 0.00004 0.00003
Na6 0.00000 0.00006 0.00019
Ag1 0.00006 0.00015 0.00032
Ag2 -0.00008 -0.00021 -0.00028
Ag3 0.00015 -0.00011 0.00001
Ag4 -0.00012 0.00007 -0.00003
Ag5 0.00016 -0.00012 -0.00002
Ag6 -0.00007 0.00006 -0.00001
In1 0.00023 -0.00001 0.00000
In2 0.00005 0.00005 0.00037
In3 -0.00003 -0.00261 -0.00058
In4 -0.00003 -0.00005 0.00062
In5 -0.00034 0.00446 -0.00071
In6 -0.00012 0.00004 0.00045
Hg1 0.00001 -0.00008 0.00007
Hg2 0.00042 0.00116 0.00014
Hg3 -0.00015 0.00001 -0.00004
Hg4 0.00001 0.00016 0.00000
Hg5 -0.00003 -0.00037 -0.00005
Hg6 -0.00037 -0.00087 0.00022

Na2 moved by -0.01473 0.00282 -0.00003; energy -177979.985363
O1 0.00142 0.00000 0.00091
O2 0.00009 -0.00005 -0.00090
O3 -0.00009 -0.00002 -0.00054
O4 0.00459 0.00030 0.00075
O5 -0.00324 0.00007 0.00068
O6 0.00017 -0.00002 -0.00060
O7 0.00022 -0.00002 -0.00109
O8 -0.01365 0.00571 -0.01111
O9 0.00182 0.00000 -0.00222
O10 -0.00024 0.00000 -0.00072
O11 -0.00015 -0.00005 -0.00042
O12 -0.00806 0.00017 -0.00103
Na1 -0.00049 -0.00004 0.00044
Na2 0.03819 -0.00668 0.00794
Na3 0.00032 0.00008 0.00028
Na4 -0.00969 -0.00004 -0.00123
Na5 0.00020 0.00003 0.00074
Na6 0.00004 0.00006 0.00031
Ag1 -0.00002 0.00016 0.00036
Ag2 -0.00005 -0.00022 -0.00009
Ag3 0.00022 -0.00010 0.00114
Ag4 -0.00015 0.00009 0.00028
Ag5 -0.00007 -0.00009 -0.00003
Ag6 -0.00072 0.00005 0.00015
In1 -0.00619 -0.00007 0.00128
In2 -0.00016 0.00005 0.00078
In3 -0.00656 -0.00056 -0.01510
In4 0.00012 -0.00005 0.00107
In5 0.00778 0.00091 0.01180
In6 -0.00006 0.00004 0.00101
Hg1 -0.00010 -0.00010 -0.00021
Hg2 -0.00423 0.00010 0.00336
Hg3 -0.00052 -0.00002 -0.00058
Hg4 0.00039 0.00016 -0.00001
Hg5 -0.00137 -0.00001 -0.00092
Hg6 0.00025 0.00017 0.00346

Na2 moved by 0.01473 -0.00282 0.00003; energy -177979.985334
O1 -0.00121 0.00003 -0.00034
O2 -0.00013 -0.00005 0.00019
O3 0.00004 -0.00002 0.00043
O4 -0.00478 0.00024 -0.00116
O5 0.00330 0.00003 -0.00043
O6 0.00007 -0.00002 -0.00006
O7 0.00036 -0.00002 -0.00039
O8 0.01361 -0.00582 0.00998
O9 -0.00201 -0.00004 0.00280
O10 0.00011 0.00000 0.00023
O11 -0.00038 -0.00004 0.00015
O12 0.00917 -0.00051 0.00000
Na1 0.00036 -0.00004 -0.00009
Na2 -0.03863 0.00678 -0.00582
Na3 0.00000 0.00008 0.00007
Na4 0.00972 -0.00053 0.00184
Na5 -0.00033 0.00003 -0.00068
Na6 -0.00004 0.00006 0.00006
Ag1 0.00015 0.00015 0.00026
Ag2 -0.00011 -0.00019 -0.00046
Ag3 0.00007 -0.00008 -0.00111
Ag4 -0.00009 0.00005 -0.00034
Ag5 0.00039 -0.00014 -0.00001
Ag6 0.00058 0.00001 -0.00014
In1 0.00660 -0.00009 -0.00128
In2 0.00027 0.00005 -0.00005
In3 0.00652 0.00039 0.01374
In4 -0.00019 -0.00005 0.00016
In5 -0.00862 -0.00075 -0.01298
In6 -0.00018 0.00004 -0.00012
Hg1 0.00012 -0.00008 0.00034
Hg2 0.00482 -0.00007 -0.00297
Hg3 0.00023 0.00000 0.00051
Hg4 -0.00038 0.00015 -0.00002
Hg5 0.00145 0.00009 0.00099
Hg6 -0.00086 0.00039 -0.00333

Na2 moved by -0.00158 0.00116 -0.01487; energy -177979.985039
O1 0.00297 0.00001 0.00286
O2 -0.00030 -0.00005 0.00299
O3 0.00066 -0.00001 0.00334
O4 0.00118 0.00030 -0.00587
O5 -0.00064 0.00006 0.00569
O6 0.00039 -0.00002 0.00322
O7 0.00017 -0.00002 0.00165
O8 -0.00951 0.00216 -0.02739
O9 -0.00229 -0.00001 0.00274
O10 -0.00008 0.00000 0.00338
O11 -0.00043 -0.00004 0.00361
O12 -0.00131 -0.00004 -0.00788
Na1 -0.00017 -0.00004 -0.00252
Na2 0.01159 -0.00244 0.07700
Na3 -0.00026 0.00008 -0.00319
Na4 0.00012 -0.00018 0.00643
Na5 0.00047 0.00003 -0.00293
Na6 -0.00003 0.00006 -0.00110
Ag1 0.00006 0.00013 -0.00044
Ag2 -0.00054 -0.00020 -0.00186
Ag3 0.00016 -0.00008 0.00032
Ag4 -0.00015 0.00006 -0.00161
Ag5 0.00012 -0.00012 -0.00024
Ag6 -0.00022 0.00003 0.00032
In1 0.00276 -0.00008 -0.00009
In2 -0.00017 0.00005 -0.00368
In3 -0.01840 -0.00028 -0.01785
In4 -0.00055 -0.00005 -0.00324
In5 0.01230 0.00044 -0.02046
In6 0.00066 0.00004 -0.00300
Hg1 0.00006 -0.00010 0.00001
Hg2 0.00167 0.00012 0.00407
Hg3 -0.00050 -0.00001 -0.00017
Hg4 -0.00005 0.00013 0.00012
Hg5 -0.00349 0.00010 -0.00337
Hg6 0.00374 -0.00004 -0.01086

Na2 moved by 0.00158 -0.00116 0.01487; energy -177979.985094
O1 -0.00273 0.00002 -0.00229
O2 0.00026 -0.00005 -0.00367
O3 -0.00070 -0.00002 -0.00343
O4 -0.00137 0.00024 0.00541
O5 0.00069 0.00004 -0.00539
O6 -0.00015 -0.00002 -0.00385
O7 0.00040 -0.00003 -0.00311
O8 0.00865 -0.00237 0.02553
O9 0.00207 -0.00003 -0.00218
O10 -0.00006 0.00000 -0.00384
O11 -0.00010 -0.00006 -0.00385
O12 0.00177 -0.00032 0.00726
Na1 0.00004 -0.00004 0.00286
Na2 -0.01039 0.00260 -0.07475
Na3 0.00057 0.00008 0.00351
Na4 -0.00030 -0.00038 -0.00579
Na5 -0.00059 0.00003 0.00297
Na6 0.00003 0.00006 0.00147
Ag1 0.00006 0.00018 0.00108
Ag2 0.00037 -0.00021 0.00129
Ag3 0.00014 -0.00011 -0.00028
Ag4 -0.00010 0.00008 0.00153
Ag5 0.00020 -0.00011 0.00020
Ag6 0.00009 0.00003 -0.00032
In1 -0.00234 -0.00009 0.00014
In2 0.00028 0.00005 0.00438
In3 0.01794 0.00011 0.01640
In4 0.00048 -0.00004 0.00444
In5 -0.01274 -0.00023 0.01903
In6 -0.00088 0.00004 0.00387
Hg1 -0.00003 -0.00008 0.00013
Hg2 -0.00092 -0.00012 -0.00379
Hg3 0.00020 -0.00001 0.00011
Hg4 0.00007 0.00018 -0.00015
Hg5 0.00370 -0.00003 0.00355
Hg6 -0.00460 0.00062 0.01149

Na3 moved by 0.00000 -0.01500 0.00000; energy -177979.985387
O1 0.00018 -0.00168 0.00024
O2 -0.00003 -0.00016 -0.00035
O3 -0.00002 0.00006 -0.00005
O4 -0.00010 0.00014 -0.00023
O5 0.00027 -0.01139 0.00055
O6 -0.00012 -0.00918 -0.00075
O7 0.00028 -0.00015 -0.00073
O8 -0.00003 -0.00022 -0.00037
O9 -0.00010 -0.00012 0.00029
O10 -0.00010 -0.00197 -0.00020
O11 -0.00027 -0.00009 -0.00013
O12 0.00010 -0.00022 -0.00020
Na1 -0.00012 -0.00225 0.00017
Na2 0.00026 0.00025 0.00057
Na3 0.00014 0.03377 0.00020
Na4 -0.00007 -0.00028 0.00032
Na5 -0.00004 -0.00187 0.00003
Na6 0.00000 0.00005 0.00018
Ag1 0.00006 0.00015 0.00032
Ag2 -0.00008 -0.00020 -0.00028
Ag3 0.00015 -0.00009 0.00002
Ag4 -0.00012 0.00007 -0.00003
Ag5 0.00016 -0.00012 -0.00002
Ag6 -0.00007 0.00003 0.00000
In1 0.00021 -0.00015 0.00001
In2 0.00008 0.00119 0.00040
In3 -0.00007 -0.00339 -0.00053
In4 -0.00002 -0.00399 0.00054
In5 -0.00037 0.00150 -0.00064
In6 -0.00011 -0.00004 0.00044
Hg1 0.00001 -0.00009 0.00007
Hg2 0.00037 0.00001 0.00017
Hg3 -0.00014 -0.00001 -0.00004
Hg4 0.00001 0.00015 -0.00001
Hg5 0.00001 0.00004 0.00000
Hg6 -0.00032 0.00028 0.00005

Na3 moved by 0.00000 0.01500 0.00000; energy -177979.985390
O1 0.00017 0.00171 0.00025
O2 -0.00002 0.00006 -0.00034
O3 -0.00002 -0.00009 -0.00005
O4 -0.00010 0.00041 -0.00023
O5 0.00031 0.01149 0.00062
O6 -0.00008 0.00915 -0.00067
O7 0.00028 0.00010 -0.00073
O8 -0.00003 -0.00029 -0.00037
O9 -0.00009 0.00009 0.00029
O10 -0.00011 0.00196 -0.00020
O11 -0.00027 -0.00001 -0.00013
O12 0.00010 -0.00014 -0.00020
Na1 -0.00010 0.00217 0.00017
Na2 0.00026 0.00024 0.00057
Na3 0.00005 -0.03362 0.00008
Na4 -0.00007 -0.00028 0.00032
Na5 -0.00002 0.00192 0.00003
Na6 0.00000 0.00007 0.00018
Ag1 0.00006 0.00015 0.00032
Ag2 -0.00008 -0.00020 -0.00028
Ag3 0.00015 -0.00009 0.00002
Ag4 -0.00012 0.00007 -0.00003
Ag5 0.00016 -0.00012 -0.00002
Ag6 -0.00007 0.00003 0.00000
In1 0.00021 -0.00001 0.00001
In2 0.00007 -0.00109 0.00039
In3 -0.00007 0.00325 -0.00054
In4 -0.00002 0.00390 0.00052
In5 -0.00038 -0.00132 -0.00065
In6 -0.00011 0.00012 0.00044
Hg1 0.00001 -0.00009 0.00007
Hg2 0.00037 0.00000 0.00017
Hg3 -0.00014 -0.00001 -0.00004
Hg4 0.00001 0.00015 -0.00001
Hg5 0.00001 0.00004 0.00000
Hg6 -0.00032 0.00028 0.00005

Na3 moved by -0.01473 0.00282 -0.00003; energy -177979.985201
O1 -0.01018 0.00032 -0.00114
O2 0.00640 -0.00003 0.00174
O3 -0.00381 -0.00003 0.00115
O4 0.00232 0.00030 -0.00310
O5 -0.01216 0.00208 0.00200
O6 -0.01143 0.00178 0.00227
O7 0.00231 0.00000 -0.00364
O8 -0.00403 -0.00026 0.00120
O9 0.00641 0.00000 0.00202
O10 -0.00603 0.00037 -0.00492
O11 0.00141 -0.00004 0.00143
O12 0.00195 -0.00017 0.00130
Na1 -0.01361 0.00038 -0.00034
Na2 0.00042 0.00024 0.00014
Na3 0.05821 -0.00618 -0.00172
Na4 -0.00045 -0.00028 0.00022
Na5 -0.01242 0.00036 -0.00016
Na6 0.00022 0.00006 0.00073
Ag1 0.00006 0.00015 0.00035
Ag2 -0.00014 -0.00020 -0.00049
Ag3 0.00016 -0.00009 0.00002
Ag4 -0.00021 0.00007 -0.00033
Ag5 0.00013 -0.00012 0.00000
Ag6 -0.00006 0.00003 0.00000
In1 -0.00741 -0.00007 0.00131
In2 -0.00521 -0.00017 -0.01105
In3 0.01058 0.00056 0.00999
In4 0.01074 0.00069 0.01237
In5 -0.00673 -0.00017 -0.01340
In6 -0.00753 0.00005 0.00163
Hg1 0.00006 -0.00009 0.00006
Hg2 0.00049 0.00000 0.00034
Hg3 -0.00014 -0.00001 -0.00007
Hg4 0.00001 0.00016 -0.00003
Hg5 0.00000 0.00004 0.00003
Hg6 -0.00032 0.00028 0.00006

Na3 moved by 0.01473 -0.00282 0.00003; energy -177979.985210
O1 0.00960 -0.00032 0.00239
O2 -0.00642 -0.00007 -0.00235
O3 0.00379 0.00000 -0.00124
O4 -0.00253 0.00025 0.00264
O5 0.01235 -0.00219 -0.00144
O6 0.01153 -0.00163 -0.00315
O7 -0.00173 -0.00005 0.00219
O8 0.00396 -0.00025 -0.00193
O9 -0.00663 -0.00004 -0.00152
O10 0.00658 -0.00036 0.00396
O11 -0.00196 -0.00006 -0.00167
O12 -0.00174 -0.00019 -0.00172
Na1 0.01328 -0.00043 0.00069
Na2 0.00010 0.00024 0.00101
Na3 -0.05775 0.00638 0.00181
Na4 0.00032 -0.00028 0.00043
Na5 0.01247 -0.00033 0.00020
Na6 -0.00022 0.00006 -0.00037
Ag1 0.00006 0.00015 0.00028
Ag2 -0.00002 -0.00021 -0.00008
Ag3 0.00014 -0.00009 0.00002
Ag4 -0.00004 0.00007 0.00025
Ag5 0.00018 -0.00012 -0.00003
Ag6 -0.00008 0.00003 0.00000
In1 0.00789 -0.00010 -0.00121
In2 0.00538 0.00026 0.01166
In3 -0.01060 -0.00069 -0.01121
In4 -0.01094 -0.00080 -0.01116
In5 0.00597 0.00037 0.01233
In6 0.00728 0.00003 -0.00082
Hg1 -0.00002 -0.00009 0.00007
Hg2 0.00024 0.00001 -0.00001
Hg3 -0.00015 -0.00001 -0.00001
Hg4 0.00000 0.00016 0.00000
Hg5 0.00002 0.00004 -0.00004
Hg6 -0.00032 0.00028 0.00005

Na3 moved by -0.00158 0.00116 -0.01487; energy -177979.985039
O1 -0.00009 0.00014 -0.00783
O2 0.00221 -0.00004 -0.00310
O3 0.00010 -0.00001 0.00852
O4 -0.00114 0.00027 0.00520
O5 -0.00232 0.00083 -0.00960
O6 -0.00143 0.00071 -0.00843
O7 -0.00131 -0.00001 0.00254
O8 -0.00172 -0.00025 0.00745
O9 0.00288 -0.00001 -0.00269
O10 -0.00188 0.00015 -0.00703
O11 0.00179 -0.00004 0.00586
O12 0.00277 -0.00018 0.00434
Na1 -0.00196 0.00013 0.00901
Na2 0.00040 0.00024 -0.00284
Na3 0.00447 -0.00245 0.07942
Na4 -0.00070 -0.00028 -0.00246
Na5 -0.00158 0.00017 0.00863
Na6 0.00025 0.00006 -0.00215
Ag1 0.00000 0.00014 0.00055
Ag2 -0.00123 -0.00021 -0.00390
Ag3 0.00031 -0.00008 0.00018
Ag4 -0.00011 0.00007 -0.00283
Ag5 0.00007 -0.00013 -0.00014
Ag6 0.00011 0.00002 -0.00050
In1 0.00153 -0.00008 -0.00266
In2 -0.01286 -0.00004 -0.01583
In3 0.01151 0.00018 -0.02084
In4 0.01170 0.00028 -0.02026
In5 -0.01444 -0.00002 -0.01629
In6 0.00246 0.00005 -0.00151
Hg1 0.00042 -0.00008 0.00025
Hg2 0.00049 0.00005 -0.00189
Hg3 -0.00032 -0.00002 0.00020
Hg4 -0.00009 0.00014 0.00005
Hg5 -0.00002 0.00002 0.00047
Hg6 -0.00029 0.00026 0.00007

Na3 moved by 0.00158 -0.00116 0.01487; energy -177979.985054
O1 -0.00005 -0.00011 0.00873
O2 -0.00225 -0.00006 0.00240
O3 -0.00013 -0.00003 -0.00859
O4 0.00095 0.00027 -0.00564
O5 0.00285 -0.00087 0.01069
O6 0.00123 -0.00062 0.00700
O7 0.00187 -0.00004 -0.00403
O8 0.00166 -0.00026 -0.00820
O9 -0.00309 -0.00003 0.00328
O10 0.00201 -0.00015 0.00630
O11 -0.00232 -0.00006 -0.00613
O12 -0.00258 -0.00018 -0.00473
Na1 0.00191 -0.00021 -0.00865
Na2 0.00013 0.00024 0.00399
Na3 -0.00418 0.00262 -0.07918
Na4 0.00057 -0.00028 0.00310
Na5 0.00137 -0.00012 -0.00858
Na6 -0.00025 0.00006 0.00252
Ag1 0.00012 0.00016 0.00008
Ag2 0.00106 -0.00020 0.00333
Ag3 -0.00001 -0.00010 -0.00015
Ag4 -0.00014 0.00007 0.00276
Ag5 0.00024 -0.00011 0.00011
Ag6 -0.00025 0.00004 0.00050
In1 -0.00108 -0.00009 0.00267
In2 0.01277 0.00013 0.01638
In3 -0.01185 -0.00035 0.01985
In4 -0.01155 -0.00035 0.02122
In5 0.01398 0.00021 0.01526
In6 -0.00271 0.00003 0.00241
Hg1 -0.00039 -0.00011 -0.00012
Hg2 0.00024 -0.00004 0.00221
Hg3 0.00003 0.00000 -0.00027
Hg4 0.00011 0.00017 -0.00007
Hg5 0.00005 0.00005 -0.00048
Hg6 -0.00035 0.00030 0.00003

Na4 moved by 0.00000 -0.01500 0.00000; energy -177979.985428
O1 0.00012 -0.00009 0.00030
O2 -0.00002 -0.00005 -0.00035
O3 -0.00002 -0.00002 -0.00005
O4 -0.00021 0.00026 -0.00013
O5 0.00001 0.00006 0.00013
O6 0.00012 -0.00002 -0.00033
O7 0.00029 -0.00002 -0.00074
O8 -0.00003 -0.00042 -0.00036
O9 -0.00009 -0.00001 0.00028
O10 -0.00007 0.00000 -0.00024
O11 -0.00026 -0.00005 -0.00014
O12 -0.00035 -0.01740 -0.00082
Na1 -0.00007 -0.00005 0.00018
Na2 0.00024 -0.00110 0.00056
Na3 0.00016 0.00008 0.00017
Na4 0.00015 0.02875 0.00095
Na5 -0.00007 0.00003 0.00003
Na6 0.00000 0.00006 0.00018
Ag1 0.00006 0.00012 0.00032
Ag2 -0.00008 -0.00020 -0.00028
Ag3 0.00015 -0.00010 0.00001
Ag4 -0.00012 0.00007 -0.00003
Ag5 0.00016 -0.00015 -0.00002
Ag6 -0.00007 0.00006 -0.00001
In1 0.00023 -0.00549 -0.00010
In2 0.00005 0.00005 0.00037
In3 -0.00005 -0.00011 -0.00062
In4 -0.00003 -0.00005 0.00062
In5 -0.00031 0.00167 -0.00056
In6 -0.00012 0.00004 0.00045
Hg1 0.00001 -0.00007 0.00007
Hg2 0.00062 -0.00288 0.00027
Hg3 -0.00014 -0.00001 -0.00003
Hg4 0.00001 0.00017 -0.00001
Hg5 0.00008 -0.00346 -0.00014
Hg6 -0.00032 0.00031 0.00005

Na4 moved by 0.00000 0.01500 0.00000; energy -177979.985419
O1 0.00012 0.00012 0.00030
O2 -0.00002 -0.00005 -0.00035
O3 -0.00002 -0.00002 -0.00004
O4 -0.00022 0.00028 -0.00012
O5 0.00001 0.00003 0.00014
O6 0.00012 -0.00002 -0.00032
O7 0.00029 -0.00002 -0.00073
O8 -0.00003 -0.00010 -0.00037
O9 -0.00009 -0.00003 0.00029
O10 -0.00007 0.00000 -0.00024
O11 -0.00026 -0.00005 -0.00012
O12 -0.00029 0.01703 -0.00071
Na1 -0.00007 -0.00003 0.00017
Na2 0.00025 0.00158 0.00057
Na3 0.00016 0.00008 0.00017
Na4 0.00067 -0.02931 0.00057
Na5 -0.00007 0.00003 0.00003
Na6 0.00000 0.00006 0.00018
Ag1 0.00006 0.00019 0.00032
Ag2 -0.00008 -0.00021 -0.00028
Ag3 0.00015 -0.00009 0.00002
Ag4 -0.00012 0.00007 -0.00003
Ag5 0.00016 -0.00009 -0.00002
Ag6 -0.00007 0.00000 0.00000
In1 0.00023 0.00532 -0.00011
In2 0.00005 0.00005 0.00035
In3 -0.00005 -0.00004 -0.00060
In4 -0.00004 -0.00005 0.00060
In5 -0.00032 -0.00149 -0.00056
In6 -0.00011 0.00004 0.00043
Hg1 0.00002 -0.00011 0.00007
Hg2 0.00025 0.00289 0.00011
Hg3 -0.00014 -0.00001 -0.00004
Hg4 0.00001 0.00014 -0.00001
Hg5 -0.00012 0.00353 0.00030
Hg6 -0.00033 0.00025 0.00005

Na4 moved by -0.01473 0.00282 -0.00003; energy -177979.985265
O1 0.00184 0.00003 -0.00107
O2 -0.00016 -0.00005 0.00025
O3 0.00014 -0.00002 0.00068
O4 -0.02090 0.00029 0.01465
O5 0.00175 0.00004 0.00172
O6 0.00017 -0.00002 0.00017
O7 0.00031 -0.00002 -0.00027
O8 0.00528 -0.00023 0.00063
O9 -0.00368 -0.00002 0.00207
O10 0.00002 0.00000 0.00055
O11 -0.00036 -0.00004 0.00034
O12 -0.01385 0.00318 -0.00361
Na1 0.00023 -0.00004 -0.00001
Na2 -0.00954 0.00049 0.00180
Na3 -0.00023 0.00008 -0.00042
Na4 0.05108 -0.00615 -0.00828
Na5 0.00001 0.00003 -0.00079
Na6 -0.00003 0.00006 -0.00003
Ag1 0.00005 0.00016 0.00017
Ag2 -0.00017 -0.00020 -0.00048
Ag3 -0.00002 -0.00010 -0.00095
Ag4 -0.00009 0.00005 -0.00045
Ag5 0.00036 -0.00013 0.00006
Ag6 0.00004 0.00002 -0.00085
In1 0.00983 0.00093 0.01012
In2 0.00021 0.00005 -0.00025
In3 -0.00562 -0.00007 -0.00006
In4 -0.00026 -0.00005 -0.00013
In5 -0.00704 -0.00022 -0.01307
In6 -0.00004 0.00004 -0.00024
Hg1 -0.00011 -0.00005 0.00017
Hg2 -0.00800 0.00079 -0.00522
Hg3 0.00018 0.00000 0.00046
Hg4 -0.00020 0.00013 0.00007
Hg5 -0.00065 0.00078 0.00199
Hg6 -0.00056 0.00024 0.00028

Na4 moved by 0.01473 -0.00282 0.00003; energy -177979.985240
O1 -0.00159 0.00000 0.00163
O2 0.00012 -0.00005 -0.00096
O3 -0.00019 -0.00002 -0.00079
O4 0.02193 0.00032 -0.01641
O5 -0.00174 0.00005 -0.00145
O6 0.00007 -0.00002 -0.00083
O7 0.00026 -0.00002 -0.00121
O8 -0.00528 -0.00028 -0.00129
O9 0.00349 -0.00002 -0.00151
O10 -0.00015 0.00000 -0.00104
O11 -0.00016 -0.00005 -0.00061
O12 0.01379 -0.00323 0.00278
Na1 -0.00036 -0.00004 0.00038
Na2 0.00989 0.00002 -0.00070
Na3 0.00054 0.00008 0.00076
Na4 -0.05225 0.00525 0.01051
Na5 -0.00014 0.00003 0.00086
Na6 0.00003 0.00006 0.00040
Ag1 0.00007 0.00015 0.00047
Ag2 0.00001 -0.00020 -0.00007
Ag3 0.00032 -0.00008 0.00098
Ag4 -0.00016 0.00009 0.00039
Ag5 -0.00005 -0.00011 -0.00009
Ag6 -0.00019 0.00004 0.00086
In1 -0.00949 -0.00112 -0.01003
In2 -0.00010 0.00005 0.00100
In3 0.00543 -0.00008 -0.00121
In4 0.00019 -0.00004 0.00138
In5 0.00641 0.00038 0.01173
In6 -0.00020 0.00004 0.00115
Hg1 0.00013 -0.00014 -0.00003
Hg2 0.00900 -0.00084 0.00571
Hg3 -0.00047 -0.00002 -0.00054
Hg4 0.00022 0.00018 -0.00008
Hg5 0.00071 -0.00068 -0.00197
Hg6 -0.00008 0.00032 -0.00018

Na4 moved by -0.00158 0.00116 -0.01487; energy -177979.985099
O1 -0.00153 0.00003 0.00303
O2 -0.00042 -0.00005 0.00356
O3 0.00067 -0.00001 0.00349
O4 0.00846 0.00029 -0.01809
O5 0.00249 0.00005 0.00286
O6 0.00019 -0.00002 0.00317
O7 0.00026 -0.00002 0.00179
O8 0.00382 -0.00026 -0.00503
O9 -0.00101 -0.00002 0.00578
O10 0.00027 0.00000 0.00338
O11 -0.00051 -0.00004 0.00380
O12 -0.00549 0.00119 -0.01505
Na1 0.00047 -0.00004 -0.00299
Na2 -0.00232 0.00034 0.00698
Na3 0.00002 0.00008 -0.00266
Na4 -0.00414 -0.00243 0.07118
Na5 -0.00044 0.00003 -0.00343
Na6 -0.00003 0.00006 -0.00117
Ag1 0.00003 0.00018 0.00036
Ag2 -0.00053 -0.00020 -0.00198
Ag3 0.00021 -0.00010 -0.00018
Ag4 -0.00016 0.00006 -0.00171
Ag5 0.00018 -0.00012 -0.00025
Ag6 -0.00109 0.00004 -0.00106
In1 0.01406 0.00036 -0.02290
In2 0.00009 0.00005 -0.00383
In3 0.00165 -0.00007 -0.00055
In4 -0.00062 -0.00005 -0.00324
In5 -0.01496 -0.00004 -0.01465
In6 0.00045 0.00004 -0.00340
Hg1 0.00005 -0.00011 0.00001
Hg2 -0.00457 0.00035 0.00291
Hg3 -0.00037 -0.00002 -0.00027
Hg4 -0.00006 0.00013 -0.00007
Hg5 0.00494 0.00010 -0.00989
Hg6 -0.00006 0.00022 0.00009

Na4 moved by 0.00158 -0.00116 0.01487; energy -177979.985143
O1 0.00175 0.00000 -0.00246
O2 0.00038 -0.00005 -0.00424
O3 -0.00071 -0.00002 -0.00358
O4 -0.00792 0.00024 0.01720
O5 -0.00246 0.00005 -0.00260
O6 0.00005 -0.00002 -0.00380
O7 0.00031 -0.00002 -0.00325
O8 -0.00387 -0.00025 0.00428
O9 0.00083 -0.00002 -0.00518
O10 -0.00040 0.00000 -0.00384
O11 -0.00002 -0.00006 -0.00405
O12 0.00509 -0.00137 0.01388
Na1 -0.00059 -0.00004 0.00332
Na2 0.00289 0.00014 -0.00584
Na3 0.00029 0.00008 0.00299
Na4 0.00388 0.00171 -0.06933
Na5 0.00030 0.00003 0.00347
Na6 0.00002 0.00006 0.00153
Ag1 0.00008 0.00013 0.00029
Ag2 0.00037 -0.00021 0.00142
Ag3 0.00009 -0.00009 0.00022
Ag4 -0.00008 0.00008 0.00164
Ag5 0.00013 -0.00011 0.00022
Ag6 0.00098 0.00002 0.00112
In1 -0.01336 -0.00049 0.02259
In2 0.00002 0.00005 0.00456
In3 -0.00178 -0.00008 -0.00066
In4 0.00055 -0.00004 0.00446
In5 0.01403 0.00021 0.01330
In6 -0.00068 0.00004 0.00428
Hg1 -0.00002 -0.00008 0.00013
Hg2 0.00538 -0.00035 -0.00263
Hg3 0.00008 0.00000 0.00020
Hg4 0.00008 0.00018 0.00005
Hg5 -0.00511 -0.00005 0.01027
Hg6 -0.00059 0.00033 0.00001

Na5 moved by 0.00000 -0.01500 0.00000; energy -177979.985342
O1 0.00012 -0.00010 0.00029
O2 -0.00006 -0.00205 -0.00031
O3 -0.00003 -0.00004 -0.00005
O4 -0.00010 0.00025 -0.00023
O5 0.00005 -0.00201 0.00011
O6 0.00012 -0.00013 -0.00032
O7 0.00029 0.00000 -0.00074
O8 -0.00002 -0.00038 -0.00037
O9 0.00016 -0.01261 0.00073
O10 -0.00040 -0.01397 -0.00078
O11 -0.00027 -0.00016 -0.00013
O12 0.00009 -0.00013 -0.00020
Na1 -0.00003 -0.00199 0.00018
Na2 0.00026 0.00024 0.00057
Na3 0.00011 -0.00182 0.00016
Na4 -0.00007 -0.00028 0.00032
Na5 0.00001 0.03988 0.00010
Na6 0.00000 0.00006 0.00019
Ag1 0.00006 0.00015 0.00032
Ag2 -0.00008 -0.00020 -0.00028
Ag3 0.00015 -0.00009 0.00002
Ag4 -0.00012 0.00006 -0.00003
Ag5 0.00016 -0.00012 -0.00002
Ag6 -0.00007 0.00003 0.00000
In1 0.00019 0.00127 -0.00002
In2 0.00006 -0.00003 0.00036
In3 -0.00007 -0.00015 -0.00061
In4 0.00000 0.00146 0.00066
In5 -0.00036 -0.00383 -0.00052
In6 -0.00011 -0.00368 0.00037
Hg1 0.00001 -0.00009 0.00007
Hg2 0.00037 0.00000 0.00017
Hg3 -0.00014 -0.00001 -0.00004
Hg4 0.00001 0.00015 -0.00001
Hg5 0.00001 0.00004 0.00000
Hg6 -0.00032 0.00028 0.00005

Na5 moved by 0.00000 0.01500 0.00000; energy -177979.985343
O1 0.00012 0.00013 0.00029
O2 -0.00006 0.00195 -0.00031
O3 -0.00002 0.00001 -0.00005
O4 -0.00010 0.00029 -0.00023
O5 0.00005 0.00210 0.00011
O6 0.00012 0.00010 -0.00032
O7 0.00029 -0.00005 -0.00074
O8 -0.00002 -0.00013 -0.00037
O9 0.00020 0.01257 0.00080
O10 -0.00036 0.01396 -0.00071
O11 -0.00027 0.00007 -0.00013
O12 0.00009 -0.00024 -0.00020
Na1 -0.00002 0.00191 0.00018
Na2 0.00026 0.00025 0.00057
Na3 0.00013 0.00197 0.00016
Na4 -0.00006 -0.00028 0.00032
Na5 -0.00007 -0.03981 0.00000
Na6 0.00000 0.00006 0.00018
Ag1 0.00006 0.00015 0.00032
Ag2 -0.00008 -0.00021 -0.00028
Ag3 0.00015 -0.00009 0.00002
Ag4 -0.00012 0.00008 -0.00003
Ag5 0.00016 -0.00012 -0.00002
Ag6 -0.00007 0.00003 0.00000
In1 0.00019 -0.00143 -0.00003
In2 0.00006 0.00013 0.00036
In3 -0.00007 0.00001 -0.00061
In4 0.00000 -0.00155 0.00065
In5 -0.00035 0.00401 -0.00053
In6 -0.00011 0.00376 0.00035
Hg1 0.00001 -0.00009 0.00007
Hg2 0.00037 0.00000 0.00017
Hg3 -0.00014 -0.00001 -0.00004
Hg4 0.00001 0.00015 -0.00001
Hg5 0.00001 0.00004 0.00000
Hg6 -0.00032 0.00028 0.00005

Na5 moved by -0.01473 0.00282 -0.00003; energy -177979.985225
O1 0.00640 0.00003 0.00219
O2 -0.00627 0.00033 -0.00495
O3 0.00170 -0.00001 0.00181
O4 0.00170 0.00027 0.00120
O5 -0.00591 0.00043 -0.00480
O6 0.00642 0.00001 0.00155
O7 -0.00361 -0.00003 0.00087
O8 0.00196 -0.00023 -0.00330
O9 -0.01259 0.00222 0.00130
O10 -0.01306 0.00273 -0.00004
O11 0.00169 -0.00003 -0.00334
O12 -0.00365 -0.00019 0.00110
Na1 -0.01255 0.00031 -0.00009
Na2 0.00053 0.00024 0.00106
Na3 -0.01238 0.00044 0.00005
Na4 0.00001 -0.00028 -0.00006
Na5 0.05540 -0.00742 0.00578
Na6 0.00012 0.00006 -0.00025
Ag1 0.00007 0.00015 0.00031
Ag2 -0.00040 -0.00021 -0.00064
Ag3 0.00014 -0.00009 0.00008
Ag4 -0.00002 0.00007 0.00057
Ag5 0.00016 -0.00011 -0.00010
Ag6 -0.00011 0.00003 0.00000
In1 -0.00589 -0.00033 -0.01217
In2 -0.00695 0.00006 0.00175
In3 -0.00731 -0.00006 0.00062
In4 -0.00656 -0.00034 -0.01273
In5 0.01064 0.00084 0.01063
In6 0.01048 0.00073 0.01136
Hg1 0.00001 -0.00009 0.00009
Hg2 0.00023 0.00001 0.00016
Hg3 -0.00015 -0.00001 -0.00005
Hg4 0.00002 0.00016 0.00002
Hg5 0.00004 0.00004 0.00000
Hg6 -0.00030 0.00028 0.00003

Na5 moved by 0.01473 -0.00282 0.00003; energy -177979.985219
O1 -0.00618 -0.00001 -0.00168
O2 0.00692 -0.00042 0.00375
O3 -0.00177 -0.00002 -0.00191
O4 -0.00188 0.00027 -0.00166
O5 0.00531 -0.00034 0.00553
O6 -0.00616 -0.00004 -0.00211
O7 0.00421 -0.00002 -0.00236
O8 -0.00201 -0.00028 0.00256
O9 0.01254 -0.00248 -0.00044
O10 0.01276 -0.00249 -0.00074
O11 -0.00222 -0.00007 0.00308
O12 0.00382 -0.00017 -0.00149
Na1 0.01261 -0.00041 0.00043
Na2 0.00000 0.00024 0.00008
Na3 0.01251 -0.00025 0.00029
Na4 -0.00014 -0.00028 0.00070
Na5 -0.05559 0.00745 -0.00562
Na6 -0.00012 0.00006 0.00062
Ag1 0.00005 0.00015 0.00032
Ag2 0.00023 -0.00020 0.00008
Ag3 0.00016 -0.00009 -0.00005
Ag4 -0.00022 0.00007 -0.00063
Ag5 0.00015 -0.00012 0.00007
Ag6 -0.00003 0.00003 -0.00001
In1 0.00626 0.00018 0.01229
In2 0.00703 0.00003 -0.00106
In3 0.00720 -0.00009 -0.00181
In4 0.00656 0.00023 0.01384
In5 -0.01121 -0.00064 -0.01188
In6 -0.01083 -0.00067 -0.01044
Hg1 0.00002 -0.00009 0.00004
Hg2 0.00050 0.00000 0.00018
Hg3 -0.00014 -0.00001 -0.00003
Hg4 0.00000 0.00015 -0.00004
Hg5 -0.00001 0.00004 -0.00001
Hg6 -0.00035 0.00028 0.00006

Na5 moved by -0.00158 0.00116 -0.01487; energy -177979.984999
O1 0.00221 0.00002 -0.00244
O2 -0.00225 0.00010 -0.00695
O3 0.00349 0.00000 0.00551
O4 0.00306 0.00026 0.00546
O5 -0.00307 0.00021 -0.00568
O6 0.00279 -0.00001 -0.00293
O7 -0.00062 -0.00002 0.00576
O8 -0.00231 -0.00024 0.00424
O9 -0.00276 0.00084 -0.01050
O10 -0.00413 0.00113 -0.01336
O11 -0.00211 -0.00003 0.00558
O12 -0.00058 -0.00019 0.00694
Na1 -0.00182 0.00011 0.00876
Na2 0.00101 0.00025 -0.00240
Na3 -0.00134 0.00023 0.00878
Na4 -0.00088 -0.00028 -0.00308
Na5 0.01153 -0.00299 0.08444
Na6 -0.00031 0.00006 -0.00269
Ag1 -0.00001 0.00014 0.00053
Ag2 -0.00086 -0.00020 -0.00321
Ag3 0.00032 -0.00008 0.00022
Ag4 -0.00004 0.00007 -0.00284
Ag5 0.00009 -0.00013 -0.00009
Ag6 0.00010 0.00002 -0.00050
In1 -0.01418 -0.00018 -0.01612
In2 0.00161 0.00005 -0.00274
In3 0.00213 -0.00007 -0.00339
In4 -0.01543 -0.00017 -0.01573
In5 0.01170 0.00039 -0.02114
In6 0.01265 0.00034 -0.01975
Hg1 0.00037 -0.00007 0.00022
Hg2 0.00038 0.00005 -0.00174
Hg3 -0.00034 -0.00002 0.00020
Hg4 -0.00008 0.00013 0.00006
Hg5 -0.00001 0.00002 0.00056
Hg6 -0.00031 0.00027 0.00004

Na5 moved by 0.00158 -0.00116 0.01487; energy -177979.985006
O1 -0.00198 0.00001 0.00304
O2 0.00249 -0.00020 0.00599
O3 -0.00353 -0.00003 -0.00563
O4 -0.00326 0.00028 -0.00590
O5 0.00285 -0.00011 0.00622
O6 -0.00254 -0.00002 0.00228
O7 0.00121 -0.00002 -0.00722
O8 0.00228 -0.00027 -0.00496
O9 0.00308 -0.00103 0.01194
O10 0.00343 -0.00096 0.01203
O11 0.00156 -0.00006 -0.00586
O12 0.00076 -0.00018 -0.00735
Na1 0.00161 -0.00019 -0.00843
Na2 -0.00049 0.00024 0.00355
Na3 0.00173 -0.00007 -0.00844
Na4 0.00075 -0.00028 0.00373
Na5 -0.01163 0.00304 -0.08437
Na6 0.00030 0.00006 0.00305
Ag1 0.00013 0.00016 0.00010
Ag2 0.00070 -0.00020 0.00265
Ag3 -0.00002 -0.00010 -0.00018
Ag4 -0.00020 0.00007 0.00278
Ag5 0.00022 -0.00011 0.00006
Ag6 -0.00024 0.00004 0.00050
In1 0.01484 0.00003 0.01630
In2 -0.00152 0.00004 0.00349
In3 -0.00225 -0.00008 0.00214
In4 0.01512 0.00007 0.01678
In5 -0.01260 -0.00023 0.02017
In6 -0.01267 -0.00024 0.02040
Hg1 -0.00034 -0.00011 -0.00008
Hg2 0.00035 -0.00004 0.00207
Hg3 0.00005 0.00000 -0.00028
Hg4 0.00010 0.00017 -0.00008
Hg5 0.00004 0.00005 -0.00056
Hg6 -0.00034 0.00029 0.00005

Na6 moved by 0.00000 -0.01500 0.00000; energy -177979.985354
O1 0.00012 0.00001 0.00030
O2 -0.00001 0.00006 -0.00034
O3 0.00002 -0.00159 -0.00009
O4 -0.00010 0.00027 -0.00022
O5 0.00001 0.00005 0.00015
O6 0.00012 -0.00012 -0.00032
O7 0.00083 -0.03199 0.00034
O8 -0.00002 -0.00026 -0.00036
O9 -0.00010 -0.00002 0.00030
O10 -0.00008 -0.00014 -0.00023
O11 -0.00025 -0.00028 -0.00014
O12 0.00010 -0.00018 -0.00020
Na1 -0.00007 -0.00004 0.00017
Na2 0.00026 0.00024 0.00057
Na3 0.00016 0.00007 0.00016
Na4 -0.00007 -0.00028 0.00032
Na5 -0.00007 0.00003 0.00002
Na6 -0.00054 0.03831 -0.00093
Ag1 0.00006 0.00016 0.00032
Ag2 -0.00008 0.00150 -0.00027
Ag3 0.00014 -0.00008 0.00001
Ag4 -0.00012 0.00054 -0.00003
Ag5 0.00016 -0.00012 -0.00002
Ag6 -0.00007 0.00000 0.00000
In1 0.00022 -0.00008 0.00000
In2 0.00004 -0.00002 0.00038
In3 -0.00006 -0.00007 -0.00062
In4 -0.00003 -0.00423 0.00072
In5 -0.00034 0.00009 -0.00062
In6 -0.00018 0.00271 0.00039
Hg1 0.00002 -0.00173 0.00008
Hg2 0.00036 0.00002 0.00017
Hg3 -0.00014 0.00002 -0.00004
Hg4 0.00001 -0.00321 0.00000
Hg5 0.00001 0.00006 0.00000
Hg6 -0.00032 0.00029 0.00005

Na6 moved by 0.00000 0.01500 0.00000; energy -177979.985355
O1 0.00012 0.00001 0.00029
O2 -0.00001 -0.00016 -0.00034
O3 0.00002 0.00156 -0.00008
O4 -0.00010 0.00027 -0.00023
O5 0.00001 0.00005 0.00014
O6 0.00012 0.00008 -0.00033
O7 0.00074 0.03195 0.00017
O8 -0.00002 -0.00026 -0.00037
O9 -0.00010 -0.00002 0.00029
O10 -0.00008 0.00014 -0.00024
O11 -0.00026 0.00018 -0.00013
O12 0.00010 -0.00018 -0.00020
Na1 -0.00007 -0.00004 0.00017
Na2 0.00026 0.00024 0.00057
Na3 0.00016 0.00009 0.00017
Na4 -0.00007 -0.00028 0.00032
Na5 -0.00007 0.00003 0.00003
Na6 -0.00052 -0.03817 -0.00049
Ag1 0.00006 0.00014 0.00031
Ag2 0.00000 -0.00191 -0.00027
Ag3 0.00015 -0.00010 0.00002
Ag4 -0.00015 -0.00040 -0.00002
Ag5 0.00016 -0.00012 -0.00002
Ag6 -0.00007 0.00006 0.00000
In1 0.00022 -0.00008 0.00001
In2 0.00004 0.00011 0.00037
In3 -0.00006 -0.00007 -0.00061
In4 -0.00003 0.00414 0.00069
In5 -0.00035 0.00009 -0.00061
In6 -0.00016 -0.00263 0.00040
Hg1 -0.00004 0.00154 -0.00003
Hg2 0.00037 -0.00001 0.00016
Hg3 -0.00014 -0.00005 -0.00004
Hg4 0.00009 0.00352 -0.00017
Hg5 0.00002 0.00002 0.00000
Hg6 -0.00032 0.00027 0.00004

Na6 moved by -0.01473 0.00282 -0.00003; energy -177979.985317
O1 0.00020 0.00001 0.00027
O2 0.00130 -0.00007 0.00050
O3 -0.00611 0.00029 0.00183
O4 -0.00001 0.00027 -0.00010
O5 -0.00010 0.00005 0.00023
O6 0.00163 0.00000 -0.00200
O7 -0.01238 0.00584 -0.01066
O8 -0.00011 -0.00026 -0.00027
O9 -0.00007 -0.00002 0.00052
O10 -0.00283 0.00003 0.00084
O11 0.00405 -0.00001 0.00044
O12 0.00011 -0.00018 -0.00012
Na1 -0.00042 -0.00004 0.00003
Na2 0.00030 0.00024 0.00053
Na3 0.00038 0.00008 0.00039
Na4 -0.00010 -0.00028 0.00030
Na5 0.00005 0.00003 -0.00029
Na6 0.04397 -0.00693 0.01104
Ag1 0.00008 0.00014 0.00102
Ag2 -0.01626 -0.00061 -0.00613
Ag3 -0.00024 -0.00008 -0.00017
Ag4 -0.00517 0.00000 0.00221
Ag5 -0.00087 -0.00010 -0.00015
Ag6 -0.00019 -0.00001 0.00014
In1 0.00008 -0.00008 -0.00017
In2 -0.00530 0.00006 0.00124
In3 -0.00001 -0.00007 -0.00066
In4 0.00657 0.00075 0.01223
In5 -0.00026 0.00009 -0.00073
In6 -0.00644 -0.00045 -0.01442
Hg1 -0.00071 0.00027 -0.00272
Hg2 0.00025 0.00002 0.00024
Hg3 0.00001 0.00000 -0.00056
Hg4 -0.00147 0.00075 0.00565
Hg5 0.00007 0.00001 -0.00032
Hg6 0.00001 0.00026 -0.00017

Na6 moved by 0.01473 -0.00282 0.00003; energy -177979.985306
O1 0.00004 0.00001 0.00033
O2 -0.00131 -0.00003 -0.00119
O3 0.00532 -0.00033 -0.00140
O4 -0.00019 0.00027 -0.00035
O5 0.00013 0.00005 0.00007
O6 -0.00140 -0.00004 0.00136
O7 0.01290 -0.00627 0.00951
O8 0.00007 -0.00026 -0.00046
O9 -0.00013 -0.00002 0.00007
O10 0.00267 -0.00003 -0.00128
O11 -0.00460 -0.00009 -0.00076
O12 0.00009 -0.00018 -0.00027
Na1 0.00029 -0.00004 0.00031
Na2 0.00022 0.00024 0.00060
Na3 -0.00006 0.00008 -0.00006
Na4 -0.00003 -0.00028 0.00034
Na5 -0.00019 0.00003 0.00034
Na6 -0.04278 0.00745 -0.01128
Ag1 0.00003 0.00016 -0.00039
Ag2 0.01551 0.00017 0.00544
Ag3 0.00054 -0.00011 0.00022
Ag4 0.00509 0.00015 -0.00232
Ag5 0.00118 -0.00013 0.00011
Ag6 0.00005 0.00007 -0.00015
In1 0.00036 -0.00008 0.00018
In2 0.00545 0.00004 -0.00046
In3 -0.00012 -0.00007 -0.00058
In4 -0.00649 -0.00082 -0.01101
In5 -0.00043 0.00009 -0.00050
In6 0.00609 0.00056 0.01546
Hg1 0.00074 -0.00044 0.00278
Hg2 0.00048 -0.00001 0.00009
Hg3 -0.00029 -0.00002 0.00047
Hg4 0.00147 -0.00047 -0.00577
Hg5 -0.00004 0.00007 0.00032
Hg6 -0.00067 0.00030 0.00026

Na6 moved by -0.00158 0.00116 -0.01487; energy -177979.985106
O1 -0.00005 0.00001 0.00295
O2 0.00335 -0.00006 0.00157
O3 -0.00539 0.00010 -0.00914
O4 0.00013 0.00026 0.00260
O5 -0.00016 0.00005 0.00317
O6 -0.00169 -0.00001 0.00114
O7 -0.00958 0.00236 -0.02605
O8 -0.00040 -0.00025 0.00211
O9 0.00024 -0.00002 0.00319
O10 -0.00156 0.00001 0.00493
O11 0.00310 -0.00005 -0.00778
O12 0.00025 -0.00018 0.00217
Na1 -0.00022 -0.00004 -0.00194
Na2 0.00039 0.00024 -0.00074
Na3 0.00074 0.00008 -0.00220
Na4 -0.00028 -0.00028 -0.00101
Na5 -0.00049 0.00003 -0.00283
Na6 0.01538 -0.00296 0.07411
Ag1 0.00017 0.00012 0.00041
Ag2 -0.00239 -0.00036 0.00697
Ag3 -0.00002 -0.00005 -0.00097
Ag4 0.00001 0.00002 0.00582
Ag5 0.00015 -0.00009 -0.00024
Ag6 -0.00003 -0.00001 -0.00031
In1 -0.00015 -0.00008 -0.00315
In2 0.00193 0.00006 0.00216
In3 0.00036 -0.00007 -0.00369
In4 0.01439 0.00028 -0.01703
In5 -0.00038 0.00009 -0.00374
In6 -0.01972 -0.00017 -0.01864
Hg1 -0.00433 0.00009 -0.00475
Hg2 0.00034 0.00001 -0.00076
Hg3 -0.00032 0.00003 -0.00012
Hg4 0.00657 0.00056 -0.00844
Hg5 -0.00004 0.00002 0.00012
Hg6 -0.00030 0.00027 0.00009

Na6 moved by 0.00158 -0.00116 0.01487; energy -177979.985038
O1 0.00029 0.00001 -0.00236
O2 -0.00339 -0.00004 -0.00224
O3 0.00513 -0.00013 0.00921
O4 -0.00034 0.00028 -0.00306
O5 0.00019 0.00005 -0.00289
O6 0.00195 -0.00003 -0.00177
O7 0.01094 -0.00273 0.02581
O8 0.00036 -0.00026 -0.00285
O9 -0.00044 -0.00002 -0.00262
O10 0.00141 -0.00002 -0.00542
O11 -0.00363 -0.00005 0.00753
O12 -0.00006 -0.00018 -0.00258
Na1 0.00009 -0.00004 0.00229
Na2 0.00013 0.00024 0.00187
Na3 -0.00043 0.00008 0.00254
Na4 0.00015 -0.00028 0.00165
Na5 0.00036 0.00003 0.00289
Na6 -0.01612 0.00337 -0.07527
Ag1 -0.00005 0.00018 0.00021
Ag2 0.00224 -0.00005 -0.00746
Ag3 0.00031 -0.00013 0.00099
Ag4 -0.00028 0.00012 -0.00586
Ag5 0.00016 -0.00014 0.00021
Ag6 -0.00011 0.00007 0.00031
In1 0.00059 -0.00008 0.00317
In2 -0.00182 0.00004 -0.00144
In3 -0.00049 -0.00007 0.00246
In4 -0.01468 -0.00040 0.01847
In5 -0.00031 0.00009 0.00253
In6 0.01983 0.00026 0.01982
Hg1 0.00418 -0.00026 0.00467
Hg2 0.00039 -0.00001 0.00109
Hg3 0.00004 -0.00005 0.00003
Hg4 -0.00632 -0.00022 0.00817
Hg5 0.00006 0.00005 -0.00012
Hg6 -0.00035 0.00029 0.00000

Ag1 moved by 0.00000 -0.01500 0.00000; energy -177979.985452
O1 0.00012 0.00001 0.00031
O2 -0.00002 -0.00005 -0.00034
O3 -0.00003 0.00011 -0.00002
O4 -0.00010 0.00024 -0.00022
O5 0.00001 0.00005 0.00015
O6 0.00012 -0.00001 -0.00031
O7 0.00030 -0.00003 -0.00072
O8 -0.00001 -0.00028 -0.00035
O9 -0.00010 -0.00002 0.00030
O10 -0.00006 -0.00001 -0.00022
O11 -0.00026 -0.00014 -0.00013
O12 0.00009 -0.00014 -0.00019
Na1 -0.00007 -0.00004 0.00016
Na2 0.00027 0.00025 0.00054
Na3 0.00016 0.00008 0.00016
Na4 -0.00007 -0.00031 0.00034
Na5 -0.00007 0.00003 0.00002
Na6 -0.00001 0.00007 0.00015
Ag1 0.00099 0.02413 0.00140
Ag2 -0.00007 -0.00045 -0.00027
Ag3 -0.00003 -0.00890 0.00000
Ag4 -0.00012 0.00035 -0.00006
Ag5 0.00023 -0.00914 -0.00016
Ag6 -0.00014 -0.00034 0.00001
In1 0.00022 -0.00008 0.00000
In2 0.00007 0.00006 0.00035
In3 -0.00007 -0.00007 -0.00063
In4 -0.00004 -0.00005 0.00059
In5 -0.00034 0.00008 -0.00062
In6 -0.00012 0.00004 0.00043
Hg1 0.00017 0.00138 0.00026
Hg2 0.00040 0.00030 0.00013
Hg3 -0.00016 -0.00024 0.00001
Hg4 -0.00004 0.00047 0.00000
Hg5 0.00006 -0.00163 0.00019
Hg6 -0.00127 -0.00575 -0.00126

Ag1 moved by 0.00000 0.01500 0.00000; energy -177979.985471
O1 0.00012 0.00002 0.00029
O2 -0.00003 -0.00005 -0.00035
O3 -0.00001 -0.00014 -0.00007
O4 -0.00010 0.00030 -0.00023
O5 0.00002 0.00005 0.00013
O6 0.00013 -0.00003 -0.00033
O7 0.00027 -0.00002 -0.00074
O8 -0.00003 -0.00023 -0.00039
O9 -0.00010 -0.00002 0.00028
O10 -0.00007 0.00000 -0.00025
O11 -0.00026 0.00004 -0.00011
O12 0.00011 -0.00022 -0.00021
Na1 -0.00007 -0.00004 0.00018
Na2 0.00026 0.00024 0.00059
Na3 0.00016 0.00008 0.00017
Na4 -0.00006 -0.00025 0.00030
Na5 -0.00007 0.00003 0.00003
Na6 0.00001 0.00005 0.00021
Ag1 -0.00093 -0.02382 -0.00077
Ag2 -0.00010 0.00004 -0.00029
Ag3 0.00102 0.00872 0.00016
Ag4 -0.00013 -0.00021 0.00000
Ag5 -0.00028 0.00891 0.00067
Ag6 0.00000 0.00040 -0.00001
In1 0.00022 -0.00009 0.00003
In2 0.00004 0.00004 0.00036
In3 -0.00006 -0.00008 -0.00059
In4 -0.00003 -0.00004 0.00062
In5 -0.00035 0.00009 -0.00058
In6 -0.00010 0.00004 0.00044
Hg1 -0.00021 -0.00156 -0.00027
Hg2 0.00035 -0.00029 0.00021
Hg3 -0.00009 0.00022 -0.00006
Hg4 0.00007 -0.00016 -0.00001
Hg5 0.00006 0.00170 -0.00030
Hg6 0.00026 0.00631 0.00091

Ag1 moved by -0.01473 0.00282 -0.00003; energy -177979.985275
O1 0.00005 0.00001 0.00038
O2 -0.00010 -0.00005 -0.00020
O3 0.00014 -0.00005 -0.00011
O4 -0.00011 0.00026 -0.00008
O5 0.00006 0.00005 0.00018
O6 0.00022 -0.00002 -0.00025
O7 0.00020 -0.00003 -0.00087
O8 -0.00018 -0.00025 -0.00051
O9 -0.00009 -0.00002 0.00040
O10 -0.00007 0.00000 -0.00020
O11 -0.00037 -0.00001 0.00041
O12 0.00027 -0.00019 -0.00002
Na1 -0.00007 -0.00004 0.00008
Na2 0.00018 0.00024 0.00058
Na3 0.00015 0.00008 0.00011
Na4 -0.00007 -0.00027 0.00030
Na5 -0.00006 0.00003 -0.00004
Na6 0.00003 0.00006 0.00030
Ag1 0.05190 -0.00339 0.01365
Ag2 -0.00047 -0.00015 -0.00015
Ag3 -0.02179 0.00085 -0.00310
Ag4 0.00004 0.00000 -0.00009
Ag5 -0.00402 0.00188 0.01275
Ag6 -0.00153 0.00015 0.00111
In1 0.00022 -0.00008 -0.00012
In2 -0.00017 0.00005 0.00014
In3 0.00010 -0.00007 -0.00062
In4 -0.00009 -0.00005 0.00061
In5 -0.00048 0.00009 -0.00065
In6 0.00016 0.00004 0.00043
Hg1 -0.00358 -0.00015 -0.01527
Hg2 0.00130 -0.00010 0.00120
Hg3 -0.01577 0.00004 0.00079
Hg4 -0.00063 0.00011 -0.00051
Hg5 -0.00034 0.00031 0.00338
Hg6 -0.00502 0.00067 -0.01402

Ag1 moved by 0.01473 -0.00282 0.00003; energy -177979.985230
O1 0.00019 0.00001 0.00022
O2 0.00006 -0.00005 -0.00049
O3 -0.00018 0.00002 0.00003
O4 -0.00009 0.00028 -0.00037
O5 -0.00003 0.00005 0.00010
O6 0.00002 -0.00001 -0.00039
O7 0.00037 -0.00002 -0.00059
O8 0.00013 -0.00026 -0.00023
O9 -0.00011 -0.00002 0.00019
O10 -0.00007 -0.00001 -0.00027
O11 -0.00016 -0.00008 -0.00065
O12 -0.00008 -0.00017 -0.00039
Na1 -0.00006 -0.00004 0.00026
Na2 0.00035 0.00024 0.00056
Na3 0.00016 0.00008 0.00022
Na4 -0.00006 -0.00029 0.00034
Na5 -0.00007 0.00003 0.00009
Na6 -0.00003 0.00006 0.00007
Ag1 -0.05209 0.00371 -0.01365
Ag2 0.00031 -0.00026 -0.00041
Ag3 0.02360 -0.00127 0.00345
Ag4 -0.00028 0.00014 0.00002
Ag5 0.00427 -0.00197 -0.01233
Ag6 0.00139 -0.00009 -0.00112
In1 0.00023 -0.00008 0.00016
In2 0.00027 0.00005 0.00055
In3 -0.00024 -0.00007 -0.00058
In4 0.00002 -0.00005 0.00058
In5 -0.00021 0.00009 -0.00054
In6 -0.00038 0.00004 0.00043
Hg1 0.00359 -0.00001 0.01577
Hg2 -0.00057 0.00010 -0.00087
Hg3 0.01446 -0.00007 -0.00080
Hg4 0.00066 0.00020 0.00049
Hg5 0.00036 -0.00025 -0.00353
Hg6 0.00427 -0.00002 0.01369

Ag1 moved by -0.00158 0.00116 -0.01487; energy -177979.985077
O1 0.00005 0.00001 0.00012
O2 0.00001 -0.00005 -0.00053
O3 -0.00010 -0.00004 -0.00133
O4 0.00012 0.00026 -0.00008
O5 -0.00007 0.00005 -0.00016
O6 0.00023 -0.00002 -0.00063
O7 -0.00023 -0.00003 -0.00065
O8 -0.00007 -0.00025 -0.00070
O9 0.00007 -0.00001 0.00002
O10 -0.00023 -0.00001 -0.00046
O11 -0.00003 -0.00003 -0.00016
O12 -0.00002 -0.00019 -0.00105
Na1 -0.00010 -0.00004 0.00036
Na2 0.00030 0.00024 -0.00021
Na3 0.00019 0.00008 0.00039
Na4 -0.00021 -0.00028 0.00036
Na5 -0.00007 0.00003 0.00023
Na6 0.00072 0.00006 0.00023
Ag1 0.01949 -0.00048 0.06036
Ag2 -0.00050 -0.00019 -0.00100
Ag3 -0.00717 0.00033 0.00343
Ag4 -0.00056 0.00009 -0.00052
Ag5 0.01175 0.00017 -0.01318
Ag6 0.00052 0.00012 -0.00072
In1 -0.00016 -0.00009 0.00025
In2 -0.00033 0.00005 0.00051
In3 0.00020 -0.00008 -0.00032
In4 0.00036 -0.00004 0.00118
In5 -0.00025 0.00009 -0.00018
In6 -0.00009 0.00004 0.00041
Hg1 -0.01496 0.00026 -0.02949
Hg2 0.00183 -0.00010 0.00138
Hg3 -0.00186 0.00001 0.00258
Hg4 0.00019 0.00003 -0.00032
Hg5 0.00628 0.00025 -0.00535
Hg6 -0.01532 -0.00028 -0.01478

Ag1 moved by 0.00158 -0.00116 0.01487; energy -177979.985267
O1 0.00019 0.00001 0.00047
O2 -0.00006 -0.00005 -0.00015
O3 0.00005 0.00000 0.00121
O4 -0.00033 0.00028 -0.00038
O5 0.00010 0.00005 0.00045
O6 0.00001 -0.00001 -0.00001
O7 0.00079 -0.00002 -0.00081
O8 0.00004 -0.00027 -0.00003
O9 -0.00027 -0.00002 0.00057
O10 0.00009 0.00000 -0.00001
O11 -0.00049 -0.00007 -0.00009
O12 0.00020 -0.00018 0.00066
Na1 -0.00003 -0.00004 -0.00002
Na2 0.00022 0.00024 0.00132
Na3 0.00012 0.00008 -0.00006
Na4 0.00009 -0.00028 0.00027
Na5 -0.00006 0.00003 -0.00018
Na6 -0.00071 0.00005 0.00016
Ag1 -0.01933 0.00085 -0.06127
Ag2 0.00032 -0.00022 0.00046
Ag3 0.00750 -0.00055 -0.00348
Ag4 0.00031 0.00005 0.00047
Ag5 -0.01208 -0.00047 0.01376
Ag6 -0.00066 -0.00006 0.00070
In1 0.00060 -0.00008 -0.00023
In2 0.00043 0.00005 0.00022
In3 -0.00034 -0.00007 -0.00091
In4 -0.00041 -0.00005 0.00005
In5 -0.00044 0.00009 -0.00105
In6 -0.00014 0.00004 0.00047
Hg1 0.01605 -0.00044 0.03146
Hg2 -0.00112 0.00011 -0.00104
Hg3 0.00157 -0.00004 -0.00264
Hg4 -0.00017 0.00028 0.00030
Hg5 -0.00595 -0.00015 0.00514
Hg6 0.01389 0.00083 0.01421

Ag2 moved by 0.00000 -0.01500 0.00000; energy -177979.985441
O1 0.00011 0.00001 0.00030
O2 -0.00001 0.00009 -0.00038
O3 -0.00025 -0.00259 -0.00043
O4 -0.00010 0.00027 -0.00021
O5 0.00002 0.00005 0.00014
O6 0.00007 -0.00047 -0.00031
O7 0.00036 -0.00008 -0.00072
O8 -0.00003 -0.00025 -0.00038
O9 -0.00009 -0.00002 0.00029
O10 -0.00003 0.00040 -0.00022
O11 -0.00020 0.00061 -0.00025
O12 0.00010 -0.00019 -0.00020
Na1 -0.00006 -0.00004 0.00018
Na2 0.00025 0.00025 0.00058
Na3 0.00016 0.00008 0.00016
Na4 -0.00006 -0.00027 0.00033
Na5 -0.00007 0.00003 0.00003
Na6 -0.00011 0.00176 0.00017
Ag1 0.00007 -0.00009 0.00032
Ag2 0.00047 0.02666 0.00048
Ag3 0.00013 0.00082 0.00001
Ag4 -0.00094 -0.01678 -0.00016
Ag5 0.00030 0.00112 0.00020
Ag6 -0.00008 -0.00006 -0.00001
In1 0.00022 -0.00008 0.00000
In2 0.00022 0.00163 0.00036
In3 -0.00005 -0.00007 -0.00061
In4 -0.00005 0.00031 0.00060
In5 -0.00035 0.00009 -0.00061
In6 -0.00021 0.00016 0.00047
Hg1 0.00035 -0.01319 -0.00024
Hg2 0.00038 -0.00006 0.00021
Hg3 -0.00022 -0.00039 -0.00008
Hg4 0.00000 -0.00001 -0.00003
Hg5 0.00004 0.00014 0.00002
Hg6 -0.00031 0.00021 0.00000

Ag2 moved by 0.00000 0.01500 0.00000; energy -177979.985439
O1 0.00012 0.00002 0.00030
O2 -0.00003 -0.00019 -0.00033
O3 -0.00002 0.00256 -0.00004
O4 -0.00010 0.00027 -0.00023
O5 0.00001 0.00005 0.00015
O6 0.00013 0.00044 -0.00032
O7 0.00026 0.00004 -0.00075
O8 -0.00002 -0.00026 -0.00035
O9 -0.00010 -0.00002 0.00030
O10 -0.00008 -0.00041 -0.00024
O11 -0.00029 -0.00070 -0.00008
O12 0.00009 -0.00018 -0.00020
Na1 -0.00007 -0.00003 0.00017
Na2 0.00027 0.00024 0.00056
Na3 0.00015 0.00008 0.00016
Na4 -0.00007 -0.00029 0.00032
Na5 -0.00006 0.00003 0.00002
Na6 0.00001 -0.00165 0.00020
Ag1 0.00006 0.00040 0.00033
Ag2 0.00001 -0.02707 0.00038
Ag3 0.00017 -0.00100 0.00002
Ag4 -0.00044 0.01692 -0.00005
Ag5 0.00007 -0.00135 -0.00013
Ag6 -0.00007 0.00012 0.00000
In1 0.00022 -0.00008 0.00000
In2 0.00001 -0.00153 0.00037
In3 -0.00007 -0.00007 -0.00062
In4 -0.00003 -0.00040 0.00063
In5 -0.00034 0.00009 -0.00062
In6 -0.00008 -0.00008 0.00044
Hg1 0.00032 0.01300 -0.00056
Hg2 0.00035 0.00007 0.00012
Hg3 -0.00007 0.00037 -0.00001
Hg4 0.00000 0.00032 0.00001
Hg5 -0.00001 -0.00007 -0.00002
Hg6 -0.00033 0.00035 0.00009

Ag2 moved by -0.01473 0.00282 -0.00003; energy -177979.985082
O1 -0.00005 0.00001 0.00135
O2 0.00029 -0.00007 -0.00097
O3 -0.01086 0.00041 -0.02437
O4 -0.00015 0.00027 0.00069
O5 0.00009 0.00005 0.00123
O6 -0.00247 0.00007 0.00211
O7 0.00390 -0.00001 -0.00149
O8 -0.00004 -0.00026 0.00053
O9 0.00000 -0.00002 0.00110
O10 0.00195 -0.00008 0.00118
O11 -0.00188 -0.00014 0.00026
O12 0.00014 -0.00018 0.00063
Na1 0.00032 -0.00004 -0.00044
Na2 0.00030 0.00024 0.00011
Na3 0.00009 0.00008 -0.00097
Na4 -0.00015 -0.00028 -0.00012
Na5 -0.00038 0.00003 -0.00072
Na6 -0.01561 -0.00029 -0.00033
Ag1 -0.00033 0.00021 -0.00005
Ag2 0.07870 -0.00512 0.03002
Ag3 0.00053 -0.00025 -0.00161
Ag4 -0.03574 0.00325 -0.00507
Ag5 -0.00606 -0.00024 -0.01727
Ag6 0.00001 0.00010 -0.00022
In1 0.00026 -0.00008 -0.00098
In2 0.00836 -0.00023 0.00570
In3 0.00001 -0.00007 -0.00175
In4 -0.00524 -0.00011 -0.00538
In5 -0.00046 0.00009 -0.00169
In6 -0.00368 0.00002 0.00156
Hg1 -0.00982 0.00217 0.01691
Hg2 0.00055 0.00005 -0.00033
Hg3 -0.00004 0.00002 0.00040
Hg4 -0.00173 0.00010 -0.00031
Hg5 -0.00011 0.00003 0.00038
Hg6 -0.00072 0.00028 -0.00011

Ag2 moved by 0.01473 -0.00282 0.00003; energy -177979.985038
O1 0.00029 0.00001 -0.00075
O2 -0.00033 -0.00003 0.00026
O3 0.01068 -0.00037 0.02502
O4 -0.00005 0.00027 -0.00114
O5 -0.00006 0.00005 -0.00093
O6 0.00267 -0.00010 -0.00273
O7 -0.00329 -0.00004 0.00001
O8 -0.00001 -0.00025 -0.00126
O9 -0.00019 -0.00002 -0.00051
O10 -0.00205 0.00007 -0.00163
O11 0.00134 0.00004 -0.00051
O12 0.00005 -0.00018 -0.00103
Na1 -0.00045 -0.00004 0.00079
Na2 0.00023 0.00024 0.00103
Na3 0.00022 0.00008 0.00129
Na4 0.00002 -0.00028 0.00076
Na5 0.00024 0.00003 0.00077
Na6 0.01617 0.00044 0.00085
Ag1 0.00045 0.00009 0.00069
Ag2 -0.07728 0.00448 -0.02997
Ag3 -0.00022 0.00007 0.00165
Ag4 0.03334 -0.00270 0.00472
Ag5 0.00632 -0.00003 0.01663
Ag6 -0.00015 -0.00004 0.00020
In1 0.00018 -0.00008 0.00100
In2 -0.00809 0.00031 -0.00495
In3 -0.00014 -0.00007 0.00053
In4 0.00512 0.00002 0.00657
In5 -0.00023 0.00009 0.00048
In6 0.00340 0.00006 -0.00067
Hg1 0.00997 -0.00257 -0.01740
Hg2 0.00018 -0.00004 0.00066
Hg3 -0.00026 -0.00004 -0.00050
Hg4 0.00173 0.00021 0.00025
Hg5 0.00013 0.00005 -0.00040
Hg6 0.00008 0.00028 0.00021

Ag2 moved by -0.00158 0.00116 -0.01487; energy -177979.984572
O1 -0.00023 0.00001 0.00423
O2 -0.00056 -0.00006 0.00130
O3 -0.02765 -0.00005 -0.05890
O4 0.00010 0.00027 0.00340
O5 0.00013 0.00005 0.00400
O6 -0.00346 0.00003 0.00624
O7 0.00637 -0.00002 -0.00460
O8 -0.00047 -0.00025 0.00300
O9 0.00013 -0.00002 0.00382
O10 0.00381 -0.00003 0.00409
O11 -0.00520 -0.00012 -0.00908
O12 0.00029 -0.00018 0.00291
Na1 0.00056 -0.00004 -0.00281
Na2 0.00045 0.00024 -0.00108
Na3 -0.00005 0.00008 -0.00355
Na4 -0.00028 -0.00028 -0.00140
Na5 -0.00045 0.00003 -0.00294
Na6 -0.00755 -0.00008 0.00792
Ag1 0.00015 0.00018 -0.00048
Ag2 0.03727 -0.00231 0.13889
Ag3 -0.00010 -0.00014 0.00069
Ag4 -0.00916 0.00136 0.01180
Ag5 -0.02188 0.00001 -0.03901
Ag6 0.00019 -0.00001 -0.00032
In1 0.00010 -0.00008 -0.00403
In2 0.01770 -0.00013 -0.01544
In3 0.00017 -0.00007 -0.00493
In4 -0.01132 -0.00007 -0.01235
In5 -0.00042 0.00009 -0.00456
In6 -0.00168 0.00003 0.00043
Hg1 0.02338 0.00113 -0.02449
Hg2 0.00002 0.00006 -0.00103
Hg3 -0.00001 0.00008 -0.00095
Hg4 -0.00006 0.00009 -0.00044
Hg5 -0.00041 -0.00001 -0.00005
Hg6 0.00011 0.00023 -0.00027

Ag2 moved by 0.00158 -0.00116 0.01487; energy -177979.984562
O1 0.00047 0.00001 -0.00365
O2 0.00052 -0.00004 -0.00198
O3 0.03032 0.00011 0.06376
O4 -0.00030 0.00027 -0.00387
O5 -0.00011 0.00005 -0.00373
O6 0.00371 -0.00006 -0.00693
O7 -0.00585 -0.00003 0.00311
O8 0.00043 -0.00026 -0.00375
O9 -0.00033 -0.00002 -0.00324
O10 -0.00394 0.00003 -0.00456
O11 0.00455 0.00002 0.00896
O12 -0.00010 -0.00018 -0.00332
Na1 -0.00070 -0.00004 0.00317
Na2 0.00007 0.00024 0.00222
Na3 0.00037 0.00008 0.00389
Na4 0.00015 -0.00028 0.00205
Na5 0.00032 0.00003 0.00300
Na6 0.00755 0.00020 -0.00763
Ag1 -0.00004 0.00012 0.00108
Ag2 -0.03957 0.00162 -0.14170
Ag3 0.00041 -0.00004 -0.00069
Ag4 0.00907 -0.00117 -0.01171
Ag5 0.02076 -0.00026 0.03658
Ag6 -0.00033 0.00007 0.00030
In1 0.00034 -0.00008 0.00406
In2 -0.01794 0.00024 0.01650
In3 -0.00030 -0.00007 0.00372
In4 0.01139 -0.00002 0.01377
In5 -0.00026 0.00009 0.00335
In6 0.00148 0.00005 0.00046
Hg1 -0.02232 -0.00117 0.02371
Hg2 0.00071 -0.00005 0.00136
Hg3 -0.00030 -0.00010 0.00085
Hg4 0.00007 0.00022 0.00042
Hg5 0.00042 0.00009 0.00005
Hg6 -0.00075 0.00033 0.00037

Ag3 moved by 0.00000 -0.01500 0.00000; energy -177979.985427
O1 0.00011 0.00002 0.00028
O2 -0.00002 -0.00005 -0.00036
O3 -0.00002 -0.00023 -0.00006
O4 -0.00011 0.00032 -0.00021
O5 0.00002 0.00005 0.00013
O6 0.00012 -0.00002 -0.00033
O7 0.00028 0.00000 -0.00072
O8 -0.00003 -0.00026 -0.00041
O9 -0.00010 -0.00002 0.00028
O10 -0.00007 0.00001 -0.00025
O11 -0.00026 -0.00003 -0.00014
O12 0.00011 -0.00021 -0.00021
Na1 -0.00006 -0.00004 0.00018
Na2 0.00025 0.00026 0.00059
Na3 0.00016 0.00008 0.00018
Na4 -0.00008 -0.00028 0.00032
Na5 -0.00007 0.00003 0.00003
Na6 0.00002 0.00007 0.00022
Ag1 -0.00090 -0.00866 0.00007
Ag2 -0.00008 0.00070 -0.00026
Ag3 0.00072 0.02859 0.00072
Ag4 -0.00014 0.00039 0.00000
Ag5 0.00017 -0.00075 0.00000
Ag6 0.00003 -0.01282 -0.00017
In1 0.00021 -0.00009 0.00002
In2 0.00005 0.00006 0.00037
In3 -0.00004 -0.00007 -0.00058
In4 -0.00002 -0.00004 0.00062
In5 -0.00036 0.00009 -0.00058
In6 -0.00013 0.00005 0.00044
Hg1 0.00020 -0.00809 -0.00028
Hg2 0.00046 0.00037 0.00022
Hg3 -0.00009 -0.00026 -0.00002
Hg4 0.00001 0.00001 0.00002
Hg5 -0.00005 0.00013 -0.00010
Hg6 -0.00030 0.00068 -0.00004

Ag3 moved by 0.00000 0.01500 0.00000; energy -177979.985425
O1 0.00013 0.00001 0.00030
O2 -0.00003 -0.00006 -0.00033
O3 -0.00002 0.00020 -0.00003
O4 -0.00009 0.00022 -0.00024
O5 0.00001 0.00005 0.00016
O6 0.00012 -0.00001 -0.00031
O7 0.00029 -0.00005 -0.00075
O8 -0.00002 -0.00025 -0.00033
O9 -0.00010 -0.00002 0.00030
O10 -0.00006 -0.00001 -0.00023
O11 -0.00026 -0.00007 -0.00011
O12 0.00008 -0.00015 -0.00020
Na1 -0.00007 -0.00004 0.00016
Na2 0.00027 0.00023 0.00055
Na3 0.00015 0.00008 0.00016
Na4 -0.00006 -0.00028 0.00033
Na5 -0.00006 0.00003 0.00002
Na6 -0.00002 0.00005 0.00015
Ag1 0.00031 0.00896 0.00043
Ag2 -0.00010 -0.00111 -0.00029
Ag3 0.00010 -0.02879 -0.00050
Ag4 -0.00011 -0.00025 -0.00007
Ag5 0.00014 0.00051 -0.00002
Ag6 0.00034 0.01288 -0.00061
In1 0.00022 -0.00007 0.00001
In2 0.00005 0.00003 0.00034
In3 -0.00009 -0.00007 -0.00064
In4 -0.00005 -0.00005 0.00060
In5 -0.00033 0.00009 -0.00062
In6 -0.00010 0.00003 0.00043
Hg1 -0.00054 0.00791 0.00100
Hg2 0.00027 -0.00036 0.00010
Hg3 -0.00027 0.00024 -0.00006
Hg4 0.00009 0.00031 0.00001
Hg5 0.00012 -0.00005 0.00016
Hg6 -0.00035 -0.00013 0.00012

Ag3 moved by -0.01473 0.00282 -0.00003; energy -177979.985283
O1 0.00009 0.00001 0.00013
O2 0.00002 -0.00005 -0.00059
O3 0.00008 0.00003 0.00028
O4 -0.00006 0.00026 -0.00025
O5 -0.00001 0.00005 -0.00007
O6 -0.00002 -0.00001 -0.00050
O7 0.00053 -0.00003 -0.00116
O8 -0.00008 -0.00026 -0.00057
O9 -0.00004 -0.00002 0.00008
O10 0.00003 0.00000 -0.00042
O11 -0.00067 -0.00007 -0.00061
O12 0.00013 -0.00017 -0.00061
Na1 -0.00006 -0.00004 0.00034
Na2 0.00034 0.00024 0.00056
Na3 0.00016 0.00008 0.00032
Na4 -0.00023 -0.00028 0.00040
Na5 -0.00008 0.00003 0.00019
Na6 -0.00039 0.00005 0.00005
Ag1 -0.02337 0.00140 -0.00468
Ag2 0.00027 -0.00040 -0.00056
Ag3 0.05313 -0.00527 -0.01502
Ag4 0.00107 0.00001 0.00038
Ag5 -0.00179 0.00005 0.00114
Ag6 -0.00641 0.00213 0.01622
In1 0.00009 -0.00008 0.00020
In2 0.00034 0.00004 0.00062
In3 0.00002 -0.00007 -0.00040
In4 -0.00024 -0.00005 0.00063
In5 -0.00030 0.00009 -0.00032
In6 -0.00019 0.00004 0.00079
Hg1 -0.00327 0.00193 0.01343
Hg2 0.00053 -0.00001 0.00027
Hg3 -0.01828 0.00033 -0.00053
Hg4 -0.00039 0.00007 -0.00269
Hg5 0.00028 -0.00009 -0.00608
Hg6 -0.00122 0.00008 -0.00100

Ag3 moved by 0.01473 -0.00282 0.00003; energy -177979.985206
O1 0.00015 0.00001 0.00046
O2 -0.00006 -0.00005 -0.00010
O3 -0.00012 -0.00006 -0.00039
O4 -0.00015 0.00028 -0.00021
O5 0.00004 0.00005 0.00035
O6 0.00026 -0.00002 -0.00015
O7 0.00004 -0.00002 -0.00031
O8 0.00003 -0.00026 -0.00016
O9 -0.00016 -0.00002 0.00050
O10 -0.00017 0.00000 -0.00006
O11 0.00014 -0.00003 0.00037
O12 0.00006 -0.00019 0.00021
Na1 -0.00007 -0.00004 0.00001
Na2 0.00018 0.00025 0.00057
Na3 0.00015 0.00008 0.00001
Na4 0.00011 -0.00028 0.00024
Na5 -0.00005 0.00003 -0.00014
Na6 0.00039 0.00006 0.00032
Ag1 0.02198 -0.00087 0.00502
Ag2 -0.00046 -0.00001 0.00003
Ag3 -0.05277 0.00490 0.01558
Ag4 -0.00131 0.00013 -0.00045
Ag5 0.00211 -0.00028 -0.00116
Ag6 0.00635 -0.00225 -0.01678
In1 0.00035 -0.00008 -0.00017
In2 -0.00024 0.00006 0.00009
In3 -0.00016 -0.00007 -0.00082
In4 0.00018 -0.00004 0.00058
In5 -0.00039 0.00009 -0.00088
In6 -0.00003 0.00004 0.00008
Hg1 0.00330 -0.00198 -0.01293
Hg2 0.00020 0.00003 0.00006
Hg3 0.01931 -0.00032 0.00038
Hg4 0.00044 0.00023 0.00277
Hg5 -0.00020 0.00015 0.00598
Hg6 0.00055 0.00048 0.00108

Ag3 moved by -0.00158 0.00116 -0.01487; energy -177979.985336
O1 0.00018 0.00001 0.00017
O2 -0.00007 -0.00005 -0.00042
O3 0.00002 0.00000 -0.00124
O4 0.00023 0.00027 -0.00015
O5 -0.00022 0.00004 -0.00003
O6 0.00032 -0.00002 -0.00060
O7 0.00037 -0.00003 -0.00117
O8 -0.00062 -0.00025 0.00000
O9 0.00005 -0.00002 -0.00007
O10 -0.00019 0.00000 -0.00053
O11 -0.00076 -0.00006 0.00026
O12 0.00022 -0.00018 -0.00166
Na1 -0.00013 -0.00004 0.00033
Na2 0.00140 0.00025 0.00074
Na3 0.00015 0.00008 0.00035
Na4 -0.00105 -0.00028 0.00023
Na5 0.00000 0.00003 0.00024
Na6 -0.00024 0.00005 -0.00078
Ag1 -0.00566 0.00071 0.00364
Ag2 -0.00170 -0.00028 0.00056
Ag3 -0.00951 -0.00171 0.05313
Ag4 0.00174 0.00004 0.00029
Ag5 0.00027 0.00005 0.00035
Ag6 0.01581 0.00126 -0.01872
In1 -0.00034 -0.00008 0.00020
In2 -0.00044 0.00005 0.00027
In3 -0.00012 -0.00007 -0.00070
In4 0.00010 -0.00005 0.00098
In5 0.00030 0.00009 -0.00001
In6 0.00026 0.00004 0.00079
Hg1 0.01514 -0.00032 -0.01755
Hg2 -0.00007 -0.00006 -0.00091
Hg3 -0.00024 0.00005 0.00298
Hg4 -0.00659 0.00023 -0.00245
Hg5 -0.00808 -0.00001 -0.01848
Hg6 -0.00055 0.00026 -0.00003

Ag3 moved by 0.00158 -0.00116 0.01487; energy -177979.985176
O1 0.00006 0.00001 0.00041
O2 0.00002 -0.00005 -0.00027
O3 -0.00006 -0.00004 0.00113
O4 -0.00043 0.00027 -0.00032
O5 0.00025 0.00005 0.00031
O6 -0.00008 -0.00002 -0.00005
O7 0.00018 -0.00002 -0.00031
O8 0.00057 -0.00026 -0.00073
O9 -0.00025 -0.00001 0.00064
O10 0.00006 -0.00001 0.00005
O11 0.00024 -0.00004 -0.00049
O12 -0.00003 -0.00019 0.00125
Na1 0.00000 -0.00004 0.00002
Na2 -0.00089 0.00024 0.00039
Na3 0.00015 0.00008 -0.00001
Na4 0.00093 -0.00028 0.00040
Na5 -0.00013 0.00003 -0.00018
Na6 0.00025 0.00006 0.00117
Ag1 0.00578 -0.00038 -0.00294
Ag2 0.00152 -0.00013 -0.00111
Ag3 0.01004 0.00144 -0.05219
Ag4 -0.00200 0.00011 -0.00037
Ag5 0.00003 -0.00029 -0.00038
Ag6 -0.01511 -0.00107 0.01796
In1 0.00079 -0.00009 -0.00017
In2 0.00054 0.00005 0.00044
In3 -0.00002 -0.00008 -0.00051
In4 -0.00016 -0.00004 0.00025
In5 -0.00099 0.00009 -0.00119
In6 -0.00047 0.00004 0.00009
Hg1 -0.01585 0.00009 0.01848
Hg2 0.00079 0.00007 0.00122
Hg3 -0.00012 -0.00007 -0.00312
Hg4 0.00685 0.00008 0.00257
Hg5 0.00764 0.00007 0.01740
Hg6 -0.00013 0.00030 0.00014

Ag4 moved by 0.00000 -0.01500 0.00000; energy -177979.985393
O1 0.00012 0.00001 0.00030
O2 -0.00003 -0.00044 -0.00034
O3 0.00000 -0.00050 -0.00003
O4 -0.00010 0.00028 -0.00022
O5 0.00001 0.00005 0.00014
O6 0.00013 0.00019 -0.00031
O7 0.00030 0.00040 -0.00076
O8 -0.00003 -0.00026 -0.00036
O9 -0.00010 -0.00002 0.00029
O10 -0.00006 0.00006 -0.00024
O11 -0.00033 -0.00178 -0.00076
O12 0.00010 -0.00018 -0.00021
Na1 -0.00007 -0.00004 0.00017
Na2 0.00028 0.00024 0.00056
Na3 0.00015 0.00008 0.00016
Na4 -0.00008 -0.00028 0.00031
Na5 -0.00006 0.00002 0.00003
Na6 0.00002 0.00053 0.00017
Ag1 0.00004 0.00043 0.00035
Ag2 0.00032 -0.01706 -0.00020
Ag3 0.00015 0.00023 0.00000
Ag4 -0.00043 0.03443 0.00186
Ag5 0.00050 -0.00764 -0.00090
Ag6 -0.00006 0.00005 0.00003
In1 0.00021 -0.00008 0.00000
In2 0.00006 0.00004 0.00038
In3 -0.00007 -0.00007 -0.00062
In4 -0.00005 0.00000 0.00062
In5 -0.00034 0.00009 -0.00061
In6 -0.00008 0.00031 0.00043
Hg1 0.00004 -0.00056 0.00002
Hg2 0.00038 0.00005 0.00014
Hg3 -0.00009 0.00028 0.00001
Hg4 -0.00051 -0.00908 -0.00052
Hg5 0.00004 -0.00010 -0.00001
Hg6 -0.00036 0.00033 0.00010

Ag4 moved by 0.00000 0.01500 0.00000; energy -177979.985374
O1 0.00012 0.00001 0.00030
O2 -0.00003 0.00034 -0.00034
O3 -0.00001 0.00047 -0.00008
O4 -0.00010 0.00026 -0.00023
O5 0.00002 0.00005 0.00014
O6 0.00013 -0.00022 -0.00032
O7 0.00028 -0.00045 -0.00074
O8 -0.00002 -0.00025 -0.00037
O9 -0.00010 -0.00002 0.00030
O10 -0.00007 -0.00006 -0.00024
O11 -0.00026 0.00167 0.00004
O12 0.00009 -0.00019 -0.00019
Na1 -0.00007 -0.00004 0.00017
Na2 0.00025 0.00024 0.00057
Na3 0.00016 0.00008 0.00016
Na4 -0.00005 -0.00028 0.00033
Na5 -0.00006 0.00003 0.00002
Na6 -0.00001 -0.00041 0.00021
Ag1 0.00007 -0.00012 0.00027
Ag2 0.00070 0.01665 -0.00017
Ag3 0.00015 -0.00041 0.00003
Ag4 -0.00056 -0.03426 -0.00039
Ag5 0.00010 0.00740 0.00028
Ag6 -0.00009 0.00001 -0.00004
In1 0.00023 -0.00008 0.00000
In2 0.00003 0.00006 0.00036
In3 -0.00007 -0.00007 -0.00062
In4 -0.00003 -0.00009 0.00062
In5 -0.00035 0.00009 -0.00062
In6 -0.00010 -0.00023 0.00045
Hg1 -0.00002 0.00038 0.00010
Hg2 0.00035 -0.00004 0.00018
Hg3 -0.00020 -0.00031 -0.00009
Hg4 -0.00021 0.00938 -0.00013
Hg5 0.00000 0.00018 0.00000
Hg6 -0.00030 0.00023 0.00000

Ag4 moved by -0.01473 0.00282 -0.00003; energy -177979.985165
O1 0.00014 0.00001 0.00033
O2 -0.00063 0.00002 0.00009
O3 -0.00085 0.00006 -0.00067
O4 -0.00012 0.00027 -0.00027
O5 0.00003 0.00005 0.00009
O6 0.00030 -0.00006 -0.00029
O7 0.00074 -0.00010 -0.00179
O8 0.00006 -0.00026 -0.00043
O9 -0.00014 -0.00002 0.00031
O10 0.00012 -0.00001 -0.00066
O11 -0.00116 0.00025 -0.01063
O12 0.00005 -0.00018 -0.00022
Na1 -0.00008 -0.00004 0.00009
Na2 0.00023 0.00024 0.00054
Na3 0.00007 0.00008 0.00018
Na4 -0.00003 -0.00028 0.00027
Na5 0.00004 0.00003 0.00008
Na6 -0.00522 -0.00002 0.00092
Ag1 0.00023 0.00010 -0.00015
Ag2 -0.03356 0.00251 -0.00546
Ag3 0.00132 -0.00017 0.00175
Ag4 0.06093 -0.00618 0.02004
Ag5 0.00068 0.00143 0.00758
Ag6 -0.00005 0.00007 -0.00024
In1 0.00026 -0.00008 0.00003
In2 -0.00104 0.00005 -0.00144
In3 -0.00010 -0.00007 -0.00060
In4 -0.00132 -0.00005 0.00090
In5 -0.00034 0.00009 -0.00058
In6 0.00149 -0.00001 0.00309
Hg1 -0.00188 -0.00007 0.00118
Hg2 0.00037 -0.00003 -0.00009
Hg3 -0.00046 -0.00008 0.00017
Hg4 -0.01953 0.00199 -0.01496
Hg5 0.00018 0.00007 0.00048
Hg6 -0.00073 0.00039 0.00036

Ag4 moved by 0.01473 -0.00282 0.00003; energy -177979.985190
O1 0.00010 0.00001 0.00027
O2 0.00056 -0.00013 -0.00076
O3 0.00085 -0.00010 0.00059
O4 -0.00008 0.00027 -0.00017
O5 0.00000 0.00005 0.00021
O6 -0.00003 0.00002 -0.00034
O7 -0.00019 0.00005 0.00029
O8 -0.00010 -0.00026 -0.00030
O9 -0.00006 -0.00002 0.00028
O10 -0.00025 0.00001 0.00019
O11 0.00052 -0.00033 0.01008
O12 0.00014 -0.00018 -0.00017
Na1 -0.00005 -0.00004 0.00024
Na2 0.00030 0.00024 0.00059
Na3 0.00024 0.00008 0.00015
Na4 -0.00010 -0.00028 0.00036
Na5 -0.00016 0.00003 -0.00004
Na6 0.00504 0.00013 -0.00049
Ag1 -0.00010 0.00021 0.00077
Ag2 0.03554 -0.00333 0.00524
Ag3 -0.00104 -0.00002 -0.00171
Ag4 -0.06233 0.00660 -0.01905
Ag5 -0.00036 -0.00175 -0.00787
Ag6 -0.00008 -0.00001 0.00025
In1 0.00018 -0.00008 -0.00003
In2 0.00109 0.00004 0.00215
In3 -0.00003 -0.00007 -0.00065
In4 0.00123 -0.00004 0.00034
In5 -0.00034 0.00009 -0.00066
In6 -0.00165 0.00008 -0.00220
Hg1 0.00191 -0.00010 -0.00108
Hg2 0.00036 0.00004 0.00042
Hg3 0.00017 0.00006 -0.00023
Hg4 0.01881 -0.00145 0.01406
Hg5 -0.00015 0.00001 -0.00049
Hg6 0.00008 0.00016 -0.00025

Ag4 moved by -0.00158 0.00116 -0.01487; energy -177979.984962
O1 0.00010 0.00001 0.00407
O2 -0.00310 -0.00002 0.00638
O3 0.00192 0.00001 -0.00927
O4 0.00020 0.00026 0.00345
O5 0.00002 0.00005 0.00344
O6 0.00506 -0.00003 0.00333
O7 -0.00582 -0.00006 -0.00372
O8 -0.00043 -0.00025 0.00278
O9 -0.00013 -0.00002 0.00405
O10 -0.00162 -0.00001 0.00132
O11 -0.00327 -0.00010 -0.04841
O12 0.00019 -0.00018 0.00263
Na1 -0.00037 -0.00004 -0.00343
Na2 0.00057 0.00024 -0.00103
Na3 -0.00014 0.00008 -0.00258
Na4 -0.00048 -0.00028 -0.00130
Na5 0.00055 0.00003 -0.00283
Na6 0.00173 0.00002 0.00583
Ag1 0.00003 0.00010 -0.00023
Ag2 -0.00883 0.00100 0.01134
Ag3 0.00070 -0.00008 0.00049
Ag4 0.02610 -0.00154 0.09062
Ag5 0.01171 -0.00010 -0.01781
Ag6 -0.00004 0.00002 -0.00031
In1 -0.00019 -0.00008 -0.00419
In2 -0.01356 0.00006 -0.01089
In3 0.00011 -0.00007 -0.00466
In4 0.00065 -0.00005 0.00184
In5 -0.00008 0.00009 -0.00419
In6 0.01295 0.00001 -0.00820
Hg1 0.00089 -0.00002 0.00007
Hg2 0.00041 0.00003 -0.00100
Hg3 -0.00052 -0.00006 -0.00228
Hg4 -0.02499 0.00065 -0.01546
Hg5 -0.00006 0.00005 0.00011
Hg6 -0.00027 0.00027 0.00002

Ag4 moved by 0.00158 -0.00116 0.01487; energy -177979.984903
O1 0.00014 0.00001 -0.00352
O2 0.00308 -0.00009 -0.00714
O3 -0.00198 -0.00004 0.00927
O4 -0.00040 0.00028 -0.00393
O5 0.00000 0.00005 -0.00319
O6 -0.00485 0.00000 -0.00399
O7 0.00645 0.00002 0.00231
O8 0.00039 -0.00026 -0.00355
O9 -0.00007 -0.00002 -0.00351
O10 0.00151 0.00000 -0.00181
O11 0.00357 0.00008 0.05287
O12 0.00001 -0.00018 -0.00306
Na1 0.00024 -0.00004 0.00381
Na2 -0.00005 0.00024 0.00218
Na3 0.00046 0.00008 0.00295
Na4 0.00035 -0.00028 0.00196
Na5 -0.00069 0.00003 0.00291
Na6 -0.00172 0.00010 -0.00552
Ag1 0.00010 0.00020 0.00085
Ag2 0.00850 -0.00144 -0.01207
Ag3 -0.00042 -0.00010 -0.00045
Ag4 -0.02667 0.00148 -0.09429
Ag5 -0.01078 -0.00008 0.01688
Ag6 -0.00010 0.00004 0.00032
In1 0.00063 -0.00008 0.00424
In2 0.01387 0.00003 0.01190
In3 -0.00024 -0.00007 0.00346
In4 -0.00072 -0.00004 -0.00062
In5 -0.00062 0.00009 0.00300
In6 -0.01341 0.00007 0.00928
Hg1 -0.00086 -0.00016 0.00007
Hg2 0.00032 -0.00003 0.00134
Hg3 0.00022 0.00003 0.00213
Hg4 0.02402 -0.00023 0.01495
Hg5 0.00009 0.00003 -0.00012
Hg6 -0.00036 0.00029 0.00008

Ag5 moved by 0.00000 -0.01500 0.00000; energy -177979.985451
O1 0.00012 0.00002 0.00031
O2 -0.00003 -0.00008 -0.00033
O3 -0.00002 0.00057 -0.00011
O4 -0.00008 0.00039 -0.00021
O5 0.00001 0.00004 0.00015
O6 0.00014 0.00003 -0.00031
O7 0.00026 0.00001 -0.00074
O8 -0.00004 -0.00028 -0.00034
O9 -0.00010 -0.00002 0.00030
O10 -0.00008 -0.00001 -0.00024
O11 -0.00025 -0.00077 -0.00002
O12 0.00009 -0.00017 -0.00022
Na1 -0.00007 -0.00004 0.00016
Na2 0.00029 0.00025 0.00056
Na3 0.00015 0.00008 0.00016
Na4 -0.00008 -0.00031 0.00032
Na5 -0.00006 0.00003 0.00002
Na6 0.00001 0.00006 0.00020
Ag1 0.00048 -0.00887 -0.00039
Ag2 -0.00001 0.00103 -0.00017
Ag3 0.00020 -0.00072 0.00013
Ag4 -0.00008 -0.00745 -0.00035
Ag5 -0.00005 0.02404 0.00100
Ag6 -0.00005 0.00065 0.00001
In1 0.00021 -0.00009 0.00001
In2 0.00001 0.00008 0.00033
In3 -0.00007 -0.00008 -0.00063
In4 -0.00003 -0.00008 0.00060
In5 -0.00033 0.00009 -0.00060
In6 -0.00008 0.00004 0.00042
Hg1 -0.00032 -0.00197 -0.00006
Hg2 0.00036 0.00051 0.00021
Hg3 -0.00021 -0.00718 -0.00026
Hg4 0.00000 -0.00053 -0.00001
Hg5 0.00000 -0.00002 -0.00007
Hg6 -0.00030 0.00076 0.00015

Ag5 moved by 0.00000 0.01500 0.00000; energy -177979.985470
O1 0.00012 0.00000 0.00028
O2 -0.00001 -0.00002 -0.00037
O3 -0.00001 -0.00060 0.00003
O4 -0.00012 0.00015 -0.00025
O5 0.00002 0.00005 0.00013
O6 0.00010 -0.00007 -0.00033
O7 0.00032 -0.00005 -0.00073
O8 0.00000 -0.00023 -0.00040
O9 -0.00010 -0.00002 0.00028
O10 -0.00006 0.00001 -0.00024
O11 -0.00029 0.00067 -0.00024
O12 0.00010 -0.00019 -0.00019
Na1 -0.00006 -0.00004 0.00019
Na2 0.00023 0.00024 0.00057
Na3 0.00016 0.00008 0.00018
Na4 -0.00005 -0.00025 0.00032
Na5 -0.00007 0.00003 0.00004
Na6 -0.00002 0.00006 0.00016
Ag1 0.00002 0.00917 0.00043
Ag2 -0.00028 -0.00144 -0.00063
Ag3 0.00011 0.00054 -0.00011
Ag4 -0.00043 0.00759 0.00089
Ag5 0.00049 -0.02427 -0.00037
Ag6 -0.00008 -0.00059 0.00000
In1 0.00023 -0.00007 0.00003
In2 0.00010 0.00002 0.00039
In3 -0.00006 -0.00007 -0.00058
In4 -0.00004 -0.00001 0.00060
In5 -0.00036 0.00009 -0.00060
In6 -0.00015 0.00004 0.00046
Hg1 0.00065 0.00178 0.00025
Hg2 0.00037 -0.00051 0.00011
Hg3 -0.00056 0.00716 -0.00033
Hg4 0.00006 0.00084 0.00000
Hg5 0.00003 0.00010 0.00007
Hg6 -0.00036 -0.00020 -0.00004

Ag5 moved by -0.01473 0.00282 -0.00003; energy -177979.985193
O1 0.00014 0.00001 0.00033
O2 -0.00009 -0.00004 -0.00029
O3 0.00064 -0.00011 0.00147
O4 -0.00025 0.00025 -0.00043
O5 0.00009 0.00005 0.00022
O6 -0.00002 -0.00003 -0.00018
O7 0.00075 -0.00003 -0.00114
O8 0.00008 -0.00025 -0.00041
O9 -0.00020 -0.00002 0.00040
O10 0.00013 0.00000 -0.00016
O11 -0.00111 0.00012 -0.00047
O12 0.00011 -0.00018 0.00019
Na1 -0.00005 -0.00004 0.00011
Na2 0.00002 0.00024 0.00055
Na3 0.00013 0.00008 0.00008
Na4 0.00015 -0.00027 0.00032
Na5 -0.00006 0.00003 -0.00004
Na6 -0.00104 0.00006 0.00029
Ag1 -0.00404 0.00203 0.01239
Ag2 -0.00626 -0.00031 -0.02059
Ag3 -0.00181 0.00004 0.00032
Ag4 0.00041 0.00173 0.01129
Ag5 0.05395 -0.00494 0.01077
Ag6 0.00101 0.00000 0.00063
In1 0.00046 -0.00008 -0.00002
In2 0.00046 0.00004 0.00009
In3 -0.00015 -0.00007 -0.00062
In4 -0.00050 -0.00004 0.00026
In5 -0.00049 0.00009 -0.00077
In6 -0.00003 0.00004 0.00080
Hg1 -0.01307 -0.00014 -0.00212
Hg2 0.00062 -0.00008 0.00014
Hg3 -0.01063 0.00146 -0.01724
Hg4 -0.01911 0.00024 0.00358
Hg5 -0.00005 0.00002 0.00038
Hg6 -0.00020 0.00011 -0.00011

Ag5 moved by 0.01473 -0.00282 0.00003; energy -177979.985287
O1 0.00010 0.00001 0.00026
O2 0.00005 -0.00006 -0.00040
O3 -0.00068 0.00008 -0.00154
O4 0.00004 0.00029 -0.00003
O5 -0.00006 0.00005 0.00006
O6 0.00025 -0.00001 -0.00046
O7 -0.00018 -0.00001 -0.00033
O8 -0.00013 -0.00026 -0.00032
O9 0.00000 -0.00002 0.00019
O10 -0.00026 0.00000 -0.00031
O11 0.00058 -0.00022 0.00020
O12 0.00008 -0.00018 -0.00059
Na1 -0.00009 -0.00004 0.00024
Na2 0.00049 0.00025 0.00059
Na3 0.00018 0.00008 0.00025
Na4 -0.00027 -0.00029 0.00032
Na5 -0.00007 0.00003 0.00009
Na6 0.00103 0.00006 0.00009
Ag1 0.00424 -0.00186 -0.01223
Ag2 0.00612 -0.00007 0.02052
Ag3 0.00210 -0.00023 -0.00029
Ag4 -0.00062 -0.00149 -0.01107
Ag5 -0.05311 0.00464 -0.01097
Ag6 -0.00115 0.00006 -0.00066
In1 -0.00002 -0.00008 0.00003
In2 -0.00034 0.00006 0.00065
In3 0.00002 -0.00007 -0.00061
In4 0.00043 -0.00005 0.00097
In5 -0.00020 0.00009 -0.00045
In6 -0.00021 0.00004 0.00010
Hg1 0.01397 -0.00012 0.00250
Hg2 0.00011 0.00008 0.00020
Hg3 0.01001 -0.00131 0.01649
Hg4 0.01793 0.00004 -0.00331
Hg5 0.00008 0.00006 -0.00039
Hg6 -0.00046 0.00045 0.00022

Ag5 moved by -0.00158 0.00116 -0.01487; energy -177979.985018
O1 0.00014 0.00001 0.00038
O2 0.00024 -0.00005 -0.00063
O3 0.00022 -0.00001 0.00296
O4 -0.00013 0.00027 -0.00026
O5 0.00000 0.00005 0.00030
O6 -0.00043 -0.00002 -0.00003
O7 0.00064 -0.00002 -0.00014
O8 0.00009 -0.00026 -0.00014
O9 -0.00010 -0.00002 0.00034
O10 0.00023 0.00000 0.00011
O11 0.00073 0.00000 -0.00267
O12 -0.00001 -0.00018 -0.00007
Na1 0.00001 -0.00004 0.00017
Na2 0.00022 0.00024 0.00035
Na3 0.00017 0.00008 0.00003
Na4 0.00003 -0.00028 0.00008
Na5 -0.00015 0.00003 -0.00005
Na6 -0.00025 0.00006 -0.00001
Ag1 0.01252 0.00049 -0.01349
Ag2 -0.01708 -0.00013 -0.03726
Ag3 0.00110 -0.00003 0.00029
Ag4 0.00732 0.00006 -0.01656
Ag5 0.01657 -0.00137 0.07818
Ag6 0.00081 0.00000 0.00061
In1 0.00028 -0.00008 -0.00006
In2 0.00153 0.00005 0.00056
In3 -0.00018 -0.00007 -0.00076
In4 -0.00023 -0.00005 0.00011
In5 -0.00031 0.00009 -0.00078
In6 -0.00132 0.00004 0.00003
Hg1 -0.00588 0.00007 0.00381
Hg2 0.00011 -0.00001 -0.00055
Hg3 -0.01897 0.00058 -0.01564
Hg4 0.00227 0.00032 0.00287
Hg5 0.00043 -0.00004 0.00014
Hg6 -0.00063 0.00021 -0.00223

Ag5 moved by 0.00158 -0.00116 0.01487; energy -177979.985061
O1 0.00010 0.00001 0.00021
O2 -0.00029 -0.00005 -0.00006
O3 -0.00025 -0.00002 -0.00303
O4 -0.00007 0.00027 -0.00020
O5 0.00003 0.00005 -0.00001
O6 0.00068 -0.00001 -0.00060
O7 -0.00006 -0.00002 -0.00134
O8 -0.00013 -0.00025 -0.00059
O9 -0.00010 -0.00002 0.00025
O10 -0.00036 0.00000 -0.00058
O11 -0.00126 -0.00009 0.00245
O12 0.00020 -0.00019 -0.00031
Na1 -0.00014 -0.00004 0.00017
Na2 0.00029 0.00024 0.00079
Na3 0.00014 0.00008 0.00030
Na4 -0.00016 -0.00028 0.00056
Na5 0.00002 0.00003 0.00010
Na6 0.00024 0.00006 0.00039
Ag1 -0.01177 -0.00013 0.01350
Ag2 0.01831 -0.00027 0.03911
Ag3 -0.00080 -0.00015 -0.00024
Ag4 -0.00822 0.00002 0.01739
Ag5 -0.01688 0.00103 -0.08021
Ag6 -0.00096 0.00006 -0.00063
In1 0.00016 -0.00008 0.00007
In2 -0.00142 0.00005 0.00017
In3 0.00005 -0.00007 -0.00048
In4 0.00015 -0.00005 0.00112
In5 -0.00038 0.00009 -0.00045
In6 0.00109 0.00004 0.00087
Hg1 0.00592 -0.00026 -0.00372
Hg2 0.00061 0.00002 0.00089
Hg3 0.01780 -0.00051 0.01493
Hg4 -0.00215 -0.00002 -0.00293
Hg5 -0.00038 0.00011 -0.00015
Hg6 -0.00002 0.00035 0.00227

Ag6 moved by 0.00000 -0.01500 0.00000; energy -177979.985412
O1 0.00012 0.00004 0.00030
O2 -0.00002 -0.00006 -0.00034
O3 -0.00003 0.00000 0.00001
O4 -0.00008 0.00072 -0.00021
O5 0.00001 0.00005 0.00015
O6 0.00011 -0.00001 -0.00031
O7 0.00032 0.00000 -0.00073
O8 -0.00005 -0.00031 -0.00034
O9 -0.00009 -0.00004 0.00030
O10 -0.00006 0.00000 -0.00022
O11 -0.00029 -0.00013 -0.00018
O12 0.00009 -0.00020 -0.00022
Na1 -0.00006 -0.00004 0.00017
Na2 0.00028 0.00021 0.00057
Na3 0.00016 0.00008 0.00016
Na4 -0.00006 -0.00025 0.00033
Na5 -0.00007 0.00003 0.00002
Na6 -0.00005 0.00003 0.00014
Ag1 0.00010 -0.00022 0.00038
Ag2 -0.00003 -0.00029 -0.00033
Ag3 -0.00035 -0.01294 0.00061
Ag4 -0.00007 0.00009 -0.00004
Ag5 0.00025 0.00050 0.00000
Ag6 -0.00070 0.03291 -0.00017
In1 0.00021 -0.00012 0.00000
In2 0.00009 0.00004 0.00036
In3 -0.00007 -0.00006 -0.00064
In4 -0.00005 -0.00005 0.00058
In5 -0.00033 0.00009 -0.00062
In6 -0.00014 0.00004 0.00044
Hg1 0.00010 -0.00007 0.00016
Hg2 0.00084 -0.00472 -0.00082
Hg3 0.00018 -0.00737 0.00016
Hg4 -0.00011 -0.00026 -0.00003
Hg5 0.00034 -0.00742 0.00016
Hg6 -0.00050 -0.00028 0.00017

Ag6 moved by 0.00000 0.01500 0.00000; energy -177979.985377
O1 0.00012 -0.00001 0.00029
O2 -0.00003 -0.00004 -0.00035
O3 0.00000 -0.00004 -0.00010
O4 -0.00011 -0.00018 -0.00023
O5 0.00002 0.00005 0.00013
O6 0.00013 -0.00002 -0.00033
O7 0.00026 -0.00004 -0.00074
O8 0.00000 -0.00021 -0.00040
O9 -0.00010 0.00000 0.00029
O10 -0.00008 0.00000 -0.00025
O11 -0.00025 0.00003 -0.00008
O12 0.00010 -0.00017 -0.00019
Na1 -0.00007 -0.00004 0.00018
Na2 0.00025 0.00027 0.00057
Na3 0.00016 0.00008 0.00017
Na4 -0.00006 -0.00031 0.00031
Na5 -0.00006 0.00003 0.00003
Na6 0.00004 0.00009 0.00023
Ag1 0.00000 0.00052 0.00026
Ag2 -0.00014 -0.00011 -0.00023
Ag3 0.00012 0.01276 0.00022
Ag4 -0.00016 0.00005 -0.00002
Ag5 0.00007 -0.00074 -0.00002
Ag6 0.00108 -0.03285 -0.00045
In1 0.00023 -0.00005 0.00001
In2 0.00002 0.00006 0.00037
In3 -0.00006 -0.00008 -0.00059
In4 -0.00002 -0.00004 0.00065
In5 -0.00036 0.00009 -0.00061
In6 -0.00009 0.00005 0.00045
Hg1 -0.00009 -0.00011 -0.00001
Hg2 0.00013 0.00472 0.00068
Hg3 0.00001 0.00735 0.00026
Hg4 0.00012 0.00057 0.00001
Hg5 -0.00105 0.00750 -0.00042
Hg6 -0.00011 0.00083 -0.00009

Ag6 moved by -0.01473 0.00282 -0.00003; energy -177979.985343
O1 0.00003 0.00001 0.00007
O2 0.00005 -0.00005 -0.00063
O3 -0.00001 -0.00002 0.00021
O4 -0.00032 0.00018 -0.00030
O5 0.00012 0.00005 -0.00012
O6 -0.00004 -0.00002 -0.00049
O7 0.00042 -0.00003 -0.00090
O8 0.00039 -0.00025 -0.00102
O9 -0.00010 -0.00001 0.00015
O10 0.00002 0.00000 -0.00041
O11 -0.00028 -0.00004 -0.00082
O12 0.00029 -0.00018 0.00006
Na1 -0.00003 -0.00004 0.00036
Na2 -0.00039 0.00025 0.00048
Na3 0.00016 0.00008 0.00034
Na4 0.00005 -0.00029 -0.00073
Na5 -0.00010 0.00003 0.00019
Na6 -0.00011 0.00007 0.00024
Ag1 -0.00142 0.00016 0.00104
Ag2 -0.00001 -0.00019 -0.00002
Ag3 -0.00626 0.00227 0.01620
Ag4 -0.00012 0.00008 0.00000
Ag5 0.00123 -0.00022 0.00074
Ag6 0.04769 -0.00714 -0.00034
In1 0.00041 -0.00008 0.00018
In2 0.00036 0.00005 0.00070
In3 0.00014 -0.00008 -0.00021
In4 -0.00010 -0.00005 0.00077
In5 -0.00076 0.00009 -0.00045
In6 -0.00033 0.00004 0.00066
Hg1 -0.00037 -0.00003 0.00000
Hg2 -0.00064 0.00119 0.00988
Hg3 -0.01012 0.00129 -0.01512
Hg4 0.00020 0.00016 0.00012
Hg5 -0.02432 0.00219 -0.01153
Hg6 -0.00570 0.00052 0.00068

Ag6 moved by 0.01473 -0.00282 0.00003; energy -177979.985220
O1 0.00021 0.00002 0.00052
O2 -0.00009 -0.00005 -0.00006
O3 -0.00003 -0.00002 -0.00030
O4 0.00012 0.00036 -0.00016
O5 -0.00009 0.00005 0.00041
O6 0.00028 -0.00002 -0.00015
O7 0.00016 -0.00002 -0.00056
O8 -0.00043 -0.00026 0.00030
O9 -0.00010 -0.00002 0.00044
O10 -0.00015 0.00000 -0.00006
O11 -0.00025 -0.00006 0.00055
O12 -0.00011 -0.00018 -0.00046
Na1 -0.00010 -0.00004 -0.00002
Na2 0.00092 0.00024 0.00064
Na3 0.00015 0.00008 -0.00001
Na4 -0.00018 -0.00027 0.00136
Na5 -0.00003 0.00003 -0.00014
Na6 0.00011 0.00005 0.00013
Ag1 0.00155 0.00015 -0.00041
Ag2 -0.00016 -0.00021 -0.00053
Ag3 0.00648 -0.00226 -0.01563
Ag4 -0.00013 0.00006 -0.00007
Ag5 -0.00090 -0.00001 -0.00079
Ag6 -0.04700 0.00697 0.00017
In1 0.00003 -0.00009 -0.00017
In2 -0.00025 0.00005 0.00003
In3 -0.00027 -0.00007 -0.00103
In4 0.00004 -0.00005 0.00046
In5 0.00008 0.00009 -0.00078
In6 0.00010 0.00004 0.00022
Hg1 0.00040 -0.00015 0.00015
Hg2 0.00135 -0.00129 -0.00988
Hg3 0.01009 -0.00148 0.01568
Hg4 -0.00020 0.00015 -0.00015
Hg5 0.02295 -0.00180 0.01089
Hg6 0.00544 0.00003 -0.00062

Ag6 moved by -0.00158 0.00116 -0.01487; energy -177979.985304
O1 -0.00002 0.00001 0.00094
O2 -0.00005 -0.00005 0.00025
O3 -0.00005 -0.00002 0.00035
O4 0.00022 0.00022 0.00099
O5 0.00004 0.00005 0.00068
O6 0.00015 -0.00002 0.00027
O7 0.00020 -0.00003 -0.00007
O8 -0.00078 -0.00024 -0.00001
O9 0.00002 -0.00001 0.00088
O10 -0.00010 0.00000 0.00034
O11 -0.00008 -0.00004 0.00045
O12 0.00040 -0.00018 0.00012
Na1 -0.00007 -0.00004 -0.00033
Na2 0.00034 0.00025 0.00086
Na3 0.00016 0.00008 -0.00031
Na4 -0.00092 -0.00029 -0.00082
Na5 -0.00006 0.00003 -0.00045
Na6 0.00013 0.00006 -0.00013
Ag1 0.00104 0.00018 -0.00045
Ag2 -0.00028 -0.00020 -0.00054
Ag3 0.01582 0.00104 -0.01800
Ag4 -0.00036 0.00010 -0.00032
Ag5 0.00093 -0.00016 0.00062
Ag6 0.00463 -0.00239 0.04381
In1 -0.00013 -0.00008 -0.00091
In2 -0.00003 0.00005 -0.00030
In3 0.00022 -0.00007 -0.00126
In4 0.00004 -0.00004 0.00000
In5 -0.00024 0.00009 -0.00107
In6 -0.00009 0.00004 -0.00024
Hg1 0.00045 -0.00008 -0.00027
Hg2 0.00764 -0.00030 -0.01017
Hg3 -0.01744 0.00052 -0.01397
Hg4 0.00035 0.00014 -0.00197
Hg5 -0.01278 0.00100 -0.00027
Hg6 0.00072 0.00039 0.00129

Ag6 moved by 0.00158 -0.00116 0.01487; energy -177979.985309
O1 0.00027 0.00002 -0.00035
O2 0.00001 -0.00005 -0.00094
O3 0.00002 -0.00001 -0.00043
O4 -0.00041 0.00032 -0.00145
O5 -0.00001 0.00004 -0.00039
O6 0.00008 -0.00001 -0.00090
O7 0.00037 -0.00002 -0.00139
O8 0.00073 -0.00027 -0.00071
O9 -0.00022 -0.00002 -0.00030
O10 -0.00003 0.00000 -0.00081
O11 -0.00045 -0.00005 -0.00072
O12 -0.00022 -0.00019 -0.00053
Na1 -0.00006 -0.00004 0.00067
Na2 0.00019 0.00023 0.00027
Na3 0.00015 0.00008 0.00064
Na4 0.00077 -0.00027 0.00140
Na5 -0.00007 0.00003 0.00050
Na6 -0.00014 0.00006 0.00050
Ag1 -0.00090 0.00012 0.00107
Ag2 0.00013 -0.00020 -0.00003
Ag3 -0.01631 -0.00135 0.01881
Ag4 0.00012 0.00004 0.00025
Ag5 -0.00059 -0.00007 -0.00065
Ag6 -0.00499 0.00258 -0.04465
In1 0.00057 -0.00008 0.00094
In2 0.00015 0.00005 0.00101
In3 -0.00036 -0.00007 0.00003
In4 -0.00011 -0.00005 0.00120
In5 -0.00044 0.00009 -0.00014
In6 -0.00015 0.00004 0.00111
Hg1 -0.00045 -0.00010 0.00044
Hg2 -0.00646 0.00033 0.00986
Hg3 0.01796 -0.00062 0.01451
Hg4 -0.00034 0.00017 0.00197
Hg5 0.01258 -0.00087 0.00035
Hg6 -0.00140 0.00017 -0.00117

In1 moved by 0.00000 -0.01500 0.00000; energy -177979.984192
O1 -0.00006 -0.00515 0.00043
O2 -0.00002 -0.00014 -0.00035
O3 -0.00002 -0.00002 -0.00005
O4 0.00207 -0.09110 0.00253
O5 0.00003 0.00042 0.00014
O6 0.00012 -0.00006 -0.00032
O7 0.00028 -0.00002 -0.00074
O8 -0.00004 0.00011 -0.00037
O9 -0.00201 -0.06155 -0.00201
O10 -0.00007 -0.00002 -0.00024
O11 -0.00027 -0.00005 -0.00013
O12 0.00026 -0.00615 -0.00033
Na1 -0.00005 -0.00392 0.00011
Na2 0.00027 0.00017 0.00056
Na3 0.00015 0.00001 0.00017
Na4 -0.00008 -0.00569 0.00042
Na5 -0.00004 0.00138 0.00007
Na6 0.00000 0.00006 0.00018
Ag1 0.00006 0.00016 0.00031
Ag2 -0.00008 -0.00020 -0.00028
Ag3 0.00015 -0.00010 0.00002
Ag4 -0.00012 0.00007 -0.00003
Ag5 0.00016 -0.00013 -0.00001
Ag6 -0.00007 -0.00001 0.00000
In1 0.00003 0.19329 -0.00057
In2 0.00005 0.00005 0.00037
In3 0.00010 -0.01169 -0.00059
In4 -0.00003 -0.00005 0.00062
In5 -0.00060 -0.00989 -0.00059
In6 -0.00012 0.00005 0.00044
Hg1 0.00001 -0.00009 0.00007
Hg2 0.00036 -0.00022 0.00017
Hg3 -0.00015 -0.00001 -0.00004
Hg4 0.00001 0.00015 -0.00001
Hg5 0.00002 0.00005 0.00000
Hg6 -0.00032 0.00027 0.00005

In1 moved by 0.00000 0.01500 0.00000; energy -177979.984190
O1 -0.00014 0.00517 0.00047
O2 -0.00002 0.00003 -0.00035
O3 -0.00002 -0.00002 -0.00004
O4 0.00220 0.09165 0.00276
O5 0.00005 -0.00032 0.00014
O6 0.00012 0.00002 -0.00032
O7 0.00029 -0.00003 -0.00073
O8 -0.00004 -0.00062 -0.00036
O9 -0.00181 0.06151 -0.00175
O10 -0.00006 0.00002 -0.00023
O11 -0.00026 -0.00005 -0.00013
O12 0.00022 0.00578 -0.00031
Na1 -0.00004 0.00384 0.00010
Na2 0.00026 0.00031 0.00057
Na3 0.00015 0.00015 0.00017
Na4 -0.00008 0.00513 0.00041
Na5 -0.00004 -0.00132 0.00006
Na6 0.00000 0.00006 0.00018
Ag1 0.00006 0.00015 0.00032
Ag2 -0.00008 -0.00021 -0.00028
Ag3 0.00015 -0.00009 0.00001
Ag4 -0.00012 0.00007 -0.00004
Ag5 0.00016 -0.00011 -0.00002
Ag6 -0.00007 0.00007 0.00000
In1 -0.00039 -0.19345 -0.00105
In2 0.00006 0.00005 0.00035
In3 0.00022 0.01154 -0.00059
In4 -0.00004 -0.00005 0.00059
In5 -0.00053 0.01007 -0.00059
In6 -0.00011 0.00003 0.00043
Hg1 0.00002 -0.00009 0.00007
Hg2 0.00037 0.00023 0.00016
Hg3 -0.00014 -0.00002 -0.00004
Hg4 0.00001 0.00016 -0.00001
Hg5 0.00001 0.00003 -0.00001
Hg6 -0.00032 0.00029 0.00005

In1 moved by -0.01473 0.00282 -0.00003; energy -177979.983344
O1 -0.04593 0.00109 0.02642
O2 -0.00450 -0.00003 0.00213
O3 0.00120 -0.00002 0.00019
O4 -0.05778 0.01651 -0.02887
O5 0.02995 -0.00002 0.00371
O6 0.00177 -0.00001 -0.00484
O7 0.00015 -0.00002 0.00046
O8 0.02724 -0.00033 0.00448
O9 -0.05264 0.01211 -0.02918
O10 0.00274 0.00000 0.00408
O11 -0.00124 -0.00004 0.00043
O12 -0.03021 0.00090 0.01184
Na1 0.01092 0.00069 0.01037
Na2 -0.00615 0.00025 0.00382
Na3 -0.00749 0.00009 0.00222
Na4 0.00966 0.00075 0.01282
Na5 -0.00611 -0.00023 -0.01379
Na6 -0.00015 0.00006 -0.00018
Ag1 0.00005 0.00015 -0.00006
Ag2 -0.00005 -0.00021 -0.00041
Ag3 0.00001 -0.00010 -0.00053
Ag4 -0.00008 0.00006 -0.00045
Ag5 0.00039 -0.00013 0.00002
Ag6 0.00012 0.00003 -0.00037
In1 0.30549 -0.03601 0.02997
In2 0.00251 0.00005 0.00229
In3 -0.08833 0.00194 -0.01714
In4 -0.00371 -0.00005 -0.00097
In5 -0.08703 0.00198 -0.00990
In6 0.00100 0.00004 -0.00246
Hg1 -0.00016 -0.00005 0.00007
Hg2 -0.00109 0.00012 -0.00505
Hg3 0.00005 -0.00001 0.00036
Hg4 -0.00020 0.00013 0.00001
Hg5 -0.00015 0.00001 -0.00135
Hg6 -0.00027 0.00027 -0.00014

In1 moved by 0.01473 -0.00282 0.00003; energy -177979.983330
O1 0.05110 -0.00090 -0.02912
O2 0.00447 -0.00007 -0.00284
O3 -0.00124 -0.00002 -0.00026
O4 0.05782 -0.01764 0.02990
O5 -0.02987 0.00012 -0.00336
O6 -0.00152 -0.00002 0.00425
O7 0.00041 -0.00002 -0.00191
O8 -0.02731 -0.00019 -0.00535
O9 0.05198 -0.01082 0.02833
O10 -0.00289 -0.00001 -0.00451
O11 0.00071 -0.00005 -0.00067
O12 0.02686 -0.00137 -0.00973
Na1 -0.01118 -0.00078 -0.01001
Na2 0.00665 0.00023 -0.00259
Na3 0.00781 0.00007 -0.00197
Na4 -0.00965 -0.00129 -0.01220
Na5 0.00604 0.00028 0.01372
Na6 0.00014 0.00006 0.00054
Ag1 0.00006 0.00015 0.00069
Ag2 -0.00012 -0.00020 -0.00015
Ag3 0.00028 -0.00009 0.00056
Ag4 -0.00016 0.00008 0.00038
Ag5 -0.00008 -0.00011 -0.00005
Ag6 -0.00026 0.00003 0.00036
In1 -0.30639 0.03614 -0.02908
In2 -0.00242 0.00005 -0.00159
In3 0.08938 -0.00227 0.01603
In4 0.00364 -0.00005 0.00216
In5 0.08529 -0.00164 0.00863
In6 -0.00121 0.00004 0.00334
Hg1 0.00019 -0.00013 0.00006
Hg2 0.00178 -0.00011 0.00535
Hg3 -0.00034 -0.00001 -0.00044
Hg4 0.00021 0.00018 -0.00003
Hg5 0.00018 0.00006 0.00133
Hg6 -0.00038 0.00029 0.00023

In1 moved by -0.00158 0.00116 -0.01487; energy -177979.983799
O1 0.01189 0.00038 -0.04833
O2 -0.00168 -0.00004 0.01376
O3 0.00171 0.00000 0.00793
O4 -0.02979 0.00668 -0.08569
O5 0.00631 0.00002 -0.01108
O6 -0.00132 -0.00001 0.00549
O7 0.00103 -0.00002 0.00546
O8 0.00268 -0.00028 -0.01231
O9 -0.02419 0.00493 -0.08053
O10 0.00311 0.00000 0.00713
O11 -0.00178 -0.00004 0.00994
O12 0.00284 0.00027 -0.04533
Na1 0.01263 0.00028 -0.02112
Na2 0.00087 0.00025 0.00064
Na3 0.00061 0.00008 -0.00237
Na4 0.01106 0.00013 -0.02200
Na5 -0.01317 -0.00008 -0.01642
Na6 -0.00019 0.00005 -0.00300
Ag1 -0.00008 0.00015 0.00053
Ag2 -0.00106 -0.00020 -0.00424
Ag3 0.00032 -0.00009 0.00013
Ag4 -0.00008 0.00007 -0.00430
Ag5 0.00015 -0.00014 -0.00007
Ag6 0.00013 0.00003 -0.00098
In1 0.06253 -0.01459 0.24072
In2 0.00286 0.00005 -0.00940
In3 -0.02202 0.00082 0.04794
In4 -0.00226 -0.00005 -0.00734
In5 -0.02075 0.00087 0.05028
In6 -0.00069 0.00003 -0.01062
Hg1 0.00035 -0.00004 0.00019
Hg2 -0.00141 0.00016 -0.00566
Hg3 -0.00032 -0.00002 0.00032
Hg4 -0.00017 0.00011 0.00008
Hg5 -0.00001 0.00000 0.00034
Hg6 -0.00012 0.00026 -0.00011

In1 moved by 0.00158 -0.00116 0.01487; energy -177979.983786
O1 -0.01073 -0.00038 0.04859
O2 0.00163 -0.00006 -0.01432
O3 -0.00175 -0.00003 -0.00802
O4 0.03187 -0.00709 0.08694
O5 -0.00630 0.00007 0.01128
O6 0.00153 -0.00002 -0.00616
O7 -0.00044 -0.00002 -0.00692
O8 -0.00271 -0.00023 0.01166
O9 0.02195 -0.00426 0.07954
O10 -0.00321 -0.00001 -0.00762
O11 0.00123 -0.00006 -0.01016
O12 -0.00353 -0.00061 0.04544
Na1 -0.01253 -0.00034 0.02124
Na2 -0.00035 0.00024 0.00045
Na3 -0.00029 0.00007 0.00277
Na4 -0.01144 -0.00072 0.02297
Na5 0.01277 0.00013 0.01633
Na6 0.00018 0.00006 0.00336
Ag1 0.00020 0.00016 0.00010
Ag2 0.00090 -0.00020 0.00367
Ag3 -0.00002 -0.00009 -0.00010
Ag4 -0.00016 0.00007 0.00422
Ag5 0.00016 -0.00010 0.00004
Ag6 -0.00026 0.00003 0.00098
In1 -0.06208 0.01469 -0.24093
In2 -0.00270 0.00005 0.01012
In3 0.02157 -0.00098 -0.04929
In4 0.00218 -0.00004 0.00858
In5 0.02037 -0.00068 -0.05144
In6 0.00041 0.00005 0.01146
Hg1 -0.00032 -0.00014 -0.00006
Hg2 0.00212 -0.00015 0.00594
Hg3 0.00003 0.00000 -0.00040
Hg4 0.00018 0.00020 -0.00010
Hg5 0.00003 0.00007 -0.00034
Hg6 -0.00054 0.00030 0.00019

In2 moved by 0.00000 -0.01500 0.00000; energy -177979.984295
O1 0.00012 -0.00004 0.00030
O2 0.00019 -0.00596 -0.00049
O3 -0.00016 -0.00408 0.00004
O4 -0.00010 0.00027 -0.00022
O5 0.00001 0.00003 0.00014
O6 0.00163 -0.05983 0.00161
O7 0.00029 0.00035 -0.00075
O8 -0.00002 -0.00025 -0.00037
O9 -0.00010 -0.00006 0.00030
O10 -0.00010 0.00041 -0.00024
O11 -0.00268 -0.08827 -0.00295
O12 0.00010 -0.00018 -0.00020
Na1 -0.00008 -0.00350 0.00024
Na2 0.00026 0.00024 0.00057
Na3 0.00014 0.00122 0.00014
Na4 -0.00007 -0.00028 0.00032
Na5 -0.00006 -0.00005 0.00002
Na6 0.00000 -0.00001 0.00019
Ag1 0.00006 0.00016 0.00032
Ag2 -0.00006 0.00138 -0.00031
Ag3 0.00014 -0.00008 0.00002
Ag4 -0.00012 0.00006 -0.00001
Ag5 0.00016 -0.00009 -0.00001
Ag6 -0.00007 0.00002 0.00000
In1 0.00022 -0.00008 0.00000
In2 0.00100 0.17935 0.00127
In3 -0.00006 -0.00007 -0.00062
In4 0.00013 -0.01041 0.00062
In5 -0.00034 0.00009 -0.00061
In6 -0.00035 -0.01079 0.00045
Hg1 0.00001 -0.00006 0.00006
Hg2 0.00037 0.00001 0.00017
Hg3 -0.00014 -0.00001 -0.00005
Hg4 0.00001 0.00021 -0.00001
Hg5 0.00001 0.00004 0.00000
Hg6 -0.00033 0.00027 0.00005

In2 moved by 0.00000 0.01500 0.00000; energy -177979.984298
O1 0.00012 0.00007 0.00030
O2 0.00013 0.00585 -0.00047
O3 -0.00031 0.00405 0.00011
O4 -0.00010 0.00027 -0.00023
O5 0.00001 0.00006 0.00014
O6 0.00201 0.05981 0.00212
O7 0.00031 -0.00039 -0.00074
O8 -0.00002 -0.00026 -0.00036
O9 -0.00010 0.00003 0.00030
O10 -0.00009 -0.00042 -0.00023
O11 -0.00239 0.08817 -0.00261
O12 0.00009 -0.00018 -0.00020
Na1 -0.00008 0.00342 0.00023
Na2 0.00026 0.00024 0.00057
Na3 0.00013 -0.00106 0.00012
Na4 -0.00006 -0.00028 0.00032
Na5 -0.00006 0.00011 0.00002
Na6 -0.00001 0.00012 0.00019
Ag1 0.00006 0.00014 0.00032
Ag2 -0.00011 -0.00178 -0.00018
Ag3 0.00015 -0.00011 0.00001
Ag4 -0.00013 0.00008 -0.00006
Ag5 0.00016 -0.00015 -0.00001
Ag6 -0.00007 0.00004 -0.00001
In1 0.00022 -0.00008 0.00000
In2 0.00038 -0.17926 0.00027
In3 -0.00007 -0.00008 -0.00061
In4 0.00026 0.01031 0.00062
In5 -0.00034 0.00009 -0.00061
In6 -0.00029 0.01087 0.00045
Hg1 0.00001 -0.00012 0.00007
Hg2 0.00036 0.00000 0.00016
Hg3 -0.00015 -0.00001 -0.00003
Hg4 0.00001 0.00010 -0.00001
Hg5 0.00002 0.00004 -0.00001
Hg6 -0.00032 0.00028 0.00005

In2 moved by -0.01473 0.00282 -0.00003; energy -177979.983341
O1 -0.00388 0.00002 0.00227
O2 -0.04338 0.00100 0.02541
O3 -0.04286 0.00081 0.00766
O4 -0.00115 0.00027 -0.00017
O5 0.00252 0.00005 0.00351
O6 -0.04771 0.01041 -0.02675
O7 0.02650 -0.00010 0.00337
O8 -0.00003 -0.00026 0.00043
O9 0.00153 -0.00001 -0.00437
O10 0.02701 -0.00007 0.00223
O11 -0.05619 0.01726 -0.02491
O12 0.00101 -0.00018 -0.00043
Na1 0.01057 0.00063 0.00947
Na2 0.00005 0.00024 0.00037
Na3 -0.00517 -0.00013 -0.01194
Na4 0.00009 -0.00028 0.00034
Na5 -0.00706 0.00004 0.00236
Na6 -0.00538 0.00007 0.00257
Ag1 -0.00016 0.00016 -0.00004
Ag2 0.00809 -0.00039 0.01646
Ag3 0.00044 -0.00009 -0.00049
Ag4 -0.00115 0.00009 -0.01351
Ag5 0.00054 -0.00016 0.00138
Ag6 0.00024 0.00007 -0.00013
In1 0.00269 -0.00008 0.00250
In2 0.30556 -0.03352 0.02726
In3 0.00073 -0.00008 -0.00272
In4 -0.08458 0.00173 -0.00973
In5 -0.00366 0.00009 -0.00148
In6 -0.08409 0.00210 -0.01064
Hg1 -0.00048 -0.00013 -0.00056
Hg2 0.00045 0.00002 -0.00011
Hg3 -0.00009 -0.00003 0.00027
Hg4 -0.00009 0.00010 -0.00009
Hg5 -0.00011 0.00005 0.00022
Hg6 -0.00082 0.00029 -0.00004

In2 moved by 0.01473 -0.00282 0.00003; energy -177979.983344
O1 0.00411 0.00000 -0.00168
O2 0.03914 -0.00124 -0.02312
O3 0.04755 -0.00070 -0.01063
O4 0.00094 0.00027 -0.00032
O5 -0.00247 0.00004 -0.00327
O6 0.04831 -0.01169 0.02742
O7 -0.02587 0.00005 -0.00472
O8 -0.00001 -0.00026 -0.00119
O9 -0.00174 -0.00003 0.00489
O10 -0.02717 0.00007 -0.00279
O11 0.05527 -0.01569 0.02304
O12 -0.00082 -0.00018 0.00000
Na1 -0.01058 -0.00069 -0.00914
Na2 0.00047 0.00024 0.00078
Na3 0.00542 0.00030 0.01238
Na4 -0.00022 -0.00028 0.00032
Na5 0.00692 0.00001 -0.00222
Na6 0.00538 0.00005 -0.00230
Ag1 0.00028 0.00014 0.00067
Ag2 -0.00834 -0.00001 -0.01706
Ag3 -0.00015 -0.00009 0.00054
Ag4 0.00093 0.00006 0.01348
Ag5 -0.00024 -0.00007 -0.00145
Ag6 -0.00038 -0.00001 0.00012
In1 -0.00223 -0.00008 -0.00245
In2 -0.30585 0.03315 -0.02652
In3 -0.00087 -0.00007 0.00151
In4 0.08559 -0.00199 0.01107
In5 0.00296 0.00009 0.00031
In6 0.08267 -0.00184 0.01151
Hg1 0.00050 -0.00005 0.00071
Hg2 0.00028 -0.00002 0.00045
Hg3 -0.00021 0.00001 -0.00035
Hg4 0.00011 0.00021 0.00007
Hg5 0.00014 0.00002 -0.00023
Hg6 0.00018 0.00027 0.00014

In2 moved by -0.00158 0.00116 -0.01487; energy -177979.983914
O1 -0.00118 0.00002 0.01435
O2 0.00664 0.00041 -0.04616
O3 0.01460 0.00024 -0.04476
O4 -0.00055 0.00026 0.00941
O5 0.00258 0.00005 0.00795
O6 -0.01896 0.00396 -0.07936
O7 0.00340 -0.00005 -0.01527
O8 -0.00021 -0.00025 0.00779
O9 -0.00129 -0.00001 0.00660
O10 0.00616 -0.00003 -0.01085
O11 -0.03840 0.00701 -0.07503
O12 0.00053 -0.00018 0.00676
Na1 0.01145 0.00022 -0.02098
Na2 0.00066 0.00024 -0.00354
Na3 -0.01172 -0.00001 -0.01597
Na4 -0.00067 -0.00028 -0.00380
Na5 0.00061 0.00003 -0.00303
Na6 0.00028 0.00007 0.00219
Ag1 -0.00018 0.00014 0.00045
Ag2 0.00625 -0.00032 -0.01508
Ag3 0.00046 -0.00007 -0.00016
Ag4 -0.00205 0.00008 -0.01269
Ag5 -0.00009 -0.00014 0.00036
Ag6 0.00031 0.00003 -0.00071
In1 0.00243 -0.00008 -0.00970
In2 0.05987 -0.01332 0.22514
In3 -0.00124 -0.00008 -0.01278
In4 -0.02443 0.00075 0.05008
In5 -0.00118 0.00009 -0.00878
In6 -0.01464 0.00088 0.05066
Hg1 0.00098 -0.00007 -0.00095
Hg2 0.00039 0.00009 -0.00285
Hg3 -0.00017 -0.00003 0.00022
Hg4 -0.00003 0.00009 -0.00003
Hg5 -0.00010 0.00001 0.00062
Hg6 -0.00051 0.00025 -0.00007

In2 moved by 0.00158 -0.00116 0.01487; energy -177979.983910
O1 0.00142 0.00000 -0.01387
O2 -0.00771 -0.00048 0.04597
O3 -0.01376 -0.00031 0.04447
O4 0.00037 0.00028 -0.00988
O5 -0.00259 0.00004 -0.00763
O6 0.02126 -0.00470 0.08057
O7 -0.00284 0.00001 0.01371
O8 0.00015 -0.00026 -0.00853
O9 0.00112 -0.00002 -0.00598
O10 -0.00628 0.00003 0.01047
O11 0.03556 -0.00623 0.07340
O12 -0.00033 -0.00018 -0.00716
Na1 -0.01181 -0.00032 0.02155
Na2 -0.00014 0.00024 0.00468
Na3 0.01228 0.00017 0.01643
Na4 0.00054 -0.00028 0.00445
Na5 -0.00075 0.00002 0.00301
Na6 -0.00028 0.00005 -0.00175
Ag1 0.00030 0.00016 0.00018
Ag2 -0.00630 -0.00009 0.01439
Ag3 -0.00017 -0.00012 0.00019
Ag4 0.00176 0.00006 0.01261
Ag5 0.00040 -0.00009 -0.00040
Ag6 -0.00044 0.00003 0.00071
In1 -0.00205 -0.00008 0.00971
In2 -0.05951 0.01327 -0.22522
In3 0.00116 -0.00007 0.01159
In4 0.02406 -0.00085 -0.04898
In5 0.00050 0.00009 0.00754
In6 0.01477 -0.00079 -0.04973
Hg1 -0.00094 -0.00011 0.00107
Hg2 0.00033 -0.00008 0.00318
Hg3 -0.00012 0.00001 -0.00031
Hg4 0.00005 0.00021 0.00000
Hg5 0.00012 0.00007 -0.00063
Hg6 -0.00014 0.00031 0.00017

In3 moved by 0.00000 -0.01500 0.00000; energy -177979.984503
O1 -0.00163 -0.05884 -0.00210
O2 -0.00002 -0.00007 -0.00035
O3 -0.00002 -0.00002 -0.00005
O4 0.00025 -0.00346 -0.00043
O5 -0.00011 -0.00619 0.00024
O6 0.00012 -0.00006 -0.00032
O7 0.00029 -0.00002 -0.00074
O8 0.00173 -0.06300 0.00152
O9 -0.00008 0.00045 0.00028
O10 -0.00007 -0.00005 -0.00024
O11 -0.00026 -0.00005 -0.00013
O12 0.00007 0.00024 -0.00019
Na1 -0.00004 0.00115 0.00022
Na2 0.00022 0.00278 0.00051
Na3 0.00017 -0.00324 0.00012
Na4 -0.00006 -0.00032 0.00032
Na5 -0.00007 -0.00005 0.00003
Na6 0.00000 0.00006 0.00019
Ag1 0.00006 0.00016 0.00031
Ag2 -0.00008 -0.00020 -0.00028
Ag3 0.00015 -0.00009 0.00002
Ag4 -0.00012 0.00007 -0.00003
Ag5 0.00016 -0.00012 -0.00002
Ag6 -0.00007 0.00004 0.00000
In1 -0.00009 -0.01170 0.00000
In2 0.00005 0.00005 0.00037
In3 -0.00013 0.15181 0.00005
In4 -0.00003 -0.00005 0.00062
In5 -0.00018 -0.00945 -0.00062
In6 -0.00012 0.00004 0.00045
Hg1 0.00001 -0.00009 0.00006
Hg2 0.00036 -0.00028 0.00019
Hg3 -0.00014 -0.00001 -0.00004
Hg4 0.00001 0.00015 -0.00001
Hg5 0.00002 0.00004 0.00000
Hg6 -0.00033 0.00030 0.00005

In3 moved by 0.00000 0.01500 0.00000; energy -177979.984502
O1 -0.00138 0.05885 -0.00174
O2 -0.00002 -0.00003 -0.00034
O3 -0.00002 -0.00002 -0.00004
O4 0.00013 0.00400 -0.00036
O5 -0.00015 0.00629 0.00027
O6 0.00012 0.00003 -0.00032
O7 0.00029 -0.00002 -0.00073
O8 0.00210 0.06250 0.00196
O9 -0.00007 -0.00049 0.00029
O10 -0.00007 0.00004 -0.00024
O11 -0.00026 -0.00005 -0.00013
O12 0.00008 -0.00061 -0.00020
Na1 -0.00004 -0.00123 0.00020
Na2 0.00021 -0.00229 0.00049
Na3 0.00017 0.00340 0.00010
Na4 -0.00007 -0.00024 0.00032
Na5 -0.00007 0.00011 0.00003
Na6 0.00000 0.00006 0.00018
Ag1 0.00006 0.00015 0.00032
Ag2 -0.00008 -0.00021 -0.00028
Ag3 0.00015 -0.00009 0.00002
Ag4 -0.00012 0.00007 -0.00003
Ag5 0.00016 -0.00011 -0.00002
Ag6 -0.00007 0.00002 0.00000
In1 0.00002 0.01153 0.00001
In2 0.00006 0.00004 0.00035
In3 -0.00078 -0.15196 -0.00074
In4 -0.00003 -0.00004 0.00060
In5 -0.00011 0.00963 -0.00062
In6 -0.00012 0.00004 0.00043
Hg1 0.00001 -0.00009 0.00007
Hg2 0.00036 0.00029 0.00016
Hg3 -0.00014 -0.00001 -0.00004
Hg4 0.00001 0.00016 -0.00001
Hg5 0.00001 0.00003 -0.00001
Hg6 -0.00032 0.00027 0.00005

In3 moved by -0.01473 0.00282 -0.00003; energy -177979.983178
O1 -0.04974 0.01155 -0.02682
O2 0.00239 -0.00005 0.00241
O3 -0.00103 -0.00002 -0.00085
O4 -0.06548 0.00096 0.02768
O5 -0.02888 0.00129 0.01445
O6 -0.00388 -0.00001 0.00077
O7 0.00129 -0.00002 -0.00181
O8 -0.05408 0.01066 -0.02560
O9 0.02901 -0.00011 0.00387
O10 0.00158 0.00000 -0.00595
O11 -0.00036 -0.00005 0.00006
O12 0.02978 -0.00026 0.00396
Na1 -0.00512 -0.00027 -0.01148
Na2 -0.00630 -0.00022 -0.01667
Na3 0.01069 0.00070 0.01057
Na4 -0.00560 -0.00028 0.00267
Na5 -0.00732 0.00004 0.00293
Na6 0.00005 0.00006 0.00059
Ag1 0.00023 0.00014 0.00056
Ag2 -0.00001 -0.00019 -0.00007
Ag3 0.00024 -0.00007 -0.00004
Ag4 -0.00016 0.00007 0.00013
Ag5 0.00007 -0.00012 -0.00012
Ag6 0.00014 0.00002 0.00026
In1 -0.08924 0.00211 -0.01210
In2 0.00086 0.00005 -0.00094
In3 0.32502 -0.02808 0.03062
In4 0.00245 -0.00004 0.00419
In5 -0.08592 0.00174 -0.00865
In6 -0.00342 0.00004 0.00037
Hg1 0.00034 -0.00013 0.00027
Hg2 0.00333 -0.00004 0.00370
Hg3 -0.00029 0.00000 -0.00009
Hg4 -0.00010 0.00019 -0.00010
Hg5 -0.00010 0.00005 0.00050
Hg6 -0.00047 0.00026 0.00072

In3 moved by 0.01473 -0.00282 0.00003; energy -177979.983250
O1 0.04969 -0.01032 0.02619
O2 -0.00246 -0.00005 -0.00306
O3 0.00100 -0.00002 0.00078
O4 0.05929 -0.00063 -0.02442
O5 0.03262 -0.00109 -0.01675
O6 0.00413 -0.00002 -0.00142
O7 -0.00071 -0.00002 0.00036
O8 0.05466 -0.01259 0.02644
O9 -0.02916 0.00007 -0.00320
O10 -0.00170 -0.00001 0.00553
O11 -0.00017 -0.00005 -0.00029
O12 -0.02965 -0.00011 -0.00450
Na1 0.00506 0.00018 0.01171
Na2 0.00676 0.00072 0.01801
Na3 -0.01049 -0.00056 -0.01024
Na4 0.00546 -0.00028 -0.00191
Na5 0.00719 0.00001 -0.00295
Na6 -0.00006 0.00006 -0.00023
Ag1 -0.00011 0.00016 0.00006
Ag2 -0.00016 -0.00021 -0.00050
Ag3 0.00005 -0.00011 0.00007
Ag4 -0.00008 0.00007 -0.00021
Ag5 0.00025 -0.00011 0.00009
Ag6 -0.00027 0.00004 -0.00026
In1 0.08849 -0.00209 0.01203
In2 -0.00074 0.00005 0.00165
In3 -0.32304 0.02822 -0.03328
In4 -0.00254 -0.00005 -0.00300
In5 0.08634 -0.00172 0.00743
In6 0.00320 0.00004 0.00047
Hg1 -0.00031 -0.00006 -0.00013
Hg2 -0.00258 0.00005 -0.00343
Hg3 0.00000 -0.00002 0.00001
Hg4 0.00011 0.00012 0.00008
Hg5 0.00012 0.00002 -0.00051
Hg6 -0.00018 0.00030 -0.00062

In3 moved by -0.00158 0.00116 -0.01487; energy -177979.983910
O1 -0.02059 0.00470 -0.08206
O2 0.00207 -0.00005 0.00741
O3 0.00053 0.00000 0.00898
O4 0.02078 0.00054 -0.04669
O5 0.00282 0.00051 -0.04464
O6 -0.00078 -0.00001 0.01317
O7 0.00038 -0.00002 0.00466
O8 -0.02727 0.00402 -0.07387
O9 0.00541 -0.00005 -0.01118
O10 -0.00136 0.00000 0.00518
O11 -0.00004 -0.00004 0.00919
O12 0.00655 -0.00021 -0.01310
Na1 -0.01238 -0.00014 -0.01616
Na2 -0.01478 0.00006 -0.01674
Na3 0.01214 0.00035 -0.02030
Na4 -0.00009 -0.00028 0.00053
Na5 0.00039 0.00003 -0.00252
Na6 -0.00003 0.00005 -0.00285
Ag1 0.00006 0.00014 0.00064
Ag2 -0.00121 -0.00020 -0.00447
Ag3 0.00036 -0.00007 -0.00009
Ag4 -0.00009 0.00007 -0.00408
Ag5 0.00014 -0.00015 -0.00017
Ag6 0.00037 0.00000 -0.00066
In1 -0.02598 0.00082 0.04919
In2 -0.00199 0.00004 -0.01177
In3 0.06652 -0.01137 0.22249
In4 0.00191 -0.00005 -0.00795
In5 -0.01545 0.00083 0.04935
In6 0.00020 0.00004 -0.00710
Hg1 0.00063 -0.00007 0.00038
Hg2 0.00204 0.00010 -0.00569
Hg3 -0.00031 -0.00001 0.00038
Hg4 -0.00032 0.00013 0.00004
Hg5 -0.00027 0.00001 0.00033
Hg6 -0.00034 0.00025 0.00018

In3 moved by 0.00158 -0.00116 0.01487; energy -177979.983944
O1 0.01876 -0.00396 0.08064
O2 -0.00208 -0.00005 -0.00813
O3 -0.00058 -0.00003 -0.00906
O4 -0.02183 0.00004 0.04634
O5 -0.00192 -0.00044 0.04443
O6 0.00102 -0.00002 -0.01370
O7 0.00019 -0.00002 -0.00614
O8 0.02928 -0.00522 0.07446
O9 -0.00562 0.00001 0.01168
O10 0.00120 -0.00001 -0.00569
O11 -0.00047 -0.00006 -0.00943
O12 -0.00635 -0.00015 0.01279
Na1 0.01200 0.00005 0.01636
Na2 0.01566 0.00043 0.01811
Na3 -0.01161 -0.00018 0.02042
Na4 -0.00007 -0.00028 0.00005
Na5 -0.00051 0.00002 0.00264
Na6 0.00003 0.00006 0.00321
Ag1 0.00006 0.00017 -0.00001
Ag2 0.00104 -0.00021 0.00390
Ag3 -0.00007 -0.00012 0.00013
Ag4 -0.00015 0.00007 0.00401
Ag5 0.00018 -0.00009 0.00013
Ag6 -0.00050 0.00006 0.00065
In1 0.02675 -0.00097 -0.04903
In2 0.00206 0.00005 0.01245
In3 -0.06701 0.01116 -0.22266
In4 -0.00192 -0.00004 0.00917
In5 0.01444 -0.00066 -0.05056
In6 -0.00044 0.00004 0.00800
Hg1 -0.00061 -0.00012 -0.00025
Hg2 -0.00129 -0.00010 0.00600
Hg3 0.00002 -0.00001 -0.00046
Hg4 0.00034 0.00018 -0.00006
Hg5 0.00030 0.00006 -0.00033
Hg6 -0.00031 0.00032 -0.00008

In4 moved by 0.00000 -0.01500 0.00000; energy -177979.984276
O1 0.00012 -0.00003 0.00030
O2 -0.00005 0.00037 -0.00035
O3 -0.00186 -0.07657 -0.00255
O4 -0.00010 0.00027 -0.00022
O5 0.00002 -0.00004 0.00015
O6 0.00042 -0.00487 -0.00052
O7 0.00008 -0.00520 -0.00058
O8 -0.00002 -0.00026 -0.00036
O9 -0.00010 -0.00004 0.00029
O10 0.00183 -0.06968 0.00206
O11 -0.00025 0.00033 -0.00015
O12 0.00010 -0.00018 -0.00020
Na1 -0.00006 -0.00012 0.00017
Na2 0.00026 0.00024 0.00057
Na3 0.00013 -0.00387 0.00024
Na4 -0.00007 -0.00028 0.00032
Na5 -0.00009 0.00154 -0.00002
Na6 0.00002 -0.00412 0.00013
Ag1 0.00006 0.00015 0.00032
Ag2 -0.00008 0.00015 -0.00027
Ag3 0.00015 -0.00008 0.00001
Ag4 -0.00012 0.00011 -0.00003
Ag5 0.00016 -0.00015 -0.00002
Ag6 -0.00007 0.00003 0.00000
In1 0.00022 -0.00008 0.00000
In2 -0.00022 -0.01031 0.00038
In3 -0.00007 -0.00008 -0.00062
In4 -0.00005 0.18227 0.00087
In5 -0.00035 0.00009 -0.00061
In6 0.00008 -0.01000 0.00045
Hg1 0.00001 -0.00006 0.00007
Hg2 0.00037 0.00000 0.00017
Hg3 -0.00014 -0.00001 -0.00004
Hg4 0.00001 0.00016 -0.00001
Hg5 0.00001 0.00004 -0.00001
Hg6 -0.00033 0.00028 0.00004

In4 moved by 0.00000 0.01500 0.00000; energy -177979.984273
O1 0.00012 0.00005 0.00030
O2 -0.00003 -0.00047 -0.00034
O3 -0.00192 0.07654 -0.00260
O4 -0.00010 0.00027 -0.00023
O5 0.00001 0.00014 0.00014
O6 0.00031 0.00483 -0.00045
O7 0.00001 0.00515 -0.00055
O8 -0.00002 -0.00026 -0.00037
O9 -0.00010 0.00000 0.00029
O10 0.00193 0.06969 0.00222
O11 -0.00024 -0.00042 -0.00014
O12 0.00010 -0.00018 -0.00020
Na1 -0.00006 0.00004 0.00017
Na2 0.00026 0.00024 0.00057
Na3 0.00014 0.00402 0.00023
Na4 -0.00006 -0.00028 0.00032
Na5 -0.00010 -0.00148 -0.00003
Na6 0.00002 0.00424 0.00010
Ag1 0.00006 0.00016 0.00031
Ag2 -0.00009 -0.00056 -0.00029
Ag3 0.00015 -0.00010 0.00002
Ag4 -0.00012 0.00003 -0.00003
Ag5 0.00016 -0.00008 -0.00001
Ag6 -0.00007 0.00003 -0.00001
In1 0.00022 -0.00008 0.00000
In2 -0.00010 0.01041 0.00037
In3 -0.00007 -0.00007 -0.00062
In4 -0.00013 -0.18237 0.00075
In5 -0.00034 0.00008 -0.00061
In6 0.00013 0.01008 0.00043
Hg1 0.00001 -0.00012 0.00006
Hg2 0.00037 0.00000 0.00017
Hg3 -0.00015 -0.00001 -0.00004
Hg4 0.00001 0.00015 -0.00001
Hg5 0.00001 0.00003 0.00000
Hg6 -0.00032 0.00028 0.00005

In4 moved by -0.01473 0.00282 -0.00003; energy -177979.983157
O1 0.00164 0.00002 -0.00409
O2 0.03013 -0.00013 0.00321
O3 -0.04872 0.01512 -0.02427
O4 0.00123 0.00027 0.00016
O5 -0.00451 0.00006 0.00310
O6 -0.05852 0.00084 0.03246
O7 -0.04862 0.00106 0.02303
O8 -0.00110 -0.00025 0.00056
O9 0.00263 -0.00001 0.00475
O10 -0.05427 0.01232 -0.02962
O11 0.02541 -0.00012 0.00359
O12 0.00005 -0.00018 0.00126
Na1 -0.00763 -0.00003 0.00224
Na2 0.00041 0.00024 0.00004
Na3 0.01106 0.00083 0.01048
Na4 -0.00029 -0.00028 -0.00024
Na5 -0.00666 -0.00025 -0.01436
Na6 0.00647 0.00084 0.01384
Ag1 0.00000 0.00015 0.00070
Ag2 -0.00523 -0.00028 -0.01100
Ag3 -0.00005 -0.00008 0.00017
Ag4 -0.00141 0.00005 0.00074
Ag5 -0.00031 -0.00010 -0.00015
Ag6 -0.00014 0.00001 0.00007
In1 -0.00346 -0.00008 -0.00180
In2 -0.08560 0.00199 -0.01460
In3 0.00244 -0.00007 0.00102
In4 0.33098 -0.03419 0.00998
In5 0.00070 0.00009 -0.00403
In6 -0.08772 0.00179 -0.00650
Hg1 0.00050 -0.00008 0.00014
Hg2 0.00036 0.00002 -0.00002
Hg3 0.00012 -0.00001 -0.00046
Hg4 0.00016 0.00015 -0.00013
Hg5 0.00008 0.00003 -0.00011
Hg6 -0.00017 0.00025 -0.00016

In4 moved by 0.01473 -0.00282 0.00003; energy -177979.983155
O1 -0.00141 0.00001 0.00463
O2 -0.03027 0.00003 -0.00395
O3 0.04847 -0.01375 0.02284
O4 -0.00144 0.00027 -0.00064
O5 0.00453 0.00003 -0.00280
O6 0.05340 -0.00106 -0.02959
O7 0.05409 -0.00093 -0.02808
O8 0.00106 -0.00026 -0.00131
O9 -0.00281 -0.00002 -0.00420
O10 0.05454 -0.01377 0.03058
O11 -0.02590 0.00003 -0.00364
O12 0.00014 -0.00018 -0.00167
Na1 0.00749 -0.00005 -0.00182
Na2 0.00011 0.00024 0.00110
Na3 -0.01063 -0.00066 -0.01016
Na4 0.00016 -0.00028 0.00089
Na5 0.00647 0.00032 0.01456
Na6 -0.00658 -0.00075 -0.01349
Ag1 0.00012 0.00016 -0.00007
Ag2 0.00512 -0.00012 0.01045
Ag3 0.00035 -0.00011 -0.00014
Ag4 0.00114 0.00009 -0.00089
Ag5 0.00061 -0.00013 0.00012
Ag6 0.00001 0.00005 -0.00008
In1 0.00389 -0.00008 0.00185
In2 0.08456 -0.00173 0.01518
In3 -0.00256 -0.00007 -0.00222
In4 -0.33073 0.03413 -0.00883
In5 -0.00141 0.00009 0.00281
In6 0.08865 -0.00188 0.00735
Hg1 -0.00048 -0.00010 0.00000
Hg2 0.00037 -0.00001 0.00036
Hg3 -0.00040 -0.00002 0.00038
Hg4 -0.00015 0.00016 0.00012
Hg5 -0.00005 0.00005 0.00010
Hg6 -0.00048 0.00031 0.00026

In4 moved by -0.00158 0.00116 -0.01487; energy -177979.983762
O1 -0.00211 0.00002 0.00553
O2 0.00601 -0.00008 -0.01293
O3 -0.02562 0.00633 -0.07747
O4 0.00077 0.00026 0.00756
O5 -0.00107 0.00006 0.01372
O6 0.01165 0.00036 -0.04864
O7 0.01775 0.00034 -0.05534
O8 -0.00206 -0.00025 0.00773
O9 0.00328 -0.00001 0.00743
O10 -0.02363 0.00489 -0.08317
O11 0.00318 -0.00007 -0.01376
O12 0.00128 -0.00018 0.00676
Na1 0.00048 -0.00003 -0.00172
Na2 0.00074 0.00024 -0.00338
Na3 0.01311 0.00038 -0.02062
Na4 -0.00084 -0.00028 -0.00350
Na5 -0.01401 -0.00009 -0.01627
Na6 0.01259 0.00041 -0.01746
Ag1 0.00006 0.00013 0.00092
Ag2 -0.00668 -0.00025 -0.01386
Ag3 0.00017 -0.00007 0.00039
Ag4 0.00002 0.00007 0.00128
Ag5 -0.00025 -0.00010 -0.00051
Ag6 0.00007 -0.00001 -0.00062
In1 -0.00174 -0.00008 -0.00797
In2 -0.01952 0.00085 0.04948
In3 0.00382 -0.00007 -0.00936
In4 0.04439 -0.01407 0.24716
In5 -0.00237 0.00009 -0.01161
In6 -0.02028 0.00082 0.05139
Hg1 0.00087 -0.00004 0.00057
Hg2 0.00038 0.00006 -0.00237
Hg3 -0.00032 -0.00001 0.00004
Hg4 0.00003 0.00015 0.00005
Hg5 0.00003 -0.00001 0.00048
Hg6 -0.00017 0.00026 0.00005

In4 moved by 0.00158 -0.00116 0.01487; energy -177979.983769
O1 0.00239 0.00001 -0.00492
O2 -0.00603 -0.00002 0.01231
O3 0.02342 -0.00554 0.07552
O4 -0.00097 0.00029 -0.00803
O5 0.00110 0.00004 -0.01359
O6 -0.01231 -0.00036 0.04825
O7 -0.01598 -0.00043 0.05343
O8 0.00203 -0.00026 -0.00851
O9 -0.00352 -0.00002 -0.00684
O10 0.02563 -0.00567 0.08430
O11 -0.00372 -0.00002 0.01340
O12 -0.00110 -0.00018 -0.00720
Na1 -0.00063 -0.00004 0.00201
Na2 -0.00021 0.00024 0.00454
Na3 -0.01305 -0.00025 0.02119
Na4 0.00071 -0.00028 0.00416
Na5 0.01417 0.00015 0.01649
Na6 -0.01235 -0.00027 0.01760
Ag1 0.00006 0.00018 -0.00028
Ag2 0.00647 -0.00016 0.01327
Ag3 0.00013 -0.00011 -0.00035
Ag4 -0.00027 0.00007 -0.00130
Ag5 0.00056 -0.00013 0.00045
Ag6 -0.00021 0.00006 0.00062
In1 0.00219 -0.00008 0.00801
In2 0.01991 -0.00075 -0.04864
In3 -0.00401 -0.00007 0.00818
In4 -0.04492 0.01392 -0.24565
In5 0.00174 0.00009 0.01047
In6 0.01972 -0.00074 -0.05055
Hg1 -0.00084 -0.00014 -0.00042
Hg2 0.00035 -0.00005 0.00270
Hg3 0.00004 -0.00001 -0.00013
Hg4 -0.00002 0.00016 -0.00007
Hg5 -0.00001 0.00008 -0.00050
Hg6 -0.00047 0.00031 0.00005

In5 moved by 0.00000 -0.01500 0.00000; energy -177979.984450
O1 0.00013 0.00042 0.00029
O2 -0.00002 -0.00010 -0.00035
O3 -0.00002 -0.00001 -0.00005
O4 -0.00012 0.00071 -0.00022
O5 -0.00215 -0.07472 -0.00243
O6 0.00012 -0.00003 -0.00032
O7 0.00029 -0.00002 -0.00073
O8 0.00022 -0.00565 -0.00054
O9 -0.00029 -0.00504 0.00043
O10 -0.00007 -0.00010 -0.00024
O11 -0.00026 -0.00005 -0.00013
O12 0.00147 -0.04941 0.00162
Na1 -0.00007 -0.00012 0.00017
Na2 0.00024 -0.00413 0.00065
Na3 0.00019 0.00149 0.00022
Na4 -0.00009 0.00130 0.00029
Na5 -0.00005 -0.00389 -0.00004
Na6 0.00000 0.00006 0.00018
Ag1 0.00006 0.00015 0.00032
Ag2 -0.00008 -0.00020 -0.00028
Ag3 0.00015 -0.00009 0.00002
Ag4 -0.00012 0.00007 -0.00003
Ag5 0.00016 -0.00012 -0.00002
Ag6 -0.00007 0.00003 0.00000
In1 0.00040 -0.01006 0.00001
In2 0.00005 0.00005 0.00035
In3 -0.00032 -0.00961 -0.00059
In4 -0.00004 -0.00004 0.00059
In5 0.00048 0.15873 0.00016
In6 -0.00011 0.00004 0.00043
Hg1 0.00002 -0.00009 0.00006
Hg2 0.00037 -0.00001 0.00016
Hg3 -0.00015 -0.00001 -0.00004
Hg4 0.00001 0.00016 -0.00001
Hg5 0.00001 0.00004 -0.00001
Hg6 -0.00032 0.00028 0.00006

In5 moved by 0.00000 0.01500 0.00000; energy -177979.984454
O1 0.00014 -0.00039 0.00030
O2 -0.00002 0.00000 -0.00035
O3 -0.00002 -0.00002 -0.00005
O4 -0.00012 -0.00017 -0.00022
O5 -0.00198 0.07481 -0.00221
O6 0.00012 0.00000 -0.00032
O7 0.00029 -0.00002 -0.00074
O8 0.00017 0.00514 -0.00052
O9 -0.00036 0.00500 0.00047
O10 -0.00007 0.00010 -0.00024
O11 -0.00026 -0.00004 -0.00013
O12 0.00164 0.04906 0.00187
Na1 -0.00007 0.00005 0.00018
Na2 0.00024 0.00461 0.00065
Na3 0.00018 -0.00133 0.00021
Na4 -0.00010 -0.00186 0.00028
Na5 -0.00005 0.00395 -0.00005
Na6 0.00000 0.00006 0.00019
Ag1 0.00006 0.00016 0.00032
Ag2 -0.00008 -0.00020 -0.00028
Ag3 0.00015 -0.00009 0.00001
Ag4 -0.00012 0.00007 -0.00003
Ag5 0.00016 -0.00012 -0.00002
Ag6 -0.00007 0.00003 0.00000
In1 0.00048 0.00989 -0.00002
In2 0.00005 0.00005 0.00037
In3 -0.00024 0.00946 -0.00061
In4 -0.00003 -0.00005 0.00061
In5 0.00010 -0.15855 -0.00035
In6 -0.00011 0.00004 0.00045
Hg1 0.00001 -0.00009 0.00007
Hg2 0.00037 0.00002 0.00016
Hg3 -0.00014 -0.00001 -0.00004
Hg4 0.00001 0.00015 -0.00001
Hg5 0.00001 0.00003 0.00000
Hg6 -0.00033 0.00028 0.00004

In5 moved by -0.01473 0.00282 -0.00003; energy -177979.983259
O1 0.02967 -0.00006 0.00364
O2 0.00172 -0.00004 -0.00576
O3 -0.00019 -0.00002 0.00052
O4 0.02812 0.00018 0.00407
O5 -0.05751 0.01479 -0.03419
O6 0.00261 -0.00001 0.00302
O7 -0.00064 -0.00002 -0.00080
O8 -0.04856 0.00067 0.02328
O9 -0.04884 0.00103 0.02807
O10 -0.00475 0.00002 0.00148
O11 0.00082 -0.00005 -0.00091
O12 -0.04808 0.00843 -0.01924
Na1 -0.00770 -0.00002 0.00279
Na2 0.00852 0.00108 0.01207
Na3 -0.00616 -0.00019 -0.01333
Na4 -0.00680 -0.00057 -0.01327
Na5 0.01080 0.00076 0.01087
Na6 0.00009 0.00006 0.00013
Ag1 -0.00007 0.00016 0.00043
Ag2 -0.00020 -0.00021 -0.00036
Ag3 0.00019 -0.00011 0.00065
Ag4 -0.00012 0.00008 0.00023
Ag5 0.00002 -0.00010 0.00003
Ag6 -0.00048 0.00005 0.00014
In1 -0.08541 0.00165 -0.01110
In2 -0.00326 0.00005 -0.00015
In3 -0.08674 0.00174 -0.00615
In4 0.00103 -0.00005 -0.00155
In5 0.32104 -0.02970 0.00980
In6 0.00227 0.00004 0.00342
Hg1 -0.00013 -0.00009 -0.00014
Hg2 -0.00144 0.00002 0.00217
Hg3 -0.00023 -0.00002 -0.00040
Hg4 0.00030 0.00015 0.00005
Hg5 0.00033 0.00004 0.00088
Hg6 -0.00020 0.00031 -0.00040

In5 moved by 0.01473 -0.00282 0.00003; energy -177979.983204
O1 -0.02934 0.00009 -0.00298
O2 -0.00175 -0.00006 0.00510
O3 0.00014 -0.00001 -0.00059
O4 -0.02839 0.00036 -0.00466
O5 0.05707 -0.01315 0.03295
O6 -0.00239 -0.00002 -0.00362
O7 0.00122 -0.00002 -0.00066
O8 0.04397 -0.00134 -0.02064
O9 0.05357 -0.00090 -0.03096
O10 0.00462 -0.00002 -0.00197
O11 -0.00135 -0.00005 0.00067
O12 0.04864 -0.00989 0.02009
Na1 0.00757 -0.00005 -0.00252
Na2 -0.00788 -0.00056 -0.01092
Na3 0.00653 0.00034 0.01353
Na4 0.00664 0.00002 0.01407
Na5 -0.01105 -0.00072 -0.01079
Na6 -0.00009 0.00006 0.00023
Ag1 0.00020 0.00015 0.00021
Ag2 0.00003 -0.00020 -0.00021
Ag3 0.00011 -0.00007 -0.00062
Ag4 -0.00012 0.00006 -0.00030
Ag5 0.00030 -0.00013 -0.00006
Ag6 0.00035 0.00001 -0.00015
In1 0.08690 -0.00197 0.01114
In2 0.00337 0.00005 0.00084
In3 0.08553 -0.00173 0.00497
In4 -0.00108 -0.00005 0.00278
In5 -0.32206 0.02941 -0.01068
In6 -0.00252 0.00004 -0.00255
Hg1 0.00016 -0.00009 0.00028
Hg2 0.00221 -0.00001 -0.00183
Hg3 -0.00006 0.00000 0.00032
Hg4 -0.00029 0.00016 -0.00007
Hg5 -0.00030 0.00003 -0.00089
Hg6 -0.00045 0.00025 0.00050

In5 moved by -0.00158 0.00116 -0.01487; energy -177979.983766
O1 0.00655 -0.00001 -0.01192
O2 -0.00237 -0.00005 0.00475
O3 0.00228 0.00000 0.00802
O4 0.00625 0.00023 -0.01311
O5 -0.02943 0.00609 -0.08666
O6 0.00305 -0.00001 0.00651
O7 -0.00087 -0.00002 0.00557
O8 0.01184 0.00017 -0.05249
O9 0.01311 0.00033 -0.04911
O10 -0.00074 0.00001 0.01309
O11 -0.00060 -0.00004 0.00797
O12 -0.01720 0.00315 -0.07455
Na1 0.00047 -0.00003 -0.00169
Na2 0.01357 0.00057 -0.01914
Na3 -0.01362 -0.00004 -0.01574
Na4 -0.01316 -0.00040 -0.01371
Na5 0.01263 0.00035 -0.02080
Na6 -0.00010 0.00006 -0.00295
Ag1 -0.00002 0.00014 0.00077
Ag2 -0.00117 -0.00020 -0.00414
Ag3 0.00043 -0.00008 0.00065
Ag4 -0.00007 0.00007 -0.00361
Ag5 -0.00002 -0.00012 -0.00016
Ag6 0.00006 0.00003 -0.00046
In1 -0.01862 0.00069 0.05064
In2 -0.00119 0.00005 -0.00777
In3 -0.01736 0.00067 0.04961
In4 -0.00339 -0.00005 -0.01033
In5 0.04437 -0.01196 0.24642
In6 0.00454 0.00004 -0.00725
Hg1 0.00049 -0.00008 0.00020
Hg2 0.00087 0.00004 -0.00052
Hg3 -0.00053 -0.00002 0.00002
Hg4 0.00001 0.00014 0.00008
Hg5 0.00024 0.00003 0.00167
Hg6 -0.00028 0.00027 0.00011

In5 moved by 0.00158 -0.00116 0.01487; energy -177979.983755
O1 -0.00633 0.00004 0.01243
O2 0.00229 -0.00005 -0.00547
O3 -0.00229 -0.00003 -0.00808
O4 -0.00644 0.00031 0.01275
O5 0.02727 -0.00518 0.08543
O6 -0.00277 -0.00002 -0.00715
O7 0.00142 -0.00002 -0.00700
O8 -0.01312 -0.00064 0.05231
O9 -0.01221 -0.00041 0.04930
O10 0.00060 -0.00001 -0.01341
O11 0.00007 -0.00005 -0.00820
O12 0.01936 -0.00415 0.07599
Na1 -0.00059 -0.00005 0.00209
Na2 -0.01329 -0.00011 0.02053
Na3 0.01365 0.00019 0.01591
Na4 0.01327 -0.00015 0.01451
Na5 -0.01252 -0.00027 0.02061
Na6 0.00010 0.00006 0.00330
Ag1 0.00013 0.00016 -0.00014
Ag2 0.00101 -0.00021 0.00356
Ag3 -0.00013 -0.00010 -0.00062
Ag4 -0.00017 0.00007 0.00353
Ag5 0.00033 -0.00011 0.00012
Ag6 -0.00019 0.00003 0.00045
In1 0.01875 -0.00086 -0.05068
In2 0.00129 0.00005 0.00846
In3 0.01754 -0.00082 -0.05081
In4 0.00325 -0.00004 0.01146
In5 -0.04467 0.01196 -0.24812
In6 -0.00470 0.00004 0.00808
Hg1 -0.00046 -0.00010 -0.00007
Hg2 -0.00013 -0.00004 0.00081
Hg3 0.00025 0.00000 -0.00009
Hg4 0.00000 0.00017 -0.00011
Hg5 -0.00023 0.00004 -0.00171
Hg6 -0.00037 0.00030 -0.00001

In6 moved by 0.00000 -0.01500 0.00000; energy -177979.984415
O1 0.00012 0.00000 0.00029
O2 0.00173 -0.06519 0.00180
O3 -0.00001 0.00044 -0.00005
O4 -0.00010 0.00028 -0.00022
O5 0.00001 0.00000 0.00015
O6 0.00009 0.00043 -0.00032
O7 -0.00181 -0.06914 -0.00309
O8 -0.00003 -0.00026 -0.00037
O9 -0.00010 -0.00010 0.00029
O10 0.00011 -0.00607 -0.00037
O11 -0.00049 -0.00355 0.00002
O12 0.00010 -0.00018 -0.00021
Na1 -0.00009 0.00126 0.00014
Na2 0.00026 0.00024 0.00057
Na3 0.00016 0.00000 0.00016
Na4 -0.00007 -0.00028 0.00032
Na5 -0.00009 -0.00369 0.00010
Na6 0.00004 0.00273 0.00025
Ag1 0.00006 0.00016 0.00031
Ag2 -0.00008 -0.00009 -0.00028
Ag3 0.00015 -0.00008 0.00002
Ag4 -0.00012 0.00034 -0.00003
Ag5 0.00016 -0.00012 -0.00002
Ag6 -0.00007 0.00002 0.00000
In1 0.00022 -0.00008 0.00002
In2 0.00026 -0.01078 0.00035
In3 -0.00006 -0.00007 -0.00060
In4 -0.00027 -0.01009 0.00061
In5 -0.00035 0.00009 -0.00060
In6 0.00032 0.16337 0.00051
Hg1 0.00002 -0.00008 0.00007
Hg2 0.00037 0.00001 0.00017
Hg3 -0.00014 0.00000 -0.00004
Hg4 0.00001 0.00018 -0.00001
Hg5 0.00001 0.00004 0.00000
Hg6 -0.00032 0.00028 0.00005

In6 moved by 0.00000 0.01500 0.00000; energy -177979.984418
O1 0.00012 0.00003 0.00029
O2 0.00193 0.06510 0.00207
O3 0.00000 -0.00047 -0.00005
O4 -0.00010 0.00027 -0.00023
O5 0.00002 0.00009 0.00014
O6 0.00010 -0.00046 -0.00032
O7 -0.00169 0.06909 -0.00293
O8 -0.00002 -0.00025 -0.00037
O9 -0.00010 0.00006 0.00029
O10 0.00006 0.00607 -0.00035
O11 -0.00055 0.00346 0.00004
O12 0.00009 -0.00018 -0.00020
Na1 -0.00010 -0.00134 0.00013
Na2 0.00026 0.00024 0.00057
Na3 0.00016 0.00016 0.00017
Na4 -0.00006 -0.00028 0.00032
Na5 -0.00008 0.00375 0.00009
Na6 0.00004 -0.00261 0.00025
Ag1 0.00006 0.00015 0.00032
Ag2 -0.00009 -0.00032 -0.00027
Ag3 0.00015 -0.00010 0.00002
Ag4 -0.00013 -0.00020 -0.00001
Ag5 0.00016 -0.00011 -0.00002
Ag6 -0.00007 0.00003 0.00000
In1 0.00022 -0.00009 0.00001
In2 0.00034 0.01088 0.00037
In3 -0.00007 -0.00007 -0.00061
In4 -0.00021 0.01000 0.00062
In5 -0.00035 0.00009 -0.00061
In6 -0.00003 -0.16329 0.00005
Hg1 0.00001 -0.00010 0.00007
Hg2 0.00036 0.00000 0.00016
Hg3 -0.00014 -0.00002 -0.00003
Hg4 0.00001 0.00013 -0.00001
Hg5 0.00001 0.00003 0.00000
Hg6 -0.00032 0.00028 0.00005

In6 moved by -0.01473 0.00282 -0.00003; energy -177979.983263
O1 0.00264 0.00002 0.00248
O2 -0.05215 0.01141 -0.03173
O3 0.02747 -0.00008 0.00890
O4 -0.00035 0.00027 -0.00078
O5 0.00167 0.00006 -0.00634
O6 0.02787 -0.00010 0.00271
O7 -0.05402 0.01366 -0.02964
O8 0.00108 -0.00026 -0.00216
O9 -0.00456 0.00000 0.00062
O10 -0.03422 0.00109 0.01851
O11 -0.04999 0.00071 0.01524
O12 -0.00081 -0.00018 -0.00146
Na1 -0.00580 -0.00028 -0.01139
Na2 0.00032 0.00024 0.00132
Na3 -0.00726 0.00009 0.00355
Na4 0.00001 -0.00028 0.00088
Na5 0.01065 0.00074 0.01139
Na6 -0.00623 -0.00047 -0.01886
Ag1 0.00033 0.00014 0.00032
Ag2 -0.00366 -0.00029 -0.00151
Ag3 0.00006 -0.00011 0.00039
Ag4 0.00142 0.00003 0.01282
Ag5 0.00026 -0.00008 -0.00123
Ag6 -0.00029 0.00001 0.00005
In1 0.00131 -0.00008 -0.00067
In2 -0.08276 0.00194 -0.00526
In3 -0.00338 -0.00007 0.00006
In4 -0.08878 0.00187 -0.00975
In5 0.00206 0.00009 0.00371
In6 0.31731 -0.03051 0.03592
Hg1 -0.00005 -0.00008 0.00078
Hg2 0.00027 -0.00003 0.00058
Hg3 -0.00043 0.00000 0.00013
Hg4 -0.00005 0.00019 0.00019
Hg5 0.00010 0.00004 -0.00015
Hg6 -0.00003 0.00030 0.00038

In6 moved by 0.01473 -0.00282 0.00003; energy -177979.983250
O1 -0.00239 0.00001 -0.00192
O2 0.05251 -0.01288 0.03244
O3 -0.02740 0.00005 -0.00881
O4 0.00015 0.00027 0.00031
O5 -0.00165 0.00004 0.00658
O6 -0.02769 0.00007 -0.00341
O7 0.05405 -0.01221 0.02656
O8 -0.00112 -0.00026 0.00141
O9 0.00435 -0.00003 -0.00003
O10 0.03023 -0.00121 -0.01626
O11 0.05438 -0.00062 -0.01889
O12 0.00100 -0.00018 0.00104
Na1 0.00561 0.00021 0.01186
Na2 0.00020 0.00024 -0.00018
Na3 0.00756 0.00007 -0.00314
Na4 -0.00014 -0.00028 -0.00022
Na5 -0.01066 -0.00067 -0.01135
Na6 0.00629 0.00057 0.01905
Ag1 -0.00021 0.00016 0.00032
Ag2 0.00343 -0.00012 0.00088
Ag3 0.00023 -0.00008 -0.00035
Ag4 -0.00169 0.00011 -0.01294
Ag5 0.00005 -0.00015 0.00118
Ag6 0.00015 0.00005 -0.00005
In1 -0.00089 -0.00008 0.00069
In2 0.08402 -0.00202 0.00596
In3 0.00324 -0.00007 -0.00125
In4 0.08758 -0.00180 0.01094
In5 -0.00273 0.00009 -0.00491
In6 -0.31856 0.03040 -0.03406
Hg1 0.00008 -0.00010 -0.00063
Hg2 0.00046 0.00004 -0.00024
Hg3 0.00014 -0.00003 -0.00021
Hg4 0.00006 0.00012 -0.00020
Hg5 -0.00007 0.00004 0.00014
Hg6 -0.00061 0.00025 -0.00028

In6 moved by -0.00158 0.00116 -0.01487; energy -177979.983851
O1 0.00232 0.00001 0.00704
O2 -0.02331 0.00445 -0.08278
O3 0.00660 -0.00006 -0.01250
O4 0.00132 0.00026 0.00766
O5 -0.00167 0.00005 0.00484
O6 0.00624 -0.00005 -0.01260
O7 -0.03058 0.00558 -0.08051
O8 -0.00077 -0.00025 0.00589
O9 -0.00090 -0.00001 0.01290
O10 0.00336 0.00047 -0.04597
O11 0.01757 0.00019 -0.04603
O12 -0.00053 -0.00018 0.00666
Na1 -0.01277 -0.00014 -0.01513
Na2 0.00083 0.00024 -0.00285
Na3 0.00060 0.00008 -0.00160
Na4 -0.00075 -0.00028 -0.00338
Na5 0.01200 0.00031 -0.01988
Na6 -0.01591 -0.00017 -0.01963
Ag1 0.00009 0.00014 0.00028
Ag2 0.00066 -0.00020 -0.00050
Ag3 0.00051 -0.00008 0.00036
Ag4 0.00273 0.00004 -0.00768
Ag5 0.00053 -0.00012 -0.00061
Ag6 0.00013 0.00002 -0.00070
In1 -0.00255 -0.00009 -0.01077
In2 -0.02033 0.00088 0.05112
In3 -0.00045 -0.00008 -0.00808
In4 -0.01640 0.00074 0.05122
In5 0.00291 0.00009 -0.00812
In6 0.06908 -0.01227 0.23175
Hg1 0.00028 -0.00008 0.00028
Hg2 0.00036 0.00006 -0.00232
Hg3 -0.00051 -0.00002 0.00048
Hg4 -0.00032 0.00013 0.00028
Hg5 0.00002 0.00002 0.00063
Hg6 -0.00038 0.00028 0.00024

In6 moved by 0.00158 -0.00116 0.01487; energy -177979.983864
O1 -0.00212 0.00001 -0.00644
O2 0.02538 -0.00530 0.08377
O3 -0.00667 0.00002 0.01229
O4 -0.00154 0.00029 -0.00814
O5 0.00174 0.00004 -0.00453
O6 -0.00599 0.00001 0.01204
O7 0.02904 -0.00488 0.07768
O8 0.00073 -0.00026 -0.00663
O9 0.00071 -0.00003 -0.01246
O10 -0.00440 -0.00045 0.04599
O11 -0.01698 -0.00033 0.04545
O12 0.00074 -0.00018 -0.00709
Na1 0.01290 0.00007 0.01563
Na2 -0.00031 0.00024 0.00400
Na3 -0.00030 0.00007 0.00188
Na4 0.00062 -0.00028 0.00404
Na5 -0.01237 -0.00028 0.02016
Na6 0.01553 0.00028 0.01970
Ag1 0.00004 0.00017 0.00034
Ag2 -0.00082 -0.00021 0.00002
Ag3 -0.00021 -0.00010 -0.00032
Ag4 -0.00297 0.00010 0.00760
Ag5 -0.00020 -0.00011 0.00056
Ag6 -0.00027 0.00003 0.00070
In1 0.00304 -0.00008 0.01083
In2 0.02011 -0.00079 -0.05044
In3 0.00033 -0.00007 0.00685
In4 0.01669 -0.00083 -0.04996
In5 -0.00366 0.00009 0.00692
In6 -0.06919 0.01238 -0.23134
Hg1 -0.00025 -0.00010 -0.00015
Hg2 0.00037 -0.00005 0.00265
Hg3 0.00022 0.00000 -0.00055
Hg4 0.00033 0.00017 -0.00029
Hg5 0.00001 0.00006 -0.00063
Hg6 -0.00027 0.00028 -0.00014

Hg1 moved by 0.00000 -0.01500 0.00000; energy -177979.985471
O1 0.00013 0.00001 0.00026
O2 -0.00003 -0.00003 -0.00037
O3 -0.00004 -0.00107 -0.00009
O4 -0.00012 0.00030 -0.00030
O5 0.00002 0.00005 0.00013
O6 0.00014 -0.00005 -0.00034
O7 0.00026 -0.00002 -0.00074
O8 0.00000 -0.00027 -0.00037
O9 -0.00011 -0.00002 0.00027
O10 -0.00007 0.00003 -0.00026
O11 -0.00019 0.00019 -0.00011
O12 0.00008 -0.00018 -0.00019
Na1 -0.00006 -0.00004 0.00019
Na2 0.00025 0.00023 0.00056
Na3 0.00015 0.00008 0.00018
Na4 -0.00002 -0.00026 0.00030
Na5 -0.00006 0.00003 0.00004
Na6 0.00007 -0.00158 0.00027
Ag1 0.00031 0.00163 0.00084
Ag2 -0.00051 -0.01330 0.00037
Ag3 0.00077 -0.00810 -0.00116
Ag4 -0.00020 -0.00040 -0.00001
Ag5 -0.00036 -0.00199 0.00001
Ag6 0.00000 0.00005 0.00000
In1 0.00026 -0.00008 0.00007
In2 0.00002 0.00008 0.00038
In3 -0.00010 -0.00007 -0.00057
In4 -0.00002 -0.00002 0.00065
In5 -0.00035 0.00009 -0.00059
In6 -0.00010 0.00005 0.00044
Hg1 0.00057 0.02500 0.00022
Hg2 0.00016 0.00020 -0.00007
Hg3 -0.00021 0.00047 -0.00012
Hg4 -0.00017 -0.00061 0.00011
Hg5 -0.00002 -0.00021 0.00010
Hg6 -0.00045 -0.00018 -0.00014

Hg1 moved by 0.00000 0.01500 0.00000; energy -177979.985434
O1 0.00011 0.00001 0.00032
O2 -0.00001 -0.00007 -0.00033
O3 -0.00002 0.00104 0.00001
O4 -0.00008 0.00024 -0.00015
O5 0.00001 0.00005 0.00015
O6 0.00010 0.00001 -0.00030
O7 0.00030 -0.00003 -0.00072
O8 -0.00005 -0.00025 -0.00037
O9 -0.00008 -0.00002 0.00031
O10 -0.00006 -0.00003 -0.00022
O11 -0.00033 -0.00029 -0.00014
O12 0.00011 -0.00019 -0.00022
Na1 -0.00007 -0.00004 0.00016
Na2 0.00027 0.00026 0.00058
Na3 0.00016 0.00008 0.00015
Na4 -0.00012 -0.00030 0.00034
Na5 -0.00007 0.00003 0.00001
Na6 -0.00002 0.00169 0.00018
Ag1 -0.00012 -0.00132 -0.00008
Ag2 -0.00032 0.01289 0.00009
Ag3 -0.00014 0.00791 0.00061
Ag4 -0.00005 0.00054 -0.00008
Ag5 0.00038 0.00176 -0.00011
Ag6 -0.00013 0.00001 -0.00001
In1 0.00018 -0.00008 -0.00004
In2 0.00008 0.00002 0.00035
In3 -0.00003 -0.00007 -0.00064
In4 -0.00005 -0.00008 0.00057
In5 -0.00034 0.00009 -0.00061
In6 -0.00013 0.00003 0.00044
Hg1 0.00012 -0.02516 -0.00062
Hg2 0.00056 -0.00020 0.00039
Hg3 -0.00008 -0.00048 0.00004
Hg4 0.00004 0.00091 -0.00016
Hg5 0.00004 0.00029 -0.00012
Hg6 -0.00018 0.00073 0.00024

Hg1 moved by -0.01473 0.00282 -0.00003; energy -177979.985136
O1 0.00001 0.00001 -0.00008
O2 0.00006 -0.00005 -0.00069
O3 -0.00059 0.00015 -0.00056
O4 -0.00009 0.00025 -0.00024
O5 0.00003 0.00005 -0.00037
O6 0.00020 -0.00001 -0.00084
O7 -0.00008 -0.00002 -0.00062
O8 0.00002 -0.00026 -0.00108
O9 0.00000 -0.00002 -0.00011
O10 -0.00026 -0.00001 -0.00067
O11 -0.00007 -0.00007 -0.00009
O12 0.00019 -0.00018 -0.00066
Na1 -0.00010 -0.00004 0.00052
Na2 0.00016 0.00025 0.00063
Na3 0.00019 0.00008 0.00056
Na4 -0.00019 -0.00028 0.00037
Na5 -0.00007 0.00003 0.00038
Na6 -0.00072 0.00039 -0.00392
Ag1 -0.00351 0.00005 -0.01495
Ag2 -0.01003 0.00240 0.02370
Ag3 -0.00316 0.00170 0.01568
Ag4 -0.00200 0.00018 0.00104
Ag5 -0.01381 -0.00020 -0.00457
Ag6 -0.00044 0.00012 0.00049
In1 0.00004 -0.00008 0.00037
In2 -0.00044 0.00004 0.00134
In3 0.00026 -0.00007 -0.00002
In4 0.00046 -0.00005 0.00139
In5 -0.00049 0.00009 -0.00011
In6 -0.00018 0.00004 0.00069
Hg1 0.06855 -0.00467 -0.01287
Hg2 0.00112 -0.00008 0.00072
Hg3 -0.00209 -0.00024 -0.00033
Hg4 -0.03246 0.00009 -0.00513
Hg5 0.00006 0.00007 0.00008
Hg6 -0.00055 0.00034 -0.00007

Hg1 moved by 0.01473 -0.00282 0.00003; energy -177979.985113
O1 0.00023 0.00001 0.00067
O2 -0.00010 -0.00005 0.00000
O3 0.00054 -0.00018 0.00045
O4 -0.00012 0.00029 -0.00022
O5 0.00000 0.00005 0.00065
O6 0.00005 -0.00002 0.00019
O7 0.00065 -0.00003 -0.00084
O8 -0.00006 -0.00026 0.00035
O9 -0.00020 -0.00002 0.00069
O10 0.00012 0.00000 0.00019
O11 -0.00045 -0.00002 -0.00015
O12 0.00000 -0.00018 0.00025
Na1 -0.00003 -0.00004 -0.00017
Na2 0.00037 0.00024 0.00050
Na3 0.00012 0.00008 -0.00023
Na4 0.00006 -0.00028 0.00027
Na5 -0.00006 0.00003 -0.00032
Na6 0.00073 -0.00029 0.00439
Ag1 0.00367 0.00023 0.01523
Ag2 0.00974 -0.00256 -0.02352
Ag3 0.00346 -0.00203 -0.01602
Ag4 0.00175 -0.00005 -0.00108
Ag5 0.01327 0.00006 0.00431
Ag6 0.00032 -0.00006 -0.00050
In1 0.00040 -0.00008 -0.00033
In2 0.00053 0.00005 -0.00063
In3 -0.00040 -0.00007 -0.00119
In4 -0.00052 -0.00004 -0.00017
In5 -0.00020 0.00009 -0.00110
In6 -0.00005 0.00004 0.00018
Hg1 -0.06982 0.00428 0.01298
Hg2 -0.00040 0.00009 -0.00041
Hg3 0.00178 0.00021 0.00023
Hg4 0.03475 0.00027 0.00524
Hg5 -0.00003 0.00001 -0.00011
Hg6 -0.00012 0.00021 0.00021

Hg1 moved by -0.00158 0.00116 -0.01487; energy -177979.985087
O1 0.00003 0.00001 0.00010
O2 -0.00018 -0.00006 -0.00036
O3 0.00077 0.00002 -0.00348
O4 -0.00011 0.00026 -0.00022
O5 0.00008 0.00005 -0.00016
O6 0.00042 -0.00001 -0.00064
O7 -0.00035 -0.00002 -0.00124
O8 0.00008 -0.00026 -0.00090
O9 -0.00007 -0.00002 0.00014
O10 -0.00019 0.00000 -0.00056
O11 -0.00076 -0.00006 0.00054
O12 0.00013 -0.00019 -0.00026
Na1 -0.00009 -0.00004 0.00032
Na2 -0.00002 0.00024 0.00054
Na3 0.00016 0.00008 0.00039
Na4 0.00002 -0.00028 0.00026
Na5 -0.00004 0.00003 0.00021
Na6 -0.00275 0.00023 -0.00457
Ag1 -0.01645 0.00031 -0.03108
Ag2 0.01576 0.00090 -0.02327
Ag3 0.01336 -0.00004 -0.01811
Ag4 0.00082 0.00007 -0.00005
Ag5 -0.00368 -0.00017 0.00354
Ag6 -0.00015 0.00013 -0.00030
In1 0.00020 -0.00008 0.00016
In2 -0.00065 0.00004 -0.00047
In3 0.00017 -0.00008 -0.00026
In4 0.00010 -0.00004 0.00119
In5 -0.00057 0.00009 -0.00040
In6 0.00059 0.00004 0.00061
Hg1 -0.00500 -0.00153 0.07686
Hg2 0.00140 0.00001 0.00098
Hg3 0.00030 -0.00002 -0.00034
Hg4 -0.00289 -0.00002 0.00160
Hg5 0.00041 0.00006 -0.00022
Hg6 -0.00085 0.00033 -0.00053

Hg1 moved by 0.00158 -0.00116 0.01487; energy -177979.985064
O1 0.00022 0.00001 0.00049
O2 0.00014 -0.00005 -0.00033
O3 -0.00081 -0.00006 0.00341
O4 -0.00009 0.00028 -0.00024
O5 -0.00005 0.00005 0.00045
O6 -0.00017 -0.00002 0.00000
O7 0.00091 -0.00003 -0.00021
O8 -0.00012 -0.00025 0.00018
O9 -0.00013 -0.00002 0.00044
O10 0.00005 0.00000 0.00009
O11 0.00023 -0.00004 -0.00077
O12 0.00006 -0.00018 -0.00014
Na1 -0.00004 -0.00004 0.00003
Na2 0.00056 0.00024 0.00059
Na3 0.00015 0.00008 -0.00006
Na4 -0.00015 -0.00028 0.00039
Na5 -0.00009 0.00003 -0.00016
Na6 0.00293 -0.00013 0.00515
Ag1 0.01549 -0.00001 0.02980
Ag2 -0.01691 -0.00145 0.02353
Ag3 -0.01233 -0.00010 0.01732
Ag4 -0.00105 0.00007 -0.00003
Ag5 0.00391 -0.00006 -0.00351
Ag6 0.00006 -0.00006 0.00029
In1 0.00023 -0.00008 -0.00015
In2 0.00073 0.00006 0.00121
In3 -0.00031 -0.00007 -0.00098
In4 -0.00015 -0.00005 0.00005
In5 -0.00012 0.00009 -0.00082
In6 -0.00081 0.00004 0.00028
Hg1 0.00639 0.00145 -0.07501
Hg2 -0.00067 0.00000 -0.00064
Hg3 -0.00064 -0.00001 0.00026
Hg4 0.00279 0.00032 -0.00172
Hg5 -0.00037 0.00001 0.00013
Hg6 0.00016 0.00023 0.00069

Hg2 moved by 0.00000 -0.01500 0.00000; energy -177979.985574
O1 0.00014 0.00014 0.00023
O2 -0.00001 -0.00005 -0.00040
O3 -0.00005 -0.00002 -0.00008
O4 -0.00010 0.00162 -0.00032
O5 0.00002 0.00001 0.00010
O6 0.00011 -0.00002 -0.00038
O7 0.00029 -0.00005 -0.00075
O8 0.00003 -0.00050 -0.00040
O9 -0.00012 -0.00008 0.00024
O10 -0.00007 0.00000 -0.00028
O11 -0.00025 0.00003 -0.00023
O12 0.00005 -0.00014 -0.00020
Na1 -0.00006 -0.00004 0.00022
Na2 0.00016 -0.00092 0.00060
Na3 0.00015 0.00008 0.00021
Na4 0.00013 -0.00317 0.00040
Na5 -0.00006 0.00003 0.00007
Na6 0.00002 0.00007 0.00019
Ag1 0.00000 0.00045 0.00022
Ag2 -0.00005 -0.00027 -0.00024
Ag3 0.00020 0.00027 -0.00003
Ag4 -0.00015 0.00011 0.00000
Ag5 0.00017 0.00039 0.00001
Ag6 0.00015 -0.00469 -0.00051
In1 0.00028 -0.00031 0.00012
In2 0.00007 0.00005 0.00044
In3 -0.00014 -0.00036 -0.00054
In4 -0.00002 -0.00005 0.00066
In5 -0.00034 0.00007 -0.00058
In6 -0.00015 0.00004 0.00049
Hg1 -0.00004 0.00011 0.00009
Hg2 -0.00052 0.01006 0.00021
Hg3 -0.00013 0.00013 -0.00011
Hg4 0.00002 0.00035 0.00015
Hg5 -0.00003 -0.00028 -0.00001
Hg6 0.00027 -0.00310 0.00040

Hg2 moved by 0.00000 0.01500 0.00000; energy -177979.985557
O1 0.00008 -0.00012 0.00039
O2 -0.00003 -0.00006 -0.00027
O3 0.00001 -0.00001 0.00000
O4 -0.00010 -0.00108 -0.00009
O5 0.00001 0.00009 0.00019
O6 0.00013 -0.00002 -0.00025
O7 0.00028 0.00000 -0.00071
O8 -0.00009 -0.00001 -0.00034
O9 -0.00005 0.00005 0.00037
O10 -0.00006 0.00000 -0.00017
O11 -0.00028 -0.00012 -0.00001
O12 0.00016 -0.00022 -0.00022
Na1 -0.00007 -0.00004 0.00011
Na2 0.00043 0.00140 0.00052
Na3 0.00016 0.00008 0.00011
Na4 -0.00043 0.00260 0.00020
Na5 -0.00007 0.00003 -0.00003
Na6 -0.00002 0.00005 0.00017
Ag1 0.00010 -0.00014 0.00039
Ag2 -0.00012 -0.00014 -0.00033
Ag3 0.00010 -0.00046 0.00006
Ag4 -0.00009 0.00003 -0.00008
Ag5 0.00014 -0.00063 -0.00004
Ag6 -0.00056 0.00475 0.00094
In1 0.00012 0.00014 -0.00014
In2 0.00003 0.00005 0.00027
In3 0.00007 0.00021 -0.00072
In4 -0.00005 -0.00005 0.00055
In5 -0.00036 0.00011 -0.00065
In6 -0.00008 0.00004 0.00038
Hg1 0.00006 -0.00029 0.00004
Hg2 0.00134 -0.01004 -0.00044
Hg3 -0.00016 -0.00015 0.00002
Hg4 0.00000 -0.00005 -0.00017
Hg5 0.00007 0.00035 0.00002
Hg6 -0.00066 0.00365 -0.00008

Hg2 moved by -0.01473 0.00282 -0.00003; energy -177979.985377
O1 -0.00080 -0.00001 0.00061
O2 0.00001 -0.00006 -0.00031
O3 -0.00019 -0.00001 -0.00004
O4 -0.00059 0.00002 0.00018
O5 0.00026 0.00006 -0.00049
O6 0.00006 -0.00002 -0.00030
O7 0.00038 -0.00002 -0.00072
O8 -0.00022 -0.00020 -0.00073
O9 0.00059 0.00000 0.00056
O10 -0.00004 0.00000 -0.00030
O11 -0.00035 -0.00007 -0.00024
O12 0.00131 -0.00019 -0.00037
Na1 -0.00005 -0.00004 0.00008
Na2 -0.00416 0.00038 0.00229
Na3 0.00028 0.00008 0.00026
Na4 -0.00874 0.00047 -0.00380
Na5 -0.00020 0.00003 0.00004
Na6 -0.00012 0.00006 0.00017
Ag1 0.00101 0.00012 0.00168
Ag2 0.00010 -0.00018 -0.00066
Ag3 0.00032 -0.00007 -0.00041
Ag4 -0.00011 0.00007 0.00000
Ag5 0.00040 -0.00022 -0.00031
Ag6 -0.00105 0.00132 0.00738
In1 -0.00124 -0.00004 -0.00161
In2 0.00014 0.00005 0.00034
In3 0.00290 -0.00002 0.00070
In4 -0.00005 -0.00005 0.00059
In5 -0.00216 0.00009 0.00008
In6 -0.00020 0.00004 0.00041
Hg1 0.00075 -0.00033 0.00100
Hg2 0.02703 -0.00281 0.00227
Hg3 0.00017 -0.00007 -0.00003
Hg4 -0.00057 0.00025 -0.00009
Hg5 -0.00402 0.00016 -0.00001
Hg6 -0.01088 0.00120 -0.00823

Hg2 moved by 0.01473 -0.00282 0.00003; energy -177979.985499
O1 0.00105 0.00004 -0.00001
O2 -0.00006 -0.00005 -0.00038
O3 0.00014 -0.00003 -0.00003
O4 0.00040 0.00052 -0.00063
O5 -0.00024 0.00004 0.00079
O6 0.00018 -0.00002 -0.00033
O7 0.00019 -0.00003 -0.00074
O8 0.00020 -0.00031 -0.00002
O9 -0.00079 -0.00003 0.00002
O10 -0.00010 0.00000 -0.00016
O11 -0.00018 -0.00002 -0.00001
O12 -0.00113 -0.00017 -0.00005
Na1 -0.00008 -0.00004 0.00026
Na2 0.00486 0.00009 -0.00123
Na3 0.00003 0.00008 0.00006
Na4 0.00830 -0.00097 0.00426
Na5 0.00007 0.00003 0.00001
Na6 0.00012 0.00006 0.00020
Ag1 -0.00089 0.00018 -0.00108
Ag2 -0.00026 -0.00023 0.00009
Ag3 -0.00003 -0.00012 0.00044
Ag4 -0.00014 0.00007 -0.00007
Ag5 -0.00010 -0.00001 0.00026
Ag6 0.00094 -0.00116 -0.00707
In1 0.00168 -0.00012 0.00164
In2 -0.00003 0.00004 0.00036
In3 -0.00306 -0.00013 -0.00193
In4 -0.00003 -0.00005 0.00061
In5 0.00149 0.00009 -0.00130
In6 -0.00003 0.00004 0.00045
Hg1 -0.00072 0.00014 -0.00086
Hg2 -0.02638 0.00279 -0.00237
Hg3 -0.00047 0.00005 -0.00005
Hg4 0.00058 0.00006 0.00007
Hg5 0.00397 -0.00009 0.00003
Hg6 0.01049 -0.00075 0.00878

Hg2 moved by -0.00158 0.00116 -0.01487; energy -177979.985399
O1 -0.00051 0.00000 0.00388
O2 -0.00009 -0.00005 0.00215
O3 0.00038 -0.00001 0.00204
O4 0.00127 0.00022 -0.00183
O5 -0.00099 0.00005 0.00218
O6 0.00020 -0.00001 0.00222
O7 0.00019 -0.00001 0.00100
O8 -0.00281 -0.00025 -0.00106
O9 0.00145 -0.00002 0.00247
O10 -0.00002 0.00000 0.00210
O11 -0.00035 -0.00005 0.00274
O12 0.00123 -0.00019 -0.00325
Na1 -0.00023 -0.00004 -0.00209
Na2 0.00299 0.00036 0.00438
Na3 0.00035 0.00008 -0.00191
Na4 -0.00655 0.00005 0.00329
Na5 -0.00009 0.00003 -0.00190
Na6 0.00006 0.00006 -0.00075
Ag1 0.00120 0.00009 0.00156
Ag2 -0.00056 -0.00015 -0.00147
Ag3 0.00028 -0.00005 -0.00110
Ag4 -0.00037 0.00005 -0.00119
Ag5 0.00016 -0.00011 -0.00076
Ag6 0.00940 -0.00032 -0.00998
In1 -0.00524 -0.00006 -0.00549
In2 -0.00022 0.00005 -0.00265
In3 0.00392 -0.00003 -0.00679
In4 -0.00022 -0.00005 -0.00193
In5 0.00149 0.00009 -0.00143
In6 0.00031 0.00005 -0.00211
Hg1 0.00063 -0.00035 0.00091
Hg2 0.00572 -0.00052 0.02685
Hg3 -0.00087 0.00002 -0.00388
Hg4 -0.00070 0.00017 0.00002
Hg5 0.00283 0.00041 -0.00057
Hg6 -0.01425 0.00050 -0.00567

Hg2 moved by 0.00158 -0.00116 0.01487; energy -177979.985471
O1 0.00075 0.00002 -0.00323
O2 0.00005 -0.00005 -0.00280
O3 -0.00042 -0.00003 -0.00211
O4 -0.00152 0.00033 0.00118
O5 0.00100 0.00004 -0.00186
O6 0.00004 -0.00002 -0.00282
O7 0.00039 -0.00003 -0.00244
O8 0.00276 -0.00026 0.00028
O9 -0.00163 -0.00002 -0.00184
O10 -0.00011 0.00000 -0.00254
O11 -0.00018 -0.00005 -0.00295
O12 -0.00101 -0.00018 0.00281
Na1 0.00009 -0.00004 0.00240
Na2 -0.00245 0.00013 -0.00317
Na3 -0.00004 0.00008 0.00221
Na4 0.00632 -0.00059 -0.00256
Na5 -0.00005 0.00003 0.00192
Na6 -0.00007 0.00006 0.00111
Ag1 -0.00108 0.00021 -0.00095
Ag2 0.00039 -0.00025 0.00089
Ag3 0.00001 -0.00013 0.00114
Ag4 0.00014 0.00009 0.00110
Ag5 0.00015 -0.00013 0.00073
Ag6 -0.01005 0.00035 0.01063
In1 0.00556 -0.00010 0.00536
In2 0.00032 0.00004 0.00333
In3 -0.00396 -0.00011 0.00540
In4 0.00015 -0.00005 0.00311
In5 -0.00215 0.00009 0.00019
In6 -0.00053 0.00003 0.00296
Hg1 -0.00059 0.00017 -0.00076
Hg2 -0.00482 0.00058 -0.02714
Hg3 0.00058 -0.00004 0.00390
Hg4 0.00071 0.00014 -0.00007
Hg5 -0.00286 -0.00034 0.00056
Hg6 0.01410 0.00001 0.00602

Hg3 moved by 0.00000 -0.01500 0.00000; energy -177979.985500
O1 0.00011 0.00001 0.00030
O2 -0.00003 -0.00005 -0.00034
O3 0.00000 0.00005 -0.00008
O4 -0.00010 0.00026 -0.00021
O5 0.00002 0.00005 0.00015
O6 0.00013 -0.00001 -0.00032
O7 0.00026 0.00000 -0.00073
O8 -0.00002 -0.00025 -0.00038
O9 -0.00010 -0.00002 0.00030
O10 -0.00007 -0.00001 -0.00023
O11 -0.00024 -0.00008 -0.00007
O12 0.00010 -0.00019 -0.00019
Na1 -0.00007 -0.00004 0.00017
Na2 0.00024 0.00022 0.00056
Na3 0.00016 0.00008 0.00016
Na4 -0.00005 -0.00028 0.00031
Na5 -0.00007 0.00003 0.00002
Na6 0.00001 0.00009 0.00023
Ag1 0.00007 -0.00008 0.00033
Ag2 -0.00013 -0.00059 -0.00021
Ag3 0.00045 -0.00034 0.00003
Ag4 -0.00014 0.00037 -0.00005
Ag5 0.00045 -0.00729 0.00024
Ag6 -0.00030 -0.00733 -0.00025
In1 0.00022 -0.00008 0.00000
In2 0.00003 0.00005 0.00035
In3 -0.00005 -0.00007 -0.00062
In4 -0.00002 -0.00004 0.00062
In5 -0.00036 0.00009 -0.00062
In6 -0.00010 0.00005 0.00044
Hg1 -0.00013 0.00038 0.00011
Hg2 0.00033 0.00014 0.00021
Hg3 -0.00103 0.01880 0.00048
Hg4 0.00015 -0.00223 0.00001
Hg5 0.00002 0.00046 -0.00004
Hg6 0.00025 -0.00217 -0.00067

Hg3 moved by 0.00000 0.01500 0.00000; energy -177979.985499
O1 0.00012 0.00002 0.00029
O2 -0.00001 -0.00005 -0.00036
O3 -0.00004 -0.00008 -0.00003
O4 -0.00011 0.00028 -0.00025
O5 0.00001 0.00004 0.00014
O6 0.00011 -0.00003 -0.00033
O7 0.00030 -0.00005 -0.00073
O8 -0.00002 -0.00026 -0.00036
O9 -0.00010 -0.00002 0.00028
O10 -0.00007 0.00000 -0.00024
O11 -0.00028 -0.00002 -0.00018
O12 0.00009 -0.00017 -0.00021
Na1 -0.00007 -0.00004 0.00018
Na2 0.00028 0.00027 0.00057
Na3 0.00016 0.00008 0.00017
Na4 -0.00007 -0.00028 0.00033
Na5 -0.00007 0.00003 0.00003
Na6 -0.00001 0.00002 0.00014
Ag1 0.00003 0.00038 0.00032
Ag2 -0.00004 0.00018 -0.00034
Ag3 -0.00012 0.00016 0.00000
Ag4 -0.00012 -0.00023 -0.00001
Ag5 0.00036 0.00705 0.00025
Ag6 -0.00032 0.00739 -0.00027
In1 0.00022 -0.00009 0.00002
In2 0.00007 0.00005 0.00038
In3 -0.00008 -0.00007 -0.00061
In4 -0.00003 -0.00005 0.00061
In5 -0.00034 0.00009 -0.00060
In6 -0.00013 0.00003 0.00045
Hg1 0.00015 -0.00057 0.00002
Hg2 0.00040 -0.00014 0.00012
Hg3 0.00065 -0.01882 -0.00054
Hg4 -0.00023 0.00254 0.00015
Hg5 0.00002 -0.00039 0.00005
Hg6 -0.00075 0.00273 0.00054

Hg3 moved by -0.01473 0.00282 -0.00003; energy -177979.985126
O1 0.00018 0.00001 0.00047
O2 0.00006 -0.00006 -0.00018
O3 -0.00014 0.00000 -0.00002
O4 -0.00023 0.00029 -0.00023
O5 0.00004 0.00005 0.00038
O6 0.00008 -0.00002 -0.00017
O7 0.00028 -0.00002 -0.00009
O8 0.00032 -0.00026 -0.00016
O9 -0.00017 -0.00002 0.00054
O10 -0.00014 -0.00001 0.00003
O11 -0.00007 -0.00008 -0.00031
O12 -0.00008 -0.00018 0.00032
Na1 -0.00006 -0.00004 0.00001
Na2 -0.00011 0.00025 0.00026
Na3 0.00016 0.00008 -0.00001
Na4 0.00026 -0.00028 0.00007
Na5 -0.00007 0.00003 -0.00017
Na6 0.00014 0.00005 -0.00002
Ag1 -0.01453 0.00018 0.00018
Ag2 0.00003 -0.00021 -0.00016
Ag3 -0.01937 0.00002 0.00200
Ag4 -0.00042 0.00007 -0.00037
Ag5 -0.00998 0.00131 -0.01679
Ag6 -0.01030 0.00158 -0.01682
In1 0.00042 -0.00009 -0.00019
In2 0.00012 0.00005 0.00034
In3 -0.00021 -0.00007 -0.00077
In4 0.00023 -0.00004 0.00041
In5 -0.00043 0.00009 -0.00099
In6 -0.00040 0.00004 0.00011
Hg1 -0.00191 -0.00025 0.00076
Hg2 0.00070 -0.00001 -0.00059
Hg3 0.05963 -0.00433 0.01273
Hg4 0.00028 0.00069 0.00686
Hg5 -0.00058 -0.00024 0.00034
Hg6 -0.00370 0.00139 0.01221

Hg3 moved by 0.01473 -0.00282 0.00003; energy -177979.985265
O1 0.00006 0.00001 0.00012
O2 -0.00010 -0.00004 -0.00051
O3 0.00010 -0.00003 -0.00008
O4 0.00003 0.00025 -0.00023
O5 -0.00001 0.00005 -0.00009
O6 0.00016 -0.00001 -0.00047
O7 0.00029 -0.00002 -0.00138
O8 -0.00036 -0.00025 -0.00056
O9 -0.00003 -0.00002 0.00005
O10 0.00001 0.00000 -0.00050
O11 -0.00046 -0.00002 0.00006
O12 0.00027 -0.00018 -0.00072
Na1 -0.00007 -0.00004 0.00033
Na2 0.00063 0.00024 0.00087
Na3 0.00015 0.00008 0.00034
Na4 -0.00039 -0.00028 0.00058
Na5 -0.00006 0.00003 0.00022
Na6 -0.00015 0.00007 0.00039
Ag1 0.01571 0.00016 0.00036
Ag2 -0.00019 -0.00021 -0.00039
Ag3 0.01830 -0.00024 -0.00188
Ag4 0.00018 0.00007 0.00029
Ag5 0.01061 -0.00173 0.01746
Ag6 0.00987 -0.00135 0.01613
In1 0.00002 -0.00008 0.00020
In2 -0.00001 0.00005 0.00039
In3 0.00008 -0.00007 -0.00047
In4 -0.00029 -0.00005 0.00082
In5 -0.00026 0.00009 -0.00024
In6 0.00017 0.00004 0.00077
Hg1 0.00194 0.00006 -0.00056
Hg2 0.00004 0.00002 0.00095
Hg3 -0.05972 0.00436 -0.01268
Hg4 -0.00020 -0.00035 -0.00678
Hg5 0.00061 0.00031 -0.00039
Hg6 0.00306 -0.00090 -0.01239

Hg3 moved by -0.00158 0.00116 -0.01487; energy -177979.985209
O1 0.00013 0.00002 -0.00003
O2 -0.00009 -0.00005 -0.00064
O3 0.00004 -0.00002 0.00038
O4 -0.00031 0.00028 -0.00077
O5 0.00017 0.00005 -0.00013
O6 0.00002 -0.00001 -0.00052
O7 0.00049 -0.00003 -0.00158
O8 0.00025 -0.00026 -0.00086
O9 -0.00024 -0.00002 0.00011
O10 0.00006 0.00000 -0.00055
O11 -0.00067 -0.00008 -0.00094
O12 0.00004 -0.00018 0.00032
Na1 -0.00003 -0.00004 0.00041
Na2 -0.00032 0.00025 0.00045
Na3 0.00013 0.00008 0.00039
Na4 0.00047 -0.00027 0.00000
Na5 -0.00008 0.00003 0.00025
Na6 -0.00051 0.00005 0.00014
Ag1 -0.00078 0.00020 0.00282
Ag2 0.00040 -0.00022 -0.00121
Ag3 -0.00230 -0.00004 0.00335
Ag4 0.00006 0.00011 -0.00226
Ag5 -0.01747 0.00044 -0.01503
Ag6 -0.01712 0.00060 -0.01468
In1 0.00064 -0.00008 0.00031
In2 0.00038 0.00004 0.00060
In3 -0.00014 -0.00007 -0.00021
In4 -0.00043 -0.00005 0.00072
In5 -0.00071 0.00009 -0.00055
In6 0.00001 0.00003 0.00091
Hg1 -0.00049 -0.00021 -0.00014
Hg2 0.00039 -0.00007 -0.00387
Hg3 0.01907 -0.00102 0.05607
Hg4 0.00933 0.00026 -0.01277
Hg5 -0.00115 -0.00019 0.00094
Hg6 0.01075 0.00040 -0.01143

Hg3 moved by 0.00158 -0.00116 0.01487; energy -177979.985203
O1 0.00012 0.00001 0.00062
O2 0.00006 -0.00005 -0.00006
O3 -0.00009 -0.00002 -0.00045
O4 0.00011 0.00026 0.00030
O5 -0.00014 0.00005 0.00041
O6 0.00021 -0.00002 -0.00012
O7 0.00008 -0.00002 0.00013
O8 -0.00029 -0.00026 0.00014
O9 0.00004 -0.00002 0.00046
O10 -0.00020 0.00000 0.00008
O11 0.00014 -0.00001 0.00065
O12 0.00015 -0.00018 -0.00074
Na1 -0.00010 -0.00004 -0.00006
Na2 0.00086 0.00024 0.00068
Na3 0.00018 0.00008 -0.00005
Na4 -0.00061 -0.00029 0.00064
Na5 -0.00006 0.00003 -0.00019
Na6 0.00050 0.00006 0.00023
Ag1 0.00086 0.00010 -0.00222
Ag2 -0.00053 -0.00019 0.00067
Ag3 0.00270 -0.00014 -0.00327
Ag4 -0.00031 0.00004 0.00225
Ag5 0.01873 -0.00076 0.01559
Ag6 0.01611 -0.00045 0.01404
In1 -0.00020 -0.00008 -0.00027
In2 -0.00025 0.00006 0.00012
In3 0.00000 -0.00007 -0.00101
In4 0.00036 -0.00004 0.00048
In5 0.00003 0.00009 -0.00065
In6 -0.00026 0.00005 -0.00004
Hg1 0.00051 0.00004 0.00027
Hg2 0.00031 0.00008 0.00409
Hg3 -0.01948 0.00103 -0.05622
Hg4 -0.00973 0.00003 0.01315
Hg5 0.00116 0.00026 -0.00097
Hg6 -0.01097 0.00016 0.01131

Hg4 moved by 0.00000 -0.01500 0.00000; energy -177979.985501
O1 0.00011 0.00002 0.00032
O2 -0.00003 -0.00012 -0.00031
O3 0.00001 -0.00009 -0.00006
O4 -0.00009 0.00031 -0.00015
O5 0.00001 0.00005 0.00016
O6 0.00013 0.00001 -0.00030
O7 0.00026 0.00019 -0.00074
O8 -0.00003 -0.00028 -0.00037
O9 -0.00009 -0.00002 0.00032
O10 -0.00007 0.00003 -0.00022
O11 -0.00029 -0.00107 0.00000
O12 0.00011 -0.00019 -0.00020
Na1 -0.00007 -0.00004 0.00015
Na2 0.00027 0.00024 0.00054
Na3 0.00016 0.00008 0.00015
Na4 -0.00009 -0.00026 0.00030
Na5 -0.00007 0.00003 0.00001
Na6 -0.00006 -0.00330 0.00040
Ag1 0.00007 0.00047 0.00020
Ag2 -0.00016 -0.00037 -0.00034
Ag3 0.00001 -0.00024 0.00008
Ag4 0.00021 -0.00916 0.00004
Ag5 0.00012 -0.00081 0.00011
Ag6 -0.00014 -0.00038 -0.00004
In1 0.00019 -0.00009 -0.00004
In2 0.00001 0.00011 0.00032
In3 -0.00003 -0.00007 -0.00064
In4 -0.00003 -0.00005 0.00061
In5 -0.00035 0.00009 -0.00063
In6 -0.00008 0.00007 0.00042
Hg1 -0.00016 -0.00084 -0.00014
Hg2 0.00050 0.00020 0.00018
Hg3 -0.00003 -0.00239 -0.00021
Hg4 -0.00005 0.01717 -0.00023
Hg5 0.00000 0.00005 0.00007
Hg6 -0.00026 0.00067 0.00023

Hg4 moved by 0.00000 0.01500 0.00000; energy -177979.985525
O1 0.00013 0.00001 0.00027
O2 -0.00001 0.00002 -0.00038
O3 -0.00005 0.00005 -0.00003
O4 -0.00011 0.00023 -0.00030
O5 0.00002 0.00005 0.00013
O6 0.00011 -0.00004 -0.00034
O7 0.00031 -0.00023 -0.00072
O8 -0.00002 -0.00023 -0.00036
O9 -0.00011 -0.00002 0.00026
O10 -0.00006 -0.00003 -0.00025
O11 -0.00022 0.00097 -0.00028
O12 0.00008 -0.00018 -0.00021
Na1 -0.00006 -0.00004 0.00020
Na2 0.00026 0.00025 0.00060
Na3 0.00015 0.00008 0.00018
Na4 -0.00004 -0.00030 0.00034
Na5 -0.00007 0.00003 0.00005
Na6 -0.00002 0.00342 0.00014
Ag1 0.00004 -0.00017 0.00042
Ag2 0.00002 -0.00004 -0.00022
Ag3 0.00023 0.00005 -0.00008
Ag4 0.00023 0.00930 0.00056
Ag5 0.00017 0.00057 -0.00014
Ag6 0.00001 0.00045 0.00004
In1 0.00025 -0.00008 0.00007
In2 0.00010 -0.00001 0.00040
In3 -0.00010 -0.00007 -0.00057
In4 -0.00003 -0.00005 0.00060
In5 -0.00034 0.00009 -0.00058
In6 -0.00016 0.00001 0.00045
Hg1 0.00029 0.00068 0.00027
Hg2 0.00024 -0.00020 0.00014
Hg3 -0.00017 0.00237 -0.00005
Hg4 -0.00068 -0.01686 -0.00038
Hg5 0.00002 0.00002 -0.00009
Hg6 -0.00039 -0.00011 -0.00013

Hg4 moved by -0.01473 0.00282 -0.00003; energy -177979.985087
O1 0.00019 0.00001 0.00042
O2 0.00006 -0.00004 -0.00025
O3 -0.00006 0.00001 -0.00028
O4 0.00002 0.00027 -0.00005
O5 -0.00009 0.00005 0.00032
O6 0.00013 -0.00002 -0.00027
O7 0.00011 -0.00007 -0.00037
O8 -0.00024 -0.00025 0.00009
O9 -0.00003 -0.00002 0.00034
O10 -0.00013 -0.00001 -0.00011
O11 -0.00033 0.00013 -0.00029
O12 0.00005 -0.00018 -0.00047
Na1 -0.00008 -0.00004 0.00009
Na2 0.00065 0.00025 0.00047
Na3 0.00016 0.00008 0.00007
Na4 -0.00027 -0.00028 0.00027
Na5 -0.00006 0.00003 -0.00006
Na6 -0.00147 0.00067 0.00674
Ag1 -0.00060 0.00004 0.00058
Ag2 -0.00179 -0.00017 -0.00014
Ag3 -0.00027 -0.00010 -0.00672
Ag4 -0.01897 0.00151 -0.02177
Ag5 -0.01774 0.00000 0.00396
Ag6 0.00013 -0.00001 0.00032
In1 0.00002 -0.00008 -0.00013
In2 -0.00004 0.00004 0.00035
In3 -0.00018 -0.00007 -0.00092
In4 0.00012 -0.00005 0.00062
In5 -0.00005 0.00009 -0.00063
In6 -0.00018 0.00003 0.00014
Hg1 -0.03472 -0.00009 0.00080
Hg2 -0.00024 -0.00002 -0.00049
Hg3 0.00008 0.00061 0.00931
Hg4 0.07572 -0.00258 0.00823
Hg5 -0.00056 0.00005 -0.00039
Hg6 0.00065 0.00020 0.00020

Hg4 moved by 0.01473 -0.00282 0.00003; energy -177979.985075
O1 0.00005 0.00001 0.00017
O2 -0.00010 -0.00006 -0.00044
O3 0.00001 -0.00004 0.00018
O4 -0.00023 0.00027 -0.00041
O5 0.00012 0.00005 -0.00003
O6 0.00012 -0.00001 -0.00038
O7 0.00046 0.00002 -0.00110
O8 0.00020 -0.00026 -0.00082
O9 -0.00017 -0.00002 0.00024
O10 -0.00001 0.00001 -0.00036
O11 -0.00020 -0.00023 0.00004
O12 0.00013 -0.00018 0.00007
Na1 -0.00005 -0.00004 0.00026
Na2 -0.00012 0.00024 0.00066
Na3 0.00015 0.00008 0.00027
Na4 0.00014 -0.00028 0.00037
Na5 -0.00007 0.00003 0.00011
Na6 0.00148 -0.00052 -0.00625
Ag1 0.00072 0.00027 0.00005
Ag2 0.00163 -0.00023 -0.00040
Ag3 0.00051 -0.00007 0.00655
Ag4 0.01940 -0.00164 0.02268
Ag5 0.01929 -0.00020 -0.00432
Ag6 -0.00025 0.00006 -0.00031
In1 0.00042 -0.00008 0.00015
In2 0.00014 0.00006 0.00039
In3 0.00004 -0.00007 -0.00031
In4 -0.00019 -0.00005 0.00061
In5 -0.00064 0.00009 -0.00059
In6 -0.00005 0.00005 0.00076
Hg1 0.03246 -0.00015 -0.00078
Hg2 0.00095 0.00003 0.00080
Hg3 -0.00043 -0.00066 -0.00951
Hg4 -0.07520 0.00316 -0.00863
Hg5 0.00058 0.00002 0.00038
Hg6 -0.00131 0.00035 -0.00009

Hg4 moved by -0.00158 0.00116 -0.01487; energy -177979.985257
O1 0.00019 0.00001 0.00023
O2 -0.00010 -0.00004 -0.00033
O3 0.00007 -0.00001 0.00000
O4 -0.00008 0.00029 -0.00036
O5 -0.00001 0.00005 0.00010
O6 0.00013 -0.00002 -0.00042
O7 0.00054 -0.00005 -0.00195
O8 -0.00005 -0.00026 -0.00029
O9 -0.00012 -0.00002 0.00022
O10 -0.00006 -0.00001 -0.00036
O11 -0.00112 0.00004 -0.00078
O12 0.00002 -0.00018 -0.00032
Na1 -0.00008 -0.00004 0.00022
Na2 0.00031 0.00024 0.00070
Na3 0.00014 0.00008 0.00022
Na4 -0.00001 -0.00028 0.00025
Na5 -0.00003 0.00003 0.00009
Na6 0.00551 0.00039 -0.00793
Ag1 -0.00051 0.00013 0.00008
Ag2 -0.00055 -0.00021 -0.00068
Ag3 -0.00276 -0.00008 -0.00300
Ag4 -0.01636 0.00052 -0.01584
Ag5 0.00162 -0.00007 0.00296
Ag6 0.00009 0.00003 -0.00197
In1 0.00022 -0.00008 0.00011
In2 -0.00004 0.00004 0.00033
In3 -0.00017 -0.00007 -0.00057
In4 -0.00016 -0.00004 0.00067
In5 -0.00025 0.00009 -0.00050
In6 0.00009 0.00004 0.00067
Hg1 -0.00873 0.00010 0.00245
Hg2 0.00024 0.00015 0.00016
Hg3 0.00696 0.00014 -0.01293
Hg4 0.01610 -0.00099 0.03779
Hg5 -0.00036 0.00002 0.00010
Hg6 -0.00065 0.00010 0.00087

Hg4 moved by 0.00158 -0.00116 0.01487; energy -177979.985423
O1 0.00006 0.00001 0.00035
O2 0.00004 -0.00006 -0.00037
O3 -0.00009 -0.00002 -0.00008
O4 -0.00012 0.00025 -0.00010
O5 0.00004 0.00005 0.00018
O6 0.00011 -0.00001 -0.00022
O7 0.00003 0.00000 0.00046
O8 0.00000 -0.00026 -0.00045
O9 -0.00008 -0.00002 0.00036
O10 -0.00007 0.00000 -0.00012
O11 0.00058 -0.00014 0.00058
O12 0.00017 -0.00018 -0.00009
Na1 -0.00005 -0.00004 0.00013
Na2 0.00022 0.00025 0.00044
Na3 0.00017 0.00008 0.00012
Na4 -0.00012 -0.00028 0.00040
Na5 -0.00010 0.00003 -0.00003
Na6 -0.00576 -0.00029 0.00853
Ag1 0.00064 0.00018 0.00053
Ag2 0.00038 -0.00020 0.00010
Ag3 0.00282 -0.00010 0.00288
Ag4 0.01707 -0.00047 0.01621
Ag5 -0.00135 -0.00017 -0.00296
Ag6 -0.00023 0.00003 0.00193
In1 0.00022 -0.00008 -0.00007
In2 0.00014 0.00005 0.00037
In3 0.00004 -0.00007 -0.00064
In4 0.00006 -0.00005 0.00055
In5 -0.00044 0.00009 -0.00070
In6 -0.00028 0.00004 0.00023
Hg1 0.00885 -0.00027 -0.00219
Hg2 0.00048 -0.00014 0.00018
Hg3 -0.00689 -0.00014 0.01243
Hg4 -0.01696 0.00141 -0.03808
Hg5 0.00039 0.00005 -0.00011
Hg6 0.00000 0.00046 -0.00076

Hg5 moved by 0.00000 -0.01500 0.00000; energy -177979.985572
O1 0.00011 0.00001 0.00032
O2 -0.00002 -0.00004 -0.00032
O3 0.00000 -0.00007 -0.00002
O4 -0.00008 0.00022 -0.00018
O5 0.00002 0.00003 0.00016
O6 0.00012 -0.00002 -0.00030
O7 0.00030 -0.00003 -0.00072
O8 -0.00006 -0.00030 -0.00036
O9 -0.00009 0.00000 0.00031
O10 -0.00007 0.00000 -0.00022
O11 -0.00030 0.00001 -0.00012
O12 0.00011 0.00009 -0.00018
Na1 -0.00007 -0.00004 0.00016
Na2 0.00030 0.00065 0.00068
Na3 0.00016 0.00008 0.00015
Na4 0.00004 -0.00378 0.00002
Na5 -0.00007 0.00003 0.00001
Na6 -0.00003 0.00008 0.00017
Ag1 -0.00001 -0.00151 0.00044
Ag2 -0.00007 -0.00010 -0.00032
Ag3 0.00003 0.00000 -0.00003
Ag4 -0.00012 -0.00007 -0.00003
Ag5 0.00012 -0.00018 -0.00010
Ag6 0.00089 -0.00743 0.00042
In1 0.00020 -0.00007 -0.00003
In2 0.00007 0.00005 0.00033
In3 -0.00005 -0.00007 -0.00064
In4 -0.00004 -0.00004 0.00057
In5 -0.00034 0.00010 -0.00062
In6 -0.00012 0.00004 0.00043
Hg1 0.00000 -0.00034 0.00008
Hg2 0.00042 -0.00031 0.00052
Hg3 -0.00034 0.00042 -0.00021
Hg4 0.00002 0.00017 -0.00003
Hg5 -0.00171 0.01046 -0.00023
Hg6 0.00068 0.00198 -0.00012

Hg5 moved by 0.00000 0.01500 0.00000; energy -177979.985555
O1 0.00013 0.00002 0.00027
O2 -0.00002 -0.00006 -0.00037
O3 -0.00004 0.00004 -0.00008
O4 -0.00013 0.00032 -0.00028
O5 0.00002 0.00007 0.00013
O6 0.00012 -0.00001 -0.00034
O7 0.00028 -0.00001 -0.00075
O8 0.00002 -0.00022 -0.00038
O9 -0.00011 -0.00003 0.00027
O10 -0.00007 0.00000 -0.00026
O11 -0.00023 -0.00010 -0.00014
O12 0.00009 -0.00045 -0.00020
Na1 -0.00007 -0.00004 0.00019
Na2 0.00024 -0.00016 0.00049
Na3 0.00015 0.00008 0.00018
Na4 -0.00010 0.00322 0.00042
Na5 -0.00007 0.00003 0.00004
Na6 0.00002 0.00004 0.00020
Ag1 0.00006 0.00182 0.00029
Ag2 -0.00009 -0.00031 -0.00023
Ag3 0.00024 -0.00019 0.00001
Ag4 -0.00012 0.00021 -0.00003
Ag5 0.00018 -0.00006 0.00006
Ag6 -0.00033 0.00748 -0.00018
In1 0.00024 -0.00009 0.00004
In2 0.00004 0.00005 0.00040
In3 -0.00008 -0.00008 -0.00059
In4 -0.00002 -0.00005 0.00066
In5 -0.00035 0.00008 -0.00061
In6 -0.00012 0.00004 0.00047
Hg1 0.00004 0.00016 0.00007
Hg2 0.00029 0.00032 -0.00017
Hg3 0.00004 -0.00043 0.00013
Hg4 -0.00001 0.00014 0.00001
Hg5 0.00090 -0.01035 0.00008
Hg6 -0.00117 -0.00145 0.00020

Hg5 moved by -0.01473 0.00282 -0.00003; energy -177979.985162
O1 0.00020 0.00001 0.00032
O2 -0.00004 -0.00005 -0.00029
O3 -0.00011 -0.00002 -0.00029
O4 0.00012 0.00028 -0.00029
O5 -0.00005 0.00005 0.00026
O6 0.00017 -0.00001 -0.00033
O7 0.00028 -0.00002 -0.00074
O8 -0.00066 -0.00024 0.00007
O9 -0.00009 -0.00002 0.00027
O10 -0.00012 0.00000 -0.00022
O11 -0.00040 -0.00007 0.00001
O12 0.00029 -0.00023 -0.00064
Na1 -0.00008 -0.00004 0.00015
Na2 -0.00118 0.00019 -0.00293
Na3 0.00015 0.00008 0.00014
Na4 -0.00076 0.00046 0.00537
Na5 -0.00004 0.00003 0.00000
Na6 0.00005 0.00005 0.00013
Ag1 -0.00029 0.00048 0.00646
Ag2 -0.00020 -0.00020 -0.00067
Ag3 0.00037 -0.00019 -0.00777
Ag4 0.00005 0.00012 -0.00012
Ag5 0.00008 -0.00012 0.00041
Ag6 -0.02301 0.00195 -0.00974
In1 0.00006 -0.00008 0.00001
In2 -0.00008 0.00005 0.00027
In3 -0.00017 -0.00007 -0.00088
In4 0.00003 -0.00005 0.00063
In5 -0.00003 0.00009 -0.00041
In6 -0.00003 0.00004 0.00045
Hg1 0.00007 -0.00007 0.00045
Hg2 -0.00361 0.00002 0.00330
Hg3 -0.00070 -0.00009 -0.00109
Hg4 -0.00058 0.00014 -0.00032
Hg5 0.06540 -0.00304 0.00509
Hg6 -0.03510 0.00058 0.00294

Hg5 moved by 0.01473 -0.00282 0.00003; energy -177979.985153
O1 0.00004 0.00001 0.00027
O2 -0.00001 -0.00005 -0.00040
O3 0.00007 -0.00001 0.00020
O4 -0.00033 0.00026 -0.00016
O5 0.00009 0.00004 0.00003
O6 0.00007 -0.00002 -0.00031
O7 0.00030 -0.00003 -0.00073
O8 0.00062 -0.00027 -0.00081
O9 -0.00011 -0.00001 0.00032
O10 -0.00002 0.00000 -0.00025
O11 -0.00013 -0.00002 -0.00026
O12 -0.00010 -0.00013 0.00026
Na1 -0.00005 -0.00004 0.00020
Na2 0.00163 0.00029 0.00394
Na3 0.00016 0.00008 0.00020
Na4 0.00060 -0.00105 -0.00478
Na5 -0.00009 0.00003 0.00005
Na6 -0.00006 0.00007 0.00024
Ag1 0.00041 -0.00015 -0.00568
Ag2 0.00004 -0.00021 0.00011
Ag3 -0.00013 0.00002 0.00791
Ag4 -0.00028 0.00002 0.00006
Ag5 0.00021 -0.00011 -0.00043
Ag6 0.02424 -0.00221 0.01041
In1 0.00039 -0.00008 0.00000
In2 0.00018 0.00005 0.00046
In3 0.00004 -0.00007 -0.00035
In4 -0.00010 -0.00005 0.00059
In5 -0.00067 0.00009 -0.00082
In6 -0.00020 0.00004 0.00045
Hg1 -0.00002 -0.00011 -0.00031
Hg2 0.00442 -0.00001 -0.00304
Hg3 0.00041 0.00007 0.00100
Hg4 0.00058 0.00017 0.00030
Hg5 -0.06447 0.00341 -0.00610
Hg6 0.03222 -0.00003 -0.00253

Hg5 moved by -0.00158 0.00116 -0.01487; energy -177979.985334
O1 0.00002 0.00001 -0.00006
O2 0.00007 -0.00005 -0.00098
O3 -0.00027 -0.00001 -0.00030
O4 0.00064 0.00025 0.00049
O5 -0.00038 0.00005 -0.00048
O6 0.00003 -0.00002 -0.00083
O7 0.00046 -0.00002 -0.00122
O8 -0.00120 -0.00025 -0.00048
O9 0.00037 -0.00002 -0.00058
O10 -0.00003 0.00000 -0.00082
O11 -0.00045 -0.00004 -0.00090
O12 0.00057 -0.00019 -0.00423
Na1 -0.00011 -0.00004 0.00065
Na2 -0.00094 0.00024 -0.00326
Na3 0.00019 0.00008 0.00064
Na4 0.00195 -0.00021 -0.00962
Na5 -0.00006 0.00003 0.00058
Na6 -0.00032 0.00006 0.00033
Ag1 0.00346 0.00050 -0.00455
Ag2 0.00031 -0.00019 -0.00042
Ag3 -0.00566 -0.00023 -0.01755
Ag4 0.00038 0.00008 0.00002
Ag5 0.00052 -0.00018 0.00011
Ag6 -0.01374 0.00093 -0.00025
In1 -0.00114 -0.00008 0.00049
In2 0.00027 0.00005 0.00096
In3 0.00042 -0.00007 -0.00037
In4 -0.00013 -0.00005 0.00111
In5 0.00057 0.00009 0.00100
In6 -0.00026 0.00004 0.00109
Hg1 0.00015 0.00004 -0.00002
Hg2 -0.00012 0.00001 -0.00008
Hg3 0.00014 -0.00009 0.00080
Hg4 -0.00044 0.00023 0.00009
Hg5 0.01228 -0.00102 0.03563
Hg6 0.00243 0.00006 0.00301

Hg5 moved by 0.00158 -0.00116 0.01487; energy -177979.985386
O1 0.00023 0.00001 0.00064
O2 -0.00011 -0.00005 0.00030
O3 0.00022 -0.00002 0.00021
O4 -0.00086 0.00029 -0.00097
O5 0.00041 0.00005 0.00077
O6 0.00021 -0.00001 0.00019
O7 0.00011 -0.00003 -0.00024
O8 0.00118 -0.00026 -0.00025
O9 -0.00058 -0.00002 0.00117
O10 -0.00011 0.00000 0.00036
O11 -0.00008 -0.00006 0.00064
O12 -0.00038 -0.00018 0.00383
Na1 -0.00002 -0.00004 -0.00030
Na2 0.00127 0.00024 0.00420
Na3 0.00012 0.00008 -0.00031
Na4 -0.00185 -0.00033 0.00989
Na5 -0.00007 0.00003 -0.00053
Na6 0.00031 0.00006 0.00003
Ag1 -0.00355 -0.00023 0.00535
Ag2 -0.00045 -0.00022 -0.00016
Ag3 0.00645 0.00007 0.01873
Ag4 -0.00063 0.00006 -0.00009
Ag5 -0.00022 -0.00005 -0.00018
Ag6 0.01391 -0.00093 0.00013
In1 0.00160 -0.00009 -0.00048
In2 -0.00015 0.00004 -0.00023
In3 -0.00057 -0.00008 -0.00087
In4 0.00007 -0.00004 0.00011
In5 -0.00127 0.00009 -0.00224
In6 0.00002 0.00004 -0.00021
Hg1 -0.00009 -0.00022 0.00025
Hg2 0.00079 0.00000 0.00040
Hg3 -0.00048 0.00007 -0.00082
Hg4 0.00043 0.00008 -0.00015
Hg5 -0.01291 0.00115 -0.03635
Hg6 -0.00295 0.00050 -0.00287

Hg6 moved by 0.00000 -0.01500 0.00000; energy -177979.985540
O1 0.00013 0.00000 0.00032
O2 -0.00003 -0.00006 -0.00033
O3 -0.00001 0.00004 0.00000
O4 -0.00011 0.00001 -0.00020
O5 0.00001 0.00005 0.00017
O6 0.00012 -0.00001 -0.00030
O7 0.00030 -0.00001 -0.00077
O8 -0.00002 -0.00030 -0.00031
O9 -0.00010 -0.00001 0.00031
O10 -0.00006 -0.00001 -0.00022
O11 -0.00029 -0.00018 -0.00009
O12 0.00010 -0.00020 -0.00020
Na1 -0.00007 -0.00004 0.00016
Na2 0.00036 0.00139 0.00034
Na3 0.00015 0.00008 0.00015
Na4 -0.00010 -0.00025 0.00027
Na5 -0.00006 0.00003 0.00001
Na6 -0.00002 0.00007 0.00017
Ag1 -0.00057 -0.00587 -0.00040
Ag2 -0.00010 -0.00028 -0.00033
Ag3 0.00003 0.00031 0.00005
Ag4 0.00000 0.00012 -0.00006
Ag5 0.00008 0.00036 -0.00002
Ag6 0.00006 -0.00053 0.00006
In1 0.00021 -0.00009 -0.00002
In2 0.00006 0.00004 0.00033
In3 -0.00008 -0.00006 -0.00065
In4 -0.00006 -0.00005 0.00059
In5 -0.00032 0.00008 -0.00063
In6 -0.00009 0.00004 0.00044
Hg1 -0.00001 -0.00055 0.00008
Hg2 0.00061 -0.00337 0.00003
Hg3 0.00048 -0.00246 -0.00010
Hg4 0.00000 0.00055 -0.00017
Hg5 0.00060 0.00177 -0.00016
Hg6 -0.00120 0.00937 0.00146

Hg6 moved by 0.00000 0.01500 0.00000; energy -177979.985606
O1 0.00011 0.00003 0.00027
O2 -0.00001 -0.00004 -0.00036
O3 -0.00003 -0.00007 -0.00010
O4 -0.00009 0.00053 -0.00024
O5 0.00002 0.00004 0.00012
O6 0.00012 -0.00002 -0.00035
O7 0.00028 -0.00004 -0.00070
O8 -0.00003 -0.00022 -0.00043
O9 -0.00010 -0.00003 0.00028
O10 -0.00008 0.00000 -0.00025
O11 -0.00024 0.00008 -0.00017
O12 0.00010 -0.00016 -0.00020
Na1 -0.00007 -0.00004 0.00019
Na2 0.00014 -0.00090 0.00085
Na3 0.00016 0.00008 0.00018
Na4 -0.00004 -0.00031 0.00037
Na5 -0.00007 0.00003 0.00004
Na6 0.00002 0.00005 0.00019
Ag1 0.00102 0.00618 0.00147
Ag2 -0.00006 -0.00013 -0.00023
Ag3 0.00029 -0.00050 0.00000
Ag4 -0.00025 0.00002 -0.00001
Ag5 0.00024 -0.00059 0.00001
Ag6 -0.00023 0.00058 -0.00004
In1 0.00022 -0.00008 0.00002
In2 0.00005 0.00005 0.00040
In3 -0.00004 -0.00009 -0.00058
In4 0.00000 -0.00005 0.00063
In5 -0.00037 0.00009 -0.00059
In6 -0.00014 0.00004 0.00045
Hg1 0.00003 0.00036 0.00004
Hg2 -0.00008 0.00337 0.00012
Hg3 -0.00091 0.00244 0.00019
Hg4 0.00001 -0.00024 0.00014
Hg5 -0.00070 -0.00167 0.00016
Hg6 0.00072 -0.00883 -0.00190

Hg6 moved by -0.01473 0.00282 -0.00003; energy -177979.985214
O1 0.00016 0.00002 0.00024
O2 -0.00010 -0.00005 -0.00026
O3 0.00013 -0.00004 -0.00060
O4 0.00003 0.00032 -0.00073
O5 -0.00002 0.00004 0.00011
O6 0.00035 -0.00002 -0.00037
O7 -0.00003 -0.00003 -0.00065
O8 -0.00002 -0.00025 -0.00023
O9 -0.00015 -0.00002 0.00025
O10 -0.00017 0.00000 -0.00028
O11 0.00006 -0.00001 0.00071
O12 0.00002 -0.00018 -0.00031
Na1 -0.00010 -0.00004 0.00018
Na2 0.00079 0.00009 0.00466
Na3 0.00016 0.00008 0.00020
Na4 -0.00030 -0.00028 0.00061
Na5 -0.00004 0.00003 0.00004
Na6 0.00034 0.00006 0.00018
Ag1 -0.00453 0.00048 -0.01334
Ag2 -0.00048 -0.00018 0.00020
Ag3 -0.00071 -0.00015 -0.00009
Ag4 -0.00056 0.00003 0.00006
Ag5 0.00030 -0.00018 -0.00033
Ag6 -0.00592 -0.00007 0.00166
In1 0.00027 -0.00008 0.00021
In2 -0.00045 0.00005 0.00024
In3 -0.00020 -0.00008 -0.00061
In4 0.00013 -0.00005 0.00076
In5 -0.00023 0.00009 -0.00058
In6 0.00017 0.00004 0.00036
Hg1 -0.00021 -0.00014 -0.00040
Hg2 -0.01042 0.00114 -0.01298
Hg3 -0.00356 0.00097 0.01126
Hg4 0.00100 0.00014 -0.00041
Hg5 -0.03250 0.00062 0.00615
Hg6 0.05678 -0.00240 0.00410

Hg6 moved by 0.01473 -0.00282 0.00003; energy -177979.985206
O1 0.00009 0.00001 0.00035
O2 0.00006 -0.00006 -0.00043
O3 -0.00017 0.00000 0.00050
O4 -0.00024 0.00022 0.00027
O5 0.00005 0.00005 0.00018
O6 -0.00011 -0.00002 -0.00027
O7 0.00060 -0.00002 -0.00081
O8 -0.00002 -0.00026 -0.00051
O9 -0.00005 -0.00001 0.00034
O10 0.00003 0.00000 -0.00019
O11 -0.00059 -0.00008 -0.00095
O12 0.00018 -0.00019 -0.00010
Na1 -0.00004 -0.00004 0.00017
Na2 -0.00031 0.00040 -0.00355
Na3 0.00015 0.00008 0.00013
Na4 0.00016 -0.00028 0.00002
Na5 -0.00009 0.00003 0.00001
Na6 -0.00034 0.00006 0.00019
Ag1 0.00474 -0.00028 0.01438
Ag2 0.00031 -0.00023 -0.00077
Ag3 0.00102 -0.00004 0.00015
Ag4 0.00031 0.00011 -0.00013
Ag5 0.00000 -0.00006 0.00030
Ag6 0.00536 0.00011 -0.00159
In1 0.00016 -0.00008 -0.00019
In2 0.00055 0.00005 0.00047
In3 0.00007 -0.00007 -0.00060
In4 -0.00019 -0.00004 0.00046
In5 -0.00047 0.00009 -0.00063
In6 -0.00040 0.00004 0.00051
Hg1 0.00026 -0.00004 0.00057
Hg2 0.01090 -0.00102 0.01278
Hg3 0.00327 -0.00092 -0.01104
Hg4 -0.00099 0.00016 0.00038
Hg5 0.03473 -0.00054 -0.00652
Hg6 -0.05902 0.00288 -0.00387

Hg6 moved by -0.00158 0.00116 -0.01487; energy -177979.985446
O1 -0.00014 0.00002 0.00032
O2 -0.00017 -0.00005 -0.00026
O3 0.00013 -0.00001 0.00000
O4 0.00035 0.00028 0.00028
O5 0.00017 0.00004 -0.00001
O6 0.00021 -0.00002 -0.00030
O7 0.00025 -0.00003 -0.00113
O8 -0.00051 -0.00024 -0.00102
O9 0.00004 -0.00002 0.00043
O10 -0.00003 0.00000 -0.00034
O11 -0.00036 -0.00007 0.00024
O12 0.00038 -0.00018 0.00000
Na1 -0.00006 -0.00004 0.00013
Na2 0.00384 -0.00005 -0.01079
Na3 0.00016 0.00008 0.00019
Na4 0.00014 -0.00028 0.00038
Na5 -0.00008 0.00003 0.00002
Na6 -0.00018 0.00006 0.00025
Ag1 -0.01418 -0.00054 -0.01387
Ag2 -0.00028 -0.00024 -0.00055
Ag3 -0.00099 -0.00020 0.00006
Ag4 0.00013 0.00011 -0.00008
Ag5 0.00003 -0.00006 -0.00225
Ag6 0.00001 0.00018 0.00135
In1 0.00004 -0.00008 -0.00008
In2 -0.00009 0.00005 0.00022
In3 0.00059 -0.00008 -0.00055
In4 -0.00023 -0.00005 0.00063
In5 -0.00078 0.00009 -0.00048
In6 0.00024 0.00004 0.00057
Hg1 -0.00016 -0.00026 -0.00056
Hg2 -0.00957 0.00058 -0.00628
Hg3 0.01154 -0.00036 -0.01140
Hg4 0.00029 0.00031 0.00073
Hg5 -0.00100 -0.00016 0.00329
Hg6 0.01026 0.00113 0.04088

Hg6 moved by 0.00158 -0.00116 0.01487; energy -177979.985214
O1 0.00039 0.00001 0.00028
O2 0.00013 -0.00005 -0.00043
O3 -0.00019 -0.00002 -0.00009
O4 -0.00055 0.00026 -0.00074
O5 -0.00014 0.00005 0.00030
O6 0.00003 -0.00002 -0.00034
O7 0.00032 -0.00002 -0.00031
O8 0.00047 -0.00027 0.00031
O9 -0.00024 -0.00002 0.00015
O10 -0.00011 -0.00001 -0.00013
O11 -0.00016 -0.00003 -0.00050
O12 -0.00020 -0.00018 -0.00041
Na1 -0.00007 -0.00004 0.00022
Na2 -0.00310 0.00052 0.01140
Na3 0.00015 0.00008 0.00014
Na4 -0.00028 -0.00028 0.00028
Na5 -0.00005 0.00003 0.00002
Na6 0.00018 0.00006 0.00012
Ag1 0.01506 0.00084 0.01513
Ag2 0.00014 -0.00017 -0.00003
Ag3 0.00133 0.00002 0.00003
Ag4 -0.00040 0.00003 0.00001
Ag5 0.00028 -0.00018 0.00226
Ag6 -0.00012 -0.00012 -0.00134
In1 0.00040 -0.00008 0.00011
In2 0.00020 0.00005 0.00049
In3 -0.00074 -0.00007 -0.00068
In4 0.00017 -0.00004 0.00057
In5 0.00010 0.00008 -0.00073
In6 -0.00048 0.00004 0.00029
Hg1 0.00023 0.00008 0.00075
Hg2 0.00982 -0.00052 0.00632
Hg3 -0.01230 0.00035 0.01162
Hg4 -0.00028 -0.00001 -0.00081
Hg5 0.00085 0.00023 -0.00335
Hg6 -0.01083 -0.00061 -0.04093
```

The force constants are Φ(iα, jβ) = −ΔF(jβ)/Δu(iα), with the forces at rest taken off. In the first cell the force on O1 changes by -0.09735 eV/Å along its shift, so its spring that way is 0.09735/0.015 = 6.490 eV/Å² from this one sense. The two senses are averaged, and symmetry supplies the other atoms.

An exact Φ is symmetric, and each row sums to zero over the atoms, since moving the whole crystal costs nothing. The raw one is asymmetric by 0.0003 eV/Å² in root mean square and 0.0058 at most, and its sums miss zero by up to 0.00049. Both faults were taken out. That repair, weighted by the masses and applied to a mode's eigenvector, measures the mode's noise, which is taken as no less than the root-mean-square asymmetry divided by the mode's mean mass, weighted by the squared displacements. For the lowest mode its size is 6.31e-06 eV/Å²/amu, which is worth 521.47 × √6.31e-06 = 1.3 cm⁻¹. A mode whose frequency is under its own noise can't be told from zero.

Each site's own block of Φ gives the springs that hold it when all other atoms stand still, and the frequencies at which it would rattle alone:

| Site | Atoms | Principal springs (eV/Å²) | Lone frequencies (cm⁻¹) |
| --- | --- | --- | --- |
| O1 | 1 | 6.49 10.17 11.46 | 332 416 441 |
| O2 | 1 | 6.88 10.08 10.95 | 342 414 431 |
| O3 | 1 | 6.95 9.19 14.11 | 344 395 490 |
| O4 | 1 | 7.39 9.93 13.04 | 354 411 471 |
| O5 | 1 | 7.80 9.20 11.28 | 364 396 438 |
| O6 | 1 | 6.32 10.39 11.49 | 328 420 442 |
| O7 | 1 | 8.34 10.13 11.71 | 376 415 446 |
| O8 | 1 | 7.96 9.57 11.24 | 368 403 437 |
| O9 | 1 | 6.47 10.77 11.04 | 332 428 433 |
| O10 | 1 | 7.57 9.45 11.35 | 359 401 439 |
| O11 | 1 | 7.34 9.55 12.77 | 353 403 466 |
| O12 | 1 | 6.18 9.14 10.20 | 324 394 416 |
| Na1 | 1 | 2.30 3.77 5.25 | 165 211 249 |
| Na2 | 1 | 2.41 2.52 5.14 | 169 173 247 |
| Na3 | 1 | 2.25 3.93 5.36 | 163 215 252 |
| Na4 | 1 | 1.94 3.24 5.06 | 151 196 245 |
| Na5 | 1 | 2.66 3.69 5.71 | 177 209 260 |
| Na6 | 1 | 2.55 2.70 5.19 | 174 179 248 |
| Ag1 | 1 | 1.60 2.81 4.73 | 63 84 109 |
| Ag2 | 1 | 1.79 4.44 10.07 | 67 106 159 |
| Ag3 | 1 | 1.91 2.59 4.67 | 69 81 108 |
| Ag4 | 1 | 2.29 3.50 6.77 | 76 94 131 |
| Ag5 | 1 | 1.61 3.34 5.54 | 64 92 118 |
| Ag6 | 1 | 2.19 2.98 3.21 | 74 87 90 |
| In1 | 1 | 12.89 15.27 21.48 | 175 190 226 |
| In2 | 1 | 11.95 14.44 21.27 | 168 185 224 |
| In3 | 1 | 10.13 14.15 22.59 | 155 183 231 |
| In4 | 1 | 12.15 16.44 22.52 | 170 197 231 |
| In5 | 1 | 10.58 16.47 21.91 | 158 198 228 |
| In6 | 1 | 10.89 14.54 22.37 | 161 186 230 |
| Hg1 | 1 | 1.67 4.04 5.87 | 48 74 89 |
| Hg2 | 1 | 0.67 1.65 1.96 | 30 47 52 |
| Hg3 | 1 | 1.25 2.98 4.74 | 41 64 80 |
| Hg4 | 1 | 1.13 2.37 5.24 | 39 57 84 |
| Hg5 | 1 | 0.69 2.31 4.46 | 31 56 78 |
| Hg6 | 1 | 0.60 2.67 3.98 | 28 60 73 |

#### The modes

Dividing Φ by the square roots of the two masses gives the dynamical matrix, whose eigenvalues are the squared frequencies. Three are the crystal's rigid translations, which leaves 105 optical modes. The matrix was first split by the point group's representations, so that each mode has a label however close two frequencies lie. By symmetry the optical modes are 105A, allowed in both Raman and infrared spectra.

For the highest mode the eigenvalue is 1.1282 eV/Å²/amu, and 521.47 × √1.1282 = 553.9 cm⁻¹. The number of atoms that take part is the inverse of the sum of the squares of their shares of the kinetic energy.

| Mode | cm⁻¹ | THz | Symmetry | Allowed in | Atoms taking part | Kinetic energy and motion |
| --- | --- | --- | --- | --- | --- | --- |
| 1 | 13.5 | 0.40 | A | Raman and infrared | 15.3 | In 40%, Hg 28% |
| 2 | 20.8 | 0.62 | A | Raman and infrared | 6.8 | Hg 72%, Ag 23% |
| 3 | 21.5 | 0.65 | A | Raman and infrared | 15.8 | Hg 42%, In 25%, Ag 22% |
| 4 | 23.4 | 0.70 | A | Raman and infrared | 11.2 | Hg 59%, Ag 24% |
| 5 | 24.5 | 0.73 | A | Raman and infrared | 2.4 | Hg 87% |
| 6 | 30.6 | 0.92 | A | Raman and infrared | 4.7 | Hg 69%, Ag 20% |
| 7 | 31.7 | 0.95 | A | Raman and infrared | 2.9 | Hg 84% |
| 8 | 33.1 | 0.99 | A | Raman and infrared | 5.8 | Hg 74%, Ag 16% |
| 9 | 36.1 | 1.08 | A | Raman and infrared | 5.1 | Hg 90% |
| 10 | 38.8 | 1.16 | A | Raman and infrared | 5.4 | Hg 84% |
| 11 | 39.6 | 1.19 | A | Raman and infrared | 7.1 | Hg 82%, Ag 16% |
| 12 | 43.0 | 1.29 | A | Raman and infrared | 5.8 | Hg 56%, Ag 28% |
| 13 | 46.0 | 1.38 | A | Raman and infrared | 12.2 | In 68%, O 16% |
| 14 | 46.8 | 1.40 | A | Raman and infrared | 11.7 | Hg 46%, Ag 24%, In 22% |
| 15 | 49.7 | 1.49 | A | Raman and infrared | 5.2 | Ag 62%, Hg 35% |
| 16 | 50.1 | 1.50 | A | Raman and infrared | 11.6 | Hg 43%, In 36% |
| 17 | 52.4 | 1.57 | A | Raman and infrared | 13.2 | Hg 43%, In 30%, Ag 16% |
| 18 | 53.9 | 1.62 | A | Raman and infrared | 7.9 | Ag 70%, Hg 26% |
| 19 | 55.7 | 1.67 | A | Raman and infrared | 5.5 | Hg 65%, Ag 31% |
| 20 | 60.1 | 1.80 | A | Raman and infrared | 7.5 | Hg 59%, Ag 36% |
| 21 | 63.2 | 1.89 | A | Raman and infrared | 8.7 | Hg 51%, Ag 38% |
| 22 | 64.6 | 1.94 | A | Raman and infrared | 6.5 | Ag 70%, Hg 29% |
| 23 | 69.7 | 2.09 | A | Raman and infrared | 10.4 | Ag 52%, Hg 41% |
| 24 | 74.6 | 2.24 | A | Raman and infrared | 4.6 | Ag 59%, Hg 31% |
| 25 | 75.9 | 2.27 | A | Raman and infrared | 3.8 | Ag 92% |
| 26 | 78.1 | 2.34 | A | Raman and infrared | 12.9 | Ag 41%, Hg 30%, In 21% |
| 27 | 88.0 | 2.64 | A | Raman and infrared | 10.0 | Hg 39%, Ag 30%, In 23% |
| 28 | 88.4 | 2.65 | A | Raman and infrared | 2.8 | Ag 95% |
| 29 | 90.0 | 2.70 | A | Raman and infrared | 10.4 | Hg 44%, Ag 33%, In 17% |
| 30 | 93.2 | 2.79 | A | Raman and infrared | 2.9 | Ag 94% |
| 31 | 93.6 | 2.81 | A | Raman and infrared | 12.0 | Ag 38%, Hg 36%, In 20% |
| 32 | 97.2 | 2.92 | A | Raman and infrared | 11.0 | In 37%, Ag 30%, Hg 21% |
| 33 | 99.0 | 2.97 | A | Raman and infrared | 9.9 | In 41%, Hg 36% |
| 34 | 102.4 | 3.07 | A | Raman and infrared | 4.3 | In 67% |
| 35 | 104.5 | 3.13 | A | Raman and infrared | 10.6 | In 38%, Ag 28%, Hg 26% |
| 36 | 108.0 | 3.24 | A | Raman and infrared | 8.3 | Ag 39%, In 29%, Hg 23% |
| 37 | 114.0 | 3.42 | A | Raman and infrared | 8.3 | Ag 45%, In 35% |
| 38 | 115.7 | 3.47 | A | Raman and infrared | 3.1 | In 78% |
| 39 | 117.0 | 3.51 | A | Raman and infrared | 8.4 | Ag 66%, Hg 23% |
| 40 | 117.2 | 3.51 | A | Raman and infrared | 3.6 | In 73%, Na 16% |
| 41 | 121.1 | 3.63 | A | Raman and infrared | 7.3 | Ag 70%, Hg 20% |
| 42 | 122.3 | 3.67 | A | Raman and infrared | 4.3 | In 81% |
| 43 | 124.1 | 3.72 | A | Raman and infrared | 3.8 | In 86% |
| 44 | 124.7 | 3.74 | A | Raman and infrared | 6.5 | Ag 76% |
| 45 | 135.4 | 4.06 | A | Raman and infrared | 4.0 | Ag 80%, Hg 15% |
| 46 | 142.4 | 4.27 | A | Raman and infrared | 3.0 | Na 87% |
| 47 | 144.6 | 4.33 | A | Raman and infrared | 3.6 | Ag 70% |
| 48 | 149.3 | 4.47 | A | Raman and infrared | 5.9 | Na 89% |
| 49 | 152.0 | 4.56 | A | Raman and infrared | 5.8 | Na 86% |
| 50 | 156.4 | 4.69 | A | Raman and infrared | 3.4 | Na 80%, In 16% |
| 51 | 157.9 | 4.73 | A | Raman and infrared | 5.4 | Na 80%, In 16% |
| 52 | 160.6 | 4.81 | A | Raman and infrared | 3.4 | Na 80%, In 17% |
| 53 | 161.7 | 4.85 | A | Raman and infrared | 4.4 | Ag 67%, Na 18% |
| 54 | 166.7 | 5.00 | A | Raman and infrared | 2.5 | Na 92% |
| 55 | 173.4 | 5.20 | A | Raman and infrared | 1.5 | Na 91% |
| 56 | 182.8 | 5.48 | A | Raman and infrared | 7.5 | In 49%, Na 43% |
| 57 | 190.3 | 5.71 | A | Raman and infrared | 3.7 | Na 61%, In 25% |
| 58 | 194.6 | 5.83 | A | Raman and infrared | 9.9 | In 54%, Na 36% |
| 59 | 206.2 | 6.18 | A | Raman and infrared | 9.1 | Na 50%, In 39% |
| 60 | 212.2 | 6.36 | A | Raman and infrared | 7.7 | In 67%, Na 22% |
| 61 | 217.5 | 6.52 | A | Raman and infrared | 8.1 | In 51%, Na 39% |
| 62 | 227.4 | 6.82 | A | Raman and infrared | 2.9 | Na 89% |
| 63 | 234.8 | 7.04 | A | Raman and infrared | 3.2 | Na 87% |
| 64 | 242.0 | 7.25 | A | Raman and infrared | 5.8 | Na 83% |
| 65 | 246.1 | 7.38 | A | Raman and infrared | 4.0 | Na 85% |
| 66 | 255.8 | 7.67 | A | Raman and infrared | 5.7 | Na 67%, In 28% |
| 67 | 258.2 | 7.74 | A | Raman and infrared | 4.2 | Na 76%, In 20% |
| 68 | 261.9 | 7.85 | A | Raman and infrared | 7.1 | Na 65%, In 30% |
| 69 | 276.8 | 8.30 | A | Raman and infrared | 3.7 | Na 87% |
| 70 | 316.5 | 9.49 | A | Raman and infrared | 3.1 | O 95%; stretches In–O |
| 71 | 318.1 | 9.54 | A | Raman and infrared | 2.1 | O 96%; stretches In–O |
| 72 | 325.9 | 9.77 | A | Raman and infrared | 6.1 | O 93%; stretches In–O |
| 73 | 327.6 | 9.82 | A | Raman and infrared | 3.4 | O 92%; stretches In–O |
| 74 | 328.5 | 9.85 | A | Raman and infrared | 5.8 | O 95%; stretches In–O |
| 75 | 334.5 | 10.03 | A | Raman and infrared | 4.7 | O 97%; stretches In–O |
| 76 | 338.0 | 10.13 | A | Raman and infrared | 4.8 | O 83%; stretches In–O |
| 77 | 339.0 | 10.16 | A | Raman and infrared | 2.1 | O 91%; stretches In–O |
| 78 | 339.9 | 10.19 | A | Raman and infrared | 5.5 | O 82%, In 16%; stretches In–O |
| 79 | 342.6 | 10.27 | A | Raman and infrared | 2.8 | O 98%; stretches In–O |
| 80 | 354.5 | 10.63 | A | Raman and infrared | 7.8 | O 90%; stretches In–O |
| 81 | 360.8 | 10.82 | A | Raman and infrared | 3.4 | O 88%; stretches In–O |
| 82 | 363.5 | 10.90 | A | Raman and infrared | 9.3 | O 90%; stretches In–O |
| 83 | 363.8 | 10.91 | A | Raman and infrared | 5.5 | O 87%; stretches In–O |
| 84 | 374.4 | 11.23 | A | Raman and infrared | 6.6 | O 88%; stretches In–O |
| 85 | 377.2 | 11.31 | A | Raman and infrared | 6.8 | O 90%; stretches In–O |
| 86 | 397.5 | 11.92 | A | Raman and infrared | 4.8 | O 90%; stretches In–O |
| 87 | 399.1 | 11.96 | A | Raman and infrared | 3.9 | O 90%; stretches In–O |
| 88 | 402.8 | 12.08 | A | Raman and infrared | 9.7 | O 88%; stretches In–O |
| 89 | 409.9 | 12.29 | A | Raman and infrared | 3.3 | O 93%; stretches In–O |
| 90 | 416.7 | 12.49 | A | Raman and infrared | 3.0 | O 92%; stretches In–O |
| 91 | 419.1 | 12.56 | A | Raman and infrared | 10.4 | O 91%; stretches In–O |
| 92 | 424.3 | 12.72 | A | Raman and infrared | 9.9 | O 84%, In 15%; stretches In–O |
| 93 | 431.6 | 12.94 | A | Raman and infrared | 8.7 | O 94%; stretches In–O |
| 94 | 442.8 | 13.27 | A | Raman and infrared | 8.1 | O 93%; stretches In–O |
| 95 | 449.1 | 13.46 | A | Raman and infrared | 8.3 | O 98%; stretches In–O |
| 96 | 459.5 | 13.77 | A | Raman and infrared | 8.7 | O 96%; stretches In–O |
| 97 | 467.6 | 14.02 | A | Raman and infrared | 6.6 | O 98%; stretches In–O |
| 98 | 482.7 | 14.47 | A | Raman and infrared | 6.5 | O 97%; stretches In–O |
| 99 | 508.9 | 15.26 | A | Raman and infrared | 5.2 | O 96%; stretches In–O |
| 100 | 513.3 | 15.39 | A | Raman and infrared | 8.7 | O 95%; stretches In–O |
| 101 | 515.1 | 15.44 | A | Raman and infrared | 9.5 | O 95%; stretches In–O |
| 102 | 524.7 | 15.73 | A | Raman and infrared | 8.7 | O 93%; stretches In–O |
| 103 | 531.1 | 15.92 | A | Raman and infrared | 6.1 | O 94%; stretches In–O |
| 104 | 537.7 | 16.12 | A | Raman and infrared | 9.7 | O 91%; stretches In–O |
| 105 | 553.9 | 16.61 | A | Raman and infrared | 3.7 | O 92%; stretches In–O and Ag–O |

The eigenvectors of the lowest and highest modes follow, weighted by mass and of unit length, with one partner of any degenerate set:

| Atom | 14 cm⁻¹ (A) | 21 cm⁻¹ (A) | 22 cm⁻¹ (A) | 538 cm⁻¹ (A) | 554 cm⁻¹ (A) |
| --- | --- | --- | --- | --- | --- |
| O1 | 0.002 0.100 0.000 | -0.021 0.022 -0.001 | 0.076 0.004 0.000 | -0.068 0.000 0.093 | 0.114 0.000 -0.112 |
| O2 | 0.002 0.094 0.000 | -0.024 0.007 -0.001 | 0.076 -0.002 0.000 | -0.130 0.000 -0.115 | -0.002 0.000 0.013 |
| O3 | 0.002 0.087 0.000 | -0.023 0.000 0.001 | 0.071 -0.005 -0.005 | 0.272 0.000 0.123 | 0.301 0.001 0.636 |
| O4 | 0.002 0.102 0.000 | -0.020 0.023 -0.002 | 0.075 0.004 0.003 | -0.225 0.000 0.225 | 0.134 0.000 -0.120 |
| O5 | 0.002 0.099 0.000 | -0.020 0.023 -0.001 | 0.077 0.005 -0.001 | 0.130 0.000 0.120 | -0.090 0.000 -0.175 |
| O6 | 0.002 0.093 0.000 | -0.024 0.006 0.000 | 0.078 -0.002 0.002 | 0.390 0.000 -0.182 | 0.232 0.001 -0.017 |
| O7 | 0.002 0.092 0.000 | -0.024 0.004 -0.001 | 0.074 -0.003 -0.001 | -0.236 0.000 -0.158 | -0.182 0.000 0.217 |
| O8 | 0.002 0.100 0.000 | -0.019 0.024 -0.001 | 0.074 0.006 -0.002 | 0.145 0.001 0.216 | -0.065 -0.001 -0.147 |
| O9 | 0.002 0.098 0.000 | -0.021 0.022 -0.001 | 0.078 0.004 0.001 | -0.062 0.000 0.188 | -0.032 0.000 -0.145 |
| O10 | 0.002 0.094 0.000 | -0.023 0.007 -0.001 | 0.076 -0.002 -0.002 | -0.224 -0.001 -0.273 | -0.205 0.000 -0.103 |
| O11 | 0.002 0.090 0.000 | -0.023 0.004 -0.002 | 0.076 -0.003 0.004 | -0.072 -0.001 -0.367 | 0.020 0.001 0.292 |
| O12 | 0.002 0.094 0.000 | -0.019 0.026 0.000 | 0.073 0.006 -0.002 | 0.023 0.000 0.110 | -0.040 0.000 -0.089 |
| Na1 | 0.003 0.116 0.000 | -0.027 0.018 -0.001 | 0.092 0.001 0.001 | -0.004 0.000 0.005 | -0.029 0.000 0.026 |
| Na2 | 0.003 0.123 0.000 | -0.013 0.030 -0.006 | 0.061 0.008 0.008 | -0.024 0.000 -0.042 | 0.014 0.000 0.030 |
| Na3 | 0.003 0.116 0.000 | -0.027 0.018 -0.001 | 0.095 0.001 0.002 | -0.031 0.000 0.016 | -0.009 0.000 0.045 |
| Na4 | 0.003 0.084 0.000 | -0.015 0.041 0.001 | 0.066 0.014 -0.005 | 0.037 0.000 -0.039 | -0.016 0.000 0.025 |
| Na5 | 0.003 0.116 0.000 | -0.027 0.018 -0.001 | 0.094 0.001 0.001 | 0.034 0.000 0.018 | 0.037 0.000 0.053 |
| Na6 | 0.001 0.102 0.000 | -0.021 -0.003 -0.004 | 0.044 -0.007 0.011 | 0.013 0.000 0.017 | 0.000 0.000 -0.064 |
| Ag1 | -0.004 -0.201 -0.003 | 0.079 0.046 0.006 | -0.239 0.024 0.020 | 0.000 0.000 0.000 | 0.000 0.000 -0.001 |
| Ag2 | 0.002 -0.141 0.001 | -0.059 -0.320 0.011 | 0.090 -0.108 -0.004 | -0.014 0.000 -0.023 | -0.035 0.000 -0.087 |
| Ag3 | -0.004 -0.154 -0.003 | 0.081 -0.042 0.067 | -0.239 -0.008 -0.143 | 0.000 0.000 -0.001 | 0.000 0.000 0.000 |
| Ag4 | 0.002 -0.109 0.000 | -0.058 -0.276 -0.010 | 0.079 -0.093 0.035 | 0.007 0.000 0.039 | -0.005 0.000 -0.031 |
| Ag5 | 0.001 -0.166 0.000 | 0.006 -0.115 -0.006 | -0.083 -0.031 0.034 | 0.001 0.000 0.001 | 0.002 0.000 0.004 |
| Ag6 | -0.003 -0.135 -0.004 | 0.055 0.038 0.042 | -0.180 0.023 -0.084 | 0.000 0.000 0.000 | 0.000 0.000 0.000 |
| In1 | 0.006 0.266 -0.001 | -0.054 0.063 -0.003 | 0.206 0.013 0.004 | 0.037 0.000 -0.092 | -0.022 0.000 0.068 |
| In2 | 0.006 0.250 -0.001 | -0.065 0.017 -0.001 | 0.207 -0.007 0.009 | -0.044 0.000 0.098 | -0.067 0.000 -0.100 |
| In3 | 0.007 0.269 0.000 | -0.054 0.064 -0.002 | 0.206 0.013 -0.003 | 0.005 0.000 -0.107 | -0.021 0.000 0.080 |
| In4 | 0.006 0.245 0.000 | -0.063 0.010 -0.001 | 0.202 -0.009 -0.001 | -0.045 0.000 0.084 | -0.022 0.000 -0.108 |
| In5 | 0.006 0.264 0.000 | -0.053 0.064 -0.004 | 0.204 0.014 0.001 | -0.025 0.000 -0.097 | 0.037 0.000 0.085 |
| In6 | 0.006 0.251 -0.001 | -0.064 0.017 -0.004 | 0.203 -0.007 -0.003 | 0.090 0.000 0.121 | 0.065 0.000 -0.060 |
| Hg1 | -0.001 -0.160 -0.002 | -0.031 -0.340 0.050 | -0.010 -0.116 -0.088 | 0.000 0.000 0.000 | 0.000 0.000 -0.001 |
| Hg2 | 0.005 -0.128 -0.013 | 0.013 0.461 0.012 | 0.019 0.188 -0.008 | 0.000 0.000 -0.004 | 0.000 0.000 0.003 |
| Hg3 | -0.010 -0.247 0.009 | 0.129 -0.030 -0.054 | -0.361 -0.003 0.099 | 0.000 0.000 0.000 | 0.000 0.000 0.000 |
| Hg4 | -0.001 -0.056 0.002 | -0.016 -0.351 -0.067 | -0.039 -0.125 0.145 | 0.000 0.000 0.000 | 0.000 0.000 0.000 |
| Hg5 | -0.008 -0.051 0.001 | 0.102 0.024 0.059 | -0.270 0.027 -0.135 | 0.000 0.000 0.000 | 0.000 0.000 0.000 |
| Hg6 | -0.020 -0.409 0.013 | 0.113 0.460 -0.060 | -0.256 0.149 0.082 | -0.001 0.000 0.000 | 0.000 0.000 0.000 |

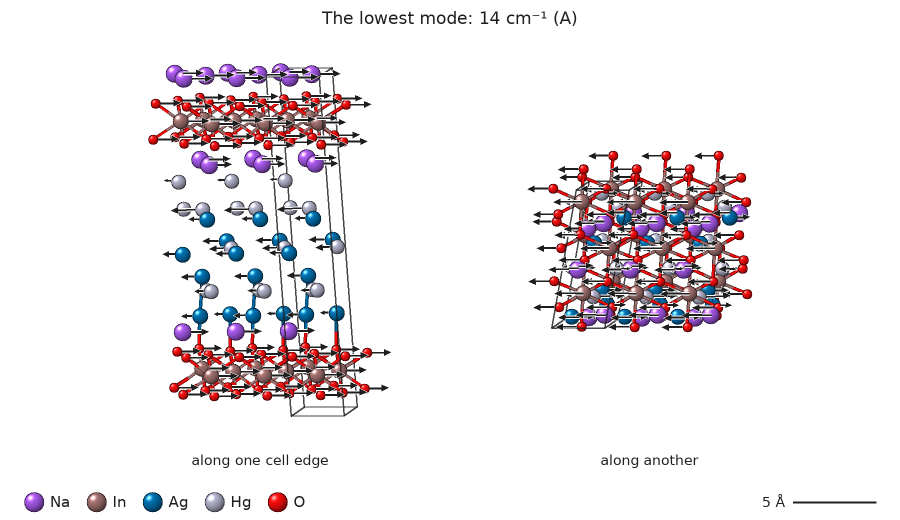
The lowest mode of ordering F1-1 (P1), at 14 cm⁻¹ (A). Its kinetic energy and motion: In 40%, Hg 28%. The arrows give the atoms' displacements, much enlarged and seen along two edges of the cell. Those under 15% of the largest are left out.

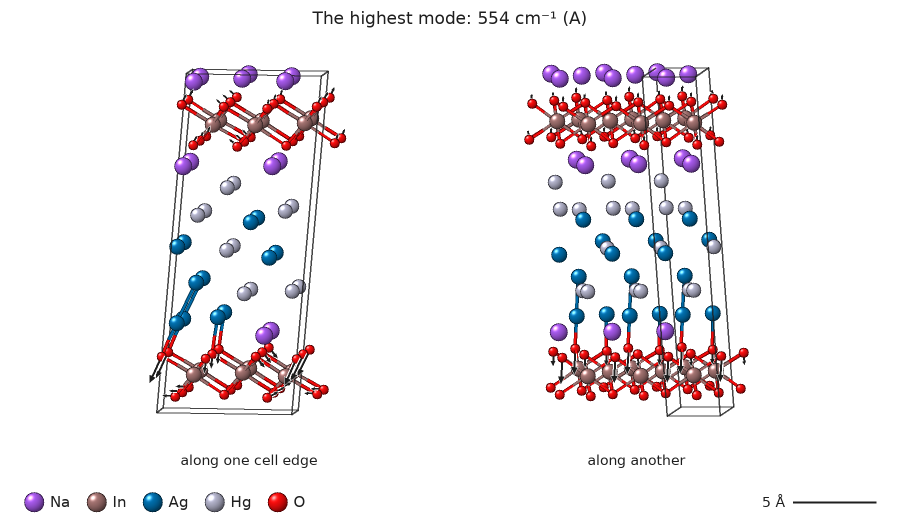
The highest mode of ordering F1-1 (P1), at 554 cm⁻¹ (A). Its kinetic energy and motion: O 92%; stretches In–O and Ag–O. The arrows give the atoms' displacements, much enlarged and seen along two edges of the cell. Those under 15% of the largest are left out.

#### Convergence and error bars

To test the settings, a mode was frozen in, by 0.03 Å for the atom that moves most, in both senses. The table has its normal coordinate Q in Å √amu, and the returned forces projected on it, in eV/(Å √amu). The frequency is 521.47 times the root of (F₋ − F₊)/2Q.

| Mode | k-mesh | Cutoff (eV) | Q | F₊ | F₋ | cm⁻¹ |
| --- | --- | --- | --- | --- | --- | --- |
| 14 cm⁻¹ (A) | 11×4×2 | 500 | 1.03720 | -0.000687 | 0.000707 | 13.52 |
| 14 cm⁻¹ (A) | 17×7×3 | 500 | 1.03720 | -0.000967 | 0.000426 | 13.51 |
| 14 cm⁻¹ (A) | 11×4×2 | 650 | 1.03720 | -0.000686 | 0.000710 | 13.53 |
| 554 cm⁻¹ (A) | 11×4×2 | 500 | 0.17061 | -0.192472 | 0.192596 | 553.96 |
| 554 cm⁻¹ (A) | 17×7×3 | 500 | 0.17061 | -0.193424 | 0.191648 | 553.96 |
| 554 cm⁻¹ (A) | 11×4×2 | 650 | 0.17061 | -0.192241 | 0.192921 | 554.03 |

So the mode at 14 cm⁻¹ (A) moves by 0.01 for the finer mesh, 0.01 for the higher cutoff, 0.01 for freezing the mode in place of single atoms and 0.06 for the noise in the force constants, which add in quadrature to ±0.1 cm⁻¹.

So the mode at 554 cm⁻¹ (A) moves by 0.00 for the finer mesh, 0.07 for the higher cutoff, 0.06 for freezing the mode in place of single atoms and 0.04 for the noise in the force constants, which add in quadrature to ±0.1 cm⁻¹.

The error bars are numerical, and rounded up. They leave out the functional's own error, which is usually the larger, and all effects of temperature.

#### Against the learned potential

The search for structures calculated the same modes in its learned interatomic potential, which is neither PET-MAD nor PET-OMat, and returned the frequencies in the last column.

| Place | DFT (cm⁻¹) | Potential (cm⁻¹) |
| --- | --- | --- |
| 1 | 14 | 14 |
| 2 | 21 | 22 |
| 3 | 22 | 23 |
| 4 | 23 | 27 |
| 5 | 24 | 31 |
| 6 | 31 | 32 |
| 7 | 32 | 35 |
| 8 | 33 | 36 |
| 9 | 36 | 40 |
| 10 | 39 | 42 |
| 11 | 40 | 43 |
| 12 | 43 | 45 |
| 13 | 46 | 46 |
| 14 | 47 | 49 |
| 15 | 50 | 50 |
| 16 | 50 | 55 |
| 17 | 52 | 55 |
| 18 | 54 | 57 |
| 19 | 56 | 58 |
| 20 | 60 | 65 |
| 21 | 63 | 66 |
| 22 | 65 | 70 |
| 23 | 70 | 72 |
| 24 | 75 | 75 |
| 25 | 76 | 78 |
| 26 | 78 | 82 |
| 27 | 88 | 90 |
| 28 | 88 | 91 |
| 29 | 90 | 94 |
| 30 | 93 | 95 |
| 31 | 94 | 98 |
| 32 | 97 | 99 |
| 33 | 99 | 102 |
| 34 | 102 | 104 |
| 35 | 105 | 105 |
| 36 | 108 | 112 |
| 37 | 114 | 114 |
| 38 | 116 | 118 |
| 39 | 117 | 120 |
| 40 | 117 | 121 |
| 41 | 121 | 124 |
| 42 | 122 | 125 |
| 43 | 124 | 126 |
| 44 | 125 | 128 |
| 45 | 135 | 138 |
| 46 | 142 | 140 |
| 47 | 145 | 144 |
| 48 | 149 | 147 |
| 49 | 152 | 149 |
| 50 | 156 | 157 |
| 51 | 158 | 158 |
| 52 | 161 | 161 |
| 53 | 162 | 164 |
| 54 | 167 | 164 |
| 55 | 173 | 171 |
| 56 | 183 | 185 |
| 57 | 190 | 191 |
| 58 | 195 | 197 |
| 59 | 206 | 208 |
| 60 | 212 | 215 |
| 61 | 217 | 220 |
| 62 | 227 | 226 |
| 63 | 235 | 235 |
| 64 | 242 | 242 |
| 65 | 246 | 247 |
| 66 | 256 | 256 |
| 67 | 258 | 262 |
| 68 | 262 | 264 |
| 69 | 277 | 276 |
| 70 | 317 | 320 |
| 71 | 318 | 326 |
| 72 | 326 | 332 |
| 73 | 328 | 335 |
| 74 | 328 | 336 |
| 75 | 335 | 341 |
| 76 | 338 | 343 |
| 77 | 339 | 344 |
| 78 | 340 | 346 |
| 79 | 343 | 351 |
| 80 | 354 | 361 |
| 81 | 361 | 369 |
| 82 | 364 | 370 |
| 83 | 364 | 371 |
| 84 | 374 | 381 |
| 85 | 377 | 383 |
| 86 | 398 | 406 |
| 87 | 399 | 410 |
| 88 | 403 | 412 |
| 89 | 410 | 421 |
| 90 | 417 | 426 |
| 91 | 419 | 427 |
| 92 | 424 | 432 |
| 93 | 432 | 445 |
| 94 | 443 | 453 |
| 95 | 449 | 462 |
| 96 | 459 | 469 |
| 97 | 468 | 479 |
| 98 | 483 | 495 |
| 99 | 509 | 520 |
| 100 | 513 | 526 |
| 101 | 515 | 529 |
| 102 | 525 | 540 |
| 103 | 531 | 547 |
| 104 | 538 | 554 |
| 105 | 554 | 574 |

Paired in order of frequency, the learned potential's 105 optical modes differ from DFT's by 6 cm⁻¹ in root mean square, and by 21 at most. Above 100 cm⁻¹ the potential is 1.9% higher at the median. Its lowest is 14 cm⁻¹ and its highest 574. Each method is on its own relaxed cell.

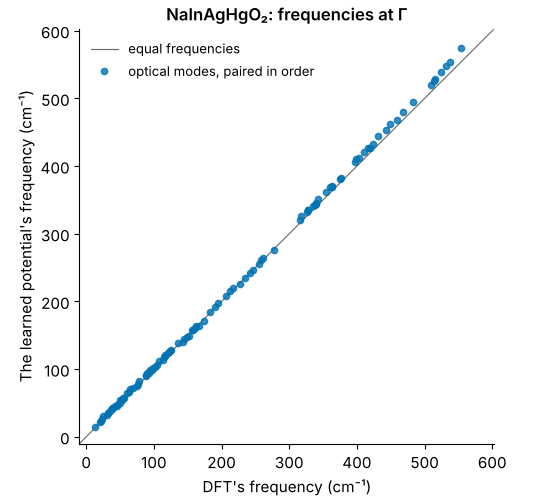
The optical frequencies at Γ of ordering F1-1 (P1), in the learned potential against DFT, paired in order of frequency and not by symmetry. An imaginary frequency is drawn as negative.

### Ordering F1-37 (P1)

#### The relaxed cell

Frequencies are curvatures of the energy at its minimum, and a low one moves a lot with a small error in the structure. So the cell and the atoms were relaxed again with the settings that give the forces: r²SCAN+rVV10 in our DFT code, with projector-augmented waves up to 500 eV and a mesh of 11×4×2 k-points through Γ. All the runs here are without spin polarisation or spin–orbit coupling, so what follows holds for the unpolarised crystal only. Our DFT code's steps follow, between which the energy can also shift slightly as the basis follows the cell. The aim was forces under 0.004 eV/Å and stresses under 0.01 GPa.

| Step | Energy above the lowest (meV/atom) | Largest force component (eV/Å) | Pressure (GPa) |
| --- | --- | --- | --- |
| 1 | 0.249 | 0.0796 | -0.033 |
| 2 | 0.046 | 0.0712 | 0.097 |
| 3 | 0.003 | 0.0073 | -0.008 |
| 4 | 0.000 | 0.0022 | -0.001 |

The volume went from 15.421 to 15.434 Å³ per atom. The total energy at rest is -4943.8836 eV per atom, which compares only with runs of the same build and settings. The space group is P1 and the point group 1. The primitive cell that it returned, averaged over that symmetry, has these vectors, as rows in Å. They fix the Cartesian axes x, y and z of every tensor below:

```
 -0.0010   -3.2171    0.0002
 -8.4330    1.6059    0.0027
 -2.0071    1.6089  -20.4790
```

| Atom | Fractional coordinates in the primitive cell |
| --- | --- |
| Na1 | 0.29262 0.57626 0.00848 |
| Na2 | 0.60682 0.94642 0.26640 |
| Na3 | 0.95775 0.90487 0.01001 |
| Na4 | 0.28621 0.30493 0.26691 |
| Na5 | 0.62518 0.24124 0.00858 |
| Na6 | 0.98241 0.21272 0.75193 |
| Ag1 | 0.22564 0.95602 0.49953 |
| Ag2 | 0.80260 0.87570 0.72195 |
| Ag3 | 0.88471 0.23990 0.52465 |
| Ag4 | 0.59954 0.79478 0.40974 |
| Ag5 | 0.15610 0.59863 0.71310 |
| Ag6 | 0.40635 0.39781 0.41761 |
| In1 | 0.78706 0.43342 0.13980 |
| In2 | 0.79600 0.71708 0.87490 |
| In3 | 0.45302 0.76145 0.14370 |
| In4 | 0.46443 0.04912 0.87922 |
| In5 | 0.11964 0.09914 0.13937 |
| In6 | 0.13050 0.38399 0.87685 |
| O1 | 0.87723 0.66942 0.08425 |
| O2 | 0.70796 0.48231 0.93347 |
| O3 | 0.88985 0.95746 0.82144 |
| O4 | 0.36078 0.52517 0.19545 |
| O5 | 0.54225 0.99933 0.08442 |
| O6 | 0.37313 0.81297 0.93300 |
| O7 | 0.55170 0.28088 0.82229 |
| O8 | 0.03328 0.86783 0.19786 |
| O9 | 0.20830 0.33266 0.08318 |
| O10 | 0.04153 0.14719 0.93543 |
| O11 | 0.21952 0.61814 0.82102 |
| O12 | 0.69784 0.19544 0.19938 |
| Hg1 | 0.35796 0.07092 0.63002 |
| Hg2 | 0.96982 0.61525 0.32448 |
| Hg3 | 0.03806 0.58406 0.50190 |
| Hg4 | 0.51780 0.41120 0.63243 |
| Hg5 | 0.75910 0.12764 0.39144 |
| Hg6 | 0.67599 0.76222 0.59963 |

On the 11×4×2 k-mesh, r²SCAN+rVV10 gives this structure no gap. The levels are filled as a metal's, with a Gaussian smearing of 0.1 eV, and the frequencies can depend on both that width and the mesh. The response to an electric field wasn't calculated, as that is done here only for gaps above 0.3 eV.

#### Displaced cells and force constants

Each atom that symmetry doesn't relate to an earlier one was moved by 0.015 Å, in as many directions as its site's symmetry needs, and in both senses unless symmetry turns one into the other. That takes 216 cells, where there would be 216 without symmetry. Our DFT code returned these energies in eV (at zero smearing) and forces along x, y and z in eV/Å, with the shifts in Å:

```
at rest; energy -177979.808052
Na1 0.00019 0.00007 0.00057
Na2 -0.00015 -0.00024 -0.00122
Na3 -0.00008 0.00005 0.00069
Na4 0.00034 0.00026 -0.00216
Na5 0.00009 -0.00001 0.00050
Na6 0.00054 -0.00042 0.00008
Ag1 0.00018 0.00004 0.00039
Ag2 0.00007 0.00000 0.00059
Ag3 -0.00025 0.00067 -0.00027
Ag4 -0.00038 -0.00002 0.00035
Ag5 -0.00035 -0.00044 0.00113
Ag6 0.00029 -0.00004 0.00027
In1 0.00033 0.00016 0.00012
In2 -0.00086 0.00093 0.00184
In3 -0.00070 0.00029 -0.00070
In4 0.00125 0.00042 0.00194
In5 0.00054 0.00022 -0.00084
In6 -0.00059 0.00011 -0.00043
O1 0.00021 -0.00017 -0.00032
O2 -0.00008 -0.00018 -0.00023
O3 -0.00059 -0.00096 -0.00183
O4 0.00066 -0.00039 0.00150
O5 0.00007 -0.00015 -0.00048
O6 0.00041 -0.00045 -0.00133
O7 -0.00003 0.00030 0.00030
O8 -0.00070 0.00011 0.00145
O9 -0.00044 0.00005 -0.00081
O10 -0.00046 0.00030 -0.00081
O11 0.00017 -0.00100 -0.00110
O12 0.00040 -0.00014 0.00139
Hg1 0.00068 0.00040 -0.00039
Hg2 -0.00034 -0.00033 0.00005
Hg3 0.00043 0.00001 0.00011
Hg4 -0.00066 0.00012 -0.00047
Hg5 0.00056 0.00011 0.00072
Hg6 -0.00074 0.00031 -0.00063

Na1 moved by 0.00000 -0.01500 0.00000; energy -177979.807791
Na1 0.00010 0.03470 0.00046
Na2 -0.00015 -0.00025 -0.00122
Na3 -0.00012 -0.00210 0.00068
Na4 0.00034 0.00025 -0.00216
Na5 0.00014 -0.00192 0.00050
Na6 0.00054 -0.00043 0.00008
Ag1 0.00018 0.00004 0.00039
Ag2 0.00007 0.00000 0.00059
Ag3 -0.00025 0.00067 -0.00027
Ag4 -0.00038 -0.00002 0.00035
Ag5 -0.00035 -0.00044 0.00113
Ag6 0.00029 -0.00004 0.00027
In1 0.00034 -0.00371 0.00003
In2 -0.00087 -0.00256 0.00192
In3 -0.00068 0.00150 -0.00067
In4 0.00124 0.00034 0.00195
In5 0.00054 0.00013 -0.00084
In6 -0.00062 0.00142 -0.00046
O1 -0.00001 -0.01048 -0.00069
O2 0.00021 -0.01115 0.00027
O3 -0.00059 -0.00107 -0.00183
O4 0.00067 -0.00034 0.00150
O5 0.00007 -0.00027 -0.00047
O6 0.00045 -0.00231 -0.00137
O7 -0.00003 0.00027 0.00030
O8 -0.00070 0.00008 0.00145
O9 -0.00048 -0.00194 -0.00077
O10 -0.00046 0.00019 -0.00081
O11 0.00017 -0.00095 -0.00110
O12 0.00040 -0.00025 0.00139
Hg1 0.00068 0.00040 -0.00039
Hg2 -0.00034 -0.00033 0.00005
Hg3 0.00043 0.00001 0.00011
Hg4 -0.00066 0.00012 -0.00047
Hg5 0.00056 0.00011 0.00072
Hg6 -0.00074 0.00031 -0.00063

Na1 moved by 0.00000 0.01500 0.00000; energy -177979.807793
Na1 0.00023 -0.03455 0.00067
Na2 -0.00015 -0.00024 -0.00122
Na3 -0.00013 0.00220 0.00068
Na4 0.00034 0.00027 -0.00216
Na5 0.00012 0.00190 0.00050
Na6 0.00054 -0.00042 0.00008
Ag1 0.00018 0.00004 0.00039
Ag2 0.00007 0.00001 0.00059
Ag3 -0.00025 0.00067 -0.00027
Ag4 -0.00038 -0.00002 0.00035
Ag5 -0.00035 -0.00043 0.00113
Ag6 0.00029 -0.00004 0.00027
In1 0.00034 0.00403 0.00003
In2 -0.00087 0.00442 0.00192
In3 -0.00068 -0.00093 -0.00066
In4 0.00125 0.00050 0.00194
In5 0.00054 0.00030 -0.00084
In6 -0.00061 -0.00119 -0.00045
O1 -0.00007 0.01014 -0.00079
O2 0.00015 0.01078 0.00015
O3 -0.00059 -0.00084 -0.00183
O4 0.00067 -0.00044 0.00150
O5 0.00007 -0.00003 -0.00047
O6 0.00046 0.00141 -0.00137
O7 -0.00003 0.00033 0.00030
O8 -0.00070 0.00014 0.00145
O9 -0.00047 0.00203 -0.00078
O10 -0.00046 0.00040 -0.00081
O11 0.00017 -0.00105 -0.00110
O12 0.00040 -0.00002 0.00139
Hg1 0.00068 0.00040 -0.00039
Hg2 -0.00034 -0.00033 0.00005
Hg3 0.00043 0.00001 0.00011
Hg4 -0.00066 0.00012 -0.00047
Hg5 0.00056 0.00011 0.00072
Hg6 -0.00074 0.00031 -0.00063

Na1 moved by -0.01474 0.00281 0.00000; energy -177979.807636
Na1 0.05507 -0.00648 0.00100
Na2 -0.00058 -0.00024 -0.00129
Na3 -0.01344 0.00048 0.00026
Na4 0.00065 0.00026 -0.00168
Na5 -0.01227 0.00035 0.00017
Na6 0.00019 -0.00042 -0.00006
Ag1 0.00018 0.00004 0.00036
Ag2 0.00043 0.00000 0.00117
Ag3 -0.00025 0.00067 -0.00033
Ag4 -0.00041 -0.00002 0.00035
Ag5 -0.00040 -0.00044 0.00082
Ag6 0.00033 -0.00004 0.00027
In1 0.01138 0.00087 0.01134
In2 0.00979 0.00159 0.01224
In3 -0.00592 0.00005 -0.01243
In4 -0.00627 0.00043 0.00334
In5 -0.00711 0.00023 0.00049
In6 -0.00645 -0.00013 -0.01254
O1 -0.01164 0.00188 0.00179
O2 -0.01209 0.00180 0.00180
O3 0.00142 -0.00093 -0.00496
O4 -0.00362 -0.00040 0.00290
O5 0.00671 -0.00013 0.00144
O6 -0.00760 -0.00011 -0.00435
O7 0.00179 0.00031 0.00168
O8 0.00109 0.00012 0.00286
O9 -0.00555 0.00042 -0.00597
O10 0.00600 0.00031 0.00085
O11 -0.00366 -0.00101 0.00058
O12 0.00228 -0.00011 -0.00139
Hg1 0.00067 0.00040 -0.00042
Hg2 -0.00032 -0.00033 -0.00014
Hg3 0.00044 0.00001 0.00016
Hg4 -0.00067 0.00011 -0.00048
Hg5 0.00053 0.00011 0.00069
Hg6 -0.00070 0.00032 -0.00055

Na1 moved by 0.01474 -0.00281 0.00000; energy -177979.807641
Na1 -0.05461 0.00664 0.00001
Na2 0.00029 -0.00024 -0.00116
Na3 0.01308 -0.00035 0.00111
Na4 0.00004 0.00026 -0.00264
Na5 0.01264 -0.00039 0.00082
Na6 0.00090 -0.00042 0.00022
Ag1 0.00019 0.00004 0.00042
Ag2 -0.00029 0.00001 0.00002
Ag3 -0.00025 0.00067 -0.00022
Ag4 -0.00035 -0.00002 0.00036
Ag5 -0.00031 -0.00044 0.00144
Ag6 0.00025 -0.00003 0.00027
In1 -0.01084 -0.00058 -0.01109
In2 -0.01141 0.00029 -0.00858
In3 0.00458 0.00051 0.01095
In4 0.00880 0.00040 0.00059
In5 0.00816 0.00020 -0.00221
In6 0.00520 0.00037 0.01180
O1 0.01189 -0.00203 -0.00271
O2 0.01209 -0.00237 -0.00198
O3 -0.00261 -0.00098 0.00130
O4 0.00497 -0.00038 0.00010
O5 -0.00654 -0.00017 -0.00231
O6 0.00770 -0.00081 0.00225
O7 -0.00183 0.00029 -0.00108
O8 -0.00252 0.00010 0.00005
O9 0.00531 -0.00032 0.00390
O10 -0.00694 0.00027 -0.00254
O11 0.00399 -0.00099 -0.00277
O12 -0.00148 -0.00016 0.00417
Hg1 0.00069 0.00040 -0.00037
Hg2 -0.00036 -0.00033 0.00024
Hg3 0.00043 0.00001 0.00006
Hg4 -0.00064 0.00012 -0.00046
Hg5 0.00058 0.00011 0.00074
Hg6 -0.00078 0.00031 -0.00071

Na1 moved by -0.00146 0.00117 -0.01488; energy -177979.807462
Na1 0.00616 -0.00273 0.07849
Na2 0.00012 -0.00024 -0.00398
Na3 -0.00184 0.00022 0.00944
Na4 0.00029 0.00026 -0.00529
Na5 -0.00143 0.00014 0.00902
Na6 0.00036 -0.00042 -0.00199
Ag1 0.00008 0.00004 0.00055
Ag2 -0.00038 0.00001 -0.00217
Ag3 -0.00013 0.00066 -0.00010
Ag4 -0.00064 -0.00003 0.00024
Ag5 -0.00057 -0.00043 -0.00253
Ag6 0.00039 -0.00004 0.00015
In1 0.01190 0.00046 -0.02108
In2 0.00961 0.00119 -0.01916
In3 -0.01337 0.00019 -0.01700
In4 0.00252 0.00042 -0.00001
In5 0.00257 0.00022 -0.00287
In6 -0.01289 0.00001 -0.01557
O1 -0.00230 0.00076 -0.00956
O2 -0.00260 0.00066 -0.00935
O3 -0.00093 -0.00096 0.00322
O4 0.00003 -0.00039 0.01008
O5 0.00252 -0.00014 -0.00328
O6 -0.00062 -0.00030 -0.00804
O7 0.00237 0.00030 0.00379
O8 0.00108 0.00011 0.00651
O9 -0.00253 0.00020 -0.00671
O10 0.00209 0.00030 -0.00409
O11 -0.00095 -0.00100 0.00802
O12 -0.00102 -0.00013 0.00557
Hg1 0.00093 0.00043 -0.00024
Hg2 -0.00027 -0.00031 -0.00259
Hg3 0.00036 0.00003 0.00042
Hg4 -0.00080 0.00013 -0.00030
Hg5 0.00060 0.00013 0.00133
Hg6 -0.00071 0.00024 -0.00093

Na1 moved by 0.00146 -0.00117 0.01488; energy -177979.807469
Na1 -0.00575 0.00288 -0.07741
Na2 -0.00041 -0.00024 0.00154
Na3 0.00176 -0.00012 -0.00805
Na4 0.00041 0.00026 0.00097
Na5 0.00154 -0.00016 -0.00804
Na6 0.00073 -0.00042 0.00214
Ag1 0.00028 0.00005 0.00023
Ag2 0.00052 -0.00001 0.00336
Ag3 -0.00037 0.00068 -0.00044
Ag4 -0.00012 0.00000 0.00046
Ag5 -0.00014 -0.00044 0.00480
Ag6 0.00018 -0.00003 0.00039
In1 -0.01102 -0.00013 0.02106
In2 -0.01153 0.00065 0.02309
In3 0.01176 0.00038 0.01545
In4 -0.00001 0.00041 0.00388
In5 -0.00150 0.00021 0.00122
In6 0.01192 0.00022 0.01489
O1 0.00224 -0.00096 0.00811
O2 0.00292 -0.00118 0.00969
O3 -0.00024 -0.00096 -0.00685
O4 0.00131 -0.00039 -0.00706
O5 -0.00237 -0.00016 0.00232
O6 0.00110 -0.00059 0.00568
O7 -0.00243 0.00030 -0.00317
O8 -0.00248 0.00011 -0.00362
O9 0.00191 -0.00011 0.00484
O10 -0.00302 0.00029 0.00248
O11 0.00128 -0.00100 -0.01024
O12 0.00180 -0.00014 -0.00281
Hg1 0.00043 0.00037 -0.00055
Hg2 -0.00041 -0.00035 0.00269
Hg3 0.00050 -0.00001 -0.00019
Hg4 -0.00051 0.00011 -0.00064
Hg5 0.00051 0.00010 0.00011
Hg6 -0.00077 0.00039 -0.00033

Na2 moved by 0.00000 -0.01500 0.00000; energy -177979.807781
Na1 0.00019 0.00007 0.00056
Na2 -0.00073 0.03632 -0.00229
Na3 -0.00008 0.00005 0.00068
Na4 0.00032 -0.00101 -0.00215
Na5 0.00009 -0.00002 0.00049
Na6 0.00054 -0.00042 0.00008
Ag1 0.00018 0.00008 0.00039
Ag2 0.00007 0.00000 0.00059
Ag3 -0.00025 0.00067 -0.00027
Ag4 -0.00040 0.00085 0.00041
Ag5 -0.00035 -0.00044 0.00113
Ag6 0.00029 -0.00007 0.00027
In1 0.00032 0.00008 0.00012
In2 -0.00086 0.00093 0.00183
In3 -0.00076 0.00285 -0.00076
In4 0.00125 0.00042 0.00193
In5 0.00054 -0.00426 -0.00075
In6 -0.00059 0.00011 -0.00043
O1 0.00022 -0.00008 -0.00031
O2 -0.00008 -0.00018 -0.00022
O3 -0.00059 -0.00096 -0.00182
O4 0.00068 -0.00051 0.00149
O5 0.00006 -0.00028 -0.00047
O6 0.00041 -0.00045 -0.00132
O7 -0.00003 0.00030 0.00031
O8 -0.00016 -0.03105 0.00245
O9 -0.00044 -0.00006 -0.00081
O10 -0.00046 0.00029 -0.00080
O11 0.00017 -0.00100 -0.00110
O12 0.00044 -0.00202 0.00135
Hg1 0.00068 0.00038 -0.00039
Hg2 -0.00026 -0.00211 0.00003
Hg3 0.00043 0.00003 0.00012
Hg4 -0.00066 0.00011 -0.00047
Hg5 0.00057 0.00104 0.00075
Hg6 -0.00075 0.00031 -0.00063

Na2 moved by 0.00000 0.01500 0.00000; energy -177979.807774
Na1 0.00019 0.00008 0.00056
Na2 -0.00068 -0.03680 -0.00215
Na3 -0.00008 0.00005 0.00068
Na4 0.00031 0.00153 -0.00216
Na5 0.00009 0.00000 0.00049
Na6 0.00055 -0.00042 0.00008
Ag1 0.00018 0.00001 0.00039
Ag2 0.00007 0.00000 0.00059
Ag3 -0.00025 0.00067 -0.00027
Ag4 -0.00038 -0.00088 0.00035
Ag5 -0.00036 -0.00043 0.00113
Ag6 0.00029 0.00000 0.00027
In1 0.00032 0.00023 0.00012
In2 -0.00086 0.00093 0.00184
In3 -0.00076 -0.00228 -0.00075
In4 0.00125 0.00042 0.00194
In5 0.00054 0.00469 -0.00073
In6 -0.00059 0.00011 -0.00043
O1 0.00022 -0.00027 -0.00031
O2 -0.00008 -0.00018 -0.00022
O3 -0.00059 -0.00096 -0.00182
O4 0.00067 -0.00027 0.00149
O5 0.00006 -0.00003 -0.00047
O6 0.00041 -0.00045 -0.00132
O7 -0.00003 0.00030 0.00031
O8 -0.00018 0.03127 0.00237
O9 -0.00044 0.00016 -0.00081
O10 -0.00046 0.00030 -0.00080
O11 0.00018 -0.00100 -0.00110
O12 0.00045 0.00174 0.00134
Hg1 0.00068 0.00042 -0.00040
Hg2 -0.00033 0.00145 0.00004
Hg3 0.00043 -0.00001 0.00010
Hg4 -0.00065 0.00012 -0.00047
Hg5 0.00057 -0.00081 0.00074
Hg6 -0.00073 0.00032 -0.00063

Na2 moved by -0.01474 0.00281 0.00000; energy -177979.807730
Na1 -0.00024 0.00007 0.00087
Na2 0.04218 -0.00692 0.00726
Na3 0.00009 0.00005 0.00083
Na4 -0.00902 0.00052 -0.00377
Na5 0.00035 -0.00001 0.00125
Na6 0.00059 -0.00042 0.00021
Ag1 0.00021 0.00006 0.00047
Ag2 0.00006 0.00000 0.00076
Ag3 -0.00021 0.00066 0.00058
Ag4 -0.00011 -0.00017 0.00306
Ag5 -0.00038 -0.00041 0.00141
Ag6 -0.00053 -0.00003 0.00017
In1 -0.00612 0.00017 0.00145
In2 -0.00107 0.00093 0.00229
In3 -0.00735 -0.00018 -0.01508
In4 0.00143 0.00042 0.00242
In5 0.00874 0.00107 0.01187
In6 -0.00057 0.00012 0.00014
O1 0.00152 -0.00019 0.00025
O2 0.00006 -0.00018 -0.00082
O3 -0.00071 -0.00096 -0.00238
O4 0.00542 -0.00037 0.00245
O5 -0.00324 -0.00013 0.00002
O6 0.00045 -0.00045 -0.00164
O7 -0.00009 0.00030 -0.00002
O8 -0.01437 0.00575 -0.00914
O9 0.00150 0.00007 -0.00337
O10 -0.00064 0.00029 -0.00131
O11 0.00028 -0.00100 -0.00145
O12 -0.00852 0.00020 0.00106
Hg1 0.00056 0.00041 -0.00083
Hg2 -0.00710 -0.00001 0.00489
Hg3 0.00023 0.00003 -0.00016
Hg4 -0.00042 0.00012 -0.00035
Hg5 -0.00202 -0.00007 -0.00264
Hg6 -0.00096 0.00027 -0.00075

Na2 moved by 0.01474 -0.00281 0.00000; energy -177979.807736
Na1 0.00062 0.00007 0.00026
Na2 -0.04162 0.00684 -0.01057
Na3 -0.00026 0.00005 0.00053
Na4 0.00954 0.00002 -0.00052
Na5 -0.00016 -0.00001 -0.00027
Na6 0.00050 -0.00042 -0.00006
Ag1 0.00016 0.00003 0.00033
Ag2 0.00008 0.00000 0.00043
Ag3 -0.00029 0.00068 -0.00113
Ag4 -0.00067 0.00014 -0.00240
Ag5 -0.00033 -0.00046 0.00085
Ag6 0.00111 -0.00004 0.00036
In1 0.00681 0.00014 -0.00120
In2 -0.00066 0.00093 0.00139
In3 0.00585 0.00078 0.01384
In4 0.00107 0.00042 0.00145
In5 -0.00751 -0.00061 -0.01356
In6 -0.00061 0.00011 -0.00100
O1 -0.00108 -0.00015 -0.00089
O2 -0.00023 -0.00018 0.00038
O3 -0.00047 -0.00096 -0.00127
O4 -0.00411 -0.00041 0.00050
O5 0.00336 -0.00017 -0.00094
O6 0.00037 -0.00045 -0.00100
O7 0.00003 0.00030 0.00064
O8 0.01296 -0.00593 0.01242
O9 -0.00239 0.00002 0.00176
O10 -0.00028 0.00030 -0.00029
O11 0.00007 -0.00100 -0.00074
O12 0.00840 -0.00050 0.00234
Hg1 0.00079 0.00039 0.00005
Hg2 0.00664 -0.00069 -0.00491
Hg3 0.00063 -0.00001 0.00038
Hg4 -0.00089 0.00012 -0.00058
Hg5 0.00308 0.00028 0.00395
Hg6 -0.00052 0.00036 -0.00051

Na2 moved by -0.00146 0.00117 -0.01488; energy -177979.807483
Na1 0.00008 0.00007 -0.00215
Na2 0.01277 -0.00300 0.07546
Na3 -0.00050 0.00005 -0.00268
Na4 0.00057 0.00036 0.00383
Na5 0.00061 -0.00001 -0.00248
Na6 0.00052 -0.00042 -0.00124
Ag1 0.00009 0.00005 -0.00031
Ag2 -0.00036 0.00000 -0.00100
Ag3 -0.00022 0.00068 0.00002
Ag4 0.00300 -0.00004 -0.00732
Ag5 -0.00039 -0.00044 -0.00052
Ag6 -0.00001 -0.00005 0.00030
In1 0.00284 0.00016 -0.00012
In2 -0.00108 0.00093 -0.00219
In3 -0.01867 0.00009 -0.01752
In4 0.00073 0.00042 -0.00194
In5 0.01295 0.00054 -0.02062
In6 0.00014 0.00011 -0.00391
O1 0.00300 -0.00018 0.00229
O2 -0.00034 -0.00018 0.00312
O3 0.00005 -0.00096 0.00157
O4 0.00181 -0.00039 -0.00390
O5 -0.00055 -0.00014 0.00504
O6 0.00068 -0.00045 0.00224
O7 -0.00012 0.00030 0.00273
O8 -0.00929 0.00244 -0.02477
O9 -0.00258 0.00005 0.00170
O10 -0.00046 0.00030 0.00283
O11 0.00005 -0.00100 0.00258
O12 -0.00116 0.00001 -0.00594
Hg1 0.00078 0.00045 -0.00053
Hg2 0.00137 -0.00023 0.00392
Hg3 0.00059 -0.00001 -0.00050
Hg4 -0.00069 0.00010 -0.00046
Hg5 -0.00551 0.00008 -0.00664
Hg6 -0.00068 0.00029 -0.00089

Na2 moved by 0.00146 -0.00117 0.01488; energy -177979.807448
Na1 0.00030 0.00007 0.00329
Na2 -0.01359 0.00284 -0.07900
Na3 0.00034 0.00005 0.00407
Na4 0.00017 0.00016 -0.00814
Na5 -0.00043 -0.00001 0.00348
Na6 0.00057 -0.00042 0.00140
Ag1 0.00028 0.00003 0.00109
Ag2 0.00051 0.00001 0.00219
Ag3 -0.00028 0.00066 -0.00058
Ag4 -0.00360 0.00000 0.00766
Ag5 -0.00032 -0.00043 0.00279
Ag6 0.00058 -0.00002 0.00024
In1 -0.00216 0.00015 0.00033
In2 -0.00065 0.00093 0.00589
In3 0.01759 0.00050 0.01636
In4 0.00178 0.00042 0.00583
In5 -0.01212 -0.00013 0.01918
In6 -0.00133 0.00011 0.00307
O1 -0.00259 -0.00016 -0.00292
O2 0.00018 -0.00018 -0.00358
O3 -0.00124 -0.00095 -0.00524
O4 -0.00049 -0.00039 0.00691
O5 0.00068 -0.00016 -0.00602
O6 0.00014 -0.00045 -0.00491
O7 0.00006 0.00030 -0.00213
O8 0.00869 -0.00252 0.02878
O9 0.00172 0.00004 -0.00330
O10 -0.00047 0.00029 -0.00446
O11 0.00030 -0.00100 -0.00479
O12 0.00169 -0.00028 0.00893
Hg1 0.00058 0.00034 -0.00026
Hg2 -0.00205 -0.00043 -0.00376
Hg3 0.00029 0.00003 0.00071
Hg4 -0.00062 0.00013 -0.00048
Hg5 0.00631 0.00014 0.00772
Hg6 -0.00080 0.00034 -0.00036

Na3 moved by 0.00000 -0.01500 0.00000; energy -177979.807798
Na1 0.00024 -0.00208 0.00058
Na2 -0.00015 -0.00024 -0.00122
Na3 -0.00008 0.03379 0.00064
Na4 0.00034 0.00026 -0.00216
Na5 0.00006 -0.00188 0.00049
Na6 0.00054 -0.00043 0.00008
Ag1 0.00018 0.00004 0.00039
Ag2 0.00007 0.00000 0.00059
Ag3 -0.00025 0.00067 -0.00027
Ag4 -0.00038 -0.00002 0.00035
Ag5 -0.00035 -0.00044 0.00113
Ag6 0.00029 -0.00003 0.00027
In1 0.00034 0.00008 0.00011
In2 -0.00089 0.00208 0.00180
In3 -0.00070 -0.00309 -0.00078
In4 0.00124 -0.00349 0.00202
In5 0.00056 0.00164 -0.00081
In6 -0.00060 0.00004 -0.00042
O1 0.00015 -0.00193 -0.00027
O2 -0.00008 -0.00029 -0.00023
O3 -0.00060 -0.00088 -0.00183
O4 0.00066 -0.00052 0.00150
O5 -0.00018 -0.01167 -0.00088
O6 0.00066 -0.00958 -0.00089
O7 -0.00003 0.00017 0.00030
O8 -0.00070 0.00014 0.00145
O9 -0.00045 -0.00006 -0.00081
O10 -0.00043 -0.00168 -0.00084
O11 0.00018 -0.00104 -0.00110
O12 0.00039 -0.00017 0.00139
Hg1 0.00068 0.00040 -0.00039
Hg2 -0.00034 -0.00033 0.00005
Hg3 0.00043 0.00001 0.00011
Hg4 -0.00066 0.00012 -0.00047
Hg5 0.00056 0.00011 0.00072
Hg6 -0.00074 0.00031 -0.00063

Na3 moved by 0.00000 0.01500 0.00000; energy -177979.807799
Na1 0.00022 0.00222 0.00057
Na2 -0.00015 -0.00025 -0.00122
Na3 0.00003 -0.03368 0.00080
Na4 0.00034 0.00026 -0.00216
Na5 0.00005 0.00186 0.00049
Na6 0.00054 -0.00042 0.00008
Ag1 0.00018 0.00004 0.00039
Ag2 0.00007 0.00000 0.00059
Ag3 -0.00025 0.00067 -0.00027
Ag4 -0.00038 -0.00002 0.00035
Ag5 -0.00035 -0.00044 0.00113
Ag6 0.00029 -0.00004 0.00027
In1 0.00034 0.00023 0.00011
In2 -0.00088 -0.00022 0.00182
In3 -0.00070 0.00367 -0.00077
In4 0.00124 0.00432 0.00204
In5 0.00057 -0.00120 -0.00080
In6 -0.00060 0.00019 -0.00042
O1 0.00016 0.00159 -0.00028
O2 -0.00008 -0.00007 -0.00023
O3 -0.00059 -0.00103 -0.00183
O4 0.00066 -0.00025 0.00150
O5 -0.00023 0.01137 -0.00096
O6 0.00061 0.00868 -0.00099
O7 -0.00003 0.00043 0.00030
O8 -0.00069 0.00008 0.00145
O9 -0.00045 0.00015 -0.00081
O10 -0.00042 0.00227 -0.00084
O11 0.00018 -0.00096 -0.00110
O12 0.00039 -0.00010 0.00139
Hg1 0.00068 0.00040 -0.00039
Hg2 -0.00034 -0.00033 0.00005
Hg3 0.00043 0.00001 0.00011
Hg4 -0.00066 0.00012 -0.00047
Hg5 0.00056 0.00011 0.00072
Hg6 -0.00074 0.00031 -0.00063

Na3 moved by -0.01474 0.00281 0.00000; energy -177979.807623
Na1 -0.01297 0.00048 0.00008
Na2 0.00003 -0.00024 -0.00165
Na3 0.05707 -0.00635 -0.00039
Na4 -0.00006 0.00026 -0.00225
Na5 -0.01237 0.00036 0.00031
Na6 0.00077 -0.00042 0.00063
Ag1 0.00018 0.00004 0.00042
Ag2 0.00000 0.00000 0.00039
Ag3 -0.00024 0.00067 -0.00027
Ag4 -0.00036 -0.00002 0.00041
Ag5 -0.00044 -0.00043 0.00083
Ag6 0.00030 -0.00003 0.00025
In1 -0.00734 0.00017 0.00136
In2 -0.00631 0.00072 -0.00955
In3 0.00990 0.00091 0.01002
In4 0.01220 0.00116 0.01359
In5 -0.00587 -0.00006 -0.01377
In6 -0.00801 0.00013 0.00082
O1 -0.00871 0.00017 -0.00284
O2 0.00630 -0.00016 0.00174
O3 -0.00440 -0.00097 -0.00059
O4 0.00307 -0.00036 -0.00137
O5 -0.01230 0.00213 0.00109
O6 -0.01098 0.00120 0.00153
O7 0.00201 0.00032 -0.00261
O8 -0.00477 0.00011 0.00304
O9 0.00608 0.00007 0.00098
O10 -0.00699 0.00066 -0.00508
O11 0.00189 -0.00099 0.00044
O12 0.00225 -0.00013 0.00289
Hg1 0.00070 0.00040 -0.00041
Hg2 -0.00021 -0.00033 0.00023
Hg3 0.00044 0.00001 0.00007
Hg4 -0.00065 0.00012 -0.00049
Hg5 0.00056 0.00011 0.00075
Hg6 -0.00076 0.00031 -0.00063

Na3 moved by 0.01474 -0.00281 0.00000; energy -177979.807619
Na1 0.01354 -0.00036 0.00105
Na2 -0.00032 -0.00024 -0.00079
Na3 -0.05737 0.00641 0.00198
Na4 0.00074 0.00026 -0.00207
Na5 0.01237 -0.00036 0.00069
Na6 0.00032 -0.00042 -0.00047
Ag1 0.00018 0.00004 0.00036
Ag2 0.00014 0.00000 0.00080
Ag3 -0.00025 0.00067 -0.00027
Ag4 -0.00040 -0.00002 0.00030
Ag5 -0.00026 -0.00044 0.00144
Ag6 0.00028 -0.00004 0.00029
In1 0.00798 0.00014 -0.00118
In2 0.00452 0.00115 0.01333
In3 -0.01141 -0.00035 -0.01139
In4 -0.00957 -0.00031 -0.00973
In5 0.00701 0.00048 0.01198
In6 0.00685 0.00010 -0.00162
O1 0.00992 -0.00049 0.00156
O2 -0.00649 -0.00020 -0.00227
O3 0.00320 -0.00094 -0.00306
O4 -0.00174 -0.00041 0.00438
O5 0.01228 -0.00222 -0.00232
O6 0.01195 -0.00227 -0.00394
O7 -0.00208 0.00027 0.00320
O8 0.00339 0.00012 -0.00015
O9 -0.00695 0.00003 -0.00252
O10 0.00538 -0.00008 0.00395
O11 -0.00152 -0.00101 -0.00265
O12 -0.00147 -0.00014 -0.00011
Hg1 0.00066 0.00040 -0.00038
Hg2 -0.00047 -0.00033 -0.00014
Hg3 0.00042 0.00001 0.00015
Hg4 -0.00066 0.00011 -0.00045
Hg5 0.00055 0.00011 0.00069
Hg6 -0.00072 0.00032 -0.00062

Na3 moved by -0.00146 0.00117 -0.01488; energy -177979.807453
Na1 -0.00159 0.00024 0.00930
Na2 0.00002 -0.00024 -0.00466
Na3 0.00443 -0.00266 0.07969
Na4 -0.00020 0.00026 -0.00496
Na5 -0.00120 0.00014 0.00904
Na6 0.00078 -0.00042 -0.00220
Ag1 0.00010 0.00004 0.00058
Ag2 -0.00092 0.00002 -0.00292
Ag3 -0.00012 0.00066 -0.00007
Ag4 -0.00061 -0.00003 0.00036
Ag5 -0.00043 -0.00043 -0.00168
Ag6 0.00038 -0.00003 0.00011
In1 0.00178 0.00016 -0.00248
In2 -0.01360 0.00084 -0.01397
In3 0.01089 0.00055 -0.02138
In4 0.01249 0.00070 -0.01874
In5 -0.01370 0.00010 -0.01653
In6 0.00208 0.00012 -0.00236
O1 0.00009 -0.00004 -0.00840
O2 0.00204 -0.00017 -0.00303
O3 -0.00042 -0.00098 0.00678
O4 -0.00039 -0.00037 0.00676
O5 -0.00271 0.00087 -0.01107
O6 -0.00063 0.00025 -0.00866
O7 -0.00159 0.00031 0.00356
O8 -0.00237 0.00011 0.00948
O9 0.00241 0.00006 -0.00378
O10 -0.00257 0.00045 -0.00720
O11 0.00232 -0.00100 0.00476
O12 0.00298 -0.00013 0.00590
Hg1 0.00095 0.00043 -0.00016
Hg2 -0.00004 -0.00031 -0.00239
Hg3 0.00035 0.00003 0.00035
Hg4 -0.00079 0.00013 -0.00031
Hg5 0.00062 0.00013 0.00129
Hg6 -0.00079 0.00024 -0.00104

Na3 moved by 0.00146 -0.00117 0.01488; energy -177979.807465
Na1 0.00189 -0.00010 -0.00818
Na2 -0.00032 -0.00024 0.00221
Na3 -0.00457 0.00276 -0.07825
Na4 0.00089 0.00026 0.00064
Na5 0.00147 -0.00016 -0.00804
Na6 0.00031 -0.00042 0.00236
Ag1 0.00027 0.00005 0.00020
Ag2 0.00107 -0.00002 0.00412
Ag3 -0.00037 0.00068 -0.00048
Ag4 -0.00015 0.00000 0.00034
Ag5 -0.00028 -0.00044 0.00394
Ag6 0.00020 -0.00004 0.00043
In1 -0.00113 0.00015 0.00273
In2 0.01207 0.00103 0.01782
In3 -0.01209 0.00004 0.01975
In4 -0.01021 0.00011 0.02287
In5 0.01455 0.00033 0.01469
In6 -0.00325 0.00011 0.00148
O1 0.00069 -0.00031 0.00744
O2 -0.00222 -0.00019 0.00259
O3 -0.00077 -0.00094 -0.01046
O4 0.00170 -0.00040 -0.00378
O5 0.00236 -0.00102 0.00931
O6 0.00189 -0.00128 0.00678
O7 0.00155 0.00029 -0.00294
O8 0.00099 0.00012 -0.00656
O9 -0.00329 0.00004 0.00216
O10 0.00137 0.00014 0.00585
O11 -0.00197 -0.00100 -0.00694
O12 -0.00218 -0.00014 -0.00314
Hg1 0.00041 0.00037 -0.00063
Hg2 -0.00064 -0.00035 0.00249
Hg3 0.00051 -0.00001 -0.00013
Hg4 -0.00052 0.00010 -0.00063
Hg5 0.00049 0.00010 0.00014
Hg6 -0.00069 0.00039 -0.00021

Na4 moved by 0.00000 -0.01500 0.00000; energy -177979.807856
Na1 0.00019 0.00007 0.00056
Na2 -0.00013 -0.00152 -0.00121
Na3 -0.00008 0.00005 0.00068
Na4 -0.00014 0.02593 -0.00260
Na5 0.00009 -0.00001 0.00049
Na6 0.00055 -0.00042 0.00008
Ag1 0.00018 -0.00004 0.00039
Ag2 0.00007 0.00001 0.00059
Ag3 -0.00024 0.00067 -0.00028
Ag4 -0.00038 -0.00008 0.00035
Ag5 -0.00036 -0.00044 0.00113
Ag6 0.00029 0.00040 0.00029
In1 0.00033 -0.00524 0.00021
In2 -0.00086 0.00093 0.00184
In3 -0.00071 0.00025 -0.00070
In4 0.00125 0.00042 0.00194
In5 0.00051 0.00174 -0.00088
In6 -0.00059 0.00011 -0.00043
O1 0.00021 -0.00028 -0.00032
O2 -0.00008 -0.00018 -0.00022
O3 -0.00059 -0.00096 -0.00183
O4 0.00075 -0.00048 0.00143
O5 0.00008 -0.00014 -0.00047
O6 0.00041 -0.00045 -0.00132
O7 -0.00003 0.00030 0.00031
O8 -0.00069 -0.00004 0.00145
O9 -0.00045 0.00006 -0.00080
O10 -0.00046 0.00030 -0.00080
O11 0.00018 -0.00100 -0.00110
O12 0.00080 -0.01627 0.00193
Hg1 0.00068 0.00042 -0.00039
Hg2 -0.00038 -0.00200 0.00003
Hg3 0.00043 -0.00001 0.00012
Hg4 -0.00066 0.00013 -0.00046
Hg5 0.00060 -0.00251 0.00063
Hg6 -0.00074 0.00029 -0.00063

Na4 moved by 0.00000 0.01500 0.00000; energy -177979.807862
Na1 0.00019 0.00008 0.00057
Na2 -0.00014 0.00103 -0.00121
Na3 -0.00009 0.00005 0.00068
Na4 -0.00013 -0.02541 -0.00264
Na5 0.00009 -0.00001 0.00049
Na6 0.00054 -0.00042 0.00008
Ag1 0.00018 0.00013 0.00039
Ag2 0.00007 0.00000 0.00059
Ag3 -0.00026 0.00067 -0.00027
Ag4 -0.00038 0.00005 0.00035
Ag5 -0.00035 -0.00043 0.00113
Ag6 0.00029 -0.00047 0.00027
In1 0.00033 0.00555 0.00025
In2 -0.00086 0.00093 0.00184
In3 -0.00072 0.00032 -0.00069
In4 0.00125 0.00042 0.00194
In5 0.00051 -0.00130 -0.00087
In6 -0.00059 0.00011 -0.00043
O1 0.00021 -0.00007 -0.00033
O2 -0.00008 -0.00018 -0.00022
O3 -0.00059 -0.00096 -0.00183
O4 0.00080 -0.00029 0.00138
O5 0.00008 -0.00016 -0.00047
O6 0.00041 -0.00045 -0.00132
O7 -0.00003 0.00030 0.00030
O8 -0.00069 0.00026 0.00145
O9 -0.00045 0.00003 -0.00080
O10 -0.00046 0.00029 -0.00080
O11 0.00017 -0.00100 -0.00110
O12 0.00080 0.01600 0.00192
Hg1 0.00068 0.00037 -0.00040
Hg2 -0.00039 0.00134 0.00004
Hg3 0.00044 0.00003 0.00011
Hg4 -0.00065 0.00010 -0.00047
Hg5 0.00058 0.00274 0.00069
Hg6 -0.00075 0.00034 -0.00063

Na4 moved by -0.01474 0.00281 0.00000; energy -177979.807685
Na1 0.00050 0.00007 0.00047
Na2 -0.00935 -0.00001 -0.00010
Na3 -0.00048 0.00005 0.00018
Na4 0.04974 -0.00438 -0.01227
Na5 0.00017 -0.00001 -0.00025
Na6 0.00048 -0.00042 -0.00008
Ag1 0.00008 0.00005 0.00031
Ag2 0.00008 -0.00001 0.00045
Ag3 -0.00046 0.00068 -0.00106
Ag4 -0.00127 -0.00003 -0.00025
Ag5 -0.00033 -0.00044 0.00082
Ag6 0.00045 -0.00011 -0.00091
In1 0.01027 0.00118 0.01043
In2 -0.00068 0.00093 0.00137
In3 -0.00634 0.00030 -0.00002
In4 0.00102 0.00042 0.00130
In5 -0.00616 -0.00006 -0.01287
In6 -0.00053 0.00011 -0.00098
O1 0.00196 -0.00015 -0.00183
O2 -0.00023 -0.00018 0.00027
O3 -0.00043 -0.00096 -0.00116
O4 -0.02070 -0.00041 0.01674
O5 0.00185 -0.00015 0.00103
O6 0.00045 -0.00045 -0.00094
O7 0.00001 0.00030 0.00067
O8 0.00448 0.00014 0.00233
O9 -0.00410 0.00004 0.00090
O10 -0.00037 0.00030 -0.00012
O11 0.00008 -0.00100 -0.00078
O12 -0.01296 0.00273 -0.00112
Hg1 0.00070 0.00036 0.00006
Hg2 -0.00610 0.00003 -0.00465
Hg3 0.00033 -0.00001 0.00058
Hg4 -0.00082 0.00011 -0.00057
Hg5 -0.00094 0.00060 0.00254
Hg6 -0.00039 0.00040 -0.00053

Na4 moved by 0.01474 -0.00281 0.00000; energy -177979.807683
Na1 -0.00011 0.00007 0.00065
Na2 0.00921 -0.00050 -0.00231
Na3 0.00032 0.00005 0.00118
Na4 -0.04814 0.00526 0.00637
Na5 0.00001 -0.00001 0.00122
Na6 0.00061 -0.00042 0.00024
Ag1 0.00029 0.00004 0.00046
Ag2 0.00006 0.00001 0.00073
Ag3 -0.00003 0.00066 0.00052
Ag4 0.00050 0.00000 0.00095
Ag5 -0.00038 -0.00043 0.00144
Ag6 0.00014 0.00004 0.00143
In1 -0.00950 -0.00085 -0.01028
In2 -0.00105 0.00093 0.00229
In3 0.00499 0.00028 -0.00134
In4 0.00148 0.00042 0.00257
In5 0.00718 0.00051 0.01131
In6 -0.00066 0.00012 0.00011
O1 -0.00156 -0.00019 0.00121
O2 0.00006 -0.00019 -0.00071
O3 -0.00074 -0.00096 -0.00248
O4 0.02081 -0.00043 -0.01246
O5 -0.00168 -0.00015 -0.00197
O6 0.00037 -0.00045 -0.00170
O7 -0.00007 0.00030 -0.00006
O8 -0.00592 0.00008 0.00050
O9 0.00321 0.00005 -0.00249
O10 -0.00055 0.00029 -0.00148
O11 0.00027 -0.00100 -0.00141
O12 0.01401 -0.00331 0.00432
Hg1 0.00066 0.00043 -0.00084
Hg2 0.00523 -0.00066 0.00465
Hg3 0.00053 0.00003 -0.00036
Hg4 -0.00049 0.00012 -0.00037
Hg5 0.00204 -0.00040 -0.00115
Hg6 -0.00109 0.00023 -0.00073

Na4 moved by -0.00146 0.00117 -0.01488; energy -177979.807564
Na1 0.00071 0.00007 -0.00261
Na2 -0.00273 -0.00014 0.00503
Na3 -0.00021 0.00005 -0.00216
Na4 -0.00408 -0.00164 0.06709
Na5 -0.00029 -0.00001 -0.00296
Na6 0.00052 -0.00042 -0.00128
Ag1 0.00025 0.00005 0.00026
Ag2 -0.00037 0.00000 -0.00108
Ag3 -0.00014 0.00068 -0.00066
Ag4 -0.00031 -0.00002 0.00039
Ag5 -0.00040 -0.00044 -0.00062
Ag6 -0.00218 -0.00007 -0.00439
In1 0.01365 0.00054 -0.02269
In2 -0.00082 0.00093 -0.00235
In3 0.00126 0.00029 -0.00068
In4 0.00066 0.00042 -0.00193
In5 -0.01368 0.00010 -0.01439
In6 -0.00005 0.00011 -0.00430
O1 -0.00149 -0.00017 0.00251
O2 -0.00047 -0.00018 0.00368
O3 0.00009 -0.00096 0.00170
O4 0.00822 -0.00037 -0.01551
O5 0.00256 -0.00015 0.00225
O6 0.00048 -0.00045 0.00219
O7 -0.00005 0.00030 0.00283
O8 0.00305 0.00013 -0.00329
O9 -0.00127 0.00004 0.00469
O10 -0.00011 0.00030 0.00282
O11 -0.00005 -0.00100 0.00278
O12 -0.00386 0.00104 -0.01196
Hg1 0.00070 0.00044 -0.00047
Hg2 -0.00358 -0.00019 0.00357
Hg3 0.00006 -0.00001 -0.00042
Hg4 -0.00067 0.00010 -0.00051
Hg5 0.00522 0.00033 -0.00666
Hg6 -0.00060 0.00029 -0.00087

Na4 moved by 0.00146 -0.00117 0.01488; energy -177979.807504
Na1 -0.00033 0.00007 0.00376
Na2 0.00238 -0.00035 -0.00748
Na3 0.00005 0.00005 0.00353
Na4 0.00499 0.00232 -0.07252
Na5 0.00049 -0.00001 0.00397
Na6 0.00057 -0.00042 0.00144
Ag1 0.00012 0.00004 0.00050
Ag2 0.00051 0.00001 0.00227
Ag3 -0.00035 0.00066 0.00011
Ag4 -0.00046 -0.00001 0.00032
Ag5 -0.00031 -0.00044 0.00289
Ag6 0.00265 0.00000 0.00469
In1 -0.01324 -0.00026 0.02324
In2 -0.00090 0.00093 0.00604
In3 -0.00266 0.00029 -0.00074
In4 0.00185 0.00042 0.00582
In5 0.01498 0.00034 0.01284
In6 -0.00114 0.00011 0.00346
O1 0.00193 -0.00018 -0.00314
O2 0.00030 -0.00018 -0.00415
O3 -0.00128 -0.00095 -0.00537
O4 -0.00764 -0.00039 0.01896
O5 -0.00241 -0.00015 -0.00319
O6 0.00035 -0.00045 -0.00485
O7 -0.00002 0.00030 -0.00223
O8 -0.00445 0.00010 0.00620
O9 0.00037 0.00005 -0.00633
O10 -0.00082 0.00030 -0.00444
O11 0.00040 -0.00100 -0.00499
O12 0.00523 -0.00149 0.01548
Hg1 0.00066 0.00035 -0.00032
Hg2 0.00285 -0.00046 -0.00343
Hg3 0.00079 0.00003 0.00063
Hg4 -0.00064 0.00013 -0.00043
Hg5 -0.00393 -0.00008 0.00782
Hg6 -0.00088 0.00035 -0.00039

Na5 moved by 0.00000 -0.01500 0.00000; energy -177979.807758
Na1 0.00016 -0.00184 0.00056
Na2 -0.00015 -0.00025 -0.00122
Na3 -0.00004 -0.00182 0.00069
Na4 0.00034 0.00026 -0.00216
Na5 0.00001 0.03910 0.00040
Na6 0.00054 -0.00042 0.00008
Ag1 0.00018 0.00004 0.00039
Ag2 0.00007 0.00001 0.00059
Ag3 -0.00025 0.00067 -0.00027
Ag4 -0.00038 -0.00002 0.00035
Ag5 -0.00035 -0.00044 0.00113
Ag6 0.00029 -0.00004 0.00027
In1 0.00036 0.00149 0.00014
In2 -0.00087 0.00084 0.00185
In3 -0.00070 0.00021 -0.00070
In4 0.00122 0.00189 0.00190
In5 0.00055 -0.00377 -0.00093
In6 -0.00060 -0.00367 -0.00034
O1 0.00020 -0.00028 -0.00032
O2 -0.00005 -0.00221 -0.00026
O3 -0.00059 -0.00098 -0.00183
O4 0.00066 -0.00041 0.00150
O5 0.00004 -0.00221 -0.00044
O6 0.00042 -0.00056 -0.00133
O7 -0.00004 0.00032 0.00030
O8 -0.00070 -0.00001 0.00146
O9 -0.00069 -0.01224 -0.00122
O10 -0.00013 -0.01308 -0.00027
O11 0.00018 -0.00111 -0.00110
O12 0.00040 -0.00008 0.00139
Hg1 0.00068 0.00040 -0.00039
Hg2 -0.00034 -0.00033 0.00005
Hg3 0.00043 0.00001 0.00011
Hg4 -0.00066 0.00012 -0.00047
Hg5 0.00056 0.00011 0.00072
Hg6 -0.00074 0.00031 -0.00063

Na5 moved by 0.00000 0.01500 0.00000; energy -177979.807758
Na1 0.00015 0.00199 0.00056
Na2 -0.00015 -0.00024 -0.00122
Na3 -0.00005 0.00192 0.00069
Na4 0.00034 0.00026 -0.00216
Na5 0.00012 -0.03911 0.00055
Na6 0.00055 -0.00043 0.00008
Ag1 0.00018 0.00004 0.00039
Ag2 0.00007 0.00000 0.00059
Ag3 -0.00025 0.00067 -0.00027
Ag4 -0.00038 -0.00002 0.00035
Ag5 -0.00035 -0.00043 0.00113
Ag6 0.00029 -0.00003 0.00027
In1 0.00036 -0.00118 0.00015
In2 -0.00087 0.00101 0.00185
In3 -0.00070 0.00037 -0.00070
In4 0.00122 -0.00106 0.00191
In5 0.00055 0.00421 -0.00092
In6 -0.00060 0.00390 -0.00034
O1 0.00020 -0.00006 -0.00032
O2 -0.00005 0.00184 -0.00026
O3 -0.00059 -0.00093 -0.00183
O4 0.00066 -0.00037 0.00150
O5 0.00004 0.00191 -0.00044
O6 0.00041 -0.00034 -0.00133
O7 -0.00004 0.00027 0.00030
O8 -0.00070 0.00024 0.00146
O9 -0.00075 0.01233 -0.00133
O10 -0.00018 0.01367 -0.00036
O11 0.00018 -0.00089 -0.00110
O12 0.00040 -0.00019 0.00139
Hg1 0.00068 0.00040 -0.00039
Hg2 -0.00034 -0.00033 0.00005
Hg3 0.00043 0.00001 0.00011
Hg4 -0.00066 0.00012 -0.00047
Hg5 0.00056 0.00011 0.00072
Hg6 -0.00074 0.00032 -0.00063

Na5 moved by -0.01474 0.00281 0.00000; energy -177979.807636
Na1 -0.01235 0.00046 0.00032
Na2 0.00011 -0.00024 -0.00073
Na3 -0.01236 0.00040 0.00057
Na4 0.00043 0.00026 -0.00255
Na5 0.05493 -0.00738 0.00540
Na6 0.00067 -0.00042 -0.00034
Ag1 0.00019 0.00004 0.00039
Ag2 -0.00022 0.00001 0.00024
Ag3 -0.00025 0.00067 -0.00022
Ag4 -0.00038 -0.00002 0.00030
Ag5 -0.00022 -0.00043 0.00175
Ag6 0.00024 -0.00004 0.00028
In1 -0.00574 -0.00010 -0.01209
In2 -0.00785 0.00094 0.00330
In3 -0.00799 0.00031 0.00051
In4 -0.00535 0.00015 -0.01113
In5 0.01147 0.00095 0.01054
In6 0.01020 0.00083 0.01060
O1 0.00648 -0.00015 0.00160
O2 -0.00670 0.00019 -0.00455
O3 0.00118 -0.00096 0.00002
O4 0.00246 -0.00038 0.00292
O5 -0.00533 0.00024 -0.00579
O6 0.00667 -0.00043 0.00042
O7 -0.00399 0.00029 0.00191
O8 0.00135 0.00014 -0.00150
O9 -0.01303 0.00248 0.00009
O10 -0.01310 0.00270 -0.00001
O11 0.00211 -0.00098 -0.00433
O12 -0.00336 -0.00015 0.00270
Hg1 0.00067 0.00039 -0.00035
Hg2 -0.00048 -0.00033 0.00005
Hg3 0.00041 0.00001 0.00010
Hg4 -0.00064 0.00012 -0.00044
Hg5 0.00058 0.00011 0.00071
Hg6 -0.00076 0.00032 -0.00070

Na5 moved by 0.01474 -0.00281 0.00000; energy -177979.807639
Na1 0.01255 -0.00028 0.00082
Na2 -0.00041 -0.00025 -0.00171
Na3 0.01238 -0.00032 0.00080
Na4 0.00026 0.00026 -0.00177
Na5 -0.05471 0.00739 -0.00449
Na6 0.00042 -0.00042 0.00050
Ag1 0.00018 0.00004 0.00039
Ag2 0.00037 0.00000 0.00095
Ag3 -0.00025 0.00067 -0.00033
Ag4 -0.00039 -0.00002 0.00040
Ag5 -0.00048 -0.00044 0.00052
Ag6 0.00034 -0.00003 0.00026
In1 0.00648 0.00040 0.01221
In2 0.00615 0.00091 0.00043
In3 0.00655 0.00027 -0.00195
In4 0.00779 0.00070 0.01513
In5 -0.01052 -0.00054 -0.01218
In6 -0.01126 -0.00058 -0.01148
O1 -0.00605 -0.00019 -0.00216
O2 0.00586 -0.00057 0.00459
O3 -0.00233 -0.00096 -0.00368
O4 -0.00116 -0.00040 0.00008
O5 0.00611 -0.00054 0.00439
O6 -0.00586 -0.00047 -0.00315
O7 0.00391 0.00030 -0.00130
O8 -0.00275 0.00009 0.00442
O9 0.01200 -0.00217 -0.00199
O10 0.01234 -0.00235 -0.00130
O11 -0.00177 -0.00102 0.00212
O12 0.00418 -0.00012 0.00007
Hg1 0.00069 0.00040 -0.00043
Hg2 -0.00020 -0.00033 0.00004
Hg3 0.00045 0.00001 0.00012
Hg4 -0.00067 0.00012 -0.00049
Hg5 0.00053 0.00011 0.00072
Hg6 -0.00073 0.00031 -0.00056

Na5 moved by -0.00146 0.00117 -0.01488; energy -177979.807417
Na1 -0.00133 0.00023 0.00911
Na2 0.00065 -0.00024 -0.00423
Na3 -0.00153 0.00020 0.00923
Na4 -0.00039 0.00026 -0.00560
Na5 0.01053 -0.00314 0.08396
Na6 0.00023 -0.00042 -0.00274
Ag1 0.00010 0.00004 0.00056
Ag2 -0.00058 0.00002 -0.00224
Ag3 -0.00012 0.00066 -0.00005
Ag4 -0.00060 -0.00003 0.00031
Ag5 -0.00038 -0.00043 -0.00170
Ag6 0.00036 -0.00004 0.00012
In1 -0.01412 0.00004 -0.01582
In2 0.00083 0.00093 -0.00117
In3 0.00139 0.00030 -0.00349
In4 -0.01382 0.00031 -0.01391
In5 0.01285 0.00053 -0.02189
In6 0.01195 0.00039 -0.02053
O1 0.00229 -0.00016 -0.00311
O2 -0.00277 -0.00002 -0.00640
O3 0.00291 -0.00097 0.00377
O4 0.00384 -0.00038 0.00696
O5 -0.00269 0.00001 -0.00656
O6 0.00298 -0.00044 -0.00393
O7 -0.00091 0.00030 0.00671
O8 -0.00303 0.00012 0.00622
O9 -0.00338 0.00114 -0.01218
O10 -0.00351 0.00130 -0.01259
O11 -0.00158 -0.00099 0.00453
O12 -0.00032 -0.00014 0.00855
Hg1 0.00092 0.00043 -0.00022
Hg2 -0.00019 -0.00032 -0.00221
Hg3 0.00035 0.00003 0.00039
Hg4 -0.00079 0.00013 -0.00028
Hg5 0.00063 0.00013 0.00138
Hg6 -0.00076 0.00025 -0.00098

Na5 moved by 0.00146 -0.00117 0.01488; energy -177979.807425
Na1 0.00179 -0.00008 -0.00796
Na2 -0.00094 -0.00024 0.00179
Na3 0.00129 -0.00010 -0.00786
Na4 0.00108 0.00026 0.00127
Na5 -0.01037 0.00313 -0.08299
Na6 0.00086 -0.00042 0.00290
Ag1 0.00027 0.00005 0.00022
Ag2 0.00072 -0.00001 0.00343
Ag3 -0.00038 0.00068 -0.00049
Ag4 -0.00017 0.00000 0.00039
Ag5 -0.00033 -0.00044 0.00397
Ag6 0.00022 -0.00003 0.00042
In1 0.01457 0.00026 0.01588
In2 -0.00255 0.00092 0.00483
In3 -0.00280 0.00028 0.00211
In4 0.01655 0.00054 0.01796
In5 -0.01156 -0.00007 0.01997
In6 -0.01335 -0.00018 0.01993
O1 -0.00187 -0.00018 0.00246
O2 0.00232 -0.00034 0.00622
O3 -0.00409 -0.00095 -0.00741
O4 -0.00252 -0.00040 -0.00398
O5 0.00310 -0.00031 0.00534
O6 -0.00216 -0.00046 0.00129
O7 0.00083 0.00030 -0.00613
O8 0.00162 0.00010 -0.00333
O9 0.00198 -0.00089 0.00973
O10 0.00313 -0.00088 0.01181
O11 0.00194 -0.00101 -0.00671
O12 0.00113 -0.00013 -0.00576
Hg1 0.00043 0.00037 -0.00057
Hg2 -0.00049 -0.00035 0.00231
Hg3 0.00052 -0.00001 -0.00017
Hg4 -0.00052 0.00011 -0.00066
Hg5 0.00048 0.00010 0.00006
Hg6 -0.00072 0.00038 -0.00028

Na6 moved by 0.00000 -0.01500 0.00000; energy -177979.807772
Na1 0.00019 0.00007 0.00057
Na2 -0.00015 -0.00024 -0.00122
Na3 -0.00008 0.00005 0.00069
Na4 0.00034 0.00026 -0.00216
Na5 0.00009 -0.00001 0.00050
Na6 0.00113 0.03753 0.00098
Ag1 0.00018 0.00003 0.00039
Ag2 0.00009 0.00163 0.00059
Ag3 -0.00025 0.00065 -0.00027
Ag4 -0.00038 0.00000 0.00036
Ag5 -0.00035 0.00011 0.00113
Ag6 0.00029 -0.00005 0.00028
In1 0.00033 0.00016 0.00012
In2 -0.00086 0.00086 0.00184
In3 -0.00071 0.00029 -0.00070
In4 0.00126 -0.00365 0.00185
In5 0.00054 0.00022 -0.00083
In6 -0.00054 0.00281 -0.00038
O1 0.00021 -0.00017 -0.00033
O2 -0.00009 -0.00008 -0.00023
O3 -0.00062 -0.00263 -0.00181
O4 0.00066 -0.00039 0.00150
O5 0.00007 -0.00015 -0.00048
O6 0.00041 -0.00055 -0.00133
O7 -0.00050 -0.03173 -0.00063
O8 -0.00070 0.00011 0.00145
O9 -0.00044 0.00005 -0.00081
O10 -0.00045 0.00015 -0.00081
O11 0.00016 -0.00122 -0.00110
O12 0.00040 -0.00014 0.00139
Hg1 0.00062 -0.00178 -0.00050
Hg2 -0.00034 -0.00031 0.00004
Hg3 0.00043 0.00003 0.00011
Hg4 -0.00075 -0.00236 -0.00031
Hg5 0.00055 0.00012 0.00072
Hg6 -0.00075 0.00033 -0.00062

Na6 moved by 0.00000 0.01500 0.00000; energy -177979.807762
Na1 0.00019 0.00008 0.00057
Na2 -0.00015 -0.00024 -0.00122
Na3 -0.00008 0.00006 0.00069
Na4 0.00034 0.00026 -0.00216
Na5 0.00009 -0.00001 0.00050
Na6 0.00093 -0.03839 0.00101
Ag1 0.00018 0.00006 0.00040
Ag2 -0.00002 -0.00162 0.00058
Ag3 -0.00025 0.00068 -0.00027
Ag4 -0.00038 -0.00003 0.00035
Ag5 -0.00034 -0.00098 0.00112
Ag6 0.00028 -0.00002 0.00027
In1 0.00033 0.00016 0.00012
In2 -0.00085 0.00099 0.00184
In3 -0.00070 0.00029 -0.00069
In4 0.00125 0.00449 0.00186
In5 0.00054 0.00022 -0.00083
In6 -0.00054 -0.00258 -0.00037
O1 0.00020 -0.00017 -0.00033
O2 -0.00010 -0.00029 -0.00023
O3 -0.00062 0.00071 -0.00179
O4 0.00066 -0.00039 0.00150
O5 0.00007 -0.00015 -0.00048
O6 0.00041 -0.00035 -0.00133
O7 -0.00053 0.03233 -0.00076
O8 -0.00070 0.00011 0.00145
O9 -0.00044 0.00005 -0.00081
O10 -0.00045 0.00044 -0.00081
O11 0.00017 -0.00078 -0.00109
O12 0.00040 -0.00014 0.00138
Hg1 0.00080 0.00257 -0.00018
Hg2 -0.00034 -0.00035 0.00005
Hg3 0.00043 -0.00002 0.00011
Hg4 -0.00063 0.00260 -0.00051
Hg5 0.00056 0.00011 0.00072
Hg6 -0.00074 0.00030 -0.00064

Na6 moved by -0.01474 0.00281 0.00000; energy -177979.807729
Na1 -0.00016 0.00007 0.00042
Na2 -0.00011 -0.00024 -0.00124
Na3 0.00014 0.00005 0.00090
Na4 0.00028 0.00026 -0.00218
Na5 0.00022 -0.00001 0.00018
Na6 0.04119 -0.00762 0.01436
Ag1 0.00014 0.00005 0.00105
Ag2 -0.01496 -0.00020 -0.00500
Ag3 -0.00063 0.00066 -0.00046
Ag4 -0.00016 -0.00005 0.00019
Ag5 -0.00579 -0.00054 0.00354
Ag6 0.00013 -0.00001 0.00041
In1 0.00017 0.00016 -0.00008
In2 -0.00626 0.00094 0.00261
In3 -0.00063 0.00029 -0.00075
In4 0.00744 0.00116 0.01357
In5 0.00063 0.00022 -0.00096
In6 -0.00655 -0.00040 -0.01527
O1 0.00029 -0.00017 -0.00034
O2 0.00117 -0.00020 0.00062
O3 -0.00391 -0.00065 -0.00154
O4 0.00075 -0.00039 0.00168
O5 -0.00005 -0.00015 -0.00040
O6 0.00190 -0.00043 -0.00299
O7 -0.01223 0.00649 -0.00976
O8 -0.00077 0.00011 0.00155
O9 -0.00041 0.00005 -0.00057
O10 -0.00314 0.00033 0.00023
O11 0.00431 -0.00097 -0.00039
O12 0.00041 -0.00014 0.00146
Hg1 -0.00040 0.00068 -0.00378
Hg2 -0.00027 -0.00031 0.00009
Hg3 0.00058 0.00005 -0.00072
Hg4 -0.00212 0.00059 0.00393
Hg5 0.00060 0.00009 0.00044
Hg6 -0.00180 0.00024 -0.00080

Na6 moved by 0.01474 -0.00281 0.00000; energy -177979.807747
Na1 0.00055 0.00007 0.00072
Na2 -0.00019 -0.00024 -0.00119
Na3 -0.00031 0.00005 0.00048
Na4 0.00040 0.00026 -0.00214
Na5 -0.00003 -0.00001 0.00082
Na6 -0.04117 0.00641 -0.01370
Ag1 0.00023 0.00004 -0.00026
Ag2 0.01566 0.00023 0.00632
Ag3 0.00014 0.00068 -0.00009
Ag4 -0.00060 0.00002 0.00052
Ag5 0.00489 -0.00034 -0.00122
Ag6 0.00044 -0.00006 0.00013
In1 0.00050 0.00015 0.00034
In2 0.00450 0.00092 0.00101
In3 -0.00079 0.00029 -0.00062
In4 -0.00509 -0.00035 -0.00971
In5 0.00045 0.00022 -0.00069
In6 0.00548 0.00061 0.01427
O1 0.00013 -0.00017 -0.00032
O2 -0.00137 -0.00016 -0.00108
O3 0.00340 -0.00126 -0.00254
O4 0.00058 -0.00039 0.00132
O5 0.00020 -0.00015 -0.00057
O6 -0.00107 -0.00047 0.00034
O7 0.01223 -0.00553 0.01007
O8 -0.00064 0.00011 0.00135
O9 -0.00048 0.00005 -0.00105
O10 0.00224 0.00027 -0.00188
O11 -0.00394 -0.00103 -0.00175
O12 0.00039 -0.00014 0.00130
Hg1 0.00175 0.00009 0.00307
Hg2 -0.00042 -0.00035 0.00000
Hg3 0.00028 -0.00003 0.00097
Hg4 0.00082 -0.00033 -0.00478
Hg5 0.00052 0.00014 0.00099
Hg6 0.00032 0.00039 -0.00045

Na6 moved by -0.00146 0.00117 -0.01488; energy -177979.807481
Na1 0.00002 0.00007 -0.00150
Na2 -0.00001 -0.00025 -0.00256
Na3 0.00049 0.00005 -0.00163
Na4 0.00017 0.00026 -0.00351
Na5 -0.00032 -0.00001 -0.00232
Na6 0.01916 -0.00354 0.07471
Ag1 0.00027 0.00004 0.00027
Ag2 -0.00241 -0.00012 0.00762
Ag3 -0.00035 0.00061 -0.00122
Ag4 -0.00052 -0.00003 0.00033
Ag5 0.00026 -0.00043 0.00707
Ag6 0.00040 -0.00004 0.00026
In1 0.00001 0.00016 -0.00294
In2 0.00082 0.00093 0.00346
In3 -0.00039 0.00029 -0.00374
In4 0.01593 0.00073 -0.01545
In5 0.00054 0.00022 -0.00394
In6 -0.02034 -0.00010 -0.01990
O1 0.00008 -0.00017 0.00226
O2 0.00328 -0.00020 0.00168
O3 -0.00669 -0.00081 -0.01055
O4 0.00091 -0.00039 0.00418
O5 -0.00011 -0.00015 0.00251
O6 -0.00132 -0.00044 0.00005
O7 -0.01056 0.00302 -0.02646
O8 -0.00104 0.00011 0.00398
O9 -0.00013 0.00005 0.00204
O10 -0.00203 0.00031 0.00429
O11 0.00330 -0.00100 -0.00842
O12 0.00048 -0.00014 0.00374
Hg1 -0.00441 0.00046 -0.00698
Hg2 -0.00022 -0.00030 -0.00117
Hg3 0.00050 0.00012 0.00043
Hg4 0.00477 0.00046 -0.00711
Hg5 0.00064 0.00014 0.00089
Hg6 -0.00117 0.00006 -0.00038

Na6 moved by 0.00146 -0.00117 0.01488; energy -177979.807491
Na1 0.00036 0.00007 0.00263
Na2 -0.00028 -0.00024 0.00012
Na3 -0.00065 0.00005 0.00299
Na4 0.00051 0.00026 -0.00081
Na5 0.00050 -0.00001 0.00330
Na6 -0.01737 0.00240 -0.07304
Ag1 0.00010 0.00005 0.00053
Ag2 0.00254 0.00013 -0.00650
Ag3 -0.00015 0.00073 0.00069
Ag4 -0.00024 0.00000 0.00038
Ag5 -0.00095 -0.00045 -0.00483
Ag6 0.00017 -0.00004 0.00028
In1 0.00066 0.00016 0.00317
In2 -0.00255 0.00092 0.00024
In3 -0.00102 0.00029 0.00234
In4 -0.01321 0.00012 0.01913
In5 0.00054 0.00022 0.00226
In6 0.01882 0.00032 0.01875
O1 0.00033 -0.00017 -0.00290
O2 -0.00345 -0.00017 -0.00216
O3 0.00570 -0.00110 0.00674
O4 0.00042 -0.00039 -0.00117
O5 0.00025 -0.00015 -0.00346
O6 0.00212 -0.00045 -0.00272
O7 0.00972 -0.00210 0.02582
O8 -0.00036 0.00011 -0.00106
O9 -0.00075 0.00005 -0.00365
O10 0.00112 0.00028 -0.00589
O11 -0.00295 -0.00100 0.00621
O12 0.00031 -0.00014 -0.00096
Hg1 0.00597 0.00032 0.00645
Hg2 -0.00047 -0.00037 0.00127
Hg3 0.00036 -0.00010 -0.00020
Hg4 -0.00627 -0.00025 0.00638
Hg5 0.00048 0.00009 0.00055
Hg6 -0.00031 0.00057 -0.00088

Ag1 moved by 0.00000 -0.01500 0.00000; energy -177979.807826
Na1 0.00019 0.00007 0.00056
Na2 -0.00013 -0.00021 -0.00121
Na3 -0.00008 0.00005 0.00068
Na4 0.00033 0.00017 -0.00215
Na5 0.00009 -0.00001 0.00049
Na6 0.00055 -0.00044 0.00007
Ag1 -0.00086 0.03033 0.00053
Ag2 0.00008 -0.00058 0.00060
Ag3 -0.00007 -0.00635 -0.00024
Ag4 0.00006 -0.01201 0.00085
Ag5 -0.00037 0.00025 0.00115
Ag6 0.00028 -0.00021 0.00030
In1 0.00033 0.00015 0.00011
In2 -0.00086 0.00094 0.00184
In3 -0.00071 0.00028 -0.00071
In4 0.00125 0.00040 0.00194
In5 0.00055 0.00021 -0.00083
In6 -0.00059 0.00011 -0.00043
O1 0.00021 -0.00017 -0.00032
O2 -0.00009 -0.00019 -0.00022
O3 -0.00059 -0.00076 -0.00183
O4 0.00067 -0.00027 0.00151
O5 0.00007 -0.00015 -0.00047
O6 0.00041 -0.00044 -0.00132
O7 -0.00003 0.00028 0.00030
O8 -0.00071 0.00008 0.00147
O9 -0.00044 0.00004 -0.00081
O10 -0.00046 0.00029 -0.00080
O11 0.00018 -0.00115 -0.00109
O12 0.00040 -0.00012 0.00138
Hg1 0.00056 0.00139 -0.00056
Hg2 -0.00035 0.00026 0.00006
Hg3 0.00052 -0.00013 0.00001
Hg4 -0.00066 0.00046 -0.00046
Hg5 0.00049 -0.00615 0.00081
Hg6 -0.00023 -0.00645 -0.00121

Ag1 moved by 0.00000 0.01500 0.00000; energy -177979.807823
Na1 0.00019 0.00007 0.00057
Na2 -0.00016 -0.00028 -0.00123
Na3 -0.00008 0.00005 0.00069
Na4 0.00035 0.00035 -0.00216
Na5 0.00009 -0.00001 0.00050
Na6 0.00055 -0.00041 0.00009
Ag1 0.00114 -0.03025 -0.00030
Ag2 0.00006 0.00058 0.00058
Ag3 -0.00097 0.00769 -0.00043
Ag4 -0.00026 0.01198 0.00050
Ag5 -0.00035 -0.00112 0.00111
Ag6 0.00030 0.00014 0.00025
In1 0.00034 0.00016 0.00012
In2 -0.00086 0.00092 0.00185
In3 -0.00070 0.00029 -0.00068
In4 0.00126 0.00043 0.00195
In5 0.00053 0.00022 -0.00083
In6 -0.00060 0.00012 -0.00042
O1 0.00021 -0.00018 -0.00033
O2 -0.00008 -0.00018 -0.00023
O3 -0.00060 -0.00115 -0.00184
O4 0.00065 -0.00051 0.00149
O5 0.00008 -0.00015 -0.00048
O6 0.00041 -0.00046 -0.00133
O7 -0.00003 0.00032 0.00031
O8 -0.00069 0.00014 0.00144
O9 -0.00045 0.00005 -0.00081
O10 -0.00046 0.00030 -0.00081
O11 0.00017 -0.00084 -0.00111
O12 0.00040 -0.00015 0.00140
Hg1 0.00083 -0.00059 -0.00016
Hg2 -0.00032 -0.00092 0.00005
Hg3 0.00032 0.00015 0.00022
Hg4 -0.00066 -0.00023 -0.00049
Hg5 0.00034 0.00638 0.00109
Hg6 -0.00091 0.00707 -0.00057

Ag1 moved by -0.01474 0.00281 0.00000; energy -177979.807699
Na1 0.00019 0.00007 0.00047
Na2 -0.00012 -0.00025 -0.00132
Na3 -0.00008 0.00005 0.00060
Na4 0.00024 0.00028 -0.00208
Na5 0.00010 -0.00001 0.00041
Na6 0.00050 -0.00042 0.00016
Ag1 0.04728 -0.00662 0.00618
Ag2 -0.00047 0.00011 0.00079
Ag3 -0.01794 0.00268 -0.00446
Ag4 -0.01007 0.00232 -0.01599
Ag5 0.00035 -0.00054 0.00027
Ag6 -0.00116 -0.00001 0.00206
In1 0.00031 0.00016 -0.00006
In2 -0.00094 0.00093 0.00162
In3 -0.00061 0.00029 -0.00080
In4 0.00115 0.00042 0.00185
In5 0.00049 0.00022 -0.00094
In6 -0.00042 0.00011 -0.00047
O1 0.00017 -0.00017 -0.00021
O2 -0.00012 -0.00018 -0.00010
O3 -0.00042 -0.00099 -0.00171
O4 0.00063 -0.00042 0.00167
O5 0.00009 -0.00015 -0.00039
O6 0.00042 -0.00045 -0.00122
O7 -0.00004 0.00030 0.00021
O8 -0.00078 0.00012 0.00145
O9 -0.00043 0.00005 -0.00071
O10 -0.00043 0.00030 -0.00072
O11 -0.00007 -0.00097 -0.00086
O12 0.00052 -0.00013 0.00156
Hg1 -0.00060 0.00031 -0.00958
Hg2 -0.00025 -0.00050 0.00019
Hg3 -0.00997 0.00014 -0.00041
Hg4 -0.00086 -0.00009 -0.00113
Hg5 -0.00237 0.00139 0.01066
Hg6 -0.00425 0.00167 0.01301

Ag1 moved by 0.01474 -0.00281 0.00000; energy -177979.807693
Na1 0.00020 0.00007 0.00066
Na2 -0.00017 -0.00024 -0.00112
Na3 -0.00008 0.00005 0.00077
Na4 0.00044 0.00024 -0.00223
Na5 0.00009 -0.00001 0.00058
Na6 0.00059 -0.00043 -0.00001
Ag1 -0.04663 0.00672 -0.00535
Ag2 0.00061 -0.00010 0.00040
Ag3 0.01619 -0.00110 0.00359
Ag4 0.00956 -0.00257 0.01737
Ag5 -0.00107 -0.00033 0.00200
Ag6 0.00172 -0.00007 -0.00152
In1 0.00036 0.00015 0.00029
In2 -0.00078 0.00093 0.00207
In3 -0.00079 0.00029 -0.00060
In4 0.00135 0.00041 0.00203
In5 0.00059 0.00022 -0.00073
In6 -0.00077 0.00012 -0.00038
O1 0.00024 -0.00017 -0.00044
O2 -0.00004 -0.00019 -0.00035
O3 -0.00077 -0.00092 -0.00195
O4 0.00070 -0.00035 0.00134
O5 0.00006 -0.00015 -0.00056
O6 0.00040 -0.00044 -0.00144
O7 -0.00002 0.00030 0.00040
O8 -0.00062 0.00010 0.00146
O9 -0.00045 0.00005 -0.00091
O10 -0.00049 0.00029 -0.00089
O11 0.00042 -0.00103 -0.00135
O12 0.00027 -0.00014 0.00121
Hg1 0.00196 0.00047 0.00856
Hg2 -0.00043 -0.00016 -0.00009
Hg3 0.01147 -0.00011 0.00063
Hg4 -0.00044 0.00033 0.00021
Hg5 0.00350 -0.00106 -0.00888
Hg6 0.00285 -0.00117 -0.01476

Ag1 moved by -0.00146 0.00117 -0.01488; energy -177979.807592
Na1 0.00016 0.00007 0.00072
Na2 -0.00007 -0.00024 -0.00193
Na3 -0.00006 0.00005 0.00086
Na4 0.00024 0.00026 -0.00226
Na5 0.00009 -0.00001 0.00066
Na6 0.00120 -0.00043 -0.00011
Ag1 0.01068 -0.00195 0.06447
Ag2 0.00017 0.00000 -0.00041
Ag3 -0.00624 0.00135 0.00154
Ag4 -0.01815 0.00094 -0.01616
Ag5 -0.00231 -0.00054 0.00185
Ag6 0.00012 0.00003 -0.00014
In1 0.00007 0.00016 0.00031
In2 -0.00121 0.00093 0.00198
In3 -0.00064 0.00029 -0.00056
In4 0.00166 0.00042 0.00241
In5 0.00071 0.00022 -0.00054
In6 -0.00063 0.00012 -0.00053
O1 0.00020 -0.00017 -0.00045
O2 -0.00004 -0.00019 -0.00038
O3 -0.00081 -0.00095 -0.00308
O4 0.00082 -0.00040 0.00156
O5 -0.00003 -0.00015 -0.00068
O6 0.00055 -0.00045 -0.00157
O7 -0.00052 0.00030 0.00047
O8 -0.00060 0.00012 0.00139
O9 -0.00033 0.00005 -0.00104
O10 -0.00063 0.00029 -0.00097
O11 0.00063 -0.00097 -0.00114
O12 0.00021 -0.00014 0.00069
Hg1 -0.00998 0.00017 -0.02066
Hg2 -0.00018 -0.00043 -0.00033
Hg3 -0.00057 -0.00008 0.00260
Hg4 -0.00061 -0.00005 0.00004
Hg5 0.01367 0.00045 -0.01297
Hg6 0.01243 0.00090 -0.01565

Ag1 moved by 0.00146 -0.00117 0.01488; energy -177979.807541
Na1 0.00022 0.00007 0.00042
Na2 -0.00021 -0.00024 -0.00050
Na3 -0.00011 0.00005 0.00051
Na4 0.00041 0.00026 -0.00205
Na5 0.00009 -0.00001 0.00034
Na6 -0.00012 -0.00042 0.00027
Ag1 -0.01058 0.00215 -0.06335
Ag2 -0.00002 0.00000 0.00157
Ag3 0.00567 0.00002 -0.00200
Ag4 0.01831 -0.00109 0.01762
Ag5 0.00160 -0.00033 0.00041
Ag6 0.00045 -0.00010 0.00068
In1 0.00058 0.00016 -0.00009
In2 -0.00050 0.00092 0.00171
In3 -0.00076 0.00029 -0.00083
In4 0.00084 0.00042 0.00147
In5 0.00036 0.00022 -0.00111
In6 -0.00056 0.00011 -0.00032
O1 0.00021 -0.00017 -0.00020
O2 -0.00012 -0.00018 -0.00008
O3 -0.00037 -0.00097 -0.00058
O4 0.00052 -0.00038 0.00146
O5 0.00017 -0.00015 -0.00027
O6 0.00027 -0.00045 -0.00109
O7 0.00046 0.00029 0.00013
O8 -0.00081 0.00010 0.00150
O9 -0.00055 0.00004 -0.00058
O10 -0.00029 0.00030 -0.00064
O11 -0.00029 -0.00103 -0.00108
O12 0.00060 -0.00013 0.00206
Hg1 0.01064 0.00060 0.01863
Hg2 -0.00046 -0.00023 0.00045
Hg3 0.00142 0.00009 -0.00240
Hg4 -0.00071 0.00027 -0.00096
Hg5 -0.01314 -0.00028 0.01505
Hg6 -0.01322 -0.00022 0.01383

Ag2 moved by 0.00000 -0.01500 0.00000; energy -177979.807877
Na1 0.00018 0.00007 0.00058
Na2 -0.00015 -0.00024 -0.00122
Na3 -0.00008 0.00005 0.00071
Na4 0.00033 0.00027 -0.00216
Na5 0.00010 -0.00001 0.00051
Na6 0.00069 0.00120 0.00007
Ag1 0.00018 -0.00054 0.00034
Ag2 -0.00149 0.02397 0.00071
Ag3 -0.00021 0.00184 -0.00029
Ag4 -0.00037 -0.00026 0.00031
Ag5 0.00084 -0.01451 0.00128
Ag6 0.00029 -0.00013 0.00025
In1 0.00033 0.00016 0.00013
In2 -0.00106 0.00237 0.00189
In3 -0.00069 0.00029 -0.00067
In4 0.00131 0.00083 0.00198
In5 0.00053 0.00022 -0.00081
In6 -0.00051 0.00022 -0.00045
O1 0.00020 -0.00017 -0.00034
O2 -0.00009 -0.00006 -0.00020
O3 -0.00042 -0.00393 -0.00154
O4 0.00066 -0.00039 0.00149
O5 0.00007 -0.00015 -0.00050
O6 0.00047 -0.00090 -0.00137
O7 -0.00012 0.00024 0.00033
O8 -0.00070 0.00011 0.00142
O9 -0.00044 0.00005 -0.00083
O10 -0.00052 0.00069 -0.00085
O11 0.00014 -0.00033 -0.00099
O12 0.00041 -0.00015 0.00137
Hg1 0.00117 -0.01134 -0.00065
Hg2 -0.00030 -0.00035 0.00001
Hg3 0.00041 -0.00026 0.00021
Hg4 -0.00071 -0.00005 -0.00044
Hg5 0.00056 0.00017 0.00064
Hg6 -0.00103 0.00101 -0.00092

Ag2 moved by 0.00000 0.01500 0.00000; energy -177979.807866
Na1 0.00020 0.00008 0.00056
Na2 -0.00015 -0.00025 -0.00122
Na3 -0.00009 0.00005 0.00067
Na4 0.00036 0.00025 -0.00216
Na5 0.00009 -0.00001 0.00049
Na6 0.00051 -0.00205 0.00008
Ag1 0.00019 0.00062 0.00043
Ag2 0.00111 -0.02397 -0.00078
Ag3 -0.00029 -0.00051 -0.00025
Ag4 -0.00040 0.00023 0.00039
Ag5 -0.00058 0.01364 0.00108
Ag6 0.00029 0.00006 0.00030
In1 0.00034 0.00016 0.00011
In2 -0.00080 -0.00051 0.00181
In3 -0.00072 0.00029 -0.00071
In4 0.00122 0.00001 0.00192
In5 0.00054 0.00022 -0.00085
In6 -0.00060 0.00000 -0.00041
O1 0.00021 -0.00017 -0.00031
O2 -0.00009 -0.00031 -0.00023
O3 -0.00057 0.00201 -0.00180
O4 0.00066 -0.00039 0.00150
O5 0.00007 -0.00016 -0.00046
O6 0.00039 0.00000 -0.00131
O7 0.00000 0.00035 0.00028
O8 -0.00070 0.00011 0.00148
O9 -0.00045 0.00005 -0.00080
O10 -0.00044 -0.00010 -0.00079
O11 0.00017 -0.00167 -0.00113
O12 0.00039 -0.00012 0.00140
Hg1 -0.00039 0.01214 0.00066
Hg2 -0.00039 -0.00031 0.00008
Hg3 0.00047 0.00028 0.00007
Hg4 -0.00059 0.00029 -0.00049
Hg5 0.00055 0.00006 0.00081
Hg6 -0.00051 -0.00038 -0.00043

Ag2 moved by -0.01474 0.00281 0.00000; energy -177979.807498
Na1 0.00055 0.00007 0.00008
Na2 -0.00016 -0.00024 -0.00165
Na3 -0.00015 0.00005 -0.00029
Na4 0.00035 0.00026 -0.00260
Na5 -0.00020 -0.00001 -0.00012
Na6 -0.01504 -0.00068 -0.00094
Ag1 -0.00035 0.00016 0.00054
Ag2 0.07095 -0.00568 0.02792
Ag3 -0.00005 0.00050 -0.00183
Ag4 -0.00069 0.00002 0.00006
Ag5 -0.02882 0.00279 -0.00132
Ag6 0.00062 -0.00005 0.00015
In1 0.00043 0.00016 -0.00068
In2 0.00674 0.00064 0.00693
In3 -0.00069 0.00029 -0.00165
In4 -0.00350 0.00034 -0.00372
In5 0.00042 0.00022 -0.00176
In6 -0.00403 0.00009 0.00060
O1 0.00007 -0.00017 0.00054
O2 0.00027 -0.00021 -0.00086
O3 -0.01098 -0.00034 -0.02664
O4 0.00061 -0.00039 0.00218
O5 0.00016 -0.00015 0.00045
O6 -0.00204 -0.00037 0.00085
O7 0.00340 0.00031 -0.00020
O8 -0.00072 0.00011 0.00221
O9 -0.00038 0.00005 -0.00015
O10 0.00132 0.00022 0.00039
O11 -0.00124 -0.00113 -0.00094
O12 0.00042 -0.00013 0.00214
Hg1 -0.01063 0.00334 0.01663
Hg2 -0.00027 -0.00035 -0.00035
Hg3 0.00075 0.00011 0.00128
Hg4 -0.00239 0.00011 -0.00068
Hg5 0.00029 0.00014 0.00148
Hg6 -0.00501 -0.00008 -0.01809

Ag2 moved by 0.01474 -0.00281 0.00000; energy -177979.807534
Na1 -0.00017 0.00007 0.00105
Na2 -0.00014 -0.00024 -0.00079
Na3 -0.00002 0.00005 0.00167
Na4 0.00034 0.00026 -0.00173
Na5 0.00039 -0.00001 0.00112
Na6 0.01559 -0.00019 0.00095
Ag1 0.00072 -0.00007 0.00024
Ag2 -0.07215 0.00589 -0.02737
Ag3 -0.00047 0.00083 0.00129
Ag4 -0.00007 -0.00006 0.00063
Ag5 0.03007 -0.00408 0.00378
Ag6 -0.00004 -0.00002 0.00040
In1 0.00024 0.00016 0.00091
In2 -0.00862 0.00122 -0.00329
In3 -0.00072 0.00029 0.00027
In4 0.00606 0.00050 0.00762
In5 0.00066 0.00022 0.00009
In6 0.00291 0.00013 -0.00148
O1 0.00034 -0.00017 -0.00120
O2 -0.00044 -0.00015 0.00043
O3 0.00995 -0.00164 0.02227
O4 0.00071 -0.00039 0.00081
O5 -0.00001 -0.00015 -0.00141
O6 0.00290 -0.00053 -0.00353
O7 -0.00350 0.00029 0.00081
O8 -0.00068 0.00011 0.00069
O9 -0.00051 0.00005 -0.00147
O10 -0.00229 0.00037 -0.00202
O11 0.00159 -0.00086 -0.00125
O12 0.00038 -0.00014 0.00064
Hg1 0.01180 -0.00231 -0.01673
Hg2 -0.00042 -0.00031 0.00043
Hg3 0.00014 -0.00009 -0.00101
Hg4 0.00110 0.00012 -0.00023
Hg5 0.00081 0.00009 -0.00002
Hg6 0.00355 0.00076 0.01741

Ag2 moved by -0.00146 0.00117 -0.01488; energy -177979.807014
Na1 0.00081 0.00007 -0.00231
Na2 0.00002 -0.00024 -0.00288
Na3 -0.00030 0.00005 -0.00292
Na4 0.00020 0.00026 -0.00387
Na5 -0.00030 -0.00001 -0.00237
Na6 -0.00670 -0.00054 0.00765
Ag1 0.00032 0.00010 -0.00057
Ag2 0.03635 -0.00120 0.13828
Ag3 -0.00078 0.00052 0.00057
Ag4 -0.00015 -0.00006 0.00016
Ag5 -0.00673 0.00088 0.01269
Ag6 0.00072 0.00001 0.00036
In1 0.00025 0.00016 -0.00375
In2 0.01658 0.00086 -0.01351
In3 -0.00057 0.00029 -0.00492
In4 -0.01008 0.00038 -0.01114
In5 0.00048 0.00022 -0.00469
In6 -0.00225 0.00011 -0.00040
O1 -0.00011 -0.00017 0.00348
O2 -0.00057 -0.00019 0.00132
O3 -0.02922 -0.00049 -0.06531
O4 0.00089 -0.00038 0.00496
O5 0.00019 -0.00015 0.00328
O6 -0.00313 -0.00042 0.00512
O7 0.00605 0.00030 -0.00341
O8 -0.00111 0.00011 0.00482
O9 -0.00023 0.00005 0.00259
O10 0.00338 0.00027 0.00338
O11 -0.00483 -0.00108 -0.00992
O12 0.00050 -0.00014 0.00442
Hg1 0.02286 0.00040 -0.02065
Hg2 -0.00048 -0.00029 -0.00121
Hg3 0.00153 0.00025 0.00063
Hg4 -0.00123 0.00029 -0.00095
Hg5 0.00042 0.00006 0.00095
Hg6 -0.02279 -0.00028 -0.03987

Ag2 moved by 0.00146 -0.00117 0.01488; energy -177979.807002
Na1 -0.00042 0.00007 0.00343
Na2 -0.00031 -0.00024 0.00043
Na3 0.00013 0.00005 0.00428
Na4 0.00048 0.00026 -0.00046
Na5 0.00048 -0.00001 0.00335
Na6 0.00778 -0.00031 -0.00741
Ag1 0.00004 -0.00001 0.00140
Ag2 -0.03426 0.00131 -0.13493
Ag3 0.00027 0.00081 -0.00108
Ag4 -0.00061 0.00002 0.00054
Ag5 0.00587 -0.00179 -0.01052
Ag6 -0.00015 -0.00008 0.00018
In1 0.00042 0.00016 0.00397
In2 -0.01797 0.00098 0.01689
In3 -0.00084 0.00029 0.00351
In4 0.01243 0.00045 0.01482
In5 0.00059 0.00022 0.00301
In6 0.00103 0.00012 -0.00045
O1 0.00051 -0.00017 -0.00411
O2 0.00040 -0.00017 -0.00178
O3 0.02544 -0.00147 0.05673
O4 0.00044 -0.00039 -0.00194
O5 -0.00004 -0.00015 -0.00421
O6 0.00395 -0.00048 -0.00773
O7 -0.00605 0.00030 0.00403
O8 -0.00029 0.00011 -0.00190
O9 -0.00066 0.00005 -0.00419
O10 -0.00430 0.00032 -0.00500
O11 0.00527 -0.00092 0.00758
O12 0.00029 -0.00014 -0.00163
Hg1 -0.02244 0.00029 0.02061
Hg2 -0.00021 -0.00037 0.00130
Hg3 -0.00067 -0.00023 -0.00042
Hg4 -0.00007 -0.00007 0.00001
Hg5 0.00069 0.00017 0.00049
Hg6 0.02279 0.00099 0.04120

Ag3 moved by 0.00000 -0.01500 0.00000; energy -177979.807872
Na1 0.00019 0.00007 0.00056
Na2 -0.00016 -0.00024 -0.00121
Na3 -0.00008 0.00005 0.00068
Na4 0.00035 0.00026 -0.00215
Na5 0.00009 -0.00001 0.00048
Na6 0.00053 -0.00044 0.00001
Ag1 0.00103 -0.00698 0.00052
Ag2 0.00013 0.00118 0.00053
Ag3 -0.00067 0.02425 -0.00110
Ag4 -0.00025 -0.00005 0.00034
Ag5 -0.00030 0.00002 0.00109
Ag6 -0.00015 -0.00912 0.00097
In1 0.00033 0.00015 0.00010
In2 -0.00086 0.00093 0.00181
In3 -0.00070 0.00029 -0.00071
In4 0.00125 0.00042 0.00191
In5 0.00053 0.00022 -0.00085
In6 -0.00059 0.00012 -0.00045
O1 0.00020 -0.00017 -0.00031
O2 -0.00008 -0.00019 -0.00021
O3 -0.00061 -0.00115 -0.00182
O4 0.00067 -0.00034 0.00152
O5 0.00008 -0.00015 -0.00046
O6 0.00041 -0.00045 -0.00131
O7 -0.00003 0.00033 0.00032
O8 -0.00070 0.00011 0.00145
O9 -0.00044 0.00004 -0.00079
O10 -0.00046 0.00030 -0.00079
O11 0.00016 -0.00112 -0.00111
O12 0.00040 -0.00017 0.00141
Hg1 0.00056 -0.00787 -0.00012
Hg2 -0.00033 -0.00002 0.00005
Hg3 0.00078 0.00025 0.00019
Hg4 -0.00088 -0.00105 -0.00068
Hg5 0.00048 0.00063 0.00073
Hg6 -0.00087 -0.00011 -0.00061

Ag3 moved by 0.00000 0.01500 0.00000; energy -177979.807876
Na1 0.00019 0.00007 0.00058
Na2 -0.00014 -0.00024 -0.00123
Na3 -0.00008 0.00005 0.00070
Na4 0.00033 0.00026 -0.00217
Na5 0.00009 -0.00001 0.00051
Na6 0.00056 -0.00041 0.00013
Ag1 -0.00012 0.00706 0.00040
Ag2 0.00002 -0.00117 0.00065
Ag3 -0.00041 -0.02291 0.00066
Ag4 -0.00050 0.00002 0.00037
Ag5 -0.00040 -0.00089 0.00117
Ag6 0.00042 0.00905 0.00017
In1 0.00033 0.00016 0.00013
In2 -0.00087 0.00093 0.00187
In3 -0.00071 0.00029 -0.00068
In4 0.00126 0.00041 0.00197
In5 0.00054 0.00022 -0.00082
In6 -0.00059 0.00011 -0.00040
O1 0.00021 -0.00017 -0.00034
O2 -0.00008 -0.00018 -0.00024
O3 -0.00058 -0.00077 -0.00185
O4 0.00066 -0.00044 0.00148
O5 0.00007 -0.00015 -0.00049
O6 0.00041 -0.00045 -0.00134
O7 -0.00003 0.00027 0.00029
O8 -0.00070 0.00012 0.00145
O9 -0.00045 0.00005 -0.00082
O10 -0.00046 0.00029 -0.00082
O11 0.00018 -0.00088 -0.00110
O12 0.00040 -0.00010 0.00137
Hg1 0.00119 0.00866 -0.00126
Hg2 -0.00034 -0.00064 0.00006
Hg3 0.00021 -0.00023 0.00002
Hg4 -0.00058 0.00129 -0.00037
Hg5 0.00060 -0.00041 0.00063
Hg6 -0.00062 0.00074 -0.00066

Ag3 moved by -0.01474 0.00281 0.00000; energy -177979.807646
Na1 0.00019 0.00007 0.00069
Na2 -0.00011 -0.00024 -0.00119
Na3 -0.00008 0.00005 0.00081
Na4 0.00013 0.00027 -0.00204
Na5 0.00009 -0.00001 0.00063
Na6 0.00016 -0.00042 0.00003
Ag1 -0.01629 0.00169 -0.00366
Ag2 0.00029 -0.00017 0.00005
Ag3 0.05308 -0.00377 -0.01161
Ag4 -0.00132 -0.00009 -0.00072
Ag5 0.00114 -0.00036 0.00162
Ag6 -0.00142 0.00145 0.01160
In1 0.00023 0.00016 0.00022
In2 -0.00072 0.00092 0.00201
In3 -0.00059 0.00029 -0.00050
In4 0.00105 0.00042 0.00199
In5 0.00053 0.00022 -0.00062
In6 -0.00053 0.00011 -0.00008
O1 0.00017 -0.00017 -0.00045
O2 -0.00009 -0.00019 -0.00038
O3 -0.00048 -0.00094 -0.00171
O4 0.00062 -0.00039 0.00152
O5 0.00006 -0.00015 -0.00065
O6 0.00035 -0.00045 -0.00147
O7 0.00016 0.00029 -0.00017
O8 -0.00069 0.00011 0.00122
O9 -0.00040 0.00005 -0.00096
O10 -0.00040 0.00029 -0.00098
O11 -0.00024 -0.00103 -0.00129
O12 0.00050 -0.00013 0.00110
Hg1 -0.00288 0.00135 0.01203
Hg2 0.00013 -0.00033 -0.00016
Hg3 -0.02671 0.00057 0.00405
Hg4 -0.00252 0.00041 -0.00496
Hg5 -0.00065 0.00003 -0.00643
Hg6 -0.00274 0.00011 0.00044

Ag3 moved by 0.01474 -0.00281 0.00000; energy -177979.807664
Na1 0.00019 0.00007 0.00045
Na2 -0.00018 -0.00024 -0.00124
Na3 -0.00009 0.00005 0.00056
Na4 0.00056 0.00025 -0.00228
Na5 0.00009 -0.00001 0.00036
Na6 0.00092 -0.00043 0.00013
Ag1 0.01789 -0.00184 0.00476
Ag2 -0.00012 0.00018 0.00111
Ag3 -0.05293 0.00534 0.01052
Ag4 0.00058 0.00005 0.00143
Ag5 -0.00186 -0.00051 0.00065
Ag6 0.00203 -0.00142 -0.01076
In1 0.00044 0.00016 0.00001
In2 -0.00099 0.00093 0.00167
In3 -0.00082 0.00029 -0.00089
In4 0.00145 0.00042 0.00189
In5 0.00055 0.00022 -0.00105
In6 -0.00066 0.00012 -0.00076
O1 0.00024 -0.00017 -0.00020
O2 -0.00008 -0.00018 -0.00008
O3 -0.00070 -0.00097 -0.00194
O4 0.00071 -0.00038 0.00148
O5 0.00008 -0.00015 -0.00030
O6 0.00047 -0.00045 -0.00119
O7 -0.00021 0.00031 0.00077
O8 -0.00072 0.00011 0.00169
O9 -0.00048 0.00005 -0.00065
O10 -0.00052 0.00030 -0.00063
O11 0.00059 -0.00097 -0.00092
O12 0.00030 -0.00014 0.00168
Hg1 0.00424 -0.00067 -0.01318
Hg2 -0.00082 -0.00033 0.00026
Hg3 0.02573 -0.00058 -0.00349
Hg4 0.00113 -0.00014 0.00385
Hg5 0.00173 0.00021 0.00804
Hg6 0.00127 0.00052 -0.00174

Ag3 moved by -0.00146 0.00117 -0.01488; energy -177979.807639
Na1 0.00013 0.00007 0.00076
Na2 0.00072 -0.00025 -0.00100
Na3 -0.00008 0.00005 0.00091
Na4 -0.00048 0.00026 -0.00245
Na5 0.00015 -0.00001 0.00072
Na6 0.00032 -0.00042 -0.00087
Ag1 -0.00555 0.00071 0.00210
Ag2 -0.00148 -0.00010 0.00152
Ag3 -0.00656 -0.00205 0.05284
Ag4 -0.00019 -0.00005 -0.00041
Ag5 0.00168 -0.00051 0.00157
Ag6 0.01067 0.00096 -0.01519
In1 -0.00013 0.00015 0.00029
In2 -0.00127 0.00093 0.00189
In3 -0.00070 0.00029 -0.00069
In4 0.00145 0.00042 0.00234
In5 0.00102 0.00022 -0.00025
In6 -0.00034 0.00011 0.00000
O1 0.00025 -0.00017 -0.00051
O2 -0.00010 -0.00018 -0.00036
O3 -0.00053 -0.00093 -0.00301
O4 0.00096 -0.00037 0.00157
O5 -0.00009 -0.00015 -0.00068
O6 0.00055 -0.00045 -0.00167
O7 0.00009 0.00029 -0.00008
O8 -0.00131 0.00011 0.00164
O9 -0.00032 0.00005 -0.00115
O10 -0.00060 0.00029 -0.00111
O11 -0.00046 -0.00097 -0.00099
O12 0.00062 -0.00014 0.00019
Hg1 0.01760 0.00161 -0.01897
Hg2 -0.00080 -0.00029 -0.00019
Hg3 0.00304 -0.00009 0.00305
Hg4 -0.00916 -0.00015 -0.00555
Hg5 -0.00909 0.00013 -0.01601
Hg6 0.00003 0.00062 -0.00027

Ag3 moved by 0.00146 -0.00117 0.01488; energy -177979.807671
Na1 0.00025 0.00007 0.00038
Na2 -0.00101 -0.00024 -0.00143
Na3 -0.00009 0.00005 0.00047
Na4 0.00117 0.00027 -0.00186
Na5 0.00004 -0.00001 0.00027
Na6 0.00076 -0.00043 0.00101
Ag1 0.00599 -0.00066 -0.00140
Ag2 0.00165 0.00011 -0.00034
Ag3 0.00559 0.00339 -0.05409
Ag4 -0.00056 0.00001 0.00112
Ag5 -0.00239 -0.00036 0.00071
Ag6 -0.01074 -0.00114 0.01656
In1 0.00080 0.00016 -0.00006
In2 -0.00044 0.00092 0.00180
In3 -0.00070 0.00029 -0.00071
In4 0.00105 0.00042 0.00153
In5 0.00006 0.00022 -0.00142
In6 -0.00086 0.00012 -0.00085
O1 0.00016 -0.00017 -0.00014
O2 -0.00006 -0.00019 -0.00009
O3 -0.00066 -0.00098 -0.00063
O4 0.00038 -0.00040 0.00144
O5 0.00024 -0.00015 -0.00027
O6 0.00026 -0.00044 -0.00098
O7 -0.00014 0.00030 0.00070
O8 -0.00009 0.00011 0.00127
O9 -0.00056 0.00005 -0.00047
O10 -0.00032 0.00030 -0.00049
O11 0.00081 -0.00103 -0.00125
O12 0.00018 -0.00014 0.00258
Hg1 -0.01549 -0.00069 0.01738
Hg2 0.00011 -0.00036 0.00032
Hg3 -0.00210 0.00011 -0.00286
Hg4 0.00749 0.00039 0.00437
Hg5 0.01075 0.00011 0.01846
Hg6 -0.00151 0.00000 -0.00101

Ag4 moved by 0.00000 -0.01500 0.00000; energy -177979.807819
Na1 0.00019 0.00007 0.00055
Na2 -0.00013 0.00062 -0.00119
Na3 -0.00008 0.00005 0.00067
Na4 0.00032 0.00020 -0.00216
Na5 0.00009 -0.00001 0.00048
Na6 0.00051 -0.00041 0.00007
Ag1 0.00010 -0.01195 0.00013
Ag2 0.00006 -0.00024 0.00053
Ag3 -0.00034 0.00064 -0.00030
Ag4 -0.00064 0.02827 0.00109
Ag5 -0.00026 -0.00031 0.00114
Ag6 0.00024 -0.00105 0.00032
In1 0.00033 0.00010 0.00009
In2 -0.00085 0.00093 0.00181
In3 -0.00071 0.00028 -0.00073
In4 0.00122 0.00041 0.00192
In5 0.00055 0.00020 -0.00085
In6 -0.00057 0.00011 -0.00042
O1 0.00021 -0.00014 -0.00030
O2 -0.00009 -0.00019 -0.00021
O3 -0.00058 -0.00084 -0.00179
O4 0.00067 0.00016 0.00152
O5 0.00007 -0.00015 -0.00046
O6 0.00041 -0.00044 -0.00131
O7 -0.00002 0.00032 0.00028
O8 -0.00070 -0.00006 0.00149
O9 -0.00044 0.00003 -0.00079
O10 -0.00045 0.00029 -0.00079
O11 0.00014 -0.00113 -0.00108
O12 0.00039 -0.00014 0.00139
Hg1 0.00067 0.00015 -0.00038
Hg2 -0.00032 -0.00936 0.00002
Hg3 0.00102 -0.00840 -0.00047
Hg4 -0.00065 0.00023 -0.00059
Hg5 0.00050 0.00098 0.00085
Hg6 -0.00085 0.00077 -0.00053

Ag4 moved by 0.00000 0.01500 0.00000; energy -177979.807858
Na1 0.00019 0.00007 0.00059
Na2 -0.00015 -0.00111 -0.00129
Na3 -0.00008 0.00005 0.00070
Na4 0.00038 0.00033 -0.00215
Na5 0.00009 -0.00001 0.00051
Na6 0.00058 -0.00044 0.00009
Ag1 -0.00030 0.01204 0.00001
Ag2 0.00008 0.00025 0.00065
Ag3 -0.00018 0.00070 -0.00025
Ag4 -0.00085 -0.02831 0.00024
Ag5 -0.00044 -0.00056 0.00112
Ag6 0.00039 0.00098 0.00020
In1 0.00035 0.00021 0.00015
In2 -0.00087 0.00093 0.00187
In3 -0.00071 0.00030 -0.00066
In4 0.00128 0.00042 0.00197
In5 0.00053 0.00023 -0.00082
In6 -0.00061 0.00012 -0.00042
O1 0.00021 -0.00021 -0.00035
O2 -0.00008 -0.00018 -0.00025
O3 -0.00060 -0.00108 -0.00188
O4 0.00066 -0.00093 0.00146
O5 0.00008 -0.00015 -0.00050
O6 0.00041 -0.00046 -0.00135
O7 -0.00004 0.00028 0.00032
O8 -0.00070 0.00028 0.00144
O9 -0.00045 0.00006 -0.00083
O10 -0.00047 0.00030 -0.00082
O11 0.00020 -0.00087 -0.00113
O12 0.00040 -0.00013 0.00139
Hg1 0.00067 0.00064 -0.00042
Hg2 0.00021 0.00870 0.00076
Hg3 0.00030 0.00843 0.00017
Hg4 -0.00066 0.00000 -0.00035
Hg5 0.00082 -0.00075 0.00057
Hg6 -0.00063 -0.00015 -0.00075

Ag4 moved by -0.01474 0.00281 0.00000; energy -177979.807491
Na1 0.00016 0.00007 0.00032
Na2 0.00014 -0.00042 0.00202
Na3 -0.00006 0.00005 0.00047
Na4 -0.00053 0.00028 -0.00199
Na5 0.00010 -0.00001 0.00029
Na6 0.00077 -0.00043 -0.00008
Ag1 -0.00977 0.00256 -0.01702
Ag2 -0.00023 0.00006 0.00086
Ag3 -0.00116 0.00080 0.00000
Ag4 0.07511 -0.00510 0.00709
Ag5 -0.00070 -0.00047 0.00100
Ag6 -0.00233 0.00012 0.00038
In1 -0.00017 0.00016 -0.00032
In2 -0.00105 0.00093 0.00150
In3 -0.00044 0.00029 -0.00113
In4 0.00135 0.00042 0.00171
In5 0.00079 0.00022 -0.00091
In6 -0.00051 0.00011 -0.00080
O1 0.00013 -0.00018 0.00004
O2 -0.00010 -0.00018 0.00006
O3 -0.00049 -0.00099 -0.00177
O4 0.00102 -0.00049 0.00209
O5 -0.00004 -0.00015 -0.00025
O6 0.00047 -0.00045 -0.00106
O7 -0.00018 0.00030 0.00064
O8 -0.00113 0.00015 0.00186
O9 -0.00028 0.00005 -0.00061
O10 -0.00050 0.00030 -0.00054
O11 0.00041 -0.00098 -0.00056
O12 0.00046 -0.00013 0.00094
Hg1 0.00040 0.00034 -0.00075
Hg2 -0.01222 0.00088 -0.01615
Hg3 -0.00838 0.00182 0.01615
Hg4 0.00018 0.00008 -0.00122
Hg5 -0.04095 -0.00021 0.00854
Hg6 -0.00027 0.00020 -0.00082

Ag4 moved by 0.01474 -0.00281 0.00000; energy -177979.807500
Na1 0.00022 0.00007 0.00082
Na2 -0.00041 -0.00007 -0.00443
Na3 -0.00011 0.00005 0.00091
Na4 0.00123 0.00025 -0.00232
Na5 0.00009 -0.00001 0.00071
Na6 0.00032 -0.00042 0.00024
Ag1 0.00988 -0.00226 0.01714
Ag2 0.00039 -0.00006 0.00032
Ag3 0.00067 0.00054 -0.00057
Ag4 -0.07349 0.00533 -0.00636
Ag5 -0.00002 -0.00040 0.00128
Ag6 0.00308 -0.00019 0.00015
In1 0.00085 0.00015 0.00056
In2 -0.00067 0.00093 0.00219
In3 -0.00097 0.00029 -0.00026
In4 0.00115 0.00042 0.00217
In5 0.00029 0.00021 -0.00075
In6 -0.00067 0.00011 -0.00004
O1 0.00028 -0.00017 -0.00070
O2 -0.00007 -0.00018 -0.00052
O3 -0.00069 -0.00092 -0.00189
O4 0.00031 -0.00029 0.00090
O5 0.00019 -0.00015 -0.00070
O6 0.00035 -0.00045 -0.00160
O7 0.00012 0.00030 -0.00004
O8 -0.00028 0.00008 0.00105
O9 -0.00061 0.00004 -0.00101
O10 -0.00043 0.00029 -0.00108
O11 -0.00006 -0.00102 -0.00165
O12 0.00034 -0.00014 0.00183
Hg1 0.00094 0.00046 -0.00004
Hg2 0.01191 -0.00175 0.01702
Hg3 0.00944 -0.00199 -0.01656
Hg4 -0.00149 0.00014 0.00029
Hg5 0.03914 0.00035 -0.00662
Hg6 -0.00121 0.00044 -0.00044

Ag4 moved by -0.00146 0.00117 -0.01488; energy -177979.807651
Na1 0.00018 0.00007 0.00043
Na2 0.00257 -0.00028 -0.00849
Na3 -0.00002 0.00005 0.00067
Na4 -0.00034 0.00026 -0.00204
Na5 0.00004 -0.00001 0.00044
Na6 0.00040 -0.00042 0.00005
Ag1 -0.01809 0.00123 -0.01689
Ag2 -0.00025 -0.00001 0.00046
Ag3 -0.00143 0.00067 -0.00090
Ag4 0.01353 -0.00184 0.05050
Ag5 0.00000 -0.00045 0.00075
Ag6 0.00053 0.00005 -0.00022
In1 -0.00045 0.00016 -0.00052
In2 -0.00099 0.00093 0.00152
In3 0.00077 0.00029 -0.00068
In4 0.00113 0.00042 0.00182
In5 -0.00009 0.00022 -0.00055
In6 -0.00035 0.00011 -0.00048
O1 -0.00031 -0.00017 -0.00008
O2 -0.00014 -0.00018 -0.00006
O3 -0.00043 -0.00096 -0.00177
O4 0.00122 -0.00042 0.00314
O5 0.00022 -0.00016 -0.00069
O6 0.00045 -0.00045 -0.00123
O7 -0.00007 0.00029 0.00013
O8 -0.00159 0.00012 0.00012
O9 -0.00006 0.00005 -0.00060
O10 -0.00042 0.00029 -0.00078
O11 -0.00004 -0.00099 -0.00065
O12 0.00107 -0.00013 0.00117
Hg1 0.00039 0.00044 -0.00067
Hg2 -0.01191 0.00000 -0.01137
Hg3 0.01622 0.00030 -0.01207
Hg4 -0.00079 0.00003 0.00072
Hg5 -0.00043 0.00003 0.00304
Hg6 -0.00049 0.00046 -0.00425

Ag4 moved by 0.00146 -0.00117 0.01488; energy -177979.807684
Na1 0.00020 0.00007 0.00070
Na2 -0.00301 -0.00020 0.00640
Na3 -0.00014 0.00005 0.00070
Na4 0.00104 0.00026 -0.00227
Na5 0.00014 -0.00001 0.00055
Na6 0.00069 -0.00042 0.00010
Ag1 0.01752 -0.00103 0.01696
Ag2 0.00039 0.00002 0.00073
Ag3 0.00092 0.00067 0.00035
Ag4 -0.01496 0.00171 -0.04961
Ag5 -0.00071 -0.00042 0.00152
Ag6 0.00003 -0.00013 0.00076
In1 0.00111 0.00015 0.00075
In2 -0.00073 0.00093 0.00215
In3 -0.00218 0.00029 -0.00072
In4 0.00137 0.00041 0.00205
In5 0.00118 0.00021 -0.00113
In6 -0.00083 0.00012 -0.00038
O1 0.00073 -0.00017 -0.00056
O2 -0.00003 -0.00019 -0.00038
O3 -0.00074 -0.00095 -0.00187
O4 0.00012 -0.00035 -0.00014
O5 -0.00008 -0.00015 -0.00025
O6 0.00037 -0.00045 -0.00142
O7 0.00001 0.00030 0.00047
O8 0.00018 0.00010 0.00281
O9 -0.00083 0.00004 -0.00101
O10 -0.00050 0.00030 -0.00082
O11 0.00039 -0.00101 -0.00154
O12 -0.00028 -0.00014 0.00160
Hg1 0.00094 0.00036 -0.00015
Hg2 0.01210 -0.00074 0.01214
Hg3 -0.01467 -0.00023 0.01188
Hg4 -0.00050 0.00020 -0.00165
Hg5 0.00176 0.00020 -0.00164
Hg6 -0.00099 0.00018 0.00292

Ag5 moved by 0.00000 -0.01500 0.00000; energy -177979.807866
Na1 0.00019 0.00007 0.00058
Na2 -0.00012 -0.00025 -0.00122
Na3 -0.00008 0.00005 0.00070
Na4 0.00033 0.00026 -0.00216
Na5 0.00009 -0.00001 0.00051
Na6 0.00053 0.00012 0.00013
Ag1 0.00021 0.00073 0.00033
Ag2 0.00036 -0.01407 0.00068
Ag3 -0.00009 0.00112 -0.00032
Ag4 -0.00039 0.00011 0.00035
Ag5 -0.00148 0.02467 -0.00074
Ag6 0.00024 0.00018 0.00021
In1 0.00032 0.00015 0.00013
In2 -0.00086 0.00093 0.00188
In3 -0.00071 0.00029 -0.00069
In4 0.00128 0.00045 0.00196
In5 0.00055 0.00022 -0.00082
In6 -0.00063 0.00043 -0.00040
O1 0.00021 -0.00017 -0.00034
O2 -0.00007 -0.00063 -0.00025
O3 -0.00061 -0.00130 -0.00186
O4 0.00067 -0.00038 0.00149
O5 0.00007 -0.00015 -0.00048
O6 0.00040 -0.00021 -0.00135
O7 -0.00005 0.00073 0.00033
O8 -0.00071 0.00012 0.00146
O9 -0.00044 0.00004 -0.00082
O10 -0.00047 0.00035 -0.00081
O11 0.00025 -0.00271 -0.00074
O12 0.00039 -0.00012 0.00136
Hg1 0.00057 0.00032 -0.00017
Hg2 -0.00041 -0.00035 0.00002
Hg3 0.00023 0.00045 0.00005
Hg4 0.00047 -0.00925 0.00050
Hg5 0.00056 0.00006 0.00056
Hg6 -0.00081 -0.00227 -0.00005

Ag5 moved by 0.00000 0.01500 0.00000; energy -177979.807860
Na1 0.00019 0.00008 0.00056
Na2 -0.00017 -0.00024 -0.00121
Na3 -0.00008 0.00005 0.00068
Na4 0.00035 0.00026 -0.00216
Na5 0.00009 0.00000 0.00049
Na6 0.00054 -0.00097 0.00002
Ag1 0.00016 -0.00064 0.00044
Ag2 -0.00124 0.01408 0.00037
Ag3 -0.00041 0.00021 -0.00022
Ag4 -0.00036 -0.00014 0.00036
Ag5 0.00126 -0.02553 0.00157
Ag6 0.00033 -0.00025 0.00034
In1 0.00034 0.00016 0.00011
In2 -0.00086 0.00093 0.00181
In3 -0.00070 0.00029 -0.00069
In4 0.00124 0.00038 0.00192
In5 0.00053 0.00022 -0.00084
In6 -0.00060 -0.00020 -0.00043
O1 0.00020 -0.00017 -0.00032
O2 -0.00008 0.00026 -0.00022
O3 -0.00060 -0.00062 -0.00180
O4 0.00065 -0.00040 0.00150
O5 0.00008 -0.00015 -0.00047
O6 0.00040 -0.00068 -0.00132
O7 -0.00002 -0.00013 0.00031
O8 -0.00069 0.00011 0.00144
O9 -0.00045 0.00005 -0.00080
O10 -0.00046 0.00024 -0.00080
O11 0.00018 0.00070 -0.00093
O12 0.00040 -0.00015 0.00141
Hg1 0.00079 0.00047 -0.00062
Hg2 -0.00027 -0.00032 0.00008
Hg3 0.00064 -0.00043 0.00018
Hg4 -0.00105 0.00948 -0.00078
Hg5 0.00055 0.00017 0.00087
Hg6 -0.00087 0.00290 -0.00085

Ag5 moved by -0.01474 0.00281 0.00000; energy -177979.807674
Na1 0.00015 0.00007 0.00037
Na2 -0.00017 -0.00024 -0.00125
Na3 -0.00017 0.00005 0.00063
Na4 0.00037 0.00026 -0.00221
Na5 0.00022 -0.00001 0.00046
Na6 -0.00469 -0.00052 0.00115
Ag1 0.00089 -0.00010 -0.00160
Ag2 -0.03037 0.00356 -0.00288
Ag3 0.00124 0.00063 0.00161
Ag4 -0.00070 0.00005 0.00074
Ag5 0.05157 -0.00660 0.02352
Ag6 0.00034 -0.00009 0.00001
In1 0.00035 0.00016 0.00001
In2 -0.00260 0.00093 -0.00033
In3 -0.00071 0.00029 -0.00077
In4 0.00022 0.00041 0.00235
In5 0.00053 0.00022 -0.00089
In6 0.00137 0.00006 0.00196
O1 0.00022 -0.00017 -0.00018
O2 -0.00076 -0.00010 0.00046
O3 -0.00148 -0.00086 -0.00326
O4 0.00066 -0.00040 0.00157
O5 0.00010 -0.00015 -0.00044
O6 0.00080 -0.00049 -0.00126
O7 0.00000 0.00022 -0.00053
O8 -0.00067 0.00011 0.00142
O9 -0.00049 0.00005 -0.00067
O10 -0.00041 0.00028 -0.00116
O11 -0.00039 -0.00070 -0.01257
O12 0.00039 -0.00014 0.00143
Hg1 -0.00161 0.00041 0.00072
Hg2 -0.00041 -0.00040 -0.00002
Hg3 -0.00023 -0.00040 0.00040
Hg4 -0.01565 0.00225 -0.01422
Hg5 0.00087 0.00012 0.00055
Hg6 0.00123 0.00122 0.00486

Ag5 moved by 0.01474 -0.00281 0.00000; energy -177979.807656
Na1 0.00024 0.00007 0.00078
Na2 -0.00012 -0.00025 -0.00118
Na3 0.00001 0.00005 0.00075
Na4 0.00032 0.00027 -0.00211
Na5 -0.00004 -0.00001 0.00054
Na6 0.00599 -0.00031 -0.00107
Ag1 -0.00052 0.00018 0.00240
Ag2 0.02856 -0.00314 0.00382
Ag3 -0.00171 0.00071 -0.00215
Ag4 -0.00006 -0.00008 -0.00004
Ag5 -0.05130 0.00553 -0.02229
Ag6 0.00024 0.00002 0.00052
In1 0.00031 0.00016 0.00023
In2 0.00092 0.00093 0.00404
In3 -0.00070 0.00029 -0.00061
In4 0.00230 0.00042 0.00153
In5 0.00055 0.00022 -0.00077
In6 -0.00263 0.00017 -0.00281
O1 0.00019 -0.00017 -0.00048
O2 0.00061 -0.00027 -0.00094
O3 0.00024 -0.00105 -0.00043
O4 0.00067 -0.00038 0.00142
O5 0.00004 -0.00015 -0.00052
O6 0.00000 -0.00041 -0.00141
O7 -0.00004 0.00038 0.00116
O8 -0.00073 0.00011 0.00148
O9 -0.00040 0.00004 -0.00096
O10 -0.00052 0.00031 -0.00045
O11 0.00090 -0.00132 0.01070
O12 0.00041 -0.00014 0.00133
Hg1 0.00297 0.00039 -0.00147
Hg2 -0.00027 -0.00027 0.00011
Hg3 0.00109 0.00042 -0.00018
Hg4 0.01495 -0.00228 0.01414
Hg5 0.00024 0.00011 0.00089
Hg6 -0.00269 -0.00055 -0.00596

Ag5 moved by -0.00146 0.00117 -0.01488; energy -177979.807272
Na1 -0.00013 0.00007 -0.00310
Na2 0.00013 -0.00024 -0.00292
Na3 -0.00040 0.00005 -0.00211
Na4 0.00004 0.00026 -0.00390
Na5 0.00073 -0.00001 -0.00242
Na6 0.00241 -0.00046 0.00593
Ag1 -0.00062 0.00001 0.00100
Ag2 -0.00537 0.00128 0.01217
Ag3 0.00038 0.00060 0.00030
Ag4 -0.00056 -0.00001 0.00001
Ag5 0.02793 -0.00354 0.10108
Ag6 0.00046 -0.00003 0.00024
In1 -0.00001 0.00015 -0.00410
In2 -0.01516 0.00093 -0.01033
In3 -0.00066 0.00029 -0.00485
In4 0.00202 0.00041 0.00320
In5 0.00084 0.00022 -0.00451
In6 0.01312 0.00009 -0.00982
O1 0.00024 -0.00017 0.00351
O2 -0.00317 -0.00015 0.00670
O3 0.00154 -0.00091 -0.01107
O4 0.00098 -0.00039 0.00511
O5 0.00009 -0.00015 0.00291
O6 0.00545 -0.00047 0.00231
O7 -0.00637 0.00027 -0.00274
O8 -0.00111 0.00011 0.00475
O9 -0.00050 0.00005 0.00303
O10 -0.00210 0.00029 0.00078
O11 -0.00653 -0.00086 -0.06235
O12 0.00043 -0.00014 0.00433
Hg1 0.00143 0.00052 -0.00091
Hg2 -0.00014 -0.00033 -0.00136
Hg3 0.00040 0.00003 -0.00078
Hg4 -0.02583 0.00152 -0.01731
Hg5 0.00059 0.00007 0.00131
Hg6 0.00943 0.00063 -0.01408

Ag5 moved by 0.00146 -0.00117 0.01488; energy -177979.807332
Na1 0.00051 0.00007 0.00420
Na2 -0.00042 -0.00024 0.00046
Na3 0.00023 0.00005 0.00346
Na4 0.00065 0.00026 -0.00044
Na5 -0.00054 -0.00001 0.00338
Na6 -0.00134 -0.00038 -0.00571
Ag1 0.00098 0.00008 -0.00021
Ag2 0.00566 -0.00126 -0.01088
Ag3 -0.00086 0.00074 -0.00084
Ag4 -0.00021 -0.00002 0.00068
Ag5 -0.02832 0.00294 -0.09446
Ag6 0.00012 -0.00005 0.00030
In1 0.00068 0.00016 0.00430
In2 0.01322 0.00093 0.01373
In3 -0.00075 0.00029 0.00341
In4 0.00048 0.00042 0.00069
In5 0.00024 0.00022 0.00281
In6 -0.01407 0.00013 0.00876
O1 0.00018 -0.00017 -0.00412
O2 0.00299 -0.00022 -0.00708
O3 -0.00271 -0.00100 0.00731
O4 0.00035 -0.00039 -0.00208
O5 0.00005 -0.00015 -0.00383
O6 -0.00460 -0.00043 -0.00494
O7 0.00625 0.00032 0.00328
O8 -0.00030 0.00011 -0.00181
O9 -0.00039 0.00005 -0.00461
O10 0.00115 0.00030 -0.00239
O11 0.00586 -0.00119 0.05486
O12 0.00037 -0.00014 -0.00153
Hg1 -0.00008 0.00027 0.00013
Hg2 -0.00055 -0.00033 0.00145
Hg3 0.00048 -0.00001 0.00107
Hg4 0.02558 -0.00145 0.01699
Hg5 0.00051 0.00016 0.00013
Hg6 -0.01138 -0.00008 0.01351

Ag6 moved by 0.00000 -0.01500 0.00000; energy -177979.807794
Na1 0.00019 0.00007 0.00057
Na2 -0.00015 -0.00028 -0.00123
Na3 -0.00008 0.00005 0.00069
Na4 0.00034 0.00069 -0.00218
Na5 0.00009 -0.00001 0.00050
Na6 0.00056 -0.00043 0.00008
Ag1 0.00019 -0.00013 0.00045
Ag2 0.00004 -0.00009 0.00063
Ag3 -0.00036 -0.00842 -0.00021
Ag4 -0.00044 -0.00103 0.00037
Ag5 -0.00037 -0.00022 0.00116
Ag6 0.00069 0.03437 0.00056
In1 0.00033 0.00013 0.00011
In2 -0.00087 0.00093 0.00185
In3 -0.00069 0.00030 -0.00069
In4 0.00127 0.00042 0.00195
In5 0.00053 0.00022 -0.00083
In6 -0.00060 0.00011 -0.00043
O1 0.00020 -0.00015 -0.00032
O2 -0.00008 -0.00019 -0.00023
O3 -0.00060 -0.00096 -0.00185
O4 0.00066 0.00001 0.00152
O5 0.00007 -0.00016 -0.00048
O6 0.00041 -0.00044 -0.00133
O7 -0.00003 0.00031 0.00033
O8 -0.00070 0.00001 0.00144
O9 -0.00044 0.00003 -0.00081
O10 -0.00047 0.00030 -0.00081
O11 0.00020 -0.00112 -0.00110
O12 0.00041 -0.00019 0.00139
Hg1 0.00078 0.00058 -0.00046
Hg2 -0.00036 -0.00526 0.00001
Hg3 -0.00026 -0.00980 -0.00043
Hg4 -0.00079 0.00007 -0.00042
Hg5 0.00097 -0.01101 0.00080
Hg6 -0.00065 0.00130 -0.00059

Ag6 moved by 0.00000 0.01500 0.00000; energy -177979.807793
Na1 0.00019 0.00007 0.00057
Na2 -0.00015 -0.00021 -0.00120
Na3 -0.00008 0.00005 0.00069
Na4 0.00033 -0.00017 -0.00217
Na5 0.00009 -0.00001 0.00050
Na6 0.00052 -0.00041 0.00008
Ag1 0.00019 0.00021 0.00034
Ag2 0.00010 0.00010 0.00056
Ag3 0.00018 0.00975 -0.00096
Ag4 -0.00036 0.00100 0.00034
Ag5 -0.00034 -0.00065 0.00110
Ag6 -0.00051 -0.03444 0.00054
In1 0.00034 0.00019 0.00012
In2 -0.00086 0.00093 0.00183
In3 -0.00071 0.00028 -0.00070
In4 0.00123 0.00042 0.00193
In5 0.00054 0.00022 -0.00084
In6 -0.00058 0.00012 -0.00041
O1 0.00021 -0.00019 -0.00033
O2 -0.00009 -0.00017 -0.00023
O3 -0.00059 -0.00096 -0.00181
O4 0.00066 -0.00079 0.00148
O5 0.00007 -0.00014 -0.00047
O6 0.00041 -0.00045 -0.00133
O7 -0.00003 0.00029 0.00028
O8 -0.00070 0.00021 0.00146
O9 -0.00045 0.00006 -0.00081
O10 -0.00046 0.00029 -0.00081
O11 0.00015 -0.00088 -0.00110
O12 0.00039 -0.00009 0.00139
Hg1 0.00059 0.00021 -0.00033
Hg2 -0.00064 0.00460 0.00054
Hg3 0.00054 0.00982 0.00009
Hg4 -0.00051 0.00016 -0.00054
Hg5 0.00115 0.01124 0.00087
Hg6 -0.00085 -0.00067 -0.00067

Ag6 moved by -0.01474 0.00281 0.00000; energy -177979.807608
Na1 0.00023 0.00007 0.00067
Na2 -0.00098 -0.00024 -0.00142
Na3 -0.00007 0.00005 0.00078
Na4 0.00049 0.00018 -0.00455
Na5 0.00004 -0.00001 0.00057
Na6 0.00039 -0.00042 0.00021
Ag1 -0.00126 0.00007 0.00035
Ag2 0.00041 0.00002 0.00098
Ag3 -0.00199 0.00203 0.01028
Ag4 -0.00317 0.00010 0.00086
Ag5 -0.00032 -0.00052 0.00129
Ag6 0.05893 -0.00584 0.00635
In1 0.00059 0.00016 0.00021
In2 -0.00040 0.00093 0.00217
In3 -0.00048 0.00029 -0.00043
In4 0.00113 0.00042 0.00198
In5 0.00002 0.00022 -0.00084
In6 -0.00090 0.00012 -0.00025
O1 0.00012 -0.00018 -0.00046
O2 0.00000 -0.00018 -0.00044
O3 -0.00052 -0.00095 -0.00124
O4 0.00040 -0.00047 0.00149
O5 0.00019 -0.00015 -0.00064
O6 0.00019 -0.00045 -0.00140
O7 0.00015 0.00029 0.00021
O8 -0.00007 0.00013 0.00086
O9 -0.00044 0.00005 -0.00081
O10 -0.00034 0.00029 -0.00086
O11 0.00006 -0.00096 -0.00185
O12 0.00047 -0.00013 0.00192
Hg1 0.00050 0.00044 0.00019
Hg2 -0.00673 0.00081 0.01079
Hg3 -0.01367 0.00162 -0.01809
Hg4 -0.00102 0.00003 -0.00033
Hg5 -0.03259 0.00191 -0.00824
Hg6 0.00064 0.00023 -0.00031

Ag6 moved by 0.01474 -0.00281 0.00000; energy -177979.807605
Na1 0.00015 0.00007 0.00047
Na2 0.00067 -0.00025 -0.00101
Na3 -0.00009 0.00005 0.00060
Na4 0.00018 0.00034 0.00025
Na5 0.00014 -0.00001 0.00042
Na6 0.00070 -0.00043 -0.00005
Ag1 0.00163 0.00002 0.00042
Ag2 -0.00026 -0.00002 0.00020
Ag3 0.00146 -0.00081 -0.01109
Ag4 0.00226 -0.00013 -0.00016
Ag5 -0.00040 -0.00035 0.00098
Ag6 -0.05947 0.00591 -0.00589
In1 0.00008 0.00015 0.00002
In2 -0.00132 0.00092 0.00152
In3 -0.00091 0.00029 -0.00096
In4 0.00137 0.00042 0.00191
In5 0.00104 0.00022 -0.00083
In6 -0.00028 0.00011 -0.00060
O1 0.00029 -0.00017 -0.00019
O2 -0.00017 -0.00019 -0.00001
O3 -0.00067 -0.00096 -0.00243
O4 0.00092 -0.00031 0.00152
O5 -0.00004 -0.00015 -0.00032
O6 0.00063 -0.00044 -0.00125
O7 -0.00021 0.00030 0.00040
O8 -0.00133 0.00009 0.00202
O9 -0.00045 0.00004 -0.00080
O10 -0.00058 0.00030 -0.00075
O11 0.00029 -0.00104 -0.00036
O12 0.00033 -0.00014 0.00086
Hg1 0.00085 0.00036 -0.00100
Hg2 0.00586 -0.00133 -0.01017
Hg3 0.01413 -0.00141 0.01754
Hg4 -0.00028 0.00020 -0.00060
Hg5 0.03562 -0.00205 0.01027
Hg6 -0.00213 0.00039 -0.00095

Ag6 moved by -0.00146 0.00117 -0.01488; energy -177979.807722
Na1 0.00020 0.00007 0.00045
Na2 -0.00033 -0.00024 -0.00120
Na3 -0.00010 0.00005 0.00054
Na4 -0.00078 0.00024 -0.00671
Na5 0.00010 -0.00001 0.00035
Na6 0.00067 -0.00042 0.00007
Ag1 0.00186 0.00008 -0.00019
Ag2 -0.00003 -0.00002 0.00073
Ag3 0.01127 0.00180 -0.01661
Ag4 -0.00050 0.00011 -0.00010
Ag5 -0.00062 -0.00052 0.00114
Ag6 0.01257 -0.00269 0.04095
In1 0.00036 0.00016 0.00005
In2 -0.00080 0.00093 0.00172
In3 -0.00099 0.00029 -0.00108
In4 0.00132 0.00042 0.00175
In5 0.00085 0.00022 -0.00101
In6 -0.00074 0.00012 -0.00067
O1 0.00025 -0.00017 -0.00021
O2 -0.00004 -0.00018 -0.00010
O3 -0.00060 -0.00094 -0.00157
O4 0.00123 -0.00044 0.00153
O5 0.00006 -0.00015 -0.00023
O6 0.00039 -0.00045 -0.00117
O7 -0.00006 0.00030 0.00069
O8 -0.00140 0.00012 0.00194
O9 -0.00049 0.00005 -0.00064
O10 -0.00048 0.00029 -0.00060
O11 0.00028 -0.00097 -0.00111
O12 0.00011 -0.00013 0.00153
Hg1 0.00097 0.00042 -0.00059
Hg2 0.00576 -0.00024 -0.00568
Hg3 -0.01951 0.00033 -0.01397
Hg4 -0.00100 0.00005 -0.00206
Hg5 -0.01028 0.00095 0.00239
Hg6 0.00049 0.00057 -0.00033

Ag6 moved by 0.00146 -0.00117 0.01488; energy -177979.807761
Na1 0.00018 0.00007 0.00068
Na2 0.00002 -0.00025 -0.00123
Na3 -0.00007 0.00005 0.00083
Na4 0.00155 0.00029 0.00262
Na5 0.00009 -0.00001 0.00063
Na6 0.00042 -0.00043 0.00009
Ag1 -0.00149 0.00000 0.00099
Ag2 0.00017 0.00002 0.00046
Ag3 -0.01115 -0.00035 0.01522
Ag4 -0.00023 -0.00015 0.00080
Ag5 -0.00010 -0.00035 0.00113
Ag6 -0.01146 0.00253 -0.03944
In1 0.00030 0.00015 0.00017
In2 -0.00093 0.00092 0.00197
In3 -0.00040 0.00029 -0.00031
In4 0.00118 0.00042 0.00213
In5 0.00021 0.00022 -0.00067
In6 -0.00045 0.00011 -0.00019
O1 0.00015 -0.00017 -0.00043
O2 -0.00013 -0.00018 -0.00035
O3 -0.00058 -0.00098 -0.00209
O4 0.00009 -0.00034 0.00149
O5 0.00009 -0.00015 -0.00072
O6 0.00043 -0.00045 -0.00148
O7 0.00000 0.00030 -0.00008
O8 0.00001 0.00010 0.00094
O9 -0.00040 0.00004 -0.00097
O10 -0.00045 0.00030 -0.00101
O11 0.00007 -0.00103 -0.00109
O12 0.00070 -0.00014 0.00126
Hg1 0.00039 0.00038 -0.00022
Hg2 -0.00685 -0.00047 0.00613
Hg3 0.01950 -0.00024 0.01366
Hg4 -0.00030 0.00018 0.00109
Hg5 0.01141 -0.00077 -0.00107
Hg6 -0.00199 0.00006 -0.00095

In1 moved by 0.00000 -0.01500 0.00000; energy -177979.806622
Na1 0.00017 -0.00380 0.00063
Na2 -0.00015 -0.00031 -0.00122
Na3 -0.00008 -0.00002 0.00069
Na4 0.00036 -0.00514 -0.00227
Na5 0.00006 0.00133 0.00045
Na6 0.00054 -0.00042 0.00008
Ag1 0.00019 0.00004 0.00039
Ag2 0.00007 0.00000 0.00059
Ag3 -0.00025 0.00067 -0.00027
Ag4 -0.00038 -0.00007 0.00035
Ag5 -0.00035 -0.00044 0.00113
Ag6 0.00028 -0.00006 0.00027
In1 0.00043 0.19048 0.00050
In2 -0.00086 0.00093 0.00184
In3 -0.00088 -0.01111 -0.00071
In4 0.00125 0.00042 0.00194
In5 0.00080 -0.00951 -0.00085
In6 -0.00059 0.00012 -0.00042
O1 0.00039 -0.00554 -0.00045
O2 -0.00008 -0.00027 -0.00023
O3 -0.00059 -0.00096 -0.00183
O4 -0.00143 -0.08998 -0.00112
O5 0.00005 0.00023 -0.00047
O6 0.00041 -0.00049 -0.00132
O7 -0.00003 0.00030 0.00030
O8 -0.00068 0.00048 0.00145
O9 0.00150 -0.06036 0.00153
O10 -0.00046 0.00028 -0.00081
O11 0.00017 -0.00100 -0.00110
O12 0.00023 -0.00620 0.00152
Hg1 0.00068 0.00040 -0.00039
Hg2 -0.00034 -0.00053 0.00004
Hg3 0.00043 0.00001 0.00011
Hg4 -0.00066 0.00011 -0.00047
Hg5 0.00056 0.00012 0.00072
Hg6 -0.00074 0.00030 -0.00063

In1 moved by 0.00000 0.01500 0.00000; energy -177979.806627
Na1 0.00017 0.00394 0.00064
Na2 -0.00015 -0.00017 -0.00122
Na3 -0.00008 0.00012 0.00069
Na4 0.00035 0.00566 -0.00223
Na5 0.00007 -0.00134 0.00046
Na6 0.00054 -0.00042 0.00008
Ag1 0.00018 0.00005 0.00039
Ag2 0.00007 0.00000 0.00059
Ag3 -0.00025 0.00067 -0.00027
Ag4 -0.00038 0.00003 0.00036
Ag5 -0.00035 -0.00043 0.00113
Ag6 0.00029 -0.00001 0.00027
In1 0.00107 -0.19017 0.00133
In2 -0.00086 0.00093 0.00184
In3 -0.00097 0.01169 -0.00072
In4 0.00125 0.00042 0.00194
In5 0.00071 0.00994 -0.00085
In6 -0.00059 0.00011 -0.00042
O1 0.00045 0.00519 -0.00049
O2 -0.00008 -0.00010 -0.00023
O3 -0.00059 -0.00096 -0.00183
O4 -0.00169 0.08921 -0.00153
O5 0.00004 -0.00053 -0.00047
O6 0.00041 -0.00041 -0.00132
O7 -0.00003 0.00030 0.00030
O8 -0.00069 -0.00026 0.00145
O9 0.00120 0.06044 0.00113
O10 -0.00047 0.00031 -0.00081
O11 0.00018 -0.00100 -0.00110
O12 0.00028 0.00593 0.00149
Hg1 0.00068 0.00039 -0.00039
Hg2 -0.00034 -0.00013 0.00005
Hg3 0.00043 0.00001 0.00011
Hg4 -0.00066 0.00012 -0.00047
Hg5 0.00055 0.00011 0.00071
Hg6 -0.00074 0.00033 -0.00063

In1 moved by -0.01474 0.00281 0.00000; energy -177979.805768
Na1 0.01136 0.00080 0.01082
Na2 -0.00660 -0.00023 0.00184
Na3 -0.00775 0.00007 0.00292
Na4 0.01016 0.00126 0.01020
Na5 -0.00605 -0.00026 -0.01304
Na6 0.00038 -0.00042 -0.00022
Ag1 0.00016 0.00004 0.00015
Ag2 0.00017 -0.00001 0.00051
Ag3 -0.00035 0.00067 -0.00072
Ag4 -0.00089 -0.00002 -0.00036
Ag5 -0.00034 -0.00044 0.00080
Ag6 0.00054 -0.00004 0.00027
In1 0.30356 -0.03601 0.02929
In2 0.00164 0.00093 0.00396
In3 -0.08985 0.00259 -0.01665
In4 -0.00244 0.00042 0.00053
In5 -0.08447 0.00203 -0.01022
In6 0.00051 0.00011 -0.00322
O1 -0.04849 0.00073 0.02776
O2 -0.00462 -0.00016 0.00218
O3 0.00061 -0.00096 -0.00173
O4 -0.05740 0.01735 -0.02842
O5 0.02984 -0.00022 0.00297
O6 0.00207 -0.00044 -0.00601
O7 -0.00017 0.00030 0.00136
O8 0.02675 0.00005 0.00638
O9 -0.05256 0.01085 -0.02831
O10 0.00237 0.00030 0.00334
O11 -0.00080 -0.00100 -0.00064
O12 -0.02598 0.00103 0.01074
Hg1 0.00065 0.00039 -0.00005
Hg2 -0.00151 -0.00029 -0.00550
Hg3 0.00042 -0.00001 0.00061
Hg4 -0.00082 0.00011 -0.00048
Hg5 0.00029 0.00011 -0.00046
Hg6 -0.00038 0.00037 -0.00056

In1 moved by 0.01474 -0.00281 0.00000; energy -177979.805775
Na1 -0.01085 -0.00064 -0.00971
Na2 0.00632 -0.00026 -0.00438
Na3 0.00758 0.00004 -0.00147
Na4 -0.00961 -0.00076 -0.01449
Na5 0.00617 0.00025 0.01415
Na6 0.00071 -0.00042 0.00039
Ag1 0.00021 0.00005 0.00064
Ag2 -0.00002 0.00001 0.00069
Ag3 -0.00015 0.00067 0.00018
Ag4 0.00014 -0.00001 0.00108
Ag5 -0.00037 -0.00043 0.00148
Ag6 0.00003 -0.00004 0.00026
In1 -0.30169 0.03602 -0.02988
In2 -0.00334 0.00093 -0.00024
In3 0.08726 -0.00183 0.01516
In4 0.00494 0.00042 0.00339
In5 0.08659 -0.00175 0.00861
In6 -0.00171 0.00012 0.00238
O1 0.04410 -0.00123 -0.02520
O2 0.00444 -0.00020 -0.00261
O3 -0.00179 -0.00096 -0.00195
O4 0.05846 -0.01648 0.02992
O5 -0.02974 -0.00008 -0.00399
O6 -0.00125 -0.00046 0.00331
O7 0.00011 0.00030 -0.00077
O8 -0.02812 0.00018 -0.00334
O9 0.05215 -0.01207 0.02812
O10 -0.00328 0.00029 -0.00499
O11 0.00115 -0.00100 -0.00158
O12 0.03033 -0.00120 -0.01046
Hg1 0.00071 0.00040 -0.00073
Hg2 0.00087 -0.00038 0.00563
Hg3 0.00045 0.00002 -0.00039
Hg4 -0.00049 0.00013 -0.00046
Hg5 0.00082 0.00011 0.00192
Hg6 -0.00111 0.00026 -0.00069

In1 moved by -0.00146 0.00117 -0.01488; energy -177979.806224
Na1 0.01249 0.00036 -0.02048
Na2 0.00055 -0.00024 -0.00125
Na3 0.00043 0.00006 -0.00186
Na4 0.01190 0.00067 -0.02509
Na5 -0.01266 -0.00011 -0.01543
Na6 0.00032 -0.00042 -0.00298
Ag1 0.00000 0.00004 0.00058
Ag2 -0.00072 0.00001 -0.00320
Ag3 -0.00015 0.00065 -0.00015
Ag4 -0.00088 -0.00004 -0.00031
Ag5 -0.00047 -0.00043 -0.00308
Ag6 0.00041 -0.00004 0.00020
In1 0.06027 -0.01527 0.23916
In2 0.00195 0.00093 -0.00766
In3 -0.02119 0.00120 0.04804
In4 -0.00099 0.00042 -0.00585
In5 -0.01940 0.00098 0.04961
In6 -0.00124 0.00011 -0.01126
O1 0.01061 0.00027 -0.04854
O2 -0.00166 -0.00018 0.01353
O3 0.00109 -0.00097 0.00609
O4 -0.03028 0.00732 -0.08517
O5 0.00605 -0.00019 -0.01159
O6 -0.00104 -0.00044 0.00446
O7 0.00076 0.00030 0.00629
O8 0.00182 0.00008 -0.01049
O9 -0.02169 0.00463 -0.07925
O10 0.00271 0.00030 0.00639
O11 -0.00119 -0.00100 0.00861
O12 0.00373 0.00033 -0.04405
Hg1 0.00093 0.00043 -0.00005
Hg2 -0.00187 -0.00028 -0.00596
Hg3 0.00026 0.00002 0.00070
Hg4 -0.00087 0.00012 -0.00026
Hg5 0.00054 0.00013 0.00130
Hg6 -0.00053 0.00026 -0.00104

In1 moved by 0.00146 -0.00117 0.01488; energy -177979.806218
Na1 -0.01235 -0.00023 0.02185
Na2 -0.00084 -0.00025 -0.00114
Na3 -0.00061 0.00005 0.00317
Na4 -0.01096 -0.00012 0.02045
Na5 0.01311 0.00010 0.01656
Na6 0.00077 -0.00042 0.00315
Ag1 0.00036 0.00005 0.00020
Ag2 0.00086 -0.00001 0.00439
Ag3 -0.00035 0.00068 -0.00040
Ag4 0.00013 0.00001 0.00101
Ag5 -0.00024 -0.00044 0.00536
Ag6 0.00016 -0.00003 0.00034
In1 -0.05958 0.01532 -0.23874
In2 -0.00374 0.00093 0.01136
In3 0.02011 -0.00061 -0.04933
In4 0.00350 0.00042 0.00972
In5 0.02016 -0.00055 -0.05133
In6 0.00010 0.00012 0.01045
O1 -0.01118 -0.00058 0.04827
O2 0.00150 -0.00019 -0.01412
O3 -0.00227 -0.00095 -0.00975
O4 0.02936 -0.00715 0.08651
O5 -0.00588 -0.00012 0.01071
O6 0.00189 -0.00045 -0.00709
O7 -0.00084 0.00030 -0.00570
O8 -0.00324 0.00015 0.01331
O9 0.02281 -0.00525 0.07916
O10 -0.00367 0.00029 -0.00798
O11 0.00156 -0.00100 -0.01085
O12 -0.00204 -0.00062 0.04630
Hg1 0.00042 0.00037 -0.00074
Hg2 0.00121 -0.00038 0.00611
Hg3 0.00061 0.00000 -0.00047
Hg4 -0.00044 0.00011 -0.00067
Hg5 0.00057 0.00010 0.00013
Hg6 -0.00095 0.00037 -0.00022

In2 moved by 0.00000 -0.01500 0.00000; energy -177979.806687
Na1 0.00021 -0.00341 0.00051
Na2 -0.00015 -0.00024 -0.00122
Na3 -0.00006 0.00120 0.00072
Na4 0.00034 0.00026 -0.00216
Na5 0.00009 -0.00009 0.00050
Na6 0.00055 -0.00049 0.00008
Ag1 0.00019 0.00005 0.00040
Ag2 0.00005 0.00145 0.00062
Ag3 -0.00025 0.00067 -0.00027
Ag4 -0.00038 -0.00002 0.00035
Ag5 -0.00035 -0.00044 0.00113
Ag6 0.00029 -0.00004 0.00027
In1 0.00033 0.00015 0.00012
In2 -0.00187 0.18119 0.00083
In3 -0.00070 0.00029 -0.00070
In4 0.00109 -0.00978 0.00194
In5 0.00053 0.00022 -0.00083
In6 -0.00036 -0.01028 -0.00043
O1 0.00020 -0.00023 -0.00033
O2 -0.00028 -0.00629 -0.00008
O3 -0.00044 -0.00515 -0.00191
O4 0.00066 -0.00039 0.00150
O5 0.00008 -0.00017 -0.00047
O6 -0.00113 -0.06121 -0.00326
O7 -0.00003 0.00067 0.00031
O8 -0.00070 0.00011 0.00145
O9 -0.00044 0.00000 -0.00082
O10 -0.00043 0.00071 -0.00081
O11 0.00266 -0.08935 0.00179
O12 0.00040 -0.00014 0.00138
Hg1 0.00068 0.00041 -0.00040
Hg2 -0.00034 -0.00032 0.00005
Hg3 0.00044 0.00001 0.00011
Hg4 -0.00066 0.00018 -0.00047
Hg5 0.00055 0.00011 0.00071
Hg6 -0.00075 0.00033 -0.00063

In2 moved by 0.00000 0.01500 0.00000; energy -177979.806712
Na1 0.00021 0.00356 0.00051
Na2 -0.00015 -0.00024 -0.00122
Na3 -0.00006 -0.00110 0.00073
Na4 0.00034 0.00026 -0.00216
Na5 0.00009 0.00008 0.00050
Na6 0.00055 -0.00036 0.00007
Ag1 0.00018 0.00003 0.00039
Ag2 0.00009 -0.00144 0.00050
Ag3 -0.00024 0.00067 -0.00028
Ag4 -0.00038 -0.00002 0.00035
Ag5 -0.00035 -0.00044 0.00114
Ag6 0.00028 -0.00003 0.00027
In1 0.00034 0.00016 0.00012
In2 -0.00110 -0.17934 0.00210
In3 -0.00070 0.00028 -0.00070
In4 0.00096 0.01061 0.00194
In5 0.00054 0.00022 -0.00083
In6 -0.00043 0.01051 -0.00043
O1 0.00020 -0.00011 -0.00032
O2 -0.00023 0.00593 -0.00011
O3 -0.00031 0.00324 -0.00199
O4 0.00066 -0.00039 0.00150
O5 0.00008 -0.00014 -0.00047
O6 -0.00152 0.06033 -0.00380
O7 -0.00005 -0.00007 0.00031
O8 -0.00070 0.00011 0.00145
O9 -0.00044 0.00009 -0.00081
O10 -0.00044 -0.00012 -0.00081
O11 0.00227 0.08734 0.00127
O12 0.00040 -0.00013 0.00139
Hg1 0.00068 0.00038 -0.00039
Hg2 -0.00034 -0.00034 0.00005
Hg3 0.00043 0.00001 0.00011
Hg4 -0.00065 0.00005 -0.00047
Hg5 0.00056 0.00011 0.00072
Hg6 -0.00074 0.00030 -0.00063

In2 moved by -0.01474 0.00281 0.00000; energy -177979.805798
Na1 0.01073 0.00072 0.01001
Na2 -0.00035 -0.00024 -0.00142
Na3 -0.00547 -0.00017 -0.01154
Na4 0.00053 0.00026 -0.00215
Na5 -0.00690 0.00001 0.00282
Na6 -0.00484 -0.00041 0.00233
Ag1 0.00010 0.00004 0.00005
Ag2 0.00778 -0.00040 0.01695
Ag3 -0.00011 0.00067 -0.00070
Ag4 -0.00057 -0.00001 0.00024
Ag5 -0.00214 -0.00044 -0.01275
Ag6 0.00075 -0.00004 0.00029
In1 0.00281 0.00016 0.00267
In2 0.30181 -0.03304 0.03091
In3 0.00009 0.00029 -0.00279
In4 -0.08381 0.00249 -0.00787
In5 -0.00279 0.00022 -0.00167
In6 -0.08231 0.00204 -0.01144
O1 -0.00383 -0.00016 0.00159
O2 -0.03747 0.00101 0.02134
O3 -0.04693 -0.00023 0.00800
O4 -0.00035 -0.00039 0.00151
O5 0.00261 -0.00015 0.00288
O6 -0.04837 0.01176 -0.02956
O7 0.02593 0.00023 0.00444
O8 -0.00077 0.00011 0.00223
O9 0.00120 0.00006 -0.00553
O10 0.02653 0.00021 0.00164
O11 -0.05545 0.01491 -0.02449
O12 0.00131 -0.00014 0.00109
Hg1 0.00049 0.00042 -0.00133
Hg2 -0.00043 -0.00034 -0.00018
Hg3 0.00057 0.00001 0.00086
Hg4 -0.00088 0.00008 -0.00032
Hg5 0.00038 0.00013 0.00124
Hg6 0.00019 0.00032 0.00063

In2 moved by 0.01474 -0.00281 0.00000; energy -177979.805752
Na1 -0.01047 -0.00058 -0.00886
Na2 0.00006 -0.00024 -0.00104
Na3 0.00537 0.00027 0.01280
Na4 0.00016 0.00026 -0.00219
Na5 0.00710 -0.00003 -0.00191
Na6 0.00592 -0.00044 -0.00207
Ag1 0.00026 0.00005 0.00074
Ag2 -0.00755 0.00040 -0.01573
Ag3 -0.00039 0.00066 0.00015
Ag4 -0.00019 -0.00003 0.00046
Ag5 0.00140 -0.00044 0.01499
Ag6 -0.00017 -0.00003 0.00025
In1 -0.00217 0.00016 -0.00248
In2 -0.30315 0.03535 -0.02729
In3 -0.00149 0.00029 0.00138
In4 0.08525 -0.00149 0.01165
In5 0.00388 0.00022 -0.00005
In6 0.08229 -0.00199 0.01060
O1 0.00425 -0.00018 -0.00224
O2 0.04145 -0.00124 -0.02471
O3 0.04112 -0.00183 -0.00879
O4 0.00169 -0.00039 0.00152
O5 -0.00248 -0.00015 -0.00380
O6 0.04881 -0.01139 0.02556
O7 -0.02604 0.00037 -0.00396
O8 -0.00064 0.00011 0.00070
O9 -0.00207 0.00004 0.00397
O10 -0.02743 0.00038 -0.00318
O11 0.05621 -0.01858 0.02389
O12 -0.00051 -0.00014 0.00171
Hg1 0.00087 0.00037 0.00053
Hg2 -0.00025 -0.00032 0.00026
Hg3 0.00030 0.00001 -0.00064
Hg4 -0.00043 0.00015 -0.00062
Hg5 0.00073 0.00010 0.00020
Hg6 -0.00166 0.00031 -0.00186

In2 moved by -0.00146 0.00117 -0.01488; energy -177979.806319
Na1 0.01186 0.00035 -0.02076
Na2 0.00028 -0.00025 -0.00533
Na3 -0.01230 -0.00004 -0.01534
Na4 -0.00010 0.00026 -0.00631
Na5 0.00085 0.00000 -0.00238
Na6 0.00081 -0.00042 0.00179
Ag1 -0.00005 0.00004 0.00052
Ag2 0.00595 -0.00008 -0.01344
Ag3 -0.00007 0.00064 -0.00029
Ag4 -0.00075 -0.00004 0.00006
Ag5 -0.00271 -0.00040 -0.01204
Ag6 0.00066 -0.00003 0.00011
In1 0.00273 0.00015 -0.00934
In2 0.05842 -0.01374 0.22627
In3 -0.00227 0.00029 -0.01286
In4 -0.02135 0.00123 0.05151
In5 -0.00018 0.00022 -0.00885
In6 -0.01455 0.00094 0.04924
O1 -0.00096 -0.00017 0.01372
O2 0.00686 0.00029 -0.04602
O3 0.01274 -0.00059 -0.04614
O4 0.00026 -0.00038 0.01079
O5 0.00268 -0.00015 0.00717
O6 -0.02079 0.00497 -0.08220
O7 0.00267 0.00026 -0.01397
O8 -0.00086 0.00011 0.00974
O9 -0.00174 0.00005 0.00534
O10 0.00540 0.00027 -0.01158
O11 -0.03483 0.00574 -0.07389
O12 0.00067 -0.00014 0.00824
Hg1 0.00153 0.00045 -0.00139
Hg2 -0.00015 -0.00030 -0.00338
Hg3 0.00061 0.00008 0.00066
Hg4 -0.00101 0.00015 -0.00035
Hg5 0.00049 0.00012 0.00180
Hg6 -0.00080 0.00012 -0.00113

In2 moved by 0.00146 -0.00117 0.01488; energy -177979.806345
Na1 -0.01125 -0.00018 0.02168
Na2 -0.00058 -0.00024 0.00288
Na3 0.01189 0.00014 0.01659
Na4 0.00079 0.00026 0.00198
Na5 -0.00066 -0.00001 0.00344
Na6 0.00028 -0.00043 -0.00171
Ag1 0.00042 0.00005 0.00027
Ag2 -0.00590 0.00009 0.01474
Ag3 -0.00043 0.00070 -0.00025
Ag4 -0.00001 0.00001 0.00065
Ag5 0.00204 -0.00047 0.01433
Ag6 -0.00009 -0.00004 0.00042
In1 -0.00200 0.00016 0.00958
In2 -0.06035 0.01573 -0.22178
In3 0.00082 0.00029 0.01143
In4 0.02416 -0.00039 -0.04752
In5 0.00124 0.00022 0.00721
In6 0.01301 -0.00071 -0.05011
O1 0.00137 -0.00018 -0.01425
O2 -0.00599 -0.00068 0.04504
O3 -0.01487 -0.00129 0.04272
O4 0.00105 -0.00040 -0.00778
O5 -0.00250 -0.00015 -0.00815
O6 0.01956 -0.00513 0.07777
O7 -0.00271 0.00033 0.01466
O8 -0.00052 0.00011 -0.00683
O9 0.00082 0.00004 -0.00700
O10 -0.00634 0.00033 0.00988
O11 0.03746 -0.00863 0.07298
O12 0.00012 -0.00013 -0.00547
Hg1 -0.00018 0.00034 0.00062
Hg2 -0.00053 -0.00036 0.00348
Hg3 0.00025 -0.00007 -0.00044
Hg4 -0.00030 0.00008 -0.00058
Hg5 0.00062 0.00010 -0.00037
Hg6 -0.00068 0.00051 -0.00012

In3 moved by 0.00000 -0.01500 0.00000; energy -177979.806897
Na1 0.00016 0.00129 0.00052
Na2 -0.00010 0.00232 -0.00116
Na3 -0.00010 -0.00333 0.00074
Na4 0.00034 0.00023 -0.00216
Na5 0.00010 -0.00009 0.00049
Na6 0.00055 -0.00042 0.00008
Ag1 0.00018 0.00004 0.00039
Ag2 0.00007 0.00000 0.00059
Ag3 -0.00025 0.00067 -0.00027
Ag4 -0.00038 -0.00003 0.00035
Ag5 -0.00035 -0.00043 0.00113
Ag6 0.00029 -0.00002 0.00027
In1 0.00063 -0.01124 0.00012
In2 -0.00086 0.00093 0.00184
In3 -0.00055 0.15377 -0.00129
In4 0.00125 0.00042 0.00194
In5 0.00038 -0.00895 -0.00082
In6 -0.00059 0.00011 -0.00043
O1 0.00196 -0.05944 0.00207
O2 -0.00009 -0.00020 -0.00023
O3 -0.00059 -0.00096 -0.00183
O4 0.00033 -0.00445 0.00169
O5 0.00019 -0.00656 -0.00057
O6 0.00041 -0.00050 -0.00133
O7 -0.00003 0.00030 0.00030
O8 -0.00255 -0.06384 -0.00052
O9 -0.00046 0.00052 -0.00080
O10 -0.00046 0.00025 -0.00080
O11 0.00017 -0.00100 -0.00110
O12 0.00042 0.00029 0.00138
Hg1 0.00068 0.00040 -0.00039
Hg2 -0.00033 -0.00062 0.00004
Hg3 0.00043 0.00001 0.00011
Hg4 -0.00066 0.00012 -0.00047
Hg5 0.00055 0.00012 0.00072
Hg6 -0.00074 0.00031 -0.00063

In3 moved by 0.00000 0.01500 0.00000; energy -177979.806905
Na1 0.00017 -0.00114 0.00053
Na2 -0.00010 -0.00281 -0.00115
Na3 -0.00010 0.00343 0.00075
Na4 0.00034 0.00030 -0.00216
Na5 0.00010 0.00007 0.00049
Na6 0.00054 -0.00042 0.00008
Ag1 0.00018 0.00005 0.00039
Ag2 0.00007 0.00000 0.00059
Ag3 -0.00025 0.00067 -0.00027
Ag4 -0.00038 -0.00001 0.00036
Ag5 -0.00035 -0.00044 0.00113
Ag6 0.00029 -0.00005 0.00027
In1 0.00053 0.01155 0.00012
In2 -0.00086 0.00092 0.00184
In3 -0.00006 -0.15319 -0.00060
In4 0.00125 0.00042 0.00193
In5 0.00031 0.00938 -0.00082
In6 -0.00059 0.00011 -0.00043
O1 0.00174 0.05909 0.00172
O2 -0.00009 -0.00017 -0.00023
O3 -0.00059 -0.00096 -0.00182
O4 0.00044 0.00367 0.00164
O5 0.00023 0.00626 -0.00060
O6 0.00041 -0.00040 -0.00132
O7 -0.00003 0.00030 0.00031
O8 -0.00280 0.06407 -0.00081
O9 -0.00047 -0.00042 -0.00080
O10 -0.00046 0.00034 -0.00080
O11 0.00017 -0.00100 -0.00110
O12 0.00041 -0.00056 0.00138
Hg1 0.00068 0.00040 -0.00039
Hg2 -0.00034 -0.00004 0.00004
Hg3 0.00043 0.00001 0.00011
Hg4 -0.00066 0.00012 -0.00047
Hg5 0.00055 0.00011 0.00072
Hg6 -0.00074 0.00032 -0.00063

In3 moved by -0.01474 0.00281 0.00000; energy -177979.805671
Na1 -0.00509 -0.00015 -0.01129
Na2 -0.00672 -0.00073 -0.01862
Na3 0.01063 0.00069 0.01103
Na4 -0.00532 0.00027 0.00028
Na5 -0.00718 0.00001 0.00332
Na6 0.00063 -0.00042 0.00039
Ag1 0.00027 0.00004 0.00044
Ag2 0.00009 0.00002 0.00074
Ag3 -0.00014 0.00068 -0.00028
Ag4 -0.00011 -0.00001 0.00179
Ag5 -0.00036 -0.00044 0.00119
Ag6 0.00050 -0.00003 -0.00004
In1 -0.08764 0.00227 -0.01163
In2 -0.00008 0.00093 0.00025
In3 0.31728 -0.02891 0.03481
In4 0.00377 0.00042 0.00535
In5 -0.08497 0.00207 -0.00916
In6 -0.00391 0.00012 -0.00068
O1 -0.04986 0.01042 -0.02618
O2 0.00238 -0.00018 0.00273
O3 -0.00155 -0.00096 -0.00242
O4 -0.05571 0.00042 0.02468
O5 -0.03053 0.00098 0.01530
O6 -0.00364 -0.00044 0.00002
O7 0.00098 0.00030 -0.00067
O8 -0.05668 0.01291 -0.02536
O9 0.02870 -0.00004 0.00282
O10 0.00117 0.00030 -0.00641
O11 0.00008 -0.00100 -0.00068
O12 0.03002 -0.00021 0.00559
Hg1 0.00082 0.00041 -0.00055
Hg2 0.00276 -0.00028 0.00354
Hg3 0.00049 0.00003 -0.00019
Hg4 -0.00066 0.00014 -0.00057
Hg5 0.00065 0.00011 0.00111
Hg6 -0.00106 0.00025 -0.00065

In3 moved by 0.01474 -0.00281 0.00000; energy -177979.805650
Na1 0.00541 0.00031 0.01254
Na2 0.00649 0.00023 0.01597
Na3 -0.01068 -0.00057 -0.00966
Na4 0.00602 0.00025 -0.00472
Na5 0.00736 -0.00002 -0.00225
Na6 0.00047 -0.00042 -0.00022
Ag1 0.00009 0.00004 0.00034
Ag2 0.00006 -0.00001 0.00046
Ag3 -0.00036 0.00066 -0.00026
Ag4 -0.00064 -0.00002 -0.00108
Ag5 -0.00035 -0.00043 0.00109
Ag6 0.00006 -0.00005 0.00058
In1 0.08947 -0.00214 0.01193
In2 -0.00166 0.00093 0.00346
In3 -0.32066 0.02920 -0.03475
In4 -0.00125 0.00042 -0.00142
In5 0.08496 -0.00148 0.00748
In6 0.00272 0.00011 -0.00013
O1 0.05058 -0.01199 0.02677
O2 -0.00253 -0.00018 -0.00322
O3 0.00035 -0.00096 -0.00126
O4 0.06281 -0.00099 -0.02531
O5 0.02704 -0.00139 -0.01376
O6 0.00445 -0.00046 -0.00267
O7 -0.00105 0.00030 0.00125
O8 0.05463 -0.01125 0.02667
O9 -0.02963 0.00013 -0.00451
O10 -0.00210 0.00029 0.00474
O11 0.00028 -0.00100 -0.00155
O12 -0.02917 -0.00006 -0.00268
Hg1 0.00054 0.00038 -0.00024
Hg2 -0.00346 -0.00038 -0.00338
Hg3 0.00037 -0.00002 0.00041
Hg4 -0.00064 0.00009 -0.00036
Hg5 0.00046 0.00011 0.00034
Hg6 -0.00042 0.00038 -0.00061

In3 moved by -0.00146 0.00117 -0.01488; energy -177979.806361
Na1 -0.01201 -0.00002 -0.01561
Na2 -0.01559 -0.00045 -0.01855
Na3 0.01166 0.00030 -0.01980
Na4 0.00046 0.00026 -0.00192
Na5 0.00061 0.00000 -0.00218
Na6 0.00050 -0.00042 -0.00292
Ag1 0.00009 0.00003 0.00054
Ag2 -0.00089 0.00003 -0.00351
Ag3 -0.00004 0.00066 -0.00029
Ag4 -0.00080 -0.00005 0.00055
Ag5 -0.00044 -0.00044 -0.00298
Ag6 0.00057 -0.00003 -0.00017
In1 -0.02465 0.00106 0.04915
In2 -0.00287 0.00093 -0.01024
In3 0.06624 -0.01203 0.22051
In4 0.00304 0.00042 -0.00671
In5 -0.01328 0.00094 0.04832
In6 -0.00026 0.00011 -0.00799
O1 -0.01830 0.00428 -0.08026
O2 0.00199 -0.00018 0.00755
O3 0.00001 -0.00097 0.00735
O4 0.02178 -0.00009 -0.04535
O5 0.00106 0.00036 -0.04395
O6 -0.00046 -0.00045 0.01219
O7 0.00009 0.00030 0.00565
O8 -0.03032 0.00563 -0.07238
O9 0.00474 0.00000 -0.01214
O10 -0.00168 0.00030 0.00475
O11 0.00050 -0.00100 0.00815
O12 0.00622 -0.00018 -0.01145
Hg1 0.00108 0.00045 -0.00007
Hg2 0.00172 -0.00028 -0.00662
Hg3 0.00038 0.00004 0.00053
Hg4 -0.00094 0.00014 -0.00028
Hg5 0.00053 0.00013 0.00117
Hg6 -0.00073 0.00021 -0.00104

In3 moved by 0.00146 -0.00117 0.01488; energy -177979.806330
Na1 0.01265 0.00017 0.01688
Na2 0.01494 -0.00005 0.01589
Na3 -0.01205 -0.00021 0.02139
Na4 0.00025 0.00026 -0.00234
Na5 -0.00044 -0.00001 0.00311
Na6 0.00059 -0.00042 0.00308
Ag1 0.00028 0.00006 0.00024
Ag2 0.00104 -0.00002 0.00470
Ag3 -0.00046 0.00068 -0.00027
Ag4 0.00004 0.00001 0.00015
Ag5 -0.00027 -0.00043 0.00525
Ag6 -0.00001 -0.00004 0.00071
In1 0.02498 -0.00076 -0.04903
In2 0.00119 0.00093 0.01395
In3 -0.06737 0.01267 -0.22292
In4 -0.00060 0.00042 0.01059
In5 0.01467 -0.00050 -0.05000
In6 -0.00091 0.00011 0.00711
O1 0.02077 -0.00537 0.08155
O2 -0.00219 -0.00018 -0.00797
O3 -0.00118 -0.00095 -0.01102
O4 -0.01953 -0.00073 0.04819
O5 -0.00179 -0.00064 0.04352
O6 0.00129 -0.00045 -0.01495
O7 -0.00015 0.00030 -0.00503
O8 0.02688 -0.00469 0.07404
O9 -0.00561 0.00009 0.01061
O10 0.00079 0.00029 -0.00632
O11 -0.00017 -0.00100 -0.01035
O12 -0.00544 -0.00010 0.01413
Hg1 0.00028 0.00034 -0.00072
Hg2 -0.00241 -0.00038 0.00674
Hg3 0.00049 -0.00002 -0.00030
Hg4 -0.00037 0.00010 -0.00066
Hg5 0.00058 0.00010 0.00026
Hg6 -0.00075 0.00042 -0.00021

In4 moved by 0.00000 -0.01500 0.00000; energy -177979.806696
Na1 0.00019 -0.00001 0.00057
Na2 -0.00015 -0.00024 -0.00122
Na3 -0.00006 -0.00386 0.00062
Na4 0.00034 0.00026 -0.00216
Na5 0.00012 0.00147 0.00054
Na6 0.00052 -0.00449 0.00014
Ag1 0.00018 0.00003 0.00039
Ag2 0.00007 0.00041 0.00059
Ag3 -0.00025 0.00067 -0.00027
Ag4 -0.00038 -0.00002 0.00036
Ag5 -0.00036 -0.00040 0.00113
Ag6 0.00029 -0.00004 0.00027
In1 0.00033 0.00016 0.00012
In2 -0.00059 -0.00926 0.00183
In3 -0.00070 0.00029 -0.00069
In4 0.00125 0.18023 0.00165
In5 0.00054 0.00022 -0.00083
In6 -0.00078 -0.00966 -0.00042
O1 0.00021 -0.00021 -0.00033
O2 -0.00006 0.00024 -0.00023
O3 0.00125 -0.07630 0.00062
O4 0.00066 -0.00039 0.00150
O5 0.00007 -0.00024 -0.00048
O6 0.00012 -0.00551 -0.00114
O7 0.00018 -0.00501 0.00015
O8 -0.00070 0.00011 0.00145
O9 -0.00044 0.00003 -0.00081
O10 -0.00233 -0.06835 -0.00305
O11 0.00016 -0.00062 -0.00108
O12 0.00040 -0.00013 0.00138
Hg1 0.00068 0.00043 -0.00039
Hg2 -0.00034 -0.00033 0.00005
Hg3 0.00043 0.00001 0.00011
Hg4 -0.00066 0.00012 -0.00047
Hg5 0.00055 0.00011 0.00071
Hg6 -0.00074 0.00028 -0.00063

In4 moved by 0.00000 0.01500 0.00000; energy -177979.806710
Na1 0.00019 0.00015 0.00057
Na2 -0.00015 -0.00024 -0.00122
Na3 -0.00007 0.00396 0.00063
Na4 0.00034 0.00026 -0.00216
Na5 0.00013 -0.00148 0.00055
Na6 0.00052 0.00365 0.00015
Ag1 0.00018 0.00006 0.00039
Ag2 0.00008 -0.00041 0.00060
Ag3 -0.00025 0.00066 -0.00027
Ag4 -0.00038 -0.00001 0.00035
Ag5 -0.00035 -0.00047 0.00112
Ag6 0.00029 -0.00003 0.00027
In1 0.00033 0.00016 0.00012
In2 -0.00071 0.01112 0.00183
In3 -0.00070 0.00029 -0.00070
In4 0.00133 -0.17940 0.00190
In5 0.00054 0.00021 -0.00084
In6 -0.00083 0.00989 -0.00042
O1 0.00020 -0.00013 -0.00033
O2 -0.00007 -0.00060 -0.00023
O3 0.00131 0.07439 0.00067
O4 0.00066 -0.00039 0.00150
O5 0.00007 -0.00006 -0.00048
O6 0.00024 0.00462 -0.00120
O7 0.00023 0.00561 0.00012
O8 -0.00070 0.00011 0.00145
O9 -0.00044 0.00006 -0.00081
O10 -0.00247 0.06894 -0.00327
O11 0.00015 -0.00138 -0.00109
O12 0.00040 -0.00014 0.00139
Hg1 0.00068 0.00036 -0.00040
Hg2 -0.00034 -0.00033 0.00005
Hg3 0.00043 0.00001 0.00011
Hg4 -0.00066 0.00011 -0.00047
Hg5 0.00055 0.00011 0.00072
Hg6 -0.00074 0.00035 -0.00063

In4 moved by -0.01474 0.00281 0.00000; energy -177979.805579
Na1 -0.00734 0.00009 0.00253
Na2 0.00003 -0.00024 -0.00176
Na3 0.01074 0.00077 0.01087
Na4 0.00011 0.00026 -0.00273
Na5 -0.00645 -0.00029 -0.01396
Na6 0.00686 0.00035 0.01391
Ag1 0.00008 0.00004 0.00081
Ag2 -0.00473 -0.00003 -0.01008
Ag3 -0.00045 0.00066 -0.00005
Ag4 -0.00028 -0.00004 0.00022
Ag5 -0.00138 -0.00042 0.00204
Ag6 0.00017 -0.00002 0.00035
In1 -0.00336 0.00016 -0.00176
In2 -0.08482 0.00284 -0.01234
In3 0.00180 0.00029 0.00085
In4 0.32845 -0.03338 0.01180
In5 0.00161 0.00022 -0.00433
In6 -0.08881 0.00208 -0.00770
O1 0.00175 -0.00016 -0.00461
O2 0.03007 -0.00026 0.00339
O3 -0.04932 0.01241 -0.02381
O4 0.00201 -0.00039 0.00194
O5 -0.00447 -0.00013 0.00258
O6 -0.05059 0.00054 0.02679
O7 -0.05296 0.00118 0.02701
O8 -0.00181 0.00011 0.00250
O9 0.00229 0.00005 0.00371
O10 -0.05503 0.01393 -0.03091
O11 0.02562 -0.00108 0.00211
O12 0.00033 -0.00014 0.00288
Hg1 0.00084 0.00039 -0.00009
Hg2 -0.00025 -0.00031 -0.00015
Hg3 0.00062 0.00005 -0.00063
Hg4 -0.00063 0.00016 -0.00085
Hg5 0.00057 0.00010 0.00066
Hg6 -0.00128 0.00021 -0.00120

In4 moved by 0.01474 -0.00281 0.00000; energy -177979.805607
Na1 0.00773 0.00006 -0.00146
Na2 -0.00032 -0.00024 -0.00069
Na3 -0.01103 -0.00069 -0.00948
Na4 0.00058 0.00026 -0.00160
Na5 0.00669 0.00026 0.01481
Na6 -0.00567 -0.00118 -0.01372
Ag1 0.00029 0.00005 -0.00002
Ag2 0.00482 0.00003 0.01126
Ag3 -0.00005 0.00068 -0.00049
Ag4 -0.00048 0.00001 0.00049
Ag5 0.00070 -0.00045 0.00031
Ag6 0.00040 -0.00005 0.00019
In1 0.00403 0.00016 0.00196
In2 0.08424 -0.00115 0.01617
In3 -0.00322 0.00029 -0.00227
In4 -0.32611 0.03418 -0.00789
In5 -0.00052 0.00022 0.00266
In6 0.08647 -0.00169 0.00688
O1 -0.00133 -0.00018 0.00401
O2 -0.03016 -0.00010 -0.00380
O3 0.04838 -0.01570 0.02149
O4 -0.00068 -0.00039 0.00108
O5 0.00463 -0.00017 -0.00355
O6 0.05663 -0.00126 -0.03287
O7 0.04797 -0.00076 -0.02286
O8 0.00041 0.00011 0.00041
O9 -0.00319 0.00004 -0.00530
O10 0.05368 -0.01192 0.02787
O11 -0.02532 -0.00092 -0.00451
O12 0.00046 -0.00013 -0.00009
Hg1 0.00052 0.00041 -0.00070
Hg2 -0.00043 -0.00035 0.00024
Hg3 0.00024 -0.00003 0.00085
Hg4 -0.00068 0.00007 -0.00009
Hg5 0.00054 0.00013 0.00077
Hg6 -0.00020 0.00042 -0.00006

In4 moved by -0.00146 0.00117 -0.01488; energy -177979.806180
Na1 0.00084 0.00008 -0.00129
Na2 0.00036 -0.00025 -0.00522
Na3 0.01289 0.00036 -0.02038
Na4 -0.00032 0.00026 -0.00604
Na5 -0.01397 -0.00013 -0.01564
Na6 0.01278 -0.00012 -0.01688
Ag1 0.00008 0.00004 0.00091
Ag2 -0.00610 0.00000 -0.01286
Ag3 -0.00022 0.00064 0.00014
Ag4 -0.00061 -0.00005 0.00025
Ag5 -0.00004 -0.00041 0.00241
Ag6 0.00031 -0.00003 0.00008
In1 -0.00149 0.00016 -0.00771
In2 -0.01923 0.00173 0.05086
In3 0.00299 0.00029 -0.00954
In4 0.04396 -0.01372 0.24474
In5 -0.00151 0.00022 -0.01190
In6 -0.01997 0.00089 0.05006
O1 -0.00199 -0.00017 0.00490
O2 0.00552 -0.00022 -0.01276
O3 -0.02339 0.00451 -0.07545
O4 0.00154 -0.00038 0.00906
O5 -0.00094 -0.00015 0.01329
O6 0.01228 -0.00006 -0.04972
O7 0.01609 0.00074 -0.05352
O8 -0.00275 0.00011 0.00979
O9 0.00290 0.00005 0.00622
O10 -0.02519 0.00618 -0.08429
O11 0.00339 -0.00105 -0.01463
O12 0.00149 -0.00014 0.00838
Hg1 0.00133 0.00043 0.00015
Hg2 -0.00002 -0.00029 -0.00298
Hg3 0.00040 0.00006 0.00012
Hg4 -0.00072 0.00017 -0.00042
Hg5 0.00068 0.00011 0.00135
Hg6 -0.00138 0.00015 -0.00148

In4 moved by 0.00146 -0.00117 0.01488; energy -177979.806229
Na1 -0.00044 0.00007 0.00248
Na2 -0.00065 -0.00024 0.00276
Na3 -0.01281 -0.00023 0.02152
Na4 0.00101 0.00026 0.00170
Na5 0.01387 0.00010 0.01648
Na6 -0.01194 -0.00075 0.01727
Ag1 0.00029 0.00005 -0.00013
Ag2 0.00629 0.00000 0.01408
Ag3 -0.00028 0.00070 -0.00069
Ag4 -0.00016 0.00001 0.00046
Ag5 -0.00067 -0.00046 -0.00020
Ag6 0.00026 -0.00005 0.00045
In1 0.00214 0.00016 0.00794
In2 0.01721 0.00012 -0.04728
In3 -0.00434 0.00029 0.00812
In4 -0.04103 0.01460 -0.24108
In5 0.00252 0.00022 0.01017
In6 0.01911 -0.00065 -0.05089
O1 0.00236 -0.00018 -0.00557
O2 -0.00571 -0.00014 0.01223
O3 0.02434 -0.00724 0.07358
O4 -0.00021 -0.00040 -0.00604
O5 0.00109 -0.00016 -0.01409
O6 -0.01050 -0.00087 0.04677
O7 -0.01737 -0.00010 0.05458
O8 0.00133 0.00012 -0.00685
O9 -0.00375 0.00005 -0.00785
O10 0.02216 -0.00481 0.08110
O11 -0.00302 -0.00095 0.01253
O12 -0.00067 -0.00014 -0.00558
Hg1 0.00003 0.00036 -0.00095
Hg2 -0.00066 -0.00037 0.00307
Hg3 0.00047 -0.00004 0.00011
Hg4 -0.00059 0.00007 -0.00052
Hg5 0.00043 0.00011 0.00009
Hg6 -0.00010 0.00048 0.00023

In5 moved by 0.00000 -0.01500 0.00000; energy -177979.806873
Na1 0.00020 -0.00001 0.00057
Na2 -0.00012 -0.00472 -0.00131
Na3 -0.00012 0.00147 0.00064
Na4 0.00037 0.00178 -0.00213
Na5 0.00008 -0.00400 0.00056
Na6 0.00054 -0.00042 0.00008
Ag1 0.00018 0.00004 0.00039
Ag2 0.00007 0.00000 0.00059
Ag3 -0.00025 0.00067 -0.00027
Ag4 -0.00038 -0.00003 0.00036
Ag5 -0.00035 -0.00043 0.00113
Ag6 0.00029 -0.00004 0.00027
In1 0.00017 -0.00957 0.00014
In2 -0.00086 0.00093 0.00184
In3 -0.00046 -0.00887 -0.00071
In4 0.00125 0.00042 0.00194
In5 -0.00033 0.15693 -0.00169
In6 -0.00059 0.00011 -0.00043
O1 0.00019 0.00024 -0.00032
O2 -0.00008 -0.00023 -0.00022
O3 -0.00059 -0.00095 -0.00183
O4 0.00069 0.00006 0.00149
O5 0.00226 -0.07380 0.00212
O6 0.00041 -0.00046 -0.00133
O7 -0.00003 0.00030 0.00030
O8 -0.00095 -0.00538 0.00164
O9 -0.00026 -0.00510 -0.00094
O10 -0.00046 0.00020 -0.00081
O11 0.00017 -0.00100 -0.00110
O12 -0.00095 -0.04875 -0.00037
Hg1 0.00068 0.00040 -0.00039
Hg2 -0.00035 -0.00034 0.00005
Hg3 0.00043 0.00001 0.00011
Hg4 -0.00066 0.00012 -0.00047
Hg5 0.00056 0.00013 0.00072
Hg6 -0.00074 0.00031 -0.00063

In5 moved by 0.00000 0.01500 0.00000; energy -177979.806880
Na1 0.00020 0.00016 0.00056
Na2 -0.00013 0.00423 -0.00129
Na3 -0.00011 -0.00137 0.00065
Na4 0.00038 -0.00126 -0.00212
Na5 0.00007 0.00398 0.00057
Na6 0.00055 -0.00042 0.00008
Ag1 0.00018 0.00005 0.00039
Ag2 0.00007 0.00000 0.00059
Ag3 -0.00025 0.00067 -0.00027
Ag4 -0.00038 0.00000 0.00035
Ag5 -0.00036 -0.00044 0.00113
Ag6 0.00028 -0.00003 0.00027
In1 0.00008 0.00988 0.00014
In2 -0.00086 0.00093 0.00184
In3 -0.00053 0.00945 -0.00070
In4 0.00125 0.00041 0.00194
In5 0.00015 -0.15649 -0.00098
In6 -0.00059 0.00012 -0.00043
O1 0.00018 -0.00058 -0.00033
O2 -0.00008 -0.00014 -0.00022
O3 -0.00059 -0.00096 -0.00183
O4 0.00068 -0.00083 0.00149
O5 0.00202 0.07349 0.00178
O6 0.00041 -0.00043 -0.00133
O7 -0.00003 0.00030 0.00031
O8 -0.00088 0.00560 0.00159
O9 -0.00017 0.00519 -0.00099
O10 -0.00046 0.00039 -0.00080
O11 0.00017 -0.00100 -0.00110
O12 -0.00116 0.04848 -0.00070
Hg1 0.00068 0.00040 -0.00039
Hg2 -0.00034 -0.00032 0.00005
Hg3 0.00043 0.00001 0.00011
Hg4 -0.00066 0.00012 -0.00046
Hg5 0.00055 0.00010 0.00071
Hg6 -0.00074 0.00032 -0.00063

In5 moved by -0.01474 0.00281 0.00000; energy -177979.805655
Na1 -0.00744 0.00009 0.00337
Na2 0.00792 0.00058 0.01040
Na3 -0.00655 -0.00021 -0.01259
Na4 -0.00631 -0.00003 -0.01577
Na5 0.01115 0.00075 0.01150
Na6 0.00063 -0.00042 0.00007
Ag1 0.00013 0.00005 0.00057
Ag2 -0.00005 0.00000 0.00056
Ag3 -0.00026 0.00066 0.00020
Ag4 -0.00013 0.00000 -0.00031
Ag5 -0.00036 -0.00042 0.00143
Ag6 -0.00023 -0.00004 0.00064
In1 -0.08572 0.00213 -0.01112
In2 -0.00420 0.00093 0.00149
In3 -0.08514 0.00199 -0.00624
In4 0.00231 0.00042 -0.00015
In5 0.31940 -0.02921 0.00940
In6 0.00181 0.00011 0.00269
O1 0.02953 -0.00025 0.00278
O2 0.00168 -0.00017 -0.00581
O3 -0.00080 -0.00096 -0.00139
O4 0.02893 -0.00046 0.00588
O5 -0.05714 0.01299 -0.03287
O6 0.00293 -0.00045 0.00186
O7 -0.00097 0.00030 0.00022
O8 -0.04363 0.00120 0.02072
O9 -0.05329 0.00089 0.02974
O10 -0.00517 0.00031 0.00089
O11 0.00126 -0.00100 -0.00206
O12 -0.04821 0.00962 -0.01851
Hg1 0.00057 0.00039 -0.00058
Hg2 -0.00254 -0.00033 0.00253
Hg3 0.00036 0.00000 -0.00009
Hg4 -0.00048 0.00010 -0.00036
Hg5 0.00078 0.00011 0.00157
Hg6 -0.00079 0.00033 -0.00068

In5 moved by 0.01474 -0.00281 0.00000; energy -177979.805669
Na1 0.00783 0.00006 -0.00216
Na2 -0.00833 -0.00109 -0.01285
Na3 0.00632 0.00032 0.01410
Na4 0.00703 0.00054 0.01129
Na5 -0.01084 -0.00074 -0.01053
Na6 0.00046 -0.00042 0.00009
Ag1 0.00023 0.00003 0.00021
Ag2 0.00020 0.00001 0.00064
Ag3 -0.00024 0.00068 -0.00075
Ag4 -0.00063 -0.00003 0.00100
Ag5 -0.00035 -0.00045 0.00084
Ag6 0.00080 -0.00003 -0.00009
In1 0.08534 -0.00166 0.01131
In2 0.00247 0.00093 0.00224
In3 0.08480 -0.00156 0.00479
In4 0.00017 0.00042 0.00404
In5 -0.31803 0.03010 -0.01142
In6 -0.00297 0.00011 -0.00352
O1 -0.02920 -0.00010 -0.00350
O2 -0.00186 -0.00019 0.00531
O3 -0.00038 -0.00096 -0.00229
O4 -0.02754 -0.00032 -0.00275
O5 0.05777 -0.01482 0.03344
O6 -0.00210 -0.00045 -0.00456
O7 0.00090 0.00030 0.00038
O8 0.04680 -0.00082 -0.02114
O9 0.04748 -0.00097 -0.02791
O10 0.00423 0.00028 -0.00249
O11 -0.00091 -0.00100 -0.00017
O12 0.04863 -0.00880 0.02004
Hg1 0.00078 0.00041 -0.00020
Hg2 0.00183 -0.00033 -0.00245
Hg3 0.00050 0.00002 0.00031
Hg4 -0.00083 0.00013 -0.00057
Hg5 0.00033 0.00012 -0.00012
Hg6 -0.00069 0.00030 -0.00057

In5 moved by -0.00146 0.00117 -0.01488; energy -177979.806199
Na1 0.00079 0.00008 -0.00137
Na2 0.01362 0.00010 -0.02135
Na3 -0.01359 -0.00006 -0.01490
Na4 -0.01265 0.00014 -0.01599
Na5 0.01252 0.00028 -0.02035
Na6 0.00043 -0.00042 -0.00300
Ag1 0.00007 0.00005 0.00071
Ag2 -0.00087 0.00002 -0.00316
Ag3 -0.00003 0.00066 0.00034
Ag4 -0.00044 -0.00003 0.00058
Ag5 -0.00041 -0.00042 -0.00249
Ag6 0.00023 -0.00004 0.00014
In1 -0.01747 0.00093 0.05045
In2 -0.00201 0.00093 -0.00614
In3 -0.01766 0.00101 0.04874
In4 -0.00215 0.00042 -0.00893
In5 0.04253 -0.01230 0.24475
In6 0.00394 0.00011 -0.00808
O1 0.00623 -0.00021 -0.01237
O2 -0.00241 -0.00018 0.00489
O3 0.00168 -0.00097 0.00628
O4 0.00671 -0.00044 -0.01148
O5 -0.02635 0.00538 -0.08457
O6 0.00328 -0.00045 0.00550
O7 -0.00113 0.00030 0.00652
O8 0.01228 0.00053 -0.05039
O9 0.01150 0.00047 -0.04974
O10 -0.00099 0.00030 0.01240
O11 -0.00006 -0.00100 0.00680
O12 -0.01829 0.00416 -0.07399
Hg1 0.00095 0.00044 -0.00037
Hg2 0.00017 -0.00031 -0.00086
Hg3 0.00028 0.00004 0.00017
Hg4 -0.00070 0.00013 -0.00023
Hg5 0.00092 0.00013 0.00260
Hg6 -0.00089 0.00020 -0.00113

In5 moved by 0.00146 -0.00117 0.01488; energy -177979.806176
Na1 -0.00042 0.00007 0.00244
Na2 -0.01366 -0.00057 0.01866
Na3 0.01371 0.00017 0.01641
Na4 0.01310 0.00038 0.01153
Na5 -0.01259 -0.00032 0.02158
Na6 0.00067 -0.00042 0.00317
Ag1 0.00030 0.00004 0.00008
Ag2 0.00102 -0.00002 0.00436
Ag3 -0.00046 0.00068 -0.00088
Ag4 -0.00032 0.00000 0.00013
Ag5 -0.00030 -0.00045 0.00476
Ag6 0.00034 -0.00004 0.00040
In1 0.01845 -0.00061 -0.05014
In2 0.00029 0.00093 0.00983
In3 0.01594 -0.00044 -0.05013
In4 0.00471 0.00042 0.01287
In5 -0.04182 0.01291 -0.24594
In6 -0.00520 0.00011 0.00725
O1 -0.00580 -0.00013 0.01179
O2 0.00228 -0.00019 -0.00531
O3 -0.00289 -0.00094 -0.00997
O4 -0.00540 -0.00034 0.01438
O5 0.02865 -0.00650 0.08508
O6 -0.00249 -0.00045 -0.00814
O7 0.00108 0.00030 -0.00595
O8 -0.01244 -0.00034 0.05273
O9 -0.01350 -0.00035 0.04853
O10 0.00007 0.00029 -0.01416
O11 0.00042 -0.00100 -0.00902
O12 0.01714 -0.00379 0.07496
Hg1 0.00041 0.00035 -0.00042
Hg2 -0.00086 -0.00035 0.00100
Hg3 0.00059 -0.00002 0.00004
Hg4 -0.00060 0.00010 -0.00070
Hg5 0.00019 0.00009 -0.00113
Hg6 -0.00060 0.00042 -0.00013

In6 moved by 0.00000 -0.01500 0.00000; energy -177979.806835
Na1 0.00022 0.00138 0.00060
Na2 -0.00015 -0.00024 -0.00122
Na3 -0.00009 -0.00003 0.00069
Na4 0.00034 0.00026 -0.00216
Na5 0.00011 -0.00379 0.00042
Na6 0.00050 0.00227 0.00001
Ag1 0.00018 0.00004 0.00040
Ag2 0.00007 0.00011 0.00059
Ag3 -0.00025 0.00067 -0.00027
Ag4 -0.00038 -0.00002 0.00035
Ag5 -0.00036 -0.00012 0.00113
Ag6 0.00029 -0.00004 0.00027
In1 0.00033 0.00016 0.00011
In2 -0.00105 -0.00947 0.00185
In3 -0.00070 0.00029 -0.00070
In4 0.00148 -0.00936 0.00193
In5 0.00054 0.00022 -0.00083
In6 -0.00102 0.16222 -0.00053
O1 0.00021 -0.00019 -0.00032
O2 -0.00186 -0.06544 -0.00236
O3 -0.00061 -0.00050 -0.00182
O4 0.00067 -0.00038 0.00151
O5 0.00007 -0.00020 -0.00048
O6 0.00044 -0.00001 -0.00133
O7 0.00209 -0.06799 0.00268
O8 -0.00070 0.00011 0.00145
O9 -0.00044 -0.00003 -0.00081
O10 -0.00064 -0.00584 -0.00067
O11 0.00039 -0.00461 -0.00125
O12 0.00040 -0.00014 0.00139
Hg1 0.00068 0.00041 -0.00039
Hg2 -0.00034 -0.00032 0.00004
Hg3 0.00043 0.00001 0.00011
Hg4 -0.00066 0.00014 -0.00047
Hg5 0.00055 0.00011 0.00071
Hg6 -0.00075 0.00031 -0.00063

In6 moved by 0.00000 0.01500 0.00000; energy -177979.806837
Na1 0.00022 -0.00123 0.00061
Na2 -0.00015 -0.00024 -0.00122
Na3 -0.00009 0.00013 0.00069
Na4 0.00035 0.00026 -0.00216
Na5 0.00011 0.00378 0.00043
Na6 0.00050 -0.00312 0.00002
Ag1 0.00019 0.00004 0.00039
Ag2 0.00008 -0.00011 0.00059
Ag3 -0.00025 0.00066 -0.00027
Ag4 -0.00038 -0.00001 0.00036
Ag5 -0.00036 -0.00075 0.00111
Ag6 0.00029 -0.00003 0.00027
In1 0.00034 0.00015 0.00011
In2 -0.00114 0.01132 0.00184
In3 -0.00071 0.00029 -0.00070
In4 0.00143 0.01020 0.00193
In5 0.00054 0.00022 -0.00084
In6 -0.00061 -0.16199 0.00002
O1 0.00021 -0.00016 -0.00032
O2 -0.00205 0.06508 -0.00263
O3 -0.00061 -0.00141 -0.00183
O4 0.00066 -0.00039 0.00150
O5 0.00007 -0.00011 -0.00048
O6 0.00043 -0.00089 -0.00133
O7 0.00190 0.06858 0.00244
O8 -0.00070 0.00011 0.00146
O9 -0.00045 0.00013 -0.00081
O10 -0.00060 0.00643 -0.00070
O11 0.00045 0.00262 -0.00126
O12 0.00040 -0.00014 0.00139
Hg1 0.00067 0.00038 -0.00040
Hg2 -0.00035 -0.00034 0.00005
Hg3 0.00043 0.00001 0.00011
Hg4 -0.00065 0.00009 -0.00047
Hg5 0.00056 0.00011 0.00073
Hg6 -0.00074 0.00032 -0.00063

In6 moved by -0.01474 0.00281 0.00000; energy -177979.805685
Na1 -0.00561 -0.00018 -0.01119
Na2 -0.00013 -0.00024 -0.00050
Na3 -0.00751 0.00007 0.00402
Na4 0.00041 0.00026 -0.00163
Na5 0.01076 0.00069 0.01199
Na6 -0.00550 -0.00092 -0.01862
Ag1 0.00036 0.00005 0.00034
Ag2 -0.00336 0.00003 -0.00065
Ag3 -0.00018 0.00067 -0.00002
Ag4 -0.00030 0.00000 0.00058
Ag5 0.00165 -0.00051 0.01442
Ag6 -0.00002 -0.00004 0.00015
In1 0.00145 0.00015 -0.00066
In2 -0.08373 0.00302 -0.00374
In3 -0.00402 0.00029 -0.00007
In4 -0.08583 0.00222 -0.00881
In5 0.00292 0.00022 0.00344
In6 0.31500 -0.03043 0.03467
O1 0.00272 -0.00017 0.00194
O2 -0.05326 0.01282 -0.03294
O3 0.02677 -0.00107 0.00692
O4 0.00038 -0.00039 0.00104
O5 0.00175 -0.00014 -0.00696
O6 0.02816 -0.00053 0.00169
O7 -0.05384 0.01244 -0.02660
O8 0.00048 0.00011 -0.00038
O9 -0.00493 0.00006 -0.00039
O10 -0.03067 0.00149 0.01520
O11 -0.05297 -0.00044 0.01678
O12 -0.00049 -0.00013 0.00025
Hg1 0.00064 0.00037 0.00031
Hg2 -0.00036 -0.00034 0.00045
Hg3 0.00012 -0.00004 0.00015
Hg4 -0.00050 0.00010 -0.00024
Hg5 0.00072 0.00012 0.00030
Hg6 -0.00106 0.00041 -0.00123

In6 moved by 0.01474 -0.00281 0.00000; energy -177979.805689
Na1 0.00605 0.00032 0.01221
Na2 -0.00017 -0.00024 -0.00195
Na3 0.00735 0.00004 -0.00271
Na4 0.00028 0.00026 -0.00270
Na5 -0.01070 -0.00072 -0.01097
Na6 0.00653 0.00009 0.01895
Ag1 0.00001 0.00004 0.00044
Ag2 0.00356 -0.00002 0.00191
Ag3 -0.00032 0.00067 -0.00052
Ag4 -0.00047 -0.00004 0.00012
Ag5 -0.00234 -0.00036 -0.01210
Ag6 0.00060 -0.00003 0.00038
In1 -0.00077 0.00016 0.00088
In2 0.08087 -0.00099 0.00745
In3 0.00262 0.00029 -0.00136
In4 0.08945 -0.00155 0.01274
In5 -0.00186 0.00022 -0.00514
In6 -0.31527 0.03082 -0.03639
O1 -0.00233 -0.00017 -0.00256
O2 0.05266 -0.01181 0.03107
O3 -0.02805 -0.00085 -0.01076
O4 0.00095 -0.00039 0.00198
O5 -0.00159 -0.00016 0.00605
O6 -0.02727 -0.00037 -0.00429
O7 0.05432 -0.01332 0.02881
O8 -0.00188 0.00011 0.00331
O9 0.00406 0.00003 -0.00124
O10 0.03366 -0.00078 -0.01953
O11 0.04847 -0.00174 -0.01567
O12 0.00129 -0.00014 0.00254
Hg1 0.00072 0.00042 -0.00111
Hg2 -0.00032 -0.00032 -0.00036
Hg3 0.00075 0.00005 0.00007
Hg4 -0.00080 0.00014 -0.00070
Hg5 0.00039 0.00011 0.00115
Hg6 -0.00041 0.00022 -0.00001

In6 moved by -0.00146 0.00117 -0.01488; energy -177979.806295
Na1 -0.01282 -0.00003 -0.01469
Na2 0.00043 -0.00024 -0.00470
Na3 0.00042 0.00006 -0.00099
Na4 -0.00021 0.00026 -0.00594
Na5 0.01242 0.00029 -0.01981
Na6 -0.01480 -0.00063 -0.01949
Ag1 0.00016 0.00004 0.00029
Ag2 0.00077 -0.00002 0.00035
Ag3 0.00010 0.00065 0.00014
Ag4 -0.00076 -0.00002 0.00036
Ag5 0.00225 -0.00045 -0.00707
Ag6 0.00043 -0.00005 0.00000
In1 -0.00242 0.00016 -0.01056
In2 -0.01997 0.00175 0.05207
In3 -0.00132 0.00029 -0.00815
In4 -0.01495 0.00119 0.05206
In5 0.00394 0.00022 -0.00839
In6 0.06655 -0.01286 0.23018
O1 0.00254 -0.00017 0.00629
O2 -0.02527 0.00545 -0.08347
O3 0.00568 -0.00098 -0.01414
O4 0.00215 -0.00038 0.00915
O5 -0.00168 -0.00015 0.00422
O6 0.00623 -0.00049 -0.01366
O7 -0.02807 0.00539 -0.07727
O8 -0.00143 0.00011 0.00786
O9 -0.00125 0.00005 0.01196
O10 0.00398 0.00076 -0.04705
O11 0.01679 -0.00069 -0.04583
O12 -0.00036 -0.00014 0.00833
Hg1 0.00097 0.00044 -0.00033
Hg2 -0.00016 -0.00032 -0.00287
Hg3 0.00026 0.00002 0.00086
Hg4 -0.00089 0.00011 0.00007
Hg5 0.00071 0.00014 0.00151
Hg6 -0.00040 0.00026 -0.00129

In6 moved by 0.00146 -0.00117 0.01488; energy -177979.806266
Na1 0.01294 0.00018 0.01568
Na2 -0.00072 -0.00024 0.00225
Na3 -0.00058 0.00005 0.00242
Na4 0.00089 0.00026 0.00160
Na5 -0.01199 -0.00029 0.02056
Na6 0.01626 -0.00021 0.01995
Ag1 0.00021 0.00005 0.00050
Ag2 -0.00063 0.00003 0.00076
Ag3 -0.00060 0.00069 -0.00069
Ag4 0.00000 -0.00002 0.00034
Ag5 -0.00297 -0.00042 0.00935
Ag6 0.00014 -0.00002 0.00054
In1 0.00303 0.00016 0.01074
In2 0.01856 0.00011 -0.04835
In3 -0.00010 0.00029 0.00676
In4 0.01710 -0.00036 -0.04820
In5 -0.00280 0.00022 0.00671
In6 -0.06784 0.01304 -0.23060
O1 -0.00209 -0.00017 -0.00696
O2 0.02301 -0.00506 0.08141
O3 -0.00683 -0.00093 0.01061
O4 -0.00081 -0.00040 -0.00613
O5 0.00180 -0.00015 -0.00520
O6 -0.00542 -0.00041 0.01093
O7 0.03010 -0.00555 0.07919
O8 0.00002 0.00011 -0.00495
O9 0.00035 0.00004 -0.01344
O10 -0.00397 -0.00019 0.04494
O11 -0.01759 -0.00127 0.04397
O12 0.00114 -0.00014 -0.00552
Hg1 0.00039 0.00036 -0.00045
Hg2 -0.00052 -0.00034 0.00297
Hg3 0.00061 0.00000 -0.00064
Hg4 -0.00041 0.00012 -0.00102
Hg5 0.00040 0.00009 -0.00007
Hg6 -0.00109 0.00037 0.00004

O1 moved by 0.00000 -0.01500 0.00000; energy -177979.807321
Na1 0.00046 -0.01024 0.00103
Na2 -0.00014 -0.00015 -0.00122
Na3 -0.00005 -0.00171 0.00065
Na4 0.00035 0.00016 -0.00217
Na5 0.00011 -0.00012 0.00050
Na6 0.00054 -0.00042 0.00008
Ag1 0.00018 0.00005 0.00039
Ag2 0.00007 0.00000 0.00059
Ag3 -0.00025 0.00067 -0.00027
Ag4 -0.00038 0.00002 0.00036
Ag5 -0.00035 -0.00043 0.00113
Ag6 0.00029 -0.00001 0.00027
In1 0.00008 -0.00521 0.00021
In2 -0.00087 0.00087 0.00185
In3 -0.00223 -0.05897 -0.00265
In4 0.00126 0.00038 0.00194
In5 0.00056 0.00063 -0.00079
In6 -0.00059 0.00010 -0.00042
O1 0.00148 0.09753 0.00124
O2 -0.00009 0.00007 -0.00025
O3 -0.00059 -0.00103 -0.00183
O4 0.00088 -0.01603 0.00124
O5 -0.00009 -0.00618 -0.00046
O6 0.00041 -0.00180 -0.00130
O7 -0.00003 0.00029 0.00030
O8 -0.00060 0.00712 0.00153
O9 -0.00043 -0.00526 -0.00083
O10 -0.00047 0.00028 -0.00080
O11 0.00018 -0.00095 -0.00110
O12 0.00039 -0.00039 0.00139
Hg1 0.00068 0.00040 -0.00039
Hg2 -0.00034 -0.00023 0.00005
Hg3 0.00043 0.00001 0.00011
Hg4 -0.00065 0.00012 -0.00047
Hg5 0.00056 0.00011 0.00072
Hg6 -0.00074 0.00032 -0.00063

O1 moved by 0.00000 0.01500 0.00000; energy -177979.807316
Na1 0.00041 0.01038 0.00093
Na2 -0.00015 -0.00034 -0.00122
Na3 -0.00004 0.00181 0.00065
Na4 0.00034 0.00036 -0.00216
Na5 0.00011 0.00010 0.00049
Na6 0.00055 -0.00042 0.00008
Ag1 0.00018 0.00004 0.00039
Ag2 0.00007 0.00000 0.00059
Ag3 -0.00025 0.00067 -0.00027
Ag4 -0.00038 -0.00005 0.00035
Ag5 -0.00035 -0.00044 0.00113
Ag6 0.00029 -0.00006 0.00027
In1 0.00014 0.00552 0.00018
In2 -0.00087 0.00099 0.00185
In3 -0.00244 0.05955 -0.00303
In4 0.00125 0.00046 0.00194
In5 0.00054 -0.00019 -0.00078
In6 -0.00059 0.00013 -0.00042
O1 0.00173 -0.09788 0.00168
O2 -0.00009 -0.00043 -0.00024
O3 -0.00059 -0.00089 -0.00183
O4 0.00089 0.01525 0.00127
O5 -0.00014 0.00587 -0.00046
O6 0.00041 0.00090 -0.00131
O7 -0.00003 0.00031 0.00030
O8 -0.00057 -0.00690 0.00156
O9 -0.00045 0.00535 -0.00082
O10 -0.00047 0.00031 -0.00080
O11 0.00018 -0.00105 -0.00110
O12 0.00040 0.00011 0.00139
Hg1 0.00068 0.00040 -0.00039
Hg2 -0.00034 -0.00043 0.00005
Hg3 0.00043 0.00001 0.00011
Hg4 -0.00066 0.00011 -0.00046
Hg5 0.00055 0.00012 0.00072
Hg6 -0.00074 0.00031 -0.00063

O1 moved by -0.01474 0.00281 0.00000; energy -177979.806892
Na1 -0.01149 0.00194 -0.00039
Na2 0.00115 -0.00026 0.00141
Na3 -0.00978 0.00037 0.00163
Na4 0.00211 0.00028 -0.00403
Na5 0.00635 0.00001 0.00192
Na6 0.00062 -0.00042 -0.00005
Ag1 0.00015 0.00004 0.00039
Ag2 -0.00007 0.00000 0.00030
Ag3 -0.00028 0.00067 -0.00022
Ag4 -0.00045 -0.00002 -0.00016
Ag5 -0.00034 -0.00043 0.00116
Ag6 0.00020 -0.00004 0.00033
In1 -0.04365 0.00122 0.01400
In2 -0.00489 0.00094 0.00110
In3 -0.05110 0.01212 -0.01576
In4 0.00278 0.00042 -0.00037
In5 0.02988 0.00014 0.00233
In6 0.00194 0.00012 0.00161
O1 0.15316 -0.01914 -0.00547
O2 -0.00072 -0.00023 -0.00609
O3 -0.00084 -0.00095 -0.00051
O4 0.01359 0.00250 0.01999
O5 -0.03338 0.00103 -0.00320
O6 0.00316 -0.00019 0.00359
O7 -0.00113 0.00030 0.00027
O8 -0.01050 -0.00124 -0.01823
O9 -0.03166 0.00105 0.00205
O10 -0.00376 0.00030 0.00105
O11 0.00148 -0.00101 -0.00159
O12 -0.01151 -0.00009 0.00399
Hg1 0.00062 0.00039 -0.00034
Hg2 -0.00132 -0.00035 -0.00049
Hg3 0.00042 0.00000 0.00019
Hg4 -0.00064 0.00011 -0.00040
Hg5 0.00055 0.00011 0.00064
Hg6 -0.00064 0.00033 -0.00066

O1 moved by 0.01474 -0.00281 0.00000; energy -177979.806881
Na1 0.01203 -0.00198 0.00180
Na2 -0.00145 -0.00023 -0.00386
Na3 0.00884 -0.00029 0.00039
Na4 -0.00140 0.00024 -0.00030
Na5 -0.00619 -0.00003 -0.00097
Na6 0.00046 -0.00042 0.00021
Ag1 0.00022 0.00004 0.00039
Ag2 0.00021 0.00000 0.00089
Ag3 -0.00021 0.00067 -0.00032
Ag4 -0.00031 -0.00001 0.00086
Ag5 -0.00037 -0.00044 0.00111
Ag6 0.00037 -0.00003 0.00021
In1 0.04894 -0.00075 -0.01673
In2 0.00319 0.00092 0.00262
In3 0.04933 -0.01031 0.01307
In4 -0.00031 0.00041 0.00424
In5 -0.02885 0.00030 -0.00384
In6 -0.00311 0.00011 -0.00247
O1 -0.15607 0.01776 0.00841
O2 0.00053 -0.00014 0.00567
O3 -0.00033 -0.00097 -0.00316
O4 -0.01262 -0.00335 -0.01707
O5 0.03331 -0.00127 0.00222
O6 -0.00231 -0.00070 -0.00631
O7 0.00107 0.00030 0.00035
O8 0.00910 0.00140 0.02092
O9 0.03116 -0.00101 -0.00365
O10 0.00285 0.00029 -0.00263
O11 -0.00114 -0.00099 -0.00061
O12 0.01222 -0.00018 -0.00128
Hg1 0.00073 0.00040 -0.00044
Hg2 0.00063 -0.00031 0.00059
Hg3 0.00044 0.00002 0.00003
Hg4 -0.00067 0.00012 -0.00054
Hg5 0.00056 0.00011 0.00079
Hg6 -0.00084 0.00030 -0.00060

O1 moved by -0.00146 0.00117 -0.01488; energy -177979.806830
Na1 0.00157 0.00086 -0.00819
Na2 0.00056 -0.00025 0.00158
Na3 -0.00345 0.00020 -0.00679
Na4 -0.00102 0.00027 0.00061
Na5 0.00260 0.00000 -0.00230
Na6 0.00055 -0.00042 0.00265
Ag1 0.00030 0.00005 0.00025
Ag2 0.00093 -0.00001 0.00427
Ag3 -0.00037 0.00068 -0.00044
Ag4 -0.00001 0.00000 0.00051
Ag5 -0.00020 -0.00044 0.00493
Ag6 0.00015 -0.00004 0.00040
In1 0.02301 0.00056 -0.04954
In2 0.00067 0.00093 0.01553
In3 -0.03344 0.00548 -0.08130
In4 -0.00293 0.00042 0.00738
In5 0.00663 0.00018 -0.01300
In6 0.00192 0.00012 0.00618
O1 0.00896 -0.00832 0.16245
O2 -0.00592 -0.00020 -0.00982
O3 -0.00026 -0.00094 -0.01021
O4 0.02019 0.00084 -0.01817
O5 -0.00105 0.00032 0.01309
O6 0.00533 -0.00035 -0.01565
O7 -0.00110 0.00030 -0.00393
O8 -0.01859 -0.00047 -0.01003
O9 -0.00713 0.00046 0.01294
O10 0.00034 0.00030 -0.00102
O11 -0.00012 -0.00100 -0.00990
O12 0.00206 -0.00011 0.00508
Hg1 0.00040 0.00036 -0.00067
Hg2 -0.00035 -0.00036 0.00407
Hg3 0.00054 -0.00001 -0.00028
Hg4 -0.00048 0.00010 -0.00065
Hg5 0.00052 0.00010 0.00018
Hg6 -0.00081 0.00039 -0.00021

O1 moved by 0.00146 -0.00117 0.01488; energy -177979.806839
Na1 -0.00066 -0.00086 0.01014
Na2 -0.00085 -0.00024 -0.00404
Na3 0.00285 -0.00009 0.00849
Na4 0.00170 0.00025 -0.00496
Na5 -0.00244 -0.00002 0.00335
Na6 0.00054 -0.00042 -0.00249
Ag1 0.00007 0.00004 0.00053
Ag2 -0.00079 0.00002 -0.00309
Ag3 -0.00012 0.00066 -0.00011
Ag4 -0.00075 -0.00004 0.00020
Ag5 -0.00051 -0.00043 -0.00267
Ag6 0.00043 -0.00004 0.00014
In1 -0.02122 -0.00029 0.04948
In2 -0.00240 0.00092 -0.01191
In3 0.03000 -0.00416 0.07812
In4 0.00546 0.00041 -0.00349
In5 -0.00553 0.00025 0.01117
In6 -0.00313 0.00011 -0.00704
O1 -0.00776 0.00738 -0.16170
O2 0.00581 -0.00016 0.00941
O3 -0.00092 -0.00097 0.00657
O4 -0.01848 -0.00155 0.02090
O5 0.00127 -0.00062 -0.01399
O6 -0.00456 -0.00056 0.01306
O7 0.00105 0.00030 0.00455
O8 0.01684 0.00066 0.01273
O9 0.00615 -0.00037 -0.01457
O10 -0.00127 0.00029 -0.00063
O11 0.00047 -0.00100 0.00773
O12 -0.00129 -0.00016 -0.00223
Hg1 0.00096 0.00043 -0.00012
Hg2 -0.00033 -0.00030 -0.00396
Hg3 0.00033 0.00003 0.00050
Hg4 -0.00083 0.00013 -0.00029
Hg5 0.00059 0.00013 0.00126
Hg6 -0.00068 0.00024 -0.00104

O2 moved by 0.00000 -0.01500 0.00000; energy -177979.807279
Na1 -0.00004 -0.01089 0.00020
Na2 -0.00015 -0.00024 -0.00122
Na3 -0.00010 -0.00006 0.00068
Na4 0.00035 0.00026 -0.00216
Na5 0.00007 -0.00203 0.00052
Na6 0.00055 -0.00032 0.00008
Ag1 0.00019 0.00004 0.00039
Ag2 0.00007 0.00013 0.00060
Ag3 -0.00025 0.00067 -0.00027
Ag4 -0.00038 -0.00002 0.00036
Ag5 -0.00036 -0.00088 0.00112
Ag6 0.00029 -0.00004 0.00027
In1 0.00034 0.00007 0.00011
In2 -0.00071 -0.00518 0.00178
In3 -0.00071 0.00027 -0.00070
In4 0.00125 0.00084 0.00189
In5 0.00053 0.00017 -0.00084
In6 0.00135 -0.06514 0.00192
O1 0.00021 0.00008 -0.00030
O2 -0.00177 0.10310 -0.00223
O3 -0.00059 -0.00113 -0.00184
O4 0.00066 -0.00034 0.00150
O5 0.00008 -0.00017 -0.00048
O6 0.00042 -0.00644 -0.00131
O7 -0.00018 0.00822 0.00018
O8 -0.00070 0.00010 0.00146
O9 -0.00044 -0.00134 -0.00083
O10 -0.00026 -0.00539 -0.00082
O11 -0.00003 -0.01466 -0.00086
O12 0.00040 -0.00021 0.00139
Hg1 0.00068 0.00041 -0.00041
Hg2 -0.00034 -0.00032 0.00005
Hg3 0.00044 0.00001 0.00012
Hg4 -0.00065 0.00007 -0.00047
Hg5 0.00055 0.00012 0.00073
Hg6 -0.00075 0.00028 -0.00063

O2 moved by 0.00000 0.01500 0.00000; energy -177979.807275
Na1 -0.00010 0.01104 0.00008
Na2 -0.00015 -0.00024 -0.00122
Na3 -0.00010 0.00016 0.00068
Na4 0.00034 0.00026 -0.00216
Na5 0.00007 0.00202 0.00052
Na6 0.00054 -0.00053 0.00009
Ag1 0.00018 0.00005 0.00040
Ag2 0.00008 -0.00013 0.00060
Ag3 -0.00025 0.00067 -0.00028
Ag4 -0.00038 -0.00001 0.00035
Ag5 -0.00036 0.00001 0.00113
Ag6 0.00028 -0.00003 0.00027
In1 0.00034 0.00024 0.00011
In2 -0.00066 0.00704 0.00175
In3 -0.00071 0.00031 -0.00070
In4 0.00123 -0.00001 0.00189
In5 0.00053 0.00026 -0.00083
In6 0.00116 0.06537 0.00162
O1 0.00021 -0.00042 -0.00030
O2 -0.00154 -0.10347 -0.00184
O3 -0.00059 -0.00078 -0.00183
O4 0.00066 -0.00044 0.00151
O5 0.00008 -0.00013 -0.00048
O6 0.00038 0.00555 -0.00131
O7 -0.00014 -0.00762 0.00021
O8 -0.00070 0.00012 0.00146
O9 -0.00044 0.00144 -0.00083
O10 -0.00030 0.00598 -0.00082
O11 -0.00002 0.01267 -0.00084
O12 0.00040 -0.00006 0.00138
Hg1 0.00068 0.00038 -0.00038
Hg2 -0.00034 -0.00034 0.00004
Hg3 0.00043 0.00001 0.00011
Hg4 -0.00066 0.00017 -0.00047
Hg5 0.00055 0.00011 0.00071
Hg6 -0.00074 0.00035 -0.00062

O2 moved by -0.01474 0.00281 0.00000; energy -177979.806925
Na1 -0.01197 0.00226 -0.00113
Na2 0.00000 -0.00024 -0.00149
Na3 0.00632 0.00007 0.00219
Na4 0.00019 0.00026 -0.00253
Na5 -0.00586 0.00038 -0.00166
Na6 0.00182 -0.00044 0.00328
Ag1 0.00014 0.00004 0.00044
Ag2 0.00042 -0.00002 0.00007
Ag3 -0.00026 0.00067 -0.00029
Ag4 -0.00040 -0.00002 0.00030
Ag5 -0.00103 -0.00035 -0.00184
Ag6 0.00037 -0.00003 0.00031
In1 -0.00421 0.00017 -0.00102
In2 -0.04233 0.00199 0.01347
In3 0.00175 0.00029 0.00113
In4 0.03139 0.00034 0.00448
In5 0.00232 0.00023 -0.00332
In6 -0.05331 0.01174 -0.01840
O1 -0.00041 -0.00022 -0.00608
O2 0.15020 -0.01909 0.00412
O3 -0.01168 -0.00092 0.00037
O4 0.00226 -0.00040 0.00136
O5 -0.00324 -0.00015 0.00148
O6 -0.03239 0.00074 0.00145
O7 -0.01159 -0.00115 -0.01975
O8 -0.00188 0.00011 0.00166
O9 0.00217 0.00030 0.00464
O10 -0.03296 0.00135 -0.00274
O11 0.01400 0.00157 0.01756
O12 0.00011 -0.00012 0.00277
Hg1 0.00069 0.00040 -0.00054
Hg2 -0.00033 -0.00033 -0.00003
Hg3 0.00052 0.00002 0.00003
Hg4 -0.00065 0.00013 -0.00054
Hg5 0.00052 0.00011 0.00084
Hg6 -0.00068 0.00030 -0.00061

O2 moved by 0.01474 -0.00281 0.00000; energy -177979.806930
Na1 0.01220 -0.00191 0.00198
Na2 -0.00029 -0.00024 -0.00094
Na3 -0.00647 0.00003 -0.00077
Na4 0.00049 0.00026 -0.00179
Na5 0.00669 -0.00038 0.00215
Na6 -0.00072 -0.00040 -0.00313
Ag1 0.00022 0.00005 0.00035
Ag2 -0.00029 0.00003 0.00110
Ag3 -0.00024 0.00067 -0.00025
Ag4 -0.00037 -0.00001 0.00041
Ag5 0.00033 -0.00052 0.00413
Ag6 0.00020 -0.00004 0.00024
In1 0.00485 0.00014 0.00122
In2 0.03660 -0.00027 -0.00706
In3 -0.00317 0.00029 -0.00251
In4 -0.02884 0.00050 -0.00076
In5 -0.00121 0.00021 0.00167
In6 0.05260 -0.01290 0.01901
O1 0.00085 -0.00013 0.00541
O2 -0.14759 0.01988 -0.00822
O3 0.01057 -0.00099 -0.00395
O4 -0.00092 -0.00038 0.00164
O5 0.00338 -0.00016 -0.00247
O6 0.03280 -0.00158 -0.00415
O7 0.01155 0.00183 0.02062
O8 0.00048 0.00011 0.00124
O9 -0.00309 -0.00022 -0.00621
O10 0.03225 -0.00081 0.00115
O11 -0.01334 -0.00351 -0.01973
O12 0.00067 -0.00015 0.00001
Hg1 0.00067 0.00039 -0.00024
Hg2 -0.00035 -0.00033 0.00013
Hg3 0.00034 -0.00001 0.00019
Hg4 -0.00066 0.00010 -0.00039
Hg5 0.00059 0.00011 0.00059
Hg6 -0.00080 0.00033 -0.00065

O2 moved by -0.00146 0.00117 -0.01488; energy -177979.806839
Na1 0.00064 0.00107 -0.00970
Na2 -0.00073 -0.00024 0.00216
Na3 0.00259 0.00006 -0.00220
Na4 0.00082 0.00026 0.00167
Na5 -0.00498 0.00015 -0.00569
Na6 0.00153 -0.00043 0.00224
Ag1 0.00031 0.00005 0.00024
Ag2 -0.00053 0.00000 0.00217
Ag3 -0.00040 0.00068 -0.00039
Ag4 -0.00008 0.00000 0.00048
Ag5 0.00028 -0.00041 0.00765
Ag6 0.00008 -0.00003 0.00042
In1 0.00231 0.00016 0.01364
In2 0.01786 0.00142 -0.04475
In3 0.00256 0.00029 0.00696
In4 0.00785 0.00038 -0.01057
In5 -0.00492 0.00022 0.00457
In6 -0.03715 0.00498 -0.08080
O1 -0.00583 -0.00019 -0.00995
O2 0.02058 -0.00814 0.15919
O3 -0.00050 -0.00095 0.00212
O4 -0.00060 -0.00040 -0.00660
O5 0.00125 -0.00015 -0.00086
O6 -0.00621 0.00002 0.01253
O7 -0.01882 -0.00031 -0.00914
O8 -0.00094 0.00011 -0.00455
O9 0.00473 0.00016 -0.01496
O10 -0.00067 0.00074 0.01288
O11 0.01745 0.00003 -0.02406
O12 0.00191 -0.00013 -0.00566
Hg1 0.00038 0.00035 -0.00036
Hg2 -0.00046 -0.00035 0.00294
Hg3 0.00046 -0.00002 -0.00035
Hg4 -0.00044 0.00011 -0.00064
Hg5 0.00053 0.00010 -0.00014
Hg6 -0.00084 0.00041 -0.00049

O2 moved by 0.00146 -0.00117 0.01488; energy -177979.806841
Na1 -0.00080 -0.00077 0.01003
Na2 0.00044 -0.00025 -0.00460
Na3 -0.00273 0.00004 0.00352
Na4 -0.00014 0.00026 -0.00599
Na5 0.00550 -0.00017 0.00639
Na6 -0.00044 -0.00042 -0.00207
Ag1 0.00006 0.00004 0.00055
Ag2 0.00069 0.00000 -0.00097
Ag3 -0.00010 0.00065 -0.00015
Ag4 -0.00068 -0.00003 0.00022
Ag5 -0.00100 -0.00046 -0.00539
Ag6 0.00050 -0.00004 0.00012
In1 -0.00164 0.00015 -0.01332
In2 -0.02075 0.00046 0.04885
In3 -0.00395 0.00029 -0.00834
In4 -0.00537 0.00045 0.01461
In5 0.00596 0.00021 -0.00624
In6 0.03801 -0.00552 0.08144
O1 0.00618 -0.00015 0.00925
O2 -0.02149 0.00839 -0.16096
O3 -0.00067 -0.00097 -0.00587
O4 0.00192 -0.00038 0.00957
O5 -0.00110 -0.00015 -0.00006
O6 0.00713 -0.00091 -0.01518
O7 0.01913 0.00095 0.00995
O8 -0.00047 0.00011 0.00745
O9 -0.00557 -0.00006 0.01327
O10 -0.00034 -0.00015 -0.01453
O11 -0.01745 -0.00209 0.02221
O12 -0.00110 -0.00014 0.00841
Hg1 0.00097 0.00044 -0.00043
Hg2 -0.00022 -0.00031 -0.00282
Hg3 0.00040 0.00004 0.00057
Hg4 -0.00087 0.00013 -0.00030
Hg5 0.00058 0.00013 0.00158
Hg6 -0.00064 0.00022 -0.00076

O3 moved by 0.00000 -0.01500 0.00000; energy -177979.807291
Na1 0.00019 -0.00004 0.00056
Na2 -0.00015 -0.00024 -0.00122
Na3 -0.00008 0.00013 0.00068
Na4 0.00035 0.00026 -0.00216
Na5 0.00009 -0.00003 0.00049
Na6 0.00056 -0.00210 0.00006
Ag1 0.00019 0.00024 0.00041
Ag2 0.00007 -0.00297 0.00060
Ag3 -0.00027 0.00048 -0.00026
Ag4 -0.00039 0.00010 0.00036
Ag5 -0.00033 -0.00078 0.00114
Ag6 0.00029 -0.00004 0.00029
In1 0.00033 0.00016 0.00011
In2 -0.00109 -0.00327 0.00196
In3 -0.00070 0.00029 -0.00070
In4 -0.00064 -0.07492 -0.00046
In5 0.00054 0.00022 -0.00085
In6 -0.00060 0.00057 -0.00037
O1 0.00021 -0.00024 -0.00032
O2 -0.00009 -0.00036 -0.00024
O3 0.00134 0.10244 0.00067
O4 0.00066 -0.00040 0.00150
O5 0.00007 -0.00011 -0.00047
O6 0.00062 -0.01384 -0.00159
O7 -0.00021 -0.00637 0.00029
O8 -0.00070 0.00012 0.00146
O9 -0.00044 0.00004 -0.00080
O10 -0.00033 0.00640 -0.00071
O11 0.00021 -0.00543 -0.00116
O12 0.00040 -0.00013 0.00140
Hg1 0.00067 -0.00070 -0.00044
Hg2 -0.00034 -0.00037 0.00006
Hg3 0.00045 0.00003 0.00010
Hg4 -0.00064 0.00008 -0.00049
Hg5 0.00055 0.00009 0.00075
Hg6 -0.00077 0.00071 -0.00067

O3 moved by 0.00000 0.01500 0.00000; energy -177979.807261
Na1 0.00018 0.00019 0.00058
Na2 -0.00015 -0.00024 -0.00121
Na3 -0.00007 -0.00002 0.00070
Na4 0.00034 0.00026 -0.00215
Na5 0.00009 0.00002 0.00051
Na6 0.00058 0.00125 0.00004
Ag1 0.00018 -0.00015 0.00037
Ag2 -0.00013 0.00297 0.00011
Ag3 -0.00023 0.00086 -0.00028
Ag4 -0.00037 -0.00014 0.00035
Ag5 -0.00039 -0.00010 0.00111
Ag6 0.00028 -0.00003 0.00025
In1 0.00033 0.00016 0.00013
In2 -0.00111 0.00512 0.00190
In3 -0.00070 0.00029 -0.00068
In4 -0.00052 0.07576 -0.00046
In5 0.00054 0.00021 -0.00082
In6 -0.00056 -0.00034 -0.00039
O1 0.00021 -0.00010 -0.00035
O2 -0.00008 -0.00001 -0.00023
O3 0.00150 -0.10436 0.00099
O4 0.00067 -0.00037 0.00148
O5 0.00007 -0.00019 -0.00049
O6 0.00060 0.01294 -0.00153
O7 -0.00026 0.00697 0.00035
O8 -0.00070 0.00011 0.00144
O9 -0.00044 0.00005 -0.00082
O10 -0.00040 -0.00581 -0.00074
O11 0.00018 0.00343 -0.00106
O12 0.00040 -0.00014 0.00137
Hg1 0.00069 0.00149 -0.00036
Hg2 -0.00034 -0.00030 0.00004
Hg3 0.00042 -0.00001 0.00013
Hg4 -0.00067 0.00015 -0.00044
Hg5 0.00056 0.00014 0.00069
Hg6 -0.00069 -0.00008 -0.00054

O3 moved by -0.01474 0.00281 0.00000; energy -177979.806971
Na1 0.00222 0.00010 0.00003
Na2 -0.00027 -0.00024 -0.00057
Na3 -0.00390 0.00004 0.00122
Na4 0.00050 0.00026 -0.00150
Na5 0.00185 0.00000 0.00379
Na6 -0.00341 -0.00011 -0.00548
Ag1 0.00036 0.00001 0.00015
Ag2 -0.01047 0.00067 -0.02521
Ag3 -0.00014 0.00069 -0.00022
Ag4 -0.00028 -0.00003 0.00050
Ag5 -0.00121 -0.00038 0.00329
Ag6 0.00036 -0.00004 0.00025
In1 0.00154 0.00016 0.00165
In2 -0.04263 0.00174 0.01853
In3 -0.00166 0.00029 -0.00002
In4 -0.04774 0.01519 -0.01752
In5 0.00033 0.00022 0.00145
In6 0.02679 0.00002 0.00316
O1 -0.00006 -0.00016 0.00004
O2 -0.01125 -0.00015 0.00092
O3 0.14341 -0.02116 0.02788
O4 0.00020 -0.00039 0.00039
O5 0.00146 -0.00016 -0.00263
O6 0.01412 0.00204 0.01358
O7 -0.03393 0.00159 -0.00067
O8 -0.00023 0.00011 0.00018
O9 -0.00160 0.00005 -0.00310
O10 -0.00929 -0.00088 -0.01947
O11 -0.02593 -0.00014 -0.00244
O12 0.00035 -0.00014 0.00013
Hg1 0.00062 0.00059 0.00014
Hg2 -0.00045 -0.00033 0.00050
Hg3 0.00034 -0.00001 0.00050
Hg4 -0.00060 0.00012 -0.00031
Hg5 0.00064 0.00013 0.00040
Hg6 -0.00006 0.00032 0.00045

O3 moved by 0.01474 -0.00281 0.00000; energy -177979.806932
Na1 -0.00181 0.00005 0.00110
Na2 -0.00003 -0.00024 -0.00187
Na3 0.00371 0.00006 0.00013
Na4 0.00019 0.00026 -0.00283
Na5 -0.00167 -0.00001 -0.00280
Na6 0.00389 -0.00075 0.00606
Ag1 0.00001 0.00008 0.00063
Ag2 0.01048 -0.00060 0.02684
Ag3 -0.00036 0.00065 -0.00033
Ag4 -0.00048 -0.00001 0.00021
Ag5 0.00052 -0.00049 -0.00109
Ag6 0.00021 -0.00003 0.00029
In1 -0.00087 0.00016 -0.00143
In2 0.04544 0.00028 -0.01751
In3 0.00024 0.00029 -0.00139
In4 0.04995 -0.01297 0.02009
In5 0.00074 0.00022 -0.00312
In6 -0.02802 0.00020 -0.00385
O1 0.00046 -0.00019 -0.00067
O2 0.01100 -0.00022 -0.00143
O3 -0.14778 0.01776 -0.02818
O4 0.00113 -0.00039 0.00261
O5 -0.00131 -0.00014 0.00168
O6 -0.01363 -0.00300 -0.01630
O7 0.03357 -0.00093 0.00123
O8 -0.00117 0.00011 0.00273
O9 0.00071 0.00004 0.00148
O10 0.00836 0.00140 0.01762
O11 0.02668 -0.00191 0.00029
O12 0.00045 -0.00014 0.00265
Hg1 0.00075 0.00020 -0.00096
Hg2 -0.00023 -0.00033 -0.00041
Hg3 0.00053 0.00002 -0.00027
Hg4 -0.00072 0.00011 -0.00063
Hg5 0.00047 0.00010 0.00104
Hg6 -0.00141 0.00032 -0.00167

O3 moved by -0.00146 0.00117 -0.01488; energy -177979.806609
Na1 -0.00277 0.00008 0.00585
Na2 -0.00071 -0.00024 0.00230
Na3 0.00079 0.00005 0.00923
Na4 0.00103 0.00026 0.00137
Na5 0.00213 -0.00001 0.00622
Na6 0.00055 -0.00030 -0.00908
Ag1 0.00033 0.00003 -0.00088
Ag2 -0.02450 0.00039 -0.05821
Ag3 -0.00012 0.00070 -0.00146
Ag4 -0.00030 0.00002 0.00041
Ag5 -0.00185 -0.00044 -0.00765
Ag6 0.00089 -0.00006 0.00046
In1 0.00057 0.00016 0.00816
In2 0.00369 0.00127 -0.04177
In3 -0.00138 0.00029 0.00860
In4 -0.02756 0.00669 -0.07313
In5 0.00097 0.00022 0.00746
In6 0.01104 0.00008 -0.01342
O1 0.00151 -0.00017 -0.00880
O2 0.00100 -0.00017 0.00371
O3 0.04177 -0.00963 0.19043
O4 0.00018 -0.00040 -0.00634
O5 -0.00032 -0.00015 -0.00889
O6 0.02353 0.00058 -0.02243
O7 -0.00790 0.00083 0.01719
O8 0.00031 0.00011 -0.00572
O9 -0.00145 0.00005 -0.00752
O10 -0.02383 -0.00022 -0.01525
O11 0.00023 -0.00064 0.02010
O12 -0.00004 -0.00014 -0.00458
Hg1 0.00130 0.00044 -0.00433
Hg2 -0.00076 -0.00036 0.00262
Hg3 0.00063 -0.00002 0.00156
Hg4 -0.00068 0.00006 -0.00012
Hg5 0.00023 0.00013 0.00065
Hg6 0.00151 0.00047 0.00323

O3 moved by 0.00146 -0.00117 0.01488; energy -177979.806545
Na1 0.00315 0.00006 -0.00474
Na2 0.00042 -0.00024 -0.00476
Na3 -0.00096 0.00006 -0.00787
Na4 -0.00034 0.00026 -0.00571
Na5 -0.00195 -0.00001 -0.00525
Na6 0.00028 -0.00055 0.00945
Ag1 0.00004 0.00005 0.00169
Ag2 0.02703 -0.00036 0.06415
Ag3 -0.00038 0.00064 0.00093
Ag4 -0.00046 -0.00005 0.00028
Ag5 0.00119 -0.00043 0.01002
Ag6 -0.00032 -0.00001 0.00007
In1 0.00010 0.00016 -0.00795
In2 -0.00446 0.00056 0.04518
In3 -0.00003 0.00029 -0.01002
In4 0.02793 -0.00503 0.07514
In5 0.00010 0.00022 -0.00916
In6 -0.01224 0.00015 0.01239
O1 -0.00110 -0.00018 0.00817
O2 -0.00116 -0.00019 -0.00409
O3 -0.04390 0.00685 -0.19636
O4 0.00115 -0.00038 0.00936
O5 0.00047 -0.00015 0.00796
O6 -0.02232 -0.00142 0.01949
O7 0.00799 -0.00023 -0.01651
O8 -0.00171 0.00011 0.00864
O9 0.00056 0.00005 0.00592
O10 0.02248 0.00077 0.01336
O11 0.00000 -0.00136 -0.02241
O12 0.00083 -0.00014 0.00737
Hg1 0.00001 0.00035 0.00363
Hg2 0.00008 -0.00030 -0.00253
Hg3 0.00025 0.00003 -0.00135
Hg4 -0.00063 0.00018 -0.00082
Hg5 0.00088 0.00009 0.00079
Hg6 -0.00298 0.00016 -0.00448

O4 moved by 0.00000 -0.01500 0.00000; energy -177979.807244
Na1 0.00018 0.00012 0.00059
Na2 -0.00016 -0.00036 -0.00124
Na3 -0.00008 -0.00008 0.00070
Na4 0.00023 0.00017 -0.00208
Na5 0.00010 -0.00003 0.00052
Na6 0.00055 -0.00042 0.00009
Ag1 0.00017 0.00016 0.00039
Ag2 0.00007 0.00000 0.00060
Ag3 -0.00024 0.00072 -0.00025
Ag4 -0.00037 0.00053 0.00037
Ag5 -0.00036 -0.00043 0.00114
Ag6 0.00028 0.00037 0.00026
In1 0.00270 -0.08944 0.00315
In2 -0.00087 0.00093 0.00186
In3 -0.00052 -0.00377 -0.00080
In4 0.00126 0.00042 0.00196
In5 0.00057 0.00066 -0.00091
In6 -0.00060 0.00012 -0.00040
O1 0.00000 -0.01581 -0.00010
O2 -0.00008 -0.00014 -0.00025
O3 -0.00060 -0.00097 -0.00185
O4 -0.00164 0.10802 -0.00165
O5 0.00006 -0.00034 -0.00047
O6 0.00041 -0.00053 -0.00134
O7 -0.00003 0.00029 0.00029
O8 -0.00068 -0.00455 0.00150
O9 -0.00063 0.00932 -0.00098
O10 -0.00047 0.00028 -0.00083
O11 0.00018 -0.00098 -0.00112
O12 0.00060 -0.00629 0.00138
Hg1 0.00068 0.00039 -0.00040
Hg2 -0.00034 0.00082 0.00012
Hg3 0.00043 0.00007 0.00010
Hg4 -0.00065 0.00019 -0.00046
Hg5 0.00058 0.00010 0.00071
Hg6 -0.00073 0.00046 -0.00062

O4 moved by 0.00000 0.01500 0.00000; energy -177979.807233
Na1 0.00018 0.00003 0.00058
Na2 -0.00016 -0.00012 -0.00123
Na3 -0.00008 0.00019 0.00069
Na4 0.00026 0.00036 -0.00211
Na5 0.00010 0.00001 0.00051
Na6 0.00054 -0.00043 0.00008
Ag1 0.00020 -0.00007 0.00039
Ag2 0.00008 0.00000 0.00059
Ag3 -0.00025 0.00062 -0.00029
Ag4 -0.00037 -0.00056 0.00036
Ag5 -0.00035 -0.00045 0.00114
Ag6 0.00028 -0.00044 0.00030
In1 0.00243 0.08975 0.00270
In2 -0.00087 0.00093 0.00185
In3 -0.00039 0.00435 -0.00084
In4 0.00125 0.00042 0.00195
In5 0.00053 -0.00023 -0.00088
In6 -0.00059 0.00011 -0.00041
O1 -0.00001 0.01547 -0.00007
O2 -0.00008 -0.00023 -0.00024
O3 -0.00059 -0.00094 -0.00183
O4 -0.00147 -0.10879 -0.00114
O5 0.00007 0.00003 -0.00048
O6 0.00041 -0.00037 -0.00133
O7 -0.00003 0.00030 0.00030
O8 -0.00070 0.00477 0.00149
O9 -0.00057 -0.00923 -0.00090
O10 -0.00047 0.00031 -0.00082
O11 0.00017 -0.00102 -0.00111
O12 0.00056 0.00602 0.00138
Hg1 0.00068 0.00040 -0.00039
Hg2 -0.00032 -0.00148 0.00003
Hg3 0.00044 -0.00005 0.00011
Hg4 -0.00066 0.00005 -0.00048
Hg5 0.00053 0.00013 0.00073
Hg6 -0.00075 0.00017 -0.00063

O4 moved by -0.01474 0.00281 0.00000; energy -177979.806698
Na1 -0.00409 0.00007 0.00037
Na2 0.00463 -0.00022 -0.00053
Na3 0.00231 0.00008 -0.00058
Na4 -0.01984 0.00030 0.00713
Na5 0.00191 0.00000 0.00347
Na6 0.00063 -0.00042 0.00031
Ag1 0.00015 0.00003 0.00054
Ag2 0.00002 0.00000 0.00082
Ag3 -0.00029 0.00067 0.00002
Ag4 -0.00002 -0.00012 0.00086
Ag5 -0.00035 -0.00043 0.00145
Ag6 0.00003 -0.00011 0.00087
In1 -0.05747 0.01623 -0.02303
In2 -0.00188 0.00093 0.00156
In3 -0.06281 0.00091 0.02735
In4 0.00259 0.00042 0.00268
In5 0.02879 0.00013 0.00231
In6 -0.00088 0.00011 0.00107
O1 0.01349 0.00279 0.01760
O2 0.00151 -0.00019 -0.00163
O3 -0.00106 -0.00096 -0.00227
O4 0.17976 -0.01999 -0.01925
O5 -0.01163 -0.00012 0.00125
O6 0.00001 -0.00043 -0.00002
O7 -0.00003 0.00030 -0.00031
O8 -0.02966 0.00104 -0.00029
O9 -0.01078 -0.00166 -0.02109
O10 -0.00176 0.00030 -0.00252
O11 0.00057 -0.00101 -0.00164
O12 -0.03282 0.00101 0.00188
Hg1 0.00065 0.00038 -0.00058
Hg2 -0.00127 -0.00054 0.00217
Hg3 0.00035 0.00000 -0.00020
Hg4 -0.00054 0.00011 -0.00059
Hg5 0.00072 0.00012 0.00146
Hg6 -0.00092 0.00028 -0.00065

O4 moved by 0.01474 -0.00281 0.00000; energy -177979.806738
Na1 0.00450 0.00008 0.00080
Na2 -0.00490 -0.00027 -0.00188
Na3 -0.00250 0.00003 0.00196
Na4 0.02168 0.00029 -0.01267
Na5 -0.00171 -0.00001 -0.00247
Na6 0.00046 -0.00042 -0.00015
Ag1 0.00022 0.00006 0.00024
Ag2 0.00012 0.00000 0.00037
Ag3 -0.00021 0.00067 -0.00056
Ag4 -0.00073 0.00008 -0.00016
Ag5 -0.00036 -0.00044 0.00083
Ag6 0.00054 0.00004 -0.00032
In1 0.05839 -0.01758 0.02467
In2 0.00016 0.00093 0.00215
In3 0.05570 -0.00054 -0.02527
In4 -0.00009 0.00042 0.00121
In5 -0.02767 0.00031 -0.00415
In6 -0.00031 0.00011 -0.00191
O1 -0.01271 -0.00305 -0.01814
O2 -0.00168 -0.00017 0.00117
O3 -0.00012 -0.00096 -0.00141
O4 -0.17449 0.02084 0.01825
O5 0.01186 -0.00018 -0.00215
O6 0.00082 -0.00046 -0.00266
O7 -0.00003 0.00030 0.00090
O8 0.02789 -0.00076 0.00316
O9 0.00986 0.00184 0.01971
O10 0.00084 0.00029 0.00091
O11 -0.00022 -0.00099 -0.00057
O12 0.03384 -0.00134 0.00093
Hg1 0.00071 0.00041 -0.00021
Hg2 0.00059 -0.00012 -0.00203
Hg3 0.00052 0.00002 0.00043
Hg4 -0.00077 0.00013 -0.00035
Hg5 0.00039 0.00011 -0.00002
Hg6 -0.00057 0.00035 -0.00061

O4 moved by -0.00146 0.00117 -0.01488; energy -177979.806865
Na1 0.00118 0.00007 0.00899
Na2 0.00132 -0.00023 -0.00669
Na3 -0.00275 0.00006 0.00613
Na4 0.01347 0.00028 -0.02013
Na5 0.00171 -0.00001 0.00613
Na6 0.00074 -0.00042 0.00276
Ag1 0.00035 0.00004 0.00044
Ag2 0.00076 0.00000 0.00401
Ag3 -0.00023 0.00069 -0.00017
Ag4 0.00028 -0.00003 0.00200
Ag5 -0.00028 -0.00044 0.00476
Ag6 0.00025 -0.00005 0.00034
In1 -0.03373 0.00689 -0.08438
In2 -0.00097 0.00093 0.01112
In3 0.01809 0.00063 -0.04727
In4 0.00182 0.00042 0.00954
In5 0.00769 0.00018 -0.01379
In6 -0.00110 0.00012 0.00743
O1 0.02003 0.00100 -0.01981
O2 -0.00007 -0.00019 -0.00846
O3 -0.00176 -0.00095 -0.00963
O4 -0.00174 -0.00861 0.15561
O5 0.00218 -0.00014 0.00233
O6 0.00119 -0.00044 -0.00966
O7 -0.00025 0.00030 -0.00470
O8 -0.00265 0.00047 0.01557
O9 -0.02330 -0.00068 -0.01367
O10 -0.00133 0.00030 -0.00735
O11 0.00059 -0.00100 -0.00889
O12 -0.00139 0.00034 0.01817
Hg1 0.00055 0.00038 -0.00092
Hg2 -0.00026 -0.00046 0.00102
Hg3 0.00064 0.00001 -0.00088
Hg4 -0.00037 0.00013 -0.00074
Hg5 0.00069 0.00010 0.00116
Hg6 -0.00134 0.00031 -0.00036

O4 moved by 0.00146 -0.00117 0.01488; energy -177979.806922
Na1 -0.00080 0.00008 -0.00783
Na2 -0.00159 -0.00025 0.00417
Na3 0.00258 0.00004 -0.00472
Na4 -0.01190 0.00023 0.01527
Na5 -0.00152 -0.00001 -0.00511
Na6 0.00036 -0.00042 -0.00259
Ag1 0.00002 0.00005 0.00034
Ag2 -0.00061 0.00000 -0.00280
Ag3 -0.00027 0.00065 -0.00037
Ag4 -0.00101 -0.00001 -0.00127
Ag5 -0.00043 -0.00043 -0.00247
Ag6 0.00032 -0.00002 0.00018
In1 0.03667 -0.00753 0.08625
In2 -0.00076 0.00093 -0.00739
In3 -0.02057 -0.00002 0.04601
In4 0.00068 0.00042 -0.00562
In5 -0.00661 0.00025 0.01228
In6 -0.00009 0.00011 -0.00824
O1 -0.01998 -0.00141 0.01939
O2 -0.00010 -0.00018 0.00796
O3 0.00057 -0.00097 0.00594
O4 0.00095 0.00880 -0.15443
O5 -0.00202 -0.00017 -0.00335
O6 -0.00036 -0.00045 0.00696
O7 0.00018 0.00030 0.00528
O8 0.00132 -0.00025 -0.01260
O9 0.02279 0.00081 0.01227
O10 0.00040 0.00029 0.00571
O11 -0.00024 -0.00100 0.00665
O12 0.00206 -0.00061 -0.01539
Hg1 0.00080 0.00041 0.00013
Hg2 -0.00042 -0.00021 -0.00091
Hg3 0.00024 0.00001 0.00109
Hg4 -0.00093 0.00011 -0.00019
Hg5 0.00042 0.00013 0.00029
Hg6 -0.00015 0.00032 -0.00089

O5 moved by 0.00000 -0.01500 0.00000; energy -177979.807183
Na1 0.00021 -0.00005 0.00057
Na2 -0.00014 -0.00037 -0.00123
Na3 0.00020 -0.01147 0.00117
Na4 0.00034 0.00027 -0.00217
Na5 0.00012 -0.00207 0.00047
Na6 0.00055 -0.00043 0.00008
Ag1 0.00018 0.00004 0.00039
Ag2 0.00007 0.00001 0.00059
Ag3 -0.00025 0.00067 -0.00027
Ag4 -0.00038 -0.00002 0.00035
Ag5 -0.00036 -0.00044 0.00113
Ag6 0.00028 -0.00004 0.00027
In1 0.00036 0.00054 0.00016
In2 -0.00086 0.00091 0.00185
In3 -0.00086 -0.00612 -0.00064
In4 0.00124 0.00033 0.00195
In5 -0.00139 -0.07342 -0.00301
In6 -0.00059 0.00007 -0.00043
O1 0.00023 -0.00620 -0.00035
O2 -0.00009 -0.00020 -0.00023
O3 -0.00059 -0.00092 -0.00183
O4 0.00066 -0.00057 0.00150
O5 0.00167 0.11596 0.00134
O6 0.00041 -0.00021 -0.00135
O7 -0.00003 0.00021 0.00031
O8 -0.00049 -0.01497 0.00119
O9 -0.00061 -0.00629 -0.00080
O10 -0.00047 -0.00117 -0.00078
O11 0.00017 -0.00101 -0.00110
O12 0.00050 0.00640 0.00147
Hg1 0.00068 0.00039 -0.00039
Hg2 -0.00034 -0.00036 0.00005
Hg3 0.00043 0.00001 0.00011
Hg4 -0.00066 0.00011 -0.00046
Hg5 0.00055 0.00009 0.00071
Hg6 -0.00074 0.00031 -0.00063

O5 moved by 0.00000 0.01500 0.00000; energy -177979.807179
Na1 0.00021 0.00019 0.00057
Na2 -0.00014 -0.00012 -0.00123
Na3 0.00017 0.01157 0.00109
Na4 0.00034 0.00025 -0.00217
Na5 0.00011 0.00205 0.00047
Na6 0.00054 -0.00042 0.00008
Ag1 0.00019 0.00005 0.00039
Ag2 0.00007 0.00000 0.00059
Ag3 -0.00025 0.00067 -0.00027
Ag4 -0.00038 -0.00001 0.00036
Ag5 -0.00035 -0.00043 0.00113
Ag6 0.00029 -0.00003 0.00027
In1 0.00034 -0.00023 0.00017
In2 -0.00086 0.00094 0.00185
In3 -0.00082 0.00670 -0.00066
In4 0.00124 0.00051 0.00195
In5 -0.00162 0.07386 -0.00338
In6 -0.00059 0.00016 -0.00043
O1 0.00020 0.00585 -0.00034
O2 -0.00009 -0.00016 -0.00022
O3 -0.00059 -0.00099 -0.00183
O4 0.00067 -0.00020 0.00150
O5 0.00195 -0.11626 0.00171
O6 0.00040 -0.00068 -0.00135
O7 -0.00003 0.00038 0.00030
O8 -0.00049 0.01520 0.00120
O9 -0.00066 0.00638 -0.00079
O10 -0.00046 0.00176 -0.00078
O11 0.00017 -0.00099 -0.00110
O12 0.00052 -0.00667 0.00152
Hg1 0.00068 0.00040 -0.00040
Hg2 -0.00035 -0.00030 0.00005
Hg3 0.00043 0.00001 0.00011
Hg4 -0.00065 0.00012 -0.00047
Hg5 0.00056 0.00014 0.00073
Hg6 -0.00074 0.00032 -0.00063

O5 moved by -0.01474 0.00281 0.00000; energy -177979.806979
Na1 0.00681 0.00009 0.00232
Na2 -0.00345 -0.00022 -0.00152
Na3 -0.01229 0.00213 -0.00047
Na4 0.00211 0.00026 0.00013
Na5 -0.00593 0.00037 -0.00157
Na6 0.00042 -0.00042 -0.00009
Ag1 0.00020 0.00004 0.00029
Ag2 0.00015 0.00000 0.00070
Ag3 -0.00026 0.00067 -0.00044
Ag4 -0.00049 -0.00002 0.00051
Ag5 -0.00033 -0.00044 0.00115
Ag6 0.00040 -0.00003 0.00025
In1 0.03010 0.00008 0.00318
In2 0.00169 0.00093 0.00415
In3 -0.02772 0.00152 0.00241
In4 -0.00328 0.00043 0.00140
In5 -0.05718 0.01490 -0.02322
In6 0.00106 0.00012 -0.00232
O1 -0.03294 0.00096 0.00181
O2 -0.00339 -0.00018 0.00128
O3 0.00079 -0.00096 -0.00235
O4 -0.01112 -0.00036 0.00469
O5 0.14096 -0.02269 0.01535
O6 -0.00015 -0.00049 -0.00750
O7 -0.00035 0.00031 0.00126
O8 0.01436 0.00290 0.01865
O9 -0.03391 0.00128 -0.00310
O10 0.00252 0.00057 0.00410
O11 -0.00093 -0.00100 -0.00138
O12 -0.00808 -0.00140 -0.01776
Hg1 0.00070 0.00040 -0.00031
Hg2 0.00004 -0.00032 -0.00109
Hg3 0.00044 0.00001 0.00021
Hg4 -0.00072 0.00012 -0.00051
Hg5 0.00048 0.00012 0.00037
Hg6 -0.00069 0.00032 -0.00060

O5 moved by 0.01474 -0.00281 0.00000; energy -177979.806970
Na1 -0.00644 0.00005 -0.00123
Na2 0.00314 -0.00027 -0.00095
Na3 0.01229 -0.00223 0.00214
Na4 -0.00143 0.00026 -0.00444
Na5 0.00551 -0.00040 0.00302
Na6 0.00067 -0.00042 0.00025
Ag1 0.00017 0.00005 0.00049
Ag2 -0.00001 0.00000 0.00049
Ag3 -0.00024 0.00067 -0.00011
Ag4 -0.00027 -0.00001 0.00020
Ag5 -0.00038 -0.00043 0.00112
Ag6 0.00017 -0.00004 0.00029
In1 -0.02947 0.00023 -0.00279
In2 -0.00340 0.00093 -0.00048
In3 0.02985 -0.00084 -0.00612
In4 0.00581 0.00040 0.00252
In5 0.05772 -0.01293 0.01997
In6 -0.00228 0.00011 0.00145
O1 0.03375 -0.00137 -0.00242
O2 0.00323 -0.00019 -0.00169
O3 -0.00198 -0.00095 -0.00130
O4 0.01237 -0.00042 -0.00176
O5 -0.14309 0.02112 -0.01297
O6 0.00094 -0.00041 0.00487
O7 0.00030 0.00028 -0.00067
O8 -0.01607 -0.00274 -0.01577
O9 0.03278 -0.00113 0.00146
O10 -0.00341 0.00003 -0.00578
O11 0.00128 -0.00100 -0.00081
O12 0.00889 0.00106 0.02032
Hg1 0.00065 0.00040 -0.00047
Hg2 -0.00071 -0.00034 0.00119
Hg3 0.00043 0.00001 0.00002
Hg4 -0.00059 0.00011 -0.00043
Hg5 0.00063 0.00011 0.00106
Hg6 -0.00080 0.00031 -0.00065

O5 moved by -0.00146 0.00117 -0.01488; energy -177979.806841
Na1 0.00273 0.00008 -0.00221
Na2 0.00001 -0.00023 0.00423
Na3 0.00070 0.00092 -0.00940
Na4 0.00204 0.00026 0.00063
Na5 -0.00578 0.00016 -0.00503
Na6 0.00062 -0.00042 0.00303
Ag1 0.00027 0.00005 0.00017
Ag2 0.00101 -0.00002 0.00425
Ag3 -0.00042 0.00068 -0.00048
Ag4 -0.00016 0.00000 0.00013
Ag5 -0.00031 -0.00044 0.00449
Ag6 0.00013 -0.00004 0.00053
In1 0.00681 0.00012 -0.01116
In2 0.00275 0.00093 0.00940
In3 0.01160 0.00078 -0.04566
In4 0.00389 0.00042 0.01523
In5 -0.03971 0.00656 -0.08520
In6 -0.00698 0.00012 0.00474
O1 -0.00588 0.00030 0.01369
O2 0.00158 -0.00018 -0.00069
O3 -0.00263 -0.00095 -0.01008
O4 0.00122 -0.00037 0.00454
O5 0.02893 -0.00975 0.15940
O6 -0.00588 -0.00047 -0.01059
O7 0.00179 0.00030 -0.00572
O8 0.01773 0.00131 -0.01936
O9 -0.00119 0.00054 0.01253
O10 0.00447 0.00040 -0.01500
O11 -0.00048 -0.00100 -0.00805
O12 -0.01785 -0.00068 -0.00923
Hg1 0.00035 0.00036 -0.00062
Hg2 -0.00123 -0.00035 0.00250
Hg3 0.00052 -0.00002 -0.00016
Hg4 -0.00048 0.00010 -0.00065
Hg5 0.00050 0.00010 -0.00004
Hg6 -0.00067 0.00041 -0.00018

O5 moved by 0.00146 -0.00117 0.01488; energy -177979.806839
Na1 -0.00237 0.00007 0.00341
Na2 -0.00031 -0.00025 -0.00668
Na3 -0.00032 -0.00096 0.01158
Na4 -0.00135 0.00026 -0.00497
Na5 0.00565 -0.00017 0.00631
Na6 0.00047 -0.00042 -0.00288
Ag1 0.00009 0.00004 0.00062
Ag2 -0.00087 0.00002 -0.00307
Ag3 -0.00007 0.00066 -0.00007
Ag4 -0.00060 -0.00004 0.00058
Ag5 -0.00040 -0.00043 -0.00224
Ag6 0.00044 -0.00003 0.00002
In1 -0.00612 0.00019 0.01123
In2 -0.00450 0.00093 -0.00572
In3 -0.01198 -0.00023 0.04384
In4 -0.00140 0.00041 -0.01143
In5 0.03866 -0.00530 0.08217
In6 0.00583 0.00011 -0.00559
O1 0.00618 -0.00064 -0.01435
O2 -0.00176 -0.00018 0.00020
O3 0.00145 -0.00097 0.00644
O4 0.00010 -0.00040 -0.00144
O5 -0.02792 0.00877 -0.15916
O6 0.00676 -0.00043 0.00798
O7 -0.00186 0.00029 0.00635
O8 -0.01876 -0.00102 0.02191
O9 0.00039 -0.00045 -0.01411
O10 -0.00544 0.00018 0.01346
O11 0.00084 -0.00100 0.00586
O12 0.01832 0.00037 0.01181
Hg1 0.00101 0.00043 -0.00016
Hg2 0.00053 -0.00031 -0.00240
Hg3 0.00034 0.00003 0.00039
Hg4 -0.00084 0.00013 -0.00029
Hg5 0.00061 0.00013 0.00148
Hg6 -0.00081 0.00022 -0.00108

O6 moved by 0.00000 -0.01500 0.00000; energy -177979.807340
Na1 0.00016 -0.00178 0.00060
Na2 -0.00015 -0.00024 -0.00122
Na3 -0.00028 -0.00908 0.00036
Na4 0.00034 0.00026 -0.00216
Na5 0.00008 -0.00012 0.00050
Na6 0.00055 -0.00052 0.00008
Ag1 0.00018 0.00006 0.00039
Ag2 0.00006 -0.00045 0.00058
Ag3 -0.00025 0.00067 -0.00028
Ag4 -0.00038 -0.00001 0.00035
Ag5 -0.00035 -0.00020 0.00115
Ag6 0.00028 -0.00003 0.00027
In1 0.00033 0.00012 0.00012
In2 0.00104 -0.05984 0.00425
In3 -0.00070 0.00024 -0.00070
In4 0.00144 -0.00465 0.00187
In5 0.00053 0.00020 -0.00084
In6 -0.00060 0.00056 -0.00048
O1 0.00021 -0.00152 -0.00034
O2 0.00014 -0.00618 -0.00025
O3 -0.00078 -0.01435 -0.00163
O4 0.00066 -0.00047 0.00150
O5 0.00008 0.00008 -0.00046
O6 -0.00133 0.09520 -0.00335
O7 -0.00003 0.00007 0.00031
O8 -0.00070 0.00015 0.00145
O9 -0.00044 0.00003 -0.00081
O10 -0.00046 -0.00572 -0.00079
O11 0.00004 0.00700 -0.00126
O12 0.00040 -0.00014 0.00139
Hg1 0.00068 0.00036 -0.00039
Hg2 -0.00034 -0.00033 0.00005
Hg3 0.00043 0.00001 0.00012
Hg4 -0.00065 0.00014 -0.00047
Hg5 0.00056 0.00011 0.00072
Hg6 -0.00075 0.00036 -0.00063

O6 moved by 0.00000 0.01500 0.00000; energy -177979.807328
Na1 0.00016 0.00193 0.00060
Na2 -0.00015 -0.00024 -0.00122
Na3 -0.00033 0.00918 0.00025
Na4 0.00034 0.00026 -0.00216
Na5 0.00008 0.00010 0.00049
Na6 0.00055 -0.00032 0.00008
Ag1 0.00018 0.00003 0.00039
Ag2 0.00007 0.00045 0.00059
Ag3 -0.00025 0.00067 -0.00027
Ag4 -0.00038 -0.00003 0.00035
Ag5 -0.00036 -0.00067 0.00115
Ag6 0.00029 -0.00004 0.00027
In1 0.00033 0.00019 0.00012
In2 0.00065 0.06169 0.00368
In3 -0.00069 0.00034 -0.00070
In4 0.00156 0.00548 0.00182
In5 0.00054 0.00023 -0.00084
In6 -0.00062 -0.00033 -0.00046
O1 0.00021 0.00118 -0.00035
O2 0.00008 0.00581 -0.00024
O3 -0.00082 0.01243 -0.00155
O4 0.00067 -0.00031 0.00150
O5 0.00008 -0.00039 -0.00046
O6 -0.00092 -0.09610 -0.00281
O7 -0.00002 0.00052 0.00030
O8 -0.00071 0.00007 0.00145
O9 -0.00044 0.00006 -0.00081
O10 -0.00048 0.00631 -0.00078
O11 0.00008 -0.00900 -0.00118
O12 0.00040 -0.00013 0.00139
Hg1 0.00068 0.00043 -0.00039
Hg2 -0.00034 -0.00033 0.00005
Hg3 0.00043 0.00001 0.00010
Hg4 -0.00066 0.00009 -0.00047
Hg5 0.00056 0.00012 0.00071
Hg6 -0.00074 0.00027 -0.00063

O6 moved by -0.01474 0.00281 0.00000; energy -177979.806819
Na1 -0.00711 0.00043 0.00019
Na2 -0.00010 -0.00024 -0.00096
Na3 -0.01162 0.00188 0.00044
Na4 0.00039 0.00026 -0.00210
Na5 0.00637 0.00001 0.00245
Na6 0.00202 -0.00040 -0.00177
Ag1 0.00020 0.00004 0.00053
Ag2 -0.00238 0.00013 -0.00266
Ag3 -0.00031 0.00067 -0.00013
Ag4 -0.00032 -0.00002 0.00039
Ag5 0.00005 -0.00048 0.00606
Ag6 0.00007 -0.00003 0.00027
In1 0.00201 0.00016 -0.00149
In2 -0.04923 0.01185 -0.01270
In3 -0.00477 0.00030 -0.00118
In4 -0.05490 0.00123 0.02011
In5 0.00305 0.00022 0.00178
In6 0.02715 0.00003 0.00254
O1 0.00292 0.00008 0.00434
O2 -0.03256 0.00094 -0.00362
O3 0.01345 0.00159 0.01957
O4 0.00025 -0.00037 0.00231
O5 -0.00046 -0.00019 -0.00669
O6 0.16315 -0.01803 -0.00879
O7 -0.01052 0.00034 0.00358
O8 0.00068 0.00010 0.00064
O9 -0.00376 0.00005 0.00027
O10 -0.03284 0.00148 0.00132
O11 -0.00990 -0.00248 -0.02446
O12 -0.00063 -0.00013 0.00085
Hg1 0.00068 0.00039 0.00002
Hg2 -0.00032 -0.00033 0.00010
Hg3 0.00036 0.00000 -0.00014
Hg4 -0.00060 0.00012 -0.00057
Hg5 0.00063 0.00011 0.00048
Hg6 -0.00108 0.00031 -0.00099

O6 moved by 0.01474 -0.00281 0.00000; energy -177979.806864
Na1 0.00818 -0.00026 0.00038
Na2 -0.00019 -0.00024 -0.00148
Na3 0.01131 -0.00160 0.00069
Na4 0.00030 0.00026 -0.00222
Na5 -0.00616 -0.00003 -0.00141
Na6 -0.00095 -0.00044 0.00192
Ag1 0.00017 0.00004 0.00025
Ag2 0.00254 -0.00012 0.00386
Ag3 -0.00019 0.00067 -0.00042
Ag4 -0.00044 -0.00001 0.00032
Ag5 -0.00076 -0.00039 -0.00381
Ag6 0.00050 -0.00004 0.00027
In1 -0.00131 0.00015 0.00174
In2 0.04794 -0.01129 0.01774
In3 0.00333 0.00028 -0.00024
In4 0.05233 -0.00058 -0.01304
In5 -0.00198 0.00022 -0.00343
In6 -0.02827 0.00021 -0.00357
O1 -0.00255 -0.00043 -0.00493
O2 0.03263 -0.00136 0.00320
O3 -0.01430 -0.00344 -0.02315
O4 0.00106 -0.00040 0.00069
O5 0.00063 -0.00011 0.00571
O6 -0.15849 0.01826 0.00217
O7 0.01055 0.00026 -0.00291
O8 -0.00207 0.00012 0.00227
O9 0.00286 0.00004 -0.00193
O10 0.03149 -0.00082 -0.00299
O11 0.01022 0.00056 0.02251
O12 0.00143 -0.00014 0.00192
Hg1 0.00067 0.00040 -0.00081
Hg2 -0.00036 -0.00033 0.00000
Hg3 0.00050 0.00001 0.00036
Hg4 -0.00071 0.00011 -0.00037
Hg5 0.00047 0.00012 0.00095
Hg6 -0.00040 0.00032 -0.00026

O6 moved by -0.00146 0.00117 -0.01488; energy -177979.806870
Na1 -0.00371 0.00022 -0.00613
Na2 -0.00047 -0.00024 0.00242
Na3 0.00130 0.00089 -0.00771
Na4 0.00074 0.00026 0.00132
Na5 0.00253 0.00000 -0.00213
Na6 -0.00099 -0.00042 0.00145
Ag1 0.00030 0.00005 0.00015
Ag2 0.00203 0.00001 0.00647
Ag3 -0.00039 0.00069 -0.00059
Ag4 -0.00010 0.00000 0.00043
Ag5 -0.00024 -0.00047 0.00524
Ag6 0.00019 -0.00004 0.00044
In1 -0.00422 0.00016 0.00619
In2 -0.03250 0.00559 -0.07611
In3 0.00026 0.00029 0.01272
In4 0.02549 0.00085 -0.04750
In5 0.00404 0.00022 0.00593
In6 0.00515 0.00008 -0.01263
O1 0.00550 -0.00007 -0.01474
O2 -0.00052 0.00029 0.01299
O3 0.01568 0.00002 -0.02201
O4 0.00196 -0.00039 -0.00687
O5 -0.00626 -0.00017 -0.00979
O6 0.01043 -0.00790 0.15709
O7 0.00149 0.00032 0.00547
O8 -0.00046 0.00011 -0.00626
O9 0.00020 0.00005 -0.00148
O10 -0.00765 0.00077 0.01278
O11 -0.01857 -0.00163 -0.01472
O12 -0.00075 -0.00013 -0.00404
Hg1 0.00033 0.00037 -0.00070
Hg2 -0.00056 -0.00035 0.00302
Hg3 0.00049 -0.00002 -0.00011
Hg4 -0.00051 0.00009 -0.00066
Hg5 0.00046 0.00010 0.00006
Hg6 -0.00066 0.00041 0.00000

O6 moved by 0.00146 -0.00117 0.01488; energy -177979.806842
Na1 0.00448 -0.00008 0.00695
Na2 0.00017 -0.00024 -0.00485
Na3 -0.00196 -0.00065 0.00830
Na4 -0.00005 0.00026 -0.00564
Na5 -0.00232 -0.00002 0.00306
Na6 0.00208 -0.00043 -0.00128
Ag1 0.00007 0.00004 0.00063
Ag2 -0.00190 -0.00001 -0.00530
Ag3 -0.00010 0.00065 0.00004
Ag4 -0.00066 -0.00004 0.00028
Ag5 -0.00047 -0.00040 -0.00298
Ag6 0.00038 -0.00003 0.00010
In1 0.00487 0.00015 -0.00596
In2 0.03278 -0.00448 0.08141
In3 -0.00167 0.00029 -0.01405
In4 -0.02405 0.00002 0.05161
In5 -0.00295 0.00022 -0.00759
In6 -0.00637 0.00015 0.01194
O1 -0.00504 -0.00027 0.01403
O2 0.00028 -0.00065 -0.01349
O3 -0.01723 -0.00200 0.01864
O4 -0.00063 -0.00039 0.00985
O5 0.00635 -0.00013 0.00879
O6 -0.01047 0.00759 -0.16099
O7 -0.00153 0.00028 -0.00494
O8 -0.00094 0.00011 0.00914
O9 -0.00108 0.00005 -0.00010
O10 0.00682 -0.00018 -0.01438
O11 0.01930 -0.00033 0.01277
O12 0.00154 -0.00014 0.00680
Hg1 0.00102 0.00043 -0.00009
Hg2 -0.00012 -0.00031 -0.00291
Hg3 0.00037 0.00004 0.00033
Hg4 -0.00080 0.00014 -0.00028
Hg5 0.00065 0.00013 0.00137
Hg6 -0.00082 0.00022 -0.00125

O7 moved by 0.00000 -0.01500 0.00000; energy -177979.807115
Na1 0.00019 0.00004 0.00056
Na2 -0.00015 -0.00024 -0.00122
Na3 -0.00009 -0.00008 0.00068
Na4 0.00034 0.00026 -0.00216
Na5 0.00010 0.00002 0.00049
Na6 0.00104 -0.03246 0.00112
Ag1 0.00018 0.00003 0.00039
Ag2 0.00008 -0.00005 0.00060
Ag3 -0.00025 0.00070 -0.00027
Ag4 -0.00038 0.00000 0.00035
Ag5 -0.00035 -0.00001 0.00112
Ag6 0.00028 -0.00002 0.00027
In1 0.00033 0.00016 0.00011
In2 -0.00084 0.00130 0.00188
In3 -0.00071 0.00029 -0.00070
In4 0.00095 -0.00489 0.00206
In5 0.00054 0.00022 -0.00083
In6 -0.00246 -0.06817 -0.00247
O1 0.00021 -0.00018 -0.00032
O2 0.00002 0.00774 -0.00014
O3 -0.00058 -0.00763 -0.00185
O4 0.00066 -0.00039 0.00150
O5 0.00007 -0.00024 -0.00048
O6 0.00041 -0.00067 -0.00133
O7 0.00143 0.12456 0.00136
O8 -0.00070 0.00011 0.00145
O9 -0.00045 0.00009 -0.00081
O10 -0.00024 -0.01503 -0.00107
O11 0.00001 -0.00613 -0.00107
O12 0.00040 -0.00013 0.00139
Hg1 0.00068 0.00040 -0.00039
Hg2 -0.00034 -0.00034 0.00005
Hg3 0.00043 0.00001 0.00012
Hg4 -0.00066 0.00032 -0.00048
Hg5 0.00056 0.00011 0.00071
Hg6 -0.00074 0.00030 -0.00063

O7 moved by 0.00000 0.01500 0.00000; energy -177979.807124
Na1 0.00019 0.00011 0.00056
Na2 -0.00015 -0.00024 -0.00122
Na3 -0.00009 0.00018 0.00069
Na4 0.00035 0.00026 -0.00216
Na5 0.00010 -0.00003 0.00049
Na6 0.00101 0.03161 0.00100
Ag1 0.00018 0.00006 0.00039
Ag2 0.00008 0.00006 0.00061
Ag3 -0.00025 0.00064 -0.00027
Ag4 -0.00038 -0.00004 0.00036
Ag5 -0.00035 -0.00086 0.00110
Ag6 0.00029 -0.00005 0.00027
In1 0.00034 0.00015 0.00011
In2 -0.00086 0.00055 0.00190
In3 -0.00071 0.00029 -0.00070
In4 0.00102 0.00573 0.00203
In5 0.00054 0.00022 -0.00083
In6 -0.00263 0.06840 -0.00272
O1 0.00021 -0.00016 -0.00032
O2 0.00004 -0.00810 -0.00011
O3 -0.00058 0.00571 -0.00187
O4 0.00066 -0.00039 0.00150
O5 0.00007 -0.00007 -0.00048
O6 0.00042 -0.00022 -0.00133
O7 0.00158 -0.12397 0.00169
O8 -0.00070 0.00012 0.00146
O9 -0.00045 0.00000 -0.00080
O10 -0.00024 0.01562 -0.00104
O11 -0.00003 0.00413 -0.00108
O12 0.00040 -0.00014 0.00139
Hg1 0.00067 0.00039 -0.00040
Hg2 -0.00034 -0.00033 0.00005
Hg3 0.00043 0.00001 0.00010
Hg4 -0.00065 -0.00009 -0.00046
Hg5 0.00055 0.00011 0.00073
Hg6 -0.00074 0.00033 -0.00063

O7 moved by -0.01474 0.00281 0.00000; energy -177979.806881
Na1 0.00200 0.00008 0.00277
Na2 -0.00020 -0.00024 -0.00131
Na3 0.00198 0.00008 -0.00107
Na4 0.00038 0.00026 -0.00218
Na5 -0.00387 -0.00001 0.00000
Na6 -0.01172 0.00541 -0.00860
Ag1 0.00017 0.00005 -0.00009
Ag2 0.00351 -0.00004 0.00621
Ag3 -0.00006 0.00067 -0.00018
Ag4 -0.00053 -0.00001 0.00033
Ag5 -0.00033 -0.00053 -0.00514
Ag6 0.00046 -0.00004 0.00022
In1 0.00019 0.00015 0.00092
In2 0.02511 0.00086 0.00203
In3 0.00032 0.00029 -0.00068
In4 -0.04683 0.00149 0.02185
In5 -0.00040 0.00022 -0.00185
In6 -0.05500 0.01376 -0.02474
O1 -0.00089 -0.00017 -0.00128
O2 -0.01167 -0.00172 -0.01801
O3 -0.03412 0.00029 -0.00634
O4 0.00066 -0.00039 0.00130
O5 -0.00026 -0.00014 0.00138
O6 -0.01018 -0.00041 0.00118
O7 0.15491 -0.02364 0.01416
O8 -0.00102 0.00011 0.00175
O9 0.00101 0.00004 -0.00149
O10 0.01377 0.00313 0.01442
O11 -0.02819 0.00001 0.00295
O12 0.00070 -0.00014 0.00147
Hg1 0.00035 0.00040 -0.00106
Hg2 -0.00039 -0.00035 0.00000
Hg3 0.00051 0.00000 0.00051
Hg4 -0.00083 0.00005 0.00005
Hg5 0.00049 0.00012 0.00101
Hg6 -0.00002 0.00038 -0.00049

O7 moved by 0.01474 -0.00281 0.00000; energy -177979.806845
Na1 -0.00162 0.00007 -0.00163
Na2 -0.00009 -0.00024 -0.00114
Na3 -0.00211 0.00003 0.00244
Na4 0.00030 0.00026 -0.00214
Na5 0.00403 0.00000 0.00096
Na6 0.01275 -0.00661 0.00907
Ag1 0.00019 0.00004 0.00088
Ag2 -0.00337 0.00005 -0.00509
Ag3 -0.00044 0.00067 -0.00037
Ag4 -0.00023 -0.00002 0.00037
Ag5 -0.00036 -0.00034 0.00736
Ag6 0.00011 -0.00003 0.00032
In1 0.00047 0.00016 -0.00069
In2 -0.02686 0.00100 0.00178
In3 -0.00171 0.00029 -0.00072
In4 0.05410 -0.00048 -0.02126
In5 0.00147 0.00022 0.00016
In6 0.05315 -0.01202 0.02224
O1 0.00130 -0.00017 0.00063
O2 0.01147 0.00127 0.01729
O3 0.03338 -0.00228 0.00279
O4 0.00067 -0.00039 0.00172
O5 0.00040 -0.00017 -0.00230
O6 0.01089 -0.00049 -0.00387
O7 -0.15875 0.02310 -0.00863
O8 -0.00039 0.00011 0.00117
O9 -0.00188 0.00005 -0.00012
O10 -0.01501 -0.00261 -0.01607
O11 0.02831 -0.00197 -0.00517
O12 0.00010 -0.00013 0.00131
Hg1 0.00101 0.00040 0.00026
Hg2 -0.00029 -0.00031 0.00009
Hg3 0.00036 0.00002 -0.00029
Hg4 -0.00048 0.00019 -0.00098
Hg5 0.00062 0.00011 0.00043
Hg6 -0.00146 0.00025 -0.00077

O7 moved by -0.00146 0.00117 -0.01488; energy -177979.806786
Na1 0.00176 0.00008 0.00412
Na2 -0.00048 -0.00024 0.00123
Na3 -0.00281 0.00006 0.00404
Na4 0.00072 0.00026 0.00033
Na5 0.00133 -0.00001 0.00671
Na6 -0.01027 0.00198 -0.02532
Ag1 0.00008 0.00004 0.00052
Ag2 -0.00009 0.00003 -0.00249
Ag3 -0.00070 0.00068 -0.00061
Ag4 -0.00006 -0.00004 0.00015
Ag5 -0.00118 -0.00046 -0.00240
Ag6 0.00021 -0.00001 0.00066
In1 0.00140 0.00016 0.00608
In2 0.00596 0.00090 -0.01294
In3 -0.00157 0.00029 0.00474
In4 0.02207 0.00082 -0.05263
In5 0.00037 0.00022 0.00530
In6 -0.03497 0.00596 -0.07886
O1 0.00006 -0.00017 -0.00465
O2 -0.02180 -0.00083 -0.00963
O3 -0.00497 -0.00046 0.01463
O4 0.00005 -0.00039 -0.00345
O5 0.00102 -0.00014 -0.00642
O6 0.00263 -0.00043 0.00383
O7 0.02700 -0.00979 0.16613
O8 0.00010 0.00011 -0.00340
O9 -0.00124 0.00004 -0.00660
O10 0.01864 0.00152 -0.01947
O11 -0.00348 -0.00060 0.01503
O12 0.00025 -0.00014 -0.00301
Hg1 0.00048 0.00038 -0.00074
Hg2 -0.00049 -0.00033 0.00214
Hg3 0.00090 0.00005 -0.00104
Hg4 -0.00042 0.00012 -0.00192
Hg5 0.00036 0.00009 0.00028
Hg6 -0.00086 0.00026 -0.00037

O7 moved by 0.00146 -0.00117 0.01488; energy -177979.806805
Na1 -0.00138 0.00007 -0.00300
Na2 0.00019 -0.00024 -0.00368
Na3 0.00264 0.00004 -0.00268
Na4 -0.00003 0.00026 -0.00466
Na5 -0.00114 -0.00001 -0.00572
Na6 0.01219 -0.00316 0.02674
Ag1 0.00029 0.00004 0.00026
Ag2 0.00025 -0.00002 0.00373
Ag3 0.00021 0.00066 0.00006
Ag4 -0.00071 0.00001 0.00056
Ag5 0.00051 -0.00041 0.00469
Ag6 0.00036 -0.00006 -0.00012
In1 -0.00073 0.00016 -0.00586
In2 -0.00766 0.00096 0.01650
In3 0.00016 0.00029 -0.00614
In4 -0.01821 -0.00002 0.05613
In5 0.00071 0.00022 -0.00698
In6 0.03172 -0.00497 0.07677
O1 0.00035 -0.00017 0.00401
O2 0.02128 0.00043 0.00896
O3 0.00363 -0.00146 -0.01835
O4 0.00128 -0.00038 0.00645
O5 -0.00087 -0.00016 0.00547
O6 -0.00183 -0.00047 -0.00643
O7 -0.02719 0.00995 -0.16453
O8 -0.00150 0.00011 0.00631
O9 0.00035 0.00005 0.00500
O10 -0.01920 -0.00085 0.01754
O11 0.00391 -0.00140 -0.01726
O12 0.00054 -0.00013 0.00580
Hg1 0.00087 0.00042 -0.00005
Hg2 -0.00019 -0.00033 -0.00205
Hg3 -0.00004 -0.00003 0.00127
Hg4 -0.00087 0.00011 0.00098
Hg5 0.00074 0.00014 0.00116
Hg6 -0.00062 0.00036 -0.00089

O8 moved by 0.00000 -0.01500 0.00000; energy -177979.807144
Na1 0.00020 0.00004 0.00057
Na2 -0.00066 -0.03140 -0.00210
Na3 -0.00010 0.00008 0.00069
Na4 0.00033 0.00011 -0.00216
Na5 0.00010 -0.00013 0.00049
Na6 0.00054 -0.00042 0.00008
Ag1 0.00019 0.00001 0.00040
Ag2 0.00007 0.00000 0.00059
Ag3 -0.00025 0.00066 -0.00028
Ag4 -0.00038 -0.00019 0.00035
Ag5 -0.00035 -0.00043 0.00113
Ag6 0.00029 -0.00014 0.00027
In1 0.00033 0.00053 0.00007
In2 -0.00086 0.00093 0.00184
In3 0.00129 -0.06367 0.00149
In4 0.00124 0.00042 0.00193
In5 0.00077 -0.00527 -0.00092
In6 -0.00059 0.00011 -0.00043
O1 0.00010 0.00684 -0.00043
O2 -0.00009 -0.00019 -0.00023
O3 -0.00059 -0.00095 -0.00183
O4 0.00086 -0.00505 0.00148
O5 -0.00014 -0.01524 -0.00023
O6 0.00042 -0.00041 -0.00133
O7 -0.00003 0.00029 0.00030
O8 -0.00227 0.12083 0.00015
O9 -0.00045 -0.00015 -0.00080
O10 -0.00046 0.00021 -0.00080
O11 0.00017 -0.00101 -0.00110
O12 0.00040 -0.00680 0.00140
Hg1 0.00068 0.00039 -0.00040
Hg2 -0.00033 -0.00041 0.00005
Hg3 0.00044 0.00000 0.00012
Hg4 -0.00066 0.00009 -0.00047
Hg5 0.00055 0.00005 0.00072
Hg6 -0.00075 0.00027 -0.00063

O8 moved by 0.00000 0.01500 0.00000; energy -177979.807149
Na1 0.00019 0.00010 0.00057
Na2 -0.00068 0.03092 -0.00219
Na3 -0.00009 0.00002 0.00069
Na4 0.00033 0.00041 -0.00217
Na5 0.00010 0.00012 0.00050
Na6 0.00055 -0.00042 0.00008
Ag1 0.00018 0.00008 0.00039
Ag2 0.00007 0.00000 0.00060
Ag3 -0.00025 0.00068 -0.00027
Ag4 -0.00039 0.00015 0.00036
Ag5 -0.00036 -0.00044 0.00113
Ag6 0.00029 0.00007 0.00027
In1 0.00031 -0.00022 0.00008
In2 -0.00086 0.00093 0.00185
In3 0.00110 0.06424 0.00118
In4 0.00125 0.00042 0.00194
In5 0.00082 0.00571 -0.00094
In6 -0.00059 0.00012 -0.00042
O1 0.00012 -0.00719 -0.00040
O2 -0.00009 -0.00017 -0.00023
O3 -0.00059 -0.00096 -0.00183
O4 0.00082 0.00427 0.00150
O5 -0.00014 0.01493 -0.00022
O6 0.00041 -0.00049 -0.00133
O7 -0.00003 0.00030 0.00030
O8 -0.00202 -0.12059 0.00046
O9 -0.00044 0.00025 -0.00081
O10 -0.00046 0.00038 -0.00080
O11 0.00018 -0.00099 -0.00110
O12 0.00038 0.00653 0.00141
Hg1 0.00068 0.00041 -0.00039
Hg2 -0.00036 -0.00025 0.00008
Hg3 0.00043 0.00001 0.00011
Hg4 -0.00065 0.00015 -0.00047
Hg5 0.00056 0.00018 0.00072
Hg6 -0.00073 0.00036 -0.00063

O8 moved by -0.01474 0.00281 0.00000; energy -177979.806913
Na1 0.00200 0.00008 0.00215
Na2 -0.01381 0.00580 -0.00897
Na3 -0.00415 0.00005 -0.00056
Na4 0.00556 0.00029 0.00106
Na5 0.00213 0.00001 -0.00201
Na6 0.00048 -0.00042 -0.00025
Ag1 0.00010 0.00004 0.00050
Ag2 0.00005 0.00000 0.00019
Ag3 -0.00023 0.00067 -0.00088
Ag4 -0.00081 0.00001 -0.00048
Ag5 -0.00032 -0.00045 0.00073
Ag6 0.00091 -0.00002 -0.00048
In1 0.02779 0.00009 -0.00014
In2 -0.00093 0.00093 0.00169
In3 -0.05596 0.01166 -0.02271
In4 0.00015 0.00042 0.00004
In5 -0.04688 0.00114 0.01741
In6 0.00058 0.00011 -0.00126
O1 -0.00959 -0.00146 -0.01678
O2 -0.00126 -0.00018 -0.00034
O3 -0.00012 -0.00096 -0.00088
O4 -0.02802 0.00048 0.00237
O5 0.01545 0.00270 0.01612
O6 0.00178 -0.00045 -0.00123
O7 -0.00034 0.00030 0.00113
O8 0.15137 -0.02210 0.01223
O9 -0.01187 0.00008 0.00259
O10 -0.00074 0.00031 0.00187
O11 0.00009 -0.00100 -0.00054
O12 -0.03316 0.00118 0.00132
Hg1 0.00075 0.00041 -0.00008
Hg2 -0.00014 -0.00030 -0.00286
Hg3 0.00060 0.00000 0.00062
Hg4 -0.00086 0.00012 -0.00044
Hg5 -0.00002 0.00012 -0.00060
Hg6 -0.00058 0.00035 -0.00055

O8 moved by 0.01474 -0.00281 0.00000; energy -177979.806911
Na1 -0.00161 0.00007 -0.00101
Na2 0.01351 -0.00589 0.00615
Na3 0.00401 0.00006 0.00197
Na4 -0.00484 0.00024 -0.00535
Na5 -0.00197 -0.00003 0.00300
Na6 0.00061 -0.00042 0.00041
Ag1 0.00027 0.00005 0.00028
Ag2 0.00009 0.00000 0.00100
Ag3 -0.00026 0.00067 0.00033
Ag4 0.00005 -0.00005 0.00119
Ag5 -0.00039 -0.00042 0.00154
Ag6 -0.00035 -0.00006 0.00104
In1 -0.02708 0.00023 0.00022
In2 -0.00080 0.00093 0.00200
In3 0.05533 -0.01255 0.02300
In4 0.00236 0.00042 0.00386
In5 0.04355 -0.00087 -0.01602
In6 -0.00178 0.00012 0.00041
O1 0.01001 0.00119 0.01637
O2 0.00109 -0.00019 -0.00011
O3 -0.00107 -0.00096 -0.00279
O4 0.02954 -0.00130 0.00067
O5 -0.01498 -0.00294 -0.01704
O6 -0.00097 -0.00044 -0.00143
O7 0.00029 0.00030 -0.00053
O8 -0.14941 0.02340 -0.01398
O9 0.01109 0.00001 -0.00415
O10 -0.00018 0.00028 -0.00351
O11 0.00026 -0.00100 -0.00167
O12 0.03354 -0.00138 0.00142
Hg1 0.00061 0.00039 -0.00071
Hg2 -0.00055 -0.00036 0.00301
Hg3 0.00026 0.00002 -0.00040
Hg4 -0.00046 0.00011 -0.00050
Hg5 0.00113 0.00010 0.00203
Hg6 -0.00091 0.00028 -0.00070

O8 moved by -0.00146 0.00117 -0.01488; energy -177979.806830
Na1 0.00179 0.00008 0.00566
Na2 -0.01282 0.00239 -0.02826
Na3 0.00113 0.00005 0.00843
Na4 0.00179 0.00027 -0.00672
Na5 -0.00269 0.00000 0.00533
Na6 0.00064 -0.00042 0.00256
Ag1 0.00018 0.00006 0.00035
Ag2 0.00084 -0.00003 0.00384
Ag3 -0.00048 0.00067 -0.00012
Ag4 -0.00001 0.00002 -0.00112
Ag5 -0.00038 -0.00043 0.00438
Ag6 -0.00025 -0.00004 0.00077
In1 0.00793 0.00012 -0.01221
In2 -0.00009 0.00093 0.01005
In3 -0.03149 0.00508 -0.07301
In4 0.00220 0.00042 0.00998
In5 0.01647 0.00068 -0.05256
In6 -0.00234 0.00011 0.00609
O1 -0.02037 -0.00072 -0.01131
O2 0.00001 -0.00018 -0.00627
O3 -0.00183 -0.00095 -0.00880
O4 -0.00395 -0.00002 0.01584
O5 0.01878 0.00097 -0.02102
O6 -0.00028 -0.00045 -0.00895
O7 0.00023 0.00030 -0.00450
O8 0.02762 -0.00927 0.15956
O9 0.00218 0.00006 0.00237
O10 0.00016 0.00030 -0.00832
O11 0.00036 -0.00100 -0.00825
O12 -0.00470 0.00038 0.01851
Hg1 0.00024 0.00035 -0.00063
Hg2 -0.00097 -0.00034 -0.00105
Hg3 0.00046 -0.00003 -0.00022
Hg4 -0.00035 0.00008 -0.00050
Hg5 0.00062 0.00010 0.00037
Hg6 -0.00060 0.00045 -0.00026

O8 moved by 0.00146 -0.00117 0.01488; energy -177979.806859
Na1 -0.00141 0.00007 -0.00450
Na2 0.01167 -0.00256 0.02466
Na3 -0.00130 0.00005 -0.00704
Na4 -0.00109 0.00025 0.00232
Na5 0.00288 -0.00002 -0.00431
Na6 0.00045 -0.00043 -0.00239
Ag1 0.00019 0.00003 0.00044
Ag2 -0.00069 0.00003 -0.00264
Ag3 -0.00002 0.00067 -0.00042
Ag4 -0.00075 -0.00005 0.00181
Ag5 -0.00033 -0.00044 -0.00211
Ag6 0.00079 -0.00003 -0.00020
In1 -0.00730 0.00019 0.01259
In2 -0.00163 0.00093 -0.00634
In3 0.03209 -0.00522 0.07278
In4 0.00030 0.00042 -0.00607
In5 -0.01677 -0.00020 0.05139
In6 0.00115 0.00011 -0.00692
O1 0.02112 0.00040 0.01085
O2 -0.00018 -0.00019 0.00579
O3 0.00065 -0.00097 0.00512
O4 0.00521 -0.00076 -0.01284
O5 -0.01899 -0.00135 0.02037
O6 0.00110 -0.00044 0.00627
O7 -0.00029 0.00030 0.00510
O8 -0.02877 0.00990 -0.15775
O9 -0.00306 0.00003 -0.00406
O10 -0.00109 0.00029 0.00669
O11 0.00000 -0.00100 0.00602
O12 0.00563 -0.00065 -0.01568
Hg1 0.00111 0.00044 -0.00016
Hg2 0.00026 -0.00032 0.00117
Hg3 0.00040 0.00005 0.00044
Hg4 -0.00096 0.00015 -0.00044
Hg5 0.00049 0.00012 0.00106
Hg6 -0.00088 0.00018 -0.00100

O9 moved by 0.00000 -0.01500 0.00000; energy -177979.807332
Na1 0.00022 -0.00191 0.00054
Na2 -0.00015 -0.00035 -0.00122
Na3 -0.00007 -0.00005 0.00069
Na4 0.00035 0.00028 -0.00216
Na5 0.00039 -0.01230 0.00101
Na6 0.00054 -0.00042 0.00008
Ag1 0.00018 0.00004 0.00039
Ag2 0.00007 0.00000 0.00059
Ag3 -0.00025 0.00066 -0.00027
Ag4 -0.00038 -0.00004 0.00035
Ag5 -0.00035 -0.00044 0.00113
Ag6 0.00029 -0.00005 0.00027
In1 -0.00126 -0.06024 -0.00172
In2 -0.00086 0.00088 0.00184
In3 -0.00068 0.00076 -0.00065
In4 0.00125 0.00040 0.00194
In5 0.00024 -0.00493 -0.00072
In6 -0.00060 0.00003 -0.00042
O1 0.00004 -0.00548 -0.00032
O2 -0.00009 -0.00157 -0.00020
O3 -0.00059 -0.00097 -0.00183
O4 0.00077 0.00889 0.00159
O5 0.00010 -0.00648 -0.00050
O6 0.00040 -0.00046 -0.00132
O7 -0.00003 0.00034 0.00030
O8 -0.00071 -0.00009 0.00146
O9 0.00094 0.09586 0.00053
O10 -0.00047 0.00057 -0.00083
O11 0.00017 -0.00107 -0.00110
O12 0.00060 -0.01244 0.00116
Hg1 0.00068 0.00040 -0.00039
Hg2 -0.00034 -0.00038 0.00004
Hg3 0.00043 0.00000 0.00011
Hg4 -0.00066 0.00012 -0.00047
Hg5 0.00055 0.00012 0.00071
Hg6 -0.00074 0.00031 -0.00063

O9 moved by 0.00000 0.01500 0.00000; energy -177979.807334
Na1 0.00021 0.00206 0.00054
Na2 -0.00015 -0.00013 -0.00122
Na3 -0.00007 0.00015 0.00068
Na4 0.00036 0.00025 -0.00216
Na5 0.00035 0.01228 0.00091
Na6 0.00055 -0.00042 0.00008
Ag1 0.00018 0.00005 0.00039
Ag2 0.00007 0.00000 0.00059
Ag3 -0.00025 0.00067 -0.00027
Ag4 -0.00038 0.00000 0.00035
Ag5 -0.00036 -0.00043 0.00113
Ag6 0.00028 -0.00002 0.00027
In1 -0.00154 0.06056 -0.00214
In2 -0.00086 0.00097 0.00184
In3 -0.00071 -0.00018 -0.00064
In4 0.00126 0.00043 0.00194
In5 0.00032 0.00536 -0.00076
In6 -0.00060 0.00019 -0.00042
O1 -0.00001 0.00513 -0.00031
O2 -0.00009 0.00121 -0.00020
O3 -0.00059 -0.00095 -0.00183
O4 0.00081 -0.00967 0.00164
O5 0.00007 0.00618 -0.00049
O6 0.00041 -0.00043 -0.00132
O7 -0.00003 0.00025 0.00030
O8 -0.00070 0.00031 0.00145
O9 0.00124 -0.09576 0.00100
O10 -0.00047 0.00002 -0.00083
O11 0.00017 -0.00093 -0.00110
O12 0.00059 0.01217 0.00117
Hg1 0.00068 0.00040 -0.00039
Hg2 -0.00034 -0.00028 0.00004
Hg3 0.00043 0.00001 0.00011
Hg4 -0.00066 0.00012 -0.00047
Hg5 0.00056 0.00010 0.00072
Hg6 -0.00074 0.00032 -0.00063

O9 moved by -0.01474 0.00281 0.00000; energy -177979.806860
Na1 -0.00555 0.00044 -0.00086
Na2 0.00181 -0.00022 -0.00354
Na3 0.00642 0.00007 0.00285
Na4 -0.00332 0.00026 -0.00263
Na5 -0.01235 0.00222 -0.00079
Na6 0.00058 -0.00042 0.00038
Ag1 0.00019 0.00005 0.00050
Ag2 0.00014 0.00000 0.00080
Ag3 -0.00021 0.00067 -0.00015
Ag4 -0.00022 -0.00001 0.00072
Ag5 -0.00040 -0.00043 0.00108
Ag6 0.00029 -0.00003 0.00023
In1 -0.05228 0.01229 -0.01750
In2 0.00076 0.00094 0.00040
In3 0.02843 0.00019 0.00166
In4 0.00400 0.00042 0.00496
In5 -0.04747 0.00124 0.01492
In6 -0.00508 0.00013 -0.00076
O1 -0.03132 0.00087 -0.00384
O2 0.00256 0.00008 0.00459
O3 -0.00175 -0.00096 -0.00271
O4 -0.00965 -0.00220 -0.02043
O5 -0.03306 0.00104 0.00202
O6 -0.00290 -0.00045 -0.00035
O7 0.00141 0.00029 -0.00062
O8 -0.01222 0.00014 0.00514
O9 0.15794 -0.01864 0.00290
O10 -0.00115 0.00024 -0.00769
O11 -0.00015 -0.00099 -0.00027
O12 0.01400 0.00213 0.01792
Hg1 0.00070 0.00040 -0.00054
Hg2 0.00027 -0.00032 0.00168
Hg3 0.00045 0.00002 -0.00007
Hg4 -0.00059 0.00012 -0.00050
Hg5 0.00063 0.00011 0.00114
Hg6 -0.00091 0.00029 -0.00063

O9 moved by 0.01474 -0.00281 0.00000; energy -177979.806833
Na1 0.00531 -0.00030 0.00246
Na2 -0.00208 -0.00026 0.00110
Na3 -0.00661 0.00003 -0.00151
Na4 0.00399 0.00026 -0.00172
Na5 0.01267 -0.00244 0.00207
Na6 0.00051 -0.00042 -0.00022
Ag1 0.00017 0.00004 0.00028
Ag2 0.00000 0.00000 0.00039
Ag3 -0.00029 0.00067 -0.00039
Ag4 -0.00054 -0.00002 -0.00001
Ag5 -0.00031 -0.00044 0.00119
Ag6 0.00028 -0.00004 0.00031
In1 0.05242 -0.01064 0.01629
In2 -0.00252 0.00092 0.00327
In3 -0.02990 0.00038 -0.00289
In4 -0.00148 0.00041 -0.00109
In5 0.05330 -0.00063 -0.01979
In6 0.00392 0.00010 -0.00006
O1 0.03151 -0.00116 0.00315
O2 -0.00269 -0.00044 -0.00510
O3 0.00056 -0.00096 -0.00094
O4 0.01099 0.00133 0.02317
O5 0.03363 -0.00140 -0.00294
O6 0.00373 -0.00045 -0.00227
O7 -0.00148 0.00031 0.00123
O8 0.01073 0.00008 -0.00229
O9 -0.16235 0.01761 -0.00038
O10 0.00020 0.00035 0.00610
O11 0.00051 -0.00101 -0.00194
O12 -0.01349 -0.00246 -0.01518
Hg1 0.00065 0.00039 -0.00025
Hg2 -0.00095 -0.00034 -0.00156
Hg3 0.00042 0.00000 0.00030
Hg4 -0.00072 0.00011 -0.00044
Hg5 0.00048 0.00012 0.00030
Hg6 -0.00058 0.00034 -0.00063

O9 moved by -0.00146 0.00117 -0.01488; energy -177979.806846
Na1 -0.00549 0.00023 -0.00475
Na2 -0.00255 -0.00023 0.00130
Na3 0.00232 0.00006 -0.00221
Na4 0.00170 0.00026 0.00314
Na5 0.00019 0.00092 -0.01028
Na6 0.00079 -0.00042 0.00292
Ag1 0.00029 0.00005 0.00017
Ag2 0.00074 -0.00001 0.00393
Ag3 -0.00040 0.00069 -0.00058
Ag4 -0.00016 0.00000 0.00058
Ag5 -0.00021 -0.00044 0.00493
Ag6 0.00028 -0.00003 0.00043
In1 -0.03433 0.00545 -0.07867
In2 -0.00549 0.00093 0.00834
In3 0.00590 0.00025 -0.01229
In4 0.00606 0.00042 0.00882
In5 0.02522 0.00061 -0.05128
In6 -0.00060 0.00012 0.01216
O1 0.00001 0.00024 0.01282
O2 0.00563 -0.00008 -0.01437
O3 -0.00302 -0.00095 -0.00841
O4 -0.02118 -0.00117 -0.01173
O5 -0.00557 0.00034 0.01332
O6 0.00119 -0.00045 -0.00205
O7 -0.00058 0.00029 -0.00551
O8 0.00156 0.00013 0.00475
O9 0.01744 -0.00794 0.16003
O10 -0.00752 0.00027 -0.01012
O11 0.00217 -0.00099 -0.01007
O12 0.01560 0.00084 -0.01606
Hg1 0.00040 0.00036 -0.00056
Hg2 -0.00013 -0.00034 0.00268
Hg3 0.00055 -0.00001 -0.00020
Hg4 -0.00052 0.00011 -0.00070
Hg5 0.00044 0.00010 -0.00024
Hg6 -0.00075 0.00040 -0.00023

O9 moved by 0.00146 -0.00117 0.01488; energy -177979.806837
Na1 0.00556 -0.00008 0.00615
Na2 0.00225 -0.00025 -0.00376
Na3 -0.00251 0.00004 0.00365
Na4 -0.00100 0.00026 -0.00746
Na5 0.00057 -0.00110 0.01212
Na6 0.00030 -0.00042 -0.00277
Ag1 0.00008 0.00004 0.00062
Ag2 -0.00060 0.00002 -0.00275
Ag3 -0.00010 0.00065 0.00004
Ag4 -0.00061 -0.00004 0.00013
Ag5 -0.00050 -0.00043 -0.00267
Ag6 0.00029 -0.00004 0.00011
In1 0.03303 -0.00442 0.07750
In2 0.00379 0.00092 -0.00465
In3 -0.00728 0.00033 0.01073
In4 -0.00359 0.00042 -0.00495
In5 -0.02294 -0.00021 0.04927
In6 -0.00058 0.00011 -0.01308
O1 0.00047 -0.00058 -0.01343
O2 -0.00584 -0.00029 0.01397
O3 0.00185 -0.00097 0.00476
O4 0.02209 0.00035 0.01449
O5 0.00562 -0.00065 -0.01427
O6 -0.00038 -0.00045 -0.00064
O7 0.00052 0.00030 0.00614
O8 -0.00298 0.00009 -0.00175
O9 -0.01771 0.00750 -0.16052
O10 0.00665 0.00032 0.00855
O11 -0.00183 -0.00101 0.00789
O12 -0.01449 -0.00105 0.01854
Hg1 0.00096 0.00043 -0.00022
Hg2 -0.00055 -0.00032 -0.00258
Hg3 0.00031 0.00003 0.00042
Hg4 -0.00079 0.00012 -0.00023
Hg5 0.00067 0.00013 0.00168
Hg6 -0.00074 0.00023 -0.00102

O10 moved by 0.00000 -0.01500 0.00000; energy -177979.807208
Na1 0.00018 -0.00003 0.00057
Na2 -0.00015 -0.00025 -0.00122
Na3 -0.00011 -0.00193 0.00071
Na4 0.00034 0.00026 -0.00216
Na5 -0.00019 -0.01339 0.00005
Na6 0.00054 -0.00057 0.00008
Ag1 0.00018 0.00004 0.00039
Ag2 0.00008 0.00040 0.00062
Ag3 -0.00025 0.00068 -0.00027
Ag4 -0.00038 -0.00002 0.00035
Ag5 -0.00035 -0.00038 0.00113
Ag6 0.00029 -0.00003 0.00027
In1 0.00033 0.00014 0.00011
In2 -0.00087 0.00135 0.00180
In3 -0.00071 0.00024 -0.00069
In4 0.00322 -0.06823 0.00435
In5 0.00054 0.00012 -0.00084
In6 -0.00045 -0.00602 -0.00048
O1 0.00021 -0.00019 -0.00033
O2 -0.00008 -0.00586 -0.00021
O3 -0.00071 0.00515 -0.00197
O4 0.00067 -0.00040 0.00150
O5 0.00008 -0.00161 -0.00050
O6 0.00062 -0.00646 -0.00134
O7 -0.00024 -0.01503 0.00056
O8 -0.00070 0.00003 0.00145
O9 -0.00044 0.00032 -0.00079
O10 -0.00215 0.11234 -0.00282
O11 0.00017 -0.00123 -0.00110
O12 0.00040 -0.00009 0.00139
Hg1 0.00068 0.00043 -0.00040
Hg2 -0.00034 -0.00033 0.00005
Hg3 0.00043 0.00001 0.00012
Hg4 -0.00066 0.00014 -0.00046
Hg5 0.00056 0.00011 0.00072
Hg6 -0.00074 0.00031 -0.00062

O10 moved by 0.00000 0.01500 0.00000; energy -177979.807214
Na1 0.00018 0.00018 0.00056
Na2 -0.00015 -0.00024 -0.00122
Na3 -0.00011 0.00203 0.00071
Na4 0.00034 0.00026 -0.00216
Na5 -0.00023 0.01337 -0.00003
Na6 0.00054 -0.00028 0.00008
Ag1 0.00018 0.00005 0.00039
Ag2 0.00007 -0.00039 0.00060
Ag3 -0.00025 0.00066 -0.00027
Ag4 -0.00038 -0.00001 0.00036
Ag5 -0.00035 -0.00049 0.00113
Ag6 0.00029 -0.00004 0.00027
In1 0.00033 0.00017 0.00011
In2 -0.00088 0.00051 0.00179
In3 -0.00071 0.00033 -0.00069
In4 0.00309 0.06906 0.00409
In5 0.00055 0.00032 -0.00084
In6 -0.00041 0.00625 -0.00048
O1 0.00021 -0.00015 -0.00033
O2 -0.00010 0.00550 -0.00021
O3 -0.00070 -0.00706 -0.00193
O4 0.00067 -0.00038 0.00150
O5 0.00008 0.00131 -0.00050
O6 0.00059 0.00557 -0.00134
O7 -0.00025 0.01563 0.00057
O8 -0.00070 0.00019 0.00145
O9 -0.00044 -0.00023 -0.00079
O10 -0.00195 -0.11175 -0.00253
O11 0.00018 -0.00077 -0.00110
O12 0.00039 -0.00018 0.00139
Hg1 0.00068 0.00037 -0.00039
Hg2 -0.00034 -0.00033 0.00005
Hg3 0.00043 0.00001 0.00011
Hg4 -0.00065 0.00009 -0.00047
Hg5 0.00056 0.00011 0.00071
Hg6 -0.00074 0.00032 -0.00063

O10 moved by -0.01474 0.00281 0.00000; energy -177979.806966
Na1 0.00667 0.00009 0.00248
Na2 -0.00033 -0.00024 -0.00120
Na3 -0.00594 0.00043 -0.00090
Na4 0.00043 0.00026 -0.00182
Na5 -0.01271 0.00264 -0.00170
Na6 -0.00214 -0.00040 -0.00120
Ag1 0.00021 0.00005 0.00023
Ag2 0.00187 -0.00011 0.00421
Ag3 -0.00019 0.00067 -0.00042
Ag4 -0.00041 -0.00001 0.00040
Ag5 -0.00030 -0.00045 -0.00049
Ag6 0.00040 -0.00004 0.00025
In1 0.00315 0.00016 0.00300
In2 0.02613 0.00085 0.00493
In3 0.00095 0.00030 -0.00208
In4 -0.05285 0.01263 -0.01541
In5 -0.00418 0.00024 -0.00092
In6 -0.03465 0.00119 0.00794
O1 -0.00310 -0.00017 0.00078
O2 -0.03288 0.00094 0.00279
O3 -0.00941 -0.00203 -0.02377
O4 -0.00063 -0.00039 0.00077
O5 0.00302 0.00012 0.00418
O6 -0.03163 0.00067 -0.00532
O7 0.01451 0.00319 0.01765
O8 -0.00099 0.00013 0.00211
O9 -0.00110 0.00000 -0.00777
O10 0.14451 -0.02023 0.00731
O11 -0.01022 -0.00095 0.00335
O12 0.00177 -0.00014 0.00049
Hg1 0.00066 0.00039 -0.00061
Hg2 -0.00035 -0.00034 0.00010
Hg3 0.00041 0.00000 0.00042
Hg4 -0.00070 0.00010 -0.00035
Hg5 0.00053 0.00012 0.00078
Hg6 -0.00048 0.00034 -0.00022

O10 moved by 0.01474 -0.00281 0.00000; energy -177979.806961
Na1 -0.00627 0.00005 -0.00131
Na2 0.00003 -0.00024 -0.00124
Na3 0.00643 -0.00031 0.00177
Na4 0.00025 0.00026 -0.00250
Na5 0.01274 -0.00242 0.00237
Na6 0.00325 -0.00045 0.00139
Ag1 0.00015 0.00004 0.00056
Ag2 -0.00173 0.00012 -0.00303
Ag3 -0.00031 0.00067 -0.00013
Ag4 -0.00035 -0.00003 0.00031
Ag5 -0.00041 -0.00042 0.00274
Ag6 0.00017 -0.00003 0.00030
In1 -0.00250 0.00015 -0.00276
In2 -0.02782 0.00101 -0.00142
In3 -0.00232 0.00028 0.00069
In4 0.05584 -0.01323 0.02079
In5 0.00522 0.00020 -0.00079
In6 0.02968 -0.00108 -0.00631
O1 0.00350 -0.00018 -0.00147
O2 0.03232 -0.00124 -0.00326
O3 0.00822 0.00019 0.02033
O4 0.00196 -0.00039 0.00223
O5 -0.00291 -0.00043 -0.00507
O6 0.03270 -0.00162 0.00271
O7 -0.01426 -0.00253 -0.01701
O8 -0.00042 0.00010 0.00081
O9 0.00025 0.00010 0.00612
O10 -0.14290 0.02198 -0.01231
O11 0.01066 -0.00104 -0.00548
O12 -0.00096 -0.00013 0.00229
Hg1 0.00070 0.00040 -0.00017
Hg2 -0.00033 -0.00033 -0.00001
Hg3 0.00046 0.00002 -0.00020
Hg4 -0.00061 0.00013 -0.00059
Hg5 0.00058 0.00011 0.00065
Hg6 -0.00100 0.00028 -0.00104

O10 moved by -0.00146 0.00117 -0.01488; energy -177979.806826
Na1 0.00255 0.00008 -0.00273
Na2 -0.00068 -0.00024 0.00248
Na3 -0.00510 0.00021 -0.00566
Na4 0.00104 0.00026 0.00144
Na5 -0.00082 0.00116 -0.01239
Na6 0.00135 -0.00041 0.00493
Ag1 0.00027 0.00005 0.00020
Ag2 0.00146 -0.00006 0.00502
Ag3 -0.00042 0.00068 -0.00058
Ag4 -0.00011 0.00000 0.00035
Ag5 -0.00070 -0.00045 0.00260
Ag6 0.00024 -0.00003 0.00048
In1 0.00483 0.00016 0.00718
In2 0.00423 0.00090 -0.00873
In3 -0.00619 0.00029 0.00526
In4 -0.03279 0.00550 -0.07891
In5 0.00178 0.00023 0.01231
In6 0.01319 0.00061 -0.04722
O1 0.00174 -0.00017 -0.00058
O2 -0.00522 0.00026 0.01396
O3 -0.02002 -0.00139 -0.01635
O4 -0.00121 -0.00040 -0.00494
O5 0.00537 -0.00004 -0.01477
O6 -0.00063 0.00001 0.01162
O7 0.01660 0.00144 -0.01783
O8 0.00200 0.00012 -0.00627
O9 -0.00751 0.00003 -0.01017
O10 0.02337 -0.00828 0.16186
O11 0.00219 -0.00098 0.00163
O12 -0.00050 -0.00014 -0.00540
Hg1 0.00039 0.00036 -0.00071
Hg2 -0.00062 -0.00035 0.00282
Hg3 0.00056 -0.00001 -0.00022
Hg4 -0.00051 0.00010 -0.00074
Hg5 0.00046 0.00010 0.00003
Hg6 -0.00059 0.00039 0.00001

O10 moved by 0.00146 -0.00117 0.01488; energy -177979.806801
Na1 -0.00215 0.00007 0.00381
Na2 0.00038 -0.00025 -0.00492
Na3 0.00526 -0.00011 0.00676
Na4 -0.00036 0.00026 -0.00575
Na5 0.00041 -0.00101 0.01254
Na6 -0.00026 -0.00044 -0.00478
Ag1 0.00010 0.00004 0.00058
Ag2 -0.00132 0.00007 -0.00384
Ag3 -0.00008 0.00065 0.00003
Ag4 -0.00065 -0.00003 0.00035
Ag5 0.00000 -0.00042 -0.00032
Ag6 0.00033 -0.00004 0.00006
In1 -0.00414 0.00015 -0.00694
In2 -0.00597 0.00096 0.01258
In3 0.00475 0.00029 -0.00665
In4 0.03737 -0.00546 0.08425
In5 -0.00071 0.00021 -0.01390
In6 -0.01545 -0.00036 0.04679
O1 -0.00132 -0.00017 -0.00004
O2 0.00516 -0.00063 -0.01442
O3 0.01919 -0.00049 0.01295
O4 0.00252 -0.00038 0.00793
O5 -0.00518 -0.00026 0.01375
O6 0.00138 -0.00091 -0.01432
O7 -0.01703 -0.00091 0.01877
O8 -0.00338 0.00010 0.00915
O9 0.00656 0.00007 0.00850
O10 -0.02504 0.00950 -0.16475
O11 -0.00183 -0.00102 -0.00393
O12 0.00129 -0.00013 0.00816
Hg1 0.00097 0.00043 -0.00007
Hg2 -0.00006 -0.00031 -0.00271
Hg3 0.00030 0.00003 0.00044
Hg4 -0.00080 0.00013 -0.00020
Hg5 0.00065 0.00013 0.00140
Hg6 -0.00089 0.00024 -0.00127

O11 moved by 0.00000 -0.01500 0.00000; energy -177979.807242
Na1 0.00020 0.00013 0.00056
Na2 -0.00015 -0.00024 -0.00122
Na3 -0.00009 0.00001 0.00068
Na4 0.00034 0.00026 -0.00216
Na5 0.00009 -0.00012 0.00049
Na6 0.00055 -0.00064 0.00007
Ag1 0.00019 -0.00011 0.00041
Ag2 0.00006 0.00067 0.00055
Ag3 -0.00030 0.00055 -0.00025
Ag4 -0.00038 -0.00015 0.00035
Ag5 -0.00041 -0.00214 0.00098
Ag6 0.00030 -0.00016 0.00029
In1 0.00034 0.00015 0.00011
In2 -0.00290 -0.08741 -0.00046
In3 -0.00070 0.00029 -0.00070
In4 0.00126 0.00080 0.00197
In5 0.00053 0.00021 -0.00084
In6 -0.00090 -0.00350 -0.00029
O1 0.00020 -0.00013 -0.00032
O2 0.00010 -0.01385 -0.00046
O3 -0.00071 -0.00539 -0.00180
O4 0.00066 -0.00037 0.00151
O5 0.00008 -0.00016 -0.00047
O6 0.00049 0.00755 -0.00126
O7 0.00000 -0.00483 0.00027
O8 -0.00070 0.00010 0.00145
O9 -0.00044 -0.00002 -0.00081
O10 -0.00046 0.00007 -0.00081
O11 0.00239 0.10924 0.00135
O12 0.00040 -0.00015 0.00139
Hg1 0.00069 0.00055 -0.00046
Hg2 -0.00033 -0.00020 0.00006
Hg3 0.00049 -0.00004 0.00014
Hg4 -0.00064 -0.00076 -0.00048
Hg5 0.00055 0.00014 0.00076
Hg6 -0.00080 -0.00036 -0.00065

O11 moved by 0.00000 0.01500 0.00000; energy -177979.807207
Na1 0.00020 0.00002 0.00056
Na2 -0.00014 -0.00024 -0.00122
Na3 -0.00009 0.00009 0.00068
Na4 0.00034 0.00026 -0.00216
Na5 0.00009 0.00011 0.00050
Na6 0.00057 -0.00020 0.00010
Ag1 0.00018 0.00020 0.00038
Ag2 0.00009 -0.00067 0.00060
Ag3 -0.00020 0.00079 -0.00030
Ag4 -0.00038 0.00011 0.00035
Ag5 -0.00039 0.00127 0.00090
Ag6 0.00027 0.00009 0.00025
In1 0.00034 0.00016 0.00012
In2 -0.00329 0.08928 -0.00100
In3 -0.00070 0.00029 -0.00070
In4 0.00125 0.00004 0.00201
In5 0.00053 0.00022 -0.00083
In6 -0.00082 0.00373 -0.00032
O1 0.00020 -0.00022 -0.00032
O2 0.00012 0.01348 -0.00046
O3 -0.00080 0.00347 -0.00183
O4 0.00066 -0.00041 0.00150
O5 0.00008 -0.00014 -0.00047
O6 0.00055 -0.00845 -0.00120
O7 -0.00005 0.00543 0.00028
O8 -0.00070 0.00012 0.00146
O9 -0.00044 0.00012 -0.00082
O10 -0.00046 0.00052 -0.00081
O11 0.00270 -0.11126 0.00197
O12 0.00040 -0.00012 0.00138
Hg1 0.00067 0.00024 -0.00034
Hg2 -0.00035 -0.00046 0.00004
Hg3 0.00037 0.00006 0.00008
Hg4 -0.00067 0.00099 -0.00047
Hg5 0.00056 0.00009 0.00067
Hg6 -0.00069 0.00098 -0.00060

O11 moved by -0.01474 0.00281 0.00000; energy -177979.806972
Na1 -0.00364 0.00006 -0.00018
Na2 -0.00004 -0.00024 -0.00136
Na3 0.00161 0.00006 0.00264
Na4 0.00025 0.00026 -0.00238
Na5 0.00205 0.00001 -0.00144
Na6 0.00466 -0.00038 0.00275
Ag1 -0.00006 0.00008 0.00087
Ag2 -0.00133 -0.00014 -0.00431
Ag3 -0.00065 0.00068 -0.00086
Ag4 -0.00016 -0.00002 0.00011
Ag5 -0.00104 -0.00007 -0.00506
Ag6 0.00017 0.00001 0.00038
In1 -0.00064 0.00016 -0.00116
In2 -0.05692 0.01852 -0.02927
In3 -0.00081 0.00029 -0.00036
In4 0.02670 0.00034 0.00271
In5 0.00163 0.00022 -0.00118
In6 -0.04892 0.00087 0.02005
O1 0.00152 -0.00018 -0.00074
O2 0.01344 0.00234 0.01570
O3 -0.02702 -0.00008 0.00083
O4 0.00106 -0.00039 0.00188
O5 -0.00103 -0.00015 -0.00102
O6 -0.00964 -0.00200 -0.01921
O7 -0.02809 0.00126 -0.00059
O8 -0.00078 0.00011 0.00164
O9 -0.00077 0.00006 0.00121
O10 -0.01095 0.00034 0.00217
O11 0.14052 -0.02270 0.01574
O12 0.00013 -0.00013 0.00186
Hg1 0.00098 0.00037 -0.00067
Hg2 -0.00031 -0.00032 -0.00002
Hg3 0.00066 0.00007 -0.00043
Hg4 -0.00108 0.00033 -0.00159
Hg5 0.00037 0.00007 0.00073
Hg6 -0.00184 0.00029 0.00054

O11 moved by 0.01474 -0.00281 0.00000; energy -177979.806975
Na1 0.00400 0.00008 0.00129
Na2 -0.00025 -0.00024 -0.00108
Na3 -0.00179 0.00004 -0.00126
Na4 0.00044 0.00026 -0.00195
Na5 -0.00183 -0.00003 0.00243
Na6 -0.00360 -0.00046 -0.00265
Ag1 0.00043 0.00001 -0.00009
Ag2 0.00151 0.00014 0.00540
Ag3 0.00016 0.00065 0.00032
Ag4 -0.00061 -0.00001 0.00059
Ag5 0.00023 -0.00077 0.00702
Ag6 0.00040 -0.00008 0.00015
In1 0.00131 0.00016 0.00138
In2 0.05475 -0.01496 0.03138
In3 -0.00060 0.00029 -0.00103
In4 -0.02424 0.00049 0.00134
In5 -0.00055 0.00022 -0.00049
In6 0.05250 -0.00045 -0.02401
O1 -0.00110 -0.00016 0.00010
O2 -0.01391 -0.00276 -0.01618
O3 0.02560 -0.00179 -0.00454
O4 0.00027 -0.00039 0.00113
O5 0.00117 -0.00015 0.00006
O6 0.01047 0.00103 0.01630
O7 0.02842 -0.00072 0.00120
O8 -0.00062 0.00011 0.00126
O9 -0.00012 0.00003 -0.00281
O10 0.00994 0.00025 -0.00385
O11 -0.14412 0.01894 -0.01255
O12 0.00067 -0.00014 0.00092
Hg1 0.00038 0.00042 -0.00012
Hg2 -0.00037 -0.00034 0.00011
Hg3 0.00020 -0.00005 0.00065
Hg4 -0.00022 -0.00010 0.00067
Hg5 0.00074 0.00015 0.00070
Hg6 0.00036 0.00034 -0.00182

O11 moved by -0.00146 0.00117 -0.01488; energy -177979.806564
Na1 0.00151 0.00007 0.00945
Na2 -0.00049 -0.00024 0.00248
Na3 0.00165 0.00006 0.00656
Na4 0.00065 0.00026 0.00166
Na5 -0.00297 0.00000 0.00623
Na6 0.00164 -0.00041 -0.00699
Ag1 0.00040 0.00007 0.00039
Ag2 0.00010 0.00002 -0.00861
Ag3 -0.00047 0.00067 -0.00018
Ag4 0.00019 0.00001 0.00071
Ag5 -0.01170 -0.00018 -0.05433
Ag6 -0.00047 -0.00003 0.00034
In1 0.00071 0.00016 0.00966
In2 -0.03191 0.00855 -0.07290
In3 -0.00027 0.00029 0.00853
In4 0.00714 0.00039 -0.01198
In5 -0.00030 0.00022 0.00712
In6 0.01132 0.00038 -0.04494
O1 -0.00016 -0.00018 -0.00912
O2 0.02029 0.00090 -0.02379
O3 -0.00454 -0.00066 0.01982
O4 0.00016 -0.00040 -0.00617
O5 -0.00033 -0.00015 -0.00744
O6 -0.02452 -0.00112 -0.01464
O7 0.00121 0.00070 0.01595
O8 -0.00014 0.00011 -0.00571
O9 0.00037 0.00005 -0.00966
O10 0.00295 0.00031 0.00188
O11 0.02866 -0.01039 0.19273
O12 0.00051 -0.00013 -0.00553
Hg1 0.00075 0.00032 0.00035
Hg2 -0.00036 -0.00036 0.00313
Hg3 0.00014 0.00001 -0.00099
Hg4 -0.00051 0.00018 -0.00157
Hg5 0.00072 0.00009 -0.00074
Hg6 -0.00192 0.00041 -0.00171

O11 moved by 0.00146 -0.00117 0.01488; energy -177979.806577
Na1 -0.00112 0.00008 -0.00833
Na2 0.00020 -0.00025 -0.00493
Na3 -0.00181 0.00005 -0.00522
Na4 0.00004 0.00026 -0.00600
Na5 0.00315 -0.00002 -0.00527
Na6 -0.00056 -0.00044 0.00724
Ag1 -0.00005 0.00002 0.00041
Ag2 0.00004 -0.00001 0.00987
Ag3 -0.00002 0.00067 -0.00035
Ag4 -0.00097 -0.00005 -0.00002
Ag5 0.01195 -0.00063 0.06176
Ag6 0.00105 -0.00005 0.00019
In1 -0.00005 0.00015 -0.00946
In2 0.02798 -0.00581 0.07517
In3 -0.00114 0.00029 -0.00995
In4 -0.00458 0.00044 0.01570
In5 0.00138 0.00022 -0.00882
In6 -0.01131 -0.00018 0.04370
O1 0.00057 -0.00017 0.00850
O2 -0.02006 -0.00120 0.02302
O3 0.00344 -0.00126 -0.02349
O4 0.00117 -0.00038 0.00919
O5 0.00047 -0.00015 0.00651
O6 0.02493 0.00018 0.01172
O7 -0.00141 -0.00011 -0.01536
O8 -0.00126 0.00011 0.00864
O9 -0.00125 0.00004 0.00807
O10 -0.00391 0.00028 -0.00341
O11 -0.02823 0.00745 -0.19792
O12 0.00029 -0.00014 0.00833
Hg1 0.00060 0.00048 -0.00116
Hg2 -0.00032 -0.00030 -0.00304
Hg3 0.00072 0.00001 0.00123
Hg4 -0.00077 0.00004 0.00070
Hg5 0.00039 0.00014 0.00219
Hg6 0.00046 0.00021 0.00055

O12 moved by 0.00000 -0.01500 0.00000; energy -177979.807371
Na1 0.00020 -0.00004 0.00057
Na2 -0.00019 -0.00212 -0.00119
Na3 -0.00008 0.00002 0.00069
Na4 -0.00006 -0.01588 -0.00267
Na5 0.00008 0.00005 0.00050
Na6 0.00054 -0.00042 0.00008
Ag1 0.00019 0.00006 0.00039
Ag2 0.00007 -0.00001 0.00059
Ag3 -0.00025 0.00064 -0.00027
Ag4 -0.00038 -0.00002 0.00036
Ag5 -0.00035 -0.00042 0.00113
Ag6 0.00028 -0.00008 0.00027
In1 0.00045 -0.00591 0.00009
In2 -0.00086 0.00093 0.00184
In3 -0.00071 0.00071 -0.00075
In4 0.00125 0.00042 0.00194
In5 0.00207 -0.04840 0.00118
In6 -0.00059 0.00011 -0.00043
O1 0.00020 -0.00042 -0.00032
O2 -0.00009 -0.00025 -0.00022
O3 -0.00059 -0.00096 -0.00183
O4 0.00067 -0.00654 0.00151
O5 -0.00004 0.00638 -0.00058
O6 0.00041 -0.00046 -0.00133
O7 -0.00003 0.00030 0.00030
O8 -0.00047 -0.00655 0.00143
O9 -0.00064 -0.01225 -0.00060
O10 -0.00046 0.00034 -0.00081
O11 0.00017 -0.00101 -0.00110
O12 -0.00070 0.09089 -0.00017
Hg1 0.00068 0.00042 -0.00040
Hg2 -0.00035 -0.00028 0.00005
Hg3 0.00043 0.00001 0.00011
Hg4 -0.00066 0.00012 -0.00047
Hg5 0.00055 0.00035 0.00074
Hg6 -0.00074 0.00031 -0.00062

O12 moved by 0.00000 0.01500 0.00000; energy -177979.807367
Na1 0.00020 0.00019 0.00057
Na2 -0.00018 0.00164 -0.00119
Na3 -0.00008 0.00009 0.00069
Na4 -0.00005 0.01640 -0.00268
Na5 0.00009 -0.00006 0.00050
Na6 0.00055 -0.00042 0.00008
Ag1 0.00018 0.00003 0.00040
Ag2 0.00007 0.00002 0.00059
Ag3 -0.00024 0.00070 -0.00027
Ag4 -0.00038 -0.00001 0.00035
Ag5 -0.00036 -0.00045 0.00113
Ag6 0.00028 0.00001 0.00027
In1 0.00050 0.00622 0.00007
In2 -0.00086 0.00093 0.00184
In3 -0.00073 -0.00013 -0.00074
In4 0.00125 0.00041 0.00194
In5 0.00187 0.04883 0.00084
In6 -0.00060 0.00011 -0.00043
O1 0.00022 0.00008 -0.00032
O2 -0.00008 -0.00011 -0.00022
O3 -0.00059 -0.00096 -0.00183
O4 0.00063 0.00577 0.00152
O5 -0.00002 -0.00668 -0.00054
O6 0.00041 -0.00044 -0.00133
O7 -0.00003 0.00029 0.00030
O8 -0.00052 0.00678 0.00144
O9 -0.00064 0.01235 -0.00059
O10 -0.00046 0.00025 -0.00081
O11 0.00017 -0.00099 -0.00110
O12 -0.00051 -0.09115 0.00013
Hg1 0.00068 0.00037 -0.00038
Hg2 -0.00034 -0.00038 0.00005
Hg3 0.00043 0.00001 0.00011
Hg4 -0.00066 0.00011 -0.00046
Hg5 0.00056 -0.00013 0.00071
Hg6 -0.00074 0.00032 -0.00063

O12 moved by -0.01474 0.00281 0.00000; energy -177979.806979
Na1 0.00206 0.00010 -0.00102
Na2 -0.00817 0.00012 -0.00211
Na3 0.00178 0.00006 0.00306
Na4 -0.01326 0.00343 -0.00555
Na5 -0.00367 -0.00002 0.00016
Na6 0.00055 -0.00042 0.00016
Ag1 0.00031 0.00004 0.00019
Ag2 0.00009 0.00001 0.00070
Ag3 -0.00015 0.00067 -0.00006
Ag4 -0.00032 -0.00002 0.00102
Ag5 -0.00037 -0.00044 0.00116
Ag6 0.00036 -0.00002 -0.00003
In1 -0.02952 0.00122 0.00690
In2 0.00004 0.00093 0.00203
In3 0.02890 0.00021 0.00211
In4 0.00119 0.00042 0.00302
In5 -0.04767 0.00889 -0.01300
In6 -0.00148 0.00012 -0.00108
O1 -0.01162 -0.00013 0.00252
O2 -0.00036 -0.00017 0.00128
O3 -0.00064 -0.00096 -0.00226
O4 -0.03288 0.00083 0.00304
O5 -0.00842 -0.00135 -0.01744
O6 -0.00062 -0.00045 -0.00236
O7 0.00026 0.00030 0.00013
O8 -0.03392 0.00135 -0.00039
O9 0.01344 0.00237 0.01277
O10 0.00090 0.00029 -0.00183
O11 -0.00009 -0.00100 -0.00097
O12 0.14193 -0.01693 0.00729
Hg1 0.00071 0.00041 -0.00054
Hg2 0.00092 -0.00035 0.00109
Hg3 0.00040 0.00003 -0.00006
Hg4 -0.00062 0.00013 -0.00048
Hg5 0.00078 0.00007 0.00120
Hg6 -0.00087 0.00028 -0.00068

O12 moved by 0.01474 -0.00281 0.00000; energy -177979.807006
Na1 -0.00170 0.00005 0.00215
Na2 0.00875 -0.00058 -0.00096
Na3 -0.00194 0.00005 -0.00168
Na4 0.01372 -0.00261 0.00080
Na5 0.00388 0.00000 0.00086
Na6 0.00054 -0.00042 0.00000
Ag1 0.00006 0.00005 0.00060
Ag2 0.00005 -0.00001 0.00049
Ag3 -0.00035 0.00066 -0.00048
Ag4 -0.00044 -0.00002 -0.00031
Ag5 -0.00034 -0.00043 0.00111
Ag6 0.00021 -0.00005 0.00057
In1 0.02680 -0.00101 -0.00441
In2 -0.00178 0.00093 0.00167
In3 -0.03028 0.00037 -0.00364
In4 0.00132 0.00042 0.00087
In5 0.04917 -0.00954 0.01256
In6 0.00030 0.00011 0.00024
O1 0.01211 -0.00021 -0.00311
O2 0.00020 -0.00019 -0.00175
O3 -0.00054 -0.00096 -0.00141
O4 0.03378 -0.00154 -0.00008
O5 0.00855 0.00112 0.01670
O6 0.00144 -0.00045 -0.00030
O7 -0.00033 0.00030 0.00047
O8 0.03279 -0.00119 0.00331
O9 -0.01404 -0.00223 -0.01435
O10 -0.00183 0.00030 0.00021
O11 0.00045 -0.00100 -0.00125
O12 -0.13905 0.01740 -0.00720
Hg1 0.00065 0.00039 -0.00025
Hg2 -0.00160 -0.00031 -0.00094
Hg3 0.00046 -0.00001 0.00028
Hg4 -0.00069 0.00011 -0.00046
Hg5 0.00033 0.00016 0.00027
Hg6 -0.00061 0.00035 -0.00058

O12 moved by -0.00146 0.00117 -0.01488; energy -177979.806948
Na1 -0.00242 0.00008 0.00489
Na2 -0.00147 -0.00010 -0.00877
Na3 0.00161 0.00005 0.00531
Na4 -0.00408 0.00161 -0.01630
Na5 0.00105 -0.00001 0.00749
Na6 0.00062 -0.00042 0.00243
Ag1 0.00037 0.00003 -0.00033
Ag2 0.00083 -0.00001 0.00355
Ag3 -0.00053 0.00069 -0.00142
Ag4 -0.00083 -0.00001 0.00025
Ag5 -0.00031 -0.00046 0.00406
Ag6 0.00083 -0.00003 0.00032
In1 0.00770 0.00065 -0.04531
In2 -0.00109 0.00093 0.00876
In3 0.00638 0.00026 -0.01353
In4 0.00274 0.00041 0.00889
In5 -0.02278 0.00386 -0.07380
In6 -0.00183 0.00011 0.00655
O1 0.00170 -0.00015 0.00331
O2 0.00128 -0.00018 -0.00726
O3 -0.00187 -0.00095 -0.00773
O4 -0.00208 0.00009 0.01839
O5 -0.01982 -0.00066 -0.01070
O6 -0.00023 -0.00045 -0.00680
O7 0.00008 0.00030 -0.00413
O8 -0.00411 0.00063 0.01835
O9 0.01746 0.00097 -0.01826
O10 -0.00124 0.00029 -0.00760
O11 0.00062 -0.00100 -0.00807
O12 0.02141 -0.00716 0.14429
Hg1 0.00048 0.00037 -0.00008
Hg2 0.00000 -0.00035 -0.00310
Hg3 0.00062 -0.00002 0.00044
Hg4 -0.00078 0.00010 -0.00071
Hg5 0.00008 0.00008 -0.00321
Hg6 -0.00038 0.00043 -0.00019

O12 moved by 0.00146 -0.00117 0.01488; energy -177979.806975
Na1 0.00281 0.00006 -0.00373
Na2 0.00151 -0.00040 0.00609
Na3 -0.00178 0.00005 -0.00392
Na4 0.00410 -0.00091 0.01123
Na5 -0.00087 0.00000 -0.00650
Na6 0.00047 -0.00042 -0.00227
Ag1 0.00000 0.00006 0.00112
Ag2 -0.00068 0.00002 -0.00236
Ag3 0.00003 0.00065 0.00087
Ag4 0.00006 -0.00002 0.00045
Ag5 -0.00040 -0.00041 -0.00179
Ag6 -0.00026 -0.00004 0.00021
In1 -0.00806 -0.00031 0.04602
In2 -0.00064 0.00093 -0.00506
In3 -0.00782 0.00032 0.01230
In4 -0.00024 0.00042 -0.00499
In5 0.02576 -0.00408 0.07387
In6 0.00065 0.00011 -0.00740
O1 -0.00128 -0.00019 -0.00404
O2 -0.00145 -0.00019 0.00679
O3 0.00069 -0.00097 0.00405
O4 0.00355 -0.00087 -0.01538
O5 0.02034 0.00039 0.00996
O6 0.00105 -0.00045 0.00413
O7 -0.00014 0.00030 0.00473
O8 0.00259 -0.00041 -0.01548
O9 -0.01868 -0.00093 0.01694
O10 0.00031 0.00030 0.00598
O11 -0.00027 -0.00100 0.00586
O12 -0.02118 0.00736 -0.14334
Hg1 0.00088 0.00043 -0.00070
Hg2 -0.00068 -0.00031 0.00317
Hg3 0.00025 0.00004 -0.00022
Hg4 -0.00053 0.00013 -0.00023
Hg5 0.00102 0.00015 0.00467
Hg6 -0.00110 0.00020 -0.00107

Hg1 moved by 0.00000 -0.01500 0.00000; energy -177979.807879
Na1 0.00019 0.00007 0.00060
Na2 -0.00014 -0.00026 -0.00117
Na3 -0.00008 0.00005 0.00071
Na4 0.00032 0.00029 -0.00211
Na5 0.00009 -0.00001 0.00052
Na6 0.00040 -0.00260 -0.00006
Ag1 0.00028 0.00104 0.00022
Ag2 0.00102 -0.01174 -0.00079
Ag3 -0.00097 -0.00759 0.00059
Ag4 -0.00049 -0.00026 0.00038
Ag5 -0.00035 -0.00051 0.00126
Ag6 0.00036 0.00015 0.00030
In1 0.00033 0.00016 0.00014
In2 -0.00083 0.00094 0.00189
In3 -0.00069 0.00029 -0.00065
In4 0.00125 0.00045 0.00197
In5 0.00053 0.00022 -0.00079
In6 -0.00061 0.00013 -0.00038
O1 0.00020 -0.00017 -0.00035
O2 -0.00008 -0.00017 -0.00027
O3 -0.00060 -0.00205 -0.00187
O4 0.00065 -0.00039 0.00149
O5 0.00007 -0.00015 -0.00051
O6 0.00040 -0.00048 -0.00136
O7 -0.00003 0.00030 0.00028
O8 -0.00069 0.00010 0.00140
O9 -0.00044 0.00005 -0.00084
O10 -0.00046 0.00032 -0.00084
O11 0.00017 -0.00084 -0.00117
O12 0.00041 -0.00011 0.00136
Hg1 -0.00100 0.02469 0.00017
Hg2 -0.00022 -0.00023 0.00015
Hg3 0.00046 0.00041 0.00004
Hg4 0.00034 0.00049 -0.00039
Hg5 0.00050 -0.00045 0.00083
Hg6 -0.00027 -0.00212 -0.00076

Hg1 moved by 0.00000 0.01500 0.00000; energy -177979.807859
Na1 0.00019 0.00007 0.00053
Na2 -0.00015 -0.00022 -0.00127
Na3 -0.00008 0.00005 0.00066
Na4 0.00037 0.00023 -0.00221
Na5 0.00010 -0.00001 0.00046
Na6 0.00063 0.00176 0.00012
Ag1 0.00005 -0.00095 0.00052
Ag2 -0.00025 0.01174 0.00106
Ag3 0.00012 0.00894 -0.00055
Ag4 -0.00027 0.00023 0.00032
Ag5 -0.00034 -0.00036 0.00102
Ag6 0.00021 -0.00022 0.00025
In1 0.00034 0.00015 0.00008
In2 -0.00089 0.00091 0.00178
In3 -0.00072 0.00029 -0.00075
In4 0.00125 0.00038 0.00190
In5 0.00055 0.00022 -0.00088
In6 -0.00056 0.00010 -0.00047
O1 0.00021 -0.00017 -0.00029
O2 -0.00009 -0.00020 -0.00018
O3 -0.00057 0.00014 -0.00180
O4 0.00068 -0.00038 0.00152
O5 0.00007 -0.00015 -0.00044
O6 0.00042 -0.00041 -0.00129
O7 -0.00003 0.00029 0.00032
O8 -0.00071 0.00012 0.00150
O9 -0.00045 0.00005 -0.00077
O10 -0.00046 0.00027 -0.00077
O11 0.00016 -0.00116 -0.00103
O12 0.00038 -0.00016 0.00142
Hg1 0.00171 -0.02384 -0.00056
Hg2 -0.00045 -0.00042 -0.00005
Hg3 0.00039 -0.00041 0.00018
Hg4 -0.00145 -0.00028 -0.00052
Hg5 0.00062 0.00067 0.00062
Hg6 -0.00096 0.00273 -0.00044

Hg1 moved by -0.01474 0.00281 0.00000; energy -177979.807403
Na1 0.00018 0.00007 0.00081
Na2 -0.00027 -0.00024 -0.00112
Na3 -0.00007 0.00005 0.00094
Na4 0.00037 0.00026 -0.00215
Na5 0.00008 -0.00001 0.00073
Na6 -0.00053 -0.00010 -0.00499
Ag1 -0.00116 -0.00027 -0.00956
Ag2 -0.01100 0.00284 0.02392
Ag3 -0.00376 0.00197 0.01653
Ag4 -0.00063 0.00003 0.00010
Ag5 -0.00266 -0.00052 0.00207
Ag6 0.00012 0.00003 0.00057
In1 0.00031 0.00016 0.00037
In2 -0.00105 0.00092 0.00270
In3 -0.00057 0.00029 -0.00032
In4 0.00140 0.00041 0.00256
In5 0.00043 0.00022 -0.00057
In6 -0.00063 0.00012 -0.00014
O1 0.00015 -0.00017 -0.00059
O2 -0.00008 -0.00019 -0.00051
O3 -0.00065 -0.00076 -0.00117
O4 0.00064 -0.00039 0.00139
O5 0.00010 -0.00015 -0.00079
O6 0.00042 -0.00044 -0.00166
O7 -0.00035 0.00030 0.00014
O8 -0.00063 0.00012 0.00103
O9 -0.00042 0.00005 -0.00108
O10 -0.00048 0.00029 -0.00108
O11 0.00047 -0.00102 -0.00105
O12 0.00043 -0.00014 0.00120
Hg1 0.08135 -0.00536 -0.01678
Hg2 -0.00011 -0.00037 0.00069
Hg3 -0.00028 -0.00020 -0.00050
Hg4 -0.04178 0.00085 -0.00511
Hg5 0.00038 0.00006 0.00088
Hg6 -0.01973 0.00130 -0.00745

Hg1 moved by 0.01474 -0.00281 0.00000; energy -177979.807505
Na1 0.00020 0.00007 0.00033
Na2 -0.00003 -0.00025 -0.00132
Na3 -0.00010 0.00005 0.00043
Na4 0.00032 0.00027 -0.00217
Na5 0.00010 -0.00001 0.00026
Na6 0.00161 -0.00073 0.00505
Ag1 0.00149 0.00038 0.01054
Ag2 0.01137 -0.00309 -0.02358
Ag3 0.00326 -0.00051 -0.01668
Ag4 -0.00013 -0.00006 0.00060
Ag5 0.00196 -0.00034 0.00018
Ag6 0.00046 -0.00010 -0.00003
In1 0.00037 0.00016 -0.00014
In2 -0.00066 0.00093 0.00098
In3 -0.00084 0.00029 -0.00107
In4 0.00109 0.00042 0.00131
In5 0.00064 0.00022 -0.00111
In6 -0.00056 0.00011 -0.00070
O1 0.00026 -0.00017 -0.00005
O2 -0.00009 -0.00018 0.00006
O3 -0.00053 -0.00115 -0.00247
O4 0.00069 -0.00039 0.00162
O5 0.00005 -0.00015 -0.00016
O6 0.00040 -0.00046 -0.00099
O7 0.00030 0.00030 0.00046
O8 -0.00076 0.00011 0.00188
O9 -0.00047 0.00005 -0.00054
O10 -0.00044 0.00030 -0.00053
O11 -0.00013 -0.00098 -0.00116
O12 0.00037 -0.00013 0.00159
Hg1 -0.07842 0.00645 0.01614
Hg2 -0.00057 -0.00029 -0.00058
Hg3 0.00114 0.00022 0.00069
Hg4 0.03782 -0.00065 0.00410
Hg5 0.00073 0.00017 0.00056
Hg6 0.01911 -0.00083 0.00649

Hg1 moved by -0.00146 0.00117 -0.01488; energy -177979.807552
Na1 0.00016 0.00007 0.00075
Na2 -0.00060 -0.00024 -0.00130
Na3 -0.00010 0.00005 0.00094
Na4 0.00080 0.00026 -0.00228
Na5 0.00013 -0.00001 0.00069
Na6 -0.00315 -0.00041 -0.00692
Ag1 -0.00881 -0.00023 -0.01872
Ag2 0.01609 0.00038 -0.01965
Ag3 0.01190 0.00178 -0.01764
Ag4 -0.00074 0.00002 0.00010
Ag5 0.00056 -0.00022 0.00062
Ag6 0.00085 -0.00010 0.00004
In1 0.00067 0.00015 0.00044
In2 -0.00182 0.00092 0.00101
In3 -0.00084 0.00029 -0.00032
In4 0.00157 0.00042 0.00252
In5 0.00034 0.00022 -0.00077
In6 0.00012 0.00012 -0.00041
O1 0.00025 -0.00017 -0.00063
O2 -0.00024 -0.00020 -0.00020
O3 -0.00005 -0.00091 -0.00582
O4 0.00048 -0.00039 0.00099
O5 0.00016 -0.00015 -0.00074
O6 0.00083 -0.00045 -0.00171
O7 -0.00072 0.00030 0.00001
O8 -0.00038 0.00011 0.00115
O9 -0.00058 0.00005 -0.00099
O10 -0.00069 0.00029 -0.00113
O11 -0.00008 -0.00107 -0.00032
O12 0.00026 -0.00015 0.00169
Hg1 -0.00831 -0.00125 0.06107
Hg2 -0.00010 -0.00029 0.00003
Hg3 0.00186 0.00042 0.00084
Hg4 -0.00200 0.00043 0.00261
Hg5 0.00086 0.00021 0.00083
Hg6 -0.00868 -0.00028 0.00322

Hg1 moved by 0.00146 -0.00117 0.01488; energy -177979.807636
Na1 0.00022 0.00007 0.00038
Na2 0.00031 -0.00025 -0.00114
Na3 -0.00007 0.00005 0.00043
Na4 -0.00012 0.00026 -0.00204
Na5 0.00005 -0.00001 0.00030
Na6 0.00403 -0.00042 0.00683
Ag1 0.00988 0.00035 0.02078
Ag2 -0.01506 -0.00028 0.02018
Ag3 -0.01314 -0.00057 0.01791
Ag4 0.00000 -0.00006 0.00059
Ag5 -0.00127 -0.00065 0.00167
Ag6 -0.00029 0.00003 0.00048
In1 -0.00001 0.00016 -0.00022
In2 0.00011 0.00093 0.00267
In3 -0.00056 0.00029 -0.00108
In4 0.00092 0.00042 0.00136
In5 0.00074 0.00022 -0.00091
In6 -0.00131 0.00011 -0.00044
O1 0.00016 -0.00017 -0.00002
O2 0.00007 -0.00017 -0.00025
O3 -0.00114 -0.00100 0.00212
O4 0.00085 -0.00039 0.00202
O5 -0.00001 -0.00015 -0.00021
O6 -0.00001 -0.00045 -0.00095
O7 0.00067 0.00029 0.00060
O8 -0.00103 0.00011 0.00176
O9 -0.00030 0.00004 -0.00063
O10 -0.00024 0.00030 -0.00048
O11 0.00043 -0.00093 -0.00190
O12 0.00054 -0.00012 0.00108
Hg1 0.00879 0.00207 -0.06301
Hg2 -0.00058 -0.00037 0.00006
Hg3 -0.00101 -0.00040 -0.00057
Hg4 0.00089 -0.00020 -0.00349
Hg5 0.00024 0.00002 0.00064
Hg6 0.00723 0.00087 -0.00458

Hg2 moved by 0.00000 -0.01500 0.00000; energy -177979.807959
Na1 0.00019 0.00007 0.00059
Na2 -0.00019 -0.00203 -0.00125
Na3 -0.00008 0.00005 0.00071
Na4 0.00043 -0.00140 -0.00215
Na5 0.00009 -0.00001 0.00052
Na6 0.00057 -0.00040 0.00012
Ag1 0.00012 0.00063 0.00035
Ag2 0.00004 -0.00002 0.00063
Ag3 -0.00019 0.00098 -0.00021
Ag4 -0.00108 -0.00905 -0.00027
Ag5 -0.00042 -0.00045 0.00115
Ag6 0.00061 -0.00497 -0.00022
In1 0.00036 -0.00005 0.00017
In2 -0.00087 0.00093 0.00189
In3 -0.00073 0.00000 -0.00066
In4 0.00127 0.00042 0.00199
In5 0.00054 0.00021 -0.00081
In6 -0.00060 0.00012 -0.00040
O1 0.00021 -0.00007 -0.00036
O2 -0.00008 -0.00017 -0.00026
O3 -0.00060 -0.00099 -0.00187
O4 0.00066 0.00077 0.00144
O5 0.00008 -0.00018 -0.00050
O6 0.00041 -0.00045 -0.00136
O7 -0.00005 0.00029 0.00029
O8 -0.00067 0.00003 0.00143
O9 -0.00045 -0.00001 -0.00084
O10 -0.00047 0.00029 -0.00083
O11 0.00021 -0.00087 -0.00113
O12 0.00037 -0.00009 0.00138
Hg1 0.00066 0.00049 -0.00035
Hg2 -0.00016 0.01398 0.00112
Hg3 0.00036 0.00048 0.00009
Hg4 -0.00059 0.00037 -0.00044
Hg5 0.00069 0.00013 0.00067
Hg6 -0.00063 0.00094 -0.00063

Hg2 moved by 0.00000 0.01500 0.00000; energy -177979.807929
Na1 0.00019 0.00007 0.00056
Na2 -0.00021 0.00154 -0.00116
Na3 -0.00009 0.00005 0.00068
Na4 0.00037 0.00193 -0.00215
Na5 0.00009 -0.00001 0.00049
Na6 0.00052 -0.00044 0.00005
Ag1 0.00024 -0.00054 0.00044
Ag2 0.00010 0.00002 0.00056
Ag3 -0.00031 0.00035 -0.00032
Ag4 -0.00031 0.00902 0.00034
Ag5 -0.00028 -0.00042 0.00114
Ag6 0.00032 0.00489 0.00034
In1 0.00034 0.00036 0.00010
In2 -0.00086 0.00092 0.00182
In3 -0.00073 0.00058 -0.00071
In4 0.00123 0.00041 0.00191
In5 0.00055 0.00023 -0.00085
In6 -0.00058 0.00010 -0.00043
O1 0.00021 -0.00027 -0.00032
O2 -0.00009 -0.00019 -0.00021
O3 -0.00058 -0.00092 -0.00180
O4 0.00066 -0.00154 0.00152
O5 0.00007 -0.00012 -0.00046
O6 0.00041 -0.00045 -0.00131
O7 -0.00001 0.00030 0.00029
O8 -0.00070 0.00019 0.00147
O9 -0.00045 0.00010 -0.00080
O10 -0.00046 0.00030 -0.00080
O11 0.00014 -0.00113 -0.00109
O12 0.00040 -0.00019 0.00141
Hg1 0.00070 0.00030 -0.00046
Hg2 -0.00025 -0.01463 0.00000
Hg3 0.00049 -0.00046 0.00013
Hg4 -0.00072 -0.00014 -0.00051
Hg5 0.00043 0.00009 0.00075
Hg6 -0.00085 -0.00032 -0.00061

Hg2 moved by -0.01474 0.00281 0.00000; energy -177979.807801
Na1 0.00021 0.00007 0.00064
Na2 -0.00714 0.00014 0.00122
Na3 0.00005 0.00005 0.00098
Na4 -0.00522 0.00056 -0.00474
Na5 -0.00005 -0.00001 0.00066
Na6 0.00062 -0.00043 0.00019
Ag1 0.00028 -0.00008 0.00052
Ag2 0.00016 0.00005 0.00045
Ag3 0.00022 0.00062 -0.00079
Ag4 -0.01260 0.00152 -0.01067
Ag5 -0.00043 -0.00050 0.00135
Ag6 -0.00592 0.00096 0.00693
In1 -0.00086 0.00019 -0.00130
In2 -0.00095 0.00093 0.00205
In3 0.00243 0.00034 0.00105
In4 0.00134 0.00042 0.00225
In5 -0.00166 0.00022 -0.00011
In6 -0.00061 0.00012 -0.00024
O1 -0.00077 -0.00019 -0.00024
O2 -0.00008 -0.00019 -0.00035
O3 -0.00070 -0.00095 -0.00224
O4 -0.00027 -0.00061 0.00169
O5 0.00045 -0.00014 -0.00139
O6 0.00043 -0.00045 -0.00155
O7 -0.00007 0.00030 0.00016
O8 -0.00049 0.00014 0.00083
O9 0.00016 0.00006 -0.00066
O10 -0.00047 0.00030 -0.00108
O11 0.00021 -0.00101 -0.00113
O12 0.00167 -0.00015 0.00161
Hg1 0.00092 0.00050 -0.00019
Hg2 0.03231 -0.00302 0.00525
Hg3 0.00226 -0.00015 -0.00051
Hg4 -0.00097 0.00009 -0.00058
Hg5 -0.00332 0.00017 0.00044
Hg6 -0.00110 0.00012 -0.00053

Hg2 moved by 0.01474 -0.00281 0.00000; energy -177979.807812
Na1 0.00018 0.00007 0.00051
Na2 0.00659 -0.00060 -0.00353
Na3 -0.00021 0.00005 0.00041
Na4 0.00612 -0.00007 0.00053
Na5 0.00023 -0.00001 0.00034
Na6 0.00048 -0.00042 -0.00003
Ag1 0.00008 0.00017 0.00024
Ag2 -0.00002 -0.00005 0.00075
Ag3 -0.00071 0.00072 0.00023
Ag4 0.01148 -0.00135 0.01065
Ag5 -0.00029 -0.00037 0.00093
Ag6 0.00667 -0.00116 -0.00691
In1 0.00152 0.00012 0.00153
In2 -0.00077 0.00093 0.00165
In3 -0.00379 0.00023 -0.00242
In4 0.00116 0.00042 0.00165
In5 0.00270 0.00022 -0.00155
In6 -0.00058 0.00011 -0.00060
O1 0.00117 -0.00015 -0.00042
O2 -0.00009 -0.00018 -0.00012
O3 -0.00049 -0.00096 -0.00144
O4 0.00159 -0.00016 0.00134
O5 -0.00030 -0.00016 0.00042
O6 0.00039 -0.00045 -0.00111
O7 0.00001 0.00029 0.00044
O8 -0.00091 0.00008 0.00207
O9 -0.00105 0.00004 -0.00096
O10 -0.00045 0.00029 -0.00054
O11 0.00015 -0.00099 -0.00109
O12 -0.00086 -0.00012 0.00118
Hg1 0.00042 0.00030 -0.00061
Hg2 -0.03280 0.00228 -0.00427
Hg3 -0.00139 0.00016 0.00076
Hg4 -0.00034 0.00014 -0.00033
Hg5 0.00446 0.00006 0.00102
Hg6 -0.00036 0.00052 -0.00073

Hg2 moved by -0.00146 0.00117 -0.01488; energy -177979.807802
Na1 0.00000 0.00007 -0.00203
Na2 0.00411 -0.00011 0.00233
Na3 0.00011 0.00005 -0.00173
Na4 -0.00489 0.00039 0.00150
Na5 0.00009 -0.00001 -0.00174
Na6 0.00060 -0.00043 -0.00113
Ag1 0.00033 0.00000 0.00000
Ag2 -0.00032 -0.00003 -0.00063
Ag3 -0.00041 0.00064 -0.00056
Ag4 -0.01884 0.00035 -0.01114
Ag5 -0.00043 -0.00047 -0.00024
Ag6 0.01045 0.00013 -0.00617
In1 -0.00536 0.00017 -0.00545
In2 -0.00109 0.00093 -0.00152
In3 0.00305 0.00031 -0.00747
In4 0.00106 0.00042 -0.00102
In5 0.00282 0.00022 -0.00193
In6 -0.00019 0.00011 -0.00335
O1 -0.00044 -0.00018 0.00372
O2 -0.00016 -0.00018 0.00263
O3 -0.00015 -0.00095 0.00065
O4 0.00272 -0.00044 0.00235
O5 -0.00103 -0.00015 0.00198
O6 0.00046 -0.00045 0.00159
O7 -0.00007 0.00030 0.00238
O8 -0.00366 0.00011 0.00061
O9 0.00124 0.00005 0.00166
O10 -0.00041 0.00029 0.00191
O11 0.00012 -0.00100 0.00196
O12 0.00154 -0.00014 -0.00181
Hg1 0.00136 0.00050 -0.00046
Hg2 0.00800 -0.00096 0.03371
Hg3 -0.00023 -0.00009 -0.00831
Hg4 -0.00130 0.00001 -0.00115
Hg5 0.00163 0.00024 -0.00040
Hg6 -0.00072 0.00030 -0.00078

Hg2 moved by 0.00146 -0.00117 0.01488; energy -177979.807788
Na1 0.00038 0.00007 0.00320
Na2 -0.00442 -0.00038 -0.00485
Na3 -0.00028 0.00005 0.00314
Na4 0.00563 0.00013 -0.00590
Na5 0.00010 -0.00001 0.00276
Na6 0.00049 -0.00042 0.00130
Ag1 0.00002 0.00009 0.00078
Ag2 0.00047 0.00003 0.00183
Ag3 -0.00008 0.00070 0.00002
Ag4 0.01714 -0.00029 0.01120
Ag5 -0.00029 -0.00040 0.00253
Ag6 -0.00936 -0.00014 0.00635
In1 0.00613 0.00014 0.00581
In2 -0.00063 0.00093 0.00526
In3 -0.00454 0.00027 0.00624
In4 0.00144 0.00042 0.00494
In5 -0.00177 0.00022 0.00029
In6 -0.00100 0.00012 0.00254
O1 0.00085 -0.00017 -0.00443
O2 0.00000 -0.00018 -0.00312
O3 -0.00104 -0.00097 -0.00434
O4 -0.00135 -0.00034 0.00080
O5 0.00119 -0.00015 -0.00297
O6 0.00036 -0.00045 -0.00429
O7 0.00001 0.00030 -0.00179
O8 0.00224 0.00012 0.00237
O9 -0.00215 0.00005 -0.00331
O10 -0.00052 0.00030 -0.00356
O11 0.00024 -0.00100 -0.00422
O12 -0.00077 -0.00013 0.00462
Hg1 -0.00001 0.00030 -0.00035
Hg2 -0.00829 0.00016 -0.03273
Hg3 0.00109 0.00010 0.00832
Hg4 -0.00001 0.00022 0.00022
Hg5 -0.00053 -0.00001 0.00184
Hg6 -0.00075 0.00033 -0.00048

Hg3 moved by 0.00000 -0.01500 0.00000; energy -177979.807874
Na1 0.00019 0.00007 0.00059
Na2 -0.00012 -0.00022 -0.00123
Na3 -0.00008 0.00005 0.00071
Na4 0.00032 0.00025 -0.00217
Na5 0.00009 -0.00001 0.00051
Na6 0.00059 -0.00040 0.00019
Ag1 0.00027 -0.00010 0.00029
Ag2 0.00012 -0.00027 0.00081
Ag3 0.00033 0.00091 -0.00040
Ag4 -0.00029 -0.00843 0.00021
Ag5 -0.00068 0.00001 0.00122
Ag6 0.00024 -0.00985 0.00010
In1 0.00032 0.00016 0.00013
In2 -0.00086 0.00093 0.00192
In3 -0.00068 0.00028 -0.00067
In4 0.00129 0.00042 0.00198
In5 0.00053 0.00022 -0.00081
In6 -0.00064 0.00011 -0.00041
O1 0.00020 -0.00017 -0.00034
O2 -0.00007 -0.00018 -0.00026
O3 -0.00060 -0.00094 -0.00184
O4 0.00067 -0.00033 0.00151
O5 0.00007 -0.00015 -0.00050
O6 0.00040 -0.00045 -0.00136
O7 -0.00004 0.00030 0.00034
O8 -0.00071 0.00011 0.00141
O9 -0.00043 0.00004 -0.00083
O10 -0.00047 0.00029 -0.00082
O11 0.00023 -0.00105 -0.00112
O12 0.00042 -0.00014 0.00135
Hg1 0.00055 0.00081 0.00006
Hg2 -0.00041 0.00013 -0.00001
Hg3 -0.00014 0.02225 0.00030
Hg4 -0.00059 -0.00120 -0.00032
Hg5 0.00042 0.00041 0.00039
Hg6 -0.00042 -0.00388 -0.00094

Hg3 moved by 0.00000 0.01500 0.00000; energy -177979.807894
Na1 0.00019 0.00007 0.00055
Na2 -0.00017 -0.00027 -0.00120
Na3 -0.00009 0.00005 0.00066
Na4 0.00037 0.00028 -0.00214
Na5 0.00010 -0.00001 0.00048
Na6 0.00050 -0.00045 -0.00003
Ag1 0.00007 0.00018 0.00050
Ag2 0.00002 0.00028 0.00038
Ag3 -0.00092 0.00043 -0.00011
Ag4 -0.00095 0.00840 0.00105
Ag5 -0.00002 -0.00088 0.00104
Ag6 0.00090 0.00978 0.00101
In1 0.00035 0.00016 0.00010
In2 -0.00087 0.00093 0.00177
In3 -0.00073 0.00029 -0.00073
In4 0.00121 0.00042 0.00190
In5 0.00055 0.00022 -0.00086
In6 -0.00055 0.00012 -0.00044
O1 0.00021 -0.00017 -0.00030
O2 -0.00010 -0.00018 -0.00019
O3 -0.00058 -0.00098 -0.00180
O4 0.00067 -0.00045 0.00150
O5 0.00007 -0.00015 -0.00045
O6 0.00041 -0.00045 -0.00129
O7 -0.00002 0.00029 0.00026
O8 -0.00069 0.00012 0.00149
O9 -0.00045 0.00005 -0.00078
O10 -0.00045 0.00030 -0.00079
O11 0.00012 -0.00095 -0.00109
O12 0.00038 -0.00013 0.00142
Hg1 0.00082 -0.00001 -0.00086
Hg2 -0.00027 -0.00080 0.00010
Hg3 0.00126 -0.02222 -0.00084
Hg4 -0.00066 0.00142 -0.00070
Hg5 0.00070 -0.00018 0.00106
Hg6 -0.00137 0.00451 -0.00066

Hg3 moved by -0.01474 0.00281 0.00000; energy -177979.807554
Na1 0.00020 0.00007 0.00050
Na2 -0.00035 -0.00025 -0.00105
Na3 -0.00007 0.00005 0.00060
Na4 0.00025 0.00026 -0.00251
Na5 0.00008 -0.00001 0.00041
Na6 0.00069 -0.00043 0.00011
Ag1 -0.01087 0.00016 0.00049
Ag2 0.00037 0.00002 0.00161
Ag3 -0.02559 0.00093 0.00470
Ag4 -0.00938 0.00201 0.01694
Ag5 -0.00099 -0.00072 0.00114
Ag6 -0.01342 0.00132 -0.01721
In1 0.00032 0.00016 -0.00006
In2 -0.00072 0.00093 0.00200
In3 -0.00065 0.00029 -0.00076
In4 0.00143 0.00042 0.00188
In5 0.00047 0.00022 -0.00099
In6 -0.00090 0.00012 -0.00057
O1 0.00020 -0.00017 -0.00021
O2 0.00000 -0.00018 -0.00020
O3 -0.00068 -0.00095 -0.00163
O4 0.00058 -0.00040 0.00170
O5 0.00008 -0.00015 -0.00038
O6 0.00034 -0.00045 -0.00126
O7 0.00005 0.00030 0.00076
O8 -0.00052 0.00012 0.00147
O9 -0.00043 0.00005 -0.00069
O10 -0.00049 0.00030 -0.00068
O11 0.00040 -0.00093 -0.00141
O12 0.00037 -0.00013 0.00158
Hg1 0.00001 0.00037 0.00099
Hg2 0.00148 -0.00048 -0.00080
Hg3 0.06620 -0.00492 0.00621
Hg4 0.00103 0.00022 0.00400
Hg5 -0.00175 0.00009 0.00074
Hg6 -0.00770 0.00178 -0.01745

Hg3 moved by 0.01474 -0.00281 0.00000; energy -177979.807556
Na1 0.00019 0.00007 0.00064
Na2 0.00006 -0.00024 -0.00139
Na3 -0.00010 0.00005 0.00077
Na4 0.00044 0.00026 -0.00181
Na5 0.00011 -0.00001 0.00058
Na6 0.00040 -0.00042 0.00004
Ag1 0.01057 -0.00009 0.00031
Ag2 -0.00021 -0.00002 -0.00043
Ag3 0.02697 0.00044 -0.00562
Ag4 0.00842 -0.00186 -0.01560
Ag5 0.00028 -0.00015 0.00115
Ag6 0.01440 -0.00158 0.01854
In1 0.00035 0.00015 0.00029
In2 -0.00100 0.00092 0.00169
In3 -0.00076 0.00029 -0.00063
In4 0.00107 0.00042 0.00200
In5 0.00061 0.00022 -0.00068
In6 -0.00029 0.00011 -0.00028
O1 0.00021 -0.00017 -0.00043
O2 -0.00017 -0.00019 -0.00025
O3 -0.00050 -0.00097 -0.00203
O4 0.00075 -0.00037 0.00129
O5 0.00007 -0.00015 -0.00057
O6 0.00048 -0.00045 -0.00140
O7 -0.00011 0.00030 -0.00015
O8 -0.00087 0.00010 0.00143
O9 -0.00046 0.00005 -0.00093
O10 -0.00044 0.00030 -0.00094
O11 -0.00005 -0.00107 -0.00081
O12 0.00043 -0.00014 0.00120
Hg1 0.00136 0.00044 -0.00181
Hg2 -0.00217 -0.00018 0.00085
Hg3 -0.06656 0.00483 -0.00649
Hg4 -0.00238 0.00000 -0.00498
Hg5 0.00287 0.00014 0.00076
Hg6 0.00606 -0.00105 0.01566

Hg3 moved by -0.00146 0.00117 -0.01488; energy -177979.807648
Na1 0.00024 0.00007 0.00086
Na2 -0.00044 -0.00024 -0.00178
Na3 -0.00012 0.00005 0.00092
Na4 0.00081 0.00027 -0.00277
Na5 0.00008 -0.00001 0.00077
Na6 -0.00029 -0.00043 0.00048
Ag1 -0.00142 -0.00004 0.00296
Ag2 0.00125 0.00009 0.00110
Ag3 0.00089 0.00076 0.00287
Ag4 0.01484 0.00032 -0.01144
Ag5 -0.00013 -0.00056 0.00014
Ag6 -0.01867 0.00040 -0.01331
In1 0.00084 0.00016 0.00064
In2 -0.00010 0.00092 0.00233
In3 -0.00100 0.00029 -0.00026
In4 0.00053 0.00042 0.00201
In5 0.00033 0.00021 -0.00077
In6 -0.00058 0.00012 0.00030
O1 0.00028 -0.00017 -0.00071
O2 -0.00016 -0.00018 -0.00068
O3 -0.00021 -0.00097 -0.00041
O4 0.00034 -0.00040 0.00056
O5 0.00017 -0.00015 -0.00075
O6 0.00016 -0.00044 -0.00152
O7 0.00038 0.00031 -0.00084
O8 -0.00017 0.00012 0.00107
O9 -0.00063 0.00005 -0.00109
O10 -0.00016 0.00030 -0.00116
O11 -0.00034 -0.00096 -0.00218
O12 0.00023 -0.00013 0.00176
Hg1 0.00000 0.00031 0.00046
Hg2 -0.00079 -0.00040 -0.00819
Hg3 0.01376 -0.00119 0.05419
Hg4 0.00538 0.00004 -0.01043
Hg5 -0.00037 0.00004 0.00042
Hg6 -0.01493 0.00101 -0.01558

Hg3 moved by 0.00146 -0.00117 0.01488; energy -177979.807619
Na1 0.00014 0.00007 0.00028
Na2 0.00014 -0.00025 -0.00066
Na3 -0.00004 0.00005 0.00046
Na4 -0.00012 0.00025 -0.00155
Na5 0.00011 -0.00001 0.00023
Na6 0.00139 -0.00042 -0.00032
Ag1 0.00180 0.00013 -0.00215
Ag2 -0.00114 -0.00009 0.00009
Ag3 -0.00149 0.00058 -0.00334
Ag4 -0.01627 -0.00042 0.01251
Ag5 -0.00061 -0.00032 0.00208
Ag6 0.02015 -0.00055 0.01431
In1 -0.00017 0.00016 -0.00040
In2 -0.00164 0.00093 0.00136
In3 -0.00040 0.00029 -0.00113
In4 0.00199 0.00042 0.00188
In5 0.00074 0.00022 -0.00090
In6 -0.00060 0.00011 -0.00116
O1 0.00012 -0.00017 0.00006
O2 -0.00001 -0.00019 0.00022
O3 -0.00097 -0.00095 -0.00328
O4 0.00099 -0.00038 0.00244
O5 -0.00002 -0.00015 -0.00020
O6 0.00067 -0.00046 -0.00114
O7 -0.00045 0.00029 0.00146
O8 -0.00124 0.00011 0.00183
O9 -0.00026 0.00005 -0.00053
O10 -0.00077 0.00029 -0.00046
O11 0.00071 -0.00103 -0.00001
O12 0.00057 -0.00014 0.00102
Hg1 0.00135 0.00050 -0.00129
Hg2 0.00013 -0.00026 0.00848
Hg3 -0.01255 0.00128 -0.05420
Hg4 -0.00642 0.00020 0.00919
Hg5 0.00147 0.00020 0.00104
Hg6 0.01273 -0.00034 0.01379

Hg4 moved by 0.00000 -0.01500 0.00000; energy -177979.807950
Na1 0.00019 0.00007 0.00058
Na2 -0.00015 -0.00025 -0.00123
Na3 -0.00008 0.00005 0.00070
Na4 0.00034 0.00027 -0.00217
Na5 0.00009 -0.00001 0.00051
Na6 0.00057 -0.00291 0.00018
Ag1 0.00004 0.00039 0.00029
Ag2 0.00003 -0.00017 0.00076
Ag3 -0.00013 -0.00050 -0.00058
Ag4 -0.00039 0.00010 0.00028
Ag5 -0.00016 -0.00980 0.00148
Ag6 0.00019 -0.00008 0.00022
In1 0.00032 0.00015 0.00012
In2 -0.00089 0.00099 0.00188
In3 -0.00068 0.00029 -0.00068
In4 0.00129 0.00042 0.00199
In5 0.00052 0.00022 -0.00082
In6 -0.00060 0.00014 -0.00042
O1 0.00020 -0.00017 -0.00033
O2 -0.00008 -0.00023 -0.00024
O3 -0.00059 -0.00099 -0.00189
O4 0.00067 -0.00032 0.00151
O5 0.00008 -0.00015 -0.00049
O6 0.00042 -0.00043 -0.00135
O7 -0.00006 0.00050 0.00033
O8 -0.00070 0.00008 0.00142
O9 -0.00044 0.00005 -0.00082
O10 -0.00048 0.00032 -0.00082
O11 0.00022 -0.00188 -0.00109
O12 0.00041 -0.00013 0.00138
Hg1 0.00142 0.00079 -0.00014
Hg2 -0.00032 -0.00007 -0.00004
Hg3 0.00027 -0.00130 0.00000
Hg4 -0.00172 0.01285 -0.00055
Hg5 0.00062 -0.00012 0.00050
Hg6 -0.00041 0.00180 -0.00045

Hg4 moved by 0.00000 0.01500 0.00000; energy -177979.807961
Na1 0.00019 0.00007 0.00056
Na2 -0.00015 -0.00024 -0.00121
Na3 -0.00009 0.00005 0.00067
Na4 0.00035 0.00025 -0.00214
Na5 0.00009 -0.00001 0.00048
Na6 0.00058 0.00206 -0.00016
Ag1 0.00033 -0.00030 0.00053
Ag2 0.00010 0.00017 0.00042
Ag3 -0.00025 0.00184 0.00015
Ag4 -0.00037 -0.00013 0.00043
Ag5 -0.00119 0.00893 0.00008
Ag6 0.00039 0.00001 0.00034
In1 0.00035 0.00016 0.00011
In2 -0.00084 0.00086 0.00180
In3 -0.00073 0.00029 -0.00072
In4 0.00120 0.00041 0.00190
In5 0.00055 0.00022 -0.00085
In6 -0.00057 0.00009 -0.00042
O1 0.00021 -0.00018 -0.00031
O2 -0.00009 -0.00013 -0.00021
O3 -0.00059 -0.00092 -0.00177
O4 0.00066 -0.00046 0.00149
O5 0.00007 -0.00015 -0.00046
O6 0.00040 -0.00047 -0.00130
O7 0.00000 0.00009 0.00027
O8 -0.00070 0.00014 0.00150
O9 -0.00045 0.00005 -0.00080
O10 -0.00045 0.00027 -0.00080
O11 0.00011 -0.00012 -0.00109
O12 0.00039 -0.00014 0.00140
Hg1 -0.00023 0.00002 -0.00067
Hg2 -0.00037 -0.00058 0.00014
Hg3 0.00055 0.00133 0.00034
Hg4 0.00106 -0.01263 0.00021
Hg5 0.00049 0.00035 0.00095
Hg6 -0.00102 -0.00120 -0.00085

Hg4 moved by -0.01474 0.00281 0.00000; energy -177979.807427
Na1 0.00018 0.00007 0.00042
Na2 0.00009 -0.00024 -0.00127
Na3 -0.00008 0.00005 0.00055
Na4 0.00018 0.00026 -0.00216
Na5 0.00010 -0.00001 0.00036
Na6 -0.00094 -0.00003 0.00560
Ag1 0.00001 -0.00002 0.00049
Ag2 -0.00168 -0.00003 0.00014
Ag3 -0.00207 0.00072 -0.00813
Ag4 0.00045 -0.00003 0.00015
Ag5 -0.01588 0.00221 -0.02337
Ag6 -0.00009 -0.00016 -0.00005
In1 0.00017 0.00016 -0.00008
In2 -0.00108 0.00091 0.00150
In3 -0.00072 0.00029 -0.00098
In4 0.00126 0.00042 0.00186
In5 0.00072 0.00022 -0.00090
In6 -0.00044 0.00011 -0.00068
O1 0.00022 -0.00017 -0.00015
O2 -0.00008 -0.00017 -0.00002
O3 -0.00053 -0.00094 -0.00185
O4 0.00078 -0.00039 0.00176
O5 0.00001 -0.00015 -0.00029
O6 0.00046 -0.00045 -0.00119
O7 -0.00020 0.00025 0.00053
O8 -0.00090 0.00012 0.00178
O9 -0.00038 0.00005 -0.00068
O10 -0.00050 0.00029 -0.00066
O11 -0.00027 -0.00082 -0.00093
O12 0.00043 -0.00014 0.00126
Hg1 -0.03777 0.00124 0.00210
Hg2 -0.00065 -0.00032 -0.00054
Hg3 0.00219 0.00030 0.00584
Hg4 0.08791 -0.00378 0.01082
Hg5 0.00016 0.00026 0.00054
Hg6 -0.03107 -0.00006 0.00820

Hg4 moved by 0.01474 -0.00281 0.00000; energy -177979.807354
Na1 0.00021 0.00007 0.00071
Na2 -0.00039 -0.00024 -0.00116
Na3 -0.00009 0.00005 0.00083
Na4 0.00051 0.00027 -0.00216
Na5 0.00008 -0.00001 0.00063
Na6 0.00202 -0.00084 -0.00555
Ag1 0.00037 0.00010 0.00030
Ag2 0.00182 0.00003 0.00101
Ag3 0.00166 0.00057 0.00786
Ag4 -0.00122 0.00000 0.00057
Ag5 0.01464 -0.00279 0.02469
Ag6 0.00067 0.00009 0.00057
In1 0.00050 0.00016 0.00031
In2 -0.00064 0.00094 0.00218
In3 -0.00069 0.00029 -0.00041
In4 0.00123 0.00042 0.00202
In5 0.00036 0.00022 -0.00076
In6 -0.00074 0.00012 -0.00017
O1 0.00019 -0.00017 -0.00050
O2 -0.00009 -0.00020 -0.00044
O3 -0.00065 -0.00098 -0.00181
O4 0.00054 -0.00038 0.00124
O5 0.00014 -0.00015 -0.00067
O6 0.00036 -0.00045 -0.00147
O7 0.00014 0.00034 0.00006
O8 -0.00050 0.00011 0.00113
O9 -0.00051 0.00005 -0.00094
O10 -0.00042 0.00030 -0.00096
O11 0.00061 -0.00117 -0.00128
O12 0.00037 -0.00013 0.00151
Hg1 0.04179 -0.00040 -0.00284
Hg2 -0.00003 -0.00034 0.00064
Hg3 -0.00129 -0.00026 -0.00558
Hg4 -0.08985 0.00377 -0.01150
Hg5 0.00093 -0.00003 0.00091
Hg6 0.02799 0.00063 -0.00898

Hg4 moved by -0.00146 0.00117 -0.01488; energy -177979.807799
Na1 0.00018 0.00007 0.00072
Na2 -0.00001 -0.00024 -0.00123
Na3 -0.00010 0.00005 0.00083
Na4 0.00023 0.00027 -0.00219
Na5 0.00012 -0.00001 0.00067
Na6 0.00492 -0.00013 -0.00665
Ag1 -0.00050 0.00003 0.00098
Ag2 -0.00032 0.00004 0.00009
Ag3 -0.00473 0.00060 -0.00544
Ag4 -0.00108 -0.00015 0.00158
Ag5 -0.01661 0.00108 -0.01727
Ag6 0.00041 0.00002 -0.00133
In1 0.00031 0.00016 0.00030
In2 -0.00074 0.00092 0.00191
In3 -0.00082 0.00029 -0.00053
In4 0.00088 0.00042 0.00202
In5 0.00066 0.00021 -0.00062
In6 -0.00035 0.00011 0.00006
O1 0.00028 -0.00018 -0.00049
O2 -0.00015 -0.00017 -0.00037
O3 -0.00043 -0.00098 -0.00150
O4 0.00056 -0.00038 0.00126
O5 0.00003 -0.00015 -0.00063
O6 0.00032 -0.00045 -0.00149
O7 0.00047 0.00027 -0.00117
O8 -0.00069 0.00011 0.00146
O9 -0.00047 0.00004 -0.00102
O10 -0.00035 0.00030 -0.00107
O11 -0.00101 -0.00093 -0.00213
O12 0.00039 -0.00014 0.00114
Hg1 -0.00803 0.00053 0.00331
Hg2 -0.00051 -0.00031 -0.00066
Hg3 0.00507 0.00029 -0.00942
Hg4 0.01983 -0.00148 0.03400
Hg5 0.00021 0.00017 0.00063
Hg6 0.00204 -0.00029 0.00424

Hg4 moved by 0.00146 -0.00117 0.01488; energy -177979.807757
Na1 0.00020 0.00007 0.00041
Na2 -0.00029 -0.00024 -0.00122
Na3 -0.00006 0.00005 0.00054
Na4 0.00046 0.00026 -0.00214
Na5 0.00007 -0.00001 0.00032
Na6 -0.00362 -0.00070 0.00661
Ag1 0.00086 0.00005 -0.00019
Ag2 0.00046 -0.00003 0.00111
Ag3 0.00461 0.00075 0.00517
Ag4 0.00032 0.00011 -0.00089
Ag5 0.01489 -0.00181 0.01899
Ag6 0.00019 -0.00008 0.00189
In1 0.00036 0.00015 -0.00007
In2 -0.00099 0.00094 0.00178
In3 -0.00060 0.00029 -0.00087
In4 0.00165 0.00042 0.00186
In5 0.00041 0.00022 -0.00106
In6 -0.00085 0.00012 -0.00093
O1 0.00014 -0.00017 -0.00016
O2 -0.00001 -0.00019 -0.00008
O3 -0.00076 -0.00093 -0.00217
O4 0.00077 -0.00039 0.00174
O5 0.00012 -0.00016 -0.00032
O6 0.00050 -0.00045 -0.00116
O7 -0.00053 0.00032 0.00179
O8 -0.00071 0.00011 0.00145
O9 -0.00042 0.00005 -0.00059
O10 -0.00058 0.00029 -0.00054
O11 0.00136 -0.00107 -0.00012
O12 0.00041 -0.00013 0.00164
Hg1 0.00922 0.00028 -0.00417
Hg2 -0.00020 -0.00035 0.00078
Hg3 -0.00444 -0.00029 0.00991
Hg4 -0.02036 0.00155 -0.03456
Hg5 0.00089 0.00006 0.00081
Hg6 -0.00345 0.00092 -0.00559

Hg5 moved by 0.00000 -0.01500 0.00000; energy -177979.807915
Na1 0.00019 0.00007 0.00058
Na2 -0.00017 0.00068 -0.00120
Na3 -0.00008 0.00005 0.00070
Na4 0.00032 -0.00236 -0.00209
Na5 0.00009 -0.00001 0.00051
Na6 0.00052 -0.00042 0.00010
Ag1 0.00037 -0.00622 0.00004
Ag2 0.00011 0.00006 0.00054
Ag3 -0.00022 0.00119 -0.00020
Ag4 -0.00062 0.00084 0.00036
Ag5 -0.00036 -0.00049 0.00108
Ag6 -0.00032 -0.01116 0.00017
In1 0.00033 0.00016 0.00013
In2 -0.00085 0.00093 0.00185
In3 -0.00070 0.00029 -0.00068
In4 0.00123 0.00042 0.00194
In5 0.00054 0.00023 -0.00082
In6 -0.00059 0.00011 -0.00040
O1 0.00020 -0.00017 -0.00034
O2 -0.00008 -0.00018 -0.00024
O3 -0.00058 -0.00098 -0.00181
O4 0.00067 -0.00040 0.00149
O5 0.00007 -0.00017 -0.00049
O6 0.00040 -0.00045 -0.00134
O7 -0.00002 0.00030 0.00027
O8 -0.00070 0.00005 0.00144
O9 -0.00044 0.00006 -0.00082
O10 -0.00046 0.00029 -0.00082
O11 0.00014 -0.00098 -0.00112
O12 0.00040 0.00010 0.00137
Hg1 0.00051 -0.00016 -0.00033
Hg2 -0.00028 -0.00031 0.00017
Hg3 0.00047 0.00030 0.00004
Hg4 -0.00055 -0.00012 -0.00045
Hg5 0.00122 0.01783 0.00115
Hg6 -0.00075 0.00062 -0.00079

Hg5 moved by 0.00000 0.01500 0.00000; energy -177979.807921
Na1 0.00019 0.00007 0.00055
Na2 -0.00016 -0.00117 -0.00128
Na3 -0.00008 0.00005 0.00067
Na4 0.00030 0.00289 -0.00209
Na5 0.00009 -0.00001 0.00048
Na6 0.00057 -0.00043 0.00005
Ag1 0.00026 0.00631 0.00030
Ag2 0.00003 -0.00006 0.00064
Ag3 -0.00024 0.00015 -0.00029
Ag4 -0.00035 -0.00088 0.00037
Ag5 -0.00035 -0.00038 0.00119
Ag6 -0.00007 0.01109 0.00017
In1 0.00033 0.00015 0.00010
In2 -0.00088 0.00093 0.00183
In3 -0.00070 0.00029 -0.00072
In4 0.00126 0.00042 0.00194
In5 0.00054 0.00021 -0.00086
In6 -0.00059 0.00011 -0.00045
O1 0.00021 -0.00017 -0.00031
O2 -0.00008 -0.00019 -0.00021
O3 -0.00060 -0.00093 -0.00185
O4 0.00066 -0.00037 0.00152
O5 0.00007 -0.00013 -0.00046
O6 0.00042 -0.00044 -0.00132
O7 -0.00004 0.00030 0.00033
O8 -0.00070 0.00017 0.00147
O9 -0.00044 0.00004 -0.00079
O10 -0.00047 0.00030 -0.00079
O11 0.00021 -0.00102 -0.00109
O12 0.00040 -0.00037 0.00140
Hg1 0.00083 0.00096 -0.00046
Hg2 -0.00040 -0.00035 -0.00007
Hg3 0.00041 -0.00029 0.00017
Hg4 -0.00075 0.00035 -0.00050
Hg5 0.00086 -0.01761 0.00081
Hg6 -0.00073 0.00001 -0.00048

Hg5 moved by -0.01474 0.00281 0.00000; energy -177979.807363
Na1 0.00017 0.00007 0.00061
Na2 -0.00267 -0.00041 -0.00674
Na3 -0.00008 0.00005 0.00075
Na4 -0.00115 0.00077 0.00256
Na5 0.00012 -0.00001 0.00056
Na6 0.00059 -0.00043 0.00015
Ag1 -0.00274 0.00125 0.01382
Ag2 -0.00019 0.00000 0.00050
Ag3 -0.00144 0.00050 -0.01007
Ag4 -0.03896 -0.00028 0.00296
Ag5 -0.00005 -0.00042 0.00115
Ag6 -0.03477 0.00215 -0.00742
In1 0.00007 0.00016 0.00013
In2 -0.00104 0.00093 0.00180
In3 -0.00061 0.00029 -0.00074
In4 0.00127 0.00042 0.00206
In5 0.00077 0.00022 -0.00049
In6 -0.00043 0.00011 -0.00030
O1 0.00020 -0.00017 -0.00036
O2 -0.00012 -0.00018 -0.00025
O3 -0.00051 -0.00095 -0.00216
O4 0.00084 -0.00036 0.00163
O5 0.00000 -0.00015 -0.00052
O6 0.00049 -0.00045 -0.00143
O7 -0.00009 0.00030 0.00013
O8 -0.00128 0.00012 0.00158
O9 -0.00037 0.00004 -0.00093
O10 -0.00049 0.00030 -0.00090
O11 0.00000 -0.00100 -0.00092
O12 0.00063 -0.00018 0.00089
Hg1 0.00051 0.00045 -0.00008
Hg2 -0.00422 -0.00021 0.00151
Hg3 -0.00192 -0.00019 -0.00059
Hg4 -0.00104 0.00022 -0.00076
Hg5 0.08935 -0.00324 0.00146
Hg6 -0.00082 0.00028 0.00040

Hg5 moved by 0.01474 -0.00281 0.00000; energy -177979.807413
Na1 0.00022 0.00007 0.00052
Na2 0.00244 -0.00007 0.00447
Na3 -0.00009 0.00005 0.00063
Na4 0.00183 -0.00023 -0.00679
Na5 0.00007 -0.00001 0.00043
Na6 0.00050 -0.00042 0.00001
Ag1 0.00311 -0.00126 -0.01335
Ag2 0.00034 0.00000 0.00069
Ag3 0.00097 0.00082 0.00935
Ag4 0.04114 0.00033 -0.00270
Ag5 -0.00068 -0.00045 0.00111
Ag6 0.03344 -0.00186 0.00739
In1 0.00059 0.00016 0.00010
In2 -0.00068 0.00093 0.00189
In3 -0.00080 0.00029 -0.00066
In4 0.00124 0.00042 0.00182
In5 0.00031 0.00022 -0.00116
In6 -0.00076 0.00011 -0.00055
O1 0.00021 -0.00017 -0.00029
O2 -0.00005 -0.00018 -0.00021
O3 -0.00067 -0.00096 -0.00150
O4 0.00049 -0.00042 0.00139
O5 0.00015 -0.00015 -0.00043
O6 0.00033 -0.00045 -0.00123
O7 0.00003 0.00030 0.00048
O8 -0.00013 0.00011 0.00133
O9 -0.00051 0.00005 -0.00069
O10 -0.00043 0.00030 -0.00072
O11 0.00035 -0.00099 -0.00129
O12 0.00018 -0.00009 0.00186
Hg1 0.00083 0.00035 -0.00070
Hg2 0.00353 -0.00046 -0.00137
Hg3 0.00277 0.00020 0.00077
Hg4 -0.00026 0.00001 -0.00017
Hg5 -0.08934 0.00311 0.00124
Hg6 -0.00066 0.00035 -0.00167

Hg5 moved by -0.00146 0.00117 -0.01488; energy -177979.807736
Na1 0.00016 0.00007 0.00118
Na2 -0.00358 -0.00031 -0.00846
Na3 -0.00005 0.00005 0.00127
Na4 0.00195 0.00043 -0.00899
Na5 0.00009 -0.00001 0.00117
Na6 0.00027 -0.00043 0.00028
Ag1 0.01003 0.00042 -0.01356
Ag2 0.00078 -0.00008 0.00075
Ag3 -0.00796 0.00067 -0.01828
Ag4 0.00328 0.00003 0.00223
Ag5 -0.00053 -0.00058 0.00173
Ag6 -0.01250 0.00082 0.00225
In1 -0.00091 0.00016 0.00082
In2 -0.00036 0.00093 0.00288
In3 -0.00030 0.00029 -0.00029
In4 0.00120 0.00041 0.00259
In5 0.00142 0.00022 0.00099
In6 -0.00101 0.00010 0.00042
O1 0.00013 -0.00017 -0.00086
O2 0.00004 -0.00017 -0.00110
O3 -0.00090 -0.00093 -0.00191
O4 0.00144 -0.00040 0.00188
O5 -0.00029 -0.00016 -0.00121
O6 0.00018 -0.00045 -0.00197
O7 0.00025 0.00029 -0.00018
O8 -0.00209 0.00011 0.00125
O9 0.00000 0.00004 -0.00183
O10 -0.00040 0.00030 -0.00151
O11 0.00018 -0.00096 -0.00256
O12 0.00089 -0.00014 -0.00265
Hg1 0.00085 0.00054 -0.00033
Hg2 -0.00102 -0.00036 -0.00091
Hg3 0.00012 -0.00036 -0.00029
Hg4 -0.00093 -0.00008 -0.00055
Hg5 0.00961 -0.00112 0.04662
Hg6 -0.00004 0.00080 -0.00088

Hg5 moved by 0.00146 -0.00117 0.01488; energy -177979.807679
Na1 0.00022 0.00007 -0.00004
Na2 0.00359 -0.00017 0.00636
Na3 -0.00011 0.00005 0.00011
Na4 -0.00146 0.00008 0.00493
Na5 0.00009 -0.00001 -0.00017
Na6 0.00082 -0.00042 -0.00012
Ag1 -0.00907 -0.00028 0.01371
Ag2 -0.00065 0.00009 0.00046
Ag3 0.00689 0.00065 0.01668
Ag4 -0.00417 -0.00007 -0.00152
Ag5 -0.00019 -0.00029 0.00053
Ag6 0.01293 -0.00084 -0.00157
In1 0.00155 0.00015 -0.00059
In2 -0.00136 0.00093 0.00082
In3 -0.00110 0.00029 -0.00111
In4 0.00131 0.00042 0.00130
In5 -0.00033 0.00022 -0.00264
In6 -0.00018 0.00012 -0.00126
O1 0.00028 -0.00017 0.00021
O2 -0.00020 -0.00020 0.00064
O3 -0.00028 -0.00098 -0.00176
O4 -0.00009 -0.00038 0.00114
O5 0.00043 -0.00015 0.00025
O6 0.00064 -0.00045 -0.00069
O7 -0.00031 0.00031 0.00079
O8 0.00067 0.00011 0.00166
O9 -0.00087 0.00005 0.00020
O10 -0.00052 0.00029 -0.00011
O11 0.00017 -0.00104 0.00033
O12 -0.00009 -0.00013 0.00542
Hg1 0.00049 0.00026 -0.00055
Hg2 0.00036 -0.00030 0.00099
Hg3 0.00074 0.00037 0.00051
Hg4 -0.00039 0.00031 -0.00032
Hg5 -0.00838 0.00127 -0.04419
Hg6 -0.00141 -0.00017 -0.00038

Hg6 moved by 0.00000 -0.01500 0.00000; energy -177979.807949
Na1 0.00020 0.00007 0.00050
Na2 -0.00019 -0.00025 -0.00124
Na3 -0.00009 0.00005 0.00061
Na4 0.00042 0.00024 -0.00220
Na5 0.00010 -0.00001 0.00043
Na6 0.00047 -0.00041 -0.00017
Ag1 0.00016 -0.00671 0.00069
Ag2 -0.00017 0.00070 0.00014
Ag3 -0.00053 0.00024 0.00004
Ag4 -0.00041 0.00044 0.00053
Ag5 0.00012 -0.00302 0.00108
Ag6 0.00039 0.00096 0.00058
In1 0.00038 0.00014 0.00005
In2 -0.00086 0.00094 0.00164
In3 -0.00077 0.00029 -0.00080
In4 0.00114 0.00038 0.00179
In5 0.00055 0.00021 -0.00095
In6 -0.00050 0.00011 -0.00049
O1 0.00022 -0.00016 -0.00025
O2 -0.00011 -0.00022 -0.00013
O3 -0.00052 -0.00056 -0.00166
O4 0.00066 -0.00024 0.00151
O5 0.00007 -0.00015 -0.00038
O6 0.00042 -0.00040 -0.00122
O7 0.00003 0.00028 0.00024
O8 -0.00068 0.00007 0.00158
O9 -0.00046 0.00004 -0.00072
O10 -0.00043 0.00029 -0.00073
O11 0.00003 -0.00167 -0.00103
O12 0.00036 -0.00014 0.00151
Hg1 0.00114 -0.00204 -0.00125
Hg2 -0.00042 0.00030 0.00010
Hg3 0.00121 -0.00420 0.00055
Hg4 -0.00076 0.00163 -0.00095
Hg5 0.00057 0.00042 0.00123
Hg6 -0.00172 0.01238 -0.00063

Hg6 moved by 0.00000 0.01500 0.00000; energy -177979.807974
Na1 0.00019 0.00007 0.00064
Na2 -0.00010 -0.00024 -0.00119
Na3 -0.00007 0.00005 0.00076
Na4 0.00026 0.00029 -0.00212
Na5 0.00009 -0.00001 0.00056
Na6 0.00062 -0.00043 0.00033
Ag1 -0.00015 0.00681 0.00064
Ag2 0.00042 -0.00070 0.00126
Ag3 0.00005 0.00109 -0.00059
Ag4 -0.00033 -0.00048 0.00017
Ag5 -0.00070 0.00214 0.00084
Ag6 0.00017 -0.00102 -0.00007
In1 0.00028 0.00017 0.00018
In2 -0.00088 0.00091 0.00204
In3 -0.00064 0.00029 -0.00060
In4 0.00136 0.00045 0.00210
In5 0.00052 0.00022 -0.00072
In6 -0.00068 0.00012 -0.00036
O1 0.00019 -0.00018 -0.00040
O2 -0.00006 -0.00015 -0.00033
O3 -0.00067 -0.00135 -0.00203
O4 0.00067 -0.00053 0.00150
O5 0.00007 -0.00015 -0.00057
O6 0.00041 -0.00049 -0.00143
O7 -0.00010 0.00032 0.00036
O8 -0.00073 0.00016 0.00132
O9 -0.00042 0.00005 -0.00089
O10 -0.00049 0.00030 -0.00088
O11 0.00034 -0.00033 -0.00116
O12 0.00044 -0.00013 0.00126
Hg1 -0.00008 0.00282 0.00041
Hg2 -0.00026 -0.00096 0.00002
Hg3 -0.00007 0.00419 -0.00002
Hg4 -0.00061 -0.00136 0.00002
Hg5 0.00052 -0.00019 0.00021
Hg6 0.00043 -0.01175 -0.00130

Hg6 moved by -0.01474 0.00281 0.00000; energy -177979.807645
Na1 0.00023 0.00007 0.00061
Na2 -0.00036 -0.00025 -0.00113
Na3 -0.00010 0.00005 0.00066
Na4 0.00068 0.00027 -0.00205
Na5 0.00008 -0.00001 0.00049
Na6 -0.00051 -0.00043 -0.00019
Ag1 -0.00336 0.00172 0.01370
Ag2 -0.00418 -0.00041 -0.02167
Ag3 -0.00224 0.00063 0.00063
Ag4 0.00009 -0.00022 0.00050
Ag5 0.00151 0.00005 0.01112
Ag6 0.00167 -0.00012 0.00131
In1 0.00069 0.00016 0.00030
In2 0.00006 0.00092 0.00173
In3 -0.00101 0.00029 -0.00064
In4 0.00073 0.00042 0.00139
In5 0.00048 0.00022 -0.00095
In6 -0.00094 0.00011 -0.00004
O1 0.00030 -0.00017 -0.00041
O2 -0.00002 -0.00018 -0.00035
O3 0.00007 -0.00107 0.00029
O4 0.00049 -0.00041 0.00093
O5 0.00013 -0.00015 -0.00043
O6 0.00006 -0.00046 -0.00123
O7 0.00068 0.00030 0.00012
O8 -0.00054 0.00011 0.00156
O9 -0.00061 0.00004 -0.00081
O10 -0.00020 0.00030 -0.00070
O11 -0.00091 -0.00093 -0.00219
O12 0.00028 -0.00014 0.00173
Hg1 -0.01923 0.00126 -0.00632
Hg2 -0.00068 -0.00034 0.00010
Hg3 -0.00639 0.00121 -0.01269
Hg4 -0.02931 0.00017 0.00505
Hg5 0.00046 0.00005 0.00132
Hg6 0.06193 -0.00308 0.00829

Hg6 moved by 0.01474 -0.00281 0.00000; energy -177979.807513
Na1 0.00016 0.00007 0.00053
Na2 0.00007 -0.00024 -0.00131
Na3 -0.00006 0.00005 0.00072
Na4 0.00001 0.00025 -0.00227
Na5 0.00011 -0.00001 0.00050
Na6 0.00159 -0.00042 0.00035
Ag1 0.00367 -0.00149 -0.01244
Ag2 0.00437 0.00037 0.02238
Ag3 0.00170 0.00071 -0.00116
Ag4 -0.00082 0.00018 0.00018
Ag5 -0.00228 -0.00098 -0.00906
Ag6 -0.00110 0.00005 -0.00077
In1 -0.00002 0.00015 -0.00006
In2 -0.00178 0.00094 0.00196
In3 -0.00040 0.00029 -0.00076
In4 0.00177 0.00041 0.00249
In5 0.00059 0.00022 -0.00072
In6 -0.00025 0.00012 -0.00081
O1 0.00011 -0.00017 -0.00024
O2 -0.00015 -0.00018 -0.00010
O3 -0.00125 -0.00085 -0.00395
O4 0.00084 -0.00037 0.00207
O5 0.00002 -0.00015 -0.00053
O6 0.00075 -0.00044 -0.00142
O7 -0.00074 0.00030 0.00048
O8 -0.00086 0.00011 0.00135
O9 -0.00028 0.00005 -0.00081
O10 -0.00072 0.00029 -0.00092
O11 0.00125 -0.00107 -0.00002
O12 0.00052 -0.00014 0.00104
Hg1 0.01971 -0.00033 0.00528
Hg2 -0.00001 -0.00032 0.00000
Hg3 0.00742 -0.00129 0.01338
Hg4 0.02960 0.00010 -0.00639
Hg5 0.00063 0.00018 0.00015
Hg6 -0.06416 0.00359 -0.00914

Hg6 moved by -0.00146 0.00117 -0.01488; energy -177979.807467
Na1 0.00027 0.00007 0.00027
Na2 -0.00028 -0.00025 -0.00146
Na3 -0.00009 0.00005 0.00028
Na4 0.00048 0.00026 -0.00240
Na5 0.00002 -0.00001 0.00016
Na6 0.00026 -0.00042 0.00034
Ag1 0.01345 0.00026 -0.01416
Ag2 -0.01905 -0.00035 -0.04164
Ag3 0.00069 0.00072 0.00006
Ag4 -0.00051 0.00005 -0.00316
Ag5 0.00560 0.00020 -0.01252
Ag6 0.00076 -0.00006 0.00064
In1 0.00043 0.00016 -0.00028
In2 0.00049 0.00092 0.00121
In3 -0.00075 0.00029 -0.00110
In4 0.00063 0.00042 0.00109
In5 0.00048 0.00022 -0.00133
In6 -0.00125 0.00012 -0.00099
O1 0.00019 -0.00017 0.00008
O2 -0.00005 -0.00018 -0.00011
O3 0.00053 -0.00106 0.00212
O4 0.00063 -0.00040 0.00171
O5 0.00010 -0.00015 -0.00003
O6 0.00001 -0.00045 -0.00066
O7 0.00018 0.00030 0.00054
O8 -0.00061 0.00011 0.00182
O9 -0.00046 0.00005 -0.00042
O10 -0.00002 0.00030 -0.00020
O11 0.00126 -0.00097 -0.00247
O12 0.00033 -0.00013 0.00186
Hg1 -0.00836 0.00047 0.00371
Hg2 -0.00027 -0.00038 -0.00011
Hg3 -0.01669 0.00021 -0.01402
Hg4 0.00509 0.00023 0.00423
Hg5 0.00155 -0.00007 0.00039
Hg6 0.01499 -0.00036 0.07658

Hg6 moved by 0.00146 -0.00117 0.01488; energy -177979.807477
Na1 0.00011 0.00007 0.00087
Na2 -0.00001 -0.00024 -0.00098
Na3 -0.00008 0.00005 0.00110
Na4 0.00021 0.00026 -0.00192
Na5 0.00017 -0.00001 0.00083
Na6 0.00082 -0.00043 -0.00017
Ag1 -0.01375 -0.00023 0.01551
Ag2 0.01776 0.00029 0.04023
Ag3 -0.00117 0.00062 -0.00061
Ag4 -0.00026 -0.00008 0.00394
Ag5 -0.00580 -0.00100 0.01412
Ag6 -0.00017 -0.00001 -0.00009
In1 0.00024 0.00015 0.00051
In2 -0.00221 0.00093 0.00246
In3 -0.00066 0.00029 -0.00030
In4 0.00187 0.00041 0.00279
In5 0.00060 0.00022 -0.00034
In6 0.00006 0.00011 0.00013
O1 0.00022 -0.00017 -0.00073
O2 -0.00011 -0.00018 -0.00034
O3 -0.00171 -0.00086 -0.00577
O4 0.00070 -0.00038 0.00129
O5 0.00004 -0.00015 -0.00092
O6 0.00081 -0.00045 -0.00199
O7 -0.00024 0.00030 0.00007
O8 -0.00079 0.00011 0.00109
O9 -0.00043 0.00005 -0.00120
O10 -0.00090 0.00029 -0.00141
O11 -0.00091 -0.00102 0.00024
O12 0.00046 -0.00014 0.00092
Hg1 0.00969 0.00034 -0.00440
Hg2 -0.00041 -0.00028 0.00020
Hg3 0.01826 -0.00026 0.01471
Hg4 -0.00650 0.00001 -0.00511
Hg5 -0.00047 0.00030 0.00106
Hg6 -0.01543 0.00108 -0.07580
```

The force constants are Φ(iα, jβ) = −ΔF(jβ)/Δu(iα), with the forces at rest taken off. In the first cell the force on Na1 changes by -0.03462 eV/Å along its shift, so its spring that way is 0.03462/0.015 = 2.308 eV/Å² from this one sense. The two senses are averaged, and symmetry supplies the other atoms.

An exact Φ is symmetric, and each row sums to zero over the atoms, since moving the whole crystal costs nothing. The raw one is asymmetric by 0.00027 eV/Å² in root mean square and 0.0055 at most, and its sums miss zero by up to 0.0018. Both faults were taken out. That repair, weighted by the masses and applied to a mode's eigenvector, measures the mode's noise, which is taken as no less than the root-mean-square asymmetry divided by the mode's mean mass, weighted by the squared displacements. For the lowest mode its size is 5.27e-06 eV/Å²/amu, which is worth 521.47 × √5.27e-06 = 1.2 cm⁻¹. A mode whose frequency is under its own noise can't be told from zero.

Each site's own block of Φ gives the springs that hold it when all other atoms stand still, and the frequencies at which it would rattle alone:

| Site | Atoms | Principal springs (eV/Å²) | Lone frequencies (cm⁻¹) |
| --- | --- | --- | --- |
| Na1 | 1 | 2.31 3.72 5.23 | 165 210 249 |
| Na2 | 1 | 2.44 2.69 5.28 | 170 178 250 |
| Na3 | 1 | 2.25 3.88 5.32 | 163 214 251 |
| Na4 | 1 | 1.71 3.08 4.99 | 142 191 243 |
| Na5 | 1 | 2.61 3.66 5.63 | 176 208 258 |
| Na6 | 1 | 2.42 2.53 5.24 | 169 173 249 |
| Ag1 | 1 | 2.01 3.05 4.39 | 71 88 105 |
| Ag2 | 1 | 1.59 4.11 9.73 | 63 102 157 |
| Ag3 | 1 | 1.57 2.87 4.39 | 63 85 105 |
| Ag4 | 1 | 1.89 3.20 5.16 | 69 90 114 |
| Ag5 | 1 | 1.67 2.82 7.07 | 65 84 134 |
| Ag6 | 1 | 2.29 2.54 4.14 | 76 80 102 |
| In1 | 1 | 12.69 15.11 21.28 | 173 189 224 |
| In2 | 1 | 12.02 14.24 21.14 | 169 184 224 |
| In3 | 1 | 10.23 13.94 22.37 | 156 182 230 |
| In4 | 1 | 11.99 16.18 22.28 | 168 196 230 |
| In5 | 1 | 10.45 16.32 21.72 | 157 197 227 |
| In6 | 1 | 10.81 14.41 22.22 | 160 185 229 |
| O1 | 1 | 6.51 10.19 11.23 | 333 416 437 |
| O2 | 1 | 6.89 9.89 10.93 | 342 410 431 |
| O3 | 1 | 6.89 8.94 13.75 | 342 390 483 |
| O4 | 1 | 7.23 9.81 12.75 | 350 408 465 |
| O5 | 1 | 7.74 9.04 11.20 | 363 392 436 |
| O6 | 1 | 6.38 10.43 11.20 | 329 421 436 |
| O7 | 1 | 8.28 10.04 11.64 | 375 413 445 |
| O8 | 1 | 8.05 9.48 11.30 | 370 401 438 |
| O9 | 1 | 6.39 10.69 10.94 | 329 426 431 |
| O10 | 1 | 7.47 9.44 11.21 | 356 401 437 |
| O11 | 1 | 7.35 9.40 13.28 | 353 400 475 |
| O12 | 1 | 6.07 9.08 10.07 | 321 393 414 |
| Hg1 | 1 | 1.62 3.60 6.09 | 47 70 91 |
| Hg2 | 1 | 0.95 1.88 2.54 | 36 50 59 |
| Hg3 | 1 | 1.48 3.42 4.68 | 45 68 80 |
| Hg4 | 1 | 0.85 2.08 6.16 | 34 53 91 |
| Hg5 | 1 | 1.18 3.05 6.07 | 40 64 91 |
| Hg6 | 1 | 0.80 3.95 5.38 | 33 73 85 |

#### The modes

Dividing Φ by the square roots of the two masses gives the dynamical matrix, whose eigenvalues are the squared frequencies. Three are the crystal's rigid translations, which leaves 105 optical modes. The matrix was first split by the point group's representations, so that each mode has a label however close two frequencies lie. By symmetry the optical modes are 105A, allowed in both Raman and infrared spectra.

For the highest mode the eigenvalue is 1.1153 eV/Å²/amu, and 521.47 × √1.1153 = 550.7 cm⁻¹. The number of atoms that take part is the inverse of the sum of the squares of their shares of the kinetic energy.

| Mode | cm⁻¹ | THz | Symmetry | Allowed in | Atoms taking part | Kinetic energy and motion |
| --- | --- | --- | --- | --- | --- | --- |
| 1 | 12.4 | 0.37 | A | Raman and infrared | 19.1 | In 38%, Hg 29%, Ag 16% |
| 2 | 19.0 | 0.57 | A | Raman and infrared | 5.5 | Hg 55%, Ag 36% |
| 3 | 23.4 | 0.70 | A | Raman and infrared | 14.0 | Hg 33%, Ag 31%, In 26% |
| 4 | 24.9 | 0.75 | A | Raman and infrared | 10.1 | Hg 57%, In 19% |
| 5 | 28.5 | 0.85 | A | Raman and infrared | 2.9 | Hg 95% |
| 6 | 34.1 | 1.02 | A | Raman and infrared | 2.8 | Hg 91% |
| 7 | 34.5 | 1.03 | A | Raman and infrared | 6.2 | Hg 78%, Ag 18% |
| 8 | 35.1 | 1.05 | A | Raman and infrared | 6.5 | Hg 75%, Ag 19% |
| 9 | 37.2 | 1.12 | A | Raman and infrared | 6.0 | Hg 79%, Ag 15% |
| 10 | 40.3 | 1.21 | A | Raman and infrared | 4.6 | Hg 71%, Ag 22% |
| 11 | 42.5 | 1.27 | A | Raman and infrared | 3.9 | Hg 86% |
| 12 | 45.5 | 1.36 | A | Raman and infrared | 13.2 | In 62% |
| 13 | 48.9 | 1.47 | A | Raman and infrared | 16.1 | Hg 38%, In 37% |
| 14 | 49.5 | 1.48 | A | Raman and infrared | 7.0 | Hg 59%, Ag 25% |
| 15 | 50.2 | 1.51 | A | Raman and infrared | 8.0 | Ag 56%, Hg 30% |
| 16 | 51.4 | 1.54 | A | Raman and infrared | 10.4 | Hg 63%, Ag 24% |
| 17 | 52.7 | 1.58 | A | Raman and infrared | 5.0 | Hg 49%, In 25%, Ag 18% |
| 18 | 57.7 | 1.73 | A | Raman and infrared | 9.6 | Ag 45%, Hg 41% |
| 19 | 58.3 | 1.75 | A | Raman and infrared | 9.8 | Hg 43%, Ag 41% |
| 20 | 61.5 | 1.84 | A | Raman and infrared | 7.3 | Ag 71%, Hg 27% |
| 21 | 64.1 | 1.92 | A | Raman and infrared | 5.1 | Ag 80%, Hg 19% |
| 22 | 66.9 | 2.00 | A | Raman and infrared | 7.8 | Ag 61%, Hg 33% |
| 23 | 70.0 | 2.10 | A | Raman and infrared | 8.7 | Hg 59%, Ag 37% |
| 24 | 74.0 | 2.22 | A | Raman and infrared | 8.1 | Ag 51%, Hg 43% |
| 25 | 78.6 | 2.36 | A | Raman and infrared | 13.1 | Hg 48%, Ag 31%, In 15% |
| 26 | 82.2 | 2.47 | A | Raman and infrared | 2.6 | Ag 93% |
| 27 | 83.9 | 2.52 | A | Raman and infrared | 3.4 | Ag 87% |
| 28 | 88.2 | 2.64 | A | Raman and infrared | 4.8 | Ag 91% |
| 29 | 89.2 | 2.68 | A | Raman and infrared | 9.0 | In 38%, Hg 33%, Ag 16% |
| 30 | 93.7 | 2.81 | A | Raman and infrared | 11.6 | Hg 34%, In 33%, Ag 24% |
| 31 | 98.2 | 2.94 | A | Raman and infrared | 8.4 | Ag 57%, Hg 28% |
| 32 | 99.5 | 2.98 | A | Raman and infrared | 5.3 | In 69% |
| 33 | 101.8 | 3.05 | A | Raman and infrared | 4.7 | In 71% |
| 34 | 105.5 | 3.16 | A | Raman and infrared | 9.1 | Ag 46%, Hg 25%, In 22% |
| 35 | 106.7 | 3.20 | A | Raman and infrared | 10.2 | In 37%, Ag 28%, Hg 25% |
| 36 | 109.9 | 3.30 | A | Raman and infrared | 8.2 | Ag 48%, Hg 32%, In 16% |
| 37 | 113.9 | 3.42 | A | Raman and infrared | 7.5 | Ag 57%, Hg 29% |
| 38 | 115.3 | 3.46 | A | Raman and infrared | 3.2 | In 77% |
| 39 | 116.5 | 3.49 | A | Raman and infrared | 4.0 | In 71%, Na 18% |
| 40 | 117.7 | 3.53 | A | Raman and infrared | 6.9 | Ag 65%, In 17% |
| 41 | 121.3 | 3.64 | A | Raman and infrared | 4.5 | In 76% |
| 42 | 121.5 | 3.64 | A | Raman and infrared | 3.8 | Ag 67%, Hg 31% |
| 43 | 123.6 | 3.70 | A | Raman and infrared | 3.4 | In 86% |
| 44 | 127.7 | 3.83 | A | Raman and infrared | 4.3 | Ag 68%, Hg 24% |
| 45 | 137.2 | 4.11 | A | Raman and infrared | 2.3 | Na 79%, In 18% |
| 46 | 139.4 | 4.18 | A | Raman and infrared | 3.0 | Ag 79%, Hg 21% |
| 47 | 140.3 | 4.21 | A | Raman and infrared | 4.1 | Ag 61%, In 15% |
| 48 | 149.3 | 4.48 | A | Raman and infrared | 5.5 | Na 88% |
| 49 | 150.8 | 4.52 | A | Raman and infrared | 6.1 | Na 86% |
| 50 | 153.4 | 4.60 | A | Raman and infrared | 5.4 | Ag 49%, Na 19% |
| 51 | 156.7 | 4.70 | A | Raman and infrared | 3.5 | Na 81%, In 16% |
| 52 | 159.0 | 4.77 | A | Raman and infrared | 4.4 | Na 81%, In 15% |
| 53 | 160.3 | 4.81 | A | Raman and infrared | 4.7 | Na 79%, In 19% |
| 54 | 166.7 | 5.00 | A | Raman and infrared | 2.5 | Na 93% |
| 55 | 172.3 | 5.17 | A | Raman and infrared | 1.6 | Na 92% |
| 56 | 181.2 | 5.43 | A | Raman and infrared | 5.1 | Na 56%, In 33% |
| 57 | 186.4 | 5.59 | A | Raman and infrared | 7.1 | Na 46%, In 40% |
| 58 | 193.9 | 5.81 | A | Raman and infrared | 9.8 | In 54%, Na 37% |
| 59 | 204.5 | 6.13 | A | Raman and infrared | 8.0 | Na 51%, In 40% |
| 60 | 211.3 | 6.33 | A | Raman and infrared | 7.3 | In 70%, Na 19% |
| 61 | 215.3 | 6.45 | A | Raman and infrared | 8.4 | In 53%, Na 37% |
| 62 | 226.1 | 6.78 | A | Raman and infrared | 2.8 | Na 90% |
| 63 | 233.1 | 6.99 | A | Raman and infrared | 2.9 | Na 87% |
| 64 | 241.8 | 7.25 | A | Raman and infrared | 5.7 | Na 81%, In 16% |
| 65 | 245.3 | 7.36 | A | Raman and infrared | 4.7 | Na 86% |
| 66 | 255.1 | 7.65 | A | Raman and infrared | 5.3 | Na 70%, In 25% |
| 67 | 259.4 | 7.78 | A | Raman and infrared | 4.0 | Na 74%, In 21% |
| 68 | 261.9 | 7.85 | A | Raman and infrared | 7.6 | Na 66%, In 29% |
| 69 | 275.7 | 8.26 | A | Raman and infrared | 3.8 | Na 87% |
| 70 | 313.2 | 9.39 | A | Raman and infrared | 3.0 | O 95%; stretches In–O |
| 71 | 318.9 | 9.56 | A | Raman and infrared | 2.3 | O 96%; stretches In–O |
| 72 | 324.3 | 9.72 | A | Raman and infrared | 7.6 | O 93%; stretches In–O |
| 73 | 326.1 | 9.78 | A | Raman and infrared | 5.0 | O 93%; stretches In–O |
| 74 | 326.3 | 9.78 | A | Raman and infrared | 7.5 | O 95%; stretches In–O |
| 75 | 333.6 | 10.00 | A | Raman and infrared | 4.0 | O 95%; stretches In–O |
| 76 | 335.8 | 10.07 | A | Raman and infrared | 6.0 | O 81%, In 17%; stretches In–O |
| 77 | 336.5 | 10.09 | A | Raman and infrared | 4.6 | O 84%; stretches In–O |
| 78 | 338.7 | 10.15 | A | Raman and infrared | 2.9 | O 92%; stretches In–O |
| 79 | 341.3 | 10.23 | A | Raman and infrared | 3.6 | O 97%; stretches In–O |
| 80 | 351.9 | 10.55 | A | Raman and infrared | 7.8 | O 90%; stretches In–O |
| 81 | 360.1 | 10.80 | A | Raman and infrared | 3.6 | O 88%; stretches In–O |
| 82 | 361.0 | 10.82 | A | Raman and infrared | 9.9 | O 90%; stretches In–O |
| 83 | 362.5 | 10.87 | A | Raman and infrared | 5.6 | O 86%; stretches In–O |
| 84 | 371.8 | 11.15 | A | Raman and infrared | 7.2 | O 88%; stretches In–O |
| 85 | 375.6 | 11.26 | A | Raman and infrared | 7.1 | O 90%; stretches In–O |
| 86 | 396.1 | 11.87 | A | Raman and infrared | 4.1 | O 90%; stretches In–O |
| 87 | 397.5 | 11.92 | A | Raman and infrared | 4.7 | O 90%; stretches In–O |
| 88 | 401.9 | 12.05 | A | Raman and infrared | 9.7 | O 88%; stretches In–O |
| 89 | 410.6 | 12.31 | A | Raman and infrared | 3.1 | O 93%; stretches In–O |
| 90 | 415.5 | 12.46 | A | Raman and infrared | 3.0 | O 92%; stretches In–O |
| 91 | 417.1 | 12.50 | A | Raman and infrared | 10.1 | O 93%; stretches In–O |
| 92 | 421.5 | 12.64 | A | Raman and infrared | 9.8 | O 82%, In 18%; stretches In–O |
| 93 | 429.9 | 12.89 | A | Raman and infrared | 9.3 | O 95%; stretches In–O |
| 94 | 440.9 | 13.22 | A | Raman and infrared | 8.0 | O 92%; stretches In–O |
| 95 | 446.9 | 13.40 | A | Raman and infrared | 8.1 | O 98%; stretches In–O |
| 96 | 457.7 | 13.72 | A | Raman and infrared | 8.5 | O 96%; stretches In–O |
| 97 | 465.5 | 13.95 | A | Raman and infrared | 6.6 | O 97%; stretches In–O |
| 98 | 480.5 | 14.40 | A | Raman and infrared | 6.4 | O 97%; stretches In–O |
| 99 | 505.4 | 15.15 | A | Raman and infrared | 5.4 | O 96%; stretches In–O |
| 100 | 511.7 | 15.34 | A | Raman and infrared | 8.7 | O 95%; stretches In–O |
| 101 | 514.6 | 15.43 | A | Raman and infrared | 10.0 | O 94%; stretches In–O |
| 102 | 523.0 | 15.68 | A | Raman and infrared | 8.5 | O 93%; stretches In–O |
| 103 | 529.9 | 15.89 | A | Raman and infrared | 5.7 | O 94%; stretches In–O |
| 104 | 536.5 | 16.08 | A | Raman and infrared | 7.0 | O 93%; stretches In–O |
| 105 | 550.7 | 16.51 | A | Raman and infrared | 4.4 | O 91%; stretches In–O and Ag–O |

The eigenvectors of the lowest and highest modes follow, weighted by mass and of unit length, with one partner of any degenerate set:

| Atom | 12 cm⁻¹ (A) | 19 cm⁻¹ (A) | 23 cm⁻¹ (A) | 536 cm⁻¹ (A) | 551 cm⁻¹ (A) |
| --- | --- | --- | --- | --- | --- |
| Na1 | -0.001 0.114 0.000 | -0.002 -0.042 -0.001 | -0.091 -0.001 0.002 | -0.014 0.000 -0.009 | 0.028 0.000 -0.028 |
| Na2 | 0.000 0.116 0.000 | 0.002 -0.059 0.000 | -0.020 0.001 -0.003 | -0.011 0.000 -0.025 | -0.016 0.000 -0.033 |
| Na3 | -0.001 0.113 0.000 | -0.002 -0.042 -0.001 | -0.094 -0.001 0.003 | -0.038 0.000 0.005 | 0.002 0.000 -0.046 |
| Na4 | 0.000 0.083 0.000 | 0.002 -0.060 0.000 | -0.029 0.002 0.006 | 0.019 0.000 -0.024 | 0.018 0.000 -0.026 |
| Na5 | -0.001 0.113 0.000 | -0.003 -0.042 -0.001 | -0.097 0.000 0.001 | 0.050 0.000 0.018 | -0.031 0.000 -0.051 |
| Na6 | -0.002 0.101 -0.001 | -0.006 -0.016 -0.002 | -0.073 -0.001 -0.004 | 0.013 0.000 0.012 | 0.001 0.000 0.065 |
| Ag1 | 0.005 -0.212 0.002 | 0.015 -0.099 0.004 | 0.251 0.005 -0.006 | 0.000 0.000 0.000 | 0.000 0.000 0.001 |
| Ag2 | -0.006 -0.048 -0.002 | -0.017 0.385 -0.004 | -0.143 -0.030 -0.018 | -0.017 0.000 -0.029 | 0.032 0.000 0.083 |
| Ag3 | 0.007 -0.155 0.005 | 0.020 0.005 0.017 | 0.251 -0.005 0.092 | 0.000 0.000 0.000 | 0.000 0.000 0.001 |
| Ag4 | 0.005 -0.222 0.000 | 0.021 -0.141 -0.003 | 0.271 0.022 -0.040 | 0.000 0.000 0.000 | -0.001 0.000 0.000 |
| Ag5 | -0.005 -0.007 0.000 | -0.018 0.414 -0.001 | -0.148 -0.026 0.000 | 0.010 0.000 0.053 | 0.009 0.000 0.045 |
| Ag6 | 0.003 -0.193 0.002 | 0.017 -0.104 0.008 | 0.223 0.020 0.057 | 0.001 0.000 0.000 | 0.000 0.000 0.000 |
| In1 | -0.001 0.265 0.000 | -0.002 -0.123 -0.002 | -0.169 0.000 -0.009 | 0.016 0.000 -0.074 | 0.025 0.000 -0.076 |
| In2 | -0.004 0.242 0.000 | -0.009 -0.065 -0.003 | -0.243 -0.003 0.000 | -0.049 0.000 0.086 | 0.067 0.000 0.114 |
| In3 | -0.001 0.262 0.000 | -0.001 -0.124 -0.001 | -0.167 0.000 0.017 | -0.022 0.000 -0.079 | 0.014 0.000 -0.089 |
| In4 | -0.004 0.239 -0.001 | -0.009 -0.057 -0.005 | -0.243 -0.003 -0.002 | -0.055 0.000 0.060 | 0.009 0.000 0.113 |
| In5 | -0.001 0.258 0.000 | -0.001 -0.123 -0.001 | -0.167 0.001 0.007 | 0.010 0.000 -0.066 | -0.036 0.000 -0.092 |
| In6 | -0.004 0.244 -0.001 | -0.009 -0.067 -0.004 | -0.242 -0.002 0.014 | 0.110 0.000 0.112 | -0.051 0.000 0.074 |
| O1 | -0.001 0.099 0.000 | -0.001 -0.044 -0.001 | -0.062 0.000 0.002 | 0.029 0.000 0.118 | -0.109 0.000 0.128 |
| O2 | -0.002 0.091 0.000 | -0.003 -0.025 -0.002 | -0.088 -0.001 0.003 | -0.174 0.000 -0.069 | -0.036 0.000 -0.013 |
| O3 | -0.002 0.086 0.000 | -0.004 -0.015 -0.002 | -0.089 -0.001 0.001 | 0.325 0.000 0.170 | -0.250 0.001 -0.610 |
| O4 | 0.000 0.102 0.000 | -0.001 -0.046 -0.001 | -0.060 0.000 -0.006 | -0.062 0.000 0.157 | -0.133 0.000 0.133 |
| O5 | -0.001 0.097 0.000 | -0.001 -0.044 0.000 | -0.066 0.000 0.005 | 0.065 0.000 0.078 | 0.103 0.000 0.187 |
| O6 | -0.001 0.091 0.000 | -0.003 -0.024 -0.001 | -0.088 -0.001 0.000 | 0.463 0.000 -0.108 | -0.167 0.001 0.009 |
| O7 | -0.002 0.089 0.000 | -0.003 -0.022 -0.002 | -0.088 -0.001 0.003 | -0.261 0.001 -0.143 | 0.158 0.000 -0.233 |
| O8 | 0.000 0.096 0.000 | 0.000 -0.047 0.000 | -0.057 0.000 0.008 | 0.077 0.000 0.132 | 0.079 0.000 0.165 |
| O9 | -0.001 0.097 0.000 | -0.001 -0.044 -0.001 | -0.068 0.000 -0.002 | -0.098 0.000 0.138 | 0.017 0.000 0.158 |
| O10 | -0.001 0.091 0.000 | -0.003 -0.025 -0.002 | -0.090 -0.001 0.001 | -0.252 0.001 -0.239 | 0.185 0.000 0.080 |
| O11 | -0.002 0.088 0.000 | -0.003 -0.021 -0.001 | -0.091 -0.001 0.003 | -0.117 0.001 -0.448 | -0.058 0.001 -0.386 |
| O12 | 0.000 0.093 0.000 | 0.000 -0.047 0.000 | -0.055 0.000 0.003 | -0.026 0.000 0.075 | 0.032 0.000 0.094 |
| Hg1 | -0.003 -0.091 0.003 | -0.027 0.294 0.000 | -0.058 -0.032 0.033 | 0.000 0.000 0.000 | 0.000 0.000 0.001 |
| Hg2 | 0.000 -0.218 0.001 | 0.014 -0.283 0.010 | 0.177 0.057 0.048 | 0.000 0.000 -0.003 | 0.000 0.000 -0.003 |
| Hg3 | 0.008 -0.293 -0.004 | 0.027 -0.129 -0.009 | 0.372 0.024 -0.091 | 0.000 0.000 0.001 | 0.000 0.000 0.000 |
| Hg4 | 0.001 0.069 -0.006 | -0.018 0.582 -0.008 | -0.041 -0.006 -0.062 | -0.001 0.000 0.000 | 0.000 0.000 0.000 |
| Hg5 | 0.006 -0.247 0.006 | 0.028 -0.160 0.016 | 0.355 0.022 0.029 | 0.000 0.000 0.000 | 0.000 0.000 0.000 |
| Hg6 | -0.001 -0.280 -0.003 | -0.019 -0.016 -0.006 | 0.001 -0.048 -0.048 | 0.001 0.000 0.002 | -0.001 0.000 -0.004 |

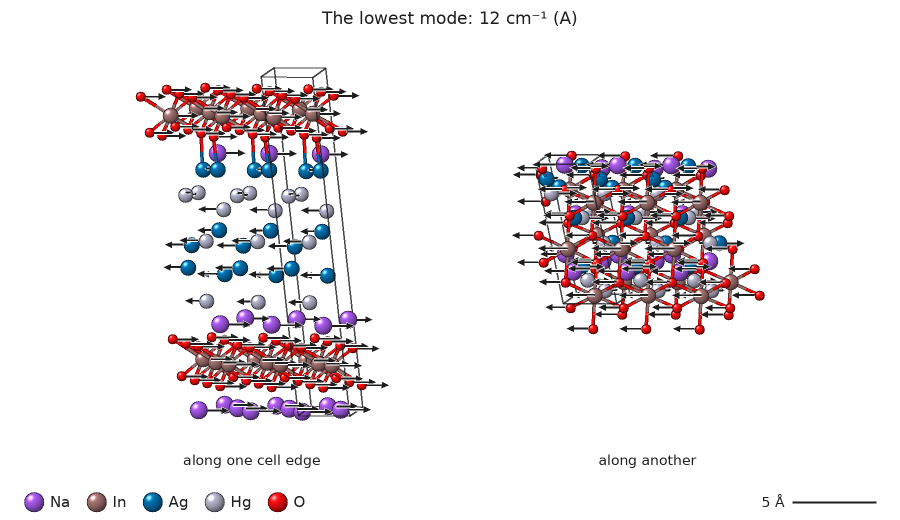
The lowest mode of ordering F1-37 (P1), at 12 cm⁻¹ (A). Its kinetic energy and motion: In 38%, Hg 29%, Ag 16%. The arrows give the atoms' displacements, much enlarged and seen along two edges of the cell. Those under 15% of the largest are left out.

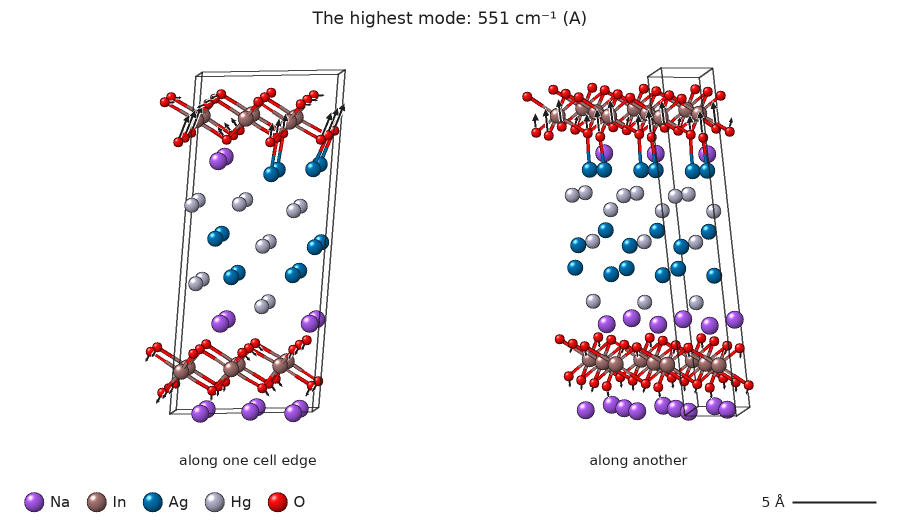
The highest mode of ordering F1-37 (P1), at 551 cm⁻¹ (A). Its kinetic energy and motion: O 91%; stretches In–O and Ag–O. The arrows give the atoms' displacements, much enlarged and seen along two edges of the cell. Those under 15% of the largest are left out.

#### Convergence and error bars

To test the settings, a mode was frozen in, by 0.03 Å for the atom that moves most, in both senses. The table has its normal coordinate Q in Å √amu, and the returned forces projected on it, in eV/(Å √amu). The frequency is 521.47 times the root of (F₋ − F₊)/2Q.

| Mode | k-mesh | Cutoff (eV) | Q | F₊ | F₋ | cm⁻¹ |
| --- | --- | --- | --- | --- | --- | --- |
| 12 cm⁻¹ (A) | 11×4×2 | 500 | 1.17069 | -0.000628 | 0.000691 | 12.38 |
| 12 cm⁻¹ (A) | 17×6×3 | 500 | 1.17069 | -0.000708 | 0.000546 | 12.06 |
| 12 cm⁻¹ (A) | 11×4×2 | 650 | 1.17069 | -0.000629 | 0.000693 | 12.39 |
| 551 cm⁻¹ (A) | 11×4×2 | 500 | 0.18212 | -0.203973 | 0.202289 | 550.73 |
| 551 cm⁻¹ (A) | 17×6×3 | 500 | 0.18212 | -0.204715 | 0.201541 | 550.72 |
| 551 cm⁻¹ (A) | 11×4×2 | 650 | 0.18212 | -0.204306 | 0.202050 | 550.79 |

So the mode at 12 cm⁻¹ (A) moves by 0.32 for the finer mesh, 0.01 for the higher cutoff, 0.01 for freezing the mode in place of single atoms and 0.06 for the noise in the force constants, which add in quadrature to ±0.4 cm⁻¹.

So the mode at 551 cm⁻¹ (A) moves by 0.00 for the finer mesh, 0.06 for the higher cutoff, 0.02 for freezing the mode in place of single atoms and 0.03 for the noise in the force constants, which add in quadrature to ±0.1 cm⁻¹.

The error bars are numerical, and rounded up. They leave out the functional's own error, which is usually the larger, and all effects of temperature.

#### Against the learned potential

The search kept no frequencies for this cell, so they can't be compared.

```
Our DFT code, r²SCAN+rVV10, a relaxation of the cell and the atoms: 36 atoms (P1 at rest), 11×4×2 k-points, 500 eV, 15 s on one NVIDIA H100 GPU
Our DFT code, r²SCAN+rVV10, the forces and stress at rest: 36 atoms (P1 at rest), 11×4×2 k-points, 500 eV, 6 s on one NVIDIA H100 GPU
Our DFT code, r²SCAN+rVV10, the forces of a displaced cell: 36 atoms (P1 at rest), 11×4×2 k-points, 500 eV, 6 s (median of 216 runs) on one NVIDIA H100 GPU
Our DFT code, r²SCAN+rVV10, the forces of a frozen mode: 36 atoms (P1 at rest), 11×4×2 k-points, 500 eV, 6 s (median of 4 runs) on one NVIDIA H100 GPU
Our DFT code, r²SCAN+rVV10, the forces of a frozen mode: 36 atoms (P1 at rest), 17×7×3 k-points, 500 eV, 14 s (median of 4 runs) on one NVIDIA H100 GPU
Our DFT code, r²SCAN+rVV10, the forces of a frozen mode: 36 atoms (P1 at rest), 11×4×2 k-points, 650 eV, 7 s (median of 4 runs) on one NVIDIA H100 GPU
Our DFT code, r²SCAN+rVV10, a relaxation of the cell and the atoms: 36 atoms (P1 at rest), 11×4×2 k-points, 500 eV, 11 s on one NVIDIA H100 GPU
Our DFT code, r²SCAN+rVV10, the forces and stress at rest: 36 atoms (P1 at rest), 11×4×2 k-points, 500 eV, 6 s on one NVIDIA H100 GPU
Our DFT code, r²SCAN+rVV10, the forces of a displaced cell: 36 atoms (P1 at rest), 11×4×2 k-points, 500 eV, 6 s (median of 216 runs) on one NVIDIA H100 GPU
Our DFT code, r²SCAN+rVV10, the forces of a frozen mode: 36 atoms (P1 at rest), 11×4×2 k-points, 500 eV, 6 s (median of 4 runs) on one NVIDIA H100 GPU
Our DFT code, r²SCAN+rVV10, the forces of a frozen mode: 36 atoms (P1 at rest), 17×6×3 k-points, 500 eV, 13 s (median of 4 runs) on one NVIDIA H100 GPU
Our DFT code, r²SCAN+rVV10, the forces of a frozen mode: 36 atoms (P1 at rest), 11×4×2 k-points, 650 eV, 7 s (median of 4 runs) on one NVIDIA H100 GPU
```

### Limits

Only Γ was calculated, so these modes say nothing of distortions that enlarge the cell. They are harmonic, at 0 K.

## The vibrations under pressure: polymorph F1 of NaInAgHgO2

### Ordering F1-1 (P1)

It stands for 70% of the polymorph at 300 K. Its modes are its own, so what follows isn't averaged with other orderings.

The modes are from r²SCAN+rVV10, in our DFT code. The log of the vibrations tells of the occupations.

Pressure shortens bonds and usually raises their frequencies, and a mode that falls instead may point to a coming distortion. The elastic constants and the atoms' shifts under strain, from strained cells, gave the cell and the atoms for a small pressure of each sign. Each of those cells then had its force constants calculated as the relaxed one had, by displacements of 0.015 Å in r²SCAN+rVV10, in our DFT code.

The relaxed cell was strained in each of the six ways, in both senses, with the atoms held at their fractional places. The stress in GPa, positive in tension, and the forces in eV/Å are from r²SCAN+rVV10 on a mesh of 12×5×2 k-points. Shears are engineering strains, and tensors are listed as xx, yy, zz, yz, xz and xy. Our DFT code returned:

```
strain xx +1%
stress 1.8358 0.5752 0.7018 -0.0151 0.0745 -0.0568
O1 -0.00360 0.00008 0.06843
O2 0.00139 -0.00007 -0.07236
O3 -0.00883 -0.00063 0.05483
O4 -0.00228 -0.00120 -0.07973
O5 0.01216 0.00044 0.06381
O6 0.01353 -0.00018 -0.07561
O7 -0.02320 -0.00004 0.08881
O8 0.01894 -0.00014 -0.06832
O9 -0.01771 0.00017 0.07383
O10 -0.00855 -0.00020 -0.06296
O11 -0.01450 -0.00246 0.06924
O12 -0.01322 -0.00059 -0.04757
Na1 0.00341 -0.00006 -0.00112
Na2 -0.00170 0.00004 -0.01038
Na3 -0.00322 0.00007 0.00564
Na4 0.01921 -0.00044 -0.02221
Na5 -0.00004 0.00001 -0.00097
Na6 -0.01046 0.00025 -0.00363
Ag1 -0.00186 0.00408 -0.01381
Ag2 -0.01362 -0.00114 -0.02634
Ag3 0.00455 -0.01170 0.01701
Ag4 0.01835 0.00841 -0.01334
Ag5 0.00136 -0.00401 -0.00843
Ag6 -0.00208 0.00167 0.03531
In1 0.03093 -0.00001 -0.00932
In2 0.01403 0.00003 0.00019
In3 -0.04537 -0.00005 0.01716
In4 0.00449 0.00017 -0.00538
In5 0.00032 -0.00011 -0.00670
In6 0.01556 -0.00022 -0.02419
Hg1 0.03239 0.01391 -0.03259
Hg2 0.00978 -0.00126 0.02944
Hg3 -0.01194 0.01003 -0.03311
Hg4 -0.04963 -0.00283 0.04291
Hg5 -0.00704 0.01160 0.02877
Hg6 0.03846 -0.02362 0.02274

strain xx -1%
stress -1.7964 -0.9673 -0.6772 -0.0188 0.0547 -0.0325
O1 0.01418 -0.00022 -0.08111
O2 0.00146 0.00012 0.06958
O3 0.00146 -0.00060 -0.06326
O4 -0.00797 -0.00105 0.06698
O5 -0.00686 0.00025 -0.06970
O6 -0.02772 0.00016 0.07771
O7 0.03097 -0.00026 -0.06806
O8 -0.02194 0.00021 0.08010
O9 0.01987 -0.00004 -0.08343
O10 0.00241 -0.00004 0.07125
O11 0.03912 -0.00199 -0.11287
O12 -0.00024 -0.00039 0.05917
Na1 -0.00240 -0.00006 0.00643
Na2 -0.02102 0.00043 0.01049
Na3 0.00372 0.00008 -0.00299
Na4 -0.00105 0.00019 0.01484
Na5 -0.00157 0.00002 0.00307
Na6 0.02744 0.00042 -0.00988
Ag1 -0.02075 0.00495 -0.04577
Ag2 0.03413 0.00000 0.01996
Ag3 0.01582 -0.01165 0.04424
Ag4 -0.06470 0.00595 0.02868
Ag5 0.03116 -0.00312 -0.02270
Ag6 0.02565 -0.00055 0.00480
In1 -0.02226 0.00001 0.01811
In2 -0.00072 0.00010 0.01248
In3 0.03850 -0.00014 -0.01761
In4 0.00808 0.00013 0.00469
In5 -0.00191 -0.00009 0.00297
In6 -0.04384 -0.00013 0.01589
Hg1 -0.00328 0.01071 -0.01019
Hg2 0.02698 -0.00153 0.00481
Hg3 -0.01200 0.01016 -0.03152
Hg4 -0.05639 0.00094 0.02616
Hg5 0.02288 0.01343 -0.03237
Hg6 -0.02718 -0.02640 0.00908

strain yy +1%
stress 0.8339 1.4864 0.6725 -0.0178 0.0682 -0.0518
O1 0.00349 0.00018 0.06437
O2 -0.00182 -0.00019 -0.07524
O3 0.00788 -0.00058 0.07690
O4 -0.02234 -0.00138 -0.10529
O5 0.01194 0.00052 0.07525
O6 -0.00610 -0.00037 -0.07303
O7 -0.00083 0.00007 0.06660
O8 0.00498 -0.00019 -0.04487
O9 0.00325 0.00024 0.06340
O10 -0.00962 -0.00022 -0.07292
O11 0.03293 -0.00202 0.06784
O12 0.00305 -0.00058 -0.05155
Na1 0.00019 -0.00006 0.00410
Na2 -0.01726 0.00006 -0.02963
Na3 0.00105 0.00008 0.00252
Na4 0.00720 -0.00014 -0.01488
Na5 -0.00149 0.00002 0.00133
Na6 0.01339 0.00033 0.01325
Ag1 -0.00938 0.00457 -0.01919
Ag2 -0.00773 -0.00070 -0.03954
Ag3 0.00076 -0.01155 0.01957
Ag4 0.00595 0.00707 -0.02542
Ag5 0.01214 -0.00395 -0.02199
Ag6 0.00071 0.00020 0.04179
In1 0.02519 0.00002 0.03477
In2 -0.01969 0.00014 -0.00463
In3 -0.00186 -0.00001 -0.01569
In4 0.00360 0.00028 -0.01191
In5 -0.01632 -0.00011 -0.01585
In6 -0.01900 -0.00009 0.00905
Hg1 -0.00193 0.01369 -0.01958
Hg2 0.01172 -0.00125 0.02979
Hg3 -0.01363 0.01074 -0.02395
Hg4 -0.02675 -0.00024 0.03636
Hg5 0.02966 0.01199 0.01877
Hg6 -0.00330 -0.02652 0.03952

strain yy -1%
stress -0.7017 -1.9475 -0.6479 -0.0164 0.0012 -0.0448
O1 -0.00356 -0.00032 -0.07746
O2 0.01505 0.00023 0.07244
O3 -0.02757 -0.00070 -0.08794
O4 0.02616 -0.00083 0.09338
O5 -0.01670 0.00017 -0.08245
O6 0.00383 0.00034 0.07424
O7 -0.00363 -0.00034 -0.04325
O8 0.00330 0.00025 0.05423
O9 -0.01246 -0.00011 -0.07241
O10 0.01311 -0.00002 0.08162
O11 -0.02144 -0.00262 -0.11140
O12 -0.00883 -0.00039 0.06386
Na1 0.00100 -0.00005 0.00138
Na2 -0.00250 0.00038 0.03117
Na3 -0.00079 0.00007 0.00057
Na4 0.01426 -0.00015 0.00697
Na5 -0.00002 0.00001 0.00091
Na6 0.00012 0.00029 -0.02875
Ag1 -0.01398 0.00467 -0.04000
Ag2 0.02652 -0.00042 0.03389
Ag3 0.02192 -0.01220 0.04046
Ag4 -0.05168 0.00792 0.04231
Ag5 0.01583 -0.00370 -0.00840
Ag6 0.02328 0.00122 -0.00253
In1 -0.01428 -0.00002 -0.02845
In2 0.03531 -0.00002 0.01890
In3 -0.01041 -0.00018 0.01789
In4 0.00785 0.00003 0.01223
In5 0.01692 -0.00009 0.01309
In6 -0.00744 -0.00027 -0.01886
Hg1 0.03919 0.01185 -0.02413
Hg2 0.02638 -0.00124 0.00191
Hg3 -0.01019 0.01005 -0.04111
Hg4 -0.08192 -0.00234 0.03096
Hg5 -0.02037 0.01277 -0.02021
Hg6 0.01774 -0.02427 -0.00500

strain zz +1%
stress 0.7515 0.4653 1.5740 -0.0134 0.0830 -0.0314
O1 -0.00123 -0.00001 0.09771
O2 -0.00025 -0.00003 -0.10335
O3 -0.04156 -0.00082 0.01862
O4 -0.01625 -0.00134 -0.11631
O5 0.00804 0.00040 0.10166
O6 0.00080 -0.00013 -0.09565
O7 -0.01029 -0.00008 0.10488
O8 0.01747 0.00002 -0.09526
O9 -0.00492 0.00016 0.09858
O10 -0.00278 -0.00016 -0.09580
O11 0.00139 -0.00233 0.01310
O12 -0.00711 -0.00054 -0.07971
Na1 0.00010 -0.00006 -0.00157
Na2 -0.03121 0.00050 -0.06396
Na3 0.00184 0.00008 0.00259
Na4 0.02505 0.00011 -0.07509
Na5 -0.00174 0.00001 -0.00170
Na6 0.01992 0.00044 0.06577
Ag1 -0.00925 0.00255 0.01670
Ag2 0.02556 0.00027 0.03861
Ag3 0.00082 -0.01022 0.00449
Ag4 -0.00563 0.00664 0.06752
Ag5 0.02726 -0.00433 0.01895
Ag6 0.01263 0.00029 0.05483
In1 0.01029 -0.00004 0.00797
In2 0.00822 0.00006 0.00461
In3 0.00042 -0.00009 -0.01666
In4 0.01007 0.00026 -0.00563
In5 -0.01138 -0.00010 0.00047
In6 -0.01170 -0.00016 0.00074
Hg1 -0.01165 0.01186 -0.04619
Hg2 0.02163 -0.00156 0.02663
Hg3 -0.01194 0.00874 -0.02892
Hg4 -0.03633 -0.00135 0.04076
Hg5 0.02025 0.01134 0.00905
Hg6 0.00345 -0.02036 0.03156

strain zz -1%
stress -0.6267 -0.8614 -1.5668 -0.0210 0.0095 -0.0586
O1 0.00509 -0.00013 -0.10690
O2 0.00888 0.00008 0.09675
O3 0.03219 -0.00034 -0.01439
O4 0.01534 -0.00092 0.09765
O5 -0.00759 0.00030 -0.10443
O6 -0.00763 0.00009 0.09292
O7 0.01179 -0.00021 -0.07779
O8 -0.01508 0.00006 0.10221
O9 0.00057 -0.00002 -0.10387
O10 0.00147 -0.00009 0.10096
O11 0.01750 -0.00215 -0.04044
O12 -0.00214 -0.00043 0.08901
Na1 0.00097 -0.00005 0.00702
Na2 0.01100 -0.00007 0.06306
Na3 -0.00140 0.00007 0.00039
Na4 -0.00479 -0.00043 0.06747
Na5 0.00014 0.00002 0.00364
Na6 -0.00640 0.00022 -0.08108
Ag1 -0.01402 0.00646 -0.07904
Ag2 -0.01014 -0.00165 -0.05001
Ag3 0.02166 -0.01346 0.05925
Ag4 -0.04150 0.00823 -0.06316
Ag5 0.00052 -0.00337 -0.05642
Ag6 0.01025 0.00173 -0.01589
In1 0.00159 0.00005 -0.00061
In2 0.00656 0.00007 0.00839
In3 -0.01239 -0.00008 0.01946
In4 0.00103 0.00004 0.00550
In5 0.01092 -0.00010 -0.00488
In6 -0.01556 -0.00020 -0.01096
Hg1 0.05009 0.01364 0.00659
Hg2 0.01657 -0.00178 0.00670
Hg3 -0.01323 0.01149 -0.03535
Hg4 -0.07414 -0.00100 0.02934
Hg5 -0.01008 0.01359 -0.01174
Hg6 0.01198 -0.02963 0.00071

strain yz +2%
stress 0.0647 -0.2133 -0.0109 0.8826 0.0415 0.0345
O1 0.00102 0.09931 -0.00863
O2 0.00491 -0.09729 0.00100
O3 -0.00932 0.13470 -0.00948
O4 0.00138 -0.17255 -0.00121
O5 -0.00070 0.11492 -0.00566
O6 -0.00330 -0.09091 0.00324
O7 0.00099 0.07641 0.01068
O8 0.00126 -0.06739 0.00544
O9 -0.00226 0.07890 -0.00583
O10 0.00015 -0.10497 0.00683
O11 0.00712 0.13862 -0.02580
O12 -0.00427 -0.07767 0.00827
Na1 0.00073 0.00021 0.00237
Na2 -0.00895 -0.07342 0.00500
Na3 0.00001 0.00074 0.00133
Na4 0.01013 -0.02919 -0.00134
Na5 -0.00076 -0.00093 0.00086
Na6 0.00534 0.05708 -0.00990
Ag1 -0.01244 0.00957 -0.03103
Ag2 0.00639 -0.04074 0.00077
Ag3 0.00863 -0.02625 0.03271
Ag4 -0.02198 -0.02061 0.00891
Ag5 0.01639 -0.01786 -0.01423
Ag6 0.01329 0.03156 0.01658
In1 0.00403 0.05793 0.00184
In2 0.00933 -0.01326 0.00546
In3 -0.00463 -0.02589 0.00314
In4 0.00624 -0.02047 0.00065
In5 0.00005 -0.02989 -0.00168
In6 -0.01323 0.02393 -0.00715
Hg1 0.01986 0.03551 -0.02546
Hg2 0.01752 0.00570 0.01530
Hg3 -0.01328 0.01502 -0.03408
Hg4 -0.05615 0.02479 0.03373
Hg5 0.00543 0.01680 -0.00080
Hg6 0.01106 -0.01243 0.01819

strain yz -2%
stress 0.0580 -0.2099 -0.0250 -0.9173 0.0470 -0.1269
O1 0.00112 -0.09948 -0.00925
O2 0.00521 0.09736 0.00094
O3 -0.00850 -0.13589 -0.00776
O4 0.00168 0.17033 -0.00143
O5 -0.00078 -0.11423 -0.00585
O6 -0.00287 0.09091 0.00319
O7 0.00047 -0.07674 0.01051
O8 0.00118 0.06744 0.00612
O9 -0.00260 -0.07878 -0.00635
O10 0.00013 0.10472 0.00669
O11 0.00647 -0.14326 -0.02517
O12 -0.00474 0.07667 0.00833
Na1 0.00069 -0.00033 0.00265
Na2 -0.00823 0.07391 0.00345
Na3 0.00002 -0.00058 0.00152
Na4 0.01209 0.02891 -0.00240
Na5 -0.00074 0.00096 0.00106
Na6 0.00587 -0.05642 -0.01011
Ag1 -0.00567 -0.00045 -0.02703
Ag2 0.00570 0.03944 -0.00285
Ag3 0.01100 0.00251 0.02785
Ag4 -0.02321 0.03552 0.01235
Ag5 0.01704 0.01046 -0.01524
Ag6 0.00784 -0.03006 0.01816
In1 0.00438 -0.05792 0.00254
In2 0.00874 0.01334 0.00586
In3 -0.00551 0.02570 0.00313
In4 0.00629 0.02077 0.00038
In5 0.00049 0.02969 -0.00170
In6 -0.01360 -0.02431 -0.00687
Hg1 0.01445 -0.01010 -0.02253
Hg2 0.02014 -0.00871 0.01355
Hg3 -0.01154 0.00563 -0.03043
Hg4 -0.05546 -0.02712 0.03422
Hg5 0.00757 0.00830 0.00176
Hg6 0.00488 -0.03819 0.01073

strain xz +2%
stress 0.0707 -0.1357 0.0547 -0.0199 1.0032 -0.0436
O1 0.09544 0.00003 -0.01465
O2 -0.08935 -0.00005 -0.00178
O3 0.07496 -0.00073 -0.05688
O4 -0.12056 -0.00098 -0.03864
O5 0.08210 0.00038 0.00978
O6 -0.11348 -0.00021 0.00877
O7 0.13761 0.00002 -0.02161
O8 -0.12050 -0.00003 0.04203
O9 0.11274 0.00011 -0.00436
O10 -0.08124 -0.00019 0.00630
O11 0.15292 -0.00218 -0.04972
O12 -0.07716 -0.00053 0.01026
Na1 -0.00442 -0.00005 0.00075
Na2 -0.04618 -0.00012 -0.02245
Na3 0.00988 0.00006 0.00211
Na4 -0.04287 -0.00084 0.01696
Na5 -0.00603 0.00002 -0.00380
Na6 0.02125 0.00019 0.02424
Ag1 0.01902 0.00124 -0.01951
Ag2 -0.01609 -0.00053 0.04658
Ag3 -0.01349 -0.01384 0.01748
Ag4 -0.03123 0.00809 0.01403
Ag5 0.02457 -0.00378 0.00469
Ag6 0.02079 0.00308 0.01094
In1 -0.01665 -0.00004 0.00311
In2 0.02794 0.00036 0.00828
In3 0.03213 -0.00006 0.01419
In4 -0.00136 0.00023 0.01983
In5 -0.00592 -0.00008 -0.02253
In6 -0.06010 -0.00007 -0.02029
Hg1 0.02905 0.01458 -0.06873
Hg2 0.02195 -0.00282 0.01226
Hg3 -0.01400 0.01111 -0.02712
Hg4 -0.03515 -0.00114 0.06011
Hg5 0.03842 0.01222 0.02250
Hg6 -0.00497 -0.02341 0.01691

strain xz -2%
stress 0.0294 -0.2674 -0.0943 -0.0144 -0.9004 -0.0480
O1 -0.08963 -0.00017 -0.00241
O2 0.09667 0.00012 0.00359
O3 -0.08582 -0.00047 0.05175
O4 0.12005 -0.00129 0.02784
O5 -0.08181 0.00031 -0.01998
O6 0.10468 0.00020 -0.00251
O7 -0.13144 -0.00033 0.03582
O8 0.11919 0.00011 -0.02275
O9 -0.11530 0.00002 -0.01004
O10 0.07992 -0.00005 0.00650
O11 -0.13072 -0.00235 -0.00033
O12 0.06738 -0.00045 0.00601
Na1 0.00540 -0.00007 0.00518
Na2 0.02371 0.00059 0.02707
Na3 -0.00926 0.00009 -0.00022
Na4 0.05877 0.00057 -0.01744
Na5 0.00440 0.00001 0.00621
Na6 -0.00617 0.00046 -0.04346
Ag1 -0.03974 0.00796 -0.04282
Ag2 0.03076 -0.00084 -0.05295
Ag3 0.03328 -0.00983 0.04571
Ag4 -0.01035 0.00669 0.00335
Ag5 0.00617 -0.00353 -0.03845
Ag6 0.00228 -0.00157 0.02443
In1 0.02783 0.00005 0.00763
In2 -0.01136 -0.00024 0.00237
In3 -0.04375 -0.00012 -0.01338
In4 0.00951 0.00006 -0.02116
In5 0.00674 -0.00012 0.01814
In6 0.03086 -0.00029 0.01176
Hg1 0.00839 0.01070 0.02643
Hg2 0.01317 -0.00010 0.01928
Hg3 -0.01048 0.00949 -0.03755
Hg4 -0.07872 -0.00119 0.00651
Hg5 -0.02794 0.01287 -0.02255
Hg6 0.02333 -0.02728 0.01247

strain xy +2%
stress 0.0168 -0.1988 0.0356 0.0635 0.0376 0.9380
O1 0.00138 0.00678 -0.00579
O2 0.00530 -0.01452 -0.00120
O3 -0.00907 0.04758 -0.00569
O4 0.00108 -0.05154 -0.00704
O5 -0.00143 0.03184 -0.00313
O6 -0.00207 -0.00905 0.00063
O7 -0.00163 -0.00893 0.01111
O8 0.00381 0.01170 0.00638
O9 -0.00393 0.00827 -0.00413
O10 0.00072 -0.02183 0.00467
O11 0.00600 0.04388 -0.02146
O12 -0.00476 0.01187 0.00616
Na1 0.00057 -0.00144 0.00242
Na2 -0.01071 -0.01452 0.00138
Na3 0.00008 0.00305 0.00117
Na4 0.01148 -0.01329 -0.00325
Na5 -0.00066 -0.00193 0.00084
Na6 0.00671 0.02102 -0.00893
Ag1 -0.01508 0.01022 -0.03383
Ag2 0.01385 -0.03055 -0.00215
Ag3 0.01442 -0.02906 0.03106
Ag4 -0.02401 0.05508 0.00796
Ag5 0.01186 -0.00589 -0.01576
Ag6 0.01503 -0.02559 0.02240
In1 0.00632 0.03462 0.00352
In2 0.00779 -0.05166 0.00630
In3 -0.00745 0.01412 0.00026
In4 0.00491 -0.00644 -0.00034
In5 0.00072 -0.03376 -0.00148
In6 -0.01223 -0.01673 -0.00515
Hg1 0.01853 0.00141 -0.02534
Hg2 0.01593 -0.00329 0.01711
Hg3 -0.01153 0.01479 -0.03101
Hg4 -0.05686 0.01561 0.03008
Hg5 0.00525 0.03464 0.00008
Hg6 0.00971 -0.02644 0.02218

strain xy -2%
stress 0.0663 -0.1827 -0.0137 -0.0987 0.0336 -1.0146
O1 0.00033 -0.00693 -0.00638
O2 0.00596 0.01460 -0.00247
O3 -0.00854 -0.04865 -0.00392
O4 0.00131 0.04901 -0.00478
O5 -0.00145 -0.03114 -0.00437
O6 -0.00232 0.00904 -0.00004
O7 -0.00103 0.00859 0.01096
O8 0.00315 -0.01156 0.00415
O9 -0.00337 -0.00813 -0.00496
O10 0.00105 0.02157 0.00412
O11 0.00724 -0.04813 -0.02425
O12 -0.00341 -0.01282 0.00466
Na1 0.00056 0.00133 0.00312
Na2 -0.00893 0.01508 -0.00039
Na3 0.00030 -0.00290 0.00195
Na4 0.00991 0.01296 -0.00464
Na5 -0.00087 0.00196 0.00154
Na6 0.00660 -0.02036 -0.00587
Ag1 -0.01225 -0.00306 -0.02603
Ag2 0.01432 0.02902 0.00049
Ag3 0.01330 0.00705 0.03095
Ag4 -0.02896 -0.04082 0.01181
Ag5 0.01576 -0.00204 -0.01334
Ag6 0.01291 0.02891 0.01643
In1 0.00489 -0.03460 0.00307
In2 0.00914 0.05181 0.00869
In3 -0.00543 -0.01429 0.00097
In4 0.00529 0.00672 0.00039
In5 0.00002 0.03357 -0.00037
In6 -0.01433 0.01637 -0.00370
Hg1 0.02056 0.02446 -0.02000
Hg2 0.02135 -0.00197 0.01509
Hg3 -0.01552 0.00386 -0.03356
Hg4 -0.05608 -0.01750 0.03421
Hg5 -0.00017 -0.01087 -0.00179
Hg6 0.00870 -0.02012 0.00826
```

### The squeezed cell

Its vectors, as rows in Å, are:

```
  0.0008   -3.2065    0.0007
 -8.3876    1.6052   -0.0196
 -2.2023    1.6084  -20.5118
```

It returned this stress in GPa, positive in tension:

```
-0.7971   0.0014   0.0047
 0.0014  -0.7731   0.0021
 0.0047   0.0021  -0.8111
```

So its pressure is +0.7929 GPa from the relaxed cell's 0.0008, at a volume -1.20% from it. The largest force left on an atom is 6.0 meV/Å. Its displaced cells returned these forces in eV/Å, with the shifts in Å:

```
at rest
O1 -0.00050 0.00004 0.00258
O2 0.00005 -0.00005 0.00045
O3 0.00006 0.00009 0.00114
O4 0.00025 0.00043 -0.00098
O5 -0.00034 0.00008 0.00143
O6 -0.00030 -0.00003 0.00047
O7 0.00028 -0.00005 0.00062
O8 -0.00140 -0.00034 -0.00150
O9 0.00080 0.00002 0.00190
O10 0.00003 -0.00001 0.00101
O11 0.00001 0.00012 -0.00034
O12 0.00179 -0.00016 -0.00206
Na1 -0.00012 -0.00005 -0.00095
Na2 0.00047 0.00034 -0.00261
Na3 0.00052 0.00007 -0.00050
Na4 -0.00100 -0.00033 -0.00181
Na5 -0.00025 0.00002 -0.00051
Na6 0.00012 -0.00004 0.00117
Ag1 0.00035 -0.00072 0.00589
Ag2 -0.00087 -0.00036 0.00088
Ag3 -0.00456 0.00038 0.00141
Ag4 0.00050 0.00001 0.00078
Ag5 0.00075 -0.00100 -0.00004
Ag6 -0.00036 0.00058 0.00170
In1 -0.00310 -0.00015 -0.00422
In2 0.00079 0.00007 -0.00025
In3 0.00304 -0.00011 -0.00518
In4 0.00023 -0.00005 -0.00111
In5 0.00011 0.00010 -0.00162
In6 -0.00063 0.00003 -0.00102
Hg1 -0.00099 0.00212 -0.00199
Hg2 0.00303 -0.00021 0.00501
Hg3 -0.00384 -0.00033 -0.00040
Hg4 0.00133 -0.00045 0.00199
Hg5 0.00220 -0.00188 -0.00199
Hg6 0.00157 0.00186 0.00063

O1 moved by 0.00000 -0.01500 0.00000
O1 -0.00184 0.09984 0.00089
O2 0.00005 0.00020 0.00047
O3 0.00006 0.00002 0.00114
O4 0.00003 -0.01517 -0.00072
O5 -0.00017 -0.00621 0.00142
O6 -0.00030 -0.00141 0.00045
O7 0.00028 -0.00006 0.00062
O8 -0.00150 0.00648 -0.00157
O9 0.00080 -0.00545 0.00192
O10 0.00003 -0.00003 0.00100
O11 0.00001 0.00016 -0.00034
O12 0.00180 -0.00042 -0.00207
Na1 -0.00038 -0.01063 -0.00140
Na2 0.00047 0.00044 -0.00261
Na3 0.00048 -0.00158 -0.00046
Na4 -0.00101 -0.00044 -0.00180
Na5 -0.00027 -0.00010 -0.00051
Na6 0.00012 -0.00004 0.00116
Ag1 0.00035 -0.00073 0.00589
Ag2 -0.00087 -0.00037 0.00088
Ag3 -0.00456 0.00038 0.00141
Ag4 0.00050 0.00001 0.00078
Ag5 0.00075 -0.00099 -0.00004
Ag6 -0.00036 0.00061 0.00170
In1 -0.00283 -0.00506 -0.00432
In2 0.00080 0.00001 -0.00025
In3 0.00459 -0.06111 -0.00312
In4 0.00023 -0.00010 -0.00111
In5 0.00008 0.00050 -0.00166
In6 -0.00063 0.00001 -0.00103
Hg1 -0.00099 0.00212 -0.00199
Hg2 0.00302 -0.00006 0.00501
Hg3 -0.00384 -0.00033 -0.00040
Hg4 0.00133 -0.00044 0.00199
Hg5 0.00220 -0.00189 -0.00199
Hg6 0.00158 0.00184 0.00063

O1 moved by 0.00000 0.01500 0.00000
O1 -0.00201 -0.09978 0.00063
O2 0.00006 -0.00029 0.00047
O3 0.00006 0.00016 0.00114
O4 0.00003 0.01604 -0.00075
O5 -0.00012 0.00637 0.00141
O6 -0.00030 0.00135 0.00045
O7 0.00028 -0.00004 0.00062
O8 -0.00152 -0.00716 -0.00161
O9 0.00081 0.00548 0.00191
O10 0.00003 0.00001 0.00100
O11 0.00001 0.00007 -0.00034
O12 0.00179 0.00009 -0.00206
Na1 -0.00036 0.01053 -0.00135
Na2 0.00047 0.00024 -0.00261
Na3 0.00047 0.00173 -0.00045
Na4 -0.00100 -0.00023 -0.00181
Na5 -0.00026 0.00013 -0.00051
Na6 0.00012 -0.00004 0.00117
Ag1 0.00035 -0.00072 0.00589
Ag2 -0.00087 -0.00036 0.00088
Ag3 -0.00456 0.00038 0.00141
Ag4 0.00050 0.00001 0.00078
Ag5 0.00075 -0.00101 -0.00003
Ag6 -0.00036 0.00055 0.00170
In1 -0.00289 0.00476 -0.00430
In2 0.00080 0.00013 -0.00025
In3 0.00478 0.06091 -0.00284
In4 0.00023 -0.00001 -0.00111
In5 0.00010 -0.00030 -0.00167
In6 -0.00063 0.00005 -0.00102
Hg1 -0.00099 0.00211 -0.00199
Hg2 0.00303 -0.00036 0.00501
Hg3 -0.00384 -0.00033 -0.00040
Hg4 0.00132 -0.00045 0.00199
Hg5 0.00220 -0.00187 -0.00199
Hg6 0.00157 0.00187 0.00063

O1 moved by -0.01473 0.00282 -0.00003
O1 0.16127 -0.01807 -0.00785
O2 -0.00054 -0.00009 -0.00541
O3 -0.00018 0.00010 0.00256
O4 0.01374 0.00339 0.01798
O5 -0.03434 0.00121 -0.00127
O6 0.00245 0.00023 0.00561
O7 -0.00081 -0.00005 0.00063
O8 -0.01099 -0.00159 -0.02096
O9 -0.03126 0.00105 0.00469
O10 -0.00333 0.00000 0.00292
O11 0.00133 0.00011 -0.00071
O12 -0.00998 -0.00011 0.00056
Na1 -0.01203 0.00202 -0.00245
Na2 0.00180 0.00032 0.00009
Na3 -0.00932 0.00040 0.00045
Na4 0.00065 -0.00032 -0.00357
Na5 0.00607 0.00004 0.00093
Na6 0.00021 -0.00004 0.00099
Ag1 0.00027 -0.00072 0.00583
Ag2 -0.00105 -0.00037 0.00055
Ag3 -0.00460 0.00037 0.00147
Ag4 0.00052 0.00001 0.00075
Ag5 0.00077 -0.00100 -0.00001
Ag6 -0.00047 0.00058 0.00159
In1 -0.05583 0.00071 0.01454
In2 -0.00327 0.00008 -0.00114
In3 -0.04686 0.01063 -0.01998
In4 0.00181 -0.00005 -0.00353
In5 0.02980 0.00003 0.00154
In6 0.00189 0.00003 0.00093
Hg1 -0.00110 0.00213 -0.00207
Hg2 0.00190 -0.00021 0.00446
Hg3 -0.00377 -0.00033 -0.00039
Hg4 0.00140 -0.00046 0.00206
Hg5 0.00229 -0.00189 -0.00212
Hg6 0.00159 0.00187 0.00033

O1 moved by 0.01473 -0.00282 0.00003
O1 -0.15872 0.01920 0.00933
O2 0.00067 0.00000 0.00627
O3 0.00028 0.00007 -0.00027
O4 -0.01289 -0.00245 -0.01987
O5 0.03389 -0.00111 0.00417
O6 -0.00308 -0.00029 -0.00459
O7 0.00137 -0.00005 0.00060
O8 0.00818 0.00097 0.01818
O9 0.03247 -0.00096 -0.00091
O10 0.00337 -0.00001 -0.00095
O11 -0.00129 0.00013 0.00003
O12 0.01364 -0.00021 -0.00462
Na1 0.01164 -0.00193 0.00026
Na2 -0.00085 0.00036 -0.00530
Na3 0.01115 -0.00023 -0.00214
Na4 -0.00268 -0.00035 -0.00005
Na5 -0.00656 0.00000 -0.00190
Na6 0.00004 -0.00004 0.00134
Ag1 0.00042 -0.00073 0.00595
Ag2 -0.00069 -0.00036 0.00120
Ag3 -0.00452 0.00039 0.00135
Ag4 0.00048 0.00001 0.00080
Ag5 0.00073 -0.00100 -0.00007
Ag6 -0.00026 0.00058 0.00181
In1 0.04480 -0.00118 -0.01987
In2 0.00483 0.00006 0.00062
In3 0.05328 -0.01209 0.01093
In4 -0.00131 -0.00006 0.00132
In5 -0.02953 0.00017 -0.00495
In6 -0.00315 0.00003 -0.00296
Hg1 -0.00088 0.00210 -0.00190
Hg2 0.00416 -0.00021 0.00558
Hg3 -0.00391 -0.00032 -0.00040
Hg4 0.00125 -0.00044 0.00192
Hg5 0.00211 -0.00187 -0.00185
Hg6 0.00156 0.00184 0.00093

O1 moved by -0.00160 0.00117 -0.01487
O1 0.00740 -0.00725 0.16693
O2 -0.00583 -0.00007 -0.00955
O3 0.00036 0.00008 -0.00730
O4 0.01957 0.00165 -0.02085
O5 -0.00216 0.00057 0.01510
O6 0.00475 0.00008 -0.01414
O7 -0.00072 -0.00005 -0.00387
O8 -0.01863 -0.00084 -0.01291
O9 -0.00654 0.00044 0.01569
O10 0.00086 -0.00001 0.00074
O11 -0.00017 0.00011 -0.00955
O12 0.00311 -0.00014 0.00178
Na1 0.00042 0.00082 -0.01066
Na2 0.00124 0.00033 0.00004
Na3 -0.00183 0.00019 -0.00876
Na4 -0.00215 -0.00033 0.00072
Na5 0.00242 0.00003 -0.00326
Na6 0.00009 -0.00004 0.00385
Ag1 0.00042 -0.00071 0.00572
Ag2 0.00019 -0.00036 0.00474
Ag3 -0.00473 0.00037 0.00131
Ag4 0.00056 0.00002 0.00461
Ag5 0.00078 -0.00099 0.00005
Ag6 -0.00063 0.00059 0.00241
In1 0.02033 0.00023 -0.05408
In2 0.00237 0.00008 0.01392
In3 -0.02937 0.00410 -0.08566
In4 -0.00409 -0.00005 0.00449
In5 0.00669 0.00006 -0.01373
In6 0.00186 0.00003 0.00591
Hg1 -0.00140 0.00209 -0.00214
Hg2 0.00325 -0.00030 0.00890
Hg3 -0.00366 -0.00032 -0.00075
Hg4 0.00147 -0.00042 0.00193
Hg5 0.00222 -0.00186 -0.00233
Hg6 0.00156 0.00188 0.00064

O1 moved by 0.00160 -0.00117 0.01487
O1 -0.00929 0.00793 -0.16319
O2 0.00587 -0.00003 0.01040
O3 -0.00024 0.00010 0.00955
O4 -0.01946 -0.00086 0.01916
O5 0.00139 -0.00042 -0.01230
O6 -0.00531 -0.00013 0.01502
O7 0.00127 -0.00005 0.00509
O8 0.01620 0.00019 0.01013
O9 0.00824 -0.00041 -0.01188
O10 -0.00079 -0.00001 0.00131
O11 0.00019 0.00013 0.00884
O12 0.00050 -0.00019 -0.00598
Na1 -0.00120 -0.00078 0.00791
Na2 -0.00031 0.00035 -0.00525
Na3 0.00330 -0.00005 0.00744
Na4 0.00014 -0.00034 -0.00432
Na5 -0.00290 0.00001 0.00218
Na6 0.00016 -0.00005 -0.00151
Ag1 0.00028 -0.00073 0.00606
Ag2 -0.00193 -0.00036 -0.00297
Ag3 -0.00439 0.00039 0.00150
Ag4 0.00044 0.00001 -0.00304
Ag5 0.00072 -0.00102 -0.00012
Ag6 -0.00009 0.00057 0.00100
In1 -0.02761 -0.00049 0.04587
In2 -0.00078 0.00006 -0.01432
In3 0.03754 -0.00506 0.07717
In4 0.00454 -0.00006 -0.00670
In5 -0.00651 0.00013 0.01064
In6 -0.00309 0.00003 -0.00793
Hg1 -0.00058 0.00214 -0.00184
Hg2 0.00280 -0.00012 0.00112
Hg3 -0.00402 -0.00034 -0.00004
Hg4 0.00118 -0.00048 0.00206
Hg5 0.00217 -0.00190 -0.00164
Hg6 0.00158 0.00183 0.00061

O2 moved by 0.00000 -0.01500 0.00000
O1 -0.00050 0.00028 0.00256
O2 0.00168 0.10456 0.00234
O3 0.00006 -0.00008 0.00114
O4 0.00025 0.00048 -0.00099
O5 -0.00035 0.00006 0.00143
O6 -0.00030 -0.00621 0.00046
O7 0.00042 0.00775 0.00073
O8 -0.00140 -0.00035 -0.00150
O9 0.00080 -0.00139 0.00192
O10 -0.00017 -0.00590 0.00102
O11 0.00020 -0.01344 -0.00059
O12 0.00179 -0.00024 -0.00206
Na1 0.00015 -0.01194 -0.00052
Na2 0.00047 0.00034 -0.00261
Na3 0.00053 -0.00004 -0.00050
Na4 -0.00100 -0.00034 -0.00181
Na5 -0.00022 -0.00193 -0.00054
Na6 0.00012 0.00007 0.00115
Ag1 0.00035 -0.00072 0.00589
Ag2 -0.00087 -0.00021 0.00087
Ag3 -0.00456 0.00039 0.00141
Ag4 0.00050 -0.00037 0.00079
Ag5 0.00075 -0.00103 -0.00004
Ag6 -0.00036 0.00057 0.00170
In1 -0.00311 -0.00024 -0.00420
In2 0.00061 -0.00559 -0.00017
In3 0.00304 -0.00012 -0.00517
In4 0.00024 0.00036 -0.00106
In5 0.00011 0.00005 -0.00162
In6 -0.00251 -0.06579 -0.00334
Hg1 -0.00099 0.00214 -0.00199
Hg2 0.00302 -0.00020 0.00502
Hg3 -0.00385 -0.00033 -0.00040
Hg4 0.00132 -0.00052 0.00199
Hg5 0.00219 -0.00187 -0.00198
Hg6 0.00158 0.00185 0.00063

O2 moved by 0.00000 0.01500 0.00000
O1 -0.00050 -0.00021 0.00256
O2 0.00153 -0.10464 0.00216
O3 0.00005 0.00026 0.00115
O4 0.00025 0.00039 -0.00099
O5 -0.00035 0.00010 0.00143
O6 -0.00028 0.00615 0.00045
O7 0.00040 -0.00785 0.00071
O8 -0.00140 -0.00033 -0.00151
O9 0.00080 0.00143 0.00192
O10 -0.00015 0.00589 0.00102
O11 0.00022 0.01367 -0.00060
O12 0.00179 -0.00009 -0.00206
Na1 0.00017 0.01184 -0.00048
Na2 0.00047 0.00034 -0.00261
Na3 0.00053 0.00019 -0.00049
Na4 -0.00101 -0.00033 -0.00181
Na5 -0.00023 0.00196 -0.00054
Na6 0.00013 -0.00016 0.00116
Ag1 0.00035 -0.00072 0.00589
Ag2 -0.00088 -0.00051 0.00088
Ag3 -0.00456 0.00037 0.00141
Ag4 0.00050 0.00040 0.00078
Ag5 0.00074 -0.00097 -0.00004
Ag6 -0.00036 0.00059 0.00170
In1 -0.00311 -0.00006 -0.00421
In2 0.00058 0.00573 -0.00016
In3 0.00305 -0.00009 -0.00517
In4 0.00025 -0.00047 -0.00106
In5 0.00011 0.00015 -0.00162
In6 -0.00240 0.06584 -0.00317
Hg1 -0.00099 0.00209 -0.00199
Hg2 0.00303 -0.00021 0.00502
Hg3 -0.00383 -0.00033 -0.00040
Hg4 0.00133 -0.00037 0.00199
Hg5 0.00220 -0.00189 -0.00199
Hg6 0.00157 0.00186 0.00063

O2 moved by -0.01473 0.00282 -0.00003
O1 -0.00112 -0.00001 -0.00316
O2 0.15240 -0.02017 0.00661
O3 -0.01112 0.00012 0.00322
O4 0.00181 0.00042 -0.00110
O5 -0.00367 0.00008 0.00343
O6 -0.03328 0.00107 0.00305
O7 -0.01116 -0.00156 -0.01975
O8 -0.00254 -0.00034 -0.00131
O9 0.00345 0.00029 0.00734
O10 -0.03333 0.00111 -0.00093
O11 0.01367 0.00265 0.01830
O12 0.00152 -0.00015 -0.00065
Na1 -0.01245 0.00207 -0.00286
Na2 0.00058 0.00034 -0.00289
Na3 0.00696 0.00010 0.00101
Na4 -0.00114 -0.00033 -0.00218
Na5 -0.00799 0.00038 -0.00131
Na6 0.00145 -0.00006 0.00436
Ag1 0.00026 -0.00072 0.00594
Ag2 -0.00051 -0.00038 0.00026
Ag3 -0.00451 0.00038 0.00136
Ag4 -0.00016 0.00008 -0.00217
Ag5 0.00067 -0.00101 0.00025
Ag6 -0.00029 0.00059 0.00167
In1 -0.00761 -0.00013 -0.00535
In2 -0.04010 0.00121 0.01077
In3 0.00549 -0.00010 -0.00336
In4 0.03060 -0.00013 0.00174
In5 0.00185 0.00011 -0.00416
In6 -0.05323 0.01302 -0.02091
Hg1 -0.00090 0.00211 -0.00216
Hg2 0.00306 -0.00020 0.00494
Hg3 -0.00375 -0.00034 -0.00048
Hg4 0.00141 -0.00045 0.00190
Hg5 0.00219 -0.00188 -0.00191
Hg6 0.00148 0.00185 0.00048

O2 moved by 0.01473 -0.00282 0.00003
O1 0.00010 0.00009 0.00835
O2 -0.15525 0.01893 -0.00201
O3 0.01116 0.00006 -0.00102
O4 -0.00133 0.00044 -0.00087
O5 0.00300 0.00007 -0.00052
O6 0.03310 -0.00119 -0.00206
O7 0.01170 0.00138 0.02073
O8 -0.00025 -0.00035 -0.00168
O9 -0.00180 -0.00025 -0.00359
O10 0.03316 -0.00108 0.00292
O11 -0.01396 -0.00248 -0.01901
O12 0.00207 -0.00018 -0.00348
Na1 0.01236 -0.00238 0.00124
Na2 0.00035 0.00034 -0.00234
Na3 -0.00595 0.00005 -0.00206
Na4 -0.00087 -0.00034 -0.00144
Na5 0.00679 -0.00036 0.00084
Na6 -0.00121 -0.00003 -0.00203
Ag1 0.00043 -0.00073 0.00585
Ag2 -0.00122 -0.00035 0.00152
Ag3 -0.00460 0.00038 0.00145
Ag4 0.00114 -0.00006 0.00370
Ag5 0.00083 -0.00100 -0.00032
Ag6 -0.00043 0.00057 0.00173
In1 0.00144 -0.00016 -0.00305
In2 0.04584 -0.00093 -0.01412
In3 0.00060 -0.00011 -0.00701
In4 -0.03018 0.00002 -0.00379
In5 -0.00167 0.00009 0.00090
In6 0.05154 -0.01157 0.01742
Hg1 -0.00108 0.00212 -0.00182
Hg2 0.00299 -0.00022 0.00509
Hg3 -0.00393 -0.00032 -0.00031
Hg4 0.00124 -0.00045 0.00208
Hg5 0.00221 -0.00188 -0.00207
Hg6 0.00166 0.00186 0.00078

O2 moved by -0.00160 0.00117 -0.01487
O1 -0.00641 0.00002 -0.00735
O2 0.02115 -0.00835 0.16487
O3 -0.00006 0.00010 0.00539
O4 -0.00106 0.00044 -0.00963
O5 0.00079 0.00008 0.00094
O6 -0.00769 0.00046 0.01452
O7 -0.01890 -0.00067 -0.00942
O8 -0.00148 -0.00035 -0.00747
O9 0.00597 0.00012 -0.01243
O10 -0.00051 0.00046 0.01492
O11 0.01799 0.00120 -0.02346
O12 0.00316 -0.00016 -0.00913
Na1 0.00026 0.00078 -0.01103
Na2 -0.00008 0.00034 0.00065
Na3 0.00329 0.00008 -0.00320
Na4 -0.00040 -0.00033 0.00188
Na5 -0.00501 0.00017 -0.00691
Na6 0.00111 -0.00005 0.00333
Ag1 0.00049 -0.00071 0.00571
Ag2 -0.00154 -0.00040 0.00261
Ag3 -0.00481 0.00037 0.00135
Ag4 0.00091 0.00004 0.00714
Ag5 0.00079 -0.00098 -0.00031
Ag6 -0.00068 0.00058 0.00236
In1 -0.00101 -0.00014 0.00973
In2 0.02253 0.00048 -0.04836
In3 0.00602 -0.00010 0.00269
In4 0.00723 -0.00009 -0.01392
In5 -0.00528 0.00010 0.00390
In6 -0.04021 0.00542 -0.08457
Hg1 -0.00135 0.00209 -0.00196
Hg2 0.00305 -0.00027 0.00776
Hg3 -0.00366 -0.00032 -0.00071
Hg4 0.00143 -0.00040 0.00199
Hg5 0.00225 -0.00186 -0.00261
Hg6 0.00169 0.00188 0.00071

O2 moved by 0.00160 -0.00117 0.01487
O1 0.00547 0.00006 0.01257
O2 -0.02025 0.00765 -0.16259
O3 0.00015 0.00007 -0.00301
O4 0.00156 0.00043 0.00770
O5 -0.00148 0.00007 0.00189
O6 0.00698 -0.00052 -0.01358
O7 0.01907 0.00053 0.01044
O8 -0.00131 -0.00034 0.00449
O9 -0.00441 -0.00009 0.01630
O10 0.00066 -0.00047 -0.01287
O11 -0.01762 -0.00091 0.02243
O12 0.00041 -0.00017 0.00503
Na1 0.00007 -0.00103 0.00996
Na2 0.00102 0.00034 -0.00588
Na3 -0.00228 0.00006 0.00226
Na4 -0.00161 -0.00033 -0.00551
Na5 0.00416 -0.00013 0.00619
Na6 -0.00087 -0.00004 -0.00102
Ag1 0.00021 -0.00073 0.00607
Ag2 -0.00023 -0.00033 -0.00086
Ag3 -0.00430 0.00039 0.00147
Ag4 0.00010 -0.00001 -0.00558
Ag5 0.00070 -0.00103 0.00023
Ag6 -0.00005 0.00058 0.00104
In1 -0.00520 -0.00016 -0.01824
In2 -0.01979 -0.00037 0.04748
In3 0.00005 -0.00011 -0.01306
In4 -0.00674 -0.00002 0.01153
In5 0.00553 0.00009 -0.00714
In6 0.03685 -0.00459 0.08091
Hg1 -0.00063 0.00214 -0.00201
Hg2 0.00300 -0.00015 0.00225
Hg3 -0.00402 -0.00034 -0.00008
Hg4 0.00121 -0.00049 0.00199
Hg5 0.00215 -0.00190 -0.00136
Hg6 0.00145 0.00184 0.00055

O3 moved by 0.00000 -0.01500 0.00000
O1 -0.00050 -0.00003 0.00258
O2 0.00005 -0.00022 0.00045
O3 -0.00195 0.10679 -0.00147
O4 0.00024 0.00042 -0.00099
O5 -0.00034 0.00011 0.00142
O6 -0.00052 -0.01342 0.00073
O7 0.00046 -0.00704 0.00060
O8 -0.00139 -0.00034 -0.00151
O9 0.00080 0.00001 0.00189
O10 -0.00010 0.00618 0.00090
O11 -0.00001 -0.00438 -0.00028
O12 0.00179 -0.00016 -0.00206
Na1 -0.00012 -0.00017 -0.00095
Na2 0.00047 0.00034 -0.00261
Na3 0.00051 0.00014 -0.00049
Na4 -0.00100 -0.00034 -0.00181
Na5 -0.00025 0.00000 -0.00050
Na6 0.00011 -0.00156 0.00119
Ag1 0.00034 -0.00059 0.00589
Ag2 -0.00089 -0.00269 0.00081
Ag3 -0.00455 0.00017 0.00141
Ag4 0.00049 -0.00047 0.00078
Ag5 0.00076 -0.00042 0.00000
Ag6 -0.00036 0.00060 0.00170
In1 -0.00310 -0.00015 -0.00422
In2 0.00103 -0.00378 -0.00036
In3 0.00304 -0.00010 -0.00518
In4 0.00221 -0.07951 0.00151
In5 0.00010 0.00010 -0.00162
In6 -0.00062 0.00048 -0.00106
Hg1 -0.00103 0.00106 -0.00203
Hg2 0.00304 -0.00021 0.00503
Hg3 -0.00382 -0.00026 -0.00040
Hg4 0.00134 -0.00052 0.00199
Hg5 0.00219 -0.00194 -0.00198
Hg6 0.00156 0.00191 0.00063

O3 moved by 0.00000 0.01500 0.00000
O1 -0.00050 0.00011 0.00261
O2 0.00005 0.00013 0.00045
O3 -0.00211 -0.10662 -0.00185
O4 0.00025 0.00044 -0.00096
O5 -0.00034 0.00004 0.00145
O6 -0.00050 0.01337 0.00069
O7 0.00052 0.00694 0.00059
O8 -0.00140 -0.00035 -0.00148
O9 0.00080 0.00003 0.00191
O10 -0.00004 -0.00620 0.00094
O11 0.00000 0.00462 -0.00039
O12 0.00179 -0.00016 -0.00205
Na1 -0.00011 0.00006 -0.00097
Na2 0.00047 0.00034 -0.00262
Na3 0.00051 0.00001 -0.00052
Na4 -0.00101 -0.00033 -0.00182
Na5 -0.00025 0.00003 -0.00052
Na6 0.00007 0.00148 0.00121
Ag1 0.00036 -0.00085 0.00590
Ag2 -0.00065 0.00197 0.00144
Ag3 -0.00456 0.00059 0.00140
Ag4 0.00052 0.00050 0.00079
Ag5 0.00072 -0.00158 -0.00010
Ag6 -0.00037 0.00056 0.00170
In1 -0.00310 -0.00015 -0.00424
In2 0.00105 0.00391 -0.00032
In3 0.00304 -0.00011 -0.00520
In4 0.00204 0.07940 0.00133
In5 0.00011 0.00010 -0.00163
In6 -0.00065 -0.00042 -0.00106
Hg1 -0.00096 0.00317 -0.00194
Hg2 0.00302 -0.00021 0.00500
Hg3 -0.00386 -0.00040 -0.00040
Hg4 0.00131 -0.00037 0.00199
Hg5 0.00221 -0.00182 -0.00199
Hg6 0.00158 0.00180 0.00062

O3 moved by -0.01473 0.00282 -0.00003
O1 -0.00072 0.00005 0.00287
O2 -0.01105 -0.00001 0.00158
O3 0.15597 -0.01907 0.03017
O4 -0.00022 0.00043 -0.00224
O5 0.00105 0.00007 -0.00076
O6 0.01375 0.00250 0.01549
O7 -0.03422 0.00122 -0.00011
O8 -0.00094 -0.00034 -0.00273
O9 -0.00038 0.00002 -0.00048
O10 -0.00882 -0.00115 -0.01768
O11 -0.02674 0.00095 -0.00221
O12 0.00172 -0.00016 -0.00340
Na1 0.00193 -0.00003 -0.00147
Na2 0.00040 0.00034 -0.00193
Na3 -0.00331 0.00006 0.00011
Na4 -0.00084 -0.00033 -0.00113
Na5 0.00151 0.00002 0.00283
Na6 -0.00583 0.00025 -0.00329
Ag1 0.00051 -0.00076 0.00579
Ag2 -0.01246 -0.00013 -0.02848
Ag3 -0.00445 0.00042 0.00140
Ag4 -0.00026 0.00011 0.00278
Ag5 0.00144 -0.00112 0.00018
Ag6 -0.00035 0.00056 0.00167
In1 -0.00186 -0.00015 -0.00256
In2 -0.04848 0.00077 0.02120
In3 0.00201 -0.00011 -0.00445
In4 -0.04886 0.01420 -0.02105
In5 -0.00006 0.00010 0.00075
In6 0.02711 -0.00005 0.00252
Hg1 -0.00154 0.00231 -0.00121
Hg2 0.00285 -0.00024 0.00550
Hg3 -0.00396 -0.00032 -0.00032
Hg4 0.00127 -0.00041 0.00208
Hg5 0.00210 -0.00185 -0.00222
Hg6 0.00173 0.00186 0.00080

O3 moved by 0.01473 -0.00282 0.00003
O1 -0.00027 0.00002 0.00227
O2 0.01123 -0.00008 -0.00063
O3 -0.15256 0.02079 -0.03112
O4 0.00072 0.00043 0.00027
O5 -0.00174 0.00008 0.00361
O6 -0.01403 -0.00250 -0.01447
O7 0.03509 -0.00139 0.00137
O8 -0.00185 -0.00034 -0.00027
O9 0.00199 0.00002 0.00429
O10 0.00888 0.00121 0.01993
O11 0.02635 -0.00066 0.00145
O12 0.00186 -0.00016 -0.00073
Na1 -0.00219 -0.00007 -0.00044
Na2 0.00054 0.00034 -0.00330
Na3 0.00436 0.00009 -0.00108
Na4 -0.00117 -0.00033 -0.00249
Na5 -0.00200 0.00002 -0.00385
Na6 0.00680 -0.00032 0.00508
Ag1 0.00019 -0.00069 0.00600
Ag2 0.01082 -0.00068 0.02965
Ag3 -0.00467 0.00034 0.00141
Ag4 0.00122 -0.00009 -0.00115
Ag5 0.00004 -0.00089 -0.00029
Ag6 -0.00038 0.00059 0.00173
In1 -0.00435 -0.00015 -0.00588
In2 0.04537 -0.00079 -0.01891
In3 0.00408 -0.00011 -0.00590
In4 0.04957 -0.01577 0.02020
In5 0.00028 0.00010 -0.00399
In6 -0.02832 0.00012 -0.00471
Hg1 -0.00045 0.00193 -0.00274
Hg2 0.00320 -0.00018 0.00454
Hg3 -0.00372 -0.00033 -0.00049
Hg4 0.00138 -0.00049 0.00190
Hg5 0.00230 -0.00191 -0.00176
Hg6 0.00141 0.00185 0.00046

O3 moved by -0.00160 0.00117 -0.01487
O1 0.00093 0.00004 -0.00597
O2 0.00097 -0.00004 0.00450
O3 0.04782 -0.00747 0.20333
O4 -0.00035 0.00045 -0.00925
O5 -0.00071 0.00007 -0.00701
O6 0.02272 0.00101 -0.02013
O7 -0.00808 0.00048 0.01767
O8 -0.00021 -0.00035 -0.00848
O9 -0.00030 0.00002 -0.00493
O10 -0.02300 -0.00047 -0.01351
O11 -0.00068 0.00047 0.02126
O12 0.00123 -0.00017 -0.00800
Na1 -0.00305 -0.00004 0.00432
Na2 0.00000 0.00034 0.00081
Na3 0.00129 0.00007 0.00805
Na4 -0.00027 -0.00034 0.00162
Na5 0.00182 0.00002 0.00525
Na6 0.00179 0.00006 -0.00901
Ag1 0.00027 -0.00071 0.00460
Ag2 -0.02946 -0.00052 -0.06396
Ag3 -0.00417 0.00037 0.00021
Ag4 -0.00017 0.00008 -0.00806
Ag5 0.00227 -0.00113 0.00285
Ag6 -0.00010 0.00064 0.00213
In1 -0.00270 -0.00015 0.00408
In2 0.00548 0.00035 -0.04401
In3 0.00204 -0.00010 0.00418
In4 -0.02906 0.00576 -0.07781
In5 0.00062 0.00010 0.00673
In6 0.01136 -0.00001 -0.01401
Hg1 -0.00150 0.00216 -0.00549
Hg2 0.00297 -0.00025 0.00740
Hg3 -0.00379 -0.00036 0.00003
Hg4 0.00105 -0.00045 0.00209
Hg5 0.00193 -0.00185 -0.00225
Hg6 0.00108 0.00191 0.00078

O3 moved by 0.00160 -0.00117 0.01487
O1 -0.00192 0.00003 0.01111
O2 -0.00088 -0.00006 -0.00368
O3 -0.04675 0.00862 -0.19874
O4 0.00085 0.00042 0.00725
O5 0.00002 0.00008 0.00985
O6 -0.02372 -0.00113 0.02135
O7 0.00849 -0.00059 -0.01651
O8 -0.00258 -0.00034 0.00547
O9 0.00191 0.00002 0.00871
O10 0.02351 0.00049 0.01582
O11 0.00083 -0.00024 -0.02185
O12 0.00235 -0.00016 0.00386
Na1 0.00281 -0.00006 -0.00620
Na2 0.00094 0.00034 -0.00603
Na3 -0.00026 0.00008 -0.00904
Na4 -0.00173 -0.00033 -0.00523
Na5 -0.00232 0.00002 -0.00625
Na6 -0.00123 -0.00016 0.01111
Ag1 0.00042 -0.00074 0.00718
Ag2 0.02516 -0.00030 0.06096
Ag3 -0.00493 0.00039 0.00261
Ag4 0.00113 -0.00005 0.00950
Ag5 -0.00080 -0.00089 -0.00298
Ag6 -0.00063 0.00052 0.00127
In1 -0.00351 -0.00015 -0.01249
In2 -0.00479 -0.00018 0.04375
In3 0.00405 -0.00011 -0.01452
In4 0.03175 -0.00674 0.07758
In5 -0.00040 0.00010 -0.00996
In6 -0.01261 0.00007 0.01217
Hg1 -0.00046 0.00208 0.00144
Hg2 0.00307 -0.00017 0.00263
Hg3 -0.00391 -0.00030 -0.00083
Hg4 0.00161 -0.00044 0.00190
Hg5 0.00246 -0.00191 -0.00172
Hg6 0.00207 0.00180 0.00048

O4 moved by 0.00000 -0.01500 0.00000
O1 -0.00031 -0.01557 0.00239
O2 0.00004 0.00000 0.00048
O3 0.00006 0.00008 0.00117
O4 0.00248 0.11088 0.00194
O5 -0.00033 -0.00012 0.00144
O6 -0.00030 -0.00011 0.00049
O7 0.00028 -0.00006 0.00064
O8 -0.00143 -0.00506 -0.00155
O9 0.00097 0.00917 0.00205
O10 0.00004 -0.00002 0.00104
O11 0.00001 0.00014 -0.00032
O12 0.00161 -0.00653 -0.00206
Na1 -0.00011 0.00000 -0.00098
Na2 0.00048 0.00022 -0.00258
Na3 0.00051 -0.00006 -0.00052
Na4 -0.00093 -0.00033 -0.00185
Na5 -0.00026 0.00000 -0.00054
Na6 0.00013 -0.00004 0.00115
Ag1 0.00033 -0.00075 0.00589
Ag2 -0.00088 -0.00037 0.00087
Ag3 -0.00456 0.00044 0.00141
Ag4 0.00050 0.00003 0.00076
Ag5 0.00075 -0.00086 -0.00003
Ag6 -0.00036 0.00115 0.00168
In1 -0.00539 -0.09156 -0.00717
In2 0.00080 0.00007 -0.00027
In3 0.00287 -0.00359 -0.00509
In4 0.00023 -0.00006 -0.00114
In5 0.00008 0.00054 -0.00156
In6 -0.00063 0.00003 -0.00106
Hg1 -0.00101 0.00215 -0.00200
Hg2 0.00303 0.00128 0.00508
Hg3 -0.00381 -0.00034 -0.00039
Hg4 0.00133 -0.00040 0.00201
Hg5 0.00219 -0.00193 -0.00201
Hg6 0.00157 0.00158 0.00061

O4 moved by 0.00000 0.01500 0.00000
O1 -0.00026 0.01564 0.00230
O2 0.00004 -0.00009 0.00046
O3 0.00006 0.00010 0.00114
O4 0.00250 -0.11001 0.00198
O5 -0.00034 0.00028 0.00143
O6 -0.00030 0.00005 0.00047
O7 0.00028 -0.00004 0.00062
O8 -0.00138 0.00437 -0.00154
O9 0.00095 -0.00914 0.00201
O10 0.00003 0.00000 0.00102
O11 0.00001 0.00010 -0.00033
O12 0.00160 0.00620 -0.00205
Na1 -0.00011 -0.00010 -0.00096
Na2 0.00048 0.00046 -0.00261
Na3 0.00051 0.00021 -0.00050
Na4 -0.00090 -0.00034 -0.00190
Na5 -0.00026 0.00003 -0.00052
Na6 0.00012 -0.00005 0.00117
Ag1 0.00036 -0.00070 0.00589
Ag2 -0.00087 -0.00036 0.00087
Ag3 -0.00456 0.00032 0.00140
Ag4 0.00050 0.00000 0.00077
Ag5 0.00075 -0.00115 -0.00004
Ag6 -0.00036 0.00001 0.00170
In1 -0.00531 0.09126 -0.00702
In2 0.00079 0.00007 -0.00025
In3 0.00269 0.00338 -0.00500
In4 0.00023 -0.00005 -0.00112
In5 0.00010 -0.00034 -0.00155
In6 -0.00062 0.00003 -0.00103
Hg1 -0.00098 0.00208 -0.00198
Hg2 0.00301 -0.00170 0.00493
Hg3 -0.00386 -0.00031 -0.00041
Hg4 0.00132 -0.00050 0.00197
Hg5 0.00220 -0.00183 -0.00197
Hg6 0.00157 0.00213 0.00064

O4 moved by -0.01473 0.00282 -0.00003
O1 0.01264 0.00294 0.02038
O2 0.00163 -0.00006 -0.00103
O3 -0.00042 0.00009 0.00058
O4 0.17923 -0.02113 -0.01829
O5 -0.01204 0.00011 0.00298
O6 -0.00069 -0.00001 0.00171
O7 0.00025 -0.00005 -0.00008
O8 -0.02996 0.00047 -0.00357
O9 -0.00939 -0.00175 -0.01868
O10 -0.00127 -0.00001 -0.00083
O11 0.00042 0.00011 -0.00090
O12 -0.03224 0.00104 -0.00135
Na1 -0.00441 -0.00006 -0.00109
Na2 0.00503 0.00035 -0.00207
Na3 0.00293 0.00010 -0.00169
Na4 -0.02290 -0.00038 0.00885
Na5 0.00153 0.00002 0.00252
Na6 0.00021 -0.00004 0.00144
Ag1 0.00034 -0.00071 0.00613
Ag2 -0.00091 -0.00036 0.00114
Ag3 -0.00452 0.00036 0.00172
Ag4 0.00047 0.00001 0.00114
Ag5 0.00060 -0.00101 -0.00006
Ag6 -0.00063 0.00049 0.00217
In1 -0.06059 0.01783 -0.02970
In2 -0.00026 0.00007 -0.00045
In3 -0.05713 0.00069 0.02154
In4 0.00158 -0.00005 -0.00026
In5 0.02834 0.00002 0.00177
In6 -0.00089 0.00003 0.00056
Hg1 -0.00099 0.00209 -0.00200
Hg2 0.00238 -0.00049 0.00614
Hg3 -0.00398 -0.00032 -0.00062
Hg4 0.00145 -0.00044 0.00200
Hg5 0.00248 -0.00184 -0.00125
Hg6 0.00170 0.00189 0.00114

O4 moved by 0.01473 -0.00282 0.00003
O1 -0.01400 -0.00294 -0.01532
O2 -0.00152 -0.00004 0.00194
O3 0.00053 0.00009 0.00171
O4 -0.18286 0.02033 0.02042
O5 0.01127 0.00004 -0.00017
O6 0.00008 -0.00004 -0.00074
O7 0.00031 -0.00005 0.00132
O8 0.02755 -0.00121 0.00061
O9 0.01104 0.00170 0.02224
O10 0.00133 -0.00001 0.00284
O11 -0.00039 0.00012 0.00023
O12 0.03558 -0.00131 -0.00281
Na1 0.00415 -0.00004 -0.00085
Na2 -0.00411 0.00032 -0.00319
Na3 -0.00187 0.00005 0.00069
Na4 0.01970 -0.00036 -0.01123
Na5 -0.00204 0.00001 -0.00354
Na6 0.00004 -0.00004 0.00089
Ag1 0.00035 -0.00073 0.00566
Ag2 -0.00084 -0.00037 0.00061
Ag3 -0.00459 0.00040 0.00109
Ag4 0.00052 0.00002 0.00041
Ag5 0.00089 -0.00099 -0.00002
Ag6 -0.00009 0.00067 0.00123
In1 0.05418 -0.01646 0.01987
In2 0.00184 0.00007 -0.00006
In3 0.06911 -0.00069 -0.03548
In4 -0.00111 -0.00005 -0.00197
In5 -0.02818 0.00017 -0.00483
In6 -0.00036 0.00003 -0.00261
Hg1 -0.00099 0.00214 -0.00198
Hg2 0.00367 0.00007 0.00383
Hg3 -0.00370 -0.00034 -0.00018
Hg4 0.00120 -0.00045 0.00198
Hg5 0.00191 -0.00192 -0.00272
Hg6 0.00144 0.00182 0.00011

O4 moved by -0.00160 0.00117 -0.01487
O1 0.02029 0.00130 -0.01765
O2 0.00012 -0.00005 -0.00834
O3 -0.00124 0.00007 -0.00702
O4 0.00111 -0.00864 0.15797
O5 0.00171 0.00009 0.00411
O6 0.00047 -0.00002 -0.00832
O7 0.00014 -0.00005 -0.00484
O8 -0.00344 0.00002 0.01293
O9 -0.02284 -0.00071 -0.01212
O10 -0.00081 -0.00001 -0.00604
O11 0.00054 0.00011 -0.00877
O12 -0.00112 0.00034 0.01529
Na1 0.00080 -0.00005 0.00789
Na2 0.00188 0.00035 -0.00857
Na3 -0.00218 0.00008 0.00526
Na4 0.01221 -0.00032 -0.02000
Na5 0.00140 0.00002 0.00551
Na6 0.00024 -0.00004 0.00410
Ag1 0.00050 -0.00072 0.00608
Ag2 0.00009 -0.00035 0.00454
Ag3 -0.00454 0.00039 0.00153
Ag4 0.00046 0.00002 0.00461
Ag5 0.00052 -0.00099 -0.00007
Ag6 -0.00048 0.00056 0.00301
In1 -0.03984 0.00738 -0.09065
In2 0.00076 0.00007 0.00975
In3 0.02272 0.00011 -0.05149
In4 0.00074 -0.00005 0.00703
In5 0.00787 0.00006 -0.01468
In6 -0.00124 0.00004 0.00744
Hg1 -0.00103 0.00203 -0.00196
Hg2 0.00322 -0.00043 0.00235
Hg3 -0.00388 -0.00030 -0.00102
Hg4 0.00155 -0.00037 0.00182
Hg5 0.00217 -0.00183 -0.00108
Hg6 0.00114 0.00189 0.00138

O4 moved by 0.00160 -0.00117 0.01487
O1 -0.02091 -0.00116 0.02259
O2 -0.00002 -0.00004 0.00929
O3 0.00136 0.00010 0.00934
O4 0.00158 0.00852 -0.15805
O5 -0.00241 0.00006 -0.00117
O6 -0.00108 -0.00003 0.00931
O7 0.00042 -0.00005 0.00610
O8 0.00057 -0.00071 -0.01600
O9 0.02405 0.00070 0.01569
O10 0.00087 -0.00001 0.00809
O11 -0.00052 0.00013 0.00812
O12 0.00484 -0.00066 -0.01941
Na1 -0.00104 -0.00005 -0.00983
Na2 -0.00095 0.00032 0.00343
Na3 0.00321 0.00006 -0.00630
Na4 -0.01508 -0.00033 0.01689
Na5 -0.00191 0.00002 -0.00657
Na6 0.00000 -0.00005 -0.00178
Ag1 0.00020 -0.00072 0.00569
Ag2 -0.00184 -0.00037 -0.00281
Ag3 -0.00457 0.00037 0.00129
Ag4 0.00054 0.00001 -0.00307
Ag5 0.00098 -0.00101 0.00000
Ag6 -0.00024 0.00060 0.00038
In1 0.03128 -0.00671 0.08043
In2 0.00083 0.00006 -0.01027
In3 -0.01562 -0.00037 0.04103
In4 -0.00028 -0.00006 -0.00927
In5 -0.00765 0.00013 0.01126
In6 -0.00001 0.00003 -0.00951
Hg1 -0.00095 0.00220 -0.00201
Hg2 0.00284 0.00001 0.00779
Hg3 -0.00381 -0.00035 0.00023
Hg4 0.00109 -0.00053 0.00216
Hg5 0.00222 -0.00193 -0.00290
Hg6 0.00199 0.00182 -0.00016

O5 moved by 0.00000 -0.01500 0.00000
O1 -0.00053 -0.00625 0.00261
O2 0.00005 -0.00007 0.00045
O3 0.00005 0.00013 0.00114
O4 0.00025 0.00023 -0.00098
O5 -0.00207 0.11979 -0.00055
O6 -0.00030 0.00020 0.00049
O7 0.00028 -0.00014 0.00061
O8 -0.00160 -0.01494 -0.00124
O9 0.00098 -0.00644 0.00189
O10 0.00003 -0.00149 0.00098
O11 0.00001 0.00011 -0.00034
O12 0.00169 0.00643 -0.00216
Na1 -0.00013 -0.00017 -0.00096
Na2 0.00046 0.00021 -0.00260
Na3 0.00023 -0.01213 -0.00098
Na4 -0.00100 -0.00032 -0.00180
Na5 -0.00027 -0.00201 -0.00049
Na6 0.00012 -0.00005 0.00117
Ag1 0.00035 -0.00072 0.00590
Ag2 -0.00087 -0.00036 0.00088
Ag3 -0.00456 0.00038 0.00140
Ag4 0.00050 0.00001 0.00077
Ag5 0.00075 -0.00101 -0.00004
Ag6 -0.00036 0.00058 0.00171
In1 -0.00312 0.00022 -0.00426
In2 0.00079 0.00005 -0.00025
In3 0.00322 -0.00615 -0.00524
In4 0.00024 -0.00015 -0.00111
In5 0.00215 -0.07697 0.00075
In6 -0.00063 -0.00002 -0.00102
Hg1 -0.00099 0.00211 -0.00199
Hg2 0.00304 -0.00026 0.00501
Hg3 -0.00383 -0.00032 -0.00040
Hg4 0.00133 -0.00045 0.00199
Hg5 0.00220 -0.00190 -0.00199
Hg6 0.00157 0.00186 0.00063

O5 moved by 0.00000 0.01500 0.00000
O1 -0.00050 0.00633 0.00260
O2 0.00005 -0.00003 0.00045
O3 0.00005 0.00005 0.00114
O4 0.00025 0.00063 -0.00098
O5 -0.00221 -0.11964 -0.00069
O6 -0.00030 -0.00026 0.00049
O7 0.00028 0.00003 0.00061
O8 -0.00160 0.01425 -0.00125
O9 0.00101 0.00647 0.00188
O10 0.00003 0.00147 0.00098
O11 0.00002 0.00013 -0.00034
O12 0.00167 -0.00676 -0.00218
Na1 -0.00013 0.00007 -0.00096
Na2 0.00046 0.00046 -0.00261
Na3 0.00025 0.01228 -0.00094
Na4 -0.00100 -0.00035 -0.00180
Na5 -0.00027 0.00205 -0.00049
Na6 0.00012 -0.00004 0.00117
Ag1 0.00035 -0.00072 0.00589
Ag2 -0.00087 -0.00036 0.00088
Ag3 -0.00456 0.00038 0.00141
Ag4 0.00050 0.00002 0.00078
Ag5 0.00075 -0.00100 -0.00003
Ag6 -0.00036 0.00058 0.00169
In1 -0.00311 -0.00052 -0.00429
In2 0.00079 0.00008 -0.00023
In3 0.00318 0.00594 -0.00525
In4 0.00024 0.00004 -0.00110
In5 0.00226 0.07717 0.00089
In6 -0.00063 0.00008 -0.00100
Hg1 -0.00099 0.00212 -0.00199
Hg2 0.00302 -0.00016 0.00502
Hg3 -0.00384 -0.00033 -0.00040
Hg4 0.00133 -0.00045 0.00199
Hg5 0.00220 -0.00186 -0.00199
Hg6 0.00157 0.00185 0.00062

O5 moved by -0.01473 0.00282 -0.00003
O1 -0.03483 0.00122 0.00449
O2 -0.00329 -0.00004 0.00191
O3 0.00145 0.00008 0.00061
O4 -0.01137 0.00047 0.00235
O5 0.14785 -0.02166 0.01434
O6 -0.00081 -0.00007 -0.00581
O7 -0.00005 -0.00003 0.00163
O8 0.01404 0.00245 0.01537
O9 -0.03286 0.00119 -0.00040
O10 0.00292 0.00027 0.00607
O11 -0.00109 0.00012 -0.00066
O12 -0.00674 -0.00137 -0.02119
Na1 0.00655 -0.00003 0.00090
Na2 -0.00280 0.00036 -0.00282
Na3 -0.01205 0.00246 -0.00237
Na4 0.00073 -0.00034 0.00050
Na5 -0.00578 0.00041 -0.00291
Na6 0.00001 -0.00004 0.00100
Ag1 0.00040 -0.00073 0.00581
Ag2 -0.00080 -0.00036 0.00099
Ag3 -0.00458 0.00038 0.00117
Ag4 0.00052 0.00001 0.00078
Ag5 0.00082 -0.00101 -0.00006
Ag6 -0.00024 0.00057 0.00170
In1 0.02700 -0.00021 -0.00126
In2 0.00332 0.00007 0.00210
In3 -0.03085 0.00098 0.00248
In4 -0.00437 -0.00004 -0.00173
In5 -0.05760 0.01372 -0.02421
In6 0.00108 0.00004 -0.00291
Hg1 -0.00098 0.00212 -0.00192
Hg2 0.00336 -0.00020 0.00387
Hg3 -0.00381 -0.00033 -0.00024
Hg4 0.00121 -0.00045 0.00198
Hg5 0.00211 -0.00188 -0.00238
Hg6 0.00154 0.00185 0.00079

O5 moved by 0.01473 -0.00282 0.00003
O1 0.03343 -0.00108 0.00063
O2 0.00338 -0.00005 -0.00105
O3 -0.00133 0.00010 0.00167
O4 0.01194 0.00040 -0.00424
O5 -0.14611 0.02314 -0.01496
O6 0.00024 0.00002 0.00673
O7 0.00059 -0.00007 -0.00038
O8 -0.01653 -0.00307 -0.01835
O9 0.03472 -0.00121 0.00423
O10 -0.00291 -0.00029 -0.00400
O11 0.00111 0.00011 -0.00004
O12 0.01032 0.00111 0.01730
Na1 -0.00677 -0.00007 -0.00277
Na2 0.00376 0.00031 -0.00237
Na3 0.01292 -0.00210 0.00107
Na4 -0.00273 -0.00033 -0.00413
Na5 0.00589 -0.00036 0.00142
Na6 0.00024 -0.00004 0.00133
Ag1 0.00030 -0.00072 0.00598
Ag2 -0.00094 -0.00036 0.00076
Ag3 -0.00453 0.00037 0.00165
Ag4 0.00048 0.00002 0.00077
Ag5 0.00068 -0.00100 -0.00001
Ag6 -0.00049 0.00058 0.00171
In1 -0.03317 -0.00008 -0.00734
In2 -0.00175 0.00006 -0.00258
In3 0.03327 -0.00131 -0.01037
In4 0.00481 -0.00007 -0.00053
In5 0.05832 -0.01512 0.02259
In6 -0.00230 0.00002 0.00088
Hg1 -0.00101 0.00211 -0.00206
Hg2 0.00269 -0.00022 0.00616
Hg3 -0.00387 -0.00033 -0.00056
Hg4 0.00144 -0.00045 0.00200
Hg5 0.00229 -0.00188 -0.00159
Hg6 0.00161 0.00186 0.00046

O5 moved by -0.00160 0.00117 -0.01487
O1 -0.00691 0.00053 0.01679
O2 0.00169 -0.00004 -0.00006
O3 -0.00198 0.00007 -0.00713
O4 0.00057 0.00045 0.00180
O5 0.02958 -0.00877 0.16421
O6 -0.00675 -0.00005 -0.00908
O7 0.00214 -0.00004 -0.00561
O8 0.01650 0.00076 -0.02150
O9 -0.00044 0.00052 0.01528
O10 0.00522 0.00011 -0.01338
O11 -0.00057 0.00011 -0.00757
O12 -0.01634 -0.00065 -0.01274
Na1 0.00256 -0.00004 -0.00376
Na2 0.00065 0.00034 0.00271
Na3 0.00017 0.00108 -0.01201
Na4 0.00075 -0.00034 0.00092
Na5 -0.00573 0.00017 -0.00639
Na6 0.00018 -0.00004 0.00421
Ag1 0.00040 -0.00071 0.00559
Ag2 0.00025 -0.00036 0.00470
Ag3 -0.00478 0.00036 0.00122
Ag4 0.00046 0.00001 0.00414
Ag5 0.00083 -0.00099 0.00013
Ag6 -0.00066 0.00059 0.00233
In1 0.00378 -0.00018 -0.01536
In2 0.00455 0.00007 0.00765
In3 0.01601 0.00036 -0.05092
In4 0.00269 -0.00004 0.01246
In5 -0.04029 0.00557 -0.08706
In6 -0.00704 0.00004 0.00435
Hg1 -0.00152 0.00210 -0.00222
Hg2 0.00227 -0.00025 0.00721
Hg3 -0.00359 -0.00032 -0.00067
Hg4 0.00150 -0.00043 0.00194
Hg5 0.00231 -0.00186 -0.00267
Hg6 0.00155 0.00188 0.00048

O5 moved by 0.00160 -0.00117 0.01487
O1 0.00603 -0.00046 -0.01162
O2 -0.00158 -0.00005 0.00099
O3 0.00209 0.00011 0.00938
O4 -0.00007 0.00041 -0.00386
O5 -0.03118 0.00961 -0.16259
O6 0.00609 -0.00001 0.00998
O7 -0.00157 -0.00006 0.00682
O8 -0.01966 -0.00151 0.01885
O9 0.00196 -0.00049 -0.01152
O10 -0.00511 -0.00012 0.01532
O11 0.00059 0.00012 0.00687
O12 0.02027 0.00036 0.00883
Na1 -0.00277 -0.00006 0.00179
Na2 0.00029 0.00033 -0.00793
Na3 0.00028 -0.00078 0.01017
Na4 -0.00276 -0.00033 -0.00452
Na5 0.00554 -0.00014 0.00509
Na6 0.00007 -0.00005 -0.00187
Ag1 0.00031 -0.00074 0.00619
Ag2 -0.00199 -0.00036 -0.00293
Ag3 -0.00433 0.00040 0.00159
Ag4 0.00053 0.00001 -0.00257
Ag5 0.00067 -0.00102 -0.00020
Ag6 -0.00007 0.00057 0.00107
In1 -0.01001 -0.00012 0.00708
In2 -0.00295 0.00006 -0.00811
In3 -0.01097 -0.00054 0.04097
In4 -0.00222 -0.00007 -0.01458
In5 0.04270 -0.00622 0.08524
In6 0.00576 0.00003 -0.00638
Hg1 -0.00047 0.00213 -0.00176
Hg2 0.00381 -0.00017 0.00282
Hg3 -0.00409 -0.00033 -0.00013
Hg4 0.00115 -0.00047 0.00204
Hg5 0.00209 -0.00190 -0.00131
Hg6 0.00159 0.00183 0.00077

O6 moved by 0.00000 -0.01500 0.00000
O1 -0.00050 -0.00135 0.00261
O2 -0.00017 -0.00623 0.00047
O3 0.00025 -0.01330 0.00093
O4 0.00025 0.00035 -0.00098
O5 -0.00035 0.00031 0.00142
O6 0.00138 0.09732 0.00241
O7 0.00028 -0.00028 0.00061
O8 -0.00139 -0.00030 -0.00150
O9 0.00080 0.00000 0.00191
O10 0.00003 -0.00611 0.00099
O11 0.00015 0.00800 -0.00020
O12 0.00179 -0.00017 -0.00206
Na1 -0.00008 -0.00179 -0.00100
Na2 0.00047 0.00034 -0.00261
Na3 0.00075 -0.01026 -0.00011
Na4 -0.00100 -0.00034 -0.00181
Na5 -0.00024 -0.00010 -0.00051
Na6 0.00012 -0.00014 0.00117
Ag1 0.00035 -0.00071 0.00589
Ag2 -0.00086 -0.00081 0.00089
Ag3 -0.00455 0.00037 0.00141
Ag4 0.00050 0.00022 0.00075
Ag5 0.00075 -0.00095 -0.00003
Ag6 -0.00036 0.00058 0.00170
In1 -0.00310 -0.00019 -0.00422
In2 -0.00106 -0.06124 -0.00262
In3 0.00303 -0.00015 -0.00517
In4 0.00001 -0.00474 -0.00102
In5 0.00011 0.00009 -0.00162
In6 -0.00062 0.00047 -0.00097
Hg1 -0.00099 0.00209 -0.00199
Hg2 0.00302 -0.00021 0.00502
Hg3 -0.00384 -0.00032 -0.00039
Hg4 0.00132 -0.00042 0.00199
Hg5 0.00220 -0.00188 -0.00199
Hg6 0.00157 0.00186 0.00063

O6 moved by 0.00000 0.01500 0.00000
O1 -0.00050 0.00142 0.00260
O2 -0.00013 0.00613 0.00046
O3 0.00030 0.01348 0.00087
O4 0.00025 0.00052 -0.00098
O5 -0.00035 -0.00015 0.00141
O6 0.00106 -0.09737 0.00203
O7 0.00027 0.00018 0.00062
O8 -0.00139 -0.00039 -0.00150
O9 0.00080 0.00003 0.00190
O10 0.00004 0.00609 0.00098
O11 0.00011 -0.00776 -0.00025
O12 0.00179 -0.00016 -0.00206
Na1 -0.00008 0.00169 -0.00099
Na2 0.00047 0.00034 -0.00261
Na3 0.00077 0.01041 -0.00005
Na4 -0.00101 -0.00033 -0.00181
Na5 -0.00024 0.00014 -0.00050
Na6 0.00012 0.00006 0.00116
Ag1 0.00035 -0.00073 0.00589
Ag2 -0.00086 0.00009 0.00088
Ag3 -0.00456 0.00039 0.00141
Ag4 0.00050 -0.00020 0.00076
Ag5 0.00075 -0.00105 -0.00004
Ag6 -0.00037 0.00057 0.00171
In1 -0.00310 -0.00011 -0.00422
In2 -0.00074 0.06137 -0.00218
In3 0.00303 -0.00006 -0.00517
In4 -0.00008 0.00463 -0.00099
In5 0.00011 0.00011 -0.00161
In6 -0.00060 -0.00041 -0.00098
Hg1 -0.00099 0.00214 -0.00199
Hg2 0.00303 -0.00021 0.00501
Hg3 -0.00384 -0.00034 -0.00040
Hg4 0.00133 -0.00048 0.00199
Hg5 0.00220 -0.00187 -0.00198
Hg6 0.00157 0.00185 0.00063

O6 moved by -0.01473 0.00282 -0.00003
O1 0.00229 0.00030 0.00720
O2 -0.03325 0.00112 -0.00325
O3 0.01377 0.00257 0.02256
O4 -0.00013 0.00045 -0.00020
O5 -0.00088 0.00003 -0.00487
O6 0.16333 -0.01869 -0.00450
O7 -0.01037 -0.00001 0.00393
O8 -0.00006 -0.00035 -0.00235
O9 -0.00255 0.00002 0.00300
O10 -0.03237 0.00109 0.00315
O11 -0.00970 -0.00140 -0.02397
O12 0.00075 -0.00016 -0.00265
Na1 -0.00948 0.00027 0.00033
Na2 0.00051 0.00034 -0.00234
Na3 -0.01127 0.00191 -0.00108
Na4 -0.00095 -0.00034 -0.00174
Na5 0.00608 0.00004 0.00144
Na6 0.00163 -0.00003 -0.00083
Ag1 0.00045 -0.00073 0.00600
Ag2 -0.00357 -0.00032 -0.00228
Ag3 -0.00471 0.00038 0.00161
Ag4 0.00071 -0.00003 0.00561
Ag5 0.00062 -0.00099 -0.00060
Ag6 -0.00054 0.00056 0.00174
In1 -0.00145 -0.00014 -0.00584
In2 -0.04788 0.01207 -0.01665
In3 -0.00101 -0.00010 -0.00558
In4 -0.05333 0.00095 0.01528
In5 0.00265 0.00010 0.00106
In6 0.02717 -0.00005 0.00224
Hg1 -0.00092 0.00213 -0.00168
Hg2 0.00296 -0.00022 0.00510
Hg3 -0.00389 -0.00032 -0.00049
Hg4 0.00134 -0.00044 0.00200
Hg5 0.00224 -0.00188 -0.00208
Hg6 0.00181 0.00185 0.00070

O6 moved by 0.01473 -0.00282 0.00003
O1 -0.00324 -0.00022 -0.00210
O2 0.03310 -0.00116 0.00411
O3 -0.01399 -0.00246 -0.02037
O4 0.00064 0.00042 -0.00177
O5 0.00017 0.00012 0.00777
O6 -0.16784 0.01751 0.00943
O7 0.01084 -0.00010 -0.00276
O8 -0.00273 -0.00034 -0.00065
O9 0.00417 0.00001 0.00084
O10 0.03286 -0.00117 -0.00108
O11 0.00975 0.00156 0.02304
O12 0.00283 -0.00017 -0.00146
Na1 0.00849 -0.00039 -0.00161
Na2 0.00043 0.00034 -0.00288
Na3 0.01245 -0.00194 0.00035
Na4 -0.00106 -0.00033 -0.00188
Na5 -0.00660 -0.00001 -0.00250
Na6 -0.00136 -0.00006 0.00316
Ag1 0.00025 -0.00072 0.00579
Ag2 0.00180 -0.00041 0.00402
Ag3 -0.00441 0.00038 0.00120
Ag4 0.00028 0.00005 -0.00404
Ag5 0.00087 -0.00102 0.00052
Ag6 -0.00019 0.00060 0.00166
In1 -0.00479 -0.00016 -0.00263
In2 0.04906 -0.01064 0.01482
In3 0.00712 -0.00011 -0.00476
In4 0.05900 -0.00088 -0.02077
In5 -0.00242 0.00009 -0.00434
In6 -0.02849 0.00011 -0.00408
Hg1 -0.00106 0.00210 -0.00229
Hg2 0.00309 -0.00020 0.00493
Hg3 -0.00379 -0.00034 -0.00031
Hg4 0.00132 -0.00046 0.00198
Hg5 0.00215 -0.00188 -0.00189
Hg6 0.00133 0.00186 0.00055

O6 moved by -0.00160 0.00117 -0.01487
O1 0.00496 0.00014 -0.01201
O2 -0.00096 0.00044 0.01385
O3 0.01692 0.00118 -0.01904
O4 0.00146 0.00045 -0.00983
O5 -0.00668 0.00006 -0.00808
O6 0.01079 -0.00765 0.16361
O7 0.00176 -0.00003 0.00577
O8 -0.00099 -0.00035 -0.00915
O9 0.00134 0.00002 0.00113
O10 -0.00771 0.00047 0.01476
O11 -0.01902 -0.00051 -0.01495
O12 0.00050 -0.00016 -0.00747
Na1 -0.00359 0.00008 -0.00804
Na2 0.00019 0.00034 0.00089
Na3 0.00161 0.00078 -0.00915
Na4 -0.00050 -0.00034 0.00153
Na5 0.00228 0.00003 -0.00305
Na6 -0.00143 -0.00003 0.00263
Ag1 0.00043 -0.00071 0.00560
Ag2 0.00134 -0.00032 0.00692
Ag3 -0.00476 0.00036 0.00117
Ag4 0.00060 0.00000 0.00499
Ag5 0.00087 -0.00099 0.00018
Ag6 -0.00058 0.00059 0.00236
In1 -0.00748 -0.00014 0.00212
In2 -0.03361 0.00496 -0.08089
In3 0.00364 -0.00010 0.00839
In4 0.02641 0.00026 -0.05127
In5 0.00372 0.00010 0.00525
In6 0.00553 -0.00001 -0.01332
Hg1 -0.00152 0.00210 -0.00220
Hg2 0.00301 -0.00027 0.00783
Hg3 -0.00368 -0.00032 -0.00062
Hg4 0.00138 -0.00043 0.00189
Hg5 0.00219 -0.00186 -0.00250
Hg6 0.00159 0.00188 0.00068

O6 moved by 0.00160 -0.00117 0.01487
O1 -0.00600 -0.00007 0.01724
O2 0.00114 -0.00053 -0.01290
O3 -0.01643 -0.00094 0.02103
O4 -0.00098 0.00042 0.00789
O5 0.00605 0.00010 0.01099
O6 -0.01045 0.00701 -0.16139
O7 -0.00122 -0.00007 -0.00446
O8 -0.00180 -0.00034 0.00617
O9 0.00027 0.00002 0.00263
O10 0.00767 -0.00049 -0.01277
O11 0.01865 0.00071 0.01400
O12 0.00309 -0.00016 0.00336
Na1 0.00294 -0.00018 0.00645
Na2 0.00075 0.00034 -0.00612
Na3 -0.00005 -0.00077 0.00899
Na4 -0.00151 -0.00033 -0.00515
Na5 -0.00281 0.00001 0.00209
Na6 0.00168 -0.00005 -0.00032
Ag1 0.00027 -0.00073 0.00618
Ag2 -0.00308 -0.00040 -0.00514
Ag3 -0.00436 0.00040 0.00164
Ag4 0.00040 0.00003 -0.00343
Ag5 0.00063 -0.00102 -0.00025
Ag6 -0.00015 0.00057 0.00104
In1 0.00130 -0.00015 -0.01057
In2 0.03313 -0.00409 0.07869
In3 0.00245 -0.00011 -0.01883
In4 -0.02491 -0.00041 0.04889
In5 -0.00353 0.00009 -0.00852
In6 -0.00675 0.00007 0.01113
Hg1 -0.00046 0.00213 -0.00178
Hg2 0.00304 -0.00015 0.00219
Hg3 -0.00400 -0.00033 -0.00018
Hg4 0.00127 -0.00047 0.00209
Hg5 0.00221 -0.00190 -0.00147
Hg6 0.00155 0.00182 0.00057

O7 moved by 0.00000 -0.01500 0.00000
O1 -0.00050 0.00003 0.00257
O2 -0.00006 0.00775 0.00036
O3 0.00003 -0.00690 0.00116
O4 0.00025 0.00042 -0.00099
O5 -0.00034 -0.00001 0.00144
O6 -0.00030 -0.00025 0.00047
O7 -0.00137 0.12703 -0.00074
O8 -0.00140 -0.00035 -0.00150
O9 0.00081 0.00006 0.00190
O10 -0.00019 -0.01488 0.00127
O11 0.00020 -0.00517 -0.00036
O12 0.00179 -0.00016 -0.00206
Na1 -0.00012 -0.00007 -0.00095
Na2 0.00047 0.00034 -0.00261
Na3 0.00052 -0.00005 -0.00049
Na4 -0.00100 -0.00033 -0.00181
Na5 -0.00026 0.00003 -0.00050
Na6 -0.00032 -0.03197 0.00028
Ag1 0.00035 -0.00073 0.00589
Ag2 -0.00089 -0.00043 0.00088
Ag3 -0.00456 0.00041 0.00140
Ag4 0.00050 0.00046 0.00080
Ag5 0.00075 -0.00097 -0.00003
Ag6 -0.00037 0.00060 0.00170
In1 -0.00310 -0.00015 -0.00423
In2 0.00077 0.00044 -0.00028
In3 0.00305 -0.00011 -0.00519
In4 0.00055 -0.00504 -0.00121
In5 0.00010 0.00010 -0.00164
In6 0.00136 -0.07145 0.00120
Hg1 -0.00099 0.00212 -0.00198
Hg2 0.00302 -0.00023 0.00503
Hg3 -0.00383 -0.00030 -0.00040
Hg4 0.00132 -0.00023 0.00199
Hg5 0.00220 -0.00189 -0.00198
Hg6 0.00157 0.00187 0.00062

O7 moved by 0.00000 0.01500 0.00000
O1 -0.00050 0.00005 0.00258
O2 -0.00007 -0.00784 0.00034
O3 0.00004 0.00708 0.00118
O4 0.00025 0.00044 -0.00099
O5 -0.00034 0.00016 0.00144
O6 -0.00031 0.00020 0.00048
O7 -0.00124 -0.12714 -0.00061
O8 -0.00140 -0.00034 -0.00150
O9 0.00081 -0.00003 0.00189
O10 -0.00018 0.01486 0.00123
O11 0.00020 0.00541 -0.00038
O12 0.00179 -0.00017 -0.00206
Na1 -0.00011 -0.00003 -0.00095
Na2 0.00047 0.00034 -0.00261
Na3 0.00052 0.00020 -0.00050
Na4 -0.00100 -0.00033 -0.00181
Na5 -0.00026 0.00000 -0.00050
Na6 -0.00043 0.03188 0.00011
Ag1 0.00035 -0.00072 0.00590
Ag2 -0.00088 -0.00030 0.00087
Ag3 -0.00456 0.00035 0.00141
Ag4 0.00049 -0.00044 0.00080
Ag5 0.00075 -0.00103 -0.00004
Ag6 -0.00036 0.00056 0.00170
In1 -0.00310 -0.00015 -0.00421
In2 0.00079 -0.00030 -0.00029
In3 0.00305 -0.00010 -0.00517
In4 0.00048 0.00493 -0.00122
In5 0.00010 0.00010 -0.00162
In6 0.00140 0.07151 0.00126
Hg1 -0.00099 0.00211 -0.00199
Hg2 0.00303 -0.00019 0.00501
Hg3 -0.00384 -0.00036 -0.00039
Hg4 0.00133 -0.00067 0.00200
Hg5 0.00219 -0.00187 -0.00199
Hg6 0.00157 0.00184 0.00063

O7 moved by -0.01473 0.00282 -0.00003
O1 -0.00158 0.00004 0.00170
O2 -0.01137 -0.00147 -0.01702
O3 -0.03482 0.00140 -0.00336
O4 0.00022 0.00044 -0.00114
O5 -0.00066 0.00009 0.00328
O6 -0.01085 0.00002 0.00313
O7 0.16242 -0.02338 0.01086
O8 -0.00166 -0.00034 -0.00119
O9 0.00223 0.00001 0.00127
O10 0.01474 0.00281 0.01588
O11 -0.02891 0.00108 0.00366
O12 0.00209 -0.00017 -0.00192
Na1 0.00168 -0.00005 0.00119
Na2 0.00041 0.00034 -0.00271
Na3 0.00252 0.00010 -0.00231
Na4 -0.00098 -0.00033 -0.00184
Na5 -0.00416 0.00002 -0.00096
Na6 -0.01257 0.00619 -0.00799
Ag1 0.00026 -0.00071 0.00536
Ag2 0.00291 -0.00029 0.00650
Ag3 -0.00430 0.00037 0.00154
Ag4 0.00089 -0.00006 -0.00528
Ag5 0.00120 -0.00104 0.00026
Ag6 -0.00021 0.00061 0.00161
In1 -0.00323 -0.00015 -0.00346
In2 0.02708 0.00000 -0.00003
In3 0.00404 -0.00011 -0.00521
In4 -0.05400 0.00080 0.02318
In5 -0.00082 0.00010 -0.00267
In6 -0.05509 0.01265 -0.02555
Hg1 -0.00136 0.00210 -0.00263
Hg2 0.00312 -0.00020 0.00491
Hg3 -0.00383 -0.00036 -0.00021
Hg4 0.00115 -0.00052 0.00230
Hg5 0.00219 -0.00187 -0.00181
Hg6 0.00125 0.00187 0.00064

O7 moved by 0.01473 -0.00282 0.00003
O1 0.00060 0.00003 0.00346
O2 0.01150 0.00146 0.01818
O3 0.03448 -0.00115 0.00554
O4 0.00027 0.00043 -0.00084
O5 -0.00002 0.00006 -0.00044
O6 0.01035 -0.00007 -0.00213
O7 -0.15806 0.02445 -0.01461
O8 -0.00113 -0.00034 -0.00182
O9 -0.00063 0.00003 0.00252
O10 -0.01438 -0.00277 -0.01384
O11 0.02918 -0.00089 -0.00432
O12 0.00149 -0.00016 -0.00221
Na1 -0.00191 -0.00006 -0.00310
Na2 0.00053 0.00034 -0.00251
Na3 -0.00152 0.00005 0.00132
Na4 -0.00102 -0.00033 -0.00178
Na5 0.00368 0.00002 -0.00002
Na6 0.01286 -0.00591 0.00997
Ag1 0.00044 -0.00074 0.00642
Ag2 -0.00465 -0.00043 -0.00468
Ag3 -0.00482 0.00039 0.00127
Ag4 0.00008 0.00009 0.00688
Ag5 0.00029 -0.00097 -0.00034
Ag6 -0.00052 0.00055 0.00179
In1 -0.00297 -0.00015 -0.00496
In2 -0.02548 0.00014 -0.00060
In3 0.00204 -0.00011 -0.00513
In4 0.04973 -0.00109 -0.02205
In5 0.00104 0.00010 -0.00055
In6 0.05448 -0.01416 0.02521
Hg1 -0.00062 0.00213 -0.00135
Hg2 0.00293 -0.00022 0.00512
Hg3 -0.00385 -0.00030 -0.00058
Hg4 0.00150 -0.00038 0.00168
Hg5 0.00220 -0.00189 -0.00216
Hg6 0.00190 0.00185 0.00062

O7 moved by -0.00160 0.00117 -0.01487
O1 -0.00059 0.00004 -0.00199
O2 -0.02142 -0.00063 -0.00908
O3 -0.00440 0.00064 0.01786
O4 -0.00045 0.00044 -0.00639
O5 0.00065 0.00008 -0.00469
O6 0.00192 -0.00001 0.00548
O7 0.03017 -0.00974 0.16757
O8 -0.00043 -0.00035 -0.00646
O9 -0.00005 0.00001 -0.00413
O10 0.01855 0.00114 -0.01732
O11 -0.00411 0.00054 0.01648
O12 0.00158 -0.00016 -0.00646
Na1 0.00147 -0.00005 0.00277
Na2 0.00010 0.00033 -0.00027
Na3 -0.00222 0.00008 0.00298
Na4 -0.00052 -0.00033 0.00059
Na5 0.00094 0.00002 0.00584
Na6 -0.01209 0.00270 -0.02532
Ag1 0.00020 -0.00071 0.00595
Ag2 -0.00120 -0.00034 -0.00240
Ag3 -0.00498 0.00039 0.00104
Ag4 -0.00054 -0.00004 -0.00280
Ag5 0.00035 -0.00102 0.00066
Ag6 -0.00054 0.00059 0.00243
In1 -0.00186 -0.00015 0.00211
In2 0.00777 0.00004 -0.01504
In3 0.00199 -0.00011 0.00051
In4 0.02031 0.00033 -0.05593
In5 -0.00011 0.00010 0.00469
In6 -0.03493 0.00514 -0.08016
Hg1 -0.00092 0.00210 -0.00255
Hg2 0.00303 -0.00023 0.00689
Hg3 -0.00320 -0.00033 -0.00130
Hg4 0.00171 -0.00047 0.00067
Hg5 0.00220 -0.00187 -0.00245
Hg6 0.00165 0.00183 0.00018

O7 moved by 0.00160 -0.00117 0.01487
O1 -0.00040 0.00004 0.00715
O2 0.02188 0.00057 0.01020
O3 0.00469 -0.00046 -0.01551
O4 0.00095 0.00042 0.00442
O5 -0.00134 0.00007 0.00755
O6 -0.00250 -0.00004 -0.00458
O7 -0.02955 0.01009 -0.16741
O8 -0.00236 -0.00034 0.00346
O9 0.00166 0.00002 0.00792
O10 -0.01884 -0.00122 0.01964
O11 0.00406 -0.00030 -0.01714
O12 0.00201 -0.00016 0.00233
Na1 -0.00171 -0.00005 -0.00467
Na2 0.00084 0.00034 -0.00495
Na3 0.00326 0.00006 -0.00397
Na4 -0.00149 -0.00034 -0.00421
Na5 -0.00144 0.00002 -0.00686
Na6 0.01147 -0.00246 0.02640
Ag1 0.00050 -0.00074 0.00583
Ag2 -0.00057 -0.00039 0.00409
Ag3 -0.00414 0.00037 0.00178
Ag4 0.00149 0.00006 0.00432
Ag5 0.00114 -0.00099 -0.00073
Ag6 -0.00018 0.00057 0.00098
In1 -0.00435 -0.00015 -0.01054
In2 -0.00622 0.00010 0.01467
In3 0.00409 -0.00011 -0.01086
In4 -0.02121 -0.00040 0.05411
In5 0.00032 0.00010 -0.00792
In6 0.03583 -0.00587 0.07942
Hg1 -0.00105 0.00213 -0.00143
Hg2 0.00302 -0.00019 0.00313
Hg3 -0.00448 -0.00033 0.00050
Hg4 0.00093 -0.00042 0.00331
Hg5 0.00220 -0.00189 -0.00152
Hg6 0.00150 0.00189 0.00108

O8 moved by 0.00000 -0.01500 0.00000
O1 -0.00039 0.00686 0.00269
O2 0.00005 -0.00006 0.00045
O3 0.00005 0.00009 0.00114
O4 0.00003 -0.00428 -0.00097
O5 -0.00012 -0.01452 0.00119
O6 -0.00031 0.00001 0.00047
O7 0.00028 -0.00005 0.00061
O8 0.00026 0.12152 -0.00009
O9 0.00081 -0.00019 0.00189
O10 0.00003 -0.00009 0.00099
O11 0.00001 0.00011 -0.00034
O12 0.00180 -0.00705 -0.00207
Na1 -0.00012 -0.00008 -0.00096
Na2 0.00093 -0.03137 -0.00179
Na3 0.00053 0.00010 -0.00050
Na4 -0.00099 -0.00050 -0.00182
Na5 -0.00026 -0.00011 -0.00051
Na6 0.00012 -0.00005 0.00117
Ag1 0.00035 -0.00075 0.00590
Ag2 -0.00087 -0.00036 0.00088
Ag3 -0.00456 0.00037 0.00141
Ag4 0.00050 0.00001 0.00078
Ag5 0.00075 -0.00103 -0.00004
Ag6 -0.00037 0.00051 0.00171
In1 -0.00309 0.00021 -0.00417
In2 0.00079 0.00007 -0.00025
In3 0.00101 -0.06494 -0.00740
In4 0.00024 -0.00006 -0.00110
In5 -0.00015 -0.00511 -0.00152
In6 -0.00063 0.00003 -0.00102
Hg1 -0.00099 0.00210 -0.00199
Hg2 0.00305 -0.00049 0.00498
Hg3 -0.00384 -0.00033 -0.00040
Hg4 0.00133 -0.00048 0.00199
Hg5 0.00220 -0.00193 -0.00199
Hg6 0.00157 0.00180 0.00064

O8 moved by 0.00000 0.01500 0.00000
O1 -0.00041 -0.00678 0.00265
O2 0.00005 -0.00004 0.00045
O3 0.00005 0.00009 0.00115
O4 0.00011 0.00515 -0.00098
O5 -0.00014 0.01467 0.00119
O6 -0.00030 -0.00007 0.00048
O7 0.00028 -0.00005 0.00062
O8 -0.00019 -0.12220 -0.00058
O9 0.00080 0.00022 0.00190
O10 0.00003 0.00007 0.00100
O11 0.00001 0.00013 -0.00034
O12 0.00181 0.00672 -0.00209
Na1 -0.00012 -0.00002 -0.00096
Na2 0.00107 0.03205 -0.00156
Na3 0.00052 0.00004 -0.00051
Na4 -0.00098 -0.00017 -0.00180
Na5 -0.00025 0.00014 -0.00052
Na6 0.00013 -0.00004 0.00116
Ag1 0.00035 -0.00070 0.00588
Ag2 -0.00087 -0.00037 0.00087
Ag3 -0.00456 0.00038 0.00140
Ag4 0.00050 0.00002 0.00077
Ag5 0.00075 -0.00097 -0.00003
Ag6 -0.00036 0.00065 0.00169
In1 -0.00308 -0.00051 -0.00417
In2 0.00079 0.00007 -0.00025
In3 0.00129 0.06472 -0.00708
In4 0.00024 -0.00005 -0.00111
In5 -0.00016 0.00530 -0.00151
In6 -0.00063 0.00003 -0.00103
Hg1 -0.00099 0.00213 -0.00199
Hg2 0.00302 0.00007 0.00502
Hg3 -0.00384 -0.00033 -0.00040
Hg4 0.00132 -0.00042 0.00199
Hg5 0.00219 -0.00183 -0.00199
Hg6 0.00157 0.00192 0.00062

O8 moved by -0.01473 0.00282 -0.00003
O1 -0.01009 -0.00128 -0.01378
O2 -0.00110 -0.00004 0.00047
O3 0.00051 0.00009 0.00226
O4 -0.02861 0.00131 0.00013
O5 0.01478 0.00279 0.01764
O6 0.00104 -0.00004 0.00072
O7 0.00001 -0.00005 0.00159
O8 0.14810 -0.02352 0.01490
O9 -0.01060 0.00006 0.00540
O10 -0.00026 0.00001 0.00382
O11 -0.00010 0.00012 0.00029
O12 -0.03189 0.00107 -0.00219
Na1 0.00166 -0.00004 0.00049
Na2 -0.01325 0.00603 -0.01014
Na3 -0.00351 0.00007 -0.00187
Na4 0.00424 -0.00030 0.00165
Na5 0.00178 0.00004 -0.00311
Na6 0.00004 -0.00005 0.00075
Ag1 0.00019 -0.00071 0.00589
Ag2 -0.00092 -0.00037 0.00037
Ag3 -0.00461 0.00038 0.00077
Ag4 0.00058 0.00001 0.00029
Ag5 0.00086 -0.00102 0.00008
Ag6 0.00017 0.00057 0.00074
In1 0.02420 -0.00022 -0.00445
In2 0.00077 0.00007 -0.00057
In3 -0.05253 0.01265 -0.03010
In4 -0.00086 -0.00006 -0.00318
In5 -0.04353 0.00116 0.01409
In6 0.00050 0.00003 -0.00202
Hg1 -0.00092 0.00215 -0.00188
Hg2 0.00271 -0.00009 0.00216
Hg3 -0.00347 -0.00033 -0.00014
Hg4 0.00109 -0.00045 0.00199
Hg5 0.00147 -0.00191 -0.00316
Hg6 0.00154 0.00187 0.00010

O8 moved by 0.01473 -0.00282 0.00003
O1 0.00910 0.00127 0.01872
O2 0.00119 -0.00005 0.00042
O3 -0.00040 0.00009 0.00003
O4 0.02891 -0.00040 -0.00213
O5 -0.01578 -0.00271 -0.01480
O6 -0.00163 -0.00002 0.00024
O7 0.00054 -0.00005 -0.00035
O8 -0.15428 0.02178 -0.01322
O9 0.01211 -0.00003 -0.00166
O10 0.00031 -0.00003 -0.00179
O11 0.00012 0.00011 -0.00096
O12 0.03590 -0.00147 -0.00190
Na1 -0.00190 -0.00006 -0.00240
Na2 0.01421 -0.00576 0.00532
Na3 0.00451 0.00008 0.00084
Na4 -0.00629 -0.00037 -0.00530
Na5 -0.00225 0.00000 0.00208
Na6 0.00021 -0.00004 0.00158
Ag1 0.00051 -0.00074 0.00589
Ag2 -0.00083 -0.00036 0.00138
Ag3 -0.00451 0.00038 0.00205
Ag4 0.00042 0.00002 0.00126
Ag5 0.00064 -0.00099 -0.00015
Ag6 -0.00089 0.00059 0.00264
In1 -0.03045 -0.00009 -0.00383
In2 0.00081 0.00007 0.00007
In3 0.05787 -0.01139 0.01806
In4 0.00132 -0.00005 0.00094
In5 0.04811 -0.00081 -0.02041
In6 -0.00175 0.00003 -0.00003
Hg1 -0.00106 0.00209 -0.00210
Hg2 0.00335 -0.00033 0.00781
Hg3 -0.00421 -0.00032 -0.00066
Hg4 0.00156 -0.00045 0.00199
Hg5 0.00293 -0.00185 -0.00082
Hg6 0.00161 0.00184 0.00115

O8 moved by -0.00160 0.00117 -0.01487
O1 -0.02143 -0.00050 -0.00868
O2 0.00012 -0.00005 -0.00554
O3 -0.00112 0.00007 -0.00557
O4 -0.00498 0.00079 0.01383
O5 0.01856 0.00126 -0.01896
O6 -0.00100 -0.00003 -0.00706
O7 0.00058 -0.00005 -0.00427
O8 0.02879 -0.00972 0.15967
O9 0.00336 0.00003 0.00530
O10 0.00075 0.00000 -0.00641
O11 0.00026 0.00011 -0.00750
O12 -0.00374 0.00037 0.01542
Na1 0.00150 -0.00005 0.00403
Na2 -0.01188 0.00252 -0.02875
Na3 0.00166 0.00007 0.00710
Na4 0.00046 -0.00032 -0.00628
Na5 -0.00303 0.00003 0.00418
Na6 0.00020 -0.00004 0.00362
Ag1 0.00018 -0.00070 0.00559
Ag2 0.00004 -0.00038 0.00416
Ag3 -0.00481 0.00034 0.00172
Ag4 0.00046 0.00002 0.00392
Ag5 0.00071 -0.00097 0.00024
Ag6 -0.00111 0.00061 0.00221
In1 0.00479 -0.00018 -0.01700
In2 0.00163 0.00007 0.00800
In3 -0.03082 0.00508 -0.08052
In4 0.00103 -0.00005 0.00687
In5 0.01778 0.00047 -0.05464
In6 -0.00236 0.00003 0.00551
Hg1 -0.00172 0.00212 -0.00244
Hg2 0.00258 -0.00021 0.00361
Hg3 -0.00358 -0.00034 -0.00090
Hg4 0.00179 -0.00045 0.00204
Hg5 0.00264 -0.00187 -0.00229
Hg6 0.00170 0.00192 -0.00021

O8 moved by 0.00160 -0.00117 0.01487
O1 0.02010 0.00054 0.01364
O2 -0.00003 -0.00005 0.00646
O3 0.00124 0.00011 0.00787
O4 0.00554 0.00007 -0.01580
O5 -0.01889 -0.00103 0.02152
O6 0.00039 -0.00002 0.00803
O7 -0.00002 -0.00005 0.00551
O8 -0.03177 0.00862 -0.16146
O9 -0.00177 0.00000 -0.00143
O10 -0.00069 -0.00001 0.00845
O11 -0.00024 0.00012 0.00683
O12 0.00717 -0.00070 -0.01958
Na1 -0.00174 -0.00005 -0.00596
Na2 0.01370 -0.00215 0.02470
Na3 -0.00062 0.00007 -0.00811
Na4 -0.00248 -0.00035 0.00273
Na5 0.00252 0.00001 -0.00522
Na6 0.00005 -0.00005 -0.00130
Ag1 0.00052 -0.00075 0.00619
Ag2 -0.00179 -0.00035 -0.00241
Ag3 -0.00431 0.00042 0.00109
Ag4 0.00054 0.00001 -0.00238
Ag5 0.00078 -0.00104 -0.00032
Ag6 0.00041 0.00055 0.00117
In1 -0.01094 -0.00012 0.00840
In2 -0.00005 0.00007 -0.00850
In3 0.03483 -0.00457 0.06887
In4 -0.00056 -0.00006 -0.00908
In5 -0.01621 -0.00031 0.05089
In6 0.00110 0.00003 -0.00756
Hg1 -0.00026 0.00211 -0.00154
Hg2 0.00353 -0.00021 0.00641
Hg3 -0.00410 -0.00032 0.00011
Hg4 0.00087 -0.00044 0.00195
Hg5 0.00175 -0.00189 -0.00168
Hg6 0.00144 0.00179 0.00148

O9 moved by 0.00000 -0.01500 0.00000
O1 -0.00032 -0.00543 0.00257
O2 0.00005 -0.00146 0.00042
O3 0.00006 0.00008 0.00114
O4 0.00012 0.00959 -0.00109
O5 -0.00036 -0.00638 0.00146
O6 -0.00030 -0.00004 0.00047
O7 0.00027 0.00000 0.00062
O8 -0.00139 -0.00055 -0.00150
O9 -0.00073 0.10006 0.00034
O10 0.00004 0.00027 0.00103
O11 0.00001 0.00004 -0.00035
O12 0.00159 -0.01237 -0.00183
Na1 -0.00014 -0.00197 -0.00092
Na2 0.00047 0.00023 -0.00261
Na3 0.00050 -0.00003 -0.00050
Na4 -0.00101 -0.00033 -0.00181
Na5 -0.00055 -0.01322 -0.00102
Na6 0.00012 -0.00004 0.00116
Ag1 0.00035 -0.00072 0.00590
Ag2 -0.00087 -0.00036 0.00088
Ag3 -0.00456 0.00038 0.00140
Ag4 0.00050 0.00001 0.00078
Ag5 0.00075 -0.00100 -0.00004
Ag6 -0.00036 0.00056 0.00171
In1 -0.00137 -0.06391 -0.00216
In2 0.00079 0.00002 -0.00024
In3 0.00302 0.00036 -0.00522
In4 0.00023 -0.00007 -0.00111
In5 0.00041 -0.00468 -0.00174
In6 -0.00062 -0.00005 -0.00102
Hg1 -0.00099 0.00211 -0.00199
Hg2 0.00303 -0.00029 0.00502
Hg3 -0.00384 -0.00033 -0.00040
Hg4 0.00133 -0.00045 0.00199
Hg5 0.00220 -0.00186 -0.00198
Hg6 0.00157 0.00187 0.00063

O9 moved by 0.00000 0.01500 0.00000
O1 -0.00029 0.00550 0.00257
O2 0.00005 0.00136 0.00042
O3 0.00006 0.00010 0.00114
O4 0.00012 -0.00872 -0.00112
O5 -0.00035 0.00653 0.00145
O6 -0.00030 -0.00001 0.00047
O7 0.00027 -0.00010 0.00062
O8 -0.00140 -0.00014 -0.00150
O9 -0.00083 -0.10002 0.00020
O10 0.00004 -0.00028 0.00102
O11 0.00001 0.00019 -0.00034
O12 0.00160 0.01204 -0.00185
Na1 -0.00014 0.00187 -0.00092
Na2 0.00047 0.00045 -0.00261
Na3 0.00050 0.00018 -0.00050
Na4 -0.00101 -0.00034 -0.00181
Na5 -0.00053 0.01326 -0.00098
Na6 0.00013 -0.00005 0.00117
Ag1 0.00035 -0.00072 0.00589
Ag2 -0.00088 -0.00036 0.00088
Ag3 -0.00456 0.00038 0.00141
Ag4 0.00050 0.00002 0.00078
Ag5 0.00075 -0.00100 -0.00003
Ag6 -0.00036 0.00060 0.00170
In1 -0.00127 0.06362 -0.00201
In2 0.00079 0.00011 -0.00024
In3 0.00304 -0.00057 -0.00523
In4 0.00023 -0.00004 -0.00111
In5 0.00035 0.00488 -0.00172
In6 -0.00062 0.00011 -0.00103
Hg1 -0.00099 0.00212 -0.00199
Hg2 0.00302 -0.00013 0.00503
Hg3 -0.00384 -0.00033 -0.00040
Hg4 0.00133 -0.00045 0.00199
Hg5 0.00220 -0.00189 -0.00199
Hg6 0.00157 0.00184 0.00063

O9 moved by -0.01473 0.00282 -0.00003
O1 -0.03223 0.00103 -0.00126
O2 0.00266 0.00022 0.00530
O3 -0.00113 0.00009 0.00015
O4 -0.00997 -0.00124 -0.02301
O5 -0.03436 0.00130 0.00389
O6 -0.00367 -0.00002 0.00134
O7 0.00172 -0.00006 -0.00041
O8 -0.01270 -0.00030 0.00230
O9 0.16685 -0.01811 0.00178
O10 -0.00062 -0.00006 -0.00612
O11 -0.00032 0.00013 0.00043
O12 0.01565 0.00217 0.01458
Na1 -0.00591 0.00032 -0.00225
Na2 0.00237 0.00036 -0.00505
Na3 0.00706 0.00009 0.00179
Na4 -0.00450 -0.00034 -0.00240
Na5 -0.01304 0.00261 -0.00258
Na6 0.00015 -0.00004 0.00152
Ag1 0.00036 -0.00073 0.00606
Ag2 -0.00076 -0.00036 0.00111
Ag3 -0.00449 0.00038 0.00155
Ag4 0.00046 0.00002 0.00078
Ag5 0.00065 -0.00100 -0.00003
Ag6 -0.00036 0.00059 0.00181
In1 -0.05566 0.01108 -0.02190
In2 0.00246 0.00008 -0.00157
In3 0.03214 -0.00019 -0.00278
In4 0.00299 -0.00005 0.00207
In5 -0.05480 0.00092 0.01879
In6 -0.00513 0.00004 -0.00128
Hg1 -0.00090 0.00210 -0.00197
Hg2 0.00383 -0.00022 0.00663
Hg3 -0.00392 -0.00032 -0.00056
Hg4 0.00140 -0.00044 0.00196
Hg5 0.00222 -0.00188 -0.00150
Hg6 0.00153 0.00185 0.00080

O9 moved by 0.01473 -0.00282 0.00003
O1 0.03147 -0.00100 0.00648
O2 -0.00259 -0.00032 -0.00435
O3 0.00125 0.00009 0.00212
O4 0.01045 0.00220 0.02132
O5 0.03325 -0.00108 -0.00106
O6 0.00306 -0.00003 -0.00043
O7 -0.00115 -0.00004 0.00164
O8 0.01000 -0.00039 -0.00524
O9 -0.16167 0.01932 -0.00219
O10 0.00071 0.00004 0.00811
O11 0.00033 0.00011 -0.00111
O12 -0.01177 -0.00244 -0.01866
Na1 0.00633 -0.00041 -0.00017
Na2 -0.00145 0.00031 -0.00018
Na3 -0.00602 0.00005 -0.00275
Na4 0.00251 -0.00033 -0.00119
Na5 0.01241 -0.00235 0.00126
Na6 0.00010 -0.00004 0.00081
Ag1 0.00034 -0.00072 0.00573
Ag2 -0.00098 -0.00037 0.00065
Ag3 -0.00462 0.00037 0.00126
Ag4 0.00054 0.00001 0.00077
Ag5 0.00085 -0.00100 -0.00004
Ag6 -0.00036 0.00057 0.00159
In1 0.04996 -0.01277 0.01491
In2 -0.00084 0.00006 0.00111
In3 -0.02598 -0.00002 -0.00776
In4 -0.00253 -0.00006 -0.00426
In5 0.05017 -0.00090 -0.01875
In6 0.00385 0.00002 -0.00078
Hg1 -0.00108 0.00213 -0.00201
Hg2 0.00222 -0.00019 0.00339
Hg3 -0.00376 -0.00033 -0.00024
Hg4 0.00125 -0.00046 0.00203
Hg5 0.00217 -0.00188 -0.00248
Hg6 0.00161 0.00186 0.00045

O9 moved by -0.00160 0.00117 -0.01487
O1 -0.00119 0.00047 0.01562
O2 0.00591 0.00006 -0.01402
O3 -0.00247 0.00008 -0.00554
O4 -0.02127 -0.00025 -0.01494
O5 -0.00632 0.00058 0.01535
O6 0.00043 -0.00002 -0.00028
O7 -0.00018 -0.00006 -0.00547
O8 0.00094 -0.00033 0.00185
O9 0.01992 -0.00737 0.16600
O10 -0.00713 -0.00003 -0.00873
O11 0.00213 0.00012 -0.00968
O12 0.01663 0.00077 -0.01897
Na1 -0.00504 0.00009 -0.00684
Na2 -0.00186 0.00034 -0.00023
Na3 0.00303 0.00008 -0.00341
Na4 0.00041 -0.00034 0.00330
Na5 -0.00141 0.00111 -0.01295
Na6 0.00034 -0.00004 0.00412
Ag1 0.00046 -0.00071 0.00565
Ag2 -0.00004 -0.00036 0.00441
Ag3 -0.00477 0.00037 0.00107
Ag4 0.00053 0.00001 0.00459
Ag5 0.00084 -0.00099 0.00001
Ag6 -0.00052 0.00059 0.00236
In1 -0.03774 0.00435 -0.08369
In2 -0.00376 0.00007 0.00658
In3 0.00966 -0.00015 -0.01654
In4 0.00508 -0.00005 0.00604
In5 0.02468 0.00047 -0.05232
In6 -0.00083 0.00004 0.01187
Hg1 -0.00141 0.00209 -0.00207
Hg2 0.00343 -0.00027 0.00754
Hg3 -0.00360 -0.00032 -0.00061
Hg4 0.00140 -0.00042 0.00191
Hg5 0.00216 -0.00186 -0.00281
Hg6 0.00155 0.00187 0.00081

O9 moved by 0.00160 -0.00117 0.01487
O1 0.00012 -0.00040 -0.01050
O2 -0.00576 -0.00015 0.01486
O3 0.00257 0.00010 0.00781
O4 0.02218 0.00115 0.01324
O5 0.00573 -0.00043 -0.01248
O6 -0.00103 -0.00003 0.00126
O7 0.00074 -0.00005 0.00668
O8 -0.00371 -0.00036 -0.00494
O9 -0.01903 0.00796 -0.16336
O10 0.00713 0.00001 0.01069
O11 -0.00209 0.00012 0.00897
O12 -0.01336 -0.00115 0.01515
Na1 0.00512 -0.00020 0.00466
Na2 0.00280 0.00033 -0.00497
Na3 -0.00198 0.00006 0.00235
Na4 -0.00243 -0.00033 -0.00693
Na5 0.00032 -0.00091 0.01105
Na6 -0.00010 -0.00005 -0.00178
Ag1 0.00024 -0.00073 0.00613
Ag2 -0.00171 -0.00036 -0.00264
Ag3 -0.00435 0.00039 0.00174
Ag4 0.00046 0.00002 -0.00302
Ag5 0.00066 -0.00102 -0.00008
Ag6 -0.00021 0.00057 0.00105
In1 0.03358 -0.00539 0.07673
In2 0.00532 0.00006 -0.00705
In3 -0.00359 -0.00006 0.00634
In4 -0.00458 -0.00006 -0.00823
In5 -0.02565 -0.00023 0.04938
In6 -0.00043 0.00002 -0.01383
Hg1 -0.00058 0.00214 -0.00191
Hg2 0.00261 -0.00015 0.00249
Hg3 -0.00408 -0.00034 -0.00019
Hg4 0.00126 -0.00048 0.00207
Hg5 0.00224 -0.00190 -0.00117
Hg6 0.00159 0.00184 0.00044

O10 moved by 0.00000 -0.01500 0.00000
O1 -0.00050 0.00002 0.00259
O2 0.00005 -0.00594 0.00043
O3 0.00016 0.00628 0.00127
O4 0.00024 0.00042 -0.00098
O5 -0.00035 -0.00141 0.00146
O6 -0.00051 -0.00613 0.00049
O7 0.00048 -0.01492 0.00038
O8 -0.00139 -0.00043 -0.00149
O9 0.00080 0.00029 0.00188
O10 0.00167 0.11622 0.00292
O11 0.00001 -0.00012 -0.00035
O12 0.00179 -0.00012 -0.00206
Na1 -0.00010 -0.00017 -0.00096
Na2 0.00047 0.00033 -0.00261
Na3 0.00055 -0.00186 -0.00053
Na4 -0.00100 -0.00033 -0.00181
Na5 0.00007 -0.01516 0.00001
Na6 0.00013 -0.00018 0.00117
Ag1 0.00035 -0.00073 0.00589
Ag2 -0.00088 0.00004 0.00086
Ag3 -0.00456 0.00039 0.00141
Ag4 0.00049 0.00007 0.00078
Ag5 0.00075 -0.00101 -0.00004
Ag6 -0.00036 0.00058 0.00170
In1 -0.00310 -0.00017 -0.00422
In2 0.00081 0.00048 -0.00020
In3 0.00305 -0.00015 -0.00518
In4 -0.00173 -0.07157 -0.00350
In5 0.00010 -0.00001 -0.00161
In6 -0.00079 -0.00589 -0.00096
Hg1 -0.00099 0.00215 -0.00199
Hg2 0.00303 -0.00021 0.00501
Hg3 -0.00385 -0.00033 -0.00040
Hg4 0.00132 -0.00042 0.00199
Hg5 0.00220 -0.00188 -0.00198
Hg6 0.00158 0.00185 0.00064

O10 moved by 0.00000 0.01500 0.00000
O1 -0.00050 0.00006 0.00259
O2 0.00006 0.00585 0.00043
O3 0.00019 -0.00610 0.00125
O4 0.00024 0.00044 -0.00098
O5 -0.00034 0.00156 0.00146
O6 -0.00049 0.00607 0.00048
O7 0.00050 0.01482 0.00034
O8 -0.00140 -0.00026 -0.00150
O9 0.00080 -0.00026 0.00188
O10 0.00160 -0.11624 0.00286
O11 0.00001 0.00035 -0.00033
O12 0.00180 -0.00021 -0.00206
Na1 -0.00010 0.00006 -0.00095
Na2 0.00047 0.00034 -0.00261
Na3 0.00054 0.00201 -0.00053
Na4 -0.00101 -0.00034 -0.00181
Na5 0.00009 0.01520 0.00004
Na6 0.00013 0.00009 0.00116
Ag1 0.00035 -0.00072 0.00590
Ag2 -0.00088 -0.00077 0.00086
Ag3 -0.00456 0.00037 0.00140
Ag4 0.00050 -0.00005 0.00078
Ag5 0.00075 -0.00100 -0.00003
Ag6 -0.00036 0.00058 0.00171
In1 -0.00310 -0.00013 -0.00421
In2 0.00081 -0.00034 -0.00020
In3 0.00305 -0.00006 -0.00518
In4 -0.00170 0.07146 -0.00342
In5 0.00010 0.00020 -0.00161
In6 -0.00081 0.00595 -0.00096
Hg1 -0.00099 0.00209 -0.00199
Hg2 0.00303 -0.00021 0.00502
Hg3 -0.00383 -0.00032 -0.00040
Hg4 0.00133 -0.00048 0.00199
Hg5 0.00219 -0.00188 -0.00199
Hg6 0.00157 0.00186 0.00062

O10 moved by -0.01473 0.00282 -0.00003
O1 -0.00384 0.00004 0.00378
O2 -0.03301 0.00101 0.00348
O3 -0.00879 -0.00115 -0.02110
O4 -0.00106 0.00044 -0.00169
O5 0.00259 0.00036 0.00617
O6 -0.03302 0.00113 -0.00363
O7 0.01468 0.00271 0.01751
O8 -0.00167 -0.00033 -0.00078
O9 0.00012 -0.00004 -0.00510
O10 0.14554 -0.02238 0.01488
O11 -0.01059 0.00016 0.00400
O12 0.00316 -0.00017 -0.00293
Na1 0.00644 -0.00003 0.00094
Na2 0.00030 0.00034 -0.00260
Na3 -0.00663 0.00043 -0.00115
Na4 -0.00092 -0.00033 -0.00148
Na5 -0.01347 0.00273 -0.00336
Na6 -0.00264 -0.00002 0.00002
Ag1 0.00034 -0.00072 0.00573
Ag2 0.00122 -0.00041 0.00447
Ag3 -0.00445 0.00037 0.00127
Ag4 0.00070 0.00001 -0.00079
Ag5 0.00094 -0.00101 0.00025
Ag6 -0.00027 0.00059 0.00166
In1 -0.00025 -0.00015 -0.00133
In2 0.02805 -0.00001 0.00311
In3 0.00468 -0.00010 -0.00665
In4 -0.05494 0.01410 -0.02170
In5 -0.00463 0.00012 -0.00175
In6 -0.03143 0.00121 0.00532
Hg1 -0.00118 0.00211 -0.00210
Hg2 0.00306 -0.00021 0.00508
Hg3 -0.00390 -0.00033 -0.00026
Hg4 0.00125 -0.00046 0.00201
Hg5 0.00215 -0.00188 -0.00195
Hg6 0.00147 0.00187 0.00069

O10 moved by 0.01473 -0.00282 0.00003
O1 0.00286 0.00003 0.00143
O2 0.03350 -0.00117 -0.00256
O3 0.00891 0.00126 0.02315
O4 0.00155 0.00043 -0.00027
O5 -0.00324 -0.00020 -0.00337
O6 0.03217 -0.00113 0.00454
O7 -0.01443 -0.00288 -0.01631
O8 -0.00111 -0.00036 -0.00223
O9 0.00146 0.00007 0.00893
O10 -0.14794 0.02118 -0.00947
O11 0.01053 0.00007 -0.00475
O12 0.00041 -0.00016 -0.00120
Na1 -0.00669 -0.00007 -0.00289
Na2 0.00064 0.00034 -0.00262
Na3 0.00697 -0.00030 0.00068
Na4 -0.00108 -0.00033 -0.00214
Na5 0.01312 -0.00295 0.00269
Na6 0.00287 -0.00007 0.00227
Ag1 0.00035 -0.00073 0.00606
Ag2 -0.00296 -0.00032 -0.00271
Ag3 -0.00467 0.00039 0.00154
Ag4 0.00030 0.00002 0.00235
Ag5 0.00056 -0.00099 -0.00032
Ag6 -0.00045 0.00057 0.00174
In1 -0.00593 -0.00015 -0.00711
In2 -0.02650 0.00014 -0.00343
In3 0.00137 -0.00011 -0.00371
In4 0.05494 -0.01272 0.01796
In5 0.00487 0.00008 -0.00145
In6 0.03390 -0.00103 -0.00988
Hg1 -0.00080 0.00213 -0.00187
Hg2 0.00299 -0.00021 0.00495
Hg3 -0.00378 -0.00033 -0.00053
Hg4 0.00139 -0.00044 0.00197
Hg5 0.00225 -0.00188 -0.00203
Hg6 0.00167 0.00185 0.00057

O10 moved by -0.00160 0.00117 -0.01487
O1 0.00109 0.00004 0.00220
O2 -0.00558 0.00041 0.01488
O3 -0.02004 -0.00044 -0.01402
O4 -0.00172 0.00044 -0.00792
O5 0.00507 0.00019 -0.01291
O6 -0.00169 0.00046 0.01359
O7 0.01709 0.00116 -0.01781
O8 0.00141 -0.00034 -0.00914
O9 -0.00640 -0.00001 -0.00777
O10 0.02827 -0.00929 0.16936
O11 0.00199 0.00013 0.00239
O12 0.00081 -0.00017 -0.00884
Na1 0.00237 -0.00004 -0.00415
Na2 -0.00003 0.00034 0.00096
Na3 -0.00450 0.00022 -0.00689
Na4 -0.00020 -0.00033 0.00166
Na5 -0.00164 0.00109 -0.01399
Na6 0.00090 -0.00003 0.00612
Ag1 0.00038 -0.00071 0.00567
Ag2 0.00084 -0.00037 0.00543
Ag3 -0.00474 0.00037 0.00112
Ag4 0.00009 0.00001 0.00226
Ag5 0.00083 -0.00100 0.00035
Ag6 -0.00056 0.00059 0.00234
In1 0.00163 -0.00015 0.00319
In2 0.00632 0.00003 -0.01089
In3 -0.00267 -0.00010 0.00092
In4 -0.03820 0.00586 -0.08566
In5 0.00128 0.00011 0.01165
In6 0.01448 0.00046 -0.04857
Hg1 -0.00145 0.00209 -0.00227
Hg2 0.00293 -0.00026 0.00761
Hg3 -0.00357 -0.00032 -0.00073
Hg4 0.00146 -0.00043 0.00185
Hg5 0.00220 -0.00186 -0.00257
Hg6 0.00155 0.00188 0.00054

O10 moved by 0.00160 -0.00117 0.01487
O1 -0.00209 0.00003 0.00293
O2 0.00557 -0.00051 -0.01398
O3 0.01979 0.00059 0.01603
O4 0.00223 0.00042 0.00596
O5 -0.00580 -0.00004 0.01584
O6 0.00116 -0.00051 -0.01259
O7 -0.01616 -0.00119 0.01871
O8 -0.00422 -0.00034 0.00617
O9 0.00807 0.00004 0.01163
O10 -0.02741 0.00864 -0.16604
O11 -0.00198 0.00011 -0.00298
O12 0.00278 -0.00016 0.00473
Na1 -0.00262 -0.00006 0.00229
Na2 0.00097 0.00034 -0.00619
Na3 0.00520 -0.00007 0.00616
Na4 -0.00181 -0.00033 -0.00529
Na5 0.00178 -0.00123 0.01385
Na6 -0.00065 -0.00006 -0.00378
Ag1 0.00032 -0.00074 0.00612
Ag2 -0.00259 -0.00035 -0.00367
Ag3 -0.00438 0.00039 0.00170
Ag4 0.00089 0.00002 -0.00072
Ag5 0.00066 -0.00101 -0.00043
Ag6 -0.00017 0.00057 0.00106
In1 -0.00786 -0.00015 -0.01164
In2 -0.00472 0.00010 0.01023
In3 0.00879 -0.00011 -0.01127
In4 0.03651 -0.00516 0.08191
In5 -0.00106 0.00009 -0.01496
In6 -0.01466 -0.00043 0.04610
Hg1 -0.00053 0.00214 -0.00171
Hg2 0.00313 -0.00016 0.00241
Hg3 -0.00411 -0.00033 -0.00007
Hg4 0.00119 -0.00046 0.00213
Hg5 0.00219 -0.00190 -0.00140
Hg6 0.00160 0.00184 0.00072

O11 moved by 0.00000 -0.01500 0.00000
O1 -0.00049 0.00008 0.00257
O2 -0.00014 -0.01360 0.00068
O3 0.00019 -0.00441 0.00113
O4 0.00025 0.00045 -0.00100
O5 -0.00034 0.00007 0.00142
O6 -0.00040 0.00785 0.00039
O7 0.00028 -0.00534 0.00065
O8 -0.00139 -0.00035 -0.00151
O9 0.00080 -0.00006 0.00190
O10 0.00003 -0.00024 0.00100
O11 -0.00228 0.11151 -0.00277
O12 0.00179 -0.00017 -0.00206
Na1 -0.00012 0.00000 -0.00094
Na2 0.00046 0.00034 -0.00260
Na3 0.00052 0.00004 -0.00049
Na4 -0.00100 -0.00033 -0.00180
Na5 -0.00025 -0.00010 -0.00050
Na6 0.00010 -0.00027 0.00114
Ag1 0.00036 -0.00081 0.00590
Ag2 -0.00084 0.00032 0.00087
Ag3 -0.00457 0.00040 0.00140
Ag4 0.00050 -0.00160 0.00071
Ag5 0.00079 -0.00171 -0.00005
Ag6 -0.00037 0.00049 0.00170
In1 -0.00310 -0.00015 -0.00421
In2 0.00295 -0.08979 0.00227
In3 0.00304 -0.00010 -0.00516
In4 0.00022 0.00032 -0.00115
In5 0.00011 0.00010 -0.00161
In6 -0.00033 -0.00324 -0.00116
Hg1 -0.00097 0.00238 -0.00198
Hg2 0.00302 -0.00013 0.00503
Hg3 -0.00387 -0.00035 -0.00043
Hg4 0.00131 -0.00148 0.00200
Hg5 0.00218 -0.00182 -0.00197
Hg6 0.00158 0.00172 0.00060

O11 moved by 0.00000 0.01500 0.00000
O1 -0.00049 -0.00001 0.00258
O2 -0.00015 0.01351 0.00067
O3 0.00026 0.00459 0.00112
O4 0.00025 0.00041 -0.00098
O5 -0.00035 0.00008 0.00143
O6 -0.00042 -0.00791 0.00036
O7 0.00027 0.00524 0.00064
O8 -0.00140 -0.00034 -0.00150
O9 0.00080 0.00009 0.00191
O10 0.00002 0.00023 0.00101
O11 -0.00245 -0.11129 -0.00350
O12 0.00179 -0.00015 -0.00206
Na1 -0.00013 -0.00010 -0.00096
Na2 0.00047 0.00034 -0.00262
Na3 0.00052 0.00010 -0.00049
Na4 -0.00101 -0.00034 -0.00182
Na5 -0.00025 0.00014 -0.00051
Na6 0.00012 0.00018 0.00118
Ag1 0.00033 -0.00063 0.00588
Ag2 -0.00092 -0.00105 0.00090
Ag3 -0.00454 0.00036 0.00142
Ag4 0.00058 0.00163 0.00115
Ag5 0.00072 -0.00030 -0.00002
Ag6 -0.00036 0.00067 0.00170
In1 -0.00311 -0.00015 -0.00422
In2 0.00309 0.08994 0.00253
In3 0.00304 -0.00011 -0.00518
In4 0.00024 -0.00043 -0.00116
In5 0.00011 0.00010 -0.00162
In6 -0.00036 0.00330 -0.00115
Hg1 -0.00102 0.00185 -0.00199
Hg2 0.00304 -0.00029 0.00500
Hg3 -0.00381 -0.00031 -0.00036
Hg4 0.00133 0.00059 0.00199
Hg5 0.00221 -0.00194 -0.00201
Hg6 0.00156 0.00199 0.00066

O11 moved by -0.01473 0.00282 -0.00003
O1 0.00081 0.00003 0.00225
O2 0.01402 0.00253 0.01657
O3 -0.02637 0.00090 0.00332
O4 0.00065 0.00043 -0.00053
O5 -0.00144 0.00008 0.00097
O6 -0.01004 -0.00146 -0.01705
O7 -0.02896 0.00096 -0.00028
O8 -0.00150 -0.00034 -0.00125
O9 0.00048 0.00003 0.00400
O10 -0.01049 0.00003 0.00415
O11 0.14733 -0.01982 0.00903
O12 0.00153 -0.00016 -0.00154
Na1 -0.00396 -0.00006 -0.00175
Na2 0.00058 0.00034 -0.00278
Na3 0.00220 0.00008 0.00137
Na4 -0.00111 -0.00033 -0.00204
Na5 0.00172 0.00004 -0.00254
Na6 0.00440 0.00000 0.00399
Ag1 0.00024 -0.00070 0.00614
Ag2 -0.00253 -0.00044 -0.00369
Ag3 -0.00497 0.00037 0.00090
Ag4 -0.00022 0.00026 -0.00299
Ag5 -0.00012 -0.00085 0.00103
Ag6 -0.00040 0.00057 0.00189
In1 -0.00409 -0.00015 -0.00559
In2 -0.05494 0.01598 -0.03144
In3 0.00295 -0.00011 -0.00492
In4 0.02603 -0.00012 -0.00047
In5 0.00120 0.00010 -0.00204
In6 -0.05676 0.00056 0.02423
Hg1 -0.00075 0.00213 -0.00249
Hg2 0.00297 -0.00022 0.00491
Hg3 -0.00368 -0.00031 -0.00079
Hg4 0.00128 -0.00028 0.00114
Hg5 0.00205 -0.00193 -0.00217
Hg6 0.00191 0.00186 0.00046

O11 moved by 0.01473 -0.00282 0.00003
O1 -0.00181 0.00005 0.00291
O2 -0.01362 -0.00257 -0.01564
O3 0.02673 -0.00077 -0.00098
O4 -0.00016 0.00044 -0.00145
O5 0.00076 0.00008 0.00191
O6 0.00943 0.00148 0.01825
O7 0.02911 -0.00101 0.00151
O8 -0.00129 -0.00035 -0.00175
O9 0.00114 0.00000 -0.00021
O10 0.01063 -0.00005 -0.00207
O11 -0.14309 0.02181 -0.01518
O12 0.00205 -0.00017 -0.00259
Na1 0.00375 -0.00004 -0.00013
Na2 0.00036 0.00034 -0.00244
Na3 -0.00117 0.00007 -0.00237
Na4 -0.00090 -0.00033 -0.00158
Na5 -0.00225 0.00000 0.00152
Na6 -0.00411 -0.00009 -0.00161
Ag1 0.00046 -0.00074 0.00564
Ag2 0.00075 -0.00027 0.00554
Ag3 -0.00415 0.00038 0.00191
Ag4 0.00129 -0.00025 0.00481
Ag5 0.00162 -0.00116 -0.00109
Ag6 -0.00033 0.00059 0.00152
In1 -0.00211 -0.00015 -0.00282
In2 0.05693 -0.01756 0.03252
In3 0.00313 -0.00011 -0.00543
In4 -0.02552 0.00002 -0.00193
In5 -0.00100 0.00010 -0.00119
In6 0.05056 -0.00069 -0.02303
Hg1 -0.00123 0.00210 -0.00149
Hg2 0.00309 -0.00020 0.00512
Hg3 -0.00400 -0.00035 -0.00001
Hg4 0.00136 -0.00061 0.00283
Hg5 0.00234 -0.00183 -0.00180
Hg6 0.00124 0.00186 0.00080

O11 moved by -0.00160 0.00117 -0.01487
O1 -0.00070 0.00003 -0.00663
O2 0.02023 0.00098 -0.02262
O3 -0.00475 0.00050 0.02313
O4 -0.00026 0.00043 -0.00933
O5 -0.00076 0.00008 -0.00582
O6 -0.02484 -0.00061 -0.01323
O7 0.00120 0.00038 0.01691
O8 -0.00076 -0.00034 -0.00871
O9 0.00157 0.00002 -0.00729
O10 0.00331 0.00000 0.00351
O11 0.02751 -0.00764 0.19054
O12 0.00173 -0.00016 -0.00920
Na1 0.00109 -0.00005 0.00822
Na2 0.00017 0.00034 0.00104
Na3 0.00227 0.00008 0.00564
Na4 -0.00053 -0.00034 0.00194
Na5 -0.00330 0.00003 0.00544
Na6 0.00115 -0.00004 -0.00633
Ag1 0.00091 -0.00072 0.00586
Ag2 -0.00053 -0.00050 -0.00886
Ag3 -0.00514 0.00036 0.00173
Ag4 -0.01138 -0.00034 -0.05130
Ag5 0.00038 -0.00083 -0.00262
Ag6 -0.00110 0.00053 0.00240
In1 -0.00258 -0.00014 0.00589
In2 -0.02902 0.00646 -0.07552
In3 0.00314 -0.00010 0.00440
In4 0.00679 -0.00009 -0.01482
In5 -0.00064 0.00010 0.00666
In6 0.01101 0.00029 -0.04608
Hg1 -0.00094 0.00210 -0.00131
Hg2 0.00288 -0.00033 0.00818
Hg3 -0.00405 -0.00026 -0.00122
Hg4 0.00114 -0.00021 0.00119
Hg5 0.00228 -0.00187 -0.00276
Hg6 0.00254 0.00190 0.00095

O11 moved by 0.00160 -0.00117 0.01487
O1 -0.00029 0.00004 0.01176
O2 -0.02053 -0.00114 0.02382
O3 0.00477 -0.00032 -0.02084
O4 0.00075 0.00043 0.00734
O5 0.00007 0.00008 0.00865
O6 0.02465 0.00059 0.01445
O7 -0.00049 -0.00048 -0.01566
O8 -0.00203 -0.00034 0.00570
O9 0.00004 0.00002 0.01106
O10 -0.00322 -0.00002 -0.00159
O11 -0.02776 0.00884 -0.18897
O12 0.00185 -0.00016 0.00506
Na1 -0.00133 -0.00005 -0.01011
Na2 0.00077 0.00034 -0.00624
Na3 -0.00124 0.00007 -0.00661
Na4 -0.00148 -0.00033 -0.00555
Na5 0.00280 0.00001 -0.00642
Na6 -0.00090 -0.00005 0.00856
Ag1 -0.00020 -0.00073 0.00593
Ag2 -0.00119 -0.00022 0.01052
Ag3 -0.00399 0.00040 0.00107
Ag4 0.01150 0.00029 0.04829
Ag5 0.00111 -0.00117 0.00246
Ag6 0.00039 0.00063 0.00101
In1 -0.00362 -0.00015 -0.01431
In2 0.03288 -0.00723 0.07660
In3 0.00294 -0.00011 -0.01474
In4 -0.00637 -0.00002 0.01279
In5 0.00085 0.00010 -0.00989
In6 -0.01342 -0.00019 0.04441
Hg1 -0.00103 0.00213 -0.00262
Hg2 0.00316 -0.00009 0.00186
Hg3 -0.00365 -0.00039 0.00041
Hg4 0.00147 -0.00068 0.00270
Hg5 0.00211 -0.00189 -0.00122
Hg6 0.00062 0.00181 0.00031

O12 moved by 0.00000 -0.01500 0.00000
O1 -0.00050 -0.00022 0.00258
O2 0.00005 -0.00012 0.00044
O3 0.00006 0.00009 0.00114
O4 0.00025 -0.00593 -0.00100
O5 -0.00023 0.00667 0.00153
O6 -0.00030 -0.00004 0.00048
O7 0.00028 -0.00005 0.00062
O8 -0.00162 -0.00723 -0.00149
O9 0.00100 -0.01219 0.00169
O10 0.00002 0.00003 0.00101
O11 0.00002 0.00011 -0.00034
O12 0.00291 0.09480 -0.00053
Na1 -0.00012 -0.00017 -0.00095
Na2 0.00051 -0.00143 -0.00265
Na3 0.00051 0.00004 -0.00050
Na4 -0.00061 -0.01817 -0.00129
Na5 -0.00024 0.00007 -0.00051
Na6 0.00013 -0.00004 0.00117
Ag1 0.00035 -0.00068 0.00589
Ag2 -0.00087 -0.00037 0.00088
Ag3 -0.00456 0.00035 0.00141
Ag4 0.00050 0.00002 0.00078
Ag5 0.00075 -0.00099 -0.00003
Ag6 -0.00036 0.00056 0.00170
In1 -0.00324 -0.00589 -0.00418
In2 0.00079 0.00007 -0.00025
In3 0.00306 0.00032 -0.00513
In4 0.00024 -0.00005 -0.00111
In5 -0.00142 -0.05099 -0.00361
In6 -0.00062 0.00003 -0.00102
Hg1 -0.00099 0.00212 -0.00200
Hg2 0.00303 -0.00017 0.00501
Hg3 -0.00384 -0.00034 -0.00040
Hg4 0.00132 -0.00045 0.00199
Hg5 0.00220 -0.00159 -0.00198
Hg6 0.00157 0.00183 0.00063

O12 moved by 0.00000 0.01500 0.00000
O1 -0.00050 0.00030 0.00258
O2 0.00005 0.00003 0.00044
O3 0.00006 0.00009 0.00114
O4 0.00028 0.00679 -0.00100
O5 -0.00024 -0.00651 0.00151
O6 -0.00030 -0.00002 0.00048
O7 0.00028 -0.00005 0.00062
O8 -0.00159 0.00654 -0.00148
O9 0.00100 0.01223 0.00167
O10 0.00002 -0.00005 0.00101
O11 0.00001 0.00013 -0.00034
O12 0.00270 -0.09513 -0.00075
Na1 -0.00012 0.00007 -0.00096
Na2 0.00052 0.00210 -0.00265
Na3 0.00051 0.00011 -0.00050
Na4 -0.00054 0.01750 -0.00120
Na5 -0.00024 -0.00003 -0.00051
Na6 0.00012 -0.00004 0.00116
Ag1 0.00035 -0.00076 0.00590
Ag2 -0.00088 -0.00036 0.00088
Ag3 -0.00456 0.00041 0.00140
Ag4 0.00050 0.00001 0.00078
Ag5 0.00075 -0.00101 -0.00004
Ag6 -0.00036 0.00059 0.00170
In1 -0.00328 0.00559 -0.00416
In2 0.00079 0.00007 -0.00025
In3 0.00306 -0.00053 -0.00513
In4 0.00023 -0.00006 -0.00111
In5 -0.00130 0.05118 -0.00343
In6 -0.00062 0.00003 -0.00102
Hg1 -0.00099 0.00211 -0.00198
Hg2 0.00303 -0.00025 0.00501
Hg3 -0.00384 -0.00032 -0.00039
Hg4 0.00133 -0.00044 0.00199
Hg5 0.00219 -0.00217 -0.00201
Hg6 0.00157 0.00188 0.00063

O12 moved by -0.01473 0.00282 -0.00003
O1 -0.01234 0.00009 0.00513
O2 -0.00023 -0.00003 0.00184
O3 -0.00002 0.00009 0.00059
O4 -0.03345 0.00159 -0.00022
O5 -0.00887 -0.00120 -0.01592
O6 -0.00134 -0.00003 -0.00071
O7 0.00058 -0.00005 0.00037
O8 -0.03543 0.00097 -0.00323
O9 0.01438 0.00229 0.01522
O10 0.00141 -0.00002 -0.00013
O11 -0.00025 0.00012 -0.00038
O12 0.14635 -0.01825 0.00648
Na1 0.00180 -0.00003 -0.00243
Na2 -0.00988 0.00065 -0.00197
Na3 0.00235 0.00008 0.00198
Na4 -0.01478 0.00282 -0.00584
Na5 -0.00402 0.00001 -0.00077
Na6 0.00013 -0.00004 0.00133
Ag1 0.00053 -0.00074 0.00573
Ag2 -0.00082 -0.00036 0.00107
Ag3 -0.00451 0.00041 0.00156
Ag4 0.00046 0.00001 0.00088
Ag5 0.00076 -0.00101 -0.00016
Ag6 -0.00015 0.00058 0.00193
In1 -0.03154 0.00099 0.00221
In2 0.00173 0.00007 0.00012
In3 0.03259 -0.00019 -0.00198
In4 0.00018 -0.00005 0.00011
In5 -0.04885 0.01019 -0.01635
In6 -0.00154 0.00003 -0.00154
Hg1 -0.00091 0.00210 -0.00197
Hg2 0.00454 -0.00026 0.00614
Hg3 -0.00404 -0.00032 -0.00045
Hg4 0.00128 -0.00044 0.00190
Hg5 0.00237 -0.00193 -0.00150
Hg6 0.00154 0.00186 0.00098

O12 moved by 0.01473 -0.00282 0.00003
O1 0.01128 -0.00002 -0.00001
O2 0.00032 -0.00006 -0.00092
O3 0.00013 0.00009 0.00170
O4 0.03437 -0.00080 -0.00168
O5 0.00820 0.00128 0.01858
O6 0.00074 -0.00003 0.00166
O7 -0.00002 -0.00005 0.00088
O8 0.03235 -0.00159 0.00022
O9 -0.01306 -0.00231 -0.01146
O10 -0.00134 0.00000 0.00215
O11 0.00027 0.00011 -0.00029
O12 -0.14490 0.01717 -0.00788
Na1 -0.00201 -0.00007 0.00051
Na2 0.00989 -0.00001 -0.00257
Na3 -0.00132 0.00007 -0.00298
Na4 0.01298 -0.00381 0.00267
Na5 0.00349 0.00003 -0.00028
Na6 0.00011 -0.00004 0.00100
Ag1 0.00016 -0.00070 0.00605
Ag2 -0.00093 -0.00037 0.00068
Ag3 -0.00461 0.00035 0.00125
Ag4 0.00054 0.00001 0.00066
Ag5 0.00074 -0.00100 0.00009
Ag6 -0.00057 0.00058 0.00147
In1 0.02883 -0.00118 -0.01300
In2 -0.00013 0.00007 -0.00062
In3 -0.02654 -0.00003 -0.00824
In4 0.00029 -0.00006 -0.00234
In5 0.04866 -0.00887 0.01186
In6 0.00028 0.00003 -0.00052
Hg1 -0.00107 0.00213 -0.00201
Hg2 0.00150 -0.00015 0.00384
Hg3 -0.00364 -0.00033 -0.00034
Hg4 0.00136 -0.00046 0.00208
Hg5 0.00202 -0.00183 -0.00250
Hg6 0.00161 0.00185 0.00028

O12 moved by -0.00160 0.00117 -0.01487
O1 0.00082 0.00005 0.00650
O2 0.00147 -0.00004 -0.00663
O3 -0.00128 0.00008 -0.00471
O4 -0.00280 0.00092 0.01636
O5 -0.02086 -0.00045 -0.00926
O6 -0.00100 -0.00003 -0.00500
O7 0.00046 -0.00005 -0.00383
O8 -0.00519 0.00020 0.01585
O9 0.01927 0.00100 -0.01566
O10 -0.00068 -0.00001 -0.00580
O11 0.00053 0.00012 -0.00753
O12 0.02485 -0.00763 0.14737
Na1 -0.00274 -0.00004 0.00329
Na2 -0.00018 0.00048 -0.01050
Na3 0.00224 0.00008 0.00410
Na4 -0.00589 0.00089 -0.01640
Na5 0.00064 0.00002 0.00646
Na6 0.00020 -0.00004 0.00354
Ag1 0.00057 -0.00072 0.00502
Ag2 -0.00006 -0.00036 0.00393
Ag3 -0.00498 0.00038 -0.00008
Ag4 0.00048 0.00000 0.00359
Ag5 0.00112 -0.00101 0.00006
Ag6 0.00000 0.00056 0.00199
In1 0.00625 0.00027 -0.05108
In2 0.00066 0.00007 0.00681
In3 0.01070 -0.00014 -0.01857
In4 0.00169 -0.00005 0.00588
In5 -0.02681 0.00429 -0.07840
In6 -0.00200 0.00003 0.00599
Hg1 -0.00144 0.00213 -0.00194
Hg2 0.00309 -0.00021 0.00180
Hg3 -0.00331 -0.00032 0.00015
Hg4 0.00105 -0.00044 0.00190
Hg5 0.00166 -0.00190 -0.00608
Hg6 0.00146 0.00185 0.00086

O12 moved by 0.00160 -0.00117 0.01487
O1 -0.00183 0.00002 -0.00126
O2 -0.00137 -0.00005 0.00754
O3 0.00140 0.00010 0.00699
O4 0.00315 -0.00006 -0.01834
O5 0.01979 0.00057 0.01189
O6 0.00040 -0.00003 0.00596
O7 0.00009 -0.00005 0.00506
O8 0.00252 -0.00089 -0.01880
O9 -0.01733 -0.00091 0.01917
O10 0.00074 0.00000 0.00783
O11 -0.00051 0.00012 0.00685
O12 -0.02062 0.00683 -0.14963
Na1 0.00250 -0.00006 -0.00522
Na2 0.00076 0.00020 0.00551
Na3 -0.00121 0.00007 -0.00511
Na4 0.00460 -0.00176 0.01356
Na5 -0.00114 0.00002 -0.00748
Na6 0.00004 -0.00005 -0.00121
Ag1 0.00013 -0.00073 0.00676
Ag2 -0.00169 -0.00036 -0.00217
Ag3 -0.00413 0.00037 0.00289
Ag4 0.00052 0.00003 -0.00204
Ag5 0.00038 -0.00099 -0.00014
Ag6 -0.00073 0.00059 0.00141
In1 -0.01143 -0.00059 0.04218
In2 0.00092 0.00007 -0.00730
In3 -0.00458 -0.00007 0.00803
In4 -0.00122 -0.00006 -0.00809
In5 0.02506 -0.00344 0.07332
In6 0.00075 0.00003 -0.00802
Hg1 -0.00054 0.00210 -0.00203
Hg2 0.00296 -0.00021 0.00826
Hg3 -0.00437 -0.00034 -0.00095
Hg4 0.00160 -0.00045 0.00208
Hg5 0.00274 -0.00186 0.00209
Hg6 0.00168 0.00185 0.00040

Na1 moved by 0.00000 -0.01500 0.00000
O1 -0.00026 -0.01054 0.00298
O2 -0.00024 -0.01194 -0.00003
O3 0.00005 -0.00003 0.00114
O4 0.00024 0.00048 -0.00098
O5 -0.00034 -0.00005 0.00143
O6 -0.00035 -0.00177 0.00052
O7 0.00027 -0.00007 0.00061
O8 -0.00139 -0.00037 -0.00150
O9 0.00084 -0.00191 0.00186
O10 0.00002 -0.00012 0.00101
O11 0.00002 0.00016 -0.00035
O12 0.00179 -0.00028 -0.00206
Na1 -0.00005 0.03588 -0.00092
Na2 0.00047 0.00033 -0.00261
Na3 0.00055 -0.00215 -0.00049
Na4 -0.00100 -0.00034 -0.00181
Na5 -0.00030 -0.00197 -0.00052
Na6 0.00012 -0.00005 0.00117
Ag1 0.00035 -0.00072 0.00589
Ag2 -0.00087 -0.00037 0.00088
Ag3 -0.00456 0.00038 0.00140
Ag4 0.00050 0.00001 0.00078
Ag5 0.00075 -0.00100 -0.00003
Ag6 -0.00036 0.00058 0.00170
In1 -0.00311 -0.00408 -0.00414
In2 0.00080 -0.00350 -0.00030
In3 0.00302 0.00110 -0.00522
In4 0.00024 -0.00013 -0.00109
In5 0.00010 0.00001 -0.00163
In6 -0.00060 0.00135 -0.00097
Hg1 -0.00100 0.00212 -0.00199
Hg2 0.00302 -0.00021 0.00502
Hg3 -0.00384 -0.00033 -0.00040
Hg4 0.00133 -0.00045 0.00199
Hg5 0.00220 -0.00188 -0.00199
Hg6 0.00157 0.00185 0.00062

Na1 moved by 0.00000 0.01500 0.00000
O1 -0.00023 0.01062 0.00303
O2 -0.00022 0.01184 0.00001
O3 0.00005 0.00020 0.00114
O4 0.00024 0.00038 -0.00098
O5 -0.00034 0.00020 0.00143
O6 -0.00036 0.00172 0.00052
O7 0.00027 -0.00003 0.00062
O8 -0.00139 -0.00032 -0.00150
O9 0.00084 0.00194 0.00187
O10 0.00002 0.00011 0.00101
O11 0.00002 0.00007 -0.00034
O12 0.00179 -0.00005 -0.00206
Na1 -0.00011 -0.03598 -0.00097
Na2 0.00047 0.00034 -0.00261
Na3 0.00057 0.00229 -0.00049
Na4 -0.00100 -0.00033 -0.00181
Na5 -0.00028 0.00201 -0.00052
Na6 0.00013 -0.00004 0.00117
Ag1 0.00035 -0.00072 0.00589
Ag2 -0.00087 -0.00036 0.00088
Ag3 -0.00456 0.00038 0.00141
Ag4 0.00050 0.00001 0.00078
Ag5 0.00075 -0.00100 -0.00004
Ag6 -0.00036 0.00058 0.00170
In1 -0.00311 0.00378 -0.00414
In2 0.00080 0.00364 -0.00033
In3 0.00302 -0.00131 -0.00521
In4 0.00024 0.00002 -0.00111
In5 0.00010 0.00018 -0.00161
In6 -0.00060 -0.00129 -0.00099
Hg1 -0.00099 0.00212 -0.00199
Hg2 0.00303 -0.00021 0.00501
Hg3 -0.00384 -0.00033 -0.00040
Hg4 0.00133 -0.00045 0.00199
Hg5 0.00220 -0.00188 -0.00199
Hg6 0.00157 0.00186 0.00063

Na1 moved by -0.01473 0.00282 -0.00003
O1 -0.01226 0.00192 0.00478
O2 -0.01244 0.00228 0.00172
O3 0.00212 0.00011 -0.00197
O4 -0.00405 0.00042 0.00041
O5 0.00630 0.00010 0.00331
O6 -0.00888 0.00031 -0.00212
O7 0.00207 -0.00005 0.00201
O8 0.00040 -0.00034 -0.00008
O9 -0.00565 0.00037 -0.00224
O10 0.00660 0.00001 0.00280
O11 -0.00384 0.00011 0.00129
O12 0.00369 -0.00014 -0.00486
Na1 0.05736 -0.00678 -0.00157
Na2 0.00004 0.00034 -0.00267
Na3 -0.01293 0.00047 -0.00097
Na4 -0.00071 -0.00033 -0.00131
Na5 -0.01309 0.00040 -0.00087
Na6 -0.00023 -0.00004 0.00104
Ag1 0.00034 -0.00072 0.00586
Ag2 -0.00048 -0.00036 0.00145
Ag3 -0.00455 0.00038 0.00134
Ag4 0.00048 0.00001 0.00048
Ag5 0.00077 -0.00101 0.00004
Ag6 -0.00033 0.00058 0.00169
In1 0.00806 0.00060 0.00716
In2 0.01137 0.00074 0.01038
In3 -0.00212 -0.00033 -0.01682
In4 -0.00740 -0.00004 0.00022
In5 -0.00756 0.00011 -0.00025
In6 -0.00629 -0.00023 -0.01331
Hg1 -0.00103 0.00212 -0.00201
Hg2 0.00304 -0.00021 0.00483
Hg3 -0.00384 -0.00033 -0.00036
Hg4 0.00131 -0.00045 0.00197
Hg5 0.00218 -0.00188 -0.00204
Hg6 0.00154 0.00186 0.00064

Na1 moved by 0.01473 -0.00282 0.00003
O1 0.01143 -0.00204 0.00065
O2 0.01238 -0.00216 -0.00110
O3 -0.00201 0.00007 0.00425
O4 0.00452 0.00044 -0.00237
O5 -0.00701 0.00005 -0.00053
O6 0.00907 -0.00034 0.00245
O7 -0.00154 -0.00006 -0.00078
O8 -0.00316 -0.00035 -0.00292
O9 0.00657 -0.00035 0.00653
O10 -0.00652 -0.00003 -0.00071
O11 0.00388 0.00013 -0.00199
O12 -0.00011 -0.00019 0.00073
Na1 -0.05771 0.00665 -0.00018
Na2 0.00090 0.00034 -0.00256
Na3 0.01415 -0.00035 -0.00003
Na4 -0.00129 -0.00034 -0.00231
Na5 0.01240 -0.00033 -0.00015
Na6 0.00047 -0.00004 0.00129
Ag1 0.00036 -0.00072 0.00592
Ag2 -0.00127 -0.00037 0.00032
Ag3 -0.00456 0.00038 0.00147
Ag4 0.00052 0.00001 0.00108
Ag5 0.00073 -0.00100 -0.00011
Ag6 -0.00040 0.00058 0.00171
In1 -0.01413 -0.00088 -0.01564
In2 -0.00990 -0.00061 -0.01083
In3 0.00814 0.00013 0.00654
In4 0.00784 -0.00007 -0.00247
In5 0.00780 0.00008 -0.00295
In6 0.00509 0.00028 0.01118
Hg1 -0.00096 0.00211 -0.00197
Hg2 0.00301 -0.00021 0.00520
Hg3 -0.00384 -0.00033 -0.00044
Hg4 0.00134 -0.00045 0.00201
Hg5 0.00222 -0.00188 -0.00194
Hg6 0.00160 0.00185 0.00061

Na1 moved by -0.00160 0.00117 -0.01487
O1 -0.00289 0.00076 -0.00592
O2 -0.00360 0.00093 -0.01009
O3 -0.00025 0.00011 0.00610
O4 -0.00037 0.00042 0.00803
O5 0.00224 0.00008 -0.00133
O6 -0.00011 0.00010 -0.00727
O7 0.00263 -0.00005 0.00425
O8 0.00024 -0.00034 0.00350
O9 -0.00103 0.00017 -0.00408
O10 0.00269 0.00000 -0.00223
O11 -0.00124 0.00012 0.00910
O12 0.00051 -0.00015 0.00206
Na1 0.00524 -0.00280 0.07975
Na2 0.00070 0.00034 -0.00523
Na3 -0.00153 0.00024 0.00827
Na4 -0.00117 -0.00033 -0.00478
Na5 -0.00189 0.00017 0.00806
Na6 -0.00004 -0.00005 -0.00096
Ag1 0.00026 -0.00073 0.00607
Ag2 -0.00145 -0.00036 -0.00203
Ag3 -0.00438 0.00039 0.00154
Ag4 0.00039 0.00001 -0.00288
Ag5 0.00069 -0.00102 -0.00002
Ag6 -0.00015 0.00058 0.00115
In1 0.00836 0.00015 -0.02553
In2 0.01170 0.00036 -0.02196
In3 -0.00913 -0.00020 -0.02155
In4 0.00146 -0.00005 -0.00309
In5 0.00200 0.00010 -0.00367
In6 -0.01312 -0.00008 -0.01679
Hg1 -0.00064 0.00214 -0.00190
Hg2 0.00294 -0.00016 0.00251
Hg3 -0.00400 -0.00034 -0.00014
Hg4 0.00124 -0.00047 0.00204
Hg5 0.00218 -0.00189 -0.00152
Hg6 0.00154 0.00184 0.00057

Na1 moved by 0.00160 -0.00117 0.01487
O1 0.00238 -0.00083 0.01191
O2 0.00319 -0.00087 0.01015
O3 0.00035 0.00007 -0.00385
O4 0.00085 0.00044 -0.01001
O5 -0.00293 0.00007 0.00421
O6 -0.00014 -0.00016 0.00792
O7 -0.00207 -0.00005 -0.00303
O8 -0.00303 -0.00035 -0.00648
O9 0.00237 -0.00013 0.00813
O10 -0.00262 -0.00002 0.00424
O11 0.00128 0.00011 -0.00976
O12 0.00309 -0.00017 -0.00616
Na1 -0.00549 0.00269 -0.08161
Na2 0.00024 0.00034 0.00001
Na3 0.00248 -0.00010 -0.00929
Na4 -0.00084 -0.00034 0.00117
Na5 0.00147 -0.00014 -0.00907
Na6 0.00029 -0.00004 0.00329
Ag1 0.00044 -0.00072 0.00572
Ag2 -0.00030 -0.00037 0.00379
Ag3 -0.00473 0.00037 0.00128
Ag4 0.00060 0.00001 0.00442
Ag5 0.00081 -0.00099 -0.00005
Ag6 -0.00058 0.00058 0.00226
In1 -0.01479 -0.00047 0.01734
In2 -0.00992 -0.00020 0.02122
In3 0.01542 -0.00001 0.01137
In4 -0.00100 -0.00006 0.00090
In5 -0.00178 0.00009 0.00041
In6 0.01165 0.00013 0.01457
Hg1 -0.00134 0.00209 -0.00208
Hg2 0.00312 -0.00026 0.00752
Hg3 -0.00368 -0.00032 -0.00065
Hg4 0.00141 -0.00042 0.00194
Hg5 0.00222 -0.00186 -0.00245
Hg6 0.00161 0.00187 0.00069

Na2 moved by 0.00000 -0.01500 0.00000
O1 -0.00051 0.00014 0.00257
O2 0.00005 -0.00005 0.00044
O3 0.00005 0.00009 0.00113
O4 0.00023 0.00031 -0.00097
O5 -0.00032 -0.00005 0.00142
O6 -0.00030 -0.00003 0.00047
O7 0.00028 -0.00005 0.00061
O8 -0.00200 -0.03205 -0.00259
O9 0.00080 -0.00009 0.00190
O10 0.00003 -0.00001 0.00100
O11 0.00001 0.00012 -0.00035
O12 0.00174 -0.00193 -0.00201
Na1 -0.00012 -0.00005 -0.00095
Na2 0.00106 0.03692 -0.00136
Na3 0.00052 0.00007 -0.00049
Na4 -0.00099 -0.00176 -0.00182
Na5 -0.00025 0.00001 -0.00051
Na6 0.00012 -0.00004 0.00117
Ag1 0.00035 -0.00071 0.00589
Ag2 -0.00087 -0.00036 0.00088
Ag3 -0.00456 0.00039 0.00141
Ag4 0.00050 0.00001 0.00078
Ag5 0.00075 -0.00100 -0.00004
Ag6 -0.00037 0.00055 0.00171
In1 -0.00309 -0.00022 -0.00423
In2 0.00079 0.00007 -0.00024
In3 0.00311 0.00241 -0.00511
In4 0.00023 -0.00005 -0.00110
In5 0.00010 -0.00437 -0.00171
In6 -0.00063 0.00003 -0.00102
Hg1 -0.00099 0.00210 -0.00199
Hg2 0.00293 -0.00149 0.00504
Hg3 -0.00384 -0.00035 -0.00040
Hg4 0.00133 -0.00045 0.00198
Hg5 0.00222 -0.00135 -0.00197
Hg6 0.00164 0.00325 0.00041

Na2 moved by 0.00000 0.01500 0.00000
O1 -0.00051 -0.00006 0.00257
O2 0.00005 -0.00005 0.00044
O3 0.00005 0.00009 0.00114
O4 0.00024 0.00055 -0.00098
O5 -0.00033 0.00020 0.00143
O6 -0.00030 -0.00003 0.00047
O7 0.00028 -0.00005 0.00062
O8 -0.00188 0.03136 -0.00235
O9 0.00080 0.00013 0.00190
O10 0.00003 -0.00001 0.00100
O11 0.00001 0.00012 -0.00035
O12 0.00174 0.00160 -0.00201
Na1 -0.00012 -0.00005 -0.00095
Na2 0.00098 -0.03623 -0.00183
Na3 0.00051 0.00007 -0.00050
Na4 -0.00096 0.00109 -0.00181
Na5 -0.00025 0.00003 -0.00051
Na6 0.00013 -0.00004 0.00117
Ag1 0.00035 -0.00074 0.00589
Ag2 -0.00087 -0.00037 0.00088
Ag3 -0.00456 0.00037 0.00141
Ag4 0.00050 0.00001 0.00078
Ag5 0.00075 -0.00101 -0.00003
Ag6 -0.00037 0.00061 0.00170
In1 -0.00309 -0.00008 -0.00422
In2 0.00079 0.00007 -0.00024
In3 0.00308 -0.00263 -0.00514
In4 0.00023 -0.00005 -0.00111
In5 0.00011 0.00457 -0.00171
In6 -0.00063 0.00003 -0.00102
Hg1 -0.00099 0.00213 -0.00199
Hg2 0.00306 0.00108 0.00500
Hg3 -0.00384 -0.00030 -0.00040
Hg4 0.00132 -0.00044 0.00200
Hg5 0.00216 -0.00241 -0.00203
Hg6 0.00153 0.00046 0.00077

Na2 moved by -0.01473 0.00282 -0.00003
O1 0.00082 0.00002 0.00321
O2 0.00016 -0.00005 -0.00011
O3 -0.00001 0.00009 0.00068
O4 0.00482 0.00046 -0.00006
O5 -0.00361 0.00010 0.00196
O6 -0.00026 -0.00003 0.00020
O7 0.00022 -0.00005 0.00026
O8 -0.01511 0.00575 -0.01294
O9 0.00272 0.00004 -0.00061
O10 -0.00014 -0.00001 0.00052
O11 0.00012 0.00011 -0.00065
O12 -0.00761 0.00017 -0.00182
Na1 -0.00054 -0.00005 -0.00069
Na2 0.04142 -0.00669 0.00388
Na3 0.00068 0.00007 -0.00038
Na4 -0.01096 -0.00008 -0.00341
Na5 0.00001 0.00002 0.00021
Na6 0.00016 -0.00004 0.00130
Ag1 0.00027 -0.00072 0.00590
Ag2 -0.00082 -0.00038 0.00105
Ag3 -0.00448 0.00037 0.00255
Ag4 0.00047 0.00003 0.00110
Ag5 0.00053 -0.00098 -0.00007
Ag6 -0.00116 0.00060 0.00191
In1 -0.00948 -0.00014 -0.00293
In2 0.00060 0.00007 0.00018
In3 -0.00353 -0.00059 -0.01958
In4 0.00038 -0.00005 -0.00066
In5 0.00828 0.00093 0.01087
In6 -0.00058 0.00003 -0.00045
Hg1 -0.00111 0.00211 -0.00228
Hg2 -0.00231 -0.00008 0.00834
Hg3 -0.00423 -0.00034 -0.00095
Hg4 0.00171 -0.00044 0.00198
Hg5 0.00049 -0.00194 -0.00346
Hg6 0.00210 0.00169 0.00494

Na2 moved by 0.01473 -0.00282 0.00003
O1 -0.00184 0.00005 0.00194
O2 -0.00006 -0.00005 0.00099
O3 0.00012 0.00009 0.00159
O4 -0.00431 0.00041 -0.00185
O5 0.00295 0.00005 0.00087
O6 -0.00035 -0.00003 0.00074
O7 0.00034 -0.00005 0.00097
O8 0.01233 -0.00602 0.00953
O9 -0.00110 0.00000 0.00440
O10 0.00020 -0.00001 0.00147
O11 -0.00010 0.00012 -0.00005
O12 0.01217 -0.00048 -0.00298
Na1 0.00031 -0.00005 -0.00122
Na2 -0.04148 0.00697 -0.00807
Na3 0.00035 0.00007 -0.00060
Na4 0.00912 -0.00061 -0.00024
Na5 -0.00051 0.00002 -0.00122
Na6 0.00009 -0.00005 0.00104
Ag1 0.00044 -0.00073 0.00588
Ag2 -0.00093 -0.00035 0.00071
Ag3 -0.00463 0.00039 0.00026
Ag4 0.00053 -0.00001 0.00046
Ag5 0.00097 -0.00103 -0.00001
Ag6 0.00044 0.00056 0.00151
In1 0.00325 -0.00016 -0.00552
In2 0.00099 0.00007 -0.00066
In3 0.00970 0.00036 0.00907
In4 0.00009 -0.00006 -0.00155
In5 -0.00822 -0.00076 -0.01408
In6 -0.00068 0.00003 -0.00158
Hg1 -0.00088 0.00212 -0.00169
Hg2 0.00819 -0.00032 0.00175
Hg3 -0.00345 -0.00031 0.00017
Hg4 0.00094 -0.00045 0.00200
Hg5 0.00396 -0.00181 -0.00042
Hg6 0.00109 0.00202 -0.00365

Na2 moved by -0.00160 0.00117 -0.01487
O1 0.00236 0.00003 0.00500
O2 -0.00023 -0.00005 0.00368
O3 0.00073 0.00010 0.00444
O4 0.00133 0.00046 -0.00695
O5 -0.00093 0.00009 0.00685
O6 -0.00003 -0.00003 0.00393
O7 0.00016 -0.00005 0.00294
O8 -0.01106 0.00214 -0.02916
O9 -0.00146 0.00003 0.00425
O10 0.00001 -0.00001 0.00454
O11 -0.00015 0.00013 0.00329
O12 0.00118 -0.00003 -0.01015
Na1 -0.00022 -0.00005 -0.00354
Na2 0.01120 -0.00242 0.07760
Na3 0.00009 0.00007 -0.00376
Na4 -0.00089 -0.00023 0.00419
Na5 0.00028 0.00002 -0.00338
Na6 0.00009 -0.00005 -0.00009
Ag1 0.00033 -0.00074 0.00505
Ag2 -0.00130 -0.00036 -0.00066
Ag3 -0.00457 0.00040 0.00172
Ag4 0.00047 0.00000 -0.00073
Ag5 0.00070 -0.00100 -0.00025
Ag6 -0.00059 0.00058 0.00201
In1 -0.00039 -0.00014 -0.00415
In2 0.00057 0.00007 -0.00420
In3 -0.01535 -0.00031 -0.02207
In4 -0.00027 -0.00006 -0.00487
In5 0.01274 0.00045 -0.02183
In6 0.00013 0.00003 -0.00439
Hg1 -0.00097 0.00210 -0.00208
Hg2 0.00429 -0.00009 0.00950
Hg3 -0.00413 -0.00034 -0.00062
Hg4 0.00127 -0.00047 0.00214
Hg5 -0.00202 -0.00183 -0.00607
Hg6 0.00661 0.00155 -0.01221

Na2 moved by 0.00160 -0.00117 0.01487
O1 -0.00335 0.00004 0.00015
O2 0.00032 -0.00005 -0.00278
O3 -0.00062 0.00008 -0.00215
O4 -0.00083 0.00041 0.00497
O5 0.00026 0.00007 -0.00396
O6 -0.00057 -0.00003 -0.00297
O7 0.00039 -0.00005 -0.00169
O8 0.00744 -0.00253 0.02504
O9 0.00305 0.00001 -0.00047
O10 0.00004 -0.00001 -0.00251
O11 0.00018 0.00011 -0.00396
O12 0.00269 -0.00030 0.00580
Na1 -0.00002 -0.00005 0.00163
Na2 -0.00958 0.00276 -0.08181
Na3 0.00093 0.00007 0.00275
Na4 -0.00118 -0.00044 -0.00782
Na5 -0.00078 0.00002 0.00235
Na6 0.00016 -0.00004 0.00242
Ag1 0.00038 -0.00070 0.00674
Ag2 -0.00045 -0.00037 0.00241
Ag3 -0.00454 0.00036 0.00110
Ag4 0.00053 0.00003 0.00227
Ag5 0.00080 -0.00100 0.00017
Ag6 -0.00012 0.00058 0.00139
In1 -0.00583 -0.00015 -0.00426
In2 0.00101 0.00007 0.00369
In3 0.02111 0.00008 0.01148
In4 0.00073 -0.00005 0.00264
In5 -0.01228 -0.00023 0.01836
In6 -0.00138 0.00003 0.00234
Hg1 -0.00101 0.00213 -0.00189
Hg2 0.00178 -0.00033 0.00047
Hg3 -0.00356 -0.00032 -0.00016
Hg4 0.00138 -0.00043 0.00184
Hg5 0.00663 -0.00193 0.00232
Hg6 -0.00372 0.00218 0.01408

Na3 moved by 0.00000 -0.01500 0.00000
O1 -0.00043 -0.00162 0.00253
O2 0.00004 -0.00016 0.00045
O3 0.00006 0.00016 0.00114
O4 0.00025 0.00030 -0.00099
O5 -0.00007 -0.01213 0.00188
O6 -0.00056 -0.01036 0.00003
O7 0.00028 -0.00018 0.00062
O8 -0.00140 -0.00031 -0.00150
O9 0.00081 -0.00009 0.00190
O10 -0.00001 -0.00195 0.00104
O11 0.00001 0.00009 -0.00034
O12 0.00180 -0.00020 -0.00206
Na1 -0.00017 -0.00227 -0.00096
Na2 0.00047 0.00034 -0.00261
Na3 0.00050 0.03571 -0.00048
Na4 -0.00101 -0.00034 -0.00181
Na5 -0.00022 -0.00188 -0.00050
Na6 0.00012 -0.00005 0.00116
Ag1 0.00035 -0.00072 0.00589
Ag2 -0.00087 -0.00036 0.00088
Ag3 -0.00456 0.00038 0.00141
Ag4 0.00050 0.00001 0.00078
Ag5 0.00075 -0.00100 -0.00004
Ag6 -0.00036 0.00058 0.00170
In1 -0.00311 -0.00022 -0.00421
In2 0.00082 0.00126 -0.00021
In3 0.00303 -0.00348 -0.00509
In4 0.00024 -0.00411 -0.00119
In5 0.00008 0.00154 -0.00165
In6 -0.00062 -0.00005 -0.00103
Hg1 -0.00099 0.00212 -0.00199
Hg2 0.00303 -0.00021 0.00501
Hg3 -0.00384 -0.00033 -0.00040
Hg4 0.00133 -0.00045 0.00199
Hg5 0.00220 -0.00188 -0.00199
Hg6 0.00157 0.00186 0.00063

Na3 moved by 0.00000 0.01500 0.00000
O1 -0.00045 0.00169 0.00254
O2 0.00004 0.00007 0.00045
O3 0.00006 0.00002 0.00114
O4 0.00025 0.00057 -0.00099
O5 -0.00004 0.01228 0.00192
O6 -0.00053 0.01031 0.00008
O7 0.00028 0.00008 0.00062
O8 -0.00140 -0.00037 -0.00150
O9 0.00081 0.00012 0.00190
O10 -0.00001 0.00193 0.00104
O11 0.00001 0.00015 -0.00034
O12 0.00180 -0.00013 -0.00206
Na1 -0.00015 0.00217 -0.00096
Na2 0.00047 0.00033 -0.00261
Na3 0.00043 -0.03558 -0.00054
Na4 -0.00101 -0.00033 -0.00181
Na5 -0.00021 0.00192 -0.00050
Na6 0.00012 -0.00004 0.00116
Ag1 0.00035 -0.00072 0.00589
Ag2 -0.00087 -0.00036 0.00088
Ag3 -0.00456 0.00038 0.00141
Ag4 0.00050 0.00001 0.00078
Ag5 0.00075 -0.00100 -0.00004
Ag6 -0.00036 0.00058 0.00170
In1 -0.00311 -0.00008 -0.00421
In2 0.00081 -0.00112 -0.00022
In3 0.00304 0.00327 -0.00510
In4 0.00025 0.00400 -0.00121
In5 0.00008 -0.00134 -0.00166
In6 -0.00062 0.00011 -0.00103
Hg1 -0.00099 0.00212 -0.00199
Hg2 0.00303 -0.00021 0.00501
Hg3 -0.00384 -0.00033 -0.00040
Hg4 0.00133 -0.00045 0.00199
Hg5 0.00220 -0.00188 -0.00199
Hg6 0.00157 0.00186 0.00063

Na3 moved by -0.01473 0.00282 -0.00003
O1 -0.01115 0.00034 0.00146
O2 0.00652 -0.00002 0.00255
O3 -0.00377 0.00008 0.00233
O4 0.00265 0.00046 -0.00390
O5 -0.01275 0.00225 0.00284
O6 -0.01224 0.00200 0.00243
O7 0.00231 -0.00003 -0.00231
O8 -0.00542 -0.00035 0.00008
O9 0.00733 0.00004 0.00363
O10 -0.00640 0.00036 -0.00334
O11 0.00168 0.00012 0.00123
O12 0.00364 -0.00016 -0.00054
Na1 -0.01376 0.00037 -0.00147
Na2 0.00063 0.00034 -0.00306
Na3 0.06024 -0.00657 -0.00192
Na4 -0.00138 -0.00033 -0.00192
Na5 -0.01267 0.00036 -0.00069
Na6 0.00034 -0.00004 0.00172
Ag1 0.00035 -0.00072 0.00593
Ag2 -0.00093 -0.00036 0.00067
Ag3 -0.00455 0.00038 0.00140
Ag4 0.00041 0.00001 0.00049
Ag5 0.00073 -0.00100 -0.00002
Ag6 -0.00036 0.00058 0.00170
In1 -0.01076 -0.00014 -0.00292
In2 -0.00455 -0.00016 -0.01188
In3 0.01372 0.00054 0.00550
In4 0.01107 0.00070 0.01090
In5 -0.00633 -0.00017 -0.01461
In6 -0.00808 0.00004 0.00022
Hg1 -0.00095 0.00211 -0.00199
Hg2 0.00317 -0.00021 0.00522
Hg3 -0.00384 -0.00033 -0.00043
Hg4 0.00134 -0.00045 0.00198
Hg5 0.00219 -0.00188 -0.00194
Hg6 0.00157 0.00185 0.00063

Na3 moved by 0.01473 -0.00282 0.00003
O1 0.00932 -0.00028 0.00438
O2 -0.00639 -0.00007 -0.00157
O3 0.00390 0.00010 -0.00006
O4 -0.00216 0.00041 0.00193
O5 0.01223 -0.00232 0.00031
O6 0.01149 -0.00186 -0.00174
O7 -0.00175 -0.00007 0.00355
O8 0.00262 -0.00034 -0.00307
O9 -0.00575 0.00000 0.00009
O10 0.00718 -0.00037 0.00484
O11 -0.00169 0.00011 -0.00191
O12 -0.00003 -0.00017 -0.00359
Na1 0.01332 -0.00044 -0.00044
Na2 0.00030 0.00034 -0.00217
Na3 -0.05907 0.00674 0.00071
Na4 -0.00063 -0.00034 -0.00170
Na5 0.01236 -0.00034 -0.00034
Na6 -0.00010 -0.00005 0.00061
Ag1 0.00035 -0.00072 0.00585
Ag2 -0.00082 -0.00036 0.00110
Ag3 -0.00457 0.00038 0.00141
Ag4 0.00059 0.00001 0.00106
Ag5 0.00077 -0.00100 -0.00005
Ag6 -0.00037 0.00058 0.00170
In1 0.00458 -0.00016 -0.00548
In2 0.00620 0.00029 0.01131
In3 -0.00752 -0.00073 -0.01589
In4 -0.01073 -0.00083 -0.01308
In5 0.00647 0.00038 0.01148
In6 0.00679 0.00002 -0.00229
Hg1 -0.00103 0.00212 -0.00199
Hg2 0.00288 -0.00021 0.00481
Hg3 -0.00384 -0.00033 -0.00037
Hg4 0.00132 -0.00045 0.00201
Hg5 0.00221 -0.00188 -0.00203
Hg6 0.00157 0.00186 0.00062

Na3 moved by -0.00160 0.00117 -0.01487
O1 -0.00047 0.00016 -0.00566
O2 0.00231 -0.00004 -0.00223
O3 0.00023 0.00010 0.00976
O4 -0.00070 0.00044 0.00462
O5 -0.00315 0.00093 -0.00892
O6 -0.00253 0.00081 -0.00870
O7 -0.00135 -0.00004 0.00397
O8 -0.00323 -0.00034 0.00642
O9 0.00381 0.00002 -0.00103
O10 -0.00148 0.00014 -0.00599
O11 0.00207 0.00012 0.00574
O12 0.00449 -0.00016 0.00245
Na1 -0.00204 0.00012 0.00783
Na2 0.00060 0.00034 -0.00592
Na3 0.00547 -0.00264 0.08189
Na4 -0.00163 -0.00033 -0.00449
Na5 -0.00179 0.00017 0.00804
Na6 0.00039 -0.00005 -0.00119
Ag1 0.00029 -0.00073 0.00611
Ag2 -0.00205 -0.00037 -0.00278
Ag3 -0.00439 0.00039 0.00158
Ag4 0.00048 0.00001 -0.00203
Ag5 0.00067 -0.00101 -0.00017
Ag6 -0.00016 0.00057 0.00116
In1 -0.00187 -0.00014 -0.00696
In2 -0.01236 -0.00003 -0.01678
In3 0.01477 0.00015 -0.02572
In4 0.01222 0.00028 -0.02236
In5 -0.01409 -0.00001 -0.01748
In6 0.00194 0.00004 -0.00309
Hg1 -0.00057 0.00213 -0.00182
Hg2 0.00319 -0.00016 0.00273
Hg3 -0.00402 -0.00033 -0.00017
Hg4 0.00122 -0.00047 0.00205
Hg5 0.00217 -0.00189 -0.00151
Hg6 0.00158 0.00184 0.00064

Na3 moved by 0.00160 -0.00117 0.01487
O1 -0.00090 -0.00008 0.01114
O2 -0.00220 -0.00005 0.00312
O3 -0.00010 0.00008 -0.00746
O4 0.00121 0.00043 -0.00656
O5 0.00299 -0.00093 0.01262
O6 0.00145 -0.00073 0.00883
O7 0.00189 -0.00006 -0.00275
O8 0.00042 -0.00035 -0.00943
O9 -0.00221 0.00001 0.00484
O10 0.00182 -0.00016 0.00774
O11 -0.00205 0.00011 -0.00645
O12 -0.00090 -0.00017 -0.00655
Na1 0.00189 -0.00022 -0.00972
Na2 0.00034 0.00034 0.00071
Na3 -0.00446 0.00280 -0.08295
Na4 -0.00037 -0.00034 0.00087
Na5 0.00121 -0.00013 -0.00907
Na6 -0.00014 -0.00004 0.00352
Ag1 0.00041 -0.00071 0.00567
Ag2 0.00030 -0.00036 0.00453
Ag3 -0.00472 0.00037 0.00124
Ag4 0.00051 0.00001 0.00358
Ag5 0.00083 -0.00099 0.00010
Ag6 -0.00057 0.00059 0.00224
In1 -0.00432 -0.00015 -0.00149
In2 0.01374 0.00016 0.01611
In3 -0.00889 -0.00038 0.01561
In4 -0.01152 -0.00036 0.01989
In5 0.01454 0.00022 0.01442
In6 -0.00321 0.00002 0.00106
Hg1 -0.00141 0.00210 -0.00216
Hg2 0.00287 -0.00026 0.00729
Hg3 -0.00366 -0.00032 -0.00063
Hg4 0.00143 -0.00043 0.00193
Hg5 0.00222 -0.00187 -0.00246
Hg6 0.00157 0.00188 0.00061

Na4 moved by 0.00000 -0.01500 0.00000
O1 -0.00050 -0.00006 0.00258
O2 0.00005 -0.00005 0.00044
O3 0.00005 0.00009 0.00114
O4 0.00013 0.00044 -0.00088
O5 -0.00035 0.00010 0.00143
O6 -0.00030 -0.00003 0.00047
O7 0.00028 -0.00005 0.00062
O8 -0.00141 -0.00051 -0.00149
O9 0.00081 0.00002 0.00189
O10 0.00003 -0.00001 0.00100
O11 0.00001 0.00012 -0.00035
O12 0.00134 -0.01800 -0.00270
Na1 -0.00012 -0.00006 -0.00095
Na2 0.00045 -0.00109 -0.00262
Na3 0.00052 0.00007 -0.00049
Na4 -0.00075 0.03010 -0.00117
Na5 -0.00025 0.00002 -0.00051
Na6 0.00013 -0.00004 0.00117
Ag1 0.00035 -0.00078 0.00589
Ag2 -0.00087 -0.00036 0.00088
Ag3 -0.00456 0.00038 0.00140
Ag4 0.00050 0.00001 0.00078
Ag5 0.00075 -0.00104 -0.00004
Ag6 -0.00037 0.00067 0.00170
In1 -0.00310 -0.00552 -0.00433
In2 0.00079 0.00007 -0.00024
In3 0.00306 -0.00015 -0.00518
In4 0.00024 -0.00005 -0.00111
In5 0.00014 0.00169 -0.00157
In6 -0.00063 0.00003 -0.00102
Hg1 -0.00099 0.00214 -0.00199
Hg2 0.00326 -0.00339 0.00511
Hg3 -0.00384 -0.00033 -0.00039
Hg4 0.00132 -0.00043 0.00199
Hg5 0.00225 -0.00588 -0.00210
Hg6 0.00158 0.00188 0.00064

Na4 moved by 0.00000 0.01500 0.00000
O1 -0.00050 0.00014 0.00258
O2 0.00005 -0.00005 0.00045
O3 0.00006 0.00009 0.00114
O4 0.00014 0.00043 -0.00088
O5 -0.00035 0.00006 0.00143
O6 -0.00030 -0.00003 0.00047
O7 0.00028 -0.00005 0.00062
O8 -0.00140 -0.00018 -0.00150
O9 0.00081 0.00001 0.00190
O10 0.00003 -0.00001 0.00100
O11 0.00001 0.00012 -0.00034
O12 0.00140 0.01767 -0.00259
Na1 -0.00012 -0.00004 -0.00095
Na2 0.00045 0.00176 -0.00262
Na3 0.00052 0.00007 -0.00050
Na4 -0.00030 -0.03076 -0.00155
Na5 -0.00025 0.00002 -0.00051
Na6 0.00012 -0.00004 0.00117
Ag1 0.00035 -0.00067 0.00589
Ag2 -0.00087 -0.00037 0.00088
Ag3 -0.00456 0.00038 0.00141
Ag4 0.00050 0.00002 0.00078
Ag5 0.00075 -0.00097 -0.00003
Ag6 -0.00037 0.00049 0.00170
In1 -0.00309 0.00522 -0.00434
In2 0.00079 0.00007 -0.00025
In3 0.00306 -0.00007 -0.00518
In4 0.00023 -0.00005 -0.00111
In5 0.00013 -0.00149 -0.00158
In6 -0.00063 0.00003 -0.00102
Hg1 -0.00099 0.00209 -0.00199
Hg2 0.00294 0.00297 0.00498
Hg3 -0.00384 -0.00033 -0.00041
Hg4 0.00133 -0.00047 0.00199
Hg5 0.00206 0.00212 -0.00169
Hg6 0.00157 0.00183 0.00063

Na4 moved by -0.01473 0.00282 -0.00003
O1 0.00117 0.00005 0.00126
O2 -0.00009 -0.00004 0.00106
O3 0.00022 0.00009 0.00185
O4 -0.02044 0.00045 0.01413
O5 0.00138 0.00007 0.00299
O6 -0.00025 -0.00003 0.00097
O7 0.00030 -0.00005 0.00109
O8 0.00390 -0.00032 -0.00058
O9 -0.00270 0.00002 0.00368
O10 0.00011 -0.00001 0.00180
O11 -0.00009 0.00012 0.00014
O12 -0.01221 0.00332 -0.00601
Na1 0.00017 -0.00005 -0.00115
Na2 -0.00967 0.00060 -0.00139
Na3 0.00014 0.00007 -0.00108
Na4 0.05180 -0.00644 -0.01011
Na5 -0.00017 0.00002 -0.00132
Na6 0.00010 -0.00005 0.00094
Ag1 0.00032 -0.00071 0.00583
Ag2 -0.00098 -0.00036 0.00068
Ag3 -0.00474 0.00037 0.00039
Ag4 0.00054 -0.00001 0.00035
Ag5 0.00093 -0.00101 0.00007
Ag6 -0.00025 0.00056 0.00067
In1 0.00630 0.00085 0.00587
In2 0.00093 0.00007 -0.00088
In3 -0.00237 -0.00010 -0.00463
In4 0.00002 -0.00006 -0.00186
In5 -0.00655 -0.00021 -0.01408
In6 -0.00054 0.00003 -0.00172
Hg1 -0.00109 0.00215 -0.00188
Hg2 -0.00640 0.00061 -0.00064
Hg3 -0.00349 -0.00032 0.00013
Hg4 0.00112 -0.00048 0.00209
Hg5 0.00139 -0.00105 0.00056
Hg6 0.00122 0.00182 0.00078

Na4 moved by 0.01473 -0.00282 0.00003
O1 -0.00215 0.00002 0.00388
O2 0.00019 -0.00005 -0.00018
O3 -0.00011 0.00009 0.00042
O4 0.02219 0.00048 -0.01740
O5 -0.00208 0.00008 -0.00013
O6 -0.00035 -0.00003 -0.00004
O7 0.00026 -0.00005 0.00013
O8 -0.00665 -0.00037 -0.00234
O9 0.00432 0.00002 0.00009
O10 -0.00005 -0.00001 0.00020
O11 0.00012 0.00011 -0.00084
O12 0.01555 -0.00332 0.00145
Na1 -0.00041 -0.00005 -0.00074
Na2 0.01043 0.00009 -0.00386
Na3 0.00089 0.00007 0.00010
Na4 -0.05491 0.00543 0.00807
Na5 -0.00033 0.00002 0.00032
Na6 0.00015 -0.00004 0.00139
Ag1 0.00037 -0.00073 0.00596
Ag2 -0.00076 -0.00037 0.00109
Ag3 -0.00437 0.00039 0.00243
Ag4 0.00046 0.00003 0.00121
Ag5 0.00056 -0.00099 -0.00014
Ag6 -0.00049 0.00060 0.00275
In1 -0.01261 -0.00118 -0.01422
In2 0.00065 0.00007 0.00041
In3 0.00840 -0.00011 -0.00576
In4 0.00045 -0.00005 -0.00034
In5 0.00682 0.00039 0.01073
In6 -0.00071 0.00003 -0.00031
Hg1 -0.00089 0.00208 -0.00210
Hg2 0.01276 -0.00109 0.01083
Hg3 -0.00419 -0.00034 -0.00093
Hg4 0.00153 -0.00042 0.00189
Hg5 0.00304 -0.00268 -0.00451
Hg6 0.00193 0.00189 0.00049

Na4 moved by -0.00160 0.00117 -0.01487
O1 -0.00211 0.00005 0.00515
O2 -0.00035 -0.00005 0.00426
O3 0.00075 0.00010 0.00457
O4 0.00848 0.00045 -0.01902
O5 0.00218 0.00007 0.00406
O6 -0.00023 -0.00003 0.00386
O7 0.00025 -0.00005 0.00308
O8 0.00269 -0.00034 -0.00629
O9 -0.00019 0.00002 0.00729
O10 0.00036 -0.00001 0.00453
O11 -0.00023 0.00013 0.00348
O12 -0.00429 0.00126 -0.01737
Na1 0.00043 -0.00005 -0.00401
Na2 -0.00221 0.00044 0.00371
Na3 0.00037 0.00007 -0.00323
Na4 -0.00455 -0.00260 0.07097
Na5 -0.00063 0.00002 -0.00388
Na6 0.00010 -0.00005 -0.00015
Ag1 0.00039 -0.00070 0.00583
Ag2 -0.00131 -0.00036 -0.00076
Ag3 -0.00451 0.00038 0.00117
Ag4 0.00045 0.00000 -0.00083
Ag5 0.00079 -0.00101 -0.00029
Ag6 -0.00165 0.00058 0.00022
In1 0.01104 0.00028 -0.02694
In2 0.00083 0.00007 -0.00435
In3 0.00463 -0.00011 -0.00492
In4 -0.00033 -0.00006 -0.00487
In5 -0.01465 -0.00003 -0.01579
In6 -0.00007 0.00003 -0.00479
Hg1 -0.00098 0.00210 -0.00208
Hg2 -0.00216 0.00014 0.00843
Hg3 -0.00406 -0.00034 -0.00067
Hg4 0.00125 -0.00047 0.00193
Hg5 0.00773 -0.00175 -0.01299
Hg6 0.00182 0.00181 0.00067

Na4 moved by 0.00160 -0.00117 0.01487
O1 0.00110 0.00002 0.00000
O2 0.00044 -0.00005 -0.00335
O3 -0.00064 0.00008 -0.00228
O4 -0.00725 0.00040 0.01663
O5 -0.00286 0.00008 -0.00122
O6 -0.00037 -0.00003 -0.00291
O7 0.00031 -0.00005 -0.00184
O8 -0.00548 -0.00034 0.00329
O9 0.00182 0.00002 -0.00347
O10 -0.00030 -0.00001 -0.00251
O11 0.00026 0.00010 -0.00416
O12 0.00726 -0.00140 0.01247
Na1 -0.00065 -0.00005 0.00209
Na2 0.00320 0.00023 -0.00892
Na3 0.00066 0.00007 0.00223
Na4 0.00246 0.00177 -0.07340
Na5 0.00012 0.00002 0.00284
Na6 0.00015 -0.00004 0.00247
Ag1 0.00030 -0.00075 0.00597
Ag2 -0.00044 -0.00037 0.00251
Ag3 -0.00461 0.00037 0.00165
Ag4 0.00055 0.00003 0.00238
Ag5 0.00070 -0.00099 0.00022
Ag6 0.00097 0.00058 0.00327
In1 -0.01698 -0.00055 0.01819
In2 0.00075 0.00007 0.00384
In3 0.00146 -0.00011 -0.00540
In4 0.00080 -0.00005 0.00264
In5 0.01462 0.00022 0.01242
In6 -0.00118 0.00003 0.00273
Hg1 -0.00099 0.00213 -0.00190
Hg2 0.00829 -0.00057 0.00154
Hg3 -0.00362 -0.00032 -0.00012
Hg4 0.00140 -0.00043 0.00206
Hg5 -0.00356 -0.00203 0.00943
Hg6 0.00132 0.00190 0.00059

Na5 moved by 0.00000 -0.01500 0.00000
O1 -0.00049 -0.00008 0.00258
O2 0.00001 -0.00199 0.00049
O3 0.00005 0.00007 0.00114
O4 0.00025 0.00042 -0.00098
O5 -0.00031 -0.00195 0.00140
O6 -0.00031 -0.00015 0.00048
O7 0.00028 -0.00004 0.00062
O8 -0.00139 -0.00047 -0.00150
O9 0.00108 -0.01322 0.00238
O10 -0.00032 -0.01519 0.00045
O11 0.00001 0.00000 -0.00034
O12 0.00179 -0.00011 -0.00206
Na1 -0.00008 -0.00204 -0.00095
Na2 0.00047 0.00033 -0.00261
Na3 0.00047 -0.00183 -0.00050
Na4 -0.00100 -0.00033 -0.00181
Na5 -0.00018 0.04174 -0.00047
Na6 0.00012 -0.00004 0.00117
Ag1 0.00035 -0.00072 0.00589
Ag2 -0.00087 -0.00036 0.00088
Ag3 -0.00456 0.00038 0.00141
Ag4 0.00050 0.00001 0.00078
Ag5 0.00075 -0.00100 -0.00004
Ag6 -0.00036 0.00058 0.00170
In1 -0.00313 0.00122 -0.00425
In2 0.00080 -0.00001 -0.00025
In3 0.00304 -0.00019 -0.00517
In4 0.00027 0.00150 -0.00107
In5 0.00010 -0.00389 -0.00152
In6 -0.00062 -0.00374 -0.00110
Hg1 -0.00099 0.00212 -0.00199
Hg2 0.00303 -0.00021 0.00501
Hg3 -0.00384 -0.00033 -0.00040
Hg4 0.00133 -0.00045 0.00199
Hg5 0.00220 -0.00188 -0.00199
Hg6 0.00157 0.00186 0.00063

Na5 moved by 0.00000 0.01500 0.00000
O1 -0.00049 0.00015 0.00258
O2 0.00000 0.00190 0.00049
O3 0.00005 0.00010 0.00113
O4 0.00025 0.00045 -0.00098
O5 -0.00031 0.00211 0.00140
O6 -0.00031 0.00009 0.00048
O7 0.00028 -0.00006 0.00061
O8 -0.00139 -0.00022 -0.00150
O9 0.00110 0.01326 0.00241
O10 -0.00030 0.01517 0.00048
O11 0.00001 0.00023 -0.00034
O12 0.00179 -0.00022 -0.00206
Na1 -0.00007 0.00194 -0.00095
Na2 0.00047 0.00034 -0.00261
Na3 0.00048 0.00197 -0.00050
Na4 -0.00100 -0.00034 -0.00181
Na5 -0.00023 -0.04170 -0.00049
Na6 0.00012 -0.00005 0.00117
Ag1 0.00035 -0.00072 0.00589
Ag2 -0.00087 -0.00037 0.00088
Ag3 -0.00456 0.00038 0.00140
Ag4 0.00050 0.00002 0.00078
Ag5 0.00075 -0.00100 -0.00003
Ag6 -0.00036 0.00058 0.00170
In1 -0.00313 -0.00152 -0.00427
In2 0.00080 0.00015 -0.00023
In3 0.00304 -0.00003 -0.00519
In4 0.00027 -0.00161 -0.00105
In5 0.00010 0.00408 -0.00155
In6 -0.00062 0.00380 -0.00110
Hg1 -0.00100 0.00212 -0.00199
Hg2 0.00302 -0.00021 0.00502
Hg3 -0.00384 -0.00033 -0.00040
Hg4 0.00133 -0.00045 0.00199
Hg5 0.00220 -0.00188 -0.00199
Hg6 0.00157 0.00185 0.00062

Na5 moved by -0.01473 0.00282 -0.00003
O1 0.00581 0.00006 0.00449
O2 -0.00697 0.00032 -0.00358
O3 0.00180 0.00009 0.00301
O4 0.00205 0.00044 0.00048
O5 -0.00650 0.00045 -0.00330
O6 0.00605 0.00000 0.00235
O7 -0.00364 -0.00005 0.00223
O8 0.00062 -0.00032 -0.00446
O9 -0.01186 0.00238 0.00253
O10 -0.01335 0.00297 0.00056
O11 0.00200 0.00014 -0.00356
O12 -0.00198 -0.00017 -0.00076
Na1 -0.01277 0.00030 -0.00123
Na2 0.00073 0.00034 -0.00212
Na3 -0.01209 0.00043 -0.00062
Na4 -0.00093 -0.00034 -0.00219
Na5 0.05706 -0.00780 0.00552
Na6 0.00024 -0.00005 0.00073
Ag1 0.00036 -0.00072 0.00589
Ag2 -0.00121 -0.00037 0.00053
Ag3 -0.00457 0.00038 0.00147
Ag4 0.00060 0.00001 0.00137
Ag5 0.00075 -0.00100 -0.00012
Ag6 -0.00041 0.00058 0.00171
In1 -0.00922 -0.00040 -0.01654
In2 -0.00627 0.00008 0.00115
In3 -0.00422 -0.00009 -0.00392
In4 -0.00639 -0.00036 -0.01468
In5 0.01111 0.00086 0.00980
In6 0.01001 0.00073 0.01000
Hg1 -0.00100 0.00212 -0.00197
Hg2 0.00286 -0.00021 0.00500
Hg3 -0.00384 -0.00033 -0.00041
Hg4 0.00133 -0.00045 0.00202
Hg5 0.00222 -0.00188 -0.00198
Hg6 0.00160 0.00186 0.00061

Na5 moved by 0.01473 -0.00282 0.00003
O1 -0.00682 0.00001 0.00059
O2 0.00780 -0.00040 0.00394
O3 -0.00171 0.00008 -0.00073
O4 -0.00153 0.00043 -0.00245
O5 0.00517 -0.00031 0.00663
O6 -0.00664 -0.00005 -0.00132
O7 0.00421 -0.00005 -0.00100
O8 -0.00341 -0.00037 0.00145
O9 0.01361 -0.00258 0.00155
O10 0.01325 -0.00272 0.00113
O11 -0.00197 0.00010 0.00289
O12 0.00554 -0.00016 -0.00335
Na1 0.01272 -0.00043 -0.00068
Na2 0.00021 0.00034 -0.00310
Na3 0.01294 -0.00026 -0.00037
Na4 -0.00108 -0.00033 -0.00143
Na5 -0.05763 0.00781 -0.00640
Na6 0.00001 -0.00004 0.00161
Ag1 0.00034 -0.00072 0.00590
Ag2 -0.00054 -0.00036 0.00122
Ag3 -0.00455 0.00038 0.00134
Ag4 0.00039 0.00001 0.00018
Ag5 0.00074 -0.00101 0.00005
Ag6 -0.00032 0.00058 0.00169
In1 0.00295 0.00012 0.00822
In2 0.00782 0.00005 -0.00169
In3 0.01032 -0.00012 -0.00639
In4 0.00692 0.00023 0.01234
In5 -0.01077 -0.00064 -0.01307
In6 -0.01139 -0.00069 -0.01202
Hg1 -0.00098 0.00211 -0.00201
Hg2 0.00319 -0.00021 0.00503
Hg3 -0.00383 -0.00033 -0.00039
Hg4 0.00132 -0.00045 0.00196
Hg5 0.00217 -0.00188 -0.00199
Hg6 0.00155 0.00185 0.00065

Na5 moved by -0.00160 0.00117 -0.01487
O1 0.00162 0.00004 -0.00007
O2 -0.00167 0.00010 -0.00653
O3 0.00361 0.00010 0.00672
O4 0.00348 0.00043 0.00489
O5 -0.00328 0.00023 -0.00448
O6 0.00238 -0.00002 -0.00212
O7 -0.00063 -0.00005 0.00720
O8 -0.00380 -0.00033 0.00317
O9 -0.00222 0.00095 -0.00940
O10 -0.00473 0.00124 -0.01306
O11 -0.00184 0.00013 0.00545
O12 0.00112 -0.00017 0.00507
Na1 -0.00192 0.00010 0.00761
Na2 0.00122 0.00034 -0.00550
Na3 -0.00100 0.00022 0.00806
Na4 -0.00182 -0.00033 -0.00512
Na5 0.01181 -0.00320 0.08681
Na6 -0.00018 -0.00005 -0.00173
Ag1 0.00028 -0.00073 0.00609
Ag2 -0.00167 -0.00036 -0.00208
Ag3 -0.00438 0.00039 0.00161
Ag4 0.00055 0.00002 -0.00204
Ag5 0.00069 -0.00101 -0.00012
Ag6 -0.00018 0.00057 0.00117
In1 -0.01767 -0.00026 -0.02059
In2 0.00233 0.00007 -0.00342
In3 0.00527 -0.00010 -0.00805
In4 -0.01536 -0.00019 -0.01771
In5 0.01236 0.00040 -0.02238
In6 0.01227 0.00034 -0.02158
Hg1 -0.00063 0.00213 -0.00186
Hg2 0.00304 -0.00016 0.00289
Hg3 -0.00404 -0.00033 -0.00017
Hg4 0.00123 -0.00047 0.00206
Hg5 0.00219 -0.00189 -0.00143
Hg6 0.00156 0.00184 0.00061

Na5 moved by 0.00160 -0.00117 0.01487
O1 -0.00262 0.00003 0.00525
O2 0.00207 -0.00020 0.00715
O3 -0.00349 0.00007 -0.00446
O4 -0.00299 0.00044 -0.00684
O5 0.00234 -0.00008 0.00761
O6 -0.00298 -0.00003 0.00306
O7 0.00120 -0.00005 -0.00595
O8 0.00102 -0.00036 -0.00615
O9 0.00437 -0.00107 0.01408
O10 0.00420 -0.00108 0.01419
O11 0.00185 0.00010 -0.00615
O12 0.00245 -0.00016 -0.00920
Na1 0.00161 -0.00021 -0.00953
Na2 -0.00029 0.00033 0.00028
Na3 0.00211 -0.00008 -0.00905
Na4 -0.00019 -0.00033 0.00151
Na5 -0.01227 0.00322 -0.08781
Na6 0.00042 -0.00004 0.00405
Ag1 0.00041 -0.00071 0.00570
Ag2 -0.00007 -0.00036 0.00383
Ag3 -0.00473 0.00037 0.00120
Ag4 0.00044 0.00001 0.00360
Ag5 0.00081 -0.00099 0.00005
Ag6 -0.00055 0.00058 0.00224
In1 0.01169 -0.00003 0.01233
In2 -0.00076 0.00006 0.00295
In3 0.00082 -0.00011 -0.00233
In4 0.01558 0.00007 0.01531
In5 -0.01237 -0.00023 0.01940
In6 -0.01331 -0.00026 0.01929
Hg1 -0.00135 0.00210 -0.00212
Hg2 0.00301 -0.00026 0.00713
Hg3 -0.00364 -0.00032 -0.00063
Hg4 0.00142 -0.00043 0.00192
Hg5 0.00221 -0.00187 -0.00254
Hg6 0.00158 0.00187 0.00065

Na6 moved by 0.00000 -0.01500 0.00000
O1 -0.00050 0.00004 0.00259
O2 0.00007 0.00007 0.00046
O3 0.00010 -0.00143 0.00109
O4 0.00025 0.00044 -0.00098
O5 -0.00034 0.00007 0.00144
O6 -0.00030 -0.00013 0.00047
O7 0.00084 -0.03198 0.00170
O8 -0.00139 -0.00035 -0.00149
O9 0.00080 0.00002 0.00191
O10 0.00001 -0.00014 0.00102
O11 0.00002 -0.00011 -0.00036
O12 0.00179 -0.00016 -0.00205
Na1 -0.00012 -0.00005 -0.00096
Na2 0.00047 0.00034 -0.00262
Na3 0.00052 0.00007 -0.00050
Na4 -0.00101 -0.00033 -0.00182
Na5 -0.00025 0.00002 -0.00052
Na6 -0.00042 0.03855 0.00003
Ag1 0.00035 -0.00071 0.00590
Ag2 -0.00088 0.00131 0.00089
Ag3 -0.00456 0.00039 0.00140
Ag4 0.00050 0.00052 0.00079
Ag5 0.00075 -0.00100 -0.00003
Ag6 -0.00036 0.00055 0.00170
In1 -0.00310 -0.00015 -0.00424
In2 0.00078 0.00000 -0.00022
In3 0.00304 -0.00011 -0.00520
In4 0.00024 -0.00426 -0.00099
In5 0.00011 0.00010 -0.00164
In6 -0.00069 0.00266 -0.00107
Hg1 -0.00098 0.00028 -0.00196
Hg2 0.00302 -0.00019 0.00502
Hg3 -0.00384 -0.00030 -0.00041
Hg4 0.00133 -0.00400 0.00200
Hg5 0.00220 -0.00186 -0.00199
Hg6 0.00157 0.00186 0.00062

Na6 moved by 0.00000 0.01500 0.00000
O1 -0.00050 0.00004 0.00258
O2 0.00006 -0.00016 0.00045
O3 0.00010 0.00161 0.00111
O4 0.00025 0.00043 -0.00098
O5 -0.00034 0.00008 0.00143
O6 -0.00030 0.00007 0.00047
O7 0.00073 0.03188 0.00150
O8 -0.00139 -0.00034 -0.00150
O9 0.00080 0.00002 0.00190
O10 0.00002 0.00013 0.00101
O11 0.00002 0.00034 -0.00034
O12 0.00179 -0.00016 -0.00206
Na1 -0.00012 -0.00005 -0.00096
Na2 0.00047 0.00034 -0.00261
Na3 0.00052 0.00008 -0.00050
Na4 -0.00100 -0.00033 -0.00181
Na5 -0.00025 0.00002 -0.00051
Na6 -0.00040 -0.03863 0.00055
Ag1 0.00034 -0.00074 0.00589
Ag2 -0.00079 -0.00203 0.00089
Ag3 -0.00456 0.00037 0.00141
Ag4 0.00047 -0.00049 0.00079
Ag5 0.00075 -0.00100 -0.00004
Ag6 -0.00037 0.00061 0.00170
In1 -0.00310 -0.00015 -0.00422
In2 0.00078 0.00013 -0.00025
In3 0.00304 -0.00011 -0.00517
In4 0.00023 0.00415 -0.00103
In5 0.00011 0.00010 -0.00162
In6 -0.00067 -0.00260 -0.00107
Hg1 -0.00106 0.00395 -0.00211
Hg2 0.00303 -0.00023 0.00501
Hg3 -0.00384 -0.00036 -0.00039
Hg4 0.00141 0.00310 0.00182
Hg5 0.00220 -0.00190 -0.00199
Hg6 0.00157 0.00185 0.00063

Na6 moved by -0.01473 0.00282 -0.00003
O1 -0.00041 0.00004 0.00255
O2 0.00139 -0.00007 0.00129
O3 -0.00666 0.00038 0.00357
O4 0.00034 0.00044 -0.00086
O5 -0.00046 0.00008 0.00151
O6 0.00119 -0.00001 -0.00122
O7 -0.01246 0.00581 -0.00959
O8 -0.00148 -0.00034 -0.00141
O9 0.00083 0.00002 0.00213
O10 -0.00274 0.00002 0.00210
O11 0.00426 0.00015 0.00017
O12 0.00180 -0.00016 -0.00197
Na1 -0.00047 -0.00005 -0.00109
Na2 0.00050 0.00034 -0.00265
Na3 0.00074 0.00007 -0.00027
Na4 -0.00103 -0.00033 -0.00184
Na5 -0.00014 0.00002 -0.00083
Na6 0.04534 -0.00709 0.01150
Ag1 0.00037 -0.00073 0.00661
Ag2 -0.01697 -0.00077 -0.00475
Ag3 -0.00495 0.00040 0.00117
Ag4 -0.00490 -0.00006 0.00309
Ag5 -0.00030 -0.00099 -0.00018
Ag6 -0.00050 0.00054 0.00185
In1 -0.00324 -0.00015 -0.00439
In2 -0.00452 0.00008 0.00067
In3 0.00310 -0.00011 -0.00522
In4 0.00697 0.00075 0.01048
In5 0.00019 0.00010 -0.00174
In6 -0.00707 -0.00046 -0.01579
Hg1 -0.00188 0.00253 -0.00511
Hg2 0.00291 -0.00020 0.00507
Hg3 -0.00373 -0.00032 -0.00088
Hg4 -0.00020 0.00018 0.00793
Hg5 0.00225 -0.00191 -0.00230
Hg6 0.00192 0.00184 0.00038

Na6 moved by 0.01473 -0.00282 0.00003
O1 -0.00058 0.00004 0.00262
O2 -0.00127 -0.00002 -0.00039
O3 0.00600 -0.00022 -0.00074
O4 0.00016 0.00043 -0.00110
O5 -0.00022 0.00008 0.00136
O6 -0.00180 -0.00005 0.00217
O7 0.01297 -0.00630 0.01116
O8 -0.00131 -0.00034 -0.00158
O9 0.00078 0.00002 0.00168
O10 0.00278 -0.00004 -0.00006
O11 -0.00426 0.00008 -0.00091
O12 0.00178 -0.00017 -0.00214
Na1 0.00023 -0.00005 -0.00083
Na2 0.00044 0.00034 -0.00258
Na3 0.00029 0.00007 -0.00074
Na4 -0.00098 -0.00034 -0.00179
Na5 -0.00037 0.00002 -0.00020
Na6 -0.04389 0.00740 -0.00981
Ag1 0.00033 -0.00071 0.00517
Ag2 0.01464 0.00002 0.00638
Ag3 -0.00417 0.00036 0.00166
Ag4 0.00607 0.00010 -0.00160
Ag5 0.00179 -0.00102 0.00009
Ag6 -0.00022 0.00062 0.00156
In1 -0.00296 -0.00015 -0.00405
In2 0.00614 0.00006 -0.00113
In3 0.00299 -0.00011 -0.00515
In4 -0.00636 -0.00083 -0.01271
In5 0.00002 0.00010 -0.00151
In6 0.00571 0.00054 0.01389
Hg1 -0.00010 0.00172 0.00105
Hg2 0.00314 -0.00022 0.00496
Hg3 -0.00394 -0.00034 0.00007
Hg4 0.00283 -0.00111 -0.00405
Hg5 0.00214 -0.00185 -0.00167
Hg6 0.00122 0.00188 0.00088

Na6 moved by -0.00160 0.00117 -0.01487
O1 -0.00067 0.00004 0.00527
O2 0.00342 -0.00006 0.00238
O3 -0.00495 0.00020 -0.00815
O4 0.00052 0.00042 0.00193
O5 -0.00053 0.00008 0.00449
O6 -0.00215 -0.00002 0.00199
O7 -0.00970 0.00236 -0.02478
O8 -0.00183 -0.00034 0.00101
O9 0.00115 0.00002 0.00483
O10 -0.00142 0.00000 0.00619
O11 0.00331 0.00012 -0.00803
O12 0.00195 -0.00016 0.00030
Na1 -0.00027 -0.00005 -0.00308
Na2 0.00061 0.00034 -0.00388
Na3 0.00110 0.00007 -0.00289
Na4 -0.00123 -0.00034 -0.00310
Na5 -0.00067 0.00002 -0.00338
Na6 0.01513 -0.00314 0.07655
Ag1 0.00044 -0.00075 0.00597
Ag2 -0.00301 -0.00052 0.00817
Ag3 -0.00472 0.00041 0.00033
Ag4 0.00071 -0.00003 0.00662
Ag5 0.00074 -0.00098 -0.00026
Ag6 -0.00032 0.00054 0.00139
In1 -0.00351 -0.00015 -0.00745
In2 0.00275 0.00008 0.00157
In3 0.00349 -0.00011 -0.00833
In4 0.01460 0.00027 -0.01909
In5 0.00009 0.00010 -0.00480
In6 -0.02022 -0.00018 -0.01988
Hg1 -0.00575 0.00235 -0.00725
Hg2 0.00301 -0.00020 0.00398
Hg3 -0.00402 -0.00028 -0.00049
Hg4 0.00820 -0.00004 -0.00689
Hg5 0.00214 -0.00189 -0.00189
Hg6 0.00159 0.00182 0.00066

Na6 moved by 0.00160 -0.00117 0.01487
O1 -0.00032 0.00004 -0.00012
O2 -0.00332 -0.00004 -0.00146
O3 0.00483 -0.00002 0.01060
O4 -0.00003 0.00044 -0.00391
O5 -0.00015 0.00008 -0.00164
O6 0.00156 -0.00004 -0.00103
O7 0.01105 -0.00278 0.02724
O8 -0.00096 -0.00035 -0.00402
O9 0.00045 0.00002 -0.00104
O10 0.00146 -0.00002 -0.00419
O11 -0.00329 0.00012 0.00735
O12 0.00163 -0.00017 -0.00443
Na1 0.00004 -0.00005 0.00117
Na2 0.00033 0.00034 -0.00134
Na3 -0.00007 0.00007 0.00190
Na4 -0.00078 -0.00033 -0.00052
Na5 0.00018 0.00002 0.00237
Na6 -0.01562 0.00334 -0.07570
Ag1 0.00026 -0.00069 0.00581
Ag2 0.00128 -0.00021 -0.00633
Ag3 -0.00440 0.00035 0.00247
Ag4 0.00026 0.00006 -0.00504
Ag5 0.00075 -0.00103 0.00019
Ag6 -0.00041 0.00062 0.00202
In1 -0.00269 -0.00015 -0.00099
In2 -0.00116 0.00006 -0.00206
In3 0.00259 -0.00011 -0.00204
In4 -0.01436 -0.00041 0.01711
In5 0.00013 0.00010 0.00155
In6 0.01929 0.00025 0.01814
Hg1 0.00358 0.00190 0.00306
Hg2 0.00304 -0.00022 0.00605
Hg3 -0.00365 -0.00038 -0.00032
Hg4 -0.00531 -0.00083 0.01062
Hg5 0.00225 -0.00187 -0.00208
Hg6 0.00155 0.00188 0.00059

Ag1 moved by 0.00000 -0.01500 0.00000
O1 -0.00049 0.00003 0.00259
O2 0.00005 -0.00005 0.00046
O3 0.00005 0.00022 0.00117
O4 0.00025 0.00041 -0.00098
O5 -0.00034 0.00008 0.00145
O6 -0.00030 -0.00002 0.00049
O7 0.00029 -0.00006 0.00063
O8 -0.00139 -0.00037 -0.00148
O9 0.00080 0.00002 0.00191
O10 0.00003 -0.00001 0.00102
O11 0.00001 0.00003 -0.00034
O12 0.00178 -0.00012 -0.00205
Na1 -0.00012 -0.00005 -0.00096
Na2 0.00047 0.00035 -0.00264
Na3 0.00051 0.00007 -0.00051
Na4 -0.00100 -0.00039 -0.00180
Na5 -0.00025 0.00002 -0.00052
Na6 0.00011 -0.00003 0.00113
Ag1 0.00111 0.02436 0.00671
Ag2 -0.00086 -0.00060 0.00089
Ag3 -0.00467 -0.00832 0.00141
Ag4 0.00049 0.00029 0.00075
Ag5 0.00079 -0.01042 -0.00013
Ag6 -0.00042 0.00022 0.00171
In1 -0.00310 -0.00015 -0.00422
In2 0.00080 0.00008 -0.00026
In3 0.00303 -0.00010 -0.00519
In4 0.00023 -0.00006 -0.00113
In5 0.00011 0.00009 -0.00163
In6 -0.00063 0.00004 -0.00104
Hg1 -0.00083 0.00371 -0.00179
Hg2 0.00304 0.00012 0.00498
Hg3 -0.00383 -0.00048 -0.00037
Hg4 0.00127 -0.00014 0.00201
Hg5 0.00225 -0.00433 -0.00180
Hg6 0.00074 -0.00442 -0.00047

Ag1 moved by 0.00000 0.01500 0.00000
O1 -0.00050 0.00004 0.00257
O2 0.00005 -0.00005 0.00044
O3 0.00007 -0.00004 0.00111
O4 0.00024 0.00046 -0.00098
O5 -0.00034 0.00008 0.00142
O6 -0.00030 -0.00004 0.00046
O7 0.00027 -0.00004 0.00061
O8 -0.00140 -0.00032 -0.00152
O9 0.00081 0.00002 0.00189
O10 0.00003 0.00000 0.00099
O11 0.00001 0.00021 -0.00033
O12 0.00181 -0.00020 -0.00207
Na1 -0.00012 -0.00005 -0.00095
Na2 0.00046 0.00032 -0.00260
Na3 0.00052 0.00007 -0.00049
Na4 -0.00101 -0.00028 -0.00183
Na5 -0.00025 0.00002 -0.00050
Na6 0.00013 -0.00006 0.00119
Ag1 -0.00045 -0.02580 0.00511
Ag2 -0.00089 -0.00012 0.00087
Ag3 -0.00377 0.00908 0.00154
Ag4 0.00050 -0.00026 0.00081
Ag5 0.00033 0.00842 0.00062
Ag6 -0.00031 0.00094 0.00169
In1 -0.00311 -0.00015 -0.00421
In2 0.00078 0.00006 -0.00024
In3 0.00306 -0.00011 -0.00516
In4 0.00024 -0.00005 -0.00109
In5 0.00010 0.00010 -0.00161
In6 -0.00062 0.00003 -0.00101
Hg1 -0.00122 0.00052 -0.00233
Hg2 0.00302 -0.00054 0.00506
Hg3 -0.00381 -0.00018 -0.00041
Hg4 0.00139 -0.00076 0.00198
Hg5 0.00228 0.00057 -0.00234
Hg6 0.00203 0.00813 0.00127

Ag1 moved by -0.01473 0.00282 -0.00003
O1 -0.00057 0.00004 0.00266
O2 -0.00004 -0.00004 0.00060
O3 0.00022 0.00006 0.00104
O4 0.00024 0.00043 -0.00084
O5 -0.00029 0.00007 0.00147
O6 -0.00020 -0.00003 0.00055
O7 0.00018 -0.00005 0.00048
O8 -0.00155 -0.00034 -0.00165
O9 0.00081 0.00002 0.00200
O10 0.00002 0.00000 0.00103
O11 -0.00010 0.00015 0.00022
O12 0.00198 -0.00017 -0.00187
Na1 -0.00013 -0.00005 -0.00104
Na2 0.00039 0.00033 -0.00263
Na3 0.00051 0.00007 -0.00055
Na4 -0.00103 -0.00032 -0.00177
Na5 -0.00024 0.00002 -0.00057
Na6 0.00015 -0.00004 0.00126
Ag1 0.05316 -0.00466 0.01882
Ag2 -0.00129 -0.00032 0.00101
Ag3 -0.02646 0.00139 -0.00222
Ag4 0.00065 -0.00005 0.00072
Ag5 -0.00384 0.00104 0.01335
Ag6 -0.00184 0.00070 0.00290
In1 -0.00311 -0.00015 -0.00436
In2 0.00055 0.00007 -0.00047
In3 0.00322 -0.00011 -0.00519
In4 0.00018 -0.00006 -0.00109
In5 -0.00003 0.00010 -0.00167
In6 -0.00035 0.00003 -0.00102
Hg1 -0.00444 0.00204 -0.01778
Hg2 0.00405 -0.00032 0.00612
Hg3 -0.01916 -0.00029 0.00064
Hg4 0.00069 -0.00050 0.00155
Hg5 0.00148 -0.00149 0.00257
Hg6 -0.00384 0.00244 -0.01430

Ag1 moved by 0.01473 -0.00282 0.00003
O1 -0.00042 0.00004 0.00250
O2 0.00013 -0.00005 0.00030
O3 -0.00011 0.00012 0.00124
O4 0.00026 0.00044 -0.00113
O5 -0.00039 0.00008 0.00140
O6 -0.00041 -0.00002 0.00041
O7 0.00037 -0.00005 0.00076
O8 -0.00124 -0.00035 -0.00134
O9 0.00079 0.00002 0.00180
O10 0.00003 -0.00001 0.00098
O11 0.00012 0.00008 -0.00090
O12 0.00161 -0.00016 -0.00226
Na1 -0.00011 -0.00005 -0.00087
Na2 0.00055 0.00034 -0.00260
Na3 0.00052 0.00007 -0.00045
Na4 -0.00098 -0.00035 -0.00186
Na5 -0.00026 0.00002 -0.00045
Na6 0.00010 -0.00005 0.00108
Ag1 -0.05276 0.00322 -0.00763
Ag2 -0.00046 -0.00041 0.00075
Ag3 0.01885 -0.00086 0.00536
Ag4 0.00034 0.00007 0.00083
Ag5 0.00526 -0.00290 -0.01295
Ag6 0.00112 0.00045 0.00050
In1 -0.00310 -0.00015 -0.00408
In2 0.00103 0.00007 -0.00003
In3 0.00286 -0.00011 -0.00517
In4 0.00028 -0.00005 -0.00113
In5 0.00025 0.00009 -0.00157
In6 -0.00091 0.00003 -0.00102
Hg1 0.00242 0.00221 0.01416
Hg2 0.00199 -0.00010 0.00391
Hg3 0.01051 -0.00038 -0.00137
Hg4 0.00198 -0.00040 0.00242
Hg5 0.00291 -0.00229 -0.00673
Hg6 0.00686 0.00137 0.01508

Ag1 moved by -0.00160 0.00117 -0.01487
O1 -0.00056 0.00004 0.00243
O2 0.00008 -0.00004 0.00028
O3 -0.00003 0.00007 -0.00016
O4 0.00048 0.00043 -0.00080
O5 -0.00042 0.00008 0.00115
O6 -0.00018 -0.00003 0.00018
O7 -0.00027 -0.00006 0.00073
O8 -0.00141 -0.00033 -0.00181
O9 0.00097 0.00002 0.00166
O10 -0.00014 -0.00002 0.00081
O11 0.00026 0.00014 -0.00033
O12 0.00164 -0.00017 -0.00289
Na1 -0.00015 -0.00005 -0.00079
Na2 0.00047 0.00033 -0.00347
Na3 0.00055 0.00007 -0.00029
Na4 -0.00106 -0.00033 -0.00188
Na5 -0.00026 0.00002 -0.00032
Na6 0.00087 -0.00004 0.00118
Ag1 0.01939 -0.00176 0.06973
Ag2 -0.00127 -0.00034 0.00012
Ag3 -0.01210 0.00080 0.00488
Ag4 0.00003 0.00002 0.00026
Ag5 0.01287 -0.00064 -0.01365
Ag6 0.00023 0.00068 0.00091
In1 -0.00348 -0.00015 -0.00400
In2 0.00038 0.00007 -0.00012
In3 0.00330 -0.00011 -0.00490
In4 0.00064 -0.00005 -0.00054
In5 0.00020 0.00010 -0.00122
In6 -0.00059 0.00003 -0.00109
Hg1 -0.01628 0.00243 -0.03307
Hg2 0.00449 -0.00030 0.00628
Hg3 -0.00571 -0.00032 0.00224
Hg4 0.00145 -0.00056 0.00158
Hg5 0.01010 -0.00157 -0.00888
Hg6 -0.01448 0.00154 -0.01421

Ag1 moved by 0.00160 -0.00117 0.01487
O1 -0.00043 0.00004 0.00274
O2 0.00001 -0.00005 0.00062
O3 0.00014 0.00011 0.00242
O4 0.00001 0.00044 -0.00118
O5 -0.00026 0.00007 0.00173
O6 -0.00042 -0.00003 0.00077
O7 0.00082 -0.00005 0.00052
O8 -0.00137 -0.00035 -0.00117
O9 0.00063 0.00001 0.00215
O10 0.00019 0.00000 0.00121
O11 -0.00023 0.00010 -0.00033
O12 0.00193 -0.00016 -0.00122
Na1 -0.00008 -0.00005 -0.00113
Na2 0.00046 0.00034 -0.00178
Na3 0.00048 0.00007 -0.00071
Na4 -0.00093 -0.00034 -0.00175
Na5 -0.00025 0.00002 -0.00070
Na6 -0.00060 -0.00005 0.00116
Ag1 -0.01872 0.00036 -0.05952
Ag2 -0.00049 -0.00038 0.00165
Ag3 0.00303 -0.00007 -0.00216
Ag4 0.00096 0.00001 0.00131
Ag5 -0.01204 -0.00144 0.01419
Ag6 -0.00095 0.00048 0.00248
In1 -0.00271 -0.00015 -0.00444
In2 0.00119 0.00007 -0.00038
In3 0.00277 -0.00010 -0.00546
In4 -0.00016 -0.00006 -0.00168
In5 0.00002 0.00010 -0.00203
In6 -0.00066 0.00003 -0.00096
Hg1 0.01539 0.00180 0.03103
Hg2 0.00155 -0.00012 0.00376
Hg3 -0.00196 -0.00034 -0.00301
Hg4 0.00121 -0.00034 0.00240
Hg5 -0.00534 -0.00216 0.00462
Hg6 0.01682 0.00219 0.01482

Ag2 moved by 0.00000 -0.01500 0.00000
O1 -0.00050 0.00003 0.00258
O2 0.00006 0.00010 0.00041
O3 -0.00022 -0.00225 0.00069
O4 0.00025 0.00043 -0.00097
O5 -0.00034 0.00008 0.00143
O6 -0.00036 -0.00048 0.00049
O7 0.00036 -0.00011 0.00063
O8 -0.00140 -0.00034 -0.00151
O9 0.00081 0.00002 0.00190
O10 0.00007 0.00040 0.00103
O11 0.00008 0.00080 -0.00047
O12 0.00180 -0.00017 -0.00206
Na1 -0.00011 -0.00006 -0.00095
Na2 0.00046 0.00034 -0.00260
Na3 0.00052 0.00007 -0.00051
Na4 -0.00100 -0.00033 -0.00180
Na5 -0.00026 0.00002 -0.00051
Na6 0.00000 0.00162 0.00115
Ag1 0.00035 -0.00096 0.00590
Ag2 -0.00026 0.02717 0.00174
Ag3 -0.00458 0.00129 0.00140
Ag4 -0.00037 -0.01703 0.00063
Ag5 0.00090 0.00038 0.00019
Ag6 -0.00037 0.00049 0.00169
In1 -0.00310 -0.00015 -0.00422
In2 0.00098 0.00179 -0.00026
In3 0.00305 -0.00011 -0.00517
In4 0.00022 0.00027 -0.00113
In5 0.00010 0.00010 -0.00162
In6 -0.00074 0.00015 -0.00100
Hg1 -0.00063 -0.01198 -0.00233
Hg2 0.00304 -0.00030 0.00506
Hg3 -0.00391 -0.00071 -0.00044
Hg4 0.00131 -0.00062 0.00198
Hg5 0.00222 -0.00176 -0.00196
Hg6 0.00158 0.00179 0.00058

Ag2 moved by 0.00000 0.01500 0.00000
O1 -0.00049 0.00004 0.00259
O2 0.00004 -0.00020 0.00046
O3 0.00009 0.00242 0.00121
O4 0.00025 0.00044 -0.00099
O5 -0.00034 0.00007 0.00144
O6 -0.00028 0.00042 0.00048
O7 0.00025 0.00001 0.00061
O8 -0.00139 -0.00035 -0.00148
O9 0.00080 0.00002 0.00190
O10 0.00002 -0.00042 0.00100
O11 -0.00001 -0.00057 -0.00029
O12 0.00179 -0.00016 -0.00206
Na1 -0.00012 -0.00005 -0.00096
Na2 0.00048 0.00033 -0.00262
Na3 0.00051 0.00007 -0.00050
Na4 -0.00101 -0.00034 -0.00182
Na5 -0.00025 0.00001 -0.00051
Na6 0.00015 -0.00171 0.00118
Ag1 0.00035 -0.00048 0.00590
Ag2 -0.00087 -0.02789 0.00148
Ag3 -0.00454 -0.00053 0.00141
Ag4 0.00022 0.01705 0.00077
Ag5 0.00066 -0.00238 -0.00015
Ag6 -0.00036 0.00066 0.00171
In1 -0.00310 -0.00015 -0.00422
In2 0.00073 -0.00165 -0.00024
In3 0.00303 -0.00011 -0.00518
In4 0.00024 -0.00038 -0.00110
In5 0.00011 0.00010 -0.00162
In6 -0.00059 -0.00009 -0.00103
Hg1 -0.00067 0.01621 -0.00263
Hg2 0.00301 -0.00012 0.00497
Hg3 -0.00378 0.00006 -0.00037
Hg4 0.00132 -0.00027 0.00200
Hg5 0.00218 -0.00200 -0.00201
Hg6 0.00157 0.00192 0.00067

Ag2 moved by -0.01473 0.00282 -0.00003
O1 -0.00068 0.00004 0.00367
O2 0.00040 -0.00007 -0.00024
O3 -0.01164 0.00044 -0.02433
O4 0.00021 0.00043 -0.00002
O5 -0.00028 0.00007 0.00255
O6 -0.00301 0.00006 0.00298
O7 0.00408 -0.00004 -0.00012
O8 -0.00145 -0.00035 -0.00057
O9 0.00091 0.00002 0.00273
O10 0.00214 -0.00008 0.00250
O11 -0.00165 0.00003 0.00017
O12 0.00185 -0.00016 -0.00125
Na1 0.00028 -0.00005 -0.00157
Na2 0.00053 0.00034 -0.00305
Na3 0.00046 0.00007 -0.00167
Na4 -0.00111 -0.00034 -0.00224
Na5 -0.00058 0.00002 -0.00128
Na6 -0.01541 -0.00039 0.00083
Ag1 -0.00006 -0.00067 0.00555
Ag2 0.07990 -0.00533 0.03160
Ag3 -0.00412 0.00022 -0.00019
Ag4 -0.03582 0.00318 -0.00484
Ag5 -0.00538 -0.00115 -0.01778
Ag6 -0.00029 0.00065 0.00148
In1 -0.00309 -0.00015 -0.00524
In2 0.00958 -0.00023 0.00538
In3 0.00313 -0.00011 -0.00635
In4 -0.00514 -0.00012 -0.00735
In5 0.00000 0.00010 -0.00272
In6 -0.00442 0.00001 0.00014
Hg1 -0.01163 0.00456 0.01621
Hg2 0.00322 -0.00016 0.00448
Hg3 -0.00372 -0.00031 0.00006
Hg4 -0.00045 -0.00050 0.00168
Hg5 0.00208 -0.00189 -0.00166
Hg6 0.00116 0.00186 0.00046

Ag2 moved by 0.01473 -0.00282 0.00003
O1 -0.00031 0.00004 0.00150
O2 -0.00030 -0.00002 0.00111
O3 0.01164 -0.00018 0.02743
O4 0.00029 0.00043 -0.00195
O5 -0.00041 0.00008 0.00032
O6 0.00237 -0.00011 -0.00201
O7 -0.00348 -0.00006 0.00134
O8 -0.00135 -0.00034 -0.00242
O9 0.00069 0.00002 0.00108
O10 -0.00204 0.00006 -0.00047
O11 0.00166 0.00021 -0.00083
O12 0.00174 -0.00017 -0.00287
Na1 -0.00051 -0.00005 -0.00034
Na2 0.00041 0.00034 -0.00218
Na3 0.00057 0.00007 0.00066
Na4 -0.00089 -0.00033 -0.00138
Na5 0.00008 0.00002 0.00025
Na6 0.01622 0.00034 0.00165
Ag1 0.00076 -0.00078 0.00624
Ag2 -0.08009 0.00438 -0.02925
Ag3 -0.00497 0.00055 0.00301
Ag4 0.03463 -0.00274 0.00608
Ag5 0.00684 -0.00090 0.01710
Ag6 -0.00044 0.00051 0.00192
In1 -0.00312 -0.00015 -0.00320
In2 -0.00784 0.00036 -0.00584
In3 0.00295 -0.00011 -0.00401
In4 0.00555 0.00000 0.00512
In5 0.00021 0.00010 -0.00052
In6 0.00312 0.00005 -0.00216
Hg1 0.00979 -0.00057 -0.02086
Hg2 0.00283 -0.00026 0.00556
Hg3 -0.00396 -0.00035 -0.00087
Hg4 0.00309 -0.00040 0.00226
Hg5 0.00231 -0.00186 -0.00232
Hg6 0.00199 0.00186 0.00081

Ag2 moved by -0.00160 0.00117 -0.01487
O1 -0.00085 0.00004 0.00658
O2 -0.00055 -0.00006 0.00219
O3 -0.02908 -0.00003 -0.05852
O4 0.00050 0.00043 0.00276
O5 -0.00023 0.00008 0.00534
O6 -0.00378 0.00001 0.00709
O7 0.00631 -0.00004 -0.00333
O8 -0.00191 -0.00034 0.00194
O9 0.00104 0.00002 0.00548
O10 0.00387 -0.00004 0.00533
O11 -0.00487 0.00005 -0.00940
O12 0.00198 -0.00016 0.00106
Na1 0.00050 -0.00005 -0.00399
Na2 0.00065 0.00034 -0.00421
Na3 0.00030 0.00007 -0.00425
Na4 -0.00122 -0.00033 -0.00347
Na5 -0.00062 0.00002 -0.00351
Na6 -0.00722 -0.00018 0.00894
Ag1 0.00044 -0.00069 0.00506
Ag2 0.03710 -0.00245 0.14436
Ag3 -0.00481 0.00032 0.00207
Ag4 -0.00900 0.00132 0.01263
Ag5 -0.02166 -0.00088 -0.04044
Ag6 -0.00006 0.00055 0.00136
In1 -0.00326 -0.00015 -0.00837
In2 0.01851 -0.00013 -0.01705
In3 0.00330 -0.00011 -0.00961
In4 -0.01110 -0.00008 -0.01401
In5 0.00005 0.00010 -0.00564
In6 -0.00197 0.00002 -0.00102
Hg1 0.02368 0.00342 -0.02752
Hg2 0.00267 -0.00017 0.00372
Hg3 -0.00378 -0.00024 -0.00135
Hg4 0.00125 -0.00051 0.00153
Hg5 0.00178 -0.00193 -0.00204
Hg6 0.00203 0.00179 0.00027

Ag2 moved by 0.00160 -0.00117 0.01487
O1 -0.00014 0.00004 -0.00143
O2 0.00065 -0.00004 -0.00128
O3 0.03200 0.00031 0.06573
O4 -0.00001 0.00043 -0.00474
O5 -0.00046 0.00007 -0.00249
O6 0.00318 -0.00007 -0.00619
O7 -0.00580 -0.00006 0.00454
O8 -0.00087 -0.00035 -0.00494
O9 0.00057 0.00002 -0.00169
O10 -0.00381 0.00002 -0.00331
O11 0.00476 0.00018 0.00887
O12 0.00160 -0.00016 -0.00518
Na1 -0.00074 -0.00005 0.00209
Na2 0.00028 0.00034 -0.00101
Na3 0.00073 0.00007 0.00326
Na4 -0.00079 -0.00034 -0.00015
Na5 0.00012 0.00002 0.00249
Na6 0.00746 0.00010 -0.00667
Ag1 0.00026 -0.00075 0.00669
Ag2 -0.04107 0.00142 -0.14477
Ag3 -0.00429 0.00044 0.00070
Ag4 0.01014 -0.00125 -0.01091
Ag5 0.02170 -0.00115 0.03788
Ag6 -0.00066 0.00061 0.00203
In1 -0.00295 -0.00015 -0.00007
In2 -0.01728 0.00028 0.01692
In3 0.00279 -0.00011 -0.00074
In4 0.01172 -0.00003 0.01200
In5 0.00016 0.00010 0.00240
In6 0.00075 0.00004 -0.00100
Hg1 -0.02458 0.00096 0.02262
Hg2 0.00338 -0.00025 0.00632
Hg3 -0.00392 -0.00042 0.00053
Hg4 0.00140 -0.00039 0.00245
Hg5 0.00260 -0.00183 -0.00193
Hg6 0.00112 0.00192 0.00098

Ag3 moved by 0.00000 -0.01500 0.00000
O1 -0.00050 0.00004 0.00257
O2 0.00005 -0.00004 0.00044
O3 0.00005 -0.00012 0.00112
O4 0.00024 0.00049 -0.00097
O5 -0.00034 0.00007 0.00142
O6 -0.00030 -0.00003 0.00046
O7 0.00027 -0.00002 0.00063
O8 -0.00140 -0.00035 -0.00154
O9 0.00081 0.00002 0.00189
O10 0.00002 0.00000 0.00100
O11 0.00001 0.00014 -0.00035
O12 0.00181 -0.00020 -0.00206
Na1 -0.00012 -0.00005 -0.00095
Na2 0.00046 0.00035 -0.00259
Na3 0.00052 0.00007 -0.00049
Na4 -0.00101 -0.00033 -0.00180
Na5 -0.00025 0.00002 -0.00050
Na6 0.00015 -0.00004 0.00120
Ag1 -0.00051 -0.00943 0.00563
Ag2 -0.00087 0.00055 0.00090
Ag3 -0.00414 0.02876 0.00216
Ag4 0.00048 0.00039 0.00081
Ag5 0.00075 -0.00165 -0.00002
Ag6 -0.00024 -0.01178 0.00146
In1 -0.00311 -0.00016 -0.00422
In2 0.00079 0.00008 -0.00022
In3 0.00307 -0.00011 -0.00515
In4 0.00025 -0.00005 -0.00109
In5 0.00009 0.00010 -0.00160
In6 -0.00064 0.00004 -0.00101
Hg1 -0.00078 -0.00624 -0.00235
Hg2 0.00312 0.00018 0.00509
Hg3 -0.00379 -0.00036 -0.00036
Hg4 0.00133 -0.00097 0.00200
Hg5 0.00216 -0.00166 -0.00205
Hg6 0.00159 0.00227 0.00054

Ag3 moved by 0.00000 0.01500 0.00000
O1 -0.00049 0.00003 0.00259
O2 0.00004 -0.00005 0.00046
O3 0.00006 0.00030 0.00116
O4 0.00026 0.00037 -0.00100
O5 -0.00035 0.00008 0.00145
O6 -0.00030 -0.00002 0.00049
O7 0.00028 -0.00008 0.00061
O8 -0.00139 -0.00034 -0.00145
O9 0.00080 0.00002 0.00191
O10 0.00003 -0.00002 0.00102
O11 0.00002 0.00010 -0.00032
O12 0.00177 -0.00013 -0.00206
Na1 -0.00012 -0.00005 -0.00096
Na2 0.00048 0.00033 -0.00263
Na3 0.00051 0.00007 -0.00051
Na4 -0.00100 -0.00034 -0.00181
Na5 -0.00025 0.00002 -0.00052
Na6 0.00011 -0.00005 0.00114
Ag1 0.00052 0.00798 0.00601
Ag2 -0.00089 -0.00127 0.00087
Ag3 -0.00442 -0.02801 0.00077
Ag4 0.00051 -0.00037 0.00075
Ag5 0.00073 -0.00035 -0.00004
Ag6 -0.00001 0.01294 0.00119
In1 -0.00309 -0.00014 -0.00421
In2 0.00079 0.00005 -0.00027
In3 0.00302 -0.00011 -0.00520
In4 0.00022 -0.00006 -0.00113
In5 0.00013 0.00010 -0.00163
In6 -0.00061 0.00002 -0.00103
Hg1 -0.00158 0.01047 -0.00103
Hg2 0.00293 -0.00060 0.00493
Hg3 -0.00397 -0.00030 -0.00043
Hg4 0.00142 0.00008 0.00205
Hg5 0.00229 -0.00210 -0.00185
Hg6 0.00155 0.00144 0.00070

Ag3 moved by -0.01473 0.00282 -0.00003
O1 -0.00053 0.00004 0.00242
O2 0.00009 -0.00005 0.00019
O3 0.00017 0.00013 0.00150
O4 0.00029 0.00042 -0.00098
O5 -0.00037 0.00008 0.00122
O6 -0.00045 -0.00002 0.00029
O7 0.00054 -0.00006 0.00017
O8 -0.00145 -0.00034 -0.00173
O9 0.00087 0.00002 0.00169
O10 0.00014 -0.00001 0.00082
O11 -0.00040 0.00010 -0.00086
O12 0.00184 -0.00016 -0.00249
Na1 -0.00011 -0.00005 -0.00078
Na2 0.00055 0.00033 -0.00264
Na3 0.00052 0.00007 -0.00034
Na4 -0.00119 -0.00033 -0.00174
Na5 -0.00026 0.00002 -0.00034
Na6 -0.00027 -0.00005 0.00104
Ag1 -0.02304 0.00058 0.00069
Ag2 -0.00047 -0.00056 0.00059
Ag3 0.05152 -0.00491 -0.01217
Ag4 0.00168 -0.00006 0.00121
Ag5 -0.00125 -0.00084 0.00110
Ag6 -0.00602 0.00263 0.01744
In1 -0.00325 -0.00015 -0.00404
In2 0.00110 0.00006 0.00005
In3 0.00316 -0.00011 -0.00497
In4 0.00002 -0.00006 -0.00106
In5 0.00014 0.00010 -0.00134
In6 -0.00072 0.00003 -0.00064
Hg1 -0.00474 0.00425 0.01208
Hg2 0.00327 -0.00024 0.00509
Hg3 -0.02468 -0.00002 -0.00032
Hg4 0.00049 -0.00049 -0.00160
Hg5 0.00216 -0.00202 -0.00915
Hg6 0.00068 0.00165 -0.00042

Ag3 moved by 0.01473 -0.00282 0.00003
O1 -0.00046 0.00004 0.00275
O2 0.00000 -0.00005 0.00071
O3 -0.00005 0.00004 0.00077
O4 0.00021 0.00045 -0.00099
O5 -0.00032 0.00008 0.00165
O6 -0.00015 -0.00003 0.00066
O7 0.00001 -0.00004 0.00107
O8 -0.00134 -0.00034 -0.00127
O9 0.00074 0.00002 0.00211
O10 -0.00008 -0.00001 0.00119
O11 0.00042 0.00014 0.00019
O12 0.00174 -0.00017 -0.00163
Na1 -0.00012 -0.00005 -0.00113
Na2 0.00039 0.00034 -0.00259
Na3 0.00051 0.00007 -0.00066
Na4 -0.00081 -0.00034 -0.00188
Na5 -0.00024 0.00002 -0.00068
Na6 0.00052 -0.00004 0.00129
Ag1 0.02224 -0.00180 0.01078
Ag2 -0.00130 -0.00017 0.00120
Ag3 -0.06075 0.00547 0.01548
Ag4 -0.00068 0.00009 0.00034
Ag5 0.00275 -0.00117 -0.00115
Ag6 0.00535 -0.00165 -0.01455
In1 -0.00295 -0.00015 -0.00439
In2 0.00048 0.00008 -0.00054
In3 0.00293 -0.00011 -0.00539
In4 0.00045 -0.00005 -0.00115
In5 0.00007 0.00010 -0.00190
In6 -0.00053 0.00003 -0.00141
Hg1 0.00275 0.00012 -0.01567
Hg2 0.00277 -0.00018 0.00494
Hg3 0.01851 -0.00060 -0.00058
Hg4 0.00221 -0.00043 0.00571
Hg5 0.00229 -0.00175 0.00506
Hg6 0.00245 0.00206 0.00165

Ag3 moved by -0.00160 0.00117 -0.01487
O1 -0.00044 0.00004 0.00246
O2 0.00001 -0.00005 0.00037
O3 0.00007 0.00011 -0.00003
O4 0.00057 0.00043 -0.00090
O5 -0.00059 0.00007 0.00126
O6 -0.00011 -0.00003 0.00020
O7 0.00043 -0.00006 0.00018
O8 -0.00205 -0.00034 -0.00113
O9 0.00096 0.00001 0.00152
O10 -0.00009 0.00000 0.00071
O11 -0.00054 0.00011 0.00000
O12 0.00195 -0.00016 -0.00361
Na1 -0.00018 -0.00005 -0.00080
Na2 0.00163 0.00034 -0.00243
Na3 0.00052 0.00007 -0.00031
Na4 -0.00205 -0.00034 -0.00194
Na5 -0.00019 0.00002 -0.00029
Na6 -0.00016 -0.00005 0.00012
Ag1 -0.00592 -0.00014 0.00933
Ag2 -0.00245 -0.00044 0.00171
Ag3 -0.01229 -0.00115 0.05697
Ag4 0.00247 -0.00004 0.00116
Ag5 0.00089 -0.00083 0.00030
Ag6 0.01499 0.00168 -0.01705
In1 -0.00370 -0.00015 -0.00402
In2 0.00033 0.00007 -0.00033
In3 0.00300 -0.00010 -0.00526
In4 0.00035 -0.00006 -0.00077
In5 0.00078 0.00010 -0.00098
In6 -0.00028 0.00003 -0.00065
Hg1 0.01522 0.00190 -0.01984
Hg2 0.00264 -0.00027 0.00388
Hg3 -0.00396 -0.00028 0.00324
Hg4 -0.00639 -0.00037 -0.00136
Hg5 -0.00689 -0.00194 -0.02214
Hg6 0.00148 0.00186 0.00045

Ag3 moved by 0.00160 -0.00117 0.01487
O1 -0.00055 0.00004 0.00270
O2 0.00008 -0.00005 0.00053
O3 0.00005 0.00007 0.00229
O4 -0.00008 0.00043 -0.00108
O5 -0.00010 0.00008 0.00161
O6 -0.00048 -0.00003 0.00075
O7 0.00010 -0.00005 0.00104
O8 -0.00074 -0.00035 -0.00187
O9 0.00064 0.00002 0.00227
O10 0.00015 -0.00002 0.00130
O11 0.00057 0.00013 -0.00065
O12 0.00163 -0.00017 -0.00051
Na1 -0.00005 -0.00005 -0.00111
Na2 -0.00070 0.00033 -0.00280
Na3 0.00051 0.00007 -0.00068
Na4 0.00005 -0.00033 -0.00170
Na5 -0.00031 0.00002 -0.00072
Na6 0.00042 -0.00004 0.00224
Ag1 0.00661 -0.00128 0.00255
Ag2 0.00069 -0.00029 0.00006
Ag3 0.00348 0.00184 -0.05321
Ag4 -0.00148 0.00006 0.00038
Ag5 0.00060 -0.00118 -0.00036
Ag6 -0.01488 -0.00040 0.01968
In1 -0.00249 -0.00015 -0.00440
In2 0.00124 0.00007 -0.00016
In3 0.00307 -0.00011 -0.00509
In4 0.00012 -0.00005 -0.00143
In5 -0.00056 0.00009 -0.00226
In6 -0.00096 0.00003 -0.00139
Hg1 -0.01796 0.00228 0.01664
Hg2 0.00340 -0.00015 0.00613
Hg3 -0.00379 -0.00037 -0.00409
Hg4 0.00934 -0.00053 0.00553
Hg5 0.01075 -0.00183 0.01700
Hg6 0.00164 0.00185 0.00081

Ag4 moved by 0.00000 -0.01500 0.00000
O1 -0.00050 0.00004 0.00259
O2 0.00004 -0.00043 0.00045
O3 0.00008 -0.00040 0.00117
O4 0.00025 0.00045 -0.00098
O5 -0.00034 0.00007 0.00143
O6 -0.00030 0.00018 0.00048
O7 0.00029 0.00040 0.00059
O8 -0.00140 -0.00035 -0.00149
O9 0.00081 0.00001 0.00190
O10 0.00003 0.00005 0.00100
O11 -0.00007 -0.00151 -0.00099
O12 0.00179 -0.00016 -0.00207
Na1 -0.00012 -0.00005 -0.00096
Na2 0.00049 0.00034 -0.00263
Na3 0.00051 0.00007 -0.00050
Na4 -0.00103 -0.00034 -0.00183
Na5 -0.00025 0.00001 -0.00051
Na6 0.00015 0.00046 0.00116
Ag1 0.00034 -0.00045 0.00592
Ag2 -0.00052 -0.01740 0.00096
Ag3 -0.00455 0.00076 0.00138
Ag4 0.00027 0.03555 0.00275
Ag5 0.00112 -0.00884 -0.00091
Ag6 -0.00037 0.00059 0.00172
In1 -0.00311 -0.00015 -0.00422
In2 0.00080 0.00008 -0.00023
In3 0.00304 -0.00011 -0.00518
In4 0.00022 -0.00001 -0.00110
In5 0.00011 0.00010 -0.00162
In6 -0.00059 0.00034 -0.00104
Hg1 -0.00098 0.00164 -0.00202
Hg2 0.00304 -0.00015 0.00497
Hg3 -0.00379 -0.00005 -0.00032
Hg4 0.00074 -0.01062 0.00145
Hg5 0.00222 -0.00202 -0.00201
Hg6 0.00156 0.00189 0.00067

Ag4 moved by 0.00000 0.01500 0.00000
O1 -0.00050 0.00004 0.00258
O2 0.00004 0.00034 0.00046
O3 0.00006 0.00057 0.00111
O4 0.00025 0.00042 -0.00099
O5 -0.00034 0.00008 0.00144
O6 -0.00029 -0.00024 0.00048
O7 0.00027 -0.00050 0.00061
O8 -0.00139 -0.00034 -0.00150
O9 0.00080 0.00002 0.00191
O10 0.00002 -0.00007 0.00101
O11 0.00003 0.00173 -0.00015
O12 0.00179 -0.00017 -0.00204
Na1 -0.00012 -0.00005 -0.00096
Na2 0.00045 0.00034 -0.00260
Na3 0.00051 0.00007 -0.00050
Na4 -0.00098 -0.00033 -0.00180
Na5 -0.00025 0.00002 -0.00051
Na6 0.00012 -0.00055 0.00118
Ag1 0.00035 -0.00100 0.00586
Ag2 -0.00004 0.01668 0.00099
Ag3 -0.00455 0.00000 0.00143
Ag4 0.00000 -0.03550 0.00040
Ag5 0.00068 0.00683 0.00024
Ag6 -0.00036 0.00057 0.00168
In1 -0.00309 -0.00015 -0.00422
In2 0.00076 0.00006 -0.00026
In3 0.00304 -0.00011 -0.00518
In4 0.00024 -0.00010 -0.00111
In5 0.00010 0.00010 -0.00163
In6 -0.00061 -0.00028 -0.00102
Hg1 -0.00101 0.00259 -0.00197
Hg2 0.00301 -0.00027 0.00505
Hg3 -0.00389 -0.00061 -0.00047
Hg4 0.00112 0.00972 0.00185
Hg5 0.00218 -0.00173 -0.00197
Hg6 0.00158 0.00182 0.00059

Ag4 moved by -0.01473 0.00282 -0.00003
O1 -0.00048 0.00004 0.00265
O2 -0.00062 0.00003 0.00094
O3 -0.00065 0.00016 0.00056
O4 0.00023 0.00043 -0.00101
O5 -0.00032 0.00008 0.00141
O6 -0.00006 -0.00007 0.00057
O7 0.00066 -0.00013 -0.00045
O8 -0.00132 -0.00034 -0.00154
O9 0.00076 0.00002 0.00195
O10 0.00023 -0.00002 0.00059
O11 -0.00078 0.00039 -0.01176
O12 0.00175 -0.00017 -0.00207
Na1 -0.00013 -0.00005 -0.00107
Na2 0.00044 0.00034 -0.00264
Na3 0.00042 0.00007 -0.00052
Na4 -0.00096 -0.00033 -0.00187
Na5 -0.00014 0.00002 -0.00048
Na6 -0.00545 -0.00013 0.00203
Ag1 0.00051 -0.00078 0.00540
Ag2 -0.03503 0.00234 -0.00464
Ag3 -0.00339 0.00029 0.00325
Ag4 0.06395 -0.00639 0.02268
Ag5 0.00108 0.00061 0.00806
Ag6 -0.00032 0.00061 0.00148
In1 -0.00306 -0.00015 -0.00423
In2 -0.00043 0.00007 -0.00215
In3 0.00300 -0.00011 -0.00519
In4 -0.00111 -0.00006 -0.00079
In5 0.00011 0.00010 -0.00161
In6 0.00114 -0.00002 0.00166
Hg1 -0.00306 0.00212 -0.00098
Hg2 0.00301 -0.00024 0.00475
Hg3 -0.00406 -0.00039 -0.00026
Hg4 -0.01939 0.00153 -0.01430
Hg5 0.00236 -0.00185 -0.00148
Hg6 0.00115 0.00199 0.00101

Ag4 moved by 0.01473 -0.00282 0.00003
O1 -0.00052 0.00004 0.00252
O2 0.00070 -0.00012 -0.00003
O3 0.00082 0.00001 0.00174
O4 0.00027 0.00043 -0.00095
O5 -0.00036 0.00007 0.00147
O6 -0.00052 0.00001 0.00040
O7 -0.00012 0.00003 0.00166
O8 -0.00147 -0.00035 -0.00145
O9 0.00085 0.00002 0.00186
O10 -0.00017 0.00000 0.00142
O11 0.00069 -0.00013 0.01080
O12 0.00184 -0.00016 -0.00204
Na1 -0.00010 -0.00005 -0.00085
Na2 0.00050 0.00034 -0.00259
Na3 0.00061 0.00007 -0.00049
Na4 -0.00105 -0.00034 -0.00176
Na5 -0.00036 0.00002 -0.00055
Na6 0.00551 0.00003 0.00037
Ag1 0.00020 -0.00067 0.00637
Ag2 0.03544 -0.00348 0.00676
Ag3 -0.00574 0.00046 -0.00043
Ag4 -0.06406 0.00668 -0.02006
Ag5 0.00043 -0.00271 -0.00840
Ag6 -0.00040 0.00055 0.00193
In1 -0.00315 -0.00015 -0.00424
In2 0.00196 0.00006 0.00166
In3 0.00309 -0.00011 -0.00519
In4 0.00156 -0.00005 -0.00140
In5 0.00011 0.00010 -0.00165
In6 -0.00232 0.00008 -0.00368
Hg1 0.00108 0.00211 -0.00303
Hg2 0.00304 -0.00018 0.00527
Hg3 -0.00362 -0.00026 -0.00052
Hg4 0.02127 -0.00218 0.01734
Hg5 0.00204 -0.00191 -0.00250
Hg6 0.00199 0.00172 0.00025

Ag4 moved by -0.00160 0.00117 -0.01487
O1 -0.00053 0.00004 0.00640
O2 -0.00299 -0.00001 0.00715
O3 0.00197 0.00011 -0.00788
O4 0.00060 0.00042 0.00280
O5 -0.00034 0.00008 0.00476
O6 0.00457 -0.00005 0.00416
O7 -0.00578 -0.00009 -0.00237
O8 -0.00188 -0.00034 0.00168
O9 0.00079 0.00002 0.00569
O10 -0.00153 -0.00001 0.00261
O11 -0.00349 0.00005 -0.04860
O12 0.00189 -0.00016 0.00073
Na1 -0.00041 -0.00005 -0.00457
Na2 0.00079 0.00034 -0.00414
Na3 0.00022 0.00007 -0.00326
Na4 -0.00143 -0.00034 -0.00337
Na5 0.00036 0.00002 -0.00338
Na6 0.00189 -0.00008 0.00680
Ag1 0.00032 -0.00077 0.00531
Ag2 -0.01030 0.00084 0.01254
Ag3 -0.00400 0.00038 0.00195
Ag4 0.02883 -0.00165 0.09280
Ag5 0.01277 -0.00095 -0.01802
Ag6 -0.00029 0.00058 0.00139
In1 -0.00356 -0.00015 -0.00849
In2 -0.01264 0.00008 -0.01129
In3 0.00325 -0.00011 -0.00930
In4 0.00095 -0.00006 0.00005
In5 0.00040 0.00010 -0.00523
In6 0.01243 0.00000 -0.00992
Hg1 -0.00021 0.00220 -0.00197
Hg2 0.00307 -0.00018 0.00375
Hg3 -0.00425 -0.00037 -0.00278
Hg4 -0.02520 0.00010 -0.01471
Hg5 0.00211 -0.00187 -0.00191
Hg6 0.00162 0.00183 0.00060

Ag4 moved by 0.00160 -0.00117 0.01487
O1 -0.00047 0.00004 -0.00127
O2 0.00310 -0.00008 -0.00632
O3 -0.00188 0.00006 0.01025
O4 -0.00011 0.00044 -0.00479
O5 -0.00034 0.00008 -0.00193
O6 -0.00520 -0.00001 -0.00323
O7 0.00639 -0.00001 0.00366
O8 -0.00091 -0.00035 -0.00471
O9 0.00082 0.00002 -0.00193
O10 0.00161 0.00000 -0.00061
O11 0.00442 0.00026 0.05258
O12 0.00169 -0.00017 -0.00488
Na1 0.00018 -0.00005 0.00269
Na2 0.00015 0.00034 -0.00107
Na3 0.00081 0.00007 0.00229
Na4 -0.00058 -0.00033 -0.00024
Na5 -0.00087 0.00002 0.00239
Na6 -0.00162 -0.00001 -0.00453
Ag1 0.00039 -0.00068 0.00646
Ag2 0.00839 -0.00161 -0.01095
Ag3 -0.00513 0.00038 0.00086
Ag4 -0.02819 0.00146 -0.09476
Ag5 -0.01064 -0.00099 0.01705
Ag6 -0.00044 0.00058 0.00203
In1 -0.00264 -0.00015 0.00008
In2 0.01443 0.00005 0.01109
In3 0.00284 -0.00011 -0.00103
In4 -0.00047 -0.00005 -0.00225
In5 -0.00019 0.00010 0.00201
In6 -0.01392 0.00007 0.00808
Hg1 -0.00177 0.00203 -0.00200
Hg2 0.00299 -0.00024 0.00630
Hg3 -0.00345 -0.00029 0.00191
Hg4 0.02681 -0.00087 0.01817
Hg5 0.00228 -0.00189 -0.00208
Hg6 0.00153 0.00188 0.00066

Ag5 moved by 0.00000 -0.01500 0.00000
O1 -0.00049 0.00005 0.00260
O2 0.00004 -0.00008 0.00047
O3 0.00005 0.00067 0.00107
O4 0.00026 0.00058 -0.00096
O5 -0.00035 0.00007 0.00145
O6 -0.00028 0.00002 0.00049
O7 0.00025 -0.00002 0.00061
O8 -0.00142 -0.00037 -0.00147
O9 0.00081 0.00002 0.00191
O10 0.00002 -0.00002 0.00101
O11 0.00003 -0.00059 -0.00023
O12 0.00179 -0.00015 -0.00207
Na1 -0.00012 -0.00005 -0.00097
Na2 0.00050 0.00034 -0.00262
Na3 0.00051 0.00007 -0.00051
Na4 -0.00102 -0.00037 -0.00182
Na5 -0.00025 0.00002 -0.00052
Na6 0.00014 -0.00004 0.00119
Ag1 0.00075 -0.01014 0.00523
Ag2 -0.00080 0.00102 0.00100
Ag3 -0.00450 -0.00027 0.00152
Ag4 0.00054 -0.00782 0.00047
Ag5 0.00059 0.02474 0.00095
Ag6 -0.00033 0.00119 0.00172
In1 -0.00311 -0.00016 -0.00424
In2 0.00075 0.00010 -0.00027
In3 0.00304 -0.00011 -0.00521
In4 0.00024 -0.00009 -0.00110
In5 0.00012 0.00010 -0.00163
In6 -0.00059 0.00003 -0.00103
Hg1 -0.00135 -0.00008 -0.00212
Hg2 0.00301 0.00032 0.00505
Hg3 -0.00392 -0.00828 -0.00065
Hg4 0.00133 -0.00111 0.00197
Hg5 0.00218 -0.00189 -0.00204
Hg6 0.00159 0.00231 0.00073

Ag5 moved by 0.00000 0.01500 0.00000
O1 -0.00050 0.00003 0.00256
O2 0.00006 -0.00002 0.00042
O3 0.00007 -0.00049 0.00122
O4 0.00023 0.00029 -0.00101
O5 -0.00034 0.00008 0.00141
O6 -0.00033 -0.00008 0.00046
O7 0.00031 -0.00008 0.00062
O8 -0.00137 -0.00032 -0.00153
O9 0.00080 0.00002 0.00189
O10 0.00004 0.00000 0.00100
O11 -0.00002 0.00082 -0.00046
O12 0.00180 -0.00018 -0.00205
Na1 -0.00012 -0.00005 -0.00094
Na2 0.00044 0.00033 -0.00261
Na3 0.00052 0.00007 -0.00049
Na4 -0.00098 -0.00030 -0.00181
Na5 -0.00026 0.00002 -0.00050
Na6 0.00011 -0.00005 0.00115
Ag1 0.00035 0.00870 0.00594
Ag2 -0.00108 -0.00174 0.00052
Ag3 -0.00459 0.00103 0.00128
Ag4 0.00018 0.00785 0.00170
Ag5 0.00104 -0.02675 -0.00031
Ag6 -0.00039 -0.00003 0.00170
In1 -0.00309 -0.00014 -0.00421
In2 0.00084 0.00004 -0.00020
In3 0.00305 -0.00010 -0.00516
In4 0.00023 -0.00002 -0.00110
In5 0.00009 0.00010 -0.00162
In6 -0.00067 0.00003 -0.00099
Hg1 -0.00031 0.00431 -0.00179
Hg2 0.00304 -0.00073 0.00496
Hg3 -0.00427 0.00762 -0.00069
Hg4 0.00137 0.00021 0.00202
Hg5 0.00222 -0.00186 -0.00193
Hg6 0.00153 0.00139 0.00052

Ag5 moved by -0.01473 0.00282 -0.00003
O1 -0.00048 0.00003 0.00260
O2 -0.00003 -0.00004 0.00050
O3 0.00076 0.00000 0.00262
O4 0.00010 0.00040 -0.00121
O5 -0.00027 0.00008 0.00150
O6 -0.00043 -0.00004 0.00061
O7 0.00074 -0.00006 0.00018
O8 -0.00128 -0.00034 -0.00155
O9 0.00070 0.00002 0.00200
O10 0.00023 -0.00001 0.00107
O11 -0.00085 0.00028 -0.00064
O12 0.00180 -0.00017 -0.00169
Na1 -0.00010 -0.00005 -0.00101
Na2 0.00024 0.00033 -0.00263
Na3 0.00049 0.00007 -0.00057
Na4 -0.00081 -0.00033 -0.00179
Na5 -0.00025 0.00002 -0.00057
Na6 -0.00092 -0.00005 0.00127
Ag1 -0.00415 0.00120 0.01852
Ag2 -0.00697 -0.00049 -0.01982
Ag3 -0.00657 0.00051 0.00174
Ag4 0.00084 0.00176 0.01257
Ag5 0.05690 -0.00609 0.01164
Ag6 0.00071 0.00056 0.00240
In1 -0.00286 -0.00015 -0.00423
In2 0.00120 0.00006 -0.00054
In3 0.00295 -0.00011 -0.00517
In4 -0.00024 -0.00005 -0.00145
In5 -0.00003 0.00010 -0.00177
In6 -0.00053 0.00003 -0.00064
Hg1 -0.01509 0.00209 -0.00454
Hg2 0.00331 -0.00029 0.00503
Hg3 -0.01511 0.00129 -0.01875
Hg4 -0.01783 -0.00037 0.00552
Hg5 0.00217 -0.00189 -0.00163
Hg6 0.00169 0.00166 0.00041

Ag5 moved by 0.01473 -0.00282 0.00003
O1 -0.00051 0.00004 0.00256
O2 0.00013 -0.00006 0.00040
O3 -0.00064 0.00018 -0.00031
O4 0.00039 0.00046 -0.00077
O5 -0.00041 0.00007 0.00136
O6 -0.00017 -0.00002 0.00034
O7 -0.00018 -0.00004 0.00105
O8 -0.00150 -0.00035 -0.00145
O9 0.00091 0.00002 0.00180
O10 -0.00016 -0.00001 0.00095
O11 0.00088 -0.00005 -0.00006
O12 0.00178 -0.00016 -0.00242
Na1 -0.00014 -0.00005 -0.00090
Na2 0.00069 0.00034 -0.00259
Na3 0.00054 0.00007 -0.00042
Na4 -0.00119 -0.00034 -0.00184
Na5 -0.00026 0.00002 -0.00045
Na6 0.00117 -0.00004 0.00107
Ag1 0.00494 -0.00280 -0.00723
Ag2 0.00524 -0.00020 0.02206
Ag3 -0.00255 0.00025 0.00106
Ag4 0.00019 -0.00162 -0.01071
Ag5 -0.05491 0.00401 -0.01184
Ag6 -0.00144 0.00059 0.00098
In1 -0.00333 -0.00015 -0.00422
In2 0.00040 0.00007 0.00007
In3 0.00313 -0.00011 -0.00520
In4 0.00071 -0.00006 -0.00075
In5 0.00024 0.00010 -0.00149
In6 -0.00074 0.00003 -0.00138
Hg1 0.01402 0.00206 0.00083
Hg2 0.00274 -0.00013 0.00502
Hg3 0.00708 -0.00176 0.01724
Hg4 0.01929 -0.00056 -0.00126
Hg5 0.00224 -0.00187 -0.00235
Hg6 0.00144 0.00205 0.00085

Ag5 moved by -0.00160 0.00117 -0.01487
O1 -0.00046 0.00003 0.00267
O2 0.00033 -0.00004 0.00016
O3 0.00039 0.00010 0.00421
O4 0.00021 0.00043 -0.00104
O5 -0.00036 0.00008 0.00161
O6 -0.00088 -0.00003 0.00077
O7 0.00064 -0.00005 0.00123
O8 -0.00127 -0.00035 -0.00124
O9 0.00080 0.00002 0.00196
O10 0.00034 -0.00001 0.00137
O11 0.00099 0.00016 -0.00302
O12 0.00166 -0.00016 -0.00190
Na1 -0.00004 -0.00005 -0.00096
Na2 0.00041 0.00033 -0.00282
Na3 0.00053 0.00007 -0.00064
Na4 -0.00087 -0.00034 -0.00207
Na5 -0.00034 0.00002 -0.00060
Na6 -0.00013 -0.00004 0.00097
Ag1 0.01340 -0.00031 -0.00837
Ag2 -0.01833 -0.00030 -0.03742
Ag3 -0.00364 0.00045 0.00165
Ag4 0.00843 0.00005 -0.01594
Ag5 0.01831 -0.00243 0.08122
Ag6 0.00049 0.00055 0.00229
In1 -0.00302 -0.00015 -0.00428
In2 0.00232 0.00007 -0.00006
In3 0.00290 -0.00011 -0.00533
In4 0.00004 -0.00005 -0.00164
In5 0.00014 0.00010 -0.00181
In6 -0.00186 0.00003 -0.00147
Hg1 -0.00745 0.00229 0.00177
Hg2 0.00270 -0.00023 0.00428
Hg3 -0.02381 0.00032 -0.01701
Hg4 0.00350 -0.00029 0.00497
Hg5 0.00266 -0.00194 -0.00179
Hg6 0.00129 0.00178 -0.00175

Ag5 moved by 0.00160 -0.00117 0.01487
O1 -0.00053 0.00004 0.00250
O2 -0.00024 -0.00005 0.00075
O3 -0.00026 0.00008 -0.00190
O4 0.00029 0.00044 -0.00093
O5 -0.00033 0.00008 0.00126
O6 0.00028 -0.00003 0.00019
O7 -0.00008 -0.00005 0.00000
O8 -0.00152 -0.00034 -0.00176
O9 0.00081 0.00002 0.00185
O10 -0.00028 -0.00001 0.00064
O11 -0.00097 0.00007 0.00237
O12 0.00192 -0.00017 -0.00221
Na1 -0.00019 -0.00005 -0.00096
Na2 0.00052 0.00034 -0.00240
Na3 0.00050 0.00007 -0.00036
Na4 -0.00113 -0.00033 -0.00155
Na5 -0.00016 0.00002 -0.00043
Na6 0.00037 -0.00004 0.00137
Ag1 -0.01206 -0.00107 0.01953
Ag2 0.01800 -0.00041 0.04167
Ag3 -0.00548 0.00031 0.00118
Ag4 -0.00811 -0.00008 0.01839
Ag5 -0.01742 0.00032 -0.08334
Ag6 -0.00123 0.00061 0.00109
In1 -0.00318 -0.00015 -0.00416
In2 -0.00073 0.00007 -0.00044
In3 0.00318 -0.00011 -0.00503
In4 0.00042 -0.00006 -0.00058
In5 0.00007 0.00010 -0.00144
In6 0.00061 0.00003 -0.00057
Hg1 0.00550 0.00193 -0.00579
Hg2 0.00334 -0.00019 0.00576
Hg3 0.01520 -0.00088 0.01556
Hg4 -0.00075 -0.00061 -0.00104
Hg5 0.00176 -0.00182 -0.00219
Hg6 0.00186 0.00194 0.00295

Ag6 moved by 0.00000 -0.01500 0.00000
O1 -0.00049 0.00007 0.00259
O2 0.00006 -0.00006 0.00045
O3 0.00004 0.00011 0.00120
O4 0.00027 0.00100 -0.00096
O5 -0.00035 0.00007 0.00144
O6 -0.00032 -0.00002 0.00049
O7 0.00031 -0.00003 0.00062
O8 -0.00142 -0.00041 -0.00147
O9 0.00081 0.00000 0.00191
O10 0.00004 -0.00001 0.00102
O11 -0.00001 0.00003 -0.00040
O12 0.00179 -0.00018 -0.00208
Na1 -0.00012 -0.00005 -0.00096
Na2 0.00049 0.00030 -0.00262
Na3 0.00052 0.00007 -0.00051
Na4 -0.00101 -0.00025 -0.00180
Na5 -0.00025 0.00002 -0.00052
Na6 0.00008 -0.00007 0.00112
Ag1 0.00040 -0.00108 0.00597
Ag2 -0.00082 -0.00045 0.00084
Ag3 -0.00499 -0.01198 0.00190
Ag4 0.00054 0.00003 0.00077
Ag5 0.00086 -0.00039 -0.00002
Ag6 -0.00083 0.03388 0.00174
In1 -0.00312 -0.00019 -0.00422
In2 0.00083 0.00006 -0.00025
In3 0.00304 -0.00010 -0.00520
In4 0.00021 -0.00006 -0.00114
In5 0.00012 0.00010 -0.00162
In6 -0.00065 0.00003 -0.00102
Hg1 -0.00091 0.00216 -0.00187
Hg2 0.00354 -0.00540 0.00397
Hg3 -0.00352 -0.00775 -0.00017
Hg4 0.00121 -0.00085 0.00198
Hg5 0.00224 -0.00986 -0.00193
Hg6 0.00144 0.00127 0.00074

Ag6 moved by 0.00000 0.01500 0.00000
O1 -0.00050 0.00001 0.00257
O2 0.00004 -0.00004 0.00045
O3 0.00007 0.00007 0.00108
O4 0.00024 -0.00014 -0.00100
O5 -0.00034 0.00008 0.00142
O6 -0.00028 -0.00003 0.00046
O7 0.00024 -0.00007 0.00061
O8 -0.00138 -0.00027 -0.00152
O9 0.00080 0.00004 0.00190
O10 0.00002 -0.00001 0.00099
O11 0.00003 0.00020 -0.00028
O12 0.00179 -0.00015 -0.00205
Na1 -0.00012 -0.00005 -0.00095
Na2 0.00045 0.00037 -0.00260
Na3 0.00052 0.00007 -0.00049
Na4 -0.00100 -0.00042 -0.00181
Na5 -0.00025 0.00002 -0.00051
Na6 0.00017 -0.00001 0.00121
Ag1 0.00028 -0.00036 0.00583
Ag2 -0.00093 -0.00028 0.00092
Ag3 -0.00462 0.01274 0.00170
Ag4 0.00047 0.00000 0.00078
Ag5 0.00065 -0.00161 -0.00004
Ag6 0.00063 -0.03271 0.00110
In1 -0.00309 -0.00011 -0.00421
In2 0.00075 0.00007 -0.00025
In3 0.00304 -0.00012 -0.00516
In4 0.00025 -0.00005 -0.00108
In5 0.00009 0.00010 -0.00162
In6 -0.00060 0.00003 -0.00102
Hg1 -0.00109 0.00207 -0.00210
Hg2 0.00277 0.00498 0.00555
Hg3 -0.00368 0.00709 -0.00013
Hg4 0.00143 -0.00005 0.00200
Hg5 0.00139 0.00610 -0.00229
Hg6 0.00174 0.00244 0.00050

Ag6 moved by -0.01473 0.00282 -0.00003
O1 -0.00060 0.00003 0.00233
O2 0.00012 -0.00005 0.00013
O3 0.00007 0.00009 0.00140
O4 -0.00002 0.00032 -0.00108
O5 -0.00022 0.00008 0.00113
O6 -0.00047 -0.00003 0.00028
O7 0.00042 -0.00006 0.00043
O8 -0.00086 -0.00033 -0.00230
O9 0.00080 0.00002 0.00175
O10 0.00012 -0.00001 0.00081
O11 -0.00002 0.00013 -0.00107
O12 0.00200 -0.00016 -0.00172
Na1 -0.00008 -0.00005 -0.00075
Na2 -0.00033 0.00034 -0.00277
Na3 0.00052 0.00007 -0.00030
Na4 -0.00088 -0.00035 -0.00314
Na5 -0.00029 0.00002 -0.00033
Na6 0.00000 -0.00004 0.00123
Ag1 -0.00114 -0.00071 0.00661
Ag2 -0.00081 -0.00035 0.00118
Ag3 -0.01025 0.00268 0.01700
Ag4 0.00053 0.00000 0.00084
Ag5 0.00182 -0.00109 0.00069
Ag6 0.04969 -0.00649 0.00132
In1 -0.00287 -0.00014 -0.00402
In2 0.00111 0.00007 0.00012
In3 0.00328 -0.00011 -0.00468
In4 0.00016 -0.00006 -0.00094
In5 -0.00039 0.00010 -0.00145
In6 -0.00086 0.00003 -0.00078
Hg1 -0.00139 0.00215 -0.00200
Hg2 0.00188 0.00110 0.01569
Hg3 -0.01373 0.00100 -0.01573
Hg4 0.00156 -0.00044 0.00208
Hg5 -0.02399 0.00010 -0.01335
Hg6 -0.00487 0.00212 0.00133

Ag6 moved by 0.01473 -0.00282 0.00003
O1 -0.00039 0.00004 0.00284
O2 -0.00002 -0.00005 0.00077
O3 0.00004 0.00009 0.00089
O4 0.00052 0.00054 -0.00089
O5 -0.00047 0.00008 0.00174
O6 -0.00013 -0.00003 0.00067
O7 0.00013 -0.00005 0.00082
O8 -0.00193 -0.00035 -0.00068
O9 0.00080 0.00001 0.00205
O10 -0.00006 -0.00001 0.00121
O11 0.00004 0.00010 0.00038
O12 0.00158 -0.00017 -0.00241
Na1 -0.00015 -0.00005 -0.00116
Na2 0.00127 0.00033 -0.00247
Na3 0.00051 0.00007 -0.00070
Na4 -0.00112 -0.00032 -0.00050
Na5 -0.00021 0.00002 -0.00070
Na6 0.00026 -0.00005 0.00110
Ag1 0.00185 -0.00074 0.00517
Ag2 -0.00094 -0.00037 0.00058
Ag3 0.00109 -0.00175 -0.01368
Ag4 0.00046 0.00002 0.00071
Ag5 -0.00031 -0.00091 -0.00078
Ag6 -0.04958 0.00745 0.00198
In1 -0.00333 -0.00016 -0.00441
In2 0.00048 0.00007 -0.00062
In3 0.00280 -0.00010 -0.00568
In4 0.00031 -0.00005 -0.00129
In5 0.00061 0.00010 -0.00179
In6 -0.00040 0.00003 -0.00128
Hg1 -0.00059 0.00208 -0.00195
Hg2 0.00415 -0.00163 -0.00601
Hg3 0.00630 -0.00182 0.01557
Hg4 0.00108 -0.00046 0.00189
Hg5 0.02688 -0.00355 0.00875
Hg6 0.00848 0.00159 -0.00011

Ag6 moved by -0.00160 0.00117 -0.01487
O1 -0.00062 0.00003 0.00327
O2 0.00003 -0.00005 0.00108
O3 0.00003 0.00009 0.00160
O4 0.00069 0.00038 0.00027
O5 -0.00034 0.00008 0.00203
O6 -0.00028 -0.00003 0.00111
O7 0.00020 -0.00006 0.00133
O8 -0.00230 -0.00033 -0.00095
O9 0.00092 0.00002 0.00253
O10 0.00000 -0.00001 0.00163
O11 0.00019 0.00012 0.00025
O12 0.00204 -0.00016 -0.00176
Na1 -0.00012 -0.00005 -0.00149
Na2 0.00058 0.00034 -0.00234
Na3 0.00052 0.00007 -0.00102
Na4 -0.00205 -0.00035 -0.00341
Na5 -0.00025 0.00002 -0.00102
Na6 0.00026 -0.00004 0.00085
Ag1 0.00141 -0.00069 0.00504
Ag2 -0.00109 -0.00037 0.00060
Ag3 0.01067 0.00140 -0.01663
Ag4 0.00028 0.00003 0.00049
Ag5 0.00159 -0.00104 0.00057
Ag6 0.00453 -0.00169 0.04622
In1 -0.00347 -0.00015 -0.00518
In2 0.00072 0.00007 -0.00095
In3 0.00326 -0.00011 -0.00595
In4 0.00030 -0.00005 -0.00178
In5 0.00030 0.00010 -0.00212
In6 -0.00062 0.00003 -0.00175
Hg1 -0.00054 0.00211 -0.00224
Hg2 0.01066 -0.00048 -0.00636
Hg3 -0.02124 0.00021 -0.01450
Hg4 0.00161 -0.00045 -0.00013
Hg5 -0.01041 -0.00102 -0.00153
Hg6 0.00254 0.00200 0.00222

Ag6 moved by 0.00160 -0.00117 0.01487
O1 -0.00037 0.00004 0.00189
O2 0.00007 -0.00005 -0.00018
O3 0.00009 0.00009 0.00070
O4 -0.00018 0.00048 -0.00224
O5 -0.00035 0.00007 0.00084
O6 -0.00033 -0.00002 -0.00016
O7 0.00036 -0.00005 -0.00010
O8 -0.00050 -0.00036 -0.00202
O9 0.00069 0.00001 0.00127
O10 0.00006 -0.00001 0.00039
O11 -0.00017 0.00011 -0.00095
O12 0.00153 -0.00017 -0.00237
Na1 -0.00011 -0.00005 -0.00042
Na2 0.00036 0.00033 -0.00289
Na3 0.00051 0.00007 0.00002
Na4 0.00001 -0.00033 -0.00030
Na5 -0.00026 0.00002 0.00000
Na6 -0.00001 -0.00005 0.00149
Ag1 -0.00069 -0.00075 0.00672
Ag2 -0.00065 -0.00036 0.00115
Ag3 -0.02056 -0.00076 0.02024
Ag4 0.00072 -0.00001 0.00106
Ag5 -0.00006 -0.00097 -0.00064
Ag6 -0.00554 0.00298 -0.04364
In1 -0.00273 -0.00015 -0.00325
In2 0.00087 0.00007 0.00046
In3 0.00281 -0.00011 -0.00442
In4 0.00016 -0.00006 -0.00044
In5 -0.00007 0.00010 -0.00112
In6 -0.00064 0.00003 -0.00029
Hg1 -0.00147 0.00212 -0.00171
Hg2 -0.00414 0.00008 0.01571
Hg3 0.01437 -0.00095 0.01434
Hg4 0.00103 -0.00044 0.00413
Hg5 0.01463 -0.00269 -0.00233
Hg6 0.00057 0.00172 -0.00094

In1 moved by 0.00000 -0.01500 0.00000
O1 -0.00070 -0.00488 0.00272
O2 0.00005 -0.00014 0.00045
O3 0.00006 0.00009 0.00113
O4 0.00246 -0.09098 0.00186
O5 -0.00032 0.00045 0.00143
O6 -0.00030 -0.00007 0.00047
O7 0.00028 -0.00005 0.00061
O8 -0.00141 0.00002 -0.00150
O9 -0.00109 -0.06375 -0.00039
O10 0.00003 -0.00003 0.00101
O11 0.00001 0.00012 -0.00034
O12 0.00196 -0.00591 -0.00219
Na1 -0.00010 -0.00398 -0.00102
Na2 0.00047 0.00027 -0.00262
Na3 0.00051 0.00000 -0.00050
Na4 -0.00101 -0.00571 -0.00172
Na5 -0.00022 0.00139 -0.00046
Na6 0.00012 -0.00005 0.00117
Ag1 0.00035 -0.00072 0.00589
Ag2 -0.00088 -0.00036 0.00088
Ag3 -0.00456 0.00037 0.00141
Ag4 0.00050 0.00001 0.00078
Ag5 0.00075 -0.00102 -0.00003
Ag6 -0.00036 0.00054 0.00170
In1 -0.00336 0.19542 -0.00490
In2 0.00079 0.00007 -0.00023
In3 0.00323 -0.01186 -0.00517
In4 0.00024 -0.00005 -0.00109
In5 -0.00014 -0.01009 -0.00162
In6 -0.00063 0.00004 -0.00101
Hg1 -0.00099 0.00211 -0.00199
Hg2 0.00302 -0.00047 0.00502
Hg3 -0.00384 -0.00032 -0.00040
Hg4 0.00133 -0.00046 0.00199
Hg5 0.00220 -0.00187 -0.00198
Hg6 0.00157 0.00184 0.00062

In1 moved by 0.00000 0.01500 0.00000
O1 -0.00076 0.00495 0.00276
O2 0.00005 0.00004 0.00045
O3 0.00006 0.00009 0.00114
O4 0.00250 0.09184 0.00194
O5 -0.00031 -0.00029 0.00143
O6 -0.00030 0.00001 0.00047
O7 0.00028 -0.00005 0.00062
O8 -0.00141 -0.00071 -0.00149
O9 -0.00099 0.06378 -0.00026
O10 0.00003 0.00001 0.00101
O11 0.00001 0.00012 -0.00034
O12 0.00193 0.00558 -0.00218
Na1 -0.00010 0.00388 -0.00103
Na2 0.00047 0.00040 -0.00261
Na3 0.00051 0.00014 -0.00050
Na4 -0.00102 0.00504 -0.00172
Na5 -0.00022 -0.00135 -0.00047
Na6 0.00012 -0.00004 0.00116
Ag1 0.00035 -0.00073 0.00590
Ag2 -0.00087 -0.00036 0.00088
Ag3 -0.00456 0.00039 0.00140
Ag4 0.00050 0.00001 0.00078
Ag5 0.00075 -0.00099 -0.00004
Ag6 -0.00036 0.00062 0.00170
In1 -0.00357 -0.19572 -0.00510
In2 0.00079 0.00007 -0.00024
In3 0.00332 0.01165 -0.00516
In4 0.00023 -0.00005 -0.00111
In5 -0.00009 0.01028 -0.00161
In6 -0.00063 0.00003 -0.00102
Hg1 -0.00099 0.00212 -0.00199
Hg2 0.00303 0.00005 0.00501
Hg3 -0.00384 -0.00033 -0.00040
Hg4 0.00133 -0.00044 0.00199
Hg5 0.00219 -0.00189 -0.00199
Hg6 0.00157 0.00187 0.00063

In1 moved by -0.01473 0.00282 -0.00003
O1 -0.04833 0.00107 0.02998
O2 -0.00448 -0.00003 0.00304
O3 0.00130 0.00009 0.00144
O4 -0.05701 0.01672 -0.02949
O5 0.02977 0.00001 0.00505
O6 0.00138 -0.00002 -0.00401
O7 0.00014 -0.00005 0.00189
O8 0.02590 -0.00041 0.00327
O9 -0.05220 0.01262 -0.02867
O10 0.00285 0.00000 0.00544
O11 -0.00098 0.00012 0.00031
O12 -0.03023 0.00087 0.01116
Na1 0.01091 0.00068 0.00928
Na2 -0.00591 0.00035 0.00081
Na3 -0.00715 0.00008 0.00150
Na4 0.00851 0.00069 0.01099
Na5 -0.00630 -0.00025 -0.01450
Na6 -0.00001 -0.00005 0.00076
Ag1 0.00034 -0.00072 0.00551
Ag2 -0.00086 -0.00037 0.00071
Ag3 -0.00471 0.00037 0.00083
Ag4 0.00054 0.00000 0.00030
Ag5 0.00098 -0.00101 0.00002
Ag6 -0.00013 0.00058 0.00131
In1 0.30780 -0.03660 0.02507
In2 0.00325 0.00007 0.00161
In3 -0.08583 0.00195 -0.02178
In4 -0.00347 -0.00006 -0.00280
In5 -0.08777 0.00205 -0.01109
In6 0.00050 0.00003 -0.00404
Hg1 -0.00116 0.00215 -0.00197
Hg2 0.00129 -0.00008 -0.00101
Hg3 -0.00362 -0.00033 0.00005
Hg4 0.00111 -0.00047 0.00202
Hg5 0.00199 -0.00190 -0.00338
Hg6 0.00159 0.00185 0.00038

In1 moved by 0.01473 -0.00282 0.00003
O1 0.05236 -0.00082 -0.02817
O2 0.00459 -0.00007 -0.00216
O3 -0.00119 0.00009 0.00087
O4 0.05775 -0.01753 0.02902
O5 -0.03040 0.00015 -0.00211
O6 -0.00197 -0.00003 0.00501
O7 0.00041 -0.00005 -0.00064
O8 -0.02872 -0.00028 -0.00640
O9 0.05336 -0.01123 0.03100
O10 -0.00282 -0.00001 -0.00339
O11 0.00101 0.00011 -0.00098
O12 0.03016 -0.00131 -0.01269
Na1 -0.01128 -0.00080 -0.01117
Na2 0.00683 0.00032 -0.00594
Na3 0.00819 0.00006 -0.00257
Na4 -0.01039 -0.00134 -0.01464
Na5 0.00586 0.00028 0.01336
Na6 0.00026 -0.00004 0.00156
Ag1 0.00035 -0.00073 0.00626
Ag2 -0.00089 -0.00036 0.00104
Ag3 -0.00441 0.00038 0.00199
Ag4 0.00046 0.00002 0.00124
Ag5 0.00052 -0.00099 -0.00009
Ag6 -0.00059 0.00058 0.00209
In1 -0.31533 0.03657 -0.03263
In2 -0.00169 0.00007 -0.00213
In3 0.09312 -0.00235 0.01154
In4 0.00394 -0.00005 0.00054
In5 0.08692 -0.00169 0.00780
In6 -0.00174 0.00003 0.00199
Hg1 -0.00082 0.00208 -0.00201
Hg2 0.00472 -0.00033 0.01101
Hg3 -0.00405 -0.00032 -0.00084
Hg4 0.00154 -0.00042 0.00196
Hg5 0.00240 -0.00186 -0.00061
Hg6 0.00155 0.00186 0.00087

In1 moved by -0.00160 0.00117 -0.01487
O1 0.01197 0.00038 -0.04626
O2 -0.00164 -0.00003 0.01491
O3 0.00184 0.00011 0.00927
O4 -0.02965 0.00696 -0.08612
O5 0.00601 0.00005 -0.00976
O6 -0.00178 -0.00002 0.00648
O7 0.00101 -0.00005 0.00701
O8 0.00128 -0.00037 -0.01359
O9 -0.02436 0.00524 -0.08035
O10 0.00325 -0.00001 0.00858
O11 -0.00153 0.00013 0.00998
O12 0.00582 0.00028 -0.04797
Na1 0.01275 0.00027 -0.02263
Na2 0.00108 0.00034 -0.00236
Na3 0.00100 0.00008 -0.00312
Na4 0.01008 0.00007 -0.02392
Na5 -0.01351 -0.00010 -0.01722
Na6 -0.00006 -0.00005 -0.00209
Ag1 0.00021 -0.00073 0.00608
Ag2 -0.00189 -0.00036 -0.00317
Ag3 -0.00440 0.00038 0.00152
Ag4 0.00051 0.00001 -0.00356
Ag5 0.00076 -0.00102 -0.00009
Ag6 -0.00014 0.00057 0.00068
In1 0.05931 -0.01505 0.23950
In2 0.00363 0.00007 -0.01033
In3 -0.01870 0.00081 0.04362
In4 -0.00200 -0.00006 -0.00929
In5 -0.02081 0.00090 0.04955
In6 -0.00120 0.00002 -0.01241
Hg1 -0.00064 0.00217 -0.00189
Hg2 0.00073 -0.00006 -0.00186
Hg3 -0.00401 -0.00034 -0.00002
Hg4 0.00114 -0.00050 0.00209
Hg5 0.00220 -0.00191 -0.00169
Hg6 0.00172 0.00184 0.00041

In1 moved by 0.00160 -0.00117 0.01487
O1 -0.01201 -0.00034 0.05110
O2 0.00173 -0.00006 -0.01387
O3 -0.00173 0.00007 -0.00699
O4 0.03246 -0.00706 0.08591
O5 -0.00671 0.00011 0.01255
O6 0.00114 -0.00003 -0.00556
O7 -0.00044 -0.00005 -0.00577
O8 -0.00406 -0.00032 0.01068
O9 0.02388 -0.00447 0.08254
O10 -0.00316 -0.00001 -0.00659
O11 0.00153 0.00011 -0.01064
O12 -0.00314 -0.00058 0.04435
Na1 -0.01275 -0.00035 0.02049
Na2 -0.00015 0.00033 -0.00292
Na3 0.00005 0.00007 0.00219
Na4 -0.01234 -0.00077 0.02061
Na5 0.01273 0.00013 0.01605
Na6 0.00030 -0.00004 0.00441
Ag1 0.00049 -0.00072 0.00570
Ag2 0.00014 -0.00036 0.00493
Ag3 -0.00472 0.00038 0.00130
Ag4 0.00049 0.00002 0.00510
Ag5 0.00074 -0.00098 0.00002
Ag6 -0.00059 0.00059 0.00273
In1 -0.06549 0.01500 -0.24817
In2 -0.00198 0.00007 0.00984
In3 0.02446 -0.00103 -0.05412
In4 0.00245 -0.00005 0.00710
In5 0.02135 -0.00070 -0.05274
In6 -0.00011 0.00004 0.01034
Hg1 -0.00134 0.00206 -0.00209
Hg2 0.00531 -0.00036 0.01184
Hg3 -0.00367 -0.00032 -0.00078
Hg4 0.00151 -0.00040 0.00189
Hg5 0.00220 -0.00185 -0.00228
Hg6 0.00142 0.00187 0.00082

In2 moved by 0.00000 -0.01500 0.00000
O1 -0.00049 -0.00002 0.00258
O2 0.00026 -0.00571 0.00030
O3 -0.00010 -0.00376 0.00124
O4 0.00025 0.00043 -0.00098
O5 -0.00034 0.00006 0.00143
O6 0.00127 -0.06133 0.00250
O7 0.00028 0.00032 0.00061
O8 -0.00140 -0.00034 -0.00150
O9 0.00080 -0.00003 0.00191
O10 0.00000 0.00040 0.00101
O11 -0.00239 -0.08975 -0.00315
O12 0.00179 -0.00017 -0.00206
Na1 -0.00014 -0.00362 -0.00089
Na2 0.00047 0.00034 -0.00261
Na3 0.00049 0.00126 -0.00053
Na4 -0.00101 -0.00033 -0.00181
Na5 -0.00025 -0.00006 -0.00051
Na6 0.00012 -0.00011 0.00117
Ag1 0.00035 -0.00071 0.00589
Ag2 -0.00084 0.00136 0.00084
Ag3 -0.00456 0.00039 0.00141
Ag4 0.00050 0.00002 0.00079
Ag5 0.00075 -0.00097 -0.00003
Ag6 -0.00036 0.00057 0.00170
In1 -0.00310 -0.00015 -0.00422
In2 0.00165 0.18228 0.00057
In3 0.00304 -0.00010 -0.00518
In4 0.00041 -0.01058 -0.00110
In5 0.00011 0.00010 -0.00162
In6 -0.00086 -0.01098 -0.00102
Hg1 -0.00099 0.00215 -0.00200
Hg2 0.00303 -0.00021 0.00502
Hg3 -0.00384 -0.00033 -0.00041
Hg4 0.00133 -0.00039 0.00199
Hg5 0.00220 -0.00188 -0.00198
Hg6 0.00157 0.00185 0.00063

In2 moved by 0.00000 0.01500 0.00000
O1 -0.00049 0.00010 0.00258
O2 0.00022 0.00561 0.00032
O3 -0.00023 0.00393 0.00130
O4 0.00025 0.00043 -0.00098
O5 -0.00034 0.00009 0.00143
O6 0.00158 0.06128 0.00291
O7 0.00030 -0.00042 0.00061
O8 -0.00139 -0.00035 -0.00150
O9 0.00080 0.00006 0.00191
O10 0.00000 -0.00042 0.00101
O11 -0.00217 0.08998 -0.00292
O12 0.00179 -0.00016 -0.00206
Na1 -0.00013 0.00352 -0.00090
Na2 0.00047 0.00034 -0.00261
Na3 0.00049 -0.00112 -0.00054
Na4 -0.00100 -0.00033 -0.00181
Na5 -0.00025 0.00010 -0.00051
Na6 0.00012 0.00002 0.00117
Ag1 0.00035 -0.00073 0.00589
Ag2 -0.00090 -0.00208 0.00099
Ag3 -0.00455 0.00036 0.00141
Ag4 0.00049 0.00000 0.00075
Ag5 0.00075 -0.00103 -0.00003
Ag6 -0.00036 0.00059 0.00170
In1 -0.00310 -0.00015 -0.00422
In2 0.00120 -0.18214 -0.00024
In3 0.00304 -0.00011 -0.00518
In4 0.00052 0.01047 -0.00111
In5 0.00011 0.00010 -0.00162
In6 -0.00081 0.01104 -0.00102
Hg1 -0.00099 0.00208 -0.00198
Hg2 0.00302 -0.00021 0.00501
Hg3 -0.00384 -0.00033 -0.00039
Hg4 0.00133 -0.00051 0.00199
Hg5 0.00220 -0.00188 -0.00199
Hg6 0.00157 0.00186 0.00063

In2 moved by -0.01473 0.00282 -0.00003
O1 -0.00456 0.00005 0.00461
O2 -0.04510 0.00095 0.02749
O3 -0.04445 0.00087 0.00972
O4 -0.00081 0.00043 -0.00089
O5 0.00220 0.00008 0.00487
O6 -0.04857 0.01069 -0.02687
O7 0.02658 -0.00013 0.00475
O8 -0.00141 -0.00035 -0.00066
O9 0.00246 0.00003 -0.00279
O10 0.02729 -0.00008 0.00349
O11 -0.05612 0.01776 -0.02597
O12 0.00272 -0.00016 -0.00228
Na1 0.01058 0.00063 0.00856
Na2 0.00027 0.00034 -0.00281
Na3 -0.00489 -0.00015 -0.01283
Na4 -0.00086 -0.00033 -0.00179
Na5 -0.00730 0.00003 0.00181
Na6 -0.00521 -0.00003 0.00363
Ag1 0.00012 -0.00071 0.00552
Ag2 0.00778 -0.00055 0.01765
Ag3 -0.00425 0.00038 0.00092
Ag4 -0.00065 0.00003 -0.01252
Ag5 0.00113 -0.00105 0.00141
Ag6 -0.00004 0.00062 0.00160
In1 -0.00062 -0.00015 -0.00172
In2 0.31172 -0.03412 0.02630
In3 0.00385 -0.00011 -0.00738
In4 -0.08530 0.00177 -0.01141
In5 -0.00324 0.00010 -0.00255
In6 -0.08553 0.00214 -0.01252
Hg1 -0.00149 0.00209 -0.00263
Hg2 0.00311 -0.00019 0.00473
Hg3 -0.00376 -0.00036 -0.00009
Hg4 0.00122 -0.00051 0.00191
Hg5 0.00208 -0.00187 -0.00179
Hg6 0.00106 0.00186 0.00052

In2 moved by 0.01473 -0.00282 0.00003
O1 0.00355 0.00002 0.00056
O2 0.04090 -0.00119 -0.02352
O3 0.04938 -0.00054 -0.01040
O4 0.00129 0.00043 -0.00110
O5 -0.00286 0.00007 -0.00205
O6 0.04832 -0.01201 0.02915
O7 -0.02596 0.00002 -0.00339
O8 -0.00137 -0.00034 -0.00236
O9 -0.00086 0.00001 0.00653
O10 -0.02726 0.00006 -0.00155
O11 0.05578 -0.01585 0.02365
O12 0.00086 -0.00016 -0.00186
Na1 -0.01069 -0.00072 -0.01048
Na2 0.00066 0.00034 -0.00240
Na3 0.00586 0.00030 0.01194
Na4 -0.00114 -0.00034 -0.00182
Na5 0.00679 0.00000 -0.00275
Na6 0.00547 -0.00006 -0.00140
Ag1 0.00059 -0.00073 0.00627
Ag2 -0.00963 -0.00016 -0.01592
Ag3 -0.00487 0.00038 0.00190
Ag4 0.00168 0.00000 0.01410
Ag5 0.00036 -0.00095 -0.00152
Ag6 -0.00069 0.00054 0.00181
In1 -0.00556 -0.00015 -0.00669
In2 -0.31053 0.03379 -0.02678
In3 0.00222 -0.00010 -0.00297
In4 0.08687 -0.00204 0.00933
In5 0.00345 0.00010 -0.00066
In6 0.08307 -0.00190 0.01047
Hg1 -0.00050 0.00215 -0.00132
Hg2 0.00294 -0.00023 0.00532
Hg3 -0.00393 -0.00030 -0.00071
Hg4 0.00143 -0.00039 0.00207
Hg5 0.00232 -0.00189 -0.00219
Hg6 0.00209 0.00185 0.00073

In2 moved by -0.00160 0.00117 -0.01487
O1 -0.00185 0.00005 0.01695
O2 0.00751 0.00040 -0.04581
O3 0.01573 0.00033 -0.04391
O4 -0.00008 0.00042 0.00904
O5 0.00226 0.00008 0.00944
O6 -0.02022 0.00413 -0.07970
O7 0.00344 -0.00008 -0.01387
O8 -0.00175 -0.00034 0.00686
O9 -0.00038 0.00002 0.00837
O10 0.00631 -0.00004 -0.00959
O11 -0.03936 0.00740 -0.07633
O12 0.00225 -0.00016 0.00493
Na1 0.01168 0.00022 -0.02255
Na2 0.00088 0.00034 -0.00662
Na3 -0.01162 -0.00002 -0.01696
Na4 -0.00163 -0.00033 -0.00583
Na5 0.00042 0.00002 -0.00364
Na6 0.00045 -0.00003 0.00319
Ag1 0.00010 -0.00073 0.00600
Ag2 0.00583 -0.00050 -0.01498
Ag3 -0.00422 0.00040 0.00123
Ag4 -0.00153 0.00003 -0.01167
Ag5 0.00048 -0.00103 0.00034
Ag6 0.00005 0.00058 0.00095
In1 -0.00096 -0.00015 -0.01423
In2 0.06101 -0.01369 0.22860
In3 0.00192 -0.00011 -0.01770
In4 -0.02443 0.00076 0.04860
In5 -0.00070 0.00010 -0.00996
In6 -0.01559 0.00090 0.04938
Hg1 0.00004 0.00214 -0.00309
Hg2 0.00307 -0.00013 0.00162
Hg3 -0.00387 -0.00035 -0.00013
Hg4 0.00130 -0.00051 0.00197
Hg5 0.00210 -0.00191 -0.00138
Hg6 0.00135 0.00182 0.00047

In2 moved by 0.00160 -0.00117 0.01487
O1 0.00087 0.00003 -0.01190
O2 -0.00845 -0.00046 0.04720
O3 -0.01472 -0.00019 0.04600
O4 0.00059 0.00044 -0.01103
O5 -0.00298 0.00007 -0.00654
O6 0.02172 -0.00491 0.08254
O7 -0.00290 -0.00002 0.01502
O8 -0.00106 -0.00035 -0.00987
O9 0.00202 0.00001 -0.00453
O10 -0.00624 0.00002 0.01170
O11 0.03702 -0.00626 0.07422
O12 0.00133 -0.00017 -0.00904
Na1 -0.01215 -0.00034 0.02087
Na2 0.00006 0.00034 0.00140
Na3 0.01290 0.00017 0.01610
Na4 -0.00038 -0.00034 0.00222
Na5 -0.00093 0.00001 0.00255
Na6 -0.00020 -0.00005 -0.00078
Ag1 0.00060 -0.00071 0.00578
Ag2 -0.00745 -0.00024 0.01658
Ag3 -0.00489 0.00036 0.00157
Ag4 0.00249 0.00000 0.01320
Ag5 0.00100 -0.00097 -0.00042
Ag6 -0.00077 0.00057 0.00246
In1 -0.00531 -0.00015 0.00579
In2 -0.05918 0.01368 -0.22988
In3 0.00422 -0.00010 0.00739
In4 0.02458 -0.00088 -0.05095
In5 0.00093 0.00010 0.00670
In6 0.01470 -0.00083 -0.05138
Hg1 -0.00201 0.00209 -0.00090
Hg2 0.00299 -0.00029 0.00839
Hg3 -0.00381 -0.00031 -0.00067
Hg4 0.00135 -0.00038 0.00200
Hg5 0.00229 -0.00185 -0.00259
Hg6 0.00180 0.00189 0.00079

In3 moved by 0.00000 -0.01500 0.00000
O1 -0.00225 -0.06098 0.00018
O2 0.00005 -0.00006 0.00045
O3 0.00006 0.00009 0.00114
O4 0.00059 -0.00305 -0.00118
O5 -0.00047 -0.00597 0.00154
O6 -0.00030 -0.00007 0.00047
O7 0.00028 -0.00005 0.00062
O8 0.00042 -0.06517 0.00048
O9 0.00082 0.00048 0.00189
O10 0.00003 -0.00005 0.00100
O11 0.00001 0.00012 -0.00034
O12 0.00177 0.00026 -0.00205
Na1 -0.00009 0.00115 -0.00091
Na2 0.00043 0.00286 -0.00267
Na3 0.00053 -0.00330 -0.00055
Na4 -0.00100 -0.00037 -0.00182
Na5 -0.00026 -0.00006 -0.00051
Na6 0.00013 -0.00004 0.00117
Ag1 0.00035 -0.00072 0.00589
Ag2 -0.00087 -0.00036 0.00088
Ag3 -0.00456 0.00038 0.00141
Ag4 0.00050 0.00001 0.00078
Ag5 0.00075 -0.00101 -0.00004
Ag6 -0.00037 0.00059 0.00170
In1 -0.00340 -0.01190 -0.00422
In2 0.00079 0.00007 -0.00025
In3 0.00291 0.15608 -0.00460
In4 0.00024 -0.00006 -0.00111
In5 0.00028 -0.00963 -0.00163
In6 -0.00063 0.00003 -0.00102
Hg1 -0.00099 0.00212 -0.00199
Hg2 0.00302 -0.00059 0.00504
Hg3 -0.00384 -0.00033 -0.00040
Hg4 0.00133 -0.00045 0.00199
Hg5 0.00220 -0.00188 -0.00198
Hg6 0.00157 0.00188 0.00063

In3 moved by 0.00000 0.01500 0.00000
O1 -0.00206 0.06104 0.00045
O2 0.00005 -0.00003 0.00045
O3 0.00005 0.00009 0.00114
O4 0.00049 0.00391 -0.00112
O5 -0.00051 0.00612 0.00156
O6 -0.00030 0.00002 0.00047
O7 0.00028 -0.00005 0.00062
O8 0.00073 0.06449 0.00083
O9 0.00084 -0.00045 0.00190
O10 0.00003 0.00004 0.00100
O11 0.00001 0.00012 -0.00034
O12 0.00178 -0.00059 -0.00205
Na1 -0.00010 -0.00126 -0.00092
Na2 0.00042 -0.00218 -0.00269
Na3 0.00053 0.00344 -0.00056
Na4 -0.00101 -0.00030 -0.00181
Na5 -0.00026 0.00010 -0.00051
Na6 0.00012 -0.00004 0.00117
Ag1 0.00035 -0.00073 0.00589
Ag2 -0.00087 -0.00036 0.00088
Ag3 -0.00456 0.00038 0.00140
Ag4 0.00050 0.00001 0.00078
Ag5 0.00075 -0.00100 -0.00004
Ag6 -0.00037 0.00057 0.00170
In1 -0.00332 0.01160 -0.00423
In2 0.00079 0.00006 -0.00025
In3 0.00240 -0.15629 -0.00522
In4 0.00024 -0.00005 -0.00110
In5 0.00034 0.00982 -0.00164
In6 -0.00063 0.00003 -0.00102
Hg1 -0.00099 0.00211 -0.00199
Hg2 0.00302 0.00017 0.00501
Hg3 -0.00384 -0.00033 -0.00040
Hg4 0.00133 -0.00045 0.00199
Hg5 0.00220 -0.00188 -0.00199
Hg6 0.00157 0.00184 0.00063

In3 moved by -0.01473 0.00282 -0.00003
O1 -0.05068 0.01202 -0.02598
O2 0.00248 -0.00004 0.00318
O3 -0.00097 0.00009 0.00029
O4 -0.06585 0.00106 0.02660
O5 -0.03054 0.00128 0.01685
O6 -0.00436 -0.00002 0.00153
O7 0.00128 -0.00005 -0.00050
O8 -0.05628 0.01097 -0.02744
O9 0.02988 -0.00007 0.00536
O10 0.00170 0.00000 -0.00481
O11 -0.00008 0.00012 -0.00020
O12 0.03132 -0.00024 0.00223
Na1 -0.00521 -0.00028 -0.01266
Na2 -0.00617 -0.00012 -0.01990
Na3 0.01107 0.00070 0.01004
Na4 -0.00640 -0.00033 0.00040
Na5 -0.00752 0.00003 0.00243
Na6 0.00018 -0.00004 0.00159
Ag1 0.00053 -0.00074 0.00614
Ag2 -0.00078 -0.00035 0.00110
Ag3 -0.00444 0.00041 0.00136
Ag4 0.00046 0.00002 0.00097
Ag5 0.00066 -0.00101 -0.00017
Ag6 -0.00012 0.00058 0.00190
In1 -0.09318 0.00209 -0.01592
In2 0.00161 0.00007 -0.00151
In3 0.33202 -0.02899 0.02653
In4 0.00273 -0.00005 0.00256
In5 -0.08613 0.00180 -0.00969
In6 -0.00395 0.00003 -0.00103
Hg1 -0.00067 0.00208 -0.00178
Hg2 0.00666 -0.00023 0.00917
Hg3 -0.00401 -0.00031 -0.00048
Hg4 0.00121 -0.00041 0.00188
Hg5 0.00206 -0.00186 -0.00143
Hg6 0.00148 0.00183 0.00140

In3 moved by 0.01473 -0.00282 0.00003
O1 0.04941 -0.01070 0.02989
O2 -0.00241 -0.00005 -0.00224
O3 0.00109 0.00009 0.00201
O4 0.06037 -0.00040 -0.02483
O5 0.03363 -0.00102 -0.01663
O6 0.00377 -0.00004 -0.00058
O7 -0.00072 -0.00005 0.00176
O8 0.05410 -0.01310 0.02605
O9 -0.02823 0.00011 -0.00148
O10 -0.00163 -0.00002 0.00688
O11 0.00010 0.00012 -0.00046
O12 -0.02780 -0.00009 -0.00649
Na1 0.00505 0.00017 0.01064
Na2 0.00705 0.00081 0.01488
Na3 -0.01016 -0.00057 -0.01103
Na4 0.00438 -0.00034 -0.00391
Na5 0.00703 0.00000 -0.00353
Na6 0.00007 -0.00004 0.00073
Ag1 0.00017 -0.00071 0.00564
Ag2 -0.00097 -0.00037 0.00064
Ag3 -0.00468 0.00035 0.00145
Ag4 0.00054 0.00001 0.00057
Ag5 0.00084 -0.00100 0.00010
Ag6 -0.00060 0.00058 0.00150
In1 0.08579 -0.00220 0.00741
In2 -0.00002 0.00007 0.00100
In3 -0.32390 0.02906 -0.03828
In4 -0.00229 -0.00006 -0.00481
In5 0.08746 -0.00176 0.00645
In6 0.00270 0.00003 -0.00106
Hg1 -0.00131 0.00215 -0.00219
Hg2 -0.00057 -0.00019 0.00079
Hg3 -0.00367 -0.00034 -0.00032
Hg4 0.00143 -0.00048 0.00210
Hg5 0.00232 -0.00190 -0.00255
Hg6 0.00166 0.00188 -0.00015

In3 moved by -0.00160 0.00117 -0.01487
O1 -0.02242 0.00498 -0.08120
O2 0.00216 -0.00004 0.00840
O3 0.00064 0.00011 0.01032
O4 0.02180 0.00068 -0.04748
O5 0.00320 0.00052 -0.04364
O6 -0.00120 -0.00002 0.01430
O7 0.00034 -0.00005 0.00618
O8 -0.03047 0.00415 -0.07579
O9 0.00649 -0.00002 -0.00948
O10 -0.00130 0.00000 0.00660
O11 0.00025 0.00013 0.00921
O12 0.00819 -0.00020 -0.01516
Na1 -0.01256 -0.00015 -0.01748
Na2 -0.01449 0.00015 -0.01961
Na3 0.01263 0.00035 -0.02129
Na4 -0.00103 -0.00033 -0.00143
Na5 0.00022 0.00002 -0.00315
Na6 0.00010 -0.00005 -0.00192
Ag1 0.00035 -0.00074 0.00619
Ag2 -0.00204 -0.00036 -0.00340
Ag3 -0.00433 0.00041 0.00130
Ag4 0.00049 0.00001 -0.00333
Ag5 0.00074 -0.00104 -0.00020
Ag6 0.00016 0.00056 0.00090
In1 -0.02955 0.00078 0.04525
In2 -0.00133 0.00006 -0.01271
In3 0.07071 -0.01189 0.22115
In4 0.00225 -0.00006 -0.00990
In5 -0.01492 0.00086 0.04860
In6 -0.00028 0.00003 -0.00880
Hg1 -0.00036 0.00214 -0.00169
Hg2 0.00519 -0.00010 -0.00191
Hg3 -0.00402 -0.00033 0.00002
Hg4 0.00099 -0.00048 0.00203
Hg5 0.00188 -0.00190 -0.00165
Hg6 0.00153 0.00182 0.00074

In3 moved by 0.00160 -0.00117 0.01487
O1 0.01931 -0.00417 0.08432
O2 -0.00203 -0.00005 -0.00753
O3 -0.00054 0.00007 -0.00803
O4 -0.02218 0.00022 0.04563
O5 -0.00298 -0.00039 0.04600
O6 0.00059 -0.00003 -0.01323
O7 0.00022 -0.00005 -0.00496
O8 0.02980 -0.00555 0.07415
O9 -0.00490 0.00005 0.01319
O10 0.00133 -0.00001 -0.00464
O11 -0.00021 0.00011 -0.00989
O12 -0.00459 -0.00013 0.01115
Na1 0.01207 0.00004 0.01543
Na2 0.01578 0.00053 0.01461
Na3 -0.01137 -0.00018 0.02008
Na4 -0.00100 -0.00034 -0.00226
Na5 -0.00071 0.00001 0.00220
Na6 0.00015 -0.00004 0.00425
Ag1 0.00035 -0.00071 0.00559
Ag2 0.00029 -0.00037 0.00516
Ag3 -0.00479 0.00035 0.00152
Ag4 0.00050 0.00002 0.00488
Ag5 0.00076 -0.00097 0.00013
Ag6 -0.00089 0.00060 0.00249
In1 0.02369 -0.00106 -0.05357
In2 0.00287 0.00007 0.01220
In3 -0.06497 0.01161 -0.23047
In4 -0.00172 -0.00005 0.00771
In5 0.01480 -0.00067 -0.05186
In6 -0.00099 0.00003 0.00680
Hg1 -0.00163 0.00209 -0.00229
Hg2 0.00086 -0.00032 0.01193
Hg3 -0.00366 -0.00032 -0.00082
Hg4 0.00167 -0.00042 0.00195
Hg5 0.00252 -0.00186 -0.00232
Hg6 0.00161 0.00189 0.00051

In4 moved by 0.00000 -0.01500 0.00000
O1 -0.00050 -0.00001 0.00259
O2 0.00002 0.00036 0.00045
O3 -0.00181 -0.07937 -0.00137
O4 0.00025 0.00043 -0.00098
O5 -0.00034 -0.00002 0.00144
O6 -0.00001 -0.00471 0.00028
O7 0.00006 -0.00503 0.00078
O8 -0.00140 -0.00034 -0.00150
O9 0.00080 0.00000 0.00190
O10 0.00199 -0.07152 0.00340
O11 0.00003 0.00049 -0.00036
O12 0.00179 -0.00016 -0.00206
Na1 -0.00011 -0.00013 -0.00096
Na2 0.00047 0.00034 -0.00261
Na3 0.00049 -0.00398 -0.00042
Na4 -0.00101 -0.00033 -0.00181
Na5 -0.00028 0.00158 -0.00056
Na6 0.00014 -0.00425 0.00111
Ag1 0.00035 -0.00073 0.00590
Ag2 -0.00087 -0.00004 0.00089
Ag3 -0.00456 0.00039 0.00140
Ag4 0.00050 0.00006 0.00078
Ag5 0.00075 -0.00104 -0.00004
Ag6 -0.00037 0.00058 0.00171
In1 -0.00310 -0.00015 -0.00422
In2 0.00052 -0.01045 -0.00023
In3 0.00304 -0.00011 -0.00518
In4 0.00016 0.18712 -0.00095
In5 0.00011 0.00010 -0.00162
In6 -0.00042 -0.01022 -0.00103
Hg1 -0.00099 0.00214 -0.00198
Hg2 0.00303 -0.00021 0.00501
Hg3 -0.00383 -0.00033 -0.00040
Hg4 0.00133 -0.00045 0.00199
Hg5 0.00220 -0.00188 -0.00199
Hg6 0.00157 0.00186 0.00062

In4 moved by 0.00000 0.01500 0.00000
O1 -0.00049 0.00008 0.00259
O2 0.00004 -0.00046 0.00045
O3 -0.00193 0.07955 -0.00154
O4 0.00025 0.00043 -0.00098
O5 -0.00034 0.00017 0.00144
O6 -0.00010 0.00465 0.00033
O7 0.00001 0.00493 0.00081
O8 -0.00139 -0.00034 -0.00150
O9 0.00080 0.00003 0.00190
O10 0.00203 0.07151 0.00346
O11 0.00004 -0.00026 -0.00035
O12 0.00179 -0.00017 -0.00206
Na1 -0.00012 0.00003 -0.00096
Na2 0.00047 0.00034 -0.00261
Na3 0.00050 0.00413 -0.00044
Na4 -0.00100 -0.00033 -0.00181
Na5 -0.00028 -0.00154 -0.00056
Na6 0.00015 0.00416 0.00108
Ag1 0.00035 -0.00072 0.00589
Ag2 -0.00088 -0.00069 0.00087
Ag3 -0.00456 0.00037 0.00141
Ag4 0.00049 -0.00003 0.00078
Ag5 0.00075 -0.00097 -0.00003
Ag6 -0.00036 0.00058 0.00170
In1 -0.00310 -0.00015 -0.00422
In2 0.00063 0.01059 -0.00024
In3 0.00304 -0.00010 -0.00518
In4 0.00024 -0.18724 -0.00083
In5 0.00011 0.00009 -0.00162
In6 -0.00039 0.01028 -0.00104
Hg1 -0.00099 0.00209 -0.00199
Hg2 0.00303 -0.00021 0.00502
Hg3 -0.00384 -0.00033 -0.00040
Hg4 0.00133 -0.00045 0.00199
Hg5 0.00220 -0.00188 -0.00198
Hg6 0.00157 0.00186 0.00063

In4 moved by -0.01473 0.00282 -0.00003
O1 0.00106 0.00004 -0.00187
O2 0.03039 -0.00013 0.00405
O3 -0.04924 0.01581 -0.02457
O4 0.00159 0.00043 -0.00062
O5 -0.00494 0.00009 0.00439
O6 -0.05917 0.00080 0.03363
O7 -0.04914 0.00100 0.02486
O8 -0.00249 -0.00034 -0.00058
O9 0.00357 0.00002 0.00639
O10 -0.05468 0.01267 -0.02956
O11 0.02580 0.00005 0.00349
O12 0.00174 -0.00016 -0.00061
Na1 -0.00774 -0.00004 0.00112
Na2 0.00061 0.00034 -0.00313
Na3 0.01148 0.00085 0.01003
Na4 -0.00122 -0.00033 -0.00235
Na5 -0.00693 -0.00027 -0.01509
Na6 0.00673 0.00074 0.01474
Ag1 0.00030 -0.00073 0.00629
Ag2 -0.00618 -0.00043 -0.00989
Ag3 -0.00477 0.00040 0.00155
Ag4 -0.00085 -0.00001 0.00158
Ag5 0.00027 -0.00099 -0.00017
Ag6 -0.00044 0.00056 0.00178
In1 -0.00681 -0.00015 -0.00602
In2 -0.08586 0.00206 -0.01525
In3 0.00556 -0.00011 -0.00349
In4 0.33494 -0.03518 0.00980
In5 0.00118 0.00010 -0.00508
In6 -0.08919 0.00184 -0.00767
Hg1 -0.00048 0.00213 -0.00191
Hg2 0.00302 -0.00020 0.00480
Hg3 -0.00360 -0.00032 -0.00082
Hg4 0.00151 -0.00045 0.00184
Hg5 0.00226 -0.00189 -0.00208
Hg6 0.00173 0.00182 0.00040

In4 moved by 0.01473 -0.00282 0.00003
O1 -0.00206 0.00003 0.00699
O2 -0.03038 0.00003 -0.00321
O3 0.04916 -0.01419 0.02548
O4 -0.00110 0.00043 -0.00137
O5 0.00425 0.00006 -0.00151
O6 0.05321 -0.00104 -0.02915
O7 0.05460 -0.00092 -0.02724
O8 -0.00030 -0.00035 -0.00243
O9 -0.00194 0.00001 -0.00262
O10 0.05515 -0.01416 0.03303
O11 -0.02573 0.00019 -0.00396
O12 0.00185 -0.00016 -0.00353
Na1 0.00750 -0.00006 -0.00295
Na2 0.00033 0.00034 -0.00209
Na3 -0.01033 -0.00068 -0.01105
Na4 -0.00079 -0.00034 -0.00126
Na5 0.00637 0.00032 0.01421
Na6 -0.00659 -0.00085 -0.01243
Ag1 0.00040 -0.00072 0.00549
Ag2 0.00449 -0.00028 0.01165
Ag3 -0.00434 0.00036 0.00126
Ag4 0.00182 0.00003 -0.00011
Ag5 0.00122 -0.00102 0.00010
Ag6 -0.00029 0.00060 0.00163
In1 0.00061 -0.00015 -0.00237
In2 0.08629 -0.00175 0.01461
In3 0.00054 -0.00011 -0.00684
In4 -0.33417 0.03510 -0.01207
In5 -0.00099 0.00010 0.00184
In6 0.08911 -0.00194 0.00558
Hg1 -0.00150 0.00210 -0.00207
Hg2 0.00303 -0.00022 0.00524
Hg3 -0.00407 -0.00034 0.00002
Hg4 0.00114 -0.00045 0.00214
Hg5 0.00213 -0.00187 -0.00189
Hg6 0.00142 0.00189 0.00086

In4 moved by -0.00160 0.00117 -0.01487
O1 -0.00277 0.00004 0.00796
O2 0.00617 -0.00008 -0.01215
O3 -0.02700 0.00677 -0.07798
O4 0.00123 0.00042 0.00710
O5 -0.00147 0.00009 0.01525
O6 0.01143 0.00034 -0.04802
O7 0.01819 0.00030 -0.05426
O8 -0.00360 -0.00034 0.00677
O9 0.00425 0.00002 0.00918
O10 -0.02466 0.00509 -0.08320
O11 0.00357 0.00009 -0.01387
O12 0.00300 -0.00016 0.00493
Na1 0.00042 -0.00004 -0.00290
Na2 0.00094 0.00034 -0.00647
Na3 0.01371 0.00038 -0.02166
Na4 -0.00178 -0.00033 -0.00553
Na5 -0.01443 -0.00010 -0.01706
Na6 0.01272 0.00030 -0.01685
Ag1 0.00036 -0.00075 0.00651
Ag2 -0.00774 -0.00040 -0.01263
Ag3 -0.00454 0.00040 0.00175
Ag4 0.00067 0.00001 0.00200
Ag5 0.00035 -0.00099 -0.00055
Ag6 -0.00020 0.00054 0.00102
In1 -0.00516 -0.00015 -0.01243
In2 -0.01897 0.00090 0.04912
In3 0.00702 -0.00011 -0.01419
In4 0.04679 -0.01465 0.24914
In5 -0.00190 0.00009 -0.01284
In6 -0.02078 0.00083 0.05035
Hg1 -0.00011 0.00217 -0.00149
Hg2 0.00306 -0.00016 0.00217
Hg3 -0.00405 -0.00032 -0.00031
Hg4 0.00137 -0.00046 0.00204
Hg5 0.00223 -0.00192 -0.00151
Hg6 0.00170 0.00182 0.00060

In4 moved by 0.00160 -0.00117 0.01487
O1 0.00182 0.00003 -0.00277
O2 -0.00605 -0.00001 0.01312
O3 0.02491 -0.00573 0.07836
O4 -0.00074 0.00044 -0.00908
O5 0.00079 0.00006 -0.01254
O6 -0.01295 -0.00036 0.04922
O7 -0.01640 -0.00045 0.05504
O8 0.00083 -0.00035 -0.00981
O9 -0.00268 0.00001 -0.00537
O10 0.02690 -0.00591 0.08685
O11 -0.00356 0.00015 0.01307
O12 0.00057 -0.00017 -0.00907
Na1 -0.00067 -0.00006 0.00094
Na2 0.00000 0.00034 0.00126
Na3 -0.01293 -0.00026 0.02090
Na4 -0.00022 -0.00034 0.00193
Na5 0.01422 0.00015 0.01620
Na6 -0.01222 -0.00037 0.01894
Ag1 0.00034 -0.00070 0.00529
Ag2 0.00595 -0.00032 0.01437
Ag3 -0.00458 0.00036 0.00107
Ag4 0.00032 0.00001 -0.00039
Ag5 0.00114 -0.00102 0.00046
Ag6 -0.00053 0.00062 0.00238
In1 -0.00103 -0.00015 0.00399
In2 0.02085 -0.00075 -0.04947
In3 -0.00100 -0.00011 0.00385
In4 -0.04678 0.01447 -0.25104
In5 0.00217 0.00010 0.00965
In6 0.01918 -0.00078 -0.05240
Hg1 -0.00187 0.00206 -0.00247
Hg2 0.00299 -0.00026 0.00786
Hg3 -0.00363 -0.00034 -0.00049
Hg4 0.00129 -0.00044 0.00194
Hg5 0.00217 -0.00184 -0.00247
Hg6 0.00145 0.00189 0.00065

In5 moved by 0.00000 -0.01500 0.00000
O1 -0.00048 0.00044 0.00258
O2 0.00005 -0.00009 0.00044
O3 0.00006 0.00009 0.00114
O4 0.00023 0.00087 -0.00097
O5 -0.00252 -0.07700 -0.00115
O6 -0.00030 -0.00004 0.00047
O7 0.00028 -0.00005 0.00062
O8 -0.00115 -0.00555 -0.00167
O9 0.00059 -0.00476 0.00205
O10 0.00003 -0.00011 0.00100
O11 0.00001 0.00011 -0.00034
O12 0.00322 -0.05125 -0.00015
Na1 -0.00012 -0.00013 -0.00095
Na2 0.00045 -0.00413 -0.00253
Na3 0.00055 0.00151 -0.00045
Na4 -0.00103 0.00126 -0.00185
Na5 -0.00024 -0.00397 -0.00057
Na6 0.00012 -0.00004 0.00117
Ag1 0.00035 -0.00073 0.00589
Ag2 -0.00087 -0.00036 0.00088
Ag3 -0.00456 0.00038 0.00141
Ag4 0.00050 0.00001 0.00078
Ag5 0.00075 -0.00100 -0.00004
Ag6 -0.00036 0.00058 0.00170
In1 -0.00291 -0.01033 -0.00423
In2 0.00079 0.00007 -0.00024
In3 0.00280 -0.00983 -0.00517
In4 0.00023 -0.00005 -0.00111
In5 0.00089 0.16302 -0.00095
In6 -0.00063 0.00003 -0.00102
Hg1 -0.00099 0.00212 -0.00199
Hg2 0.00303 -0.00023 0.00501
Hg3 -0.00384 -0.00033 -0.00040
Hg4 0.00133 -0.00045 0.00199
Hg5 0.00220 -0.00187 -0.00199
Hg6 0.00157 0.00185 0.00064

In5 moved by 0.00000 0.01500 0.00000
O1 -0.00047 -0.00036 0.00258
O2 0.00005 0.00000 0.00044
O3 0.00006 0.00009 0.00114
O4 0.00023 -0.00001 -0.00097
O5 -0.00241 0.07715 -0.00101
O6 -0.00030 -0.00001 0.00047
O7 0.00028 -0.00005 0.00062
O8 -0.00119 0.00486 -0.00165
O9 0.00054 0.00480 0.00208
O10 0.00003 0.00010 0.00100
O11 0.00001 0.00012 -0.00035
O12 0.00334 0.05093 0.00001
Na1 -0.00012 0.00003 -0.00095
Na2 0.00044 0.00481 -0.00252
Na3 0.00055 -0.00137 -0.00046
Na4 -0.00104 -0.00193 -0.00185
Na5 -0.00023 0.00400 -0.00059
Na6 0.00013 -0.00004 0.00117
Ag1 0.00035 -0.00072 0.00589
Ag2 -0.00087 -0.00036 0.00088
Ag3 -0.00456 0.00038 0.00140
Ag4 0.00050 0.00001 0.00078
Ag5 0.00075 -0.00100 -0.00004
Ag6 -0.00036 0.00058 0.00170
In1 -0.00285 0.01003 -0.00424
In2 0.00079 0.00007 -0.00024
In3 0.00286 0.00962 -0.00517
In4 0.00023 -0.00006 -0.00111
In5 0.00063 -0.16282 -0.00126
In6 -0.00063 0.00003 -0.00102
Hg1 -0.00099 0.00212 -0.00199
Hg2 0.00303 -0.00019 0.00501
Hg3 -0.00384 -0.00033 -0.00040
Hg4 0.00132 -0.00045 0.00199
Hg5 0.00220 -0.00189 -0.00199
Hg6 0.00157 0.00186 0.00063

In5 moved by -0.01473 0.00282 -0.00003
O1 0.02921 -0.00004 0.00595
O2 0.00182 -0.00004 -0.00506
O3 -0.00012 0.00009 0.00169
O4 0.02847 0.00034 0.00357
O5 -0.05850 0.01528 -0.03443
O6 0.00222 -0.00002 0.00382
O7 -0.00065 -0.00005 0.00051
O8 -0.04949 0.00055 0.02187
O9 -0.04921 0.00102 0.03063
O10 -0.00472 0.00001 0.00270
O11 0.00111 0.00012 -0.00117
O12 -0.04678 0.00880 -0.02203
Na1 -0.00780 -0.00004 0.00170
Na2 0.00878 0.00119 0.00885
Na3 -0.00585 -0.00021 -0.01410
Na4 -0.00770 -0.00063 -0.01555
Na5 0.01063 0.00076 0.01053
Na6 0.00021 -0.00004 0.00113
Ag1 0.00021 -0.00071 0.00600
Ag2 -0.00098 -0.00037 0.00082
Ag3 -0.00453 0.00036 0.00206
Ag4 0.00050 0.00002 0.00106
Ag5 0.00061 -0.00099 0.00001
Ag6 -0.00086 0.00059 0.00194
In1 -0.08991 0.00164 -0.01561
In2 -0.00255 0.00007 -0.00071
In3 -0.08430 0.00175 -0.01046
In4 0.00133 -0.00006 -0.00325
In5 0.32552 -0.03056 0.01014
In6 0.00175 0.00003 0.00203
Hg1 -0.00114 0.00212 -0.00221
Hg2 0.00076 -0.00020 0.00725
Hg3 -0.00392 -0.00034 -0.00078
Hg4 0.00163 -0.00046 0.00206
Hg5 0.00258 -0.00188 -0.00111
Hg6 0.00168 0.00188 0.00013

In5 moved by 0.01473 -0.00282 0.00003
O1 -0.03011 0.00011 -0.00071
O2 -0.00171 -0.00005 0.00600
O3 0.00022 0.00009 0.00061
O4 -0.02804 0.00052 -0.00568
O5 0.05736 -0.01355 0.03573
O6 -0.00284 -0.00003 -0.00284
O7 0.00121 -0.00005 0.00072
O8 0.04217 -0.00140 -0.02148
O9 0.05582 -0.00081 -0.03036
O10 0.00478 -0.00003 -0.00070
O11 -0.00109 0.00012 0.00051
O12 0.05071 -0.01025 0.01920
Na1 0.00756 -0.00007 -0.00369
Na2 -0.00772 -0.00049 -0.01407
Na3 0.00695 0.00034 0.01296
Na4 0.00566 -0.00003 0.01208
Na5 -0.01125 -0.00074 -0.01152
Na6 0.00004 -0.00005 0.00120
Ag1 0.00049 -0.00073 0.00579
Ag2 -0.00077 -0.00035 0.00093
Ag3 -0.00459 0.00040 0.00075
Ag4 0.00050 0.00001 0.00049
Ag5 0.00088 -0.00102 -0.00009
Ag6 0.00014 0.00056 0.00146
In1 0.08477 -0.00210 0.00720
In2 0.00414 0.00007 0.00020
In3 0.08929 -0.00181 0.00015
In4 -0.00084 -0.00005 0.00105
In5 -0.32573 0.03028 -0.01298
In6 -0.00303 0.00003 -0.00408
Hg1 -0.00084 0.00212 -0.00176
Hg2 0.00533 -0.00022 0.00280
Hg3 -0.00376 -0.00032 -0.00002
Hg4 0.00102 -0.00044 0.00192
Hg5 0.00181 -0.00188 -0.00287
Hg6 0.00146 0.00183 0.00112

In5 moved by -0.00160 0.00117 -0.01487
O1 0.00601 0.00001 -0.00962
O2 -0.00234 -0.00004 0.00563
O3 0.00242 0.00011 0.00930
O4 0.00667 0.00039 -0.01375
O5 -0.03117 0.00638 -0.08674
O6 0.00269 -0.00003 0.00741
O7 -0.00091 -0.00005 0.00704
O8 0.01052 0.00006 -0.05350
O9 0.01470 0.00035 -0.04786
O10 -0.00067 0.00000 0.01459
O11 -0.00032 0.00012 0.00789
O12 -0.01657 0.00337 -0.07767
Na1 0.00041 -0.00004 -0.00282
Na2 0.01387 0.00067 -0.02269
Na3 -0.01344 -0.00005 -0.01658
Na4 -0.01409 -0.00046 -0.01599
Na5 0.01265 0.00034 -0.02156
Na6 0.00002 -0.00005 -0.00200
Ag1 0.00028 -0.00073 0.00631
Ag2 -0.00199 -0.00036 -0.00303
Ag3 -0.00427 0.00039 0.00208
Ag4 0.00052 0.00002 -0.00281
Ag5 0.00058 -0.00101 -0.00020
Ag6 -0.00024 0.00058 0.00120
In1 -0.02237 0.00065 0.04666
In2 -0.00050 0.00007 -0.00853
In3 -0.01446 0.00066 0.04535
In4 -0.00315 -0.00006 -0.01224
In5 0.04679 -0.01243 0.24856
In6 0.00410 0.00003 -0.00888
Hg1 -0.00051 0.00213 -0.00189
Hg2 0.00361 -0.00017 0.00420
Hg3 -0.00425 -0.00034 -0.00037
Hg4 0.00133 -0.00047 0.00209
Hg5 0.00248 -0.00188 -0.00029
Hg6 0.00160 0.00184 0.00069

In5 moved by 0.00160 -0.00117 0.01487
O1 -0.00702 0.00007 0.01471
O2 0.00240 -0.00005 -0.00476
O3 -0.00228 0.00007 -0.00698
O4 -0.00616 0.00047 0.01188
O5 0.02825 -0.00539 0.08807
O6 -0.00325 -0.00003 -0.00648
O7 0.00145 -0.00005 -0.00578
O8 -0.01455 -0.00071 0.05107
O9 -0.01199 -0.00036 0.05128
O10 0.00072 -0.00002 -0.01242
O11 0.00034 0.00011 -0.00856
O12 0.02217 -0.00435 0.07544
Na1 -0.00064 -0.00006 0.00097
Na2 -0.01319 -0.00002 0.01772
Na3 0.01418 0.00019 0.01542
Na4 0.01233 -0.00021 0.01253
Na5 -0.01290 -0.00028 0.02031
Na6 0.00022 -0.00004 0.00431
Ag1 0.00042 -0.00071 0.00547
Ag2 0.00024 -0.00036 0.00477
Ag3 -0.00485 0.00037 0.00072
Ag4 0.00048 0.00001 0.00435
Ag5 0.00092 -0.00099 0.00013
Ag6 -0.00048 0.00058 0.00219
In1 0.01585 -0.00095 -0.05519
In2 0.00207 0.00007 0.00803
In3 0.02087 -0.00087 -0.05570
In4 0.00355 -0.00005 0.00996
In5 -0.04618 0.01245 -0.25234
In6 -0.00529 0.00003 0.00681
Hg1 -0.00147 0.00211 -0.00208
Hg2 0.00245 -0.00025 0.00578
Hg3 -0.00343 -0.00032 -0.00042
Hg4 0.00132 -0.00043 0.00189
Hg5 0.00191 -0.00188 -0.00372
Hg6 0.00154 0.00188 0.00057

In6 moved by 0.00000 -0.01500 0.00000
O1 -0.00050 0.00002 0.00258
O2 0.00183 -0.06586 0.00267
O3 0.00007 0.00054 0.00114
O4 0.00025 0.00044 -0.00098
O5 -0.00034 0.00003 0.00144
O6 -0.00033 0.00041 0.00047
O7 -0.00183 -0.07154 -0.00174
O8 -0.00140 -0.00035 -0.00150
O9 0.00081 -0.00006 0.00190
O10 0.00020 -0.00592 0.00087
O11 -0.00023 -0.00316 -0.00019
O12 0.00179 -0.00016 -0.00206
Na1 -0.00014 0.00127 -0.00099
Na2 0.00047 0.00034 -0.00261
Na3 0.00052 0.00000 -0.00050
Na4 -0.00101 -0.00033 -0.00181
Na5 -0.00027 -0.00375 -0.00044
Na6 0.00017 0.00258 0.00123
Ag1 0.00035 -0.00072 0.00589
Ag2 -0.00087 -0.00024 0.00088
Ag3 -0.00456 0.00039 0.00141
Ag4 0.00050 0.00032 0.00078
Ag5 0.00075 -0.00101 -0.00004
Ag6 -0.00036 0.00057 0.00170
In1 -0.00310 -0.00014 -0.00421
In2 0.00101 -0.01094 -0.00025
In3 0.00305 -0.00011 -0.00518
In4 0.00001 -0.01030 -0.00110
In5 0.00010 0.00010 -0.00162
In6 -0.00023 0.16643 -0.00102
Hg1 -0.00099 0.00213 -0.00199
Hg2 0.00303 -0.00021 0.00502
Hg3 -0.00384 -0.00032 -0.00041
Hg4 0.00133 -0.00042 0.00199
Hg5 0.00220 -0.00188 -0.00199
Hg6 0.00157 0.00185 0.00063

In6 moved by 0.00000 0.01500 0.00000
O1 -0.00050 0.00005 0.00258
O2 0.00196 0.06578 0.00283
O3 0.00008 -0.00036 0.00114
O4 0.00025 0.00043 -0.00099
O5 -0.00034 0.00012 0.00144
O6 -0.00032 -0.00047 0.00047
O7 -0.00179 0.07143 -0.00168
O8 -0.00139 -0.00034 -0.00150
O9 0.00080 0.00009 0.00190
O10 0.00017 0.00591 0.00088
O11 -0.00027 0.00339 -0.00017
O12 0.00179 -0.00016 -0.00206
Na1 -0.00015 -0.00137 -0.00100
Na2 0.00047 0.00034 -0.00261
Na3 0.00052 0.00015 -0.00050
Na4 -0.00100 -0.00034 -0.00181
Na5 -0.00027 0.00379 -0.00045
Na6 0.00017 -0.00267 0.00123
Ag1 0.00035 -0.00073 0.00589
Ag2 -0.00088 -0.00049 0.00088
Ag3 -0.00456 0.00037 0.00141
Ag4 0.00049 -0.00029 0.00080
Ag5 0.00075 -0.00100 -0.00004
Ag6 -0.00036 0.00058 0.00170
In1 -0.00310 -0.00015 -0.00421
In2 0.00107 0.01108 -0.00025
In3 0.00304 -0.00011 -0.00518
In4 0.00004 0.01019 -0.00110
In5 0.00011 0.00010 -0.00162
In6 -0.00041 -0.16637 -0.00128
Hg1 -0.00099 0.00210 -0.00199
Hg2 0.00302 -0.00021 0.00501
Hg3 -0.00384 -0.00033 -0.00039
Hg4 0.00133 -0.00048 0.00199
Hg5 0.00220 -0.00188 -0.00199
Hg6 0.00157 0.00186 0.00063

In6 moved by -0.01473 0.00282 -0.00003
O1 0.00203 0.00004 0.00476
O2 -0.05211 0.01157 -0.03157
O3 0.02782 0.00003 0.01010
O4 -0.00001 0.00043 -0.00156
O5 0.00135 0.00008 -0.00510
O6 0.02750 -0.00011 0.00351
O7 -0.05476 0.01412 -0.02956
O8 -0.00027 -0.00034 -0.00333
O9 -0.00369 0.00003 0.00222
O10 -0.03459 0.00105 0.02025
O11 -0.05113 0.00083 0.01573
O12 0.00088 -0.00016 -0.00331
Na1 -0.00584 -0.00030 -0.01259
Na2 0.00052 0.00034 -0.00187
Na3 -0.00693 0.00009 0.00288
Na4 -0.00092 -0.00034 -0.00128
Na5 0.01051 0.00074 0.01095
Na6 -0.00623 -0.00056 -0.01785
Ag1 0.00063 -0.00073 0.00590
Ag2 -0.00469 -0.00046 -0.00010
Ag3 -0.00465 0.00036 0.00176
Ag4 0.00219 -0.00003 0.01360
Ag5 0.00086 -0.00096 -0.00128
Ag6 -0.00060 0.00056 0.00174
In1 -0.00199 -0.00015 -0.00490
In2 -0.08294 0.00201 -0.00610
In3 -0.00029 -0.00011 -0.00447
In4 -0.08948 0.00192 -0.01124
In5 0.00250 0.00010 0.00277
In6 0.32120 -0.03119 0.03482
Hg1 -0.00107 0.00212 -0.00126
Hg2 0.00292 -0.00024 0.00548
Hg3 -0.00413 -0.00031 -0.00023
Hg4 0.00125 -0.00041 0.00221
Hg5 0.00227 -0.00187 -0.00212
Hg6 0.00188 0.00188 0.00100

In6 moved by 0.01473 -0.00282 0.00003
O1 -0.00301 0.00003 0.00037
O2 0.05259 -0.01303 0.03389
O3 -0.02760 0.00015 -0.00764
O4 0.00051 0.00044 -0.00043
O5 -0.00204 0.00007 0.00792
O6 -0.02816 0.00006 -0.00262
O7 0.05479 -0.01269 0.02914
O8 -0.00252 -0.00034 0.00031
O9 0.00529 0.00000 0.00159
O10 0.03079 -0.00118 -0.01549
O11 0.05618 -0.00041 -0.01987
O12 0.00270 -0.00016 -0.00082
Na1 0.00554 0.00021 0.01079
Na2 0.00042 0.00034 -0.00334
Na3 0.00795 0.00006 -0.00381
Na4 -0.00109 -0.00033 -0.00234
Na5 -0.01089 -0.00069 -0.01199
Na6 0.00654 0.00046 0.02000
Ag1 0.00007 -0.00072 0.00589
Ag2 0.00288 -0.00026 0.00178
Ag3 -0.00446 0.00040 0.00106
Ag4 -0.00122 0.00006 -0.01210
Ag5 0.00063 -0.00104 0.00119
Ag6 -0.00013 0.00060 0.00167
In1 -0.00422 -0.00015 -0.00353
In2 0.08569 -0.00205 0.00558
In3 0.00637 -0.00011 -0.00585
In4 0.08880 -0.00186 0.00898
In5 -0.00227 0.00010 -0.00598
In6 -0.32357 0.03102 -0.03585
Hg1 -0.00090 0.00211 -0.00271
Hg2 0.00312 -0.00018 0.00456
Hg3 -0.00355 -0.00035 -0.00057
Hg4 0.00140 -0.00049 0.00177
Hg5 0.00212 -0.00189 -0.00186
Hg6 0.00127 0.00183 0.00027

In6 moved by -0.00160 0.00117 -0.01487
O1 0.00171 0.00004 0.00953
O2 -0.02372 0.00458 -0.08289
O3 0.00673 0.00005 -0.01143
O4 0.00179 0.00042 0.00724
O5 -0.00206 0.00008 0.00631
O6 0.00595 -0.00006 -0.01171
O7 -0.03218 0.00584 -0.08029
O8 -0.00229 -0.00034 0.00493
O9 0.00004 0.00003 0.01473
O10 0.00378 0.00045 -0.04497
O11 0.01868 0.00034 -0.04637
O12 0.00117 -0.00016 0.00484
Na1 -0.01292 -0.00015 -0.01650
Na2 0.00105 0.00034 -0.00595
Na3 0.00097 0.00008 -0.00237
Na4 -0.00170 -0.00034 -0.00543
Na5 0.01195 0.00030 -0.02077
Na6 -0.01569 -0.00027 -0.01844
Ag1 0.00038 -0.00074 0.00582
Ag2 -0.00011 -0.00036 0.00067
Ag3 -0.00418 0.00039 0.00178
Ag4 0.00341 -0.00002 -0.00714
Ag5 0.00115 -0.00101 -0.00067
Ag6 -0.00013 0.00058 0.00095
In1 -0.00597 -0.00015 -0.01530
In2 -0.02023 0.00093 0.05072
In3 0.00272 -0.00011 -0.01289
In4 -0.01605 0.00076 0.04989
In5 0.00343 0.00010 -0.00931
In6 0.06960 -0.01269 0.23272
Hg1 -0.00072 0.00213 -0.00182
Hg2 0.00303 -0.00016 0.00224
Hg3 -0.00421 -0.00034 0.00010
Hg4 0.00097 -0.00047 0.00228
Hg5 0.00221 -0.00189 -0.00136
Hg6 0.00148 0.00185 0.00084

In6 moved by 0.00160 -0.00117 0.01487
O1 -0.00273 0.00003 -0.00435
O2 0.02597 -0.00543 0.08553
O3 -0.00665 0.00013 0.01360
O4 -0.00131 0.00044 -0.00923
O5 0.00141 0.00007 -0.00341
O6 -0.00654 0.00000 0.01274
O7 0.03057 -0.00516 0.08015
O8 -0.00050 -0.00035 -0.00794
O9 0.00158 0.00001 -0.01107
O10 -0.00465 -0.00044 0.04748
O11 -0.01753 -0.00015 0.04537
O12 0.00243 -0.00016 -0.00899
Na1 0.01295 0.00006 0.01475
Na2 -0.00011 0.00034 0.00074
Na3 0.00006 0.00007 0.00132
Na4 -0.00031 -0.00033 0.00182
Na5 -0.01269 -0.00029 0.01999
Na6 0.01557 0.00017 0.02048
Ag1 0.00032 -0.00071 0.00595
Ag2 -0.00162 -0.00036 0.00116
Ag3 -0.00494 0.00037 0.00105
Ag4 -0.00241 0.00004 0.00867
Ag5 0.00036 -0.00100 0.00058
Ag6 -0.00059 0.00058 0.00246
In1 -0.00018 -0.00014 0.00692
In2 0.02148 -0.00080 -0.05127
In3 0.00338 -0.00010 0.00254
In4 0.01687 -0.00086 -0.05208
In5 -0.00328 0.00010 0.00609
In6 -0.07071 0.01278 -0.23533
Hg1 -0.00126 0.00210 -0.00216
Hg2 0.00303 -0.00026 0.00778
Hg3 -0.00348 -0.00032 -0.00090
Hg4 0.00167 -0.00043 0.00171
Hg5 0.00218 -0.00186 -0.00262
Hg6 0.00166 0.00186 0.00043

Hg1 moved by 0.00000 -0.01500 0.00000
O1 -0.00048 0.00004 0.00255
O2 0.00004 -0.00002 0.00042
O3 0.00004 -0.00097 0.00110
O4 0.00023 0.00046 -0.00106
O5 -0.00034 0.00007 0.00141
O6 -0.00029 -0.00006 0.00045
O7 0.00026 -0.00004 0.00060
O8 -0.00137 -0.00036 -0.00150
O9 0.00079 0.00002 0.00187
O10 0.00002 0.00002 0.00098
O11 0.00009 0.00039 -0.00034
O12 0.00178 -0.00016 -0.00205
Na1 -0.00012 -0.00005 -0.00093
Na2 0.00047 0.00032 -0.00262
Na3 0.00051 0.00007 -0.00048
Na4 -0.00096 -0.00031 -0.00183
Na5 -0.00025 0.00002 -0.00049
Na6 0.00021 -0.00188 0.00129
Ag1 0.00061 0.00087 0.00639
Ag2 -0.00132 -0.01445 0.00156
Ag3 -0.00388 -0.00798 0.00021
Ag4 0.00041 -0.00046 0.00082
Ag5 0.00019 -0.00320 -0.00002
Ag6 -0.00031 0.00062 0.00170
In1 -0.00307 -0.00015 -0.00417
In2 0.00076 0.00010 -0.00021
In3 0.00301 -0.00011 -0.00515
In4 0.00025 -0.00003 -0.00105
In5 0.00011 0.00010 -0.00161
In6 -0.00062 0.00004 -0.00100
Hg1 -0.00043 0.02882 -0.00180
Hg2 0.00282 0.00001 0.00477
Hg3 -0.00394 0.00013 -0.00046
Hg4 0.00114 -0.00109 0.00212
Hg5 0.00216 -0.00218 -0.00192
Hg6 0.00148 0.00138 0.00043

Hg1 moved by 0.00000 0.01500 0.00000
O1 -0.00051 0.00004 0.00261
O2 0.00005 -0.00007 0.00047
O3 0.00006 0.00114 0.00118
O4 0.00027 0.00040 -0.00091
O5 -0.00034 0.00008 0.00145
O6 -0.00031 0.00000 0.00049
O7 0.00029 -0.00006 0.00063
O8 -0.00142 -0.00033 -0.00150
O9 0.00082 0.00002 0.00192
O10 0.00003 -0.00004 0.00103
O11 -0.00005 -0.00015 -0.00034
O12 0.00180 -0.00017 -0.00208
Na1 -0.00012 -0.00005 -0.00097
Na2 0.00047 0.00035 -0.00260
Na3 0.00052 0.00007 -0.00052
Na4 -0.00105 -0.00036 -0.00179
Na5 -0.00025 0.00002 -0.00053
Na6 0.00010 0.00179 0.00114
Ag1 0.00016 -0.00232 0.00553
Ag2 -0.00114 0.01373 0.00127
Ag3 -0.00489 0.00873 0.00201
Ag4 0.00058 0.00049 0.00071
Ag5 0.00099 0.00119 -0.00013
Ag6 -0.00041 0.00054 0.00171
In1 -0.00314 -0.00015 -0.00426
In2 0.00081 0.00004 -0.00027
In3 0.00308 -0.00011 -0.00520
In4 0.00022 -0.00008 -0.00116
In5 0.00011 0.00010 -0.00163
In6 -0.00063 0.00002 -0.00104
Hg1 -0.00085 -0.02457 -0.00276
Hg2 0.00323 -0.00043 0.00525
Hg3 -0.00374 -0.00079 -0.00033
Hg4 0.00135 0.00018 0.00183
Hg5 0.00223 -0.00157 -0.00207
Hg6 0.00168 0.00232 0.00083

Hg1 moved by -0.01473 0.00282 -0.00003
O1 -0.00061 0.00003 0.00219
O2 0.00014 -0.00005 0.00009
O3 -0.00050 0.00026 0.00067
O4 0.00025 0.00041 -0.00101
O5 -0.00033 0.00008 0.00091
O6 -0.00023 -0.00002 -0.00006
O7 -0.00009 -0.00005 0.00073
O8 -0.00133 -0.00034 -0.00223
O9 0.00090 0.00002 0.00149
O10 -0.00017 -0.00002 0.00057
O11 0.00024 0.00009 -0.00031
O12 0.00188 -0.00017 -0.00252
Na1 -0.00015 -0.00005 -0.00060
Na2 0.00036 0.00034 -0.00258
Na3 0.00056 0.00007 -0.00009
Na4 -0.00111 -0.00034 -0.00179
Na5 -0.00026 0.00002 -0.00015
Na6 -0.00076 0.00033 -0.00333
Ag1 -0.00306 -0.00085 -0.00973
Ag2 -0.01164 0.00245 0.02624
Ag3 -0.00832 0.00227 0.01819
Ag4 -0.00156 0.00012 0.00178
Ag5 -0.01428 -0.00106 -0.00505
Ag6 -0.00075 0.00066 0.00221
In1 -0.00327 -0.00015 -0.00386
In2 0.00029 0.00006 0.00082
In3 0.00336 -0.00011 -0.00458
In4 0.00074 -0.00006 -0.00029
In5 -0.00004 0.00010 -0.00113
In6 -0.00071 0.00003 -0.00075
Hg1 0.07143 -0.00280 -0.01616
Hg2 0.00377 -0.00029 0.00551
Hg3 -0.00578 -0.00056 -0.00074
Hg4 -0.03257 -0.00052 -0.00305
Hg5 0.00230 -0.00184 -0.00191
Hg6 0.00131 0.00192 0.00051

Hg1 moved by 0.01473 -0.00282 0.00003
O1 -0.00038 0.00004 0.00297
O2 -0.00004 -0.00005 0.00081
O3 0.00060 -0.00007 0.00159
O4 0.00024 0.00045 -0.00097
O5 -0.00036 0.00008 0.00195
O6 -0.00037 -0.00003 0.00101
O7 0.00064 -0.00005 0.00051
O8 -0.00146 -0.00035 -0.00077
O9 0.00071 0.00002 0.00231
O10 0.00022 0.00000 0.00144
O11 -0.00022 0.00014 -0.00035
O12 0.00170 -0.00016 -0.00161
Na1 -0.00008 -0.00005 -0.00130
Na2 0.00059 0.00033 -0.00265
Na3 0.00047 0.00007 -0.00090
Na4 -0.00089 -0.00033 -0.00183
Na5 -0.00024 0.00002 -0.00087
Na6 0.00102 -0.00044 0.00577
Ag1 0.00381 -0.00062 0.02118
Ag2 0.00976 -0.00291 -0.02371
Ag3 -0.00078 -0.00166 -0.01579
Ag4 0.00255 -0.00009 -0.00020
Ag5 0.01487 -0.00085 0.00473
Ag6 0.00004 0.00050 0.00119
In1 -0.00292 -0.00015 -0.00457
In2 0.00128 0.00007 -0.00131
In3 0.00271 -0.00011 -0.00577
In4 -0.00027 -0.00005 -0.00192
In5 0.00026 0.00010 -0.00211
In6 -0.00054 0.00003 -0.00130
Hg1 -0.07474 0.00681 0.01217
Hg2 0.00227 -0.00012 0.00450
Hg3 -0.00192 -0.00010 -0.00008
Hg4 0.03756 -0.00032 0.00714
Hg5 0.00209 -0.00192 -0.00209
Hg6 0.00182 0.00179 0.00079

Hg1 moved by -0.00160 0.00117 -0.01487
O1 -0.00059 0.00004 0.00240
O2 -0.00012 -0.00005 0.00046
O3 0.00077 0.00012 -0.00244
O4 0.00024 0.00042 -0.00096
O5 -0.00027 0.00008 0.00114
O6 0.00002 -0.00003 0.00018
O7 -0.00041 -0.00005 0.00015
O8 -0.00127 -0.00035 -0.00203
O9 0.00083 0.00002 0.00177
O10 -0.00011 -0.00001 0.00069
O11 -0.00047 0.00010 0.00039
O12 0.00181 -0.00017 -0.00207
Na1 -0.00014 -0.00005 -0.00083
Na2 0.00016 0.00034 -0.00267
Na3 0.00052 0.00007 -0.00028
Na4 -0.00091 -0.00034 -0.00191
Na5 -0.00023 0.00002 -0.00034
Na6 -0.00296 0.00016 -0.00404
Ag1 -0.01660 -0.00057 -0.02712
Ag2 0.01626 0.00081 -0.02309
Ag3 0.00931 0.00044 -0.01689
Ag4 0.00132 0.00003 0.00077
Ag5 -0.00359 -0.00105 0.00352
Ag6 -0.00039 0.00070 0.00150
In1 -0.00310 -0.00015 -0.00408
In2 0.00006 0.00006 -0.00115
In3 0.00328 -0.00011 -0.00484
In4 0.00038 -0.00005 -0.00054
In5 -0.00013 0.00010 -0.00145
In6 0.00010 0.00003 -0.00091
Hg1 -0.00677 0.00061 0.07805
Hg2 0.00406 -0.00020 0.00588
Hg3 -0.00336 -0.00035 -0.00094
Hg4 -0.00132 -0.00062 0.00388
Hg5 0.00270 -0.00187 -0.00238
Hg6 0.00094 0.00187 0.00017

Hg1 moved by 0.00160 -0.00117 0.01487
O1 -0.00039 0.00004 0.00276
O2 0.00021 -0.00004 0.00044
O3 -0.00066 0.00005 0.00475
O4 0.00026 0.00045 -0.00101
O5 -0.00042 0.00007 0.00173
O6 -0.00062 -0.00003 0.00078
O7 0.00096 -0.00005 0.00111
O8 -0.00151 -0.00034 -0.00095
O9 0.00077 0.00001 0.00203
O10 0.00016 -0.00001 0.00132
O11 0.00050 0.00013 -0.00104
O12 0.00176 -0.00016 -0.00206
Na1 -0.00010 -0.00005 -0.00108
Na2 0.00079 0.00034 -0.00255
Na3 0.00051 0.00007 -0.00071
Na4 -0.00111 -0.00033 -0.00171
Na5 -0.00027 0.00002 -0.00068
Na6 0.00340 -0.00027 0.00659
Ag1 0.01619 -0.00088 0.03689
Ag2 -0.01902 -0.00168 0.02566
Ag3 -0.01766 0.00037 0.01889
Ag4 -0.00030 0.00000 0.00076
Ag5 0.00500 -0.00095 -0.00353
Ag6 -0.00029 0.00047 0.00190
In1 -0.00310 -0.00015 -0.00435
In2 0.00150 0.00008 0.00066
In3 0.00279 -0.00010 -0.00552
In4 0.00011 -0.00006 -0.00167
In5 0.00035 0.00010 -0.00179
In6 -0.00134 0.00003 -0.00115
Hg1 0.00621 0.00374 -0.08026
Hg2 0.00198 -0.00022 0.00415
Hg3 -0.00436 -0.00031 0.00014
Hg4 0.00384 -0.00028 0.00000
Hg5 0.00171 -0.00190 -0.00168
Hg6 0.00216 0.00184 0.00117

Hg2 moved by 0.00000 -0.01500 0.00000
O1 -0.00048 0.00019 0.00252
O2 0.00006 -0.00004 0.00040
O3 0.00003 0.00009 0.00111
O4 0.00025 0.00192 -0.00107
O5 -0.00034 0.00003 0.00139
O6 -0.00031 -0.00003 0.00042
O7 0.00029 -0.00008 0.00061
O8 -0.00134 -0.00062 -0.00153
O9 0.00078 -0.00006 0.00185
O10 0.00003 -0.00001 0.00097
O11 0.00002 0.00019 -0.00044
O12 0.00176 -0.00012 -0.00206
Na1 -0.00012 -0.00005 -0.00091
Na2 0.00038 -0.00095 -0.00258
Na3 0.00051 0.00008 -0.00046
Na4 -0.00084 -0.00351 -0.00175
Na5 -0.00025 0.00002 -0.00047
Na6 0.00014 -0.00003 0.00117
Ag1 0.00029 -0.00040 0.00582
Ag2 -0.00084 -0.00045 0.00090
Ag3 -0.00451 0.00077 0.00137
Ag4 0.00049 0.00007 0.00080
Ag5 0.00076 -0.00048 -0.00001
Ag6 -0.00011 -0.00461 0.00121
In1 -0.00304 -0.00041 -0.00411
In2 0.00081 0.00007 -0.00018
In3 0.00298 -0.00049 -0.00510
In4 0.00024 -0.00006 -0.00107
In5 0.00011 0.00008 -0.00158
In6 -0.00066 0.00003 -0.00098
Hg1 -0.00104 0.00234 -0.00196
Hg2 0.00222 0.01074 0.00516
Hg3 -0.00381 -0.00015 -0.00046
Hg4 0.00133 -0.00025 0.00213
Hg5 0.00217 -0.00216 -0.00201
Hg6 0.00204 -0.00166 0.00092

Hg2 moved by 0.00000 0.01500 0.00000
O1 -0.00054 -0.00011 0.00268
O2 0.00004 -0.00005 0.00053
O3 0.00008 0.00009 0.00119
O4 0.00025 -0.00105 -0.00086
O5 -0.00035 0.00012 0.00148
O6 -0.00030 -0.00003 0.00055
O7 0.00027 -0.00003 0.00065
O8 -0.00148 -0.00006 -0.00147
O9 0.00085 0.00010 0.00198
O10 0.00003 -0.00001 0.00107
O11 0.00000 0.00004 -0.00022
O12 0.00185 -0.00021 -0.00208
Na1 -0.00012 -0.00005 -0.00102
Na2 0.00063 0.00162 -0.00265
Na3 0.00052 0.00007 -0.00056
Na4 -0.00135 0.00284 -0.00191
Na5 -0.00025 0.00002 -0.00057
Na6 0.00011 -0.00006 0.00115
Ag1 0.00039 -0.00105 0.00594
Ag2 -0.00091 -0.00028 0.00084
Ag3 -0.00460 -0.00001 0.00144
Ag4 0.00052 -0.00005 0.00073
Ag5 0.00073 -0.00153 -0.00006
Ag6 -0.00091 0.00577 0.00267
In1 -0.00320 0.00011 -0.00436
In2 0.00077 0.00007 -0.00034
In3 0.00318 0.00028 -0.00529
In4 0.00022 -0.00005 -0.00117
In5 0.00009 0.00012 -0.00165
In6 -0.00059 0.00003 -0.00109
Hg1 -0.00095 0.00189 -0.00202
Hg2 0.00394 -0.01115 0.00428
Hg3 -0.00387 -0.00050 -0.00035
Hg4 0.00132 -0.00065 0.00184
Hg5 0.00224 -0.00160 -0.00195
Hg6 0.00138 0.00537 0.00059

Hg2 moved by -0.01473 0.00282 -0.00003
O1 -0.00163 0.00000 0.00295
O2 0.00008 -0.00005 0.00050
O3 -0.00011 0.00010 0.00113
O4 -0.00039 0.00016 -0.00071
O5 -0.00001 0.00009 0.00066
O6 -0.00037 -0.00003 0.00049
O7 0.00037 -0.00005 0.00062
O8 -0.00172 -0.00028 -0.00194
O9 0.00162 0.00004 0.00224
O10 0.00007 -0.00001 0.00092
O11 -0.00005 0.00009 -0.00044
O12 0.00332 -0.00018 -0.00217
Na1 -0.00010 -0.00005 -0.00107
Na2 -0.00467 0.00051 -0.00084
Na3 0.00066 0.00007 -0.00038
Na4 -0.01078 0.00045 -0.00606
Na5 -0.00041 0.00002 -0.00050
Na6 0.00001 -0.00005 0.00116
Ag1 0.00140 -0.00077 0.00724
Ag2 -0.00068 -0.00033 0.00050
Ag3 -0.00430 0.00040 0.00101
Ag4 0.00049 0.00002 0.00081
Ag5 0.00102 -0.00111 -0.00040
Ag6 -0.00147 0.00199 0.00945
In1 -0.00484 -0.00010 -0.00634
In2 0.00087 0.00007 -0.00025
In3 0.00666 -0.00004 -0.00347
In4 0.00023 -0.00005 -0.00110
In5 -0.00216 0.00010 -0.00082
In6 -0.00072 0.00003 -0.00104
Hg1 -0.00027 0.00187 -0.00105
Hg2 0.03168 -0.00312 0.00727
Hg3 -0.00363 -0.00038 -0.00043
Hg4 0.00075 -0.00036 0.00188
Hg5 -0.00185 -0.00176 -0.00181
Hg6 -0.00905 0.00271 -0.00804

Hg2 moved by 0.01473 -0.00282 0.00003
O1 0.00065 0.00007 0.00222
O2 0.00002 -0.00004 0.00041
O3 0.00023 0.00008 0.00117
O4 0.00090 0.00070 -0.00125
O5 -0.00068 0.00006 0.00223
O6 -0.00023 -0.00003 0.00047
O7 0.00019 -0.00005 0.00062
O8 -0.00104 -0.00041 -0.00108
O9 -0.00001 0.00000 0.00156
O10 -0.00001 -0.00001 0.00110
O11 0.00008 0.00014 -0.00023
O12 0.00025 -0.00015 -0.00196
Na1 -0.00014 -0.00005 -0.00085
Na2 0.00580 0.00015 -0.00446
Na3 0.00037 0.00007 -0.00063
Na4 0.00843 -0.00106 0.00224
Na5 -0.00009 0.00002 -0.00053
Na6 0.00024 -0.00004 0.00117
Ag1 -0.00069 -0.00067 0.00452
Ag2 -0.00106 -0.00039 0.00125
Ag3 -0.00482 0.00036 0.00181
Ag4 0.00051 0.00001 0.00074
Ag5 0.00047 -0.00089 0.00031
Ag6 0.00078 -0.00072 -0.00572
In1 -0.00136 -0.00020 -0.00210
In2 0.00071 0.00006 -0.00026
In3 -0.00061 -0.00018 -0.00691
In4 0.00024 -0.00005 -0.00113
In5 0.00241 0.00010 -0.00243
In6 -0.00054 0.00003 -0.00102
Hg1 -0.00171 0.00235 -0.00293
Hg2 -0.02569 0.00266 0.00233
Hg3 -0.00406 -0.00028 -0.00038
Hg4 0.00190 -0.00054 0.00210
Hg5 0.00617 -0.00200 -0.00213
Hg6 0.01244 0.00090 0.00977

Hg2 moved by -0.00160 0.00117 -0.01487
O1 -0.00120 0.00003 0.00661
O2 -0.00003 -0.00005 0.00324
O3 0.00052 0.00010 0.00349
O4 0.00132 0.00039 -0.00393
O5 -0.00148 0.00008 0.00369
O6 -0.00023 -0.00002 0.00331
O7 0.00018 -0.00004 0.00253
O8 -0.00428 -0.00034 -0.00267
O9 0.00253 0.00002 0.00431
O10 0.00009 -0.00001 0.00361
O11 -0.00011 0.00013 0.00285
O12 0.00314 -0.00017 -0.00545
Na1 -0.00030 -0.00005 -0.00347
Na2 0.00323 0.00045 0.00178
Na3 0.00074 0.00007 -0.00281
Na4 -0.00788 0.00000 0.00185
Na5 -0.00028 0.00002 -0.00264
Na6 0.00017 -0.00004 0.00012
Ag1 0.00157 -0.00079 0.00717
Ag2 -0.00139 -0.00031 -0.00042
Ag3 -0.00445 0.00044 0.00024
Ag4 0.00024 -0.00003 -0.00049
Ag5 0.00079 -0.00100 -0.00081
Ag6 0.01005 0.00022 -0.00935
In1 -0.00941 -0.00013 -0.01073
In2 0.00051 0.00007 -0.00363
In3 0.00774 -0.00006 -0.01245
In4 0.00002 -0.00006 -0.00395
In5 0.00212 0.00010 -0.00258
In6 -0.00016 0.00004 -0.00387
Hg1 -0.00044 0.00184 -0.00109
Hg2 0.00878 -0.00068 0.03613
Hg3 -0.00454 -0.00029 -0.00428
Hg4 0.00055 -0.00043 0.00210
Hg5 0.00495 -0.00154 -0.00271
Hg6 -0.01307 0.00204 -0.00572

Hg2 moved by 0.00160 -0.00117 0.01487
O1 0.00020 0.00005 -0.00138
O2 0.00013 -0.00005 -0.00230
O3 -0.00041 0.00008 -0.00118
O4 -0.00091 0.00048 0.00168
O5 0.00077 0.00007 -0.00079
O6 -0.00038 -0.00003 -0.00232
O7 0.00038 -0.00006 -0.00126
O8 0.00151 -0.00034 -0.00039
O9 -0.00090 0.00001 -0.00047
O10 -0.00003 -0.00001 -0.00156
O11 0.00013 0.00011 -0.00349
O12 0.00047 -0.00016 0.00129
Na1 0.00006 -0.00005 0.00153
Na2 -0.00229 0.00022 -0.00693
Na3 0.00029 0.00007 0.00177
Na4 0.00579 -0.00066 -0.00537
Na5 -0.00022 0.00002 0.00159
Na6 0.00008 -0.00005 0.00220
Ag1 -0.00087 -0.00066 0.00459
Ag2 -0.00036 -0.00042 0.00215
Ag3 -0.00468 0.00032 0.00258
Ag4 0.00077 0.00006 0.00201
Ag5 0.00070 -0.00101 0.00074
Ag6 -0.01133 0.00090 0.01344
In1 0.00308 -0.00017 0.00214
In2 0.00107 0.00006 0.00309
In3 -0.00156 -0.00015 0.00193
In4 0.00045 -0.00005 0.00169
In5 -0.00188 0.00010 -0.00068
In6 -0.00109 0.00002 0.00178
Hg1 -0.00152 0.00239 -0.00287
Hg2 -0.00254 0.00032 -0.02667
Hg3 -0.00314 -0.00037 0.00361
Hg4 0.00208 -0.00046 0.00185
Hg5 -0.00060 -0.00222 -0.00127
Hg6 0.01674 0.00162 0.00727

Hg3 moved by 0.00000 -0.01500 0.00000
O1 -0.00050 0.00003 0.00259
O2 0.00004 -0.00005 0.00046
O3 0.00007 0.00016 0.00110
O4 0.00025 0.00041 -0.00096
O5 -0.00034 0.00008 0.00143
O6 -0.00029 -0.00002 0.00048
O7 0.00025 -0.00002 0.00062
O8 -0.00140 -0.00034 -0.00151
O9 0.00081 0.00002 0.00191
O10 0.00002 -0.00001 0.00101
O11 0.00003 0.00010 -0.00028
O12 0.00179 -0.00017 -0.00205
Na1 -0.00012 -0.00005 -0.00096
Na2 0.00045 0.00031 -0.00263
Na3 0.00052 0.00007 -0.00050
Na4 -0.00099 -0.00034 -0.00183
Na5 -0.00025 0.00002 -0.00052
Na6 0.00015 -0.00001 0.00122
Ag1 0.00036 -0.00087 0.00590
Ag2 -0.00093 -0.00075 0.00095
Ag3 -0.00424 0.00035 0.00141
Ag4 0.00048 0.00029 0.00076
Ag5 0.00105 -0.00895 0.00023
Ag6 -0.00059 -0.00684 0.00145
In1 -0.00311 -0.00014 -0.00425
In2 0.00076 0.00007 -0.00024
In3 0.00306 -0.00011 -0.00520
In4 0.00025 -0.00005 -0.00108
In5 0.00009 0.00010 -0.00165
In6 -0.00061 0.00004 -0.00102
Hg1 -0.00114 0.00257 -0.00195
Hg2 0.00301 -0.00003 0.00507
Hg3 -0.00478 0.02011 0.00014
Hg4 0.00148 -0.00320 0.00204
Hg5 0.00221 -0.00150 -0.00203
Hg6 0.00214 -0.00129 -0.00015

Hg3 moved by 0.00000 0.01500 0.00000
O1 -0.00049 0.00004 0.00257
O2 0.00006 -0.00005 0.00044
O3 0.00004 0.00002 0.00116
O4 0.00024 0.00045 -0.00101
O5 -0.00034 0.00007 0.00143
O6 -0.00031 -0.00004 0.00047
O7 0.00030 -0.00008 0.00062
O8 -0.00139 -0.00035 -0.00149
O9 0.00080 0.00002 0.00189
O10 0.00003 0.00000 0.00100
O11 0.00000 0.00014 -0.00040
O12 0.00179 -0.00016 -0.00206
Na1 -0.00012 -0.00005 -0.00095
Na2 0.00048 0.00036 -0.00261
Na3 0.00052 0.00007 -0.00049
Na4 -0.00101 -0.00033 -0.00180
Na5 -0.00025 0.00002 -0.00050
Na6 0.00011 -0.00008 0.00111
Ag1 0.00033 -0.00058 0.00590
Ag2 -0.00082 0.00002 0.00081
Ag3 -0.00483 0.00041 0.00140
Ag4 0.00050 -0.00026 0.00080
Ag5 0.00098 0.00694 0.00025
Ag6 -0.00062 0.00800 0.00144
In1 -0.00309 -0.00016 -0.00420
In2 0.00082 0.00007 -0.00023
In3 0.00303 -0.00011 -0.00517
In4 0.00023 -0.00006 -0.00112
In5 0.00011 0.00010 -0.00161
In6 -0.00065 0.00002 -0.00101
Hg1 -0.00084 0.00166 -0.00202
Hg2 0.00305 -0.00039 0.00496
Hg3 -0.00307 -0.02076 -0.00093
Hg4 0.00106 0.00231 0.00215
Hg5 0.00219 -0.00227 -0.00193
Hg6 0.00119 0.00499 0.00112

Hg3 moved by -0.01473 0.00282 -0.00003
O1 -0.00042 0.00004 0.00276
O2 0.00013 -0.00006 0.00062
O3 -0.00006 0.00010 0.00122
O4 0.00011 0.00046 -0.00101
O5 -0.00031 0.00008 0.00168
O6 -0.00035 -0.00003 0.00064
O7 0.00030 -0.00005 0.00125
O8 -0.00102 -0.00035 -0.00127
O9 0.00072 0.00002 0.00215
O10 -0.00004 -0.00002 0.00128
O11 0.00016 0.00009 -0.00057
O12 0.00159 -0.00017 -0.00151
Na1 -0.00011 -0.00005 -0.00112
Na2 0.00008 0.00034 -0.00285
Na3 0.00052 0.00007 -0.00068
Na4 -0.00065 -0.00033 -0.00206
Na5 -0.00026 0.00002 -0.00071
Na6 0.00023 -0.00005 0.00096
Ag1 -0.01398 -0.00069 0.00559
Ag2 -0.00075 -0.00035 0.00092
Ag3 -0.02697 0.00045 0.00371
Ag4 0.00029 0.00001 0.00040
Ag5 -0.01016 0.00056 -0.01783
Ag6 -0.01051 0.00213 -0.01523
In1 -0.00288 -0.00015 -0.00440
In2 0.00089 0.00007 -0.00029
In3 0.00287 -0.00011 -0.00534
In4 0.00047 -0.00005 -0.00134
In5 0.00003 0.00009 -0.00201
In6 -0.00092 0.00003 -0.00135
Hg1 -0.00290 0.00193 -0.00127
Hg2 0.00326 -0.00021 0.00429
Hg3 0.06007 -0.00495 0.01088
Hg4 0.00133 0.00017 0.00968
Hg5 0.00149 -0.00211 -0.00151
Hg6 -0.00222 0.00307 0.01433

Hg3 moved by 0.01473 -0.00282 0.00003
O1 -0.00057 0.00004 0.00241
O2 -0.00004 -0.00004 0.00028
O3 0.00017 0.00008 0.00106
O4 0.00038 0.00041 -0.00096
O5 -0.00037 0.00007 0.00119
O6 -0.00025 -0.00003 0.00032
O7 0.00026 -0.00005 -0.00001
O8 -0.00177 -0.00034 -0.00172
O9 0.00089 0.00002 0.00166
O10 0.00009 0.00000 0.00074
O11 -0.00014 0.00015 -0.00011
O12 0.00199 -0.00016 -0.00261
Na1 -0.00012 -0.00005 -0.00080
Na2 0.00086 0.00033 -0.00237
Na3 0.00051 0.00007 -0.00032
Na4 -0.00135 -0.00034 -0.00156
Na5 -0.00025 0.00002 -0.00032
Na6 0.00002 -0.00004 0.00137
Ag1 0.01569 -0.00072 0.00611
Ag2 -0.00099 -0.00037 0.00084
Ag3 0.01630 0.00027 -0.00079
Ag4 0.00071 0.00002 0.00114
Ag5 0.01199 -0.00276 0.01849
Ag6 0.00949 -0.00080 0.01796
In1 -0.00332 -0.00015 -0.00403
In2 0.00070 0.00007 -0.00021
In3 0.00321 -0.00011 -0.00502
In4 0.00000 -0.00006 -0.00088
In5 0.00019 0.00010 -0.00123
In6 -0.00034 0.00003 -0.00070
Hg1 0.00094 0.00230 -0.00265
Hg2 0.00280 -0.00020 0.00576
Hg3 -0.06734 0.00438 -0.01159
Hg4 0.00138 -0.00103 -0.00558
Hg5 0.00290 -0.00166 -0.00251
Hg6 0.00536 0.00055 -0.01339

Hg3 moved by -0.00160 0.00117 -0.01487
O1 -0.00048 0.00004 0.00224
O2 -0.00002 -0.00005 0.00016
O3 0.00012 0.00009 0.00158
O4 0.00001 0.00045 -0.00159
O5 -0.00018 0.00007 0.00117
O6 -0.00040 -0.00002 0.00028
O7 0.00047 -0.00006 -0.00022
O8 -0.00109 -0.00035 -0.00200
O9 0.00064 0.00002 0.00173
O10 0.00016 -0.00001 0.00069
O11 -0.00037 0.00008 -0.00117
O12 0.00171 -0.00017 -0.00145
Na1 -0.00008 -0.00005 -0.00072
Na2 -0.00013 0.00034 -0.00281
Na3 0.00048 0.00007 -0.00028
Na4 -0.00043 -0.00033 -0.00217
Na5 -0.00026 0.00002 -0.00030
Na6 -0.00035 -0.00005 0.00111
Ag1 -0.00027 -0.00069 0.00836
Ag2 -0.00038 -0.00038 -0.00011
Ag3 -0.00673 0.00043 0.00532
Ag4 0.00063 0.00007 -0.00159
Ag5 -0.01808 -0.00040 -0.01603
Ag6 -0.01766 0.00118 -0.01314
In1 -0.00263 -0.00015 -0.00390
In2 0.00113 0.00006 -0.00001
In3 0.00294 -0.00011 -0.00477
In4 -0.00017 -0.00006 -0.00100
In5 -0.00028 0.00010 -0.00159
In6 -0.00051 0.00002 -0.00058
Hg1 -0.00154 0.00201 -0.00243
Hg2 0.00301 -0.00028 0.00093
Hg3 0.01431 -0.00145 0.05914
Hg4 0.01136 -0.00033 -0.01173
Hg5 0.00095 -0.00211 -0.00093
Hg6 0.01412 0.00198 -0.01223

Hg3 moved by 0.00160 -0.00117 0.01487
O1 -0.00051 0.00003 0.00292
O2 0.00013 -0.00005 0.00073
O3 -0.00002 0.00009 0.00072
O4 0.00049 0.00042 -0.00038
O5 -0.00051 0.00008 0.00169
O6 -0.00021 -0.00003 0.00067
O7 0.00009 -0.00005 0.00147
O8 -0.00170 -0.00034 -0.00098
O9 0.00097 0.00002 0.00206
O10 -0.00010 -0.00001 0.00132
O11 0.00040 0.00016 0.00044
O12 0.00186 -0.00016 -0.00268
Na1 -0.00016 -0.00005 -0.00119
Na2 0.00108 0.00033 -0.00242
Na3 0.00055 0.00007 -0.00071
Na4 -0.00158 -0.00034 -0.00146
Na5 -0.00024 0.00002 -0.00072
Na6 0.00060 -0.00004 0.00123
Ag1 0.00093 -0.00076 0.00339
Ag2 -0.00134 -0.00035 0.00188
Ag3 -0.00227 0.00033 -0.00247
Ag4 0.00037 -0.00004 0.00320
Ag5 0.02057 -0.00170 0.01657
Ag6 0.01605 0.00006 0.01590
In1 -0.00358 -0.00015 -0.00452
In2 0.00048 0.00008 -0.00047
In3 0.00314 -0.00011 -0.00559
In4 0.00064 -0.00005 -0.00122
In5 0.00050 0.00010 -0.00164
In6 -0.00077 0.00004 -0.00147
Hg1 -0.00045 0.00223 -0.00155
Hg2 0.00301 -0.00015 0.00898
Hg3 -0.02220 0.00082 -0.06002
Hg4 -0.00915 -0.00058 0.01615
Hg5 0.00343 -0.00166 -0.00306
Hg6 -0.01049 0.00173 0.01323

Hg4 moved by 0.00000 -0.01500 0.00000
O1 -0.00051 0.00004 0.00261
O2 0.00004 -0.00012 0.00049
O3 0.00008 0.00001 0.00113
O4 0.00026 0.00048 -0.00090
O5 -0.00034 0.00007 0.00145
O6 -0.00028 0.00000 0.00050
O7 0.00025 0.00017 0.00062
O8 -0.00140 -0.00037 -0.00151
O9 0.00082 0.00002 0.00193
O10 0.00002 0.00002 0.00102
O11 -0.00001 -0.00092 -0.00020
O12 0.00180 -0.00017 -0.00206
Na1 -0.00012 -0.00005 -0.00098
Na2 0.00047 0.00033 -0.00264
Na3 0.00052 0.00007 -0.00052
Na4 -0.00103 -0.00032 -0.00183
Na5 -0.00025 0.00002 -0.00053
Na6 0.00006 -0.00359 0.00138
Ag1 0.00035 -0.00041 0.00579
Ag2 -0.00095 -0.00054 0.00081
Ag3 -0.00473 -0.00015 0.00144
Ag4 0.00081 -0.01016 0.00084
Ag5 0.00071 -0.00166 0.00008
Ag6 -0.00043 0.00018 0.00167
In1 -0.00313 -0.00015 -0.00426
In2 0.00074 0.00013 -0.00030
In3 0.00308 -0.00011 -0.00521
In4 0.00024 -0.00005 -0.00112
In5 0.00010 0.00010 -0.00164
In6 -0.00059 0.00006 -0.00105
Hg1 -0.00114 0.00149 -0.00219
Hg2 0.00316 -0.00002 0.00503
Hg3 -0.00371 -0.00308 -0.00060
Hg4 0.00128 0.01827 0.00182
Hg5 0.00218 -0.00192 -0.00192
Hg6 0.00164 0.00232 0.00081

Hg4 moved by 0.00000 0.01500 0.00000
O1 -0.00049 0.00003 0.00255
O2 0.00006 0.00003 0.00041
O3 0.00003 0.00016 0.00116
O4 0.00023 0.00038 -0.00106
O5 -0.00034 0.00008 0.00142
O6 -0.00032 -0.00005 0.00045
O7 0.00030 -0.00027 0.00063
O8 -0.00139 -0.00032 -0.00149
O9 0.00079 0.00002 0.00187
O10 0.00003 -0.00004 0.00099
O11 0.00005 0.00115 -0.00051
O12 0.00178 -0.00016 -0.00207
Na1 -0.00012 -0.00005 -0.00093
Na2 0.00046 0.00034 -0.00259
Na3 0.00052 0.00007 -0.00048
Na4 -0.00098 -0.00035 -0.00179
Na5 -0.00025 0.00002 -0.00049
Na6 0.00011 0.00350 0.00113
Ag1 0.00033 -0.00104 0.00598
Ag2 -0.00078 -0.00019 0.00094
Ag3 -0.00447 0.00090 0.00132
Ag4 0.00091 0.01019 0.00143
Ag5 0.00077 -0.00035 -0.00014
Ag6 -0.00029 0.00098 0.00173
In1 -0.00307 -0.00014 -0.00417
In2 0.00084 0.00001 -0.00019
In3 0.00301 -0.00011 -0.00514
In4 0.00024 -0.00006 -0.00110
In5 0.00012 0.00010 -0.00160
In6 -0.00068 0.00000 -0.00100
Hg1 -0.00072 0.00276 -0.00179
Hg2 0.00290 -0.00041 0.00500
Hg3 -0.00387 0.00242 -0.00040
Hg4 0.00058 -0.01917 0.00156
Hg5 0.00221 -0.00184 -0.00206
Hg6 0.00150 0.00139 0.00045

Hg4 moved by -0.01473 0.00282 -0.00003
O1 -0.00042 0.00004 0.00271
O2 0.00014 -0.00003 0.00054
O3 0.00000 0.00012 0.00087
O4 0.00037 0.00043 -0.00079
O5 -0.00045 0.00008 0.00162
O6 -0.00029 -0.00003 0.00052
O7 0.00011 -0.00010 0.00102
O8 -0.00163 -0.00034 -0.00101
O9 0.00087 0.00002 0.00195
O10 -0.00004 -0.00002 0.00114
O11 -0.00003 0.00030 -0.00052
O12 0.00175 -0.00016 -0.00233
Na1 -0.00013 -0.00005 -0.00104
Na2 0.00086 0.00034 -0.00270
Na3 0.00052 0.00007 -0.00060
Na4 -0.00120 -0.00034 -0.00186
Na5 -0.00024 0.00002 -0.00060
Na6 -0.00139 0.00060 0.00804
Ag1 -0.00031 -0.00084 0.00610
Ag2 -0.00263 -0.00034 0.00102
Ag3 -0.00543 0.00044 -0.00644
Ag4 -0.01949 0.00159 -0.02229
Ag5 -0.01719 -0.00089 0.00389
Ag6 -0.00013 0.00054 0.00197
In1 -0.00331 -0.00015 -0.00437
In2 0.00069 0.00006 -0.00025
In3 0.00292 -0.00011 -0.00550
In4 0.00042 -0.00005 -0.00109
In5 0.00042 0.00010 -0.00164
In6 -0.00071 0.00002 -0.00135
Hg1 -0.03723 0.00209 -0.00079
Hg2 0.00242 -0.00024 0.00431
Hg3 -0.00388 0.00038 0.00969
Hg4 0.08054 -0.00346 0.01126
Hg5 0.00155 -0.00186 -0.00227
Hg6 0.00258 0.00177 0.00078

Hg4 moved by 0.01473 -0.00282 0.00003
O1 -0.00057 0.00004 0.00245
O2 -0.00004 -0.00006 0.00036
O3 0.00011 0.00006 0.00140
O4 0.00012 0.00043 -0.00119
O5 -0.00023 0.00008 0.00125
O6 -0.00031 -0.00002 0.00042
O7 0.00045 0.00000 0.00021
O8 -0.00116 -0.00035 -0.00198
O9 0.00073 0.00002 0.00185
O10 0.00010 0.00000 0.00087
O11 0.00005 -0.00007 -0.00015
O12 0.00183 -0.00016 -0.00179
Na1 -0.00010 -0.00005 -0.00087
Na2 0.00008 0.00033 -0.00253
Na3 0.00051 0.00007 -0.00040
Na4 -0.00080 -0.00033 -0.00176
Na5 -0.00026 0.00002 -0.00042
Na6 0.00165 -0.00066 -0.00557
Ag1 0.00100 -0.00061 0.00569
Ag2 0.00089 -0.00039 0.00076
Ag3 -0.00376 0.00034 0.00901
Ag4 0.02119 -0.00185 0.02487
Ag5 0.01992 -0.00108 -0.00427
Ag6 -0.00058 0.00062 0.00146
In1 -0.00289 -0.00015 -0.00406
In2 0.00089 0.00008 -0.00024
In3 0.00315 -0.00011 -0.00486
In4 0.00005 -0.00005 -0.00113
In5 -0.00020 0.00010 -0.00159
In6 -0.00054 0.00004 -0.00069
Hg1 0.03289 0.00208 -0.00327
Hg2 0.00361 -0.00018 0.00571
Hg3 -0.00387 -0.00107 -0.01062
Hg4 -0.07731 0.00285 -0.00770
Hg5 0.00284 -0.00190 -0.00171
Hg6 0.00057 0.00194 0.00049

Hg4 moved by -0.00160 0.00117 -0.01487
O1 -0.00042 0.00004 0.00252
O2 -0.00004 -0.00004 0.00047
O3 0.00015 0.00009 0.00121
O4 0.00027 0.00045 -0.00114
O5 -0.00037 0.00008 0.00140
O6 -0.00029 -0.00003 0.00038
O7 0.00057 -0.00007 -0.00071
O8 -0.00142 -0.00034 -0.00140
O9 0.00077 0.00001 0.00182
O10 0.00004 -0.00001 0.00087
O11 -0.00084 0.00020 -0.00100
O12 0.00170 -0.00017 -0.00218
Na1 -0.00014 -0.00005 -0.00091
Na2 0.00050 0.00033 -0.00246
Na3 0.00050 0.00007 -0.00045
Na4 -0.00092 -0.00034 -0.00189
Na5 -0.00022 0.00002 -0.00045
Na6 0.00591 0.00030 -0.00738
Ag1 -0.00016 -0.00074 0.00555
Ag2 -0.00136 -0.00036 0.00046
Ag3 -0.00847 0.00039 -0.00260
Ag4 -0.01715 0.00053 -0.01627
Ag5 0.00212 -0.00098 0.00306
Ag6 -0.00023 0.00059 -0.00043
In1 -0.00309 -0.00015 -0.00413
In2 0.00070 0.00006 -0.00026
In3 0.00291 -0.00011 -0.00515
In4 0.00009 -0.00005 -0.00104
In5 0.00021 0.00010 -0.00153
In6 -0.00040 0.00003 -0.00078
Hg1 -0.00984 0.00230 0.00071
Hg2 0.00287 -0.00008 0.00509
Hg3 0.00407 -0.00014 -0.01429
Hg4 0.01889 -0.00167 0.04313
Hg5 0.00179 -0.00186 -0.00175
Hg6 0.00129 0.00162 0.00150

Hg4 moved by 0.00160 -0.00117 0.01487
O1 -0.00057 0.00004 0.00264
O2 0.00012 -0.00005 0.00043
O3 -0.00002 0.00009 0.00108
O4 0.00022 0.00041 -0.00083
O5 -0.00032 0.00007 0.00146
O6 -0.00031 -0.00002 0.00057
O7 -0.00002 -0.00003 0.00191
O8 -0.00136 -0.00035 -0.00159
O9 0.00083 0.00002 0.00197
O10 0.00002 0.00000 0.00113
O11 0.00086 0.00003 0.00037
O12 0.00188 -0.00016 -0.00195
Na1 -0.00010 -0.00005 -0.00100
Na2 0.00044 0.00034 -0.00275
Na3 0.00053 0.00007 -0.00055
Na4 -0.00109 -0.00033 -0.00173
Na5 -0.00028 0.00002 -0.00057
Na6 -0.00592 -0.00042 0.00996
Ag1 0.00086 -0.00070 0.00622
Ag2 -0.00040 -0.00036 0.00129
Ag3 -0.00093 0.00038 0.00519
Ag4 0.01917 -0.00060 0.01829
Ag5 -0.00068 -0.00103 -0.00309
Ag6 -0.00049 0.00058 0.00379
In1 -0.00311 -0.00015 -0.00432
In2 0.00087 0.00007 -0.00023
In3 0.00317 -0.00011 -0.00521
In4 0.00035 -0.00006 -0.00115
In5 0.00001 0.00010 -0.00172
In6 -0.00082 0.00003 -0.00122
Hg1 0.00796 0.00194 -0.00457
Hg2 0.00317 -0.00033 0.00495
Hg3 -0.01137 -0.00050 0.01304
Hg4 -0.01715 0.00088 -0.03938
Hg5 0.00261 -0.00190 -0.00222
Hg6 0.00185 0.00208 -0.00024

Hg5 moved by 0.00000 -0.01500 0.00000
O1 -0.00050 0.00003 0.00260
O2 0.00005 -0.00004 0.00047
O3 0.00007 0.00003 0.00117
O4 0.00028 0.00038 -0.00094
O5 -0.00034 0.00005 0.00145
O6 -0.00030 -0.00003 0.00049
O7 0.00028 -0.00006 0.00063
O8 -0.00144 -0.00039 -0.00149
O9 0.00081 0.00003 0.00192
O10 0.00003 -0.00001 0.00102
O11 -0.00003 0.00017 -0.00032
O12 0.00180 0.00012 -0.00205
Na1 -0.00012 -0.00005 -0.00097
Na2 0.00051 0.00087 -0.00250
Na3 0.00052 0.00007 -0.00051
Na4 -0.00090 -0.00434 -0.00210
Na5 -0.00025 0.00002 -0.00052
Na6 0.00010 -0.00002 0.00116
Ag1 0.00024 -0.00318 0.00608
Ag2 -0.00087 -0.00024 0.00084
Ag3 -0.00467 0.00060 0.00136
Ag4 0.00051 -0.00013 0.00078
Ag5 0.00073 -0.00102 -0.00010
Ag6 0.00034 -0.00740 0.00200
In1 -0.00312 -0.00014 -0.00425
In2 0.00080 0.00007 -0.00028
In3 0.00306 -0.00010 -0.00520
In4 0.00022 -0.00005 -0.00115
In5 0.00011 0.00011 -0.00162
In6 -0.00062 0.00003 -0.00104
Hg1 -0.00100 0.00181 -0.00199
Hg2 0.00309 -0.00049 0.00534
Hg3 -0.00400 0.00006 -0.00058
Hg4 0.00133 -0.00048 0.00201
Hg5 0.00086 0.01013 -0.00219
Hg6 0.00243 0.00359 0.00048

Hg5 moved by 0.00000 0.01500 0.00000
O1 -0.00049 0.00004 0.00256
O2 0.00005 -0.00006 0.00043
O3 0.00004 0.00015 0.00111
O4 0.00022 0.00048 -0.00103
O5 -0.00034 0.00010 0.00142
O6 -0.00030 -0.00002 0.00046
O7 0.00027 -0.00004 0.00061
O8 -0.00136 -0.00030 -0.00151
O9 0.00080 0.00000 0.00188
O10 0.00003 -0.00001 0.00099
O11 0.00005 0.00006 -0.00036
O12 0.00178 -0.00045 -0.00206
Na1 -0.00012 -0.00005 -0.00094
Na2 0.00045 -0.00019 -0.00269
Na3 0.00051 0.00007 -0.00049
Na4 -0.00102 0.00367 -0.00174
Na5 -0.00025 0.00002 -0.00050
Na6 0.00015 -0.00007 0.00117
Ag1 0.00037 0.00173 0.00586
Ag2 -0.00088 -0.00048 0.00092
Ag3 -0.00448 0.00016 0.00140
Ag4 0.00049 0.00016 0.00078
Ag5 0.00076 -0.00099 0.00002
Ag6 -0.00033 0.00855 0.00163
In1 -0.00308 -0.00016 -0.00419
In2 0.00079 0.00007 -0.00022
In3 0.00302 -0.00011 -0.00515
In4 0.00024 -0.00006 -0.00108
In5 0.00010 0.00009 -0.00162
In6 -0.00063 0.00003 -0.00101
Hg1 -0.00097 0.00242 -0.00197
Hg2 0.00295 0.00007 0.00471
Hg3 -0.00369 -0.00071 -0.00022
Hg4 0.00131 -0.00041 0.00197
Hg5 0.00267 -0.01386 -0.00195
Hg6 0.00088 0.00010 0.00076

Hg5 moved by -0.01473 0.00282 -0.00003
O1 -0.00040 0.00004 0.00259
O2 0.00004 -0.00005 0.00049
O3 -0.00005 0.00009 0.00088
O4 0.00053 0.00044 -0.00105
O5 -0.00043 0.00008 0.00155
O6 -0.00025 -0.00003 0.00046
O7 0.00028 -0.00005 0.00061
O8 -0.00212 -0.00033 -0.00098
O9 0.00083 0.00001 0.00185
O10 -0.00002 -0.00001 0.00101
O11 -0.00013 0.00009 -0.00024
O12 0.00197 -0.00022 -0.00262
Na1 -0.00014 -0.00005 -0.00097
Na2 -0.00130 0.00026 -0.00681
Na3 0.00051 0.00007 -0.00052
Na4 -0.00185 0.00049 0.00385
Na5 -0.00022 0.00002 -0.00052
Na6 0.00018 -0.00005 0.00110
Ag1 -0.00036 -0.00026 0.01367
Ag2 -0.00099 -0.00036 0.00049
Ag3 -0.00464 0.00028 -0.00729
Ag4 0.00067 0.00006 0.00067
Ag5 0.00070 -0.00102 0.00043
Ag6 -0.02505 0.00234 -0.00766
In1 -0.00330 -0.00015 -0.00419
In2 0.00067 0.00007 -0.00033
In3 0.00291 -0.00011 -0.00547
In4 0.00030 -0.00006 -0.00108
In5 0.00049 0.00010 -0.00138
In6 -0.00055 0.00003 -0.00101
Hg1 -0.00088 0.00214 -0.00151
Hg2 -0.00097 -0.00019 0.00810
Hg3 -0.00450 -0.00039 -0.00151
Hg4 0.00067 -0.00046 0.00165
Hg5 0.07218 -0.00486 0.00252
Hg6 -0.03475 0.00201 0.00318

Hg5 moved by 0.01473 -0.00282 0.00003
O1 -0.00059 0.00004 0.00257
O2 0.00006 -0.00004 0.00041
O3 0.00016 0.00009 0.00140
O4 -0.00004 0.00043 -0.00092
O5 -0.00025 0.00007 0.00132
O6 -0.00035 -0.00003 0.00050
O7 0.00028 -0.00006 0.00062
O8 -0.00066 -0.00036 -0.00202
O9 0.00078 0.00002 0.00195
O10 0.00008 -0.00001 0.00100
O11 0.00015 0.00014 -0.00044
O12 0.00161 -0.00011 -0.00149
Na1 -0.00010 -0.00005 -0.00094
Na2 0.00216 0.00040 0.00144
Na3 0.00052 0.00007 -0.00048
Na4 -0.00019 -0.00119 -0.00754
Na5 -0.00028 0.00002 -0.00050
Na6 0.00006 -0.00004 0.00123
Ag1 0.00106 -0.00116 -0.00170
Ag2 -0.00076 -0.00036 0.00126
Ag3 -0.00453 0.00050 0.01024
Ag4 0.00034 -0.00004 0.00088
Ag5 0.00078 -0.00099 -0.00050
Ag6 0.02580 -0.00149 0.01172
In1 -0.00289 -0.00015 -0.00425
In2 0.00092 0.00007 -0.00017
In3 0.00317 -0.00011 -0.00488
In4 0.00016 -0.00005 -0.00114
In5 -0.00028 0.00010 -0.00187
In6 -0.00070 0.00003 -0.00103
Hg1 -0.00107 0.00209 -0.00247
Hg2 0.00710 -0.00022 0.00186
Hg3 -0.00317 -0.00026 0.00072
Hg4 0.00197 -0.00044 0.00233
Hg5 -0.06689 0.00141 -0.00752
Hg6 0.03559 0.00168 -0.00163

Hg5 moved by -0.00160 0.00117 -0.01487
O1 -0.00061 0.00003 0.00225
O2 0.00013 -0.00004 -0.00018
O3 -0.00019 0.00009 0.00087
O4 0.00100 0.00041 -0.00018
O5 -0.00075 0.00008 0.00081
O6 -0.00039 -0.00003 -0.00003
O7 0.00046 -0.00005 0.00013
O8 -0.00264 -0.00034 -0.00162
O9 0.00130 0.00002 0.00102
O10 0.00007 -0.00001 0.00042
O11 -0.00018 0.00013 -0.00109
O12 0.00232 -0.00017 -0.00626
Na1 -0.00017 -0.00005 -0.00049
Na2 -0.00135 0.00033 -0.00721
Na3 0.00056 0.00007 -0.00003
Na4 0.00158 -0.00021 -0.01288
Na5 -0.00024 0.00002 0.00004
Na6 -0.00019 -0.00005 0.00129
Ag1 0.00490 -0.00029 -0.00039
Ag2 -0.00054 -0.00034 0.00074
Ag3 -0.01143 0.00026 -0.01774
Ag4 0.00103 0.00001 0.00080
Ag5 0.00109 -0.00106 0.00016
Ag6 -0.01411 0.00140 0.00217
In1 -0.00451 -0.00015 -0.00378
In2 0.00098 0.00008 0.00035
In3 0.00358 -0.00010 -0.00495
In4 0.00014 -0.00006 -0.00060
In5 0.00103 0.00010 0.00000
In6 -0.00076 0.00003 -0.00037
Hg1 -0.00086 0.00221 -0.00224
Hg2 0.00270 -0.00022 0.00460
Hg3 -0.00343 -0.00041 0.00052
Hg4 0.00097 -0.00038 0.00220
Hg5 0.01442 -0.00299 0.03811
Hg6 0.00409 0.00167 0.00351

Hg5 moved by 0.00160 -0.00117 0.01487
O1 -0.00037 0.00004 0.00291
O2 -0.00003 -0.00005 0.00108
O3 0.00029 0.00008 0.00142
O4 -0.00052 0.00045 -0.00182
O5 0.00007 0.00008 0.00207
O6 -0.00021 -0.00002 0.00099
O7 0.00010 -0.00005 0.00111
O8 -0.00013 -0.00035 -0.00137
O9 0.00030 0.00002 0.00278
O10 -0.00001 -0.00001 0.00160
O11 0.00021 0.00010 0.00039
O12 0.00125 -0.00016 0.00214
Na1 -0.00007 -0.00005 -0.00142
Na2 0.00206 0.00034 0.00177
Na3 0.00047 0.00007 -0.00097
Na4 -0.00333 -0.00044 0.00886
Na5 -0.00026 0.00002 -0.00107
Na6 0.00043 -0.00004 0.00104
Ag1 -0.00448 -0.00120 0.01242
Ag2 -0.00119 -0.00038 0.00099
Ag3 0.00287 0.00052 0.02178
Ag4 -0.00004 0.00002 0.00076
Ag5 0.00039 -0.00095 -0.00027
Ag6 0.01365 -0.00029 0.00109
In1 -0.00166 -0.00015 -0.00467
In2 0.00061 0.00006 -0.00083
In3 0.00248 -0.00011 -0.00542
In4 0.00032 -0.00005 -0.00162
In5 -0.00082 0.00010 -0.00328
In6 -0.00051 0.00003 -0.00167
Hg1 -0.00109 0.00202 -0.00163
Hg2 0.00328 -0.00020 0.00543
Hg3 -0.00429 -0.00024 -0.00127
Hg4 0.00165 -0.00052 0.00173
Hg5 -0.01065 -0.00071 -0.04287
Hg6 -0.00080 0.00203 -0.00221

Hg6 moved by 0.00000 -0.01500 0.00000
O1 -0.00049 0.00002 0.00261
O2 0.00004 -0.00005 0.00047
O3 0.00007 0.00015 0.00119
O4 0.00023 0.00015 -0.00096
O5 -0.00035 0.00008 0.00146
O6 -0.00031 -0.00002 0.00050
O7 0.00029 -0.00003 0.00058
O8 -0.00139 -0.00040 -0.00144
O9 0.00080 0.00003 0.00192
O10 0.00004 -0.00001 0.00102
O11 -0.00001 -0.00002 -0.00031
O12 0.00179 -0.00019 -0.00205
Na1 -0.00012 -0.00005 -0.00097
Na2 0.00056 0.00174 -0.00279
Na3 0.00051 0.00007 -0.00052
Na4 -0.00103 -0.00031 -0.00185
Na5 -0.00025 0.00002 -0.00053
Na6 0.00010 -0.00004 0.00114
Ag1 -0.00013 -0.00700 0.00537
Ag2 -0.00089 -0.00043 0.00082
Ag3 -0.00468 0.00079 0.00147
Ag4 0.00064 0.00005 0.00074
Ag5 0.00064 -0.00054 -0.00005
Ag6 -0.00022 -0.00001 0.00179
In1 -0.00311 -0.00016 -0.00426
In2 0.00080 0.00006 -0.00027
In3 0.00303 -0.00009 -0.00523
In4 0.00020 -0.00006 -0.00112
In5 0.00013 0.00009 -0.00166
In6 -0.00061 0.00003 -0.00101
Hg1 -0.00102 0.00164 -0.00201
Hg2 0.00317 -0.00372 0.00483
Hg3 -0.00325 -0.00346 -0.00048
Hg4 0.00133 0.00002 0.00179
Hg5 0.00265 -0.00012 -0.00208
Hg6 0.00081 0.01178 0.00189

Hg6 moved by 0.00000 0.01500 0.00000
O1 -0.00051 0.00005 0.00256
O2 0.00006 -0.00004 0.00043
O3 0.00005 0.00003 0.00109
O4 0.00026 0.00071 -0.00099
O5 -0.00033 0.00007 0.00140
O6 -0.00030 -0.00003 0.00045
O7 0.00027 -0.00007 0.00065
O8 -0.00140 -0.00029 -0.00157
O9 0.00081 0.00000 0.00189
O10 0.00002 0.00000 0.00099
O11 0.00004 0.00025 -0.00037
O12 0.00179 -0.00014 -0.00206
Na1 -0.00012 -0.00005 -0.00094
Na2 0.00035 -0.00106 -0.00236
Na3 0.00052 0.00007 -0.00048
Na4 -0.00098 -0.00036 -0.00177
Na5 -0.00025 0.00002 -0.00050
Na6 0.00015 -0.00005 0.00119
Ag1 0.00118 0.00555 0.00685
Ag2 -0.00086 -0.00030 0.00094
Ag3 -0.00442 -0.00004 0.00136
Ag4 0.00036 -0.00002 0.00081
Ag5 0.00086 -0.00146 0.00001
Ag6 -0.00053 0.00117 0.00164
In1 -0.00310 -0.00014 -0.00420
In2 0.00078 0.00007 -0.00021
In3 0.00307 -0.00012 -0.00514
In4 0.00027 -0.00005 -0.00108
In5 0.00008 0.00011 -0.00160
In6 -0.00065 0.00003 -0.00102
Hg1 -0.00097 0.00259 -0.00197
Hg2 0.00267 0.00330 0.00500
Hg3 -0.00460 0.00281 -0.00010
Hg4 0.00132 -0.00091 0.00218
Hg5 0.00162 -0.00362 -0.00188
Hg6 0.00253 -0.00808 -0.00121

Hg6 moved by -0.01473 0.00282 -0.00003
O1 -0.00048 0.00004 0.00257
O2 -0.00004 -0.00004 0.00058
O3 0.00021 0.00007 0.00061
O4 0.00038 0.00048 -0.00142
O5 -0.00037 0.00007 0.00142
O6 -0.00006 -0.00003 0.00046
O7 -0.00005 -0.00005 0.00073
O8 -0.00143 -0.00033 -0.00138
O9 0.00077 0.00001 0.00189
O10 -0.00007 -0.00001 0.00099
O11 0.00035 0.00015 0.00057
O12 0.00176 -0.00016 -0.00216
Na1 -0.00015 -0.00005 -0.00098
Na2 0.00094 0.00013 0.00245
Na3 0.00052 0.00007 -0.00049
Na4 -0.00136 -0.00033 -0.00152
Na5 -0.00022 0.00002 -0.00052
Na6 0.00048 -0.00005 0.00116
Ag1 -0.00494 -0.00024 -0.00874
Ag2 -0.00129 -0.00034 0.00139
Ag3 -0.00541 0.00032 0.00143
Ag4 0.00005 0.00000 0.00087
Ag5 0.00089 -0.00107 -0.00033
Ag6 -0.00735 0.00053 0.00341
In1 -0.00308 -0.00015 -0.00407
In2 0.00027 0.00007 -0.00041
In3 0.00296 -0.00011 -0.00520
In4 0.00040 -0.00006 -0.00100
In5 0.00021 0.00010 -0.00160
In6 -0.00032 0.00003 -0.00114
Hg1 -0.00125 0.00211 -0.00255
Hg2 -0.00781 0.00083 -0.00885
Hg3 -0.00766 0.00077 0.01240
Hg4 0.00234 -0.00046 0.00164
Hg5 -0.03179 -0.00144 0.00412
Hg6 0.06262 -0.00088 0.00369

Hg6 moved by 0.01473 -0.00282 0.00003
O1 -0.00051 0.00003 0.00259
O2 0.00014 -0.00005 0.00032
O3 -0.00010 0.00011 0.00166
O4 0.00011 0.00038 -0.00055
O5 -0.00031 0.00008 0.00145
O6 -0.00054 -0.00003 0.00049
O7 0.00060 -0.00005 0.00051
O8 -0.00136 -0.00036 -0.00162
O9 0.00084 0.00002 0.00191
O10 0.00013 -0.00001 0.00103
O11 -0.00033 0.00008 -0.00124
O12 0.00182 -0.00017 -0.00196
Na1 -0.00009 -0.00005 -0.00093
Na2 -0.00005 0.00055 -0.00771
Na3 0.00051 0.00007 -0.00051
Na4 -0.00065 -0.00034 -0.00211
Na5 -0.00028 0.00002 -0.00050
Na6 -0.00023 -0.00004 0.00118
Ag1 0.00575 -0.00132 0.02098
Ag2 -0.00046 -0.00038 0.00037
Ag3 -0.00369 0.00044 0.00141
Ag4 0.00095 0.00003 0.00067
Ag5 0.00060 -0.00094 0.00026
Ag6 0.00613 0.00061 0.00006
In1 -0.00312 -0.00015 -0.00436
In2 0.00130 0.00007 -0.00009
In3 0.00312 -0.00010 -0.00515
In4 0.00007 -0.00005 -0.00122
In5 0.00000 0.00010 -0.00164
In6 -0.00093 0.00003 -0.00090
Hg1 -0.00071 0.00213 -0.00139
Hg2 0.01362 -0.00113 0.01834
Hg3 -0.00001 -0.00135 -0.01286
Hg4 0.00030 -0.00043 0.00233
Hg5 0.03847 -0.00230 -0.00844
Hg6 -0.06111 0.00450 -0.00238

Hg6 moved by -0.00160 0.00117 -0.01487
O1 -0.00079 0.00004 0.00264
O2 -0.00011 -0.00005 0.00056
O3 0.00023 0.00010 0.00120
O4 0.00078 0.00044 -0.00032
O5 -0.00018 0.00007 0.00127
O6 -0.00021 -0.00003 0.00051
O7 0.00025 -0.00005 0.00019
O8 -0.00192 -0.00033 -0.00226
O9 0.00098 0.00002 0.00207
O10 0.00008 0.00000 0.00091
O11 -0.00012 0.00010 0.00008
O12 0.00213 -0.00016 -0.00188
Na1 -0.00011 -0.00005 -0.00102
Na2 0.00498 0.00004 -0.01597
Na3 0.00053 0.00007 -0.00048
Na4 -0.00090 -0.00033 -0.00175
Na5 -0.00027 0.00002 -0.00053
Na6 -0.00008 -0.00004 0.00123
Ag1 -0.01476 -0.00118 -0.00835
Ag2 -0.00109 -0.00040 0.00060
Ag3 -0.00568 0.00027 0.00135
Ag4 0.00082 0.00005 0.00072
Ag5 0.00056 -0.00094 -0.00236
Ag6 -0.00034 0.00073 0.00339
In1 -0.00335 -0.00015 -0.00440
In2 0.00064 0.00007 -0.00039
In3 0.00381 -0.00011 -0.00518
In4 0.00002 -0.00006 -0.00107
In5 -0.00037 0.00010 -0.00152
In6 -0.00024 0.00003 -0.00086
Hg1 -0.00118 0.00195 -0.00252
Hg2 -0.00735 0.00029 -0.00214
Hg3 0.00934 -0.00066 -0.01311
Hg4 0.00162 -0.00030 0.00280
Hg5 0.00066 -0.00208 0.00127
Hg6 0.01163 0.00253 0.04529

Hg6 moved by 0.00160 -0.00117 0.01487
O1 -0.00019 0.00003 0.00253
O2 0.00022 -0.00005 0.00034
O3 -0.00014 0.00008 0.00107
O4 -0.00028 0.00043 -0.00165
O5 -0.00051 0.00008 0.00160
O6 -0.00040 -0.00003 0.00044
O7 0.00030 -0.00005 0.00107
O8 -0.00086 -0.00036 -0.00072
O9 0.00063 0.00002 0.00173
O10 -0.00002 -0.00002 0.00111
O11 0.00016 0.00014 -0.00078
O12 0.00144 -0.00017 -0.00225
Na1 -0.00012 -0.00005 -0.00089
Na2 -0.00378 0.00061 0.01015
Na3 0.00050 0.00007 -0.00052
Na4 -0.00112 -0.00034 -0.00186
Na5 -0.00024 0.00002 -0.00050
Na6 0.00034 -0.00005 0.00110
Ag1 0.01624 -0.00028 0.02073
Ag2 -0.00063 -0.00033 0.00114
Ag3 -0.00339 0.00049 0.00151
Ag4 0.00015 -0.00002 0.00083
Ag5 0.00093 -0.00107 0.00233
Ag6 -0.00036 0.00043 0.00002
In1 -0.00286 -0.00015 -0.00405
In2 0.00095 0.00007 -0.00008
In3 0.00226 -0.00011 -0.00521
In4 0.00045 -0.00005 -0.00114
In5 0.00060 0.00009 -0.00174
In6 -0.00103 0.00003 -0.00118
Hg1 -0.00076 0.00229 -0.00140
Hg2 0.01289 -0.00065 0.01185
Hg3 -0.01756 0.00000 0.01266
Hg4 0.00103 -0.00060 0.00113
Hg5 0.00355 -0.00169 -0.00530
Hg6 -0.00839 0.00116 -0.04409
```

### The stretched cell

Its vectors, as rows in Å, are:

```
  0.0013   -3.2238    0.0005
 -8.4237    1.6153   -0.0115
 -2.1918    1.6157  -20.8060
```

It returned this stress in GPa, positive in tension:

```
 0.7353  -0.0035  -0.0003
-0.0035   0.7281   0.0003
-0.0003   0.0003   0.7389
```

So its pressure is -0.7349 GPa from the relaxed cell's 0.0008, at a volume +1.20% from it. The largest force left on an atom is 7.3 meV/Å. Its displaced cells returned these forces in eV/Å, with the shifts in Å:

```
at rest
O1 0.00040 0.00003 0.00140
O2 -0.00018 -0.00004 0.00025
O3 -0.00012 0.00000 -0.00051
O4 0.00002 0.00037 -0.00448
O5 -0.00043 0.00005 0.00126
O6 0.00030 -0.00001 0.00011
O7 -0.00018 0.00006 -0.00036
O8 -0.00088 -0.00027 0.00056
O9 -0.00033 0.00000 0.00107
O10 0.00001 -0.00001 0.00046
O11 0.00037 -0.00022 0.00066
O12 0.00038 -0.00026 -0.00145
Na1 -0.00014 -0.00004 -0.00040
Na2 0.00033 0.00028 -0.00094
Na3 0.00034 0.00007 -0.00011
Na4 0.00054 -0.00024 0.00043
Na5 -0.00007 0.00003 -0.00014
Na6 0.00026 0.00009 0.00033
Ag1 -0.00336 0.00095 0.00225
Ag2 -0.00148 -0.00016 -0.00097
Ag3 -0.00128 -0.00096 -0.00265
Ag4 0.00030 0.00027 -0.00028
Ag5 0.00061 0.00065 0.00098
Ag6 -0.00285 -0.00002 -0.00127
In1 -0.00102 -0.00011 -0.00195
In2 -0.00029 0.00007 -0.00038
In3 0.00022 -0.00007 -0.00432
In4 -0.00009 -0.00005 -0.00064
In5 0.00097 0.00007 -0.00164
In6 0.00039 0.00000 -0.00069
Hg1 0.00082 -0.00202 0.00175
Hg2 -0.00162 0.00031 0.00711
Hg3 0.00257 0.00018 0.00156
Hg4 -0.00005 0.00089 0.00069
Hg5 0.00591 0.00147 -0.00010
Hg6 -0.00039 -0.00134 0.00241

O1 moved by 0.00001 -0.01500 0.00000
O1 -0.00080 0.09499 -0.00012
O2 -0.00017 0.00021 0.00027
O3 -0.00012 -0.00007 -0.00051
O4 -0.00019 -0.01544 -0.00421
O5 -0.00028 -0.00614 0.00125
O6 0.00030 -0.00131 0.00009
O7 -0.00018 0.00005 -0.00035
O8 -0.00097 0.00644 0.00050
O9 -0.00034 -0.00527 0.00110
O10 0.00001 -0.00003 0.00046
O11 0.00037 -0.00018 0.00066
O12 0.00040 -0.00051 -0.00146
Na1 -0.00040 -0.00955 -0.00085
Na2 0.00033 0.00037 -0.00094
Na3 0.00031 -0.00167 -0.00008
Na4 0.00054 -0.00034 0.00044
Na5 -0.00009 -0.00009 -0.00015
Na6 0.00026 0.00009 0.00032
Ag1 -0.00336 0.00095 0.00225
Ag2 -0.00148 -0.00016 -0.00097
Ag3 -0.00128 -0.00096 -0.00265
Ag4 0.00030 0.00027 -0.00028
Ag5 0.00061 0.00066 0.00098
Ag6 -0.00285 0.00000 -0.00127
In1 -0.00076 -0.00551 -0.00206
In2 -0.00028 0.00002 -0.00038
In3 0.00164 -0.05678 -0.00246
In4 -0.00010 -0.00009 -0.00064
In5 0.00094 0.00048 -0.00168
In6 0.00039 -0.00002 -0.00070
Hg1 0.00082 -0.00202 0.00175
Hg2 -0.00162 0.00042 0.00711
Hg3 0.00257 0.00018 0.00156
Hg4 -0.00005 0.00090 0.00069
Hg5 0.00591 0.00146 -0.00011
Hg6 -0.00038 -0.00136 0.00241

O1 moved by -0.00001 0.01500 0.00000
O1 -0.00111 -0.09493 -0.00061
O2 -0.00017 -0.00029 0.00026
O3 -0.00012 0.00006 -0.00051
O4 -0.00020 0.01617 -0.00426
O5 -0.00020 0.00624 0.00124
O6 0.00030 0.00130 0.00008
O7 -0.00018 0.00007 -0.00036
O8 -0.00101 -0.00697 0.00044
O9 -0.00032 0.00526 0.00108
O10 0.00001 0.00001 0.00046
O11 0.00037 -0.00026 0.00066
O12 0.00037 -0.00001 -0.00145
Na1 -0.00035 0.00946 -0.00074
Na2 0.00033 0.00019 -0.00094
Na3 0.00030 0.00181 -0.00007
Na4 0.00055 -0.00014 0.00043
Na5 -0.00009 0.00014 -0.00014
Na6 0.00026 0.00009 0.00033
Ag1 -0.00336 0.00095 0.00225
Ag2 -0.00148 -0.00015 -0.00097
Ag3 -0.00128 -0.00097 -0.00265
Ag4 0.00031 0.00027 -0.00028
Ag5 0.00061 0.00064 0.00098
Ag6 -0.00285 -0.00004 -0.00127
In1 -0.00085 0.00529 -0.00201
In2 -0.00028 0.00013 -0.00038
In3 0.00193 0.05665 -0.00198
In4 -0.00010 -0.00001 -0.00063
In5 0.00097 -0.00034 -0.00170
In6 0.00039 0.00001 -0.00069
Hg1 0.00082 -0.00202 0.00175
Hg2 -0.00161 0.00021 0.00711
Hg3 0.00257 0.00018 0.00155
Hg4 -0.00006 0.00089 0.00069
Hg5 0.00591 0.00147 -0.00010
Hg6 -0.00039 -0.00133 0.00241

O1 moved by -0.01473 0.00282 -0.00002
O1 0.15588 -0.01714 -0.00964
O2 -0.00077 -0.00009 -0.00549
O3 -0.00035 0.00001 0.00085
O4 0.01306 0.00337 0.01413
O5 -0.03385 0.00116 -0.00148
O6 0.00299 0.00024 0.00501
O7 -0.00126 0.00006 -0.00037
O8 -0.01045 -0.00148 -0.01841
O9 -0.03176 0.00098 0.00397
O10 -0.00326 0.00000 0.00233
O11 0.00166 -0.00023 0.00026
O12 -0.01148 -0.00021 0.00116
Na1 -0.01168 0.00180 -0.00123
Na2 0.00163 0.00026 0.00173
Na3 -0.00884 0.00041 0.00032
Na4 0.00230 -0.00022 -0.00141
Na5 0.00619 0.00005 0.00127
Na6 0.00034 0.00009 0.00017
Ag1 -0.00343 0.00095 0.00219
Ag2 -0.00164 -0.00016 -0.00128
Ag3 -0.00130 -0.00097 -0.00259
Ag4 0.00033 0.00027 -0.00028
Ag5 0.00062 0.00065 0.00100
Ag6 -0.00292 -0.00002 -0.00142
In1 -0.05006 0.00085 0.01496
In2 -0.00423 0.00008 -0.00120
In3 -0.04901 0.00985 -0.01689
In4 0.00141 -0.00005 -0.00297
In5 0.03035 0.00000 0.00147
In6 0.00290 0.00000 0.00126
Hg1 0.00071 -0.00201 0.00167
Hg2 -0.00235 0.00032 0.00664
Hg3 0.00262 0.00018 0.00155
Hg4 0.00001 0.00088 0.00074
Hg5 0.00597 0.00146 -0.00020
Hg6 -0.00033 -0.00134 0.00218

O1 moved by 0.01473 -0.00282 0.00002
O1 -0.15168 0.01820 0.00890
O2 0.00044 0.00001 0.00596
O3 0.00010 -0.00002 -0.00185
O4 -0.01265 -0.00255 -0.02300
O5 0.03321 -0.00111 0.00403
O6 -0.00242 -0.00026 -0.00473
O7 0.00089 0.00006 -0.00036
O8 0.00868 0.00102 0.01975
O9 0.03072 -0.00093 -0.00184
O10 0.00326 -0.00001 -0.00144
O11 -0.00090 -0.00021 0.00106
O12 0.01232 -0.00031 -0.00401
Na1 0.01125 -0.00171 0.00017
Na2 -0.00097 0.00030 -0.00361
Na3 0.01029 -0.00024 -0.00120
Na4 -0.00123 -0.00026 0.00228
Na5 -0.00633 0.00000 -0.00151
Na6 0.00018 0.00009 0.00048
Ag1 -0.00330 0.00095 0.00231
Ag2 -0.00132 -0.00015 -0.00066
Ag3 -0.00126 -0.00096 -0.00271
Ag4 0.00028 0.00027 -0.00028
Ag5 0.00059 0.00065 0.00096
Ag6 -0.00277 -0.00002 -0.00112
In1 0.04335 -0.00123 -0.01590
In2 0.00363 0.00006 0.00039
In3 0.04980 -0.01118 0.00951
In4 -0.00156 -0.00006 0.00169
In5 -0.02836 0.00015 -0.00491
In6 -0.00212 0.00000 -0.00265
Hg1 0.00093 -0.00203 0.00182
Hg2 -0.00088 0.00030 0.00758
Hg3 0.00252 0.00018 0.00157
Hg4 -0.00012 0.00090 0.00064
Hg5 0.00585 0.00147 0.00000
Hg6 -0.00044 -0.00135 0.00265

O1 moved by -0.00157 0.00115 -0.01487
O1 0.00685 -0.00671 0.16044
O2 -0.00596 -0.00007 -0.00933
O3 0.00023 -0.00001 -0.00873
O4 0.01980 0.00161 -0.02352
O5 -0.00211 0.00053 0.01502
O6 0.00518 0.00010 -0.01395
O7 -0.00123 0.00006 -0.00458
O8 -0.01832 -0.00074 -0.01051
O9 -0.00731 0.00040 0.01499
O10 0.00082 -0.00001 0.00037
O11 0.00020 -0.00023 -0.00818
O12 0.00191 -0.00024 0.00220
Na1 0.00113 0.00070 -0.00925
Na2 0.00109 0.00027 0.00201
Na3 -0.00254 0.00020 -0.00814
Na4 -0.00068 -0.00023 0.00331
Na5 0.00253 0.00003 -0.00305
Na6 0.00025 0.00009 0.00292
Ag1 -0.00328 0.00096 0.00203
Ag2 -0.00047 -0.00016 0.00277
Ag3 -0.00145 -0.00097 -0.00275
Ag4 0.00030 0.00027 0.00348
Ag5 0.00065 0.00066 0.00106
Ag6 -0.00306 -0.00002 -0.00067
In1 0.02025 0.00030 -0.05123
In2 0.00122 0.00008 0.01316
In3 -0.02933 0.00369 -0.08210
In4 -0.00429 -0.00005 0.00465
In5 0.00742 0.00004 -0.01375
In6 0.00289 0.00000 0.00583
Hg1 0.00043 -0.00204 0.00156
Hg2 -0.00145 0.00023 0.01017
Hg3 0.00276 0.00019 0.00122
Hg4 0.00008 0.00092 0.00063
Hg5 0.00596 0.00149 -0.00048
Hg6 -0.00047 -0.00132 0.00239

O1 moved by 0.00157 -0.00115 0.01487
O1 -0.00687 0.00736 -0.15905
O2 0.00555 -0.00002 0.00978
O3 -0.00046 0.00000 0.00769
O4 -0.02014 -0.00094 0.01482
O5 0.00117 -0.00043 -0.01256
O6 -0.00453 -0.00010 0.01411
O7 0.00085 0.00006 0.00386
O8 0.01691 0.00024 0.01184
O9 0.00675 -0.00041 -0.01282
O10 -0.00080 -0.00001 0.00059
O11 0.00054 -0.00021 0.00947
O12 -0.00112 -0.00028 -0.00518
Na1 -0.00192 -0.00066 0.00765
Na2 -0.00044 0.00029 -0.00388
Na3 0.00365 -0.00006 0.00759
Na4 0.00177 -0.00025 -0.00242
Na5 -0.00266 0.00002 0.00271
Na6 0.00027 0.00009 -0.00227
Ag1 -0.00344 0.00094 0.00246
Ag2 -0.00248 -0.00015 -0.00469
Ag3 -0.00111 -0.00096 -0.00256
Ag4 0.00031 0.00027 -0.00403
Ag5 0.00056 0.00064 0.00090
Ag6 -0.00264 -0.00003 -0.00187
In1 -0.02336 -0.00049 0.04757
In2 -0.00179 0.00006 -0.01385
In3 0.03176 -0.00453 0.07530
In4 0.00408 -0.00006 -0.00593
In5 -0.00552 0.00011 0.01062
In6 -0.00208 -0.00001 -0.00721
Hg1 0.00121 -0.00200 0.00193
Hg2 -0.00178 0.00040 0.00404
Hg3 0.00239 0.00017 0.00189
Hg4 -0.00019 0.00087 0.00076
Hg5 0.00587 0.00144 0.00027
Hg6 -0.00031 -0.00137 0.00244

O2 moved by 0.00001 -0.01500 0.00000
O1 0.00039 0.00028 0.00138
O2 0.00154 0.10186 0.00227
O3 -0.00011 -0.00017 -0.00050
O4 0.00003 0.00041 -0.00449
O5 -0.00043 0.00003 0.00126
O6 0.00029 -0.00609 0.00009
O7 -0.00004 0.00787 -0.00023
O8 -0.00088 -0.00028 0.00056
O9 -0.00033 -0.00135 0.00109
O10 -0.00020 -0.00575 0.00048
O11 0.00057 -0.01385 0.00042
O12 0.00038 -0.00033 -0.00145
Na1 0.00008 -0.01026 -0.00004
Na2 0.00033 0.00028 -0.00094
Na3 0.00036 -0.00004 -0.00011
Na4 0.00055 -0.00024 0.00043
Na5 -0.00005 -0.00202 -0.00016
Na6 0.00026 0.00020 0.00032
Ag1 -0.00336 0.00095 0.00225
Ag2 -0.00148 -0.00003 -0.00097
Ag3 -0.00128 -0.00096 -0.00265
Ag4 0.00031 -0.00013 -0.00027
Ag5 0.00061 0.00062 0.00098
Ag6 -0.00285 -0.00003 -0.00127
In1 -0.00103 -0.00020 -0.00194
In2 -0.00043 -0.00607 -0.00031
In3 0.00022 -0.00009 -0.00431
In4 -0.00010 0.00037 -0.00058
In5 0.00097 0.00003 -0.00164
In6 -0.00156 -0.06445 -0.00307
Hg1 0.00082 -0.00200 0.00174
Hg2 -0.00162 0.00032 0.00711
Hg3 0.00256 0.00018 0.00156
Hg4 -0.00006 0.00082 0.00070
Hg5 0.00591 0.00148 -0.00010
Hg6 -0.00038 -0.00135 0.00241

O2 moved by -0.00001 0.01500 0.00000
O1 0.00039 -0.00022 0.00138
O2 0.00124 -0.10192 0.00184
O3 -0.00013 0.00016 -0.00049
O4 0.00003 0.00032 -0.00448
O5 -0.00044 0.00007 0.00126
O6 0.00033 0.00607 0.00008
O7 -0.00007 -0.00774 -0.00028
O8 -0.00089 -0.00026 0.00056
O9 -0.00033 0.00134 0.00109
O10 -0.00015 0.00574 0.00047
O11 0.00057 0.01341 0.00040
O12 0.00038 -0.00019 -0.00145
Na1 0.00013 0.01018 0.00006
Na2 0.00033 0.00028 -0.00094
Na3 0.00036 0.00018 -0.00010
Na4 0.00054 -0.00024 0.00043
Na5 -0.00005 0.00208 -0.00016
Na6 0.00026 -0.00002 0.00032
Ag1 -0.00336 0.00095 0.00225
Ag2 -0.00149 -0.00028 -0.00097
Ag3 -0.00128 -0.00097 -0.00266
Ag4 0.00031 0.00067 -0.00028
Ag5 0.00060 0.00068 0.00098
Ag6 -0.00285 -0.00002 -0.00126
In1 -0.00104 -0.00003 -0.00195
In2 -0.00049 0.00621 -0.00029
In3 0.00022 -0.00005 -0.00431
In4 -0.00007 -0.00048 -0.00059
In5 0.00097 0.00012 -0.00164
In6 -0.00131 0.06444 -0.00268
Hg1 0.00082 -0.00204 0.00175
Hg2 -0.00161 0.00031 0.00711
Hg3 0.00258 0.00018 0.00156
Hg4 -0.00005 0.00097 0.00069
Hg5 0.00592 0.00146 -0.00011
Hg6 -0.00039 -0.00134 0.00242

O2 moved by -0.01473 0.00282 -0.00002
O1 -0.00022 -0.00002 -0.00423
O2 0.14601 -0.01959 0.00782
O3 -0.01114 0.00003 0.00158
O4 0.00158 0.00036 -0.00459
O5 -0.00366 0.00005 0.00321
O6 -0.03218 0.00106 0.00284
O7 -0.01169 -0.00144 -0.02072
O8 -0.00200 -0.00026 0.00074
O9 0.00223 0.00025 0.00638
O10 -0.03267 0.00108 -0.00152
O11 0.01385 0.00233 0.01906
O12 0.00013 -0.00025 -0.00006
Na1 -0.01188 0.00175 -0.00142
Na2 0.00044 0.00028 -0.00123
Na3 0.00670 0.00009 0.00138
Na4 0.00040 -0.00024 0.00005
Na5 -0.00625 0.00041 -0.00209
Na6 0.00153 0.00007 0.00353
Ag1 -0.00344 0.00095 0.00229
Ag2 -0.00120 -0.00017 -0.00146
Ag3 -0.00124 -0.00096 -0.00271
Ag4 -0.00023 0.00034 -0.00333
Ag5 0.00054 0.00065 0.00124
Ag6 -0.00279 -0.00002 -0.00130
In1 -0.00545 -0.00010 -0.00307
In2 -0.03784 0.00131 0.00871
In3 0.00263 -0.00007 -0.00253
In4 0.02990 -0.00013 0.00212
In5 0.00266 0.00008 -0.00409
In6 -0.05216 0.01267 -0.01959
Hg1 0.00089 -0.00203 0.00159
Hg2 -0.00157 0.00032 0.00705
Hg3 0.00265 0.00018 0.00147
Hg4 0.00001 0.00090 0.00063
Hg5 0.00589 0.00147 -0.00001
Hg6 -0.00046 -0.00135 0.00229

O2 moved by 0.01473 -0.00282 0.00002
O1 0.00099 0.00008 0.00707
O2 -0.14915 0.01836 -0.00368
O3 0.01082 -0.00004 -0.00267
O4 -0.00155 0.00038 -0.00437
O5 0.00281 0.00005 -0.00066
O6 0.03319 -0.00113 -0.00259
O7 0.01131 0.00149 0.01975
O8 0.00023 -0.00027 0.00039
O9 -0.00286 -0.00026 -0.00428
O10 0.03247 -0.00104 0.00242
O11 -0.01341 -0.00283 -0.01776
O12 0.00064 -0.00027 -0.00285
Na1 0.01175 -0.00203 0.00089
Na2 0.00021 0.00028 -0.00066
Na3 -0.00603 0.00005 -0.00164
Na4 0.00069 -0.00024 0.00081
Na5 0.00548 -0.00037 0.00230
Na6 -0.00101 0.00010 -0.00288
Ag1 -0.00328 0.00095 0.00221
Ag2 -0.00175 -0.00014 -0.00045
Ag3 -0.00132 -0.00097 -0.00260
Ag4 0.00083 0.00020 0.00274
Ag5 0.00067 0.00065 0.00073
Ag6 -0.00291 -0.00003 -0.00123
In1 0.00343 -0.00013 -0.00081
In2 0.04124 -0.00104 -0.01220
In3 -0.00218 -0.00007 -0.00612
In4 -0.03013 0.00002 -0.00324
In5 -0.00076 0.00006 0.00079
In6 0.05248 -0.01129 0.01676
Hg1 0.00075 -0.00200 0.00190
Hg2 -0.00165 0.00031 0.00717
Hg3 0.00250 0.00019 0.00164
Hg4 -0.00012 0.00089 0.00076
Hg5 0.00593 0.00146 -0.00019
Hg6 -0.00031 -0.00134 0.00254

O2 moved by -0.00157 0.00115 -0.01487
O1 -0.00540 0.00001 -0.00812
O2 0.02156 -0.00793 0.15946
O3 -0.00017 0.00001 0.00371
O4 -0.00105 0.00038 -0.01252
O5 0.00066 0.00005 0.00092
O6 -0.00669 0.00047 0.01415
O7 -0.01945 -0.00054 -0.01010
O8 -0.00121 -0.00027 -0.00515
O9 0.00475 0.00010 -0.01273
O10 -0.00030 0.00044 0.01429
O11 0.01808 0.00086 -0.02227
O12 0.00174 -0.00026 -0.00846
Na1 0.00120 0.00062 -0.00921
Na2 -0.00021 0.00028 0.00251
Na3 0.00306 0.00008 -0.00296
Na4 0.00112 -0.00024 0.00432
Na5 -0.00579 0.00018 -0.00583
Na6 0.00125 0.00008 0.00245
Ag1 -0.00323 0.00096 0.00203
Ag2 -0.00203 -0.00019 0.00058
Ag3 -0.00151 -0.00098 -0.00271
Ag4 0.00062 0.00030 0.00614
Ag5 0.00066 0.00066 0.00073
Ag6 -0.00311 -0.00002 -0.00069
In1 0.00087 -0.00010 0.01133
In2 0.01938 0.00051 -0.04754
In3 0.00324 -0.00007 0.00315
In4 0.00669 -0.00009 -0.01342
In5 -0.00423 0.00008 0.00369
In6 -0.03786 0.00511 -0.08238
Hg1 0.00049 -0.00203 0.00173
Hg2 -0.00160 0.00025 0.00930
Hg3 0.00275 0.00019 0.00125
Hg4 0.00006 0.00093 0.00069
Hg5 0.00599 0.00149 -0.00075
Hg6 -0.00033 -0.00133 0.00244

O2 moved by 0.00157 -0.00115 0.01487
O1 0.00626 0.00005 0.01098
O2 -0.02114 0.00725 -0.15762
O3 -0.00009 -0.00002 -0.00463
O4 0.00110 0.00035 0.00359
O5 -0.00153 0.00005 0.00157
O6 0.00719 -0.00048 -0.01394
O7 0.01870 0.00063 0.00918
O8 -0.00054 -0.00026 0.00629
O9 -0.00545 -0.00011 0.01495
O10 0.00040 -0.00046 -0.01332
O11 -0.01699 -0.00125 0.02325
O12 -0.00099 -0.00027 0.00558
Na1 -0.00096 -0.00085 0.00920
Na2 0.00086 0.00028 -0.00440
Na3 -0.00239 0.00006 0.00280
Na4 -0.00004 -0.00024 -0.00346
Na5 0.00533 -0.00013 0.00583
Na6 -0.00074 0.00009 -0.00182
Ag1 -0.00349 0.00094 0.00247
Ag2 -0.00095 -0.00012 -0.00253
Ag3 -0.00105 -0.00095 -0.00259
Ag4 0.00000 0.00024 -0.00669
Ag5 0.00055 0.00063 0.00123
Ag6 -0.00259 -0.00003 -0.00184
In1 -0.00293 -0.00012 -0.01532
In2 -0.01880 -0.00040 0.04638
In3 -0.00282 -0.00007 -0.01180
In4 -0.00685 -0.00002 0.01197
In5 0.00619 0.00007 -0.00698
In6 0.03660 -0.00438 0.07948
Hg1 0.00115 -0.00201 0.00177
Hg2 -0.00163 0.00038 0.00491
Hg3 0.00239 0.00017 0.00187
Hg4 -0.00017 0.00086 0.00070
Hg5 0.00584 0.00145 0.00054
Hg6 -0.00044 -0.00136 0.00238

O3 moved by 0.00001 -0.01500 0.00000
O1 0.00040 -0.00004 0.00140
O2 -0.00017 -0.00021 0.00025
O3 -0.00201 0.10187 -0.00299
O4 0.00002 0.00036 -0.00448
O5 -0.00043 0.00009 0.00125
O6 0.00008 -0.01339 0.00037
O7 -0.00001 -0.00680 -0.00037
O8 -0.00088 -0.00026 0.00055
O9 -0.00034 -0.00001 0.00107
O10 -0.00011 0.00600 0.00038
O11 0.00035 -0.00457 0.00071
O12 0.00038 -0.00026 -0.00146
Na1 -0.00014 -0.00016 -0.00040
Na2 0.00033 0.00028 -0.00094
Na3 0.00034 0.00015 -0.00010
Na4 0.00054 -0.00024 0.00043
Na5 -0.00007 -0.00001 -0.00013
Na6 0.00025 -0.00154 0.00035
Ag1 -0.00337 0.00108 0.00224
Ag2 -0.00145 -0.00297 -0.00092
Ag3 -0.00127 -0.00118 -0.00265
Ag4 0.00030 -0.00021 -0.00028
Ag5 0.00061 0.00123 0.00100
Ag6 -0.00285 0.00000 -0.00127
In1 -0.00102 -0.00011 -0.00195
In2 -0.00003 -0.00421 -0.00050
In3 0.00022 -0.00007 -0.00431
In4 0.00171 -0.07377 0.00171
In5 0.00097 0.00007 -0.00163
In6 0.00038 0.00046 -0.00074
Hg1 0.00079 -0.00308 0.00171
Hg2 -0.00160 0.00031 0.00711
Hg3 0.00260 0.00024 0.00156
Hg4 -0.00004 0.00083 0.00069
Hg5 0.00590 0.00142 -0.00010
Hg6 -0.00039 -0.00129 0.00242

O3 moved by -0.00001 0.01500 0.00000
O1 0.00040 0.00010 0.00143
O2 -0.00018 0.00012 0.00025
O3 -0.00216 -0.10189 -0.00334
O4 0.00002 0.00038 -0.00447
O5 -0.00043 0.00001 0.00127
O6 0.00011 0.01338 0.00031
O7 0.00006 0.00693 -0.00037
O8 -0.00088 -0.00027 0.00058
O9 -0.00033 0.00000 0.00108
O10 -0.00008 -0.00602 0.00038
O11 0.00037 0.00413 0.00062
O12 0.00038 -0.00026 -0.00144
Na1 -0.00013 0.00007 -0.00042
Na2 0.00033 0.00028 -0.00095
Na3 0.00033 -0.00001 -0.00013
Na4 0.00054 -0.00024 0.00042
Na5 -0.00007 0.00006 -0.00015
Na6 0.00022 0.00171 0.00036
Ag1 -0.00335 0.00083 0.00226
Ag2 -0.00132 0.00265 -0.00055
Ag3 -0.00129 -0.00075 -0.00266
Ag4 0.00032 0.00075 -0.00026
Ag5 0.00058 0.00007 0.00093
Ag6 -0.00285 -0.00004 -0.00126
In1 -0.00102 -0.00011 -0.00197
In2 -0.00008 0.00436 -0.00043
In3 0.00022 -0.00007 -0.00434
In4 0.00168 0.07367 0.00178
In5 0.00097 0.00007 -0.00165
In6 0.00037 -0.00046 -0.00074
Hg1 0.00085 -0.00096 0.00179
Hg2 -0.00162 0.00032 0.00711
Hg3 0.00254 0.00012 0.00155
Hg4 -0.00006 0.00096 0.00069
Hg5 0.00593 0.00152 -0.00011
Hg6 -0.00038 -0.00140 0.00240

O3 moved by -0.01473 0.00282 -0.00002
O1 0.00018 0.00004 0.00175
O2 -0.01111 -0.00001 0.00139
O3 0.14751 -0.01833 0.02596
O4 -0.00041 0.00037 -0.00562
O5 0.00090 0.00004 -0.00082
O6 0.01401 0.00254 0.01510
O7 -0.03382 0.00130 -0.00142
O8 -0.00047 -0.00027 -0.00059
O9 -0.00146 0.00000 -0.00119
O10 -0.00847 -0.00112 -0.01791
O11 -0.02585 0.00057 -0.00091
O12 0.00032 -0.00026 -0.00273
Na1 0.00186 -0.00002 -0.00093
Na2 0.00026 0.00028 -0.00025
Na3 -0.00340 0.00006 0.00038
Na4 0.00071 -0.00024 0.00111
Na5 0.00164 0.00003 0.00312
Na6 -0.00451 0.00040 -0.00494
Ag1 -0.00321 0.00092 0.00217
Ag2 -0.01135 0.00025 -0.02730
Ag3 -0.00118 -0.00092 -0.00259
Ag4 -0.00067 0.00036 0.00181
Ag5 0.00121 0.00054 0.00104
Ag6 -0.00284 -0.00004 -0.00131
In1 0.00016 -0.00011 -0.00042
In2 -0.04608 0.00087 0.01853
In3 -0.00077 -0.00007 -0.00368
In4 -0.04798 0.01312 -0.01793
In5 0.00081 0.00007 0.00058
In6 0.02759 -0.00008 0.00286
Hg1 0.00024 -0.00183 0.00267
Hg2 -0.00179 0.00029 0.00747
Hg3 0.00245 0.00018 0.00163
Hg4 -0.00007 0.00094 0.00077
Hg5 0.00584 0.00149 -0.00034
Hg6 -0.00024 -0.00134 0.00254

O3 moved by 0.01473 -0.00282 0.00002
O1 0.00063 0.00002 0.00104
O2 0.01084 -0.00008 -0.00085
O3 -0.14460 0.01978 -0.03022
O4 0.00046 0.00036 -0.00335
O5 -0.00177 0.00006 0.00333
O6 -0.01309 -0.00248 -0.01482
O7 0.03375 -0.00124 0.00076
O8 -0.00129 -0.00026 0.00171
O9 0.00080 0.00000 0.00334
O10 0.00848 0.00117 0.01906
O11 0.02620 -0.00096 0.00217
O12 0.00045 -0.00026 -0.00018
Na1 -0.00217 -0.00007 0.00013
Na2 0.00039 0.00028 -0.00163
Na3 0.00411 0.00009 -0.00057
Na4 0.00038 -0.00024 -0.00024
Na5 -0.00179 0.00002 -0.00339
Na6 0.00570 -0.00021 0.00510
Ag1 -0.00351 0.00098 0.00233
Ag2 0.00854 -0.00063 0.02492
Ag3 -0.00138 -0.00100 -0.00271
Ag4 0.00125 0.00018 -0.00229
Ag5 -0.00001 0.00076 0.00088
Ag6 -0.00285 -0.00001 -0.00122
In1 -0.00222 -0.00011 -0.00348
In2 0.04097 -0.00087 -0.01666
In3 0.00121 -0.00007 -0.00494
In4 0.04805 -0.01460 0.01793
In5 0.00113 0.00007 -0.00386
In6 -0.02676 0.00009 -0.00440
Hg1 0.00140 -0.00220 0.00085
Hg2 -0.00144 0.00034 0.00676
Hg3 0.00269 0.00018 0.00148
Hg4 -0.00004 0.00085 0.00062
Hg5 0.00599 0.00144 0.00012
Hg6 -0.00052 -0.00135 0.00229

O3 moved by -0.00157 0.00115 -0.01487
O1 0.00175 0.00004 -0.00693
O2 0.00079 -0.00003 0.00427
O3 0.04406 -0.00718 0.19568
O4 -0.00036 0.00039 -0.01229
O5 -0.00082 0.00005 -0.00698
O6 0.02315 0.00103 -0.02029
O7 -0.00833 0.00058 0.01652
O8 0.00006 -0.00027 -0.00626
O9 -0.00136 0.00000 -0.00559
O10 -0.02279 -0.00044 -0.01383
O11 -0.00008 0.00013 0.02215
O12 -0.00014 -0.00026 -0.00741
Na1 -0.00306 -0.00004 0.00483
Na2 -0.00020 0.00028 0.00268
Na3 0.00114 0.00007 0.00832
Na4 0.00132 -0.00024 0.00408
Na5 0.00197 0.00003 0.00557
Na6 0.00097 0.00020 -0.00944
Ag1 -0.00338 0.00097 0.00099
Ag2 -0.02737 -0.00014 -0.06403
Ag3 -0.00096 -0.00096 -0.00386
Ag4 -0.00047 0.00032 -0.00951
Ag5 0.00220 0.00054 0.00370
Ag6 -0.00257 0.00003 -0.00097
In1 -0.00075 -0.00011 0.00603
In2 0.00300 0.00038 -0.04352
In3 -0.00067 -0.00007 0.00471
In4 -0.02639 0.00518 -0.07410
In5 0.00152 0.00007 0.00650
In6 0.01222 -0.00004 -0.01344
Hg1 0.00021 -0.00200 -0.00144
Hg2 -0.00164 0.00027 0.00897
Hg3 0.00252 0.00016 0.00197
Hg4 -0.00027 0.00090 0.00074
Hg5 0.00569 0.00151 -0.00033
Hg6 -0.00092 -0.00131 0.00251

O3 moved by 0.00157 -0.00115 0.01487
O1 -0.00095 0.00002 0.00970
O2 -0.00115 -0.00005 -0.00385
O3 -0.04340 0.00808 -0.19430
O4 0.00042 0.00035 0.00330
O5 -0.00004 0.00005 0.00946
O6 -0.02293 -0.00110 0.02077
O7 0.00781 -0.00046 -0.01730
O8 -0.00182 -0.00026 0.00736
O9 0.00070 0.00000 0.00771
O10 0.02323 0.00046 0.01504
O11 0.00095 -0.00057 -0.02071
O12 0.00091 -0.00026 0.00448
Na1 0.00278 -0.00005 -0.00561
Na2 0.00085 0.00028 -0.00454
Na3 -0.00045 0.00008 -0.00852
Na4 -0.00022 -0.00024 -0.00319
Na5 -0.00212 0.00002 -0.00581
Na6 -0.00017 -0.00003 0.00986
Ag1 -0.00334 0.00093 0.00350
Ag2 0.02204 -0.00025 0.05729
Ag3 -0.00159 -0.00097 -0.00144
Ag4 0.00105 0.00022 0.00883
Ag5 -0.00101 0.00076 -0.00179
Ag6 -0.00313 -0.00007 -0.00156
In1 -0.00129 -0.00011 -0.00989
In2 -0.00446 -0.00021 0.04298
In3 0.00110 -0.00007 -0.01329
In4 0.02832 -0.00609 0.07471
In5 0.00042 0.00007 -0.00975
In6 -0.01143 0.00004 0.01221
Hg1 0.00145 -0.00203 0.00486
Hg2 -0.00159 0.00036 0.00524
Hg3 0.00261 0.00020 0.00114
Hg4 0.00016 0.00089 0.00064
Hg5 0.00613 0.00143 0.00013
Hg6 0.00015 -0.00139 0.00233

O4 moved by 0.00001 -0.01500 0.00000
O1 0.00059 -0.01577 0.00122
O2 -0.00018 0.00000 0.00028
O3 -0.00012 -0.00001 -0.00048
O4 0.00232 0.11165 -0.00138
O5 -0.00042 -0.00013 0.00126
O6 0.00030 -0.00008 0.00013
O7 -0.00018 0.00006 -0.00033
O8 -0.00093 -0.00496 0.00051
O9 -0.00014 0.00935 0.00125
O10 0.00002 -0.00002 0.00050
O11 0.00037 -0.00021 0.00069
O12 0.00019 -0.00649 -0.00146
Na1 -0.00013 0.00001 -0.00043
Na2 0.00034 0.00012 -0.00090
Na3 0.00034 -0.00006 -0.00013
Na4 0.00063 -0.00027 0.00039
Na5 -0.00008 0.00000 -0.00017
Na6 0.00026 0.00009 0.00031
Ag1 -0.00337 0.00093 0.00223
Ag2 -0.00148 -0.00015 -0.00098
Ag3 -0.00128 -0.00092 -0.00265
Ag4 0.00030 0.00028 -0.00029
Ag5 0.00061 0.00074 0.00099
Ag6 -0.00285 0.00033 -0.00129
In1 -0.00341 -0.09141 -0.00504
In2 -0.00028 0.00007 -0.00041
In3 0.00008 -0.00403 -0.00425
In4 -0.00010 -0.00005 -0.00067
In5 0.00093 0.00051 -0.00158
In6 0.00039 0.00000 -0.00073
Hg1 0.00080 -0.00200 0.00174
Hg2 -0.00162 0.00148 0.00713
Hg3 0.00259 0.00017 0.00156
Hg4 -0.00004 0.00094 0.00071
Hg5 0.00591 0.00142 -0.00012
Hg6 -0.00038 -0.00158 0.00240

O4 moved by -0.00001 0.01500 0.00000
O1 0.00064 0.01583 0.00111
O2 -0.00018 -0.00009 0.00024
O3 -0.00012 0.00000 -0.00052
O4 0.00220 -0.11091 -0.00173
O5 -0.00043 0.00023 0.00125
O6 0.00030 0.00007 0.00009
O7 -0.00019 0.00007 -0.00036
O8 -0.00086 0.00443 0.00054
O9 -0.00021 -0.00936 0.00115
O10 0.00001 0.00000 0.00046
O11 0.00037 -0.00024 0.00066
O12 0.00020 0.00597 -0.00143
Na1 -0.00013 -0.00010 -0.00040
Na2 0.00033 0.00043 -0.00096
Na3 0.00034 0.00021 -0.00011
Na4 0.00065 -0.00021 0.00034
Na5 -0.00008 0.00005 -0.00014
Na6 0.00026 0.00009 0.00033
Ag1 -0.00335 0.00097 0.00226
Ag2 -0.00148 -0.00016 -0.00097
Ag3 -0.00128 -0.00101 -0.00266
Ag4 0.00031 0.00026 -0.00028
Ag5 0.00060 0.00055 0.00097
Ag6 -0.00284 -0.00038 -0.00126
In1 -0.00313 0.09118 -0.00457
In2 -0.00029 0.00007 -0.00037
In3 -0.00018 0.00389 -0.00414
In4 -0.00010 -0.00005 -0.00063
In5 0.00098 -0.00037 -0.00158
In6 0.00039 0.00000 -0.00069
Hg1 0.00084 -0.00204 0.00175
Hg2 -0.00162 -0.00085 0.00706
Hg3 0.00256 0.00019 0.00155
Hg4 -0.00006 0.00085 0.00067
Hg5 0.00592 0.00151 -0.00009
Hg6 -0.00040 -0.00111 0.00242

O4 moved by -0.01473 0.00282 -0.00002
O1 0.01308 0.00298 0.01973
O2 0.00139 -0.00005 -0.00100
O3 -0.00056 0.00000 -0.00085
O4 0.17822 -0.02128 -0.02202
O5 -0.01216 0.00008 0.00297
O6 -0.00009 0.00001 0.00157
O7 -0.00021 0.00006 -0.00090
O8 -0.02966 0.00053 -0.00123
O9 -0.01064 -0.00181 -0.01965
O10 -0.00128 -0.00001 -0.00116
O11 0.00077 -0.00023 0.00031
O12 -0.03310 0.00091 -0.00095
Na1 -0.00446 -0.00006 -0.00079
Na2 0.00511 0.00030 -0.00003
Na3 0.00281 0.00010 -0.00148
Na4 -0.02152 -0.00027 0.01171
Na5 0.00171 0.00003 0.00274
Na6 0.00035 0.00009 0.00052
Ag1 -0.00336 0.00096 0.00246
Ag2 -0.00154 -0.00015 -0.00081
Ag3 -0.00123 -0.00098 -0.00233
Ag4 0.00028 0.00027 -0.00003
Ag5 0.00047 0.00065 0.00097
Ag6 -0.00301 -0.00007 -0.00103
In1 -0.05929 0.01778 -0.02687
In2 -0.00133 0.00007 -0.00083
In3 -0.05852 0.00083 0.02087
In4 0.00124 -0.00005 -0.00002
In5 0.02920 -0.00001 0.00165
In6 0.00014 0.00000 0.00065
Hg1 0.00084 -0.00204 0.00174
Hg2 -0.00198 0.00009 0.00863
Hg3 0.00244 0.00018 0.00138
Hg4 0.00007 0.00090 0.00069
Hg5 0.00609 0.00150 0.00062
Hg6 -0.00027 -0.00131 0.00278

O4 moved by 0.01473 -0.00282 0.00002
O1 -0.01265 -0.00300 -0.01704
O2 -0.00174 -0.00003 0.00150
O3 0.00032 0.00000 -0.00015
O4 -0.18237 0.02036 0.01708
O5 0.01122 0.00001 -0.00050
O6 0.00069 -0.00002 -0.00133
O7 -0.00016 0.00006 0.00019
O8 0.02827 -0.00111 0.00240
O9 0.01001 0.00171 0.02156
O10 0.00129 -0.00001 0.00208
O11 -0.00002 -0.00022 0.00102
O12 0.03364 -0.00137 -0.00198
Na1 0.00416 -0.00003 -0.00005
Na2 -0.00448 0.00025 -0.00188
Na3 -0.00209 0.00005 0.00125
Na4 0.02144 -0.00028 -0.00960
Na5 -0.00187 0.00002 -0.00302
Na6 0.00017 0.00009 0.00013
Ag1 -0.00336 0.00094 0.00204
Ag2 -0.00142 -0.00016 -0.00113
Ag3 -0.00132 -0.00095 -0.00298
Ag4 0.00033 0.00027 -0.00053
Ag5 0.00075 0.00065 0.00099
Ag6 -0.00269 0.00003 -0.00151
In1 0.05702 -0.01633 0.02157
In2 0.00076 0.00007 0.00006
In3 0.06487 -0.00075 -0.03303
In4 -0.00142 -0.00005 -0.00127
In5 -0.02732 0.00015 -0.00476
In6 0.00064 0.00000 -0.00205
Hg1 0.00080 -0.00199 0.00176
Hg2 -0.00125 0.00054 0.00554
Hg3 0.00271 0.00018 0.00173
Hg4 -0.00018 0.00089 0.00070
Hg5 0.00573 0.00144 -0.00083
Hg6 -0.00051 -0.00138 0.00204

O4 moved by -0.00157 0.00115 -0.01487
O1 0.02073 0.00131 -0.01790
O2 -0.00011 -0.00005 -0.00791
O3 -0.00130 -0.00001 -0.00820
O4 0.00043 -0.00848 0.15257
O5 0.00154 0.00006 0.00422
O6 0.00102 0.00000 -0.00805
O7 -0.00036 0.00006 -0.00536
O8 -0.00327 0.00009 0.01410
O9 -0.02374 -0.00072 -0.01237
O10 -0.00081 -0.00001 -0.00604
O11 0.00086 -0.00023 -0.00720
O12 -0.00119 0.00022 0.01535
Na1 0.00078 -0.00005 0.00796
Na2 0.00186 0.00029 -0.00624
Na3 -0.00226 0.00008 0.00528
Na4 0.01327 -0.00024 -0.01728
Na5 0.00151 0.00003 0.00550
Na6 0.00040 0.00009 0.00306
Ag1 -0.00321 0.00096 0.00235
Ag2 -0.00062 -0.00015 0.00246
Ag3 -0.00132 -0.00095 -0.00253
Ag4 0.00022 0.00027 0.00333
Ag5 0.00041 0.00066 0.00098
Ag6 -0.00291 -0.00004 -0.00009
In1 -0.03802 0.00717 -0.08870
In2 -0.00035 0.00008 0.00881
In3 0.02075 0.00019 -0.05073
In4 0.00045 -0.00005 0.00688
In5 0.00816 0.00004 -0.01485
In6 -0.00018 0.00000 0.00706
Hg1 0.00081 -0.00209 0.00172
Hg2 -0.00125 0.00010 0.00665
Hg3 0.00258 0.00020 0.00107
Hg4 0.00013 0.00096 0.00056
Hg5 0.00588 0.00152 0.00063
Hg6 -0.00093 -0.00130 0.00288

O4 moved by 0.00157 -0.00115 0.01487
O1 -0.01957 -0.00118 0.02049
O2 -0.00024 -0.00004 0.00845
O3 0.00106 0.00001 0.00723
O4 0.00183 0.00826 -0.15975
O5 -0.00242 0.00004 -0.00162
O6 -0.00043 -0.00001 0.00831
O7 -0.00001 0.00006 0.00467
O8 0.00143 -0.00063 -0.01304
O9 0.02269 0.00067 0.01429
O10 0.00083 -0.00001 0.00700
O11 -0.00012 -0.00021 0.00856
O12 0.00208 -0.00075 -0.01826
Na1 -0.00106 -0.00004 -0.00879
Na2 -0.00123 0.00026 0.00444
Na3 0.00295 0.00006 -0.00555
Na4 -0.01307 -0.00022 0.01868
Na5 -0.00166 0.00002 -0.00581
Na6 0.00012 0.00009 -0.00242
Ag1 -0.00351 0.00094 0.00213
Ag2 -0.00234 -0.00016 -0.00442
Ag3 -0.00124 -0.00097 -0.00278
Ag4 0.00039 0.00027 -0.00390
Ag5 0.00081 0.00064 0.00098
Ag6 -0.00278 0.00000 -0.00247
In1 0.03369 -0.00645 0.08315
In2 -0.00022 0.00007 -0.00962
In3 -0.01932 -0.00036 0.04203
In4 -0.00065 -0.00006 -0.00820
In5 -0.00622 0.00011 0.01141
In6 0.00096 -0.00001 -0.00849
Hg1 0.00083 -0.00194 0.00177
Hg2 -0.00200 0.00053 0.00758
Hg3 0.00256 0.00017 0.00205
Hg4 -0.00025 0.00083 0.00083
Hg5 0.00594 0.00141 -0.00085
Hg6 0.00016 -0.00139 0.00193

O5 moved by 0.00001 -0.01500 0.00000
O1 0.00036 -0.00616 0.00143
O2 -0.00017 -0.00006 0.00024
O3 -0.00013 0.00003 -0.00051
O4 0.00003 0.00018 -0.00448
O5 -0.00202 0.11434 -0.00057
O6 0.00030 0.00022 0.00013
O7 -0.00018 -0.00002 -0.00036
O8 -0.00108 -0.01516 0.00083
O9 -0.00017 -0.00644 0.00106
O10 0.00001 -0.00141 0.00044
O11 0.00038 -0.00023 0.00066
O12 0.00028 0.00617 -0.00153
Na1 -0.00016 -0.00016 -0.00041
Na2 0.00032 0.00015 -0.00093
Na3 0.00007 -0.01064 -0.00058
Na4 0.00055 -0.00023 0.00044
Na5 -0.00010 -0.00205 -0.00012
Na6 0.00026 0.00009 0.00033
Ag1 -0.00336 0.00095 0.00225
Ag2 -0.00148 -0.00015 -0.00097
Ag3 -0.00128 -0.00096 -0.00266
Ag4 0.00031 0.00027 -0.00028
Ag5 0.00061 0.00064 0.00098
Ag6 -0.00285 -0.00002 -0.00127
In1 -0.00105 0.00026 -0.00200
In2 -0.00029 0.00006 -0.00038
In3 0.00039 -0.00650 -0.00437
In4 -0.00008 -0.00014 -0.00064
In5 0.00287 -0.07241 0.00053
In6 0.00038 -0.00005 -0.00069
Hg1 0.00082 -0.00202 0.00175
Hg2 -0.00161 0.00028 0.00711
Hg3 0.00258 0.00019 0.00155
Hg4 -0.00005 0.00089 0.00069
Hg5 0.00591 0.00145 -0.00010
Hg6 -0.00039 -0.00134 0.00241

O5 moved by -0.00001 0.01500 0.00000
O1 0.00040 0.00622 0.00142
O2 -0.00017 -0.00002 0.00024
O3 -0.00012 -0.00004 -0.00051
O4 0.00002 0.00055 -0.00448
O5 -0.00229 -0.11424 -0.00092
O6 0.00031 -0.00023 0.00012
O7 -0.00018 0.00015 -0.00036
O8 -0.00109 0.01463 0.00081
O9 -0.00011 0.00643 0.00105
O10 0.00001 0.00140 0.00044
O11 0.00038 -0.00021 0.00066
O12 0.00026 -0.00669 -0.00158
Na1 -0.00015 0.00008 -0.00040
Na2 0.00032 0.00041 -0.00094
Na3 0.00011 0.01078 -0.00048
Na4 0.00055 -0.00025 0.00044
Na5 -0.00009 0.00211 -0.00012
Na6 0.00026 0.00009 0.00033
Ag1 -0.00336 0.00095 0.00225
Ag2 -0.00148 -0.00016 -0.00097
Ag3 -0.00128 -0.00096 -0.00265
Ag4 0.00030 0.00027 -0.00028
Ag5 0.00061 0.00065 0.00098
Ag6 -0.00285 -0.00002 -0.00127
In1 -0.00103 -0.00048 -0.00201
In2 -0.00029 0.00009 -0.00038
In3 0.00033 0.00636 -0.00436
In4 -0.00009 0.00003 -0.00065
In5 0.00309 0.07256 0.00087
In6 0.00039 0.00004 -0.00069
Hg1 0.00082 -0.00202 0.00174
Hg2 -0.00162 0.00035 0.00711
Hg3 0.00257 0.00017 0.00156
Hg4 -0.00006 0.00090 0.00069
Hg5 0.00591 0.00149 -0.00010
Hg6 -0.00038 -0.00135 0.00242

O5 moved by -0.01473 0.00282 -0.00002
O1 -0.03334 0.00118 0.00330
O2 -0.00342 -0.00004 0.00165
O3 0.00122 -0.00001 -0.00104
O4 -0.01163 0.00041 -0.00125
O5 0.14204 -0.02064 0.01289
O6 -0.00016 -0.00005 -0.00596
O7 -0.00050 0.00008 0.00060
O8 0.01460 0.00259 0.01727
O9 -0.03357 0.00115 -0.00115
O10 0.00288 0.00025 0.00530
O11 -0.00070 -0.00022 0.00034
O12 -0.00796 -0.00143 -0.02035
Na1 0.00647 -0.00002 0.00146
Na2 -0.00292 0.00030 -0.00130
Na3 -0.01175 0.00216 -0.00109
Na4 0.00231 -0.00024 0.00266
Na5 -0.00517 0.00042 -0.00288
Na6 0.00014 0.00009 0.00017
Ag1 -0.00332 0.00095 0.00217
Ag2 -0.00140 -0.00015 -0.00085
Ag3 -0.00130 -0.00096 -0.00287
Ag4 0.00032 0.00027 -0.00025
Ag5 0.00068 0.00064 0.00096
Ag6 -0.00276 -0.00003 -0.00124
In1 0.02874 -0.00017 0.00100
In2 0.00218 0.00008 0.00191
In3 -0.03098 0.00110 0.00157
In4 -0.00455 -0.00004 -0.00121
In5 -0.05545 0.01283 -0.02174
In6 0.00203 0.00001 -0.00251
Hg1 0.00083 -0.00201 0.00180
Hg2 -0.00144 0.00032 0.00622
Hg3 0.00260 0.00018 0.00169
Hg4 -0.00016 0.00089 0.00068
Hg5 0.00586 0.00147 -0.00049
Hg6 -0.00042 -0.00135 0.00256

O5 moved by 0.01473 -0.00282 0.00002
O1 0.03375 -0.00106 -0.00054
O2 0.00306 -0.00005 -0.00120
O3 -0.00145 0.00000 0.00003
O4 0.01177 0.00033 -0.00763
O5 -0.14056 0.02202 -0.01372
O6 0.00079 0.00004 0.00616
O7 0.00012 0.00005 -0.00130
O8 -0.01606 -0.00306 -0.01612
O9 0.03315 -0.00122 0.00333
O10 -0.00290 -0.00028 -0.00432
O11 0.00145 -0.00022 0.00097
O12 0.00871 0.00098 0.01767
Na1 -0.00674 -0.00007 -0.00222
Na2 0.00359 0.00025 -0.00055
Na3 0.01228 -0.00181 0.00058
Na4 -0.00121 -0.00024 -0.00180
Na5 0.00561 -0.00036 0.00216
Na6 0.00038 0.00009 0.00048
Ag1 -0.00341 0.00095 0.00233
Ag2 -0.00156 -0.00016 -0.00110
Ag3 -0.00126 -0.00097 -0.00243
Ag4 0.00029 0.00027 -0.00030
Ag5 0.00053 0.00065 0.00100
Ag6 -0.00293 -0.00002 -0.00129
In1 -0.03075 -0.00004 -0.00506
In2 -0.00276 0.00007 -0.00267
In3 0.02786 -0.00135 -0.00786
In4 0.00433 -0.00007 -0.00013
In5 0.05791 -0.01421 0.02003
In6 -0.00121 -0.00001 0.00112
Hg1 0.00081 -0.00202 0.00169
Hg2 -0.00179 0.00031 0.00799
Hg3 0.00255 0.00018 0.00142
Hg4 0.00004 0.00090 0.00071
Hg5 0.00596 0.00146 0.00028
Hg6 -0.00035 -0.00134 0.00227

O5 moved by -0.00157 0.00115 -0.01487
O1 -0.00591 0.00051 0.01570
O2 0.00144 -0.00004 -0.00012
O3 -0.00206 -0.00002 -0.00858
O4 0.00053 0.00039 -0.00145
O5 0.02743 -0.00820 0.15844
O6 -0.00589 -0.00002 -0.00902
O7 0.00161 0.00007 -0.00632
O8 0.01665 0.00085 -0.01912
O9 -0.00141 0.00050 0.01454
O10 0.00499 0.00010 -0.01341
O11 -0.00017 -0.00023 -0.00624
O12 -0.01774 -0.00073 -0.01206
Na1 0.00251 -0.00004 -0.00328
Na2 0.00054 0.00028 0.00462
Na3 0.00097 0.00092 -0.01037
Na4 0.00235 -0.00024 0.00333
Na5 -0.00591 0.00018 -0.00582
Na6 0.00033 0.00009 0.00329
Ag1 -0.00331 0.00096 0.00191
Ag2 -0.00042 -0.00016 0.00274
Ag3 -0.00148 -0.00098 -0.00283
Ag4 0.00021 0.00027 0.00302
Ag5 0.00071 0.00066 0.00111
Ag6 -0.00307 -0.00001 -0.00078
In1 0.00567 -0.00014 -0.01312
In2 0.00333 0.00008 0.00711
In3 0.01125 0.00042 -0.04939
In4 0.00240 -0.00004 0.01244
In5 -0.03634 0.00507 -0.08445
In6 -0.00592 0.00000 0.00431
Hg1 0.00031 -0.00203 0.00149
Hg2 -0.00212 0.00027 0.00888
Hg3 0.00280 0.00018 0.00128
Hg4 0.00011 0.00091 0.00063
Hg5 0.00603 0.00149 -0.00078
Hg6 -0.00043 -0.00132 0.00228

O5 moved by 0.00157 -0.00115 0.01487
O1 0.00682 -0.00045 -0.01288
O2 -0.00178 -0.00005 0.00064
O3 0.00182 0.00001 0.00754
O4 -0.00047 0.00034 -0.00760
O5 -0.02917 0.00897 -0.15716
O6 0.00644 0.00001 0.00919
O7 -0.00197 0.00006 0.00558
O8 -0.01878 -0.00145 0.02058
O9 0.00066 -0.00051 -0.01243
O10 -0.00493 -0.00011 0.01427
O11 0.00091 -0.00022 0.00755
O12 0.01884 0.00023 0.00936
Na1 -0.00277 -0.00005 0.00242
Na2 0.00011 0.00027 -0.00650
Na3 -0.00082 -0.00063 0.00935
Na4 -0.00126 -0.00024 -0.00244
Na5 0.00606 -0.00013 0.00526
Na6 0.00019 0.00008 -0.00264
Ag1 -0.00341 0.00094 0.00259
Ag2 -0.00254 -0.00015 -0.00467
Ag3 -0.00108 -0.00095 -0.00248
Ag4 0.00040 0.00027 -0.00357
Ag5 0.00051 0.00064 0.00085
Ag6 -0.00262 -0.00004 -0.00176
In1 -0.00774 -0.00008 0.00938
In2 -0.00388 0.00007 -0.00785
In3 -0.01183 -0.00054 0.04117
In4 -0.00258 -0.00006 -0.01364
In5 0.04038 -0.00572 0.08256
In6 0.00667 0.00000 -0.00570
Hg1 0.00132 -0.00201 0.00200
Hg2 -0.00110 0.00036 0.00534
Hg3 0.00234 0.00018 0.00183
Hg4 -0.00022 0.00088 0.00076
Hg5 0.00580 0.00145 0.00057
Hg6 -0.00034 -0.00137 0.00255

O6 moved by 0.00001 -0.01500 0.00000
O1 0.00040 -0.00127 0.00142
O2 -0.00040 -0.00612 0.00027
O3 0.00007 -0.01339 -0.00072
O4 0.00002 0.00029 -0.00448
O5 -0.00044 0.00028 0.00124
O6 0.00204 0.09223 0.00214
O7 -0.00018 -0.00015 -0.00036
O8 -0.00088 -0.00023 0.00056
O9 -0.00033 -0.00002 0.00108
O10 0.00000 -0.00608 0.00045
O11 0.00052 0.00778 0.00081
O12 0.00038 -0.00027 -0.00145
Na1 -0.00011 -0.00190 -0.00044
Na2 0.00033 0.00028 -0.00095
Na3 0.00052 -0.00801 0.00019
Na4 0.00055 -0.00024 0.00043
Na5 -0.00006 -0.00009 -0.00014
Na6 0.00026 -0.00001 0.00033
Ag1 -0.00336 0.00096 0.00225
Ag2 -0.00147 -0.00062 -0.00095
Ag3 -0.00128 -0.00097 -0.00265
Ag4 0.00031 0.00048 -0.00030
Ag5 0.00061 0.00070 0.00098
Ag6 -0.00285 -0.00002 -0.00127
In1 -0.00102 -0.00015 -0.00196
In2 -0.00216 -0.05828 -0.00277
In3 0.00021 -0.00011 -0.00431
In4 -0.00029 -0.00507 -0.00056
In5 0.00097 0.00006 -0.00164
In6 0.00039 0.00044 -0.00064
Hg1 0.00082 -0.00205 0.00175
Hg2 -0.00162 0.00031 0.00711
Hg3 0.00257 0.00019 0.00156
Hg4 -0.00006 0.00092 0.00069
Hg5 0.00591 0.00146 -0.00011
Hg6 -0.00038 -0.00134 0.00241

O6 moved by -0.00001 0.01500 0.00000
O1 0.00040 0.00133 0.00143
O2 -0.00033 0.00604 0.00025
O3 0.00011 0.01338 -0.00077
O4 0.00002 0.00045 -0.00448
O5 -0.00043 -0.00018 0.00124
O6 0.00159 -0.09223 0.00153
O7 -0.00019 0.00028 -0.00035
O8 -0.00088 -0.00031 0.00056
O9 -0.00034 0.00001 0.00108
O10 0.00002 0.00607 0.00043
O11 0.00047 -0.00822 0.00074
O12 0.00038 -0.00025 -0.00145
Na1 -0.00011 0.00181 -0.00043
Na2 0.00033 0.00028 -0.00094
Na3 0.00057 0.00816 0.00030
Na4 0.00054 -0.00024 0.00043
Na5 -0.00006 0.00014 -0.00013
Na6 0.00026 0.00019 0.00032
Ag1 -0.00336 0.00094 0.00225
Ag2 -0.00147 0.00031 -0.00097
Ag3 -0.00128 -0.00096 -0.00265
Ag4 0.00031 0.00007 -0.00029
Ag5 0.00061 0.00060 0.00098
Ag6 -0.00285 -0.00003 -0.00126
In1 -0.00102 -0.00007 -0.00196
In2 -0.00172 0.05841 -0.00214
In3 0.00021 -0.00003 -0.00431
In4 -0.00042 0.00496 -0.00052
In5 0.00097 0.00009 -0.00164
In6 0.00042 -0.00045 -0.00066
Hg1 0.00082 -0.00199 0.00174
Hg2 -0.00161 0.00031 0.00711
Hg3 0.00257 0.00017 0.00155
Hg4 -0.00005 0.00087 0.00070
Hg5 0.00591 0.00147 -0.00010
Hg6 -0.00039 -0.00135 0.00241

O6 moved by -0.01473 0.00282 -0.00002
O1 0.00313 0.00028 0.00588
O2 -0.03297 0.00110 -0.00319
O3 0.01326 0.00248 0.02081
O4 -0.00036 0.00038 -0.00374
O5 -0.00092 0.00001 -0.00479
O6 0.15989 -0.01765 -0.00585
O7 -0.01075 0.00011 0.00290
O8 0.00040 -0.00027 -0.00023
O9 -0.00358 0.00000 0.00214
O10 -0.03200 0.00107 0.00251
O11 -0.00957 -0.00176 -0.02297
O12 -0.00062 -0.00026 -0.00201
Na1 -0.00805 0.00030 -0.00023
Na2 0.00038 0.00028 -0.00068
Na3 -0.01069 0.00149 0.00047
Na4 0.00059 -0.00024 0.00050
Na5 0.00615 0.00005 0.00181
Na6 0.00181 0.00011 -0.00160
Ag1 -0.00327 0.00094 0.00234
Ag2 -0.00393 -0.00010 -0.00436
Ag3 -0.00141 -0.00097 -0.00244
Ag4 0.00040 0.00023 0.00469
Ag5 0.00047 0.00066 0.00047
Ag6 -0.00300 -0.00004 -0.00121
In1 0.00057 -0.00010 -0.00351
In2 -0.04811 0.01145 -0.01515
In3 -0.00371 -0.00006 -0.00476
In4 -0.05319 0.00102 0.01524
In5 0.00344 0.00008 0.00092
In6 0.02809 -0.00008 0.00239
Hg1 0.00090 -0.00199 0.00202
Hg2 -0.00167 0.00031 0.00720
Hg3 0.00256 0.00018 0.00147
Hg4 -0.00004 0.00090 0.00070
Hg5 0.00596 0.00146 -0.00021
Hg6 -0.00017 -0.00135 0.00247

O6 moved by 0.01473 -0.00282 0.00002
O1 -0.00229 -0.00021 -0.00313
O2 0.03238 -0.00113 0.00365
O3 -0.01383 -0.00255 -0.02190
O4 0.00042 0.00035 -0.00523
O5 0.00003 0.00010 0.00734
O6 -0.16330 0.01652 0.01006
O7 0.01029 0.00002 -0.00367
O8 -0.00217 -0.00026 0.00136
O9 0.00293 -0.00001 0.00005
O10 0.03244 -0.00115 -0.00153
O11 0.01034 0.00124 0.02404
O12 0.00139 -0.00026 -0.00088
Na1 0.00709 -0.00041 0.00000
Na2 0.00027 0.00028 -0.00121
Na3 0.01153 -0.00150 -0.00046
Na4 0.00050 -0.00024 0.00036
Na5 -0.00632 0.00000 -0.00213
Na6 -0.00127 0.00007 0.00225
Ag1 -0.00345 0.00096 0.00215
Ag2 0.00096 -0.00022 0.00240
Ag3 -0.00114 -0.00096 -0.00287
Ag4 0.00021 0.00031 -0.00523
Ag5 0.00074 0.00064 0.00148
Ag6 -0.00269 -0.00001 -0.00133
In1 -0.00266 -0.00012 -0.00042
In2 0.04711 -0.01005 0.01307
In3 0.00417 -0.00008 -0.00384
In4 0.05822 -0.00095 -0.01977
In5 -0.00149 0.00007 -0.00422
In6 -0.02738 0.00007 -0.00360
Hg1 0.00074 -0.00204 0.00148
Hg2 -0.00156 0.00032 0.00702
Hg3 0.00259 0.00018 0.00165
Hg4 -0.00007 0.00089 0.00068
Hg5 0.00586 0.00147 0.00000
Hg6 -0.00060 -0.00134 0.00236

O6 moved by -0.00157 0.00115 -0.01487
O1 0.00560 0.00013 -0.01263
O2 -0.00088 0.00043 0.01366
O3 0.01665 0.00109 -0.02049
O4 0.00146 0.00039 -0.01272
O5 -0.00656 0.00003 -0.00782
O6 0.00980 -0.00705 0.15716
O7 0.00122 0.00008 0.00504
O8 -0.00076 -0.00027 -0.00677
O9 0.00023 0.00000 0.00043
O10 -0.00769 0.00046 0.01418
O11 -0.01872 -0.00084 -0.01347
O12 -0.00083 -0.00026 -0.00685
Na1 -0.00454 0.00010 -0.00680
Na2 0.00006 0.00028 0.00274
Na3 0.00272 0.00058 -0.00675
Na4 0.00103 -0.00024 0.00397
Na5 0.00242 0.00003 -0.00272
Na6 -0.00126 0.00010 0.00169
Ag1 -0.00328 0.00096 0.00193
Ag2 0.00064 -0.00012 0.00496
Ag3 -0.00147 -0.00098 -0.00289
Ag4 0.00028 0.00026 0.00388
Ag5 0.00074 0.00065 0.00119
Ag6 -0.00301 -0.00001 -0.00071
In1 -0.00548 -0.00011 0.00401
In2 -0.03270 0.00458 -0.07875
In3 0.00093 -0.00006 0.00859
In4 0.02546 0.00029 -0.05039
In5 0.00454 0.00007 0.00499
In6 0.00647 -0.00004 -0.01320
Hg1 0.00032 -0.00203 0.00150
Hg2 -0.00162 0.00025 0.00934
Hg3 0.00272 0.00019 0.00133
Hg4 0.00001 0.00091 0.00058
Hg5 0.00593 0.00149 -0.00062
Hg6 -0.00043 -0.00132 0.00242

O6 moved by 0.00157 -0.00115 0.01487
O1 -0.00485 -0.00007 0.01550
O2 0.00061 -0.00051 -0.01312
O3 -0.01652 -0.00103 0.01920
O4 -0.00142 0.00034 0.00378
O5 0.00575 0.00007 0.01039
O6 -0.00827 0.00647 -0.15572
O7 -0.00161 0.00005 -0.00567
O8 -0.00101 -0.00026 0.00791
O9 -0.00090 -0.00001 0.00169
O10 0.00760 -0.00048 -0.01328
O11 0.01908 0.00036 0.01454
O12 0.00160 -0.00026 0.00395
Na1 0.00388 -0.00018 0.00631
Na2 0.00060 0.00028 -0.00464
Na3 -0.00157 -0.00056 0.00730
Na4 0.00005 -0.00024 -0.00310
Na5 -0.00259 0.00002 0.00250
Na6 0.00178 0.00008 -0.00106
Ag1 -0.00345 0.00094 0.00257
Ag2 -0.00359 -0.00019 -0.00688
Ag3 -0.00109 -0.00095 -0.00242
Ag4 0.00033 0.00028 -0.00443
Ag5 0.00047 0.00064 0.00077
Ag6 -0.00269 -0.00004 -0.00182
In1 0.00345 -0.00011 -0.00792
In2 0.03015 -0.00374 0.07635
In3 -0.00049 -0.00008 -0.01729
In4 -0.02464 -0.00043 0.04894
In5 -0.00263 0.00007 -0.00828
In6 -0.00565 0.00003 0.01165
Hg1 0.00132 -0.00201 0.00200
Hg2 -0.00161 0.00038 0.00486
Hg3 0.00243 0.00018 0.00178
Hg4 -0.00012 0.00088 0.00080
Hg5 0.00590 0.00145 0.00042
Hg6 -0.00035 -0.00137 0.00241

O7 moved by 0.00001 -0.01500 0.00000
O1 0.00040 0.00002 0.00140
O2 -0.00027 0.00776 0.00017
O3 -0.00015 -0.00687 -0.00048
O4 0.00002 0.00036 -0.00448
O5 -0.00043 -0.00003 0.00126
O6 0.00031 -0.00022 0.00011
O7 -0.00167 0.12312 -0.00148
O8 -0.00088 -0.00027 0.00056
O9 -0.00033 0.00004 0.00107
O10 -0.00022 -0.01521 0.00073
O11 0.00054 -0.00546 0.00065
O12 0.00039 -0.00026 -0.00145
Na1 -0.00014 -0.00009 -0.00040
Na2 0.00033 0.00028 -0.00094
Na3 0.00035 -0.00005 -0.00011
Na4 0.00054 -0.00024 0.00043
Na5 -0.00008 0.00006 -0.00013
Na6 -0.00019 -0.03190 -0.00060
Ag1 -0.00337 0.00094 0.00225
Ag2 -0.00149 -0.00021 -0.00098
Ag3 -0.00128 -0.00094 -0.00266
Ag4 0.00030 0.00067 -0.00026
Ag5 0.00060 0.00068 0.00098
Ag6 -0.00285 0.00000 -0.00127
In1 -0.00103 -0.00011 -0.00195
In2 -0.00032 0.00044 -0.00042
In3 0.00022 -0.00007 -0.00432
In4 0.00022 -0.00542 -0.00076
In5 0.00096 0.00007 -0.00164
In6 0.00222 -0.06678 0.00130
Hg1 0.00082 -0.00201 0.00175
Hg2 -0.00161 0.00029 0.00712
Hg3 0.00258 0.00020 0.00155
Hg4 -0.00006 0.00110 0.00069
Hg5 0.00592 0.00146 -0.00010
Hg6 -0.00038 -0.00133 0.00241

O7 moved by -0.00001 0.01500 0.00000
O1 0.00040 0.00004 0.00140
O2 -0.00030 -0.00785 0.00012
O3 -0.00012 0.00686 -0.00047
O4 0.00002 0.00037 -0.00448
O5 -0.00043 0.00013 0.00127
O6 0.00029 0.00021 0.00011
O7 -0.00171 -0.12300 -0.00161
O8 -0.00088 -0.00026 0.00056
O9 -0.00033 -0.00005 0.00107
O10 -0.00021 0.01519 0.00069
O11 0.00057 0.00502 0.00062
O12 0.00038 -0.00027 -0.00145
Na1 -0.00014 0.00000 -0.00039
Na2 0.00033 0.00028 -0.00095
Na3 0.00035 0.00020 -0.00011
Na4 0.00054 -0.00024 0.00043
Na5 -0.00009 0.00000 -0.00013
Na6 -0.00027 0.03208 -0.00070
Ag1 -0.00336 0.00096 0.00225
Ag2 -0.00149 -0.00010 -0.00098
Ag3 -0.00128 -0.00099 -0.00265
Ag4 0.00029 -0.00013 -0.00025
Ag5 0.00061 0.00062 0.00098
Ag6 -0.00285 -0.00004 -0.00127
In1 -0.00102 -0.00011 -0.00195
In2 -0.00028 -0.00030 -0.00043
In3 0.00022 -0.00007 -0.00432
In4 0.00013 0.00532 -0.00073
In5 0.00096 0.00007 -0.00165
In6 0.00240 0.06679 0.00159
Hg1 0.00081 -0.00202 0.00174
Hg2 -0.00162 0.00034 0.00710
Hg3 0.00257 0.00016 0.00156
Hg4 -0.00005 0.00069 0.00070
Hg5 0.00591 0.00148 -0.00011
Hg6 -0.00039 -0.00136 0.00241

O7 moved by -0.01473 0.00282 -0.00002
O1 -0.00067 0.00003 0.00048
O2 -0.01166 -0.00146 -0.01732
O3 -0.03413 0.00128 -0.00497
O4 0.00000 0.00037 -0.00466
O5 -0.00074 0.00007 0.00305
O6 -0.01017 0.00004 0.00264
O7 0.15872 -0.02247 0.00789
O8 -0.00114 -0.00027 0.00083
O9 0.00108 -0.00001 0.00042
O10 0.01456 0.00289 0.01549
O11 -0.02826 0.00073 0.00462
O12 0.00067 -0.00026 -0.00133
Na1 0.00166 -0.00004 0.00178
Na2 0.00025 0.00028 -0.00104
Na3 0.00234 0.00010 -0.00185
Na4 0.00058 -0.00024 0.00041
Na5 -0.00396 0.00002 -0.00061
Na6 -0.01228 0.00633 -0.00859
Ag1 -0.00344 0.00096 0.00179
Ag2 0.00194 -0.00010 0.00480
Ag3 -0.00105 -0.00097 -0.00264
Ag4 0.00084 0.00020 -0.00643
Ag5 0.00107 0.00062 0.00126
Ag6 -0.00272 0.00000 -0.00137
In1 -0.00115 -0.00011 -0.00119
In2 0.02584 0.00001 -0.00017
In3 0.00121 -0.00007 -0.00429
In4 -0.05329 0.00089 0.02259
In5 0.00004 0.00007 -0.00263
In6 -0.05259 0.01171 -0.02236
Hg1 0.00045 -0.00204 0.00120
Hg2 -0.00152 0.00033 0.00701
Hg3 0.00254 0.00016 0.00178
Hg4 -0.00024 0.00084 0.00093
Hg5 0.00590 0.00148 0.00007
Hg6 -0.00069 -0.00134 0.00240

O7 moved by 0.01473 -0.00282 0.00002
O1 0.00148 0.00003 0.00233
O2 0.01134 0.00146 0.01807
O3 0.03344 -0.00121 0.00386
O4 0.00005 0.00036 -0.00431
O5 -0.00011 0.00003 -0.00055
O6 0.01087 -0.00005 -0.00239
O7 -0.15530 0.02371 -0.01350
O8 -0.00062 -0.00027 0.00029
O9 -0.00175 0.00000 0.00172
O10 -0.01423 -0.00284 -0.01453
O11 0.02923 -0.00122 -0.00329
O12 0.00009 -0.00026 -0.00158
Na1 -0.00194 -0.00005 -0.00258
Na2 0.00040 0.00028 -0.00084
Na3 -0.00168 0.00005 0.00164
Na4 0.00051 -0.00024 0.00046
Na5 0.00383 0.00003 0.00037
Na6 0.01285 -0.00579 0.00892
Ag1 -0.00328 0.00094 0.00271
Ag2 -0.00489 -0.00021 -0.00667
Ag3 -0.00151 -0.00096 -0.00267
Ag4 -0.00025 0.00034 0.00591
Ag5 0.00015 0.00068 0.00070
Ag6 -0.00297 -0.00004 -0.00117
In1 -0.00089 -0.00011 -0.00271
In2 -0.02639 0.00014 -0.00071
In3 -0.00078 -0.00007 -0.00434
In4 0.04836 -0.00117 -0.02058
In5 0.00190 0.00007 -0.00064
In6 0.05403 -0.01321 0.02261
Hg1 0.00118 -0.00199 0.00230
Hg2 -0.00171 0.00030 0.00722
Hg3 0.00260 0.00020 0.00134
Hg4 0.00013 0.00095 0.00046
Hg5 0.00593 0.00145 -0.00028
Hg6 -0.00009 -0.00135 0.00243

O7 moved by -0.00157 0.00115 -0.01487
O1 0.00029 0.00003 -0.00292
O2 -0.02163 -0.00061 -0.00902
O3 -0.00475 0.00053 0.01610
O4 -0.00051 0.00038 -0.00945
O5 0.00050 0.00005 -0.00461
O6 0.00250 0.00001 0.00535
O7 0.02718 -0.00912 0.16323
O8 -0.00014 -0.00027 -0.00417
O9 -0.00113 -0.00001 -0.00470
O10 0.01859 0.00116 -0.01766
O11 -0.00334 0.00019 0.01734
O12 0.00019 -0.00026 -0.00583
Na1 0.00143 -0.00004 0.00317
Na2 -0.00003 0.00028 0.00153
Na3 -0.00238 0.00008 0.00324
Na4 0.00101 -0.00024 0.00296
Na5 0.00113 0.00003 0.00604
Na6 -0.01134 0.00278 -0.02602
Ag1 -0.00350 0.00097 0.00225
Ag2 -0.00188 -0.00014 -0.00409
Ag3 -0.00167 -0.00096 -0.00303
Ag4 -0.00068 0.00023 -0.00387
Ag5 0.00028 0.00064 0.00163
Ag6 -0.00299 -0.00002 -0.00065
In1 0.00007 -0.00011 0.00402
In2 0.00656 0.00004 -0.01526
In3 -0.00073 -0.00007 0.00105
In4 0.01916 0.00036 -0.05495
In5 0.00082 0.00007 0.00443
In6 -0.03132 0.00461 -0.07759
Hg1 0.00088 -0.00203 0.00114
Hg2 -0.00159 0.00030 0.00863
Hg3 0.00322 0.00018 0.00066
Hg4 0.00024 0.00087 -0.00044
Hg5 0.00590 0.00149 -0.00057
Hg6 -0.00036 -0.00138 0.00203

O7 moved by 0.00157 -0.00115 0.01487
O1 0.00051 0.00003 0.00571
O2 0.02164 0.00056 0.00973
O3 0.00467 -0.00053 -0.01702
O4 0.00057 0.00036 0.00050
O5 -0.00136 0.00004 0.00712
O6 -0.00188 -0.00002 -0.00518
O7 -0.02746 0.00965 -0.16495
O8 -0.00163 -0.00026 0.00530
O9 0.00046 0.00000 0.00684
O10 -0.01893 -0.00124 0.01888
O11 0.00401 -0.00063 -0.01598
O12 0.00057 -0.00026 0.00291
Na1 -0.00171 -0.00005 -0.00396
Na2 0.00068 0.00028 -0.00341
Na3 0.00307 0.00006 -0.00345
Na4 0.00008 -0.00024 -0.00209
Na5 -0.00129 0.00003 -0.00632
Na6 0.01104 -0.00228 0.02542
Ag1 -0.00323 0.00094 0.00224
Ag2 -0.00110 -0.00018 0.00208
Ag3 -0.00089 -0.00097 -0.00226
Ag4 0.00125 0.00030 0.00327
Ag5 0.00093 0.00066 0.00033
Ag6 -0.00271 -0.00003 -0.00187
In1 -0.00212 -0.00011 -0.00790
In2 -0.00716 0.00010 0.01459
In3 0.00116 -0.00007 -0.00965
In4 -0.02069 -0.00043 0.05400
In5 0.00112 0.00007 -0.00768
In6 0.03417 -0.00535 0.07743
Hg1 0.00077 -0.00201 0.00235
Hg2 -0.00164 0.00033 0.00557
Hg3 0.00192 0.00018 0.00245
Hg4 -0.00037 0.00092 0.00183
Hg5 0.00592 0.00145 0.00036
Hg6 -0.00041 -0.00131 0.00280

O8 moved by 0.00001 -0.01500 0.00000
O1 0.00051 0.00674 0.00152
O2 -0.00017 -0.00005 0.00025
O3 -0.00012 0.00000 -0.00051
O4 -0.00020 -0.00433 -0.00447
O5 -0.00021 -0.01484 0.00102
O6 0.00029 0.00003 0.00010
O7 -0.00018 0.00006 -0.00036
O8 0.00080 0.11667 0.00200
O9 -0.00032 -0.00020 0.00107
O10 0.00001 -0.00009 0.00045
O11 0.00037 -0.00023 0.00066
O12 0.00038 -0.00712 -0.00145
Na1 -0.00014 -0.00008 -0.00040
Na2 0.00075 -0.03010 -0.00017
Na3 0.00036 0.00011 -0.00011
Na4 0.00056 -0.00039 0.00042
Na5 -0.00008 -0.00010 -0.00013
Na6 0.00026 0.00009 0.00033
Ag1 -0.00336 0.00093 0.00225
Ag2 -0.00148 -0.00015 -0.00096
Ag3 -0.00128 -0.00097 -0.00265
Ag4 0.00030 0.00027 -0.00028
Ag5 0.00061 0.00063 0.00098
Ag6 -0.00285 -0.00006 -0.00126
In1 -0.00102 0.00025 -0.00190
In2 -0.00029 0.00007 -0.00038
In3 -0.00180 -0.06076 -0.00653
In4 -0.00009 -0.00005 -0.00063
In5 0.00073 -0.00550 -0.00156
In6 0.00039 0.00000 -0.00069
Hg1 0.00082 -0.00203 0.00175
Hg2 -0.00160 0.00010 0.00709
Hg3 0.00257 0.00018 0.00156
Hg4 -0.00005 0.00087 0.00069
Hg5 0.00592 0.00143 -0.00010
Hg6 -0.00039 -0.00137 0.00242

O8 moved by -0.00001 0.01500 0.00000
O1 0.00048 -0.00668 0.00146
O2 -0.00017 -0.00003 0.00025
O3 -0.00012 -0.00001 -0.00050
O4 -0.00010 0.00507 -0.00448
O5 -0.00023 0.01494 0.00102
O6 0.00030 -0.00005 0.00011
O7 -0.00018 0.00007 -0.00035
O8 0.00023 -0.11720 0.00132
O9 -0.00034 0.00019 0.00108
O10 0.00001 0.00007 0.00046
O11 0.00037 -0.00021 0.00066
O12 0.00041 0.00660 -0.00148
Na1 -0.00014 -0.00001 -0.00041
Na2 0.00090 0.03066 0.00010
Na3 0.00035 0.00003 -0.00012
Na4 0.00056 -0.00009 0.00045
Na5 -0.00008 0.00015 -0.00015
Na6 0.00026 0.00009 0.00032
Ag1 -0.00336 0.00097 0.00224
Ag2 -0.00148 -0.00016 -0.00097
Ag3 -0.00128 -0.00096 -0.00266
Ag4 0.00031 0.00027 -0.00028
Ag5 0.00061 0.00067 0.00099
Ag6 -0.00285 0.00001 -0.00128
In1 -0.00099 -0.00047 -0.00192
In2 -0.00029 0.00007 -0.00039
In3 -0.00141 0.06061 -0.00604
In4 -0.00009 -0.00005 -0.00064
In5 0.00070 0.00565 -0.00154
In6 0.00039 0.00000 -0.00070
Hg1 0.00082 -0.00201 0.00175
Hg2 -0.00162 0.00053 0.00711
Hg3 0.00257 0.00018 0.00156
Hg4 -0.00006 0.00091 0.00069
Hg5 0.00591 0.00150 -0.00010
Hg6 -0.00038 -0.00132 0.00240

O8 moved by -0.01473 0.00282 -0.00002
O1 -0.00917 -0.00126 -0.01517
O2 -0.00129 -0.00004 0.00002
O3 0.00029 0.00000 0.00038
O4 -0.02903 0.00123 -0.00375
O5 0.01474 0.00283 0.01715
O6 0.00159 -0.00001 0.00009
O7 -0.00044 0.00006 0.00041
O8 0.14700 -0.02247 0.01320
O9 -0.01164 0.00004 0.00437
O10 -0.00026 0.00001 0.00297
O11 0.00028 -0.00022 0.00103
O12 -0.03270 0.00095 -0.00107
Na1 0.00164 -0.00004 0.00124
Na2 -0.01321 0.00575 -0.00816
Na3 -0.00364 0.00006 -0.00126
Na4 0.00582 -0.00021 0.00344
Na5 0.00190 0.00005 -0.00251
Na6 0.00017 0.00009 0.00001
Ag1 -0.00350 0.00096 0.00217
Ag2 -0.00147 -0.00016 -0.00135
Ag3 -0.00133 -0.00096 -0.00318
Ag4 0.00039 0.00027 -0.00062
Ag5 0.00070 0.00063 0.00106
Ag6 -0.00255 -0.00004 -0.00194
In1 0.02620 -0.00018 -0.00209
In2 -0.00029 0.00007 -0.00040
In3 -0.05376 0.01184 -0.02581
In4 -0.00116 -0.00005 -0.00240
In5 -0.04346 0.00122 0.01399
In6 0.00147 0.00000 -0.00140
Hg1 0.00084 -0.00199 0.00182
Hg2 -0.00173 0.00041 0.00452
Hg3 0.00289 0.00018 0.00175
Hg4 -0.00026 0.00089 0.00069
Hg5 0.00534 0.00143 -0.00116
Hg6 -0.00036 -0.00134 0.00196

O8 moved by 0.01473 -0.00282 0.00002
O1 0.00997 0.00124 0.01774
O2 0.00094 -0.00005 0.00046
O3 -0.00053 -0.00001 -0.00138
O4 0.02889 -0.00046 -0.00524
O5 -0.01591 -0.00280 -0.01466
O6 -0.00098 0.00000 0.00013
O7 0.00007 0.00006 -0.00111
O8 -0.15217 0.02090 -0.00741
O9 0.01087 -0.00005 -0.00227
O10 0.00027 -0.00002 -0.00202
O11 0.00047 -0.00022 0.00030
O12 0.03389 -0.00155 -0.00180
Na1 -0.00193 -0.00005 -0.00205
Na2 0.01387 -0.00557 0.00663
Na3 0.00430 0.00008 0.00101
Na4 -0.00476 -0.00027 -0.00261
Na5 -0.00202 0.00000 0.00222
Na6 0.00035 0.00009 0.00064
Ag1 -0.00322 0.00094 0.00232
Ag2 -0.00149 -0.00015 -0.00059
Ag3 -0.00122 -0.00096 -0.00212
Ag4 0.00023 0.00027 0.00006
Ag5 0.00051 0.00066 0.00090
Ag6 -0.00314 -0.00001 -0.00061
In1 -0.02829 -0.00005 -0.00168
In2 -0.00029 0.00007 -0.00036
In3 0.05343 -0.01055 0.01554
In4 0.00096 -0.00005 0.00110
In5 0.04980 -0.00091 -0.02037
In6 -0.00068 0.00000 0.00001
Hg1 0.00080 -0.00205 0.00167
Hg2 -0.00149 0.00022 0.00966
Hg3 0.00226 0.00018 0.00136
Hg4 0.00015 0.00090 0.00069
Hg5 0.00649 0.00150 0.00095
Hg6 -0.00041 -0.00135 0.00286

O8 moved by -0.00157 0.00115 -0.01487
O1 -0.02003 -0.00048 -0.00959
O2 -0.00011 -0.00004 -0.00550
O3 -0.00123 -0.00002 -0.00709
O4 -0.00487 0.00072 0.00936
O5 0.01826 0.00125 -0.01882
O6 -0.00035 -0.00001 -0.00714
O7 0.00007 0.00006 -0.00504
O8 0.02518 -0.00907 0.15850
O9 0.00210 0.00001 0.00454
O10 0.00068 0.00000 -0.00668
O11 0.00063 -0.00023 -0.00621
O12 -0.00569 0.00026 0.01587
Na1 0.00145 -0.00004 0.00446
Na2 -0.01065 0.00232 -0.02592
Na3 0.00148 0.00007 0.00732
Na4 0.00214 -0.00022 -0.00384
Na5 -0.00281 0.00004 0.00444
Na6 0.00034 0.00009 0.00273
Ag1 -0.00350 0.00097 0.00191
Ag2 -0.00062 -0.00017 0.00221
Ag3 -0.00147 -0.00100 -0.00235
Ag4 0.00022 0.00028 0.00282
Ag5 0.00059 0.00067 0.00120
Ag6 -0.00334 0.00001 -0.00111
In1 0.00695 -0.00014 -0.01442
In2 0.00047 0.00007 0.00748
In3 -0.03196 0.00464 -0.07776
In4 0.00073 -0.00005 0.00701
In5 0.01916 0.00047 -0.05490
In6 -0.00127 0.00000 0.00550
Hg1 0.00011 -0.00201 0.00130
Hg2 -0.00184 0.00031 0.00652
Hg3 0.00278 0.00017 0.00108
Hg4 0.00036 0.00089 0.00071
Hg5 0.00622 0.00148 -0.00036
Hg6 -0.00022 -0.00129 0.00177

O8 moved by 0.00157 -0.00115 0.01487
O1 0.02050 0.00051 0.01220
O2 -0.00024 -0.00004 0.00602
O3 0.00099 0.00001 0.00610
O4 0.00499 0.00002 -0.01832
O5 -0.01877 -0.00108 0.02104
O6 0.00096 0.00000 0.00738
O7 -0.00043 0.00006 0.00433
O8 -0.02718 0.00815 -0.15626
O9 -0.00278 -0.00002 -0.00232
O10 -0.00066 -0.00001 0.00763
O11 0.00011 -0.00022 0.00755
O12 0.00632 -0.00079 -0.01883
Na1 -0.00173 -0.00005 -0.00529
Na2 0.01213 -0.00206 0.02522
Na3 -0.00079 0.00007 -0.00755
Na4 -0.00107 -0.00026 0.00479
Na5 0.00265 0.00002 -0.00475
Na6 0.00017 0.00008 -0.00209
Ag1 -0.00322 0.00093 0.00259
Ag2 -0.00234 -0.00014 -0.00416
Ag3 -0.00109 -0.00093 -0.00295
Ag4 0.00039 0.00026 -0.00339
Ag5 0.00063 0.00062 0.00076
Ag6 -0.00234 -0.00006 -0.00145
In1 -0.00896 -0.00008 0.01038
In2 -0.00105 0.00007 -0.00828
In3 0.03041 -0.00411 0.06793
In4 -0.00093 -0.00006 -0.00833
In5 -0.01587 -0.00036 0.05116
In6 0.00206 0.00000 -0.00693
Hg1 0.00153 -0.00203 0.00220
Hg2 -0.00133 0.00032 0.00767
Hg3 0.00236 0.00019 0.00204
Hg4 -0.00048 0.00090 0.00067
Hg5 0.00559 0.00146 0.00016
Hg6 -0.00056 -0.00140 0.00306

O9 moved by 0.00001 -0.01500 0.00000
O1 0.00056 -0.00523 0.00140
O2 -0.00017 -0.00139 0.00022
O3 -0.00012 -0.00001 -0.00051
O4 -0.00009 0.00973 -0.00457
O5 -0.00046 -0.00639 0.00128
O6 0.00031 -0.00002 0.00010
O7 -0.00019 0.00011 -0.00036
O8 -0.00087 -0.00046 0.00056
O9 -0.00170 0.09414 -0.00025
O10 0.00001 0.00027 0.00048
O11 0.00038 -0.00029 0.00065
O12 0.00019 -0.01231 -0.00122
Na1 -0.00016 -0.00206 -0.00037
Na2 0.00033 0.00017 -0.00094
Na3 0.00033 -0.00003 -0.00011
Na4 0.00054 -0.00023 0.00043
Na5 -0.00037 -0.01194 -0.00065
Na6 0.00026 0.00009 0.00033
Ag1 -0.00336 0.00095 0.00225
Ag2 -0.00148 -0.00016 -0.00097
Ag3 -0.00128 -0.00096 -0.00266
Ag4 0.00031 0.00027 -0.00028
Ag5 0.00061 0.00065 0.00098
Ag6 -0.00285 -0.00004 -0.00126
In1 0.00055 -0.05943 -0.00014
In2 -0.00029 0.00003 -0.00037
In3 0.00019 0.00041 -0.00436
In4 -0.00010 -0.00007 -0.00064
In5 0.00127 -0.00518 -0.00176
In6 0.00040 -0.00008 -0.00069
Hg1 0.00082 -0.00202 0.00175
Hg2 -0.00161 0.00026 0.00711
Hg3 0.00258 0.00018 0.00156
Hg4 -0.00005 0.00090 0.00069
Hg5 0.00591 0.00148 -0.00010
Hg6 -0.00039 -0.00133 0.00242

O9 moved by -0.00001 0.01500 0.00000
O1 0.00061 0.00529 0.00139
O2 -0.00017 0.00130 0.00022
O3 -0.00012 0.00000 -0.00051
O4 -0.00012 -0.00899 -0.00463
O5 -0.00043 0.00649 0.00127
O6 0.00030 0.00001 0.00010
O7 -0.00019 0.00002 -0.00036
O8 -0.00089 -0.00007 0.00056
O9 -0.00199 -0.09415 -0.00070
O10 0.00001 -0.00029 0.00048
O11 0.00037 -0.00015 0.00066
O12 0.00019 0.01178 -0.00124
Na1 -0.00016 0.00197 -0.00038
Na2 0.00033 0.00038 -0.00095
Na3 0.00033 0.00017 -0.00011
Na4 0.00053 -0.00025 0.00044
Na5 -0.00032 0.01199 -0.00055
Na6 0.00026 0.00009 0.00033
Ag1 -0.00336 0.00095 0.00224
Ag2 -0.00148 -0.00015 -0.00097
Ag3 -0.00128 -0.00096 -0.00265
Ag4 0.00030 0.00027 -0.00028
Ag5 0.00061 0.00065 0.00098
Ag6 -0.00285 -0.00001 -0.00127
In1 0.00083 0.05921 0.00027
In2 -0.00029 0.00012 -0.00037
In3 0.00023 -0.00055 -0.00438
In4 -0.00010 -0.00004 -0.00064
In5 0.00117 0.00532 -0.00172
In6 0.00040 0.00008 -0.00070
Hg1 0.00082 -0.00202 0.00174
Hg2 -0.00162 0.00037 0.00712
Hg3 0.00257 0.00018 0.00156
Hg4 -0.00005 0.00089 0.00070
Hg5 0.00592 0.00145 -0.00010
Hg6 -0.00038 -0.00136 0.00241

O9 moved by -0.01473 0.00282 -0.00002
O1 -0.03072 0.00097 -0.00223
O2 0.00235 0.00021 0.00504
O3 -0.00126 0.00000 -0.00142
O4 -0.01030 -0.00133 -0.02627
O5 -0.03401 0.00126 0.00374
O6 -0.00296 0.00000 0.00099
O7 0.00124 0.00005 -0.00130
O8 -0.01209 -0.00022 0.00420
O9 0.15995 -0.01697 0.00127
O10 -0.00059 -0.00006 -0.00640
O11 0.00005 -0.00021 0.00148
O12 0.01419 0.00204 0.01483
Na1 -0.00475 0.00034 -0.00260
Na2 0.00223 0.00030 -0.00322
Na3 0.00685 0.00009 0.00215
Na4 -0.00310 -0.00024 0.00001
Na5 -0.01253 0.00235 -0.00152
Na6 0.00029 0.00009 0.00064
Ag1 -0.00335 0.00095 0.00240
Ag2 -0.00140 -0.00015 -0.00076
Ag3 -0.00123 -0.00096 -0.00252
Ag4 0.00026 0.00027 -0.00032
Ag5 0.00051 0.00065 0.00100
Ag6 -0.00284 -0.00002 -0.00115
In1 -0.05261 0.01023 -0.01768
In2 0.00134 0.00008 -0.00173
In3 0.02936 -0.00015 -0.00219
In4 0.00259 -0.00005 0.00239
In5 -0.05127 0.00100 0.01705
In6 -0.00404 0.00001 -0.00106
Hg1 0.00091 -0.00203 0.00177
Hg2 -0.00104 0.00029 0.00841
Hg3 0.00251 0.00018 0.00144
Hg4 0.00001 0.00091 0.00067
Hg5 0.00592 0.00147 0.00034
Hg6 -0.00045 -0.00135 0.00253

O9 moved by 0.01473 -0.00282 0.00002
O1 0.03174 -0.00096 0.00508
O2 -0.00274 -0.00030 -0.00449
O3 0.00102 0.00000 0.00040
O4 0.01034 0.00215 0.01758
O5 0.03273 -0.00109 -0.00126
O6 0.00355 -0.00001 -0.00081
O7 -0.00160 0.00007 0.00059
O8 0.01042 -0.00031 -0.00302
O9 -0.15713 0.01808 -0.00326
O10 0.00063 0.00005 0.00730
O11 0.00069 -0.00023 -0.00015
O12 -0.01313 -0.00251 -0.01770
Na1 0.00507 -0.00042 0.00135
Na2 -0.00160 0.00026 0.00134
Na3 -0.00615 0.00005 -0.00233
Na4 0.00421 -0.00024 0.00089
Na5 0.01225 -0.00209 0.00096
Na6 0.00023 0.00009 0.00001
Ag1 -0.00337 0.00095 0.00209
Ag2 -0.00156 -0.00016 -0.00118
Ag3 -0.00133 -0.00097 -0.00279
Ag4 0.00035 0.00027 -0.00024
Ag5 0.00071 0.00065 0.00096
Ag6 -0.00286 -0.00003 -0.00138
In1 0.05110 -0.01178 0.01519
In2 -0.00188 0.00006 0.00099
In3 -0.02885 0.00002 -0.00661
In4 -0.00279 -0.00006 -0.00365
In5 0.04851 -0.00102 -0.01715
In6 0.00480 -0.00002 -0.00036
Hg1 0.00072 -0.00200 0.00173
Hg2 -0.00219 0.00034 0.00580
Hg3 0.00264 0.00018 0.00167
Hg4 -0.00012 0.00088 0.00072
Hg5 0.00591 0.00146 -0.00056
Hg6 -0.00032 -0.00134 0.00229

O9 moved by -0.00157 0.00115 -0.01487
O1 -0.00004 0.00044 0.01459
O2 0.00552 0.00006 -0.01369
O3 -0.00253 -0.00001 -0.00702
O4 -0.02164 -0.00029 -0.01782
O5 -0.00621 0.00055 0.01525
O6 0.00102 0.00000 -0.00052
O7 -0.00068 0.00006 -0.00617
O8 0.00128 -0.00025 0.00398
O9 0.01835 -0.00673 0.15925
O10 -0.00699 -0.00003 -0.00887
O11 0.00246 -0.00022 -0.00834
O12 0.01493 0.00066 -0.01832
Na1 -0.00587 0.00010 -0.00577
Na2 -0.00201 0.00028 0.00165
Na3 0.00284 0.00008 -0.00312
Na4 0.00195 -0.00024 0.00578
Na5 -0.00042 0.00097 -0.01154
Na6 0.00049 0.00009 0.00321
Ag1 -0.00325 0.00096 0.00196
Ag2 -0.00068 -0.00016 0.00244
Ag3 -0.00148 -0.00097 -0.00296
Ag4 0.00027 0.00027 0.00348
Ag5 0.00072 0.00066 0.00101
Ag6 -0.00299 -0.00002 -0.00069
In1 -0.03346 0.00389 -0.07871
In2 -0.00478 0.00008 0.00610
In3 0.00700 -0.00011 -0.01590
In4 0.00469 -0.00005 0.00621
In5 0.02392 0.00047 -0.05152
In6 0.00024 0.00001 0.01173
Hg1 0.00043 -0.00203 0.00162
Hg2 -0.00137 0.00025 0.00915
Hg3 0.00281 0.00019 0.00134
Hg4 0.00001 0.00092 0.00061
Hg5 0.00592 0.00149 -0.00093
Hg6 -0.00046 -0.00133 0.00254

O9 moved by 0.00157 -0.00115 0.01487
O1 0.00077 -0.00038 -0.01182
O2 -0.00583 -0.00014 0.01412
O3 0.00228 0.00001 0.00600
O4 0.02211 0.00107 0.00912
O5 0.00544 -0.00045 -0.01273
O6 -0.00041 -0.00001 0.00077
O7 0.00031 0.00007 0.00544
O8 -0.00302 -0.00028 -0.00295
O9 -0.01965 0.00725 -0.15825
O10 0.00694 0.00001 0.00975
O11 -0.00170 -0.00022 0.00963
O12 -0.01447 -0.00123 0.01571
Na1 0.00588 -0.00020 0.00470
Na2 0.00267 0.00027 -0.00351
Na3 -0.00213 0.00006 0.00284
Na4 -0.00087 -0.00024 -0.00491
Na5 -0.00029 -0.00077 0.01041
Na6 0.00003 0.00009 -0.00255
Ag1 -0.00347 0.00094 0.00253
Ag2 -0.00228 -0.00015 -0.00437
Ag3 -0.00108 -0.00096 -0.00235
Ag4 0.00034 0.00027 -0.00402
Ag5 0.00050 0.00064 0.00095
Ag6 -0.00271 -0.00003 -0.00184
In1 0.03336 -0.00480 0.07621
In2 0.00419 0.00007 -0.00686
In3 -0.00659 -0.00003 0.00743
In4 -0.00485 -0.00006 -0.00748
In5 -0.02317 -0.00029 0.04857
In6 0.00054 -0.00001 -0.01305
Hg1 0.00121 -0.00200 0.00188
Hg2 -0.00187 0.00038 0.00507
Hg3 0.00234 0.00017 0.00178
Hg4 -0.00012 0.00087 0.00077
Hg5 0.00591 0.00145 0.00072
Hg6 -0.00031 -0.00136 0.00229

O10 moved by 0.00001 -0.01500 0.00000
O1 0.00040 0.00001 0.00141
O2 -0.00018 -0.00579 0.00023
O3 -0.00001 0.00601 -0.00036
O4 0.00002 0.00035 -0.00448
O5 -0.00043 -0.00135 0.00129
O6 0.00008 -0.00608 0.00012
O7 0.00002 -0.01514 -0.00059
O8 -0.00088 -0.00035 0.00057
O9 -0.00034 0.00028 0.00106
O10 0.00170 0.11082 0.00249
O11 0.00037 -0.00045 0.00065
O12 0.00039 -0.00022 -0.00145
Na1 -0.00013 -0.00015 -0.00040
Na2 0.00033 0.00028 -0.00095
Na3 0.00037 -0.00192 -0.00014
Na4 0.00055 -0.00024 0.00043
Na5 0.00019 -0.01279 0.00029
Na6 0.00027 -0.00006 0.00033
Ag1 -0.00336 0.00095 0.00224
Ag2 -0.00148 0.00025 -0.00099
Ag3 -0.00128 -0.00095 -0.00265
Ag4 0.00030 0.00033 -0.00027
Ag5 0.00061 0.00064 0.00098
Ag6 -0.00285 -0.00002 -0.00127
In1 -0.00102 -0.00013 -0.00195
In2 -0.00028 0.00049 -0.00033
In3 0.00022 -0.00011 -0.00432
In4 -0.00206 -0.06792 -0.00305
In5 0.00096 -0.00002 -0.00164
In6 0.00025 -0.00622 -0.00065
Hg1 0.00082 -0.00199 0.00175
Hg2 -0.00161 0.00031 0.00711
Hg3 0.00257 0.00018 0.00156
Hg4 -0.00006 0.00092 0.00069
Hg5 0.00591 0.00147 -0.00010
Hg6 -0.00038 -0.00135 0.00242

O10 moved by -0.00001 0.01500 0.00000
O1 0.00039 0.00005 0.00141
O2 -0.00016 0.00570 0.00022
O3 0.00000 -0.00601 -0.00041
O4 0.00002 0.00038 -0.00448
O5 -0.00043 0.00146 0.00128
O6 0.00013 0.00607 0.00011
O7 0.00003 0.01526 -0.00064
O8 -0.00088 -0.00019 0.00057
O9 -0.00034 -0.00028 0.00105
O10 0.00147 -0.11083 0.00218
O11 0.00037 0.00001 0.00067
O12 0.00039 -0.00030 -0.00145
Na1 -0.00012 0.00006 -0.00040
Na2 0.00033 0.00028 -0.00094
Na3 0.00037 0.00207 -0.00014
Na4 0.00054 -0.00024 0.00043
Na5 0.00024 0.01285 0.00039
Na6 0.00026 0.00024 0.00032
Ag1 -0.00336 0.00096 0.00225
Ag2 -0.00149 -0.00056 -0.00098
Ag3 -0.00128 -0.00098 -0.00266
Ag4 0.00030 0.00021 -0.00028
Ag5 0.00061 0.00066 0.00098
Ag6 -0.00285 -0.00002 -0.00126
In1 -0.00102 -0.00009 -0.00195
In2 -0.00027 -0.00035 -0.00033
In3 0.00023 -0.00003 -0.00432
In4 -0.00190 0.06781 -0.00276
In5 0.00096 0.00017 -0.00164
In6 0.00021 0.00622 -0.00063
Hg1 0.00082 -0.00205 0.00175
Hg2 -0.00161 0.00031 0.00711
Hg3 0.00258 0.00019 0.00156
Hg4 -0.00005 0.00087 0.00069
Hg5 0.00591 0.00147 -0.00010
Hg6 -0.00039 -0.00134 0.00241

O10 moved by -0.01473 0.00282 -0.00002
O1 -0.00286 0.00003 0.00257
O2 -0.03256 0.00097 0.00335
O3 -0.00858 -0.00119 -0.02254
O4 -0.00126 0.00037 -0.00516
O5 0.00248 0.00032 0.00582
O6 -0.03203 0.00114 -0.00408
O7 0.01406 0.00290 0.01666
O8 -0.00114 -0.00025 0.00124
O9 -0.00096 -0.00006 -0.00576
O10 0.14094 -0.02129 0.01224
O11 -0.01012 -0.00017 0.00493
O12 0.00171 -0.00027 -0.00231
Na1 0.00632 -0.00002 0.00146
Na2 0.00015 0.00028 -0.00092
Na3 -0.00582 0.00044 -0.00147
Na4 0.00063 -0.00024 0.00077
Na5 -0.01253 0.00230 -0.00177
Na6 -0.00248 0.00011 -0.00091
Ag1 -0.00336 0.00096 0.00210
Ag2 0.00043 -0.00021 0.00272
Ag3 -0.00118 -0.00097 -0.00279
Ag4 0.00049 0.00026 -0.00184
Ag5 0.00079 0.00064 0.00124
Ag6 -0.00277 -0.00002 -0.00131
In1 0.00178 -0.00011 0.00084
In2 0.02660 0.00000 0.00296
In3 0.00181 -0.00006 -0.00571
In4 -0.05425 0.01334 -0.01906
In5 -0.00364 0.00009 -0.00175
In6 -0.02947 0.00124 0.00489
Hg1 0.00062 -0.00203 0.00166
Hg2 -0.00160 0.00031 0.00715
Hg3 0.00249 0.00018 0.00169
Hg4 -0.00010 0.00089 0.00070
Hg5 0.00587 0.00147 -0.00006
Hg6 -0.00048 -0.00134 0.00246

O10 moved by 0.01473 -0.00282 0.00002
O1 0.00367 0.00003 0.00027
O2 0.03260 -0.00112 -0.00284
O3 0.00836 0.00112 0.02130
O4 0.00131 0.00036 -0.00379
O5 -0.00330 -0.00021 -0.00336
O6 0.03239 -0.00110 0.00425
O7 -0.01473 -0.00284 -0.01741
O8 -0.00061 -0.00028 -0.00012
O9 0.00026 0.00005 0.00793
O10 -0.14344 0.02010 -0.00794
O11 0.01078 -0.00027 -0.00368
O12 -0.00095 -0.00025 -0.00059
Na1 -0.00661 -0.00007 -0.00230
Na2 0.00050 0.00028 -0.00096
Na3 0.00587 -0.00031 0.00173
Na4 0.00046 -0.00024 0.00010
Na5 0.01253 -0.00247 0.00180
Na6 0.00298 0.00006 0.00153
Ag1 -0.00336 0.00095 0.00240
Ag2 -0.00339 -0.00010 -0.00464
Ag3 -0.00137 -0.00096 -0.00252
Ag4 0.00013 0.00028 0.00129
Ag5 0.00042 0.00066 0.00072
Ag6 -0.00293 -0.00003 -0.00122
In1 -0.00381 -0.00012 -0.00476
In2 -0.02721 0.00014 -0.00355
In3 -0.00141 -0.00008 -0.00293
In4 0.05358 -0.01201 0.01631
In5 0.00560 0.00006 -0.00150
In6 0.03399 -0.00113 -0.00874
Hg1 0.00101 -0.00200 0.00184
Hg2 -0.00164 0.00032 0.00708
Hg3 0.00265 0.00018 0.00142
Hg4 -0.00001 0.00090 0.00068
Hg5 0.00596 0.00146 -0.00015
Hg6 -0.00029 -0.00135 0.00237

O10 moved by -0.00157 0.00115 -0.01487
O1 0.00196 0.00003 0.00120
O2 -0.00570 0.00040 0.01459
O3 -0.01984 -0.00050 -0.01544
O4 -0.00173 0.00038 -0.01090
O5 0.00473 0.00015 -0.01257
O6 -0.00106 0.00047 0.01321
O7 0.01671 0.00129 -0.01857
O8 0.00161 -0.00027 -0.00677
O9 -0.00727 -0.00003 -0.00821
O10 0.02554 -0.00867 0.16304
O11 0.00244 -0.00021 0.00356
O12 -0.00056 -0.00027 -0.00819
Na1 0.00227 -0.00004 -0.00371
Na2 -0.00017 0.00028 0.00280
Na3 -0.00525 0.00022 -0.00610
Na4 0.00134 -0.00024 0.00408
Na5 -0.00015 0.00088 -0.01182
Na6 0.00102 0.00011 0.00525
Ag1 -0.00332 0.00096 0.00199
Ag2 0.00006 -0.00018 0.00360
Ag3 -0.00144 -0.00097 -0.00293
Ag4 -0.00012 0.00027 0.00110
Ag5 0.00071 0.00065 0.00132
Ag6 -0.00300 -0.00001 -0.00074
In1 0.00346 -0.00011 0.00507
In2 0.00513 0.00004 -0.01106
In3 -0.00529 -0.00007 0.00139
In4 -0.03599 0.00540 -0.08264
In5 0.00222 0.00008 0.01112
In6 0.01464 0.00045 -0.04770
Hg1 0.00037 -0.00204 0.00145
Hg2 -0.00168 0.00026 0.00918
Hg3 0.00282 0.00019 0.00123
Hg4 0.00006 0.00091 0.00056
Hg5 0.00594 0.00149 -0.00068
Hg6 -0.00046 -0.00133 0.00231

O10 moved by 0.00157 -0.00115 0.01487
O1 -0.00116 0.00003 0.00157
O2 0.00524 -0.00049 -0.01410
O3 0.01925 0.00046 0.01416
O4 0.00179 0.00035 0.00195
O5 -0.00564 -0.00006 0.01515
O6 0.00173 -0.00048 -0.01294
O7 -0.01672 -0.00110 0.01754
O8 -0.00338 -0.00026 0.00792
O9 0.00667 0.00002 0.01041
O10 -0.02475 0.00802 -0.16082
O11 -0.00171 -0.00023 -0.00214
O12 0.00133 -0.00026 0.00531
Na1 -0.00257 -0.00005 0.00296
Na2 0.00082 0.00028 -0.00470
Na3 0.00562 -0.00007 0.00615
Na4 -0.00025 -0.00024 -0.00322
Na5 0.00058 -0.00099 0.01238
Na6 -0.00050 0.00007 -0.00459
Ag1 -0.00340 0.00094 0.00251
Ag2 -0.00302 -0.00014 -0.00553
Ag3 -0.00111 -0.00095 -0.00237
Ag4 0.00072 0.00027 -0.00168
Ag5 0.00050 0.00065 0.00064
Ag6 -0.00270 -0.00004 -0.00180
In1 -0.00553 -0.00011 -0.00899
In2 -0.00569 0.00011 0.01014
In3 0.00576 -0.00007 -0.01003
In4 0.03373 -0.00474 0.07989
In5 -0.00029 0.00006 -0.01448
In6 -0.01281 -0.00048 0.04591
Hg1 0.00127 -0.00200 0.00205
Hg2 -0.00155 0.00037 0.00503
Hg3 0.00233 0.00018 0.00188
Hg4 -0.00017 0.00088 0.00082
Hg5 0.00589 0.00144 0.00048
Hg6 -0.00031 -0.00136 0.00252

O11 moved by 0.00001 -0.01500 0.00000
O1 0.00040 0.00007 0.00139
O2 -0.00036 -0.01367 0.00047
O3 0.00000 -0.00436 -0.00051
O4 0.00002 0.00038 -0.00449
O5 -0.00043 0.00004 0.00125
O6 0.00021 0.00800 0.00003
O7 -0.00019 -0.00518 -0.00032
O8 -0.00088 -0.00027 0.00056
O9 -0.00033 -0.00007 0.00107
O10 0.00001 -0.00024 0.00046
O11 -0.00181 0.10844 -0.00162
O12 0.00038 -0.00027 -0.00145
Na1 -0.00015 0.00001 -0.00039
Na2 0.00032 0.00028 -0.00094
Na3 0.00035 0.00002 -0.00010
Na4 0.00055 -0.00024 0.00044
Na5 -0.00007 -0.00009 -0.00013
Na6 0.00024 -0.00015 0.00031
Ag1 -0.00334 0.00087 0.00226
Ag2 -0.00145 0.00046 -0.00098
Ag3 -0.00129 -0.00094 -0.00266
Ag4 0.00032 -0.00156 -0.00031
Ag5 0.00065 -0.00009 0.00097
Ag6 -0.00286 -0.00010 -0.00127
In1 -0.00102 -0.00011 -0.00195
In2 0.00177 -0.08649 0.00194
In3 0.00022 -0.00007 -0.00430
In4 -0.00011 0.00032 -0.00068
In5 0.00097 0.00007 -0.00164
In6 0.00069 -0.00373 -0.00082
Hg1 0.00083 -0.00180 0.00176
Hg2 -0.00163 0.00039 0.00711
Hg3 0.00253 0.00014 0.00153
Hg4 -0.00007 -0.00011 0.00072
Hg5 0.00590 0.00152 -0.00009
Hg6 -0.00038 -0.00147 0.00239

O11 moved by -0.00001 0.01500 0.00000
O1 0.00041 -0.00001 0.00140
O2 -0.00038 0.01358 0.00047
O3 0.00008 0.00435 -0.00054
O4 0.00003 0.00035 -0.00447
O5 -0.00044 0.00006 0.00126
O6 0.00017 -0.00801 -0.00002
O7 -0.00018 0.00530 -0.00034
O8 -0.00088 -0.00026 0.00056
O9 -0.00033 0.00007 0.00109
O10 -0.00001 0.00022 0.00047
O11 -0.00210 -0.10889 -0.00248
O12 0.00038 -0.00025 -0.00145
Na1 -0.00016 -0.00010 -0.00040
Na2 0.00033 0.00028 -0.00095
Na3 0.00035 0.00012 -0.00011
Na4 0.00054 -0.00024 0.00042
Na5 -0.00007 0.00014 -0.00014
Na6 0.00025 0.00033 0.00034
Ag1 -0.00338 0.00104 0.00224
Ag2 -0.00152 -0.00078 -0.00093
Ag3 -0.00126 -0.00099 -0.00264
Ag4 0.00038 0.00211 0.00007
Ag5 0.00057 0.00139 0.00100
Ag6 -0.00284 0.00005 -0.00126
In1 -0.00103 -0.00011 -0.00196
In2 0.00205 0.08664 0.00240
In3 0.00022 -0.00007 -0.00432
In4 -0.00008 -0.00043 -0.00070
In5 0.00097 0.00007 -0.00165
In6 0.00063 0.00373 -0.00080
Hg1 0.00080 -0.00223 0.00174
Hg2 -0.00160 0.00024 0.00711
Hg3 0.00261 0.00022 0.00159
Hg4 -0.00005 0.00190 0.00068
Hg5 0.00593 0.00141 -0.00011
Hg6 -0.00040 -0.00122 0.00244

O11 moved by -0.01473 0.00282 -0.00002
O1 0.00167 0.00002 0.00109
O2 0.01360 0.00256 0.01616
O3 -0.02602 0.00077 0.00177
O4 0.00041 0.00036 -0.00405
O5 -0.00150 0.00005 0.00083
O6 -0.00966 -0.00145 -0.01746
O7 -0.02912 0.00105 -0.00095
O8 -0.00097 -0.00026 0.00082
O9 -0.00065 0.00001 0.00315
O10 -0.01040 0.00003 0.00365
O11 0.14395 -0.01963 0.00832
O12 0.00013 -0.00026 -0.00091
Na1 -0.00393 -0.00006 -0.00123
Na2 0.00044 0.00028 -0.00113
Na3 0.00203 0.00008 0.00175
Na4 0.00045 -0.00024 0.00019
Na5 0.00183 0.00005 -0.00215
Na6 0.00467 0.00014 0.00327
Ag1 -0.00346 0.00097 0.00246
Ag2 -0.00306 -0.00023 -0.00563
Ag3 -0.00168 -0.00097 -0.00306
Ag4 -0.00064 0.00057 -0.00288
Ag5 -0.00021 0.00081 0.00207
Ag6 -0.00286 -0.00003 -0.00107
In1 -0.00198 -0.00011 -0.00330
In2 -0.05557 0.01533 -0.02927
In3 0.00012 -0.00007 -0.00410
In4 0.02547 -0.00012 -0.00011
In5 0.00203 0.00007 -0.00209
In6 -0.05273 0.00063 0.02251
Hg1 0.00098 -0.00199 0.00123
Hg2 -0.00170 0.00031 0.00706
Hg3 0.00281 0.00020 0.00113
Hg4 -0.00015 0.00104 -0.00015
Hg5 0.00578 0.00142 -0.00027
Hg6 -0.00009 -0.00134 0.00232

O11 moved by 0.01473 -0.00282 0.00002
O1 -0.00088 0.00004 0.00171
O2 -0.01366 -0.00259 -0.01563
O3 0.02602 -0.00083 -0.00273
O4 -0.00037 0.00037 -0.00492
O5 0.00064 0.00005 0.00170
O6 0.01026 0.00152 0.01792
O7 0.02836 -0.00087 0.00024
O8 -0.00079 -0.00027 0.00030
O9 0.00000 -0.00002 -0.00102
O10 0.01050 -0.00005 -0.00267
O11 -0.13922 0.02091 -0.01238
O12 0.00064 -0.00027 -0.00200
Na1 0.00368 -0.00003 0.00045
Na2 0.00021 0.00028 -0.00076
Na3 -0.00134 0.00006 -0.00197
Na4 0.00064 -0.00024 0.00067
Na5 -0.00201 0.00000 0.00187
Na6 -0.00411 0.00004 -0.00257
Ag1 -0.00326 0.00094 0.00203
Ag2 0.00007 -0.00007 0.00378
Ag3 -0.00088 -0.00096 -0.00225
Ag4 0.00131 -0.00006 0.00262
Ag5 0.00143 0.00049 -0.00010
Ag6 -0.00283 -0.00002 -0.00146
In1 -0.00006 -0.00011 -0.00060
In2 0.05544 -0.01688 0.03006
In3 0.00032 -0.00007 -0.00454
In4 -0.02562 0.00002 -0.00133
In5 -0.00010 0.00007 -0.00120
In6 0.04876 -0.00081 -0.02075
Hg1 0.00065 -0.00204 0.00226
Hg2 -0.00153 0.00031 0.00716
Hg3 0.00233 0.00016 0.00198
Hg4 0.00003 0.00075 0.00153
Hg5 0.00604 0.00151 0.00006
Hg6 -0.00069 -0.00135 0.00251

O11 moved by -0.00157 0.00115 -0.01487
O1 0.00014 0.00003 -0.00743
O2 0.01970 0.00099 -0.02263
O3 -0.00450 0.00037 0.02135
O4 -0.00028 0.00038 -0.01229
O5 -0.00085 0.00005 -0.00567
O6 -0.02427 -0.00058 -0.01315
O7 0.00080 0.00048 0.01584
O8 -0.00051 -0.00027 -0.00634
O9 0.00047 0.00000 -0.00779
O10 0.00325 0.00000 0.00315
O11 0.02559 -0.00765 0.18875
O12 0.00035 -0.00026 -0.00856
Na1 0.00112 -0.00005 0.00851
Na2 0.00006 0.00028 0.00292
Na3 0.00206 0.00008 0.00584
Na4 0.00099 -0.00024 0.00440
Na5 -0.00310 0.00004 0.00564
Na6 0.00141 0.00010 -0.00710
Ag1 -0.00287 0.00095 0.00215
Ag2 -0.00135 -0.00027 -0.01048
Ag3 -0.00179 -0.00098 -0.00224
Ag4 -0.00967 -0.00001 -0.05244
Ag5 0.00014 0.00080 -0.00130
Ag6 -0.00351 -0.00006 -0.00061
In1 -0.00067 -0.00011 0.00766
In2 -0.02842 0.00606 -0.07354
In3 0.00041 -0.00007 0.00477
In4 0.00615 -0.00009 -0.01454
In5 0.00032 0.00007 0.00635
In6 0.01094 0.00029 -0.04553
Hg1 0.00088 -0.00200 0.00230
Hg2 -0.00179 0.00020 0.00968
Hg3 0.00249 0.00023 0.00075
Hg4 -0.00019 0.00110 -0.00011
Hg5 0.00607 0.00145 -0.00094
Hg6 0.00042 -0.00129 0.00262

O11 moved by 0.00157 -0.00115 0.01487
O1 0.00066 0.00004 0.01020
O2 -0.02044 -0.00114 0.02342
O3 0.00417 -0.00038 -0.02232
O4 0.00033 0.00036 0.00329
O5 0.00000 0.00005 0.00815
O6 0.02527 0.00061 0.01362
O7 -0.00103 -0.00035 -0.01652
O8 -0.00125 -0.00026 0.00744
O9 -0.00113 -0.00001 0.00991
O10 -0.00321 -0.00002 -0.00231
O11 -0.02516 0.00813 -0.18501
O12 0.00041 -0.00026 0.00563
Na1 -0.00140 -0.00004 -0.00930
Na2 0.00059 0.00028 -0.00479
Na3 -0.00137 0.00007 -0.00603
Na4 0.00011 -0.00024 -0.00352
Na5 0.00295 0.00002 -0.00588
Na6 -0.00089 0.00008 0.00765
Ag1 -0.00384 0.00095 0.00234
Ag2 -0.00160 -0.00004 0.00845
Ag3 -0.00078 -0.00095 -0.00306
Ag4 0.00957 0.00047 0.04725
Ag5 0.00106 0.00050 0.00317
Ag6 -0.00217 0.00001 -0.00192
In1 -0.00138 -0.00011 -0.01154
In2 0.03004 -0.00677 0.07422
In3 0.00002 -0.00007 -0.01337
In4 -0.00639 -0.00002 0.01342
In5 0.00161 0.00007 -0.00960
In6 -0.01134 -0.00025 0.04453
Hg1 0.00077 -0.00204 0.00123
Hg2 -0.00145 0.00043 0.00456
Hg3 0.00264 0.00013 0.00234
Hg4 0.00004 0.00070 0.00140
Hg5 0.00575 0.00148 0.00074
Hg6 -0.00117 -0.00140 0.00221

O12 moved by 0.00001 -0.01500 0.00000
O1 0.00040 -0.00022 0.00140
O2 -0.00017 -0.00011 0.00024
O3 -0.00012 0.00000 -0.00051
O4 0.00002 -0.00586 -0.00449
O5 -0.00031 0.00648 0.00137
O6 0.00030 -0.00001 0.00011
O7 -0.00019 0.00007 -0.00036
O8 -0.00111 -0.00713 0.00058
O9 -0.00014 -0.01205 0.00088
O10 0.00000 0.00003 0.00046
O11 0.00038 -0.00023 0.00066
O12 0.00151 0.09028 0.00010
Na1 -0.00015 -0.00016 -0.00040
Na2 0.00036 -0.00168 -0.00097
Na3 0.00034 0.00003 -0.00012
Na4 0.00093 -0.01684 0.00091
Na5 -0.00006 0.00008 -0.00014
Na6 0.00026 0.00009 0.00033
Ag1 -0.00336 0.00099 0.00225
Ag2 -0.00148 -0.00016 -0.00097
Ag3 -0.00128 -0.00099 -0.00265
Ag4 0.00030 0.00028 -0.00028
Ag5 0.00061 0.00066 0.00099
Ag6 -0.00285 -0.00004 -0.00126
In1 -0.00113 -0.00629 -0.00194
In2 -0.00029 0.00007 -0.00038
In3 0.00023 0.00036 -0.00427
In4 -0.00009 -0.00005 -0.00064
In5 -0.00055 -0.04733 -0.00364
In6 0.00039 0.00000 -0.00069
Hg1 0.00082 -0.00201 0.00174
Hg2 -0.00161 0.00035 0.00711
Hg3 0.00257 0.00017 0.00155
Hg4 -0.00006 0.00089 0.00069
Hg5 0.00592 0.00172 -0.00009
Hg6 -0.00039 -0.00137 0.00241

O12 moved by -0.00001 0.01500 0.00000
O1 0.00039 0.00028 0.00140
O2 -0.00018 0.00003 0.00024
O3 -0.00012 0.00000 -0.00051
O4 0.00006 0.00659 -0.00450
O5 -0.00034 -0.00638 0.00132
O6 0.00030 0.00000 0.00011
O7 -0.00019 0.00006 -0.00036
O8 -0.00106 0.00660 0.00058
O9 -0.00014 0.01204 0.00085
O10 0.00000 -0.00005 0.00046
O11 0.00037 -0.00021 0.00066
O12 0.00120 -0.09079 -0.00027
Na1 -0.00014 0.00007 -0.00040
Na2 0.00037 0.00223 -0.00097
Na3 0.00034 0.00011 -0.00011
Na4 0.00098 0.01636 0.00101
Na5 -0.00007 -0.00003 -0.00014
Na6 0.00026 0.00009 0.00033
Ag1 -0.00336 0.00091 0.00225
Ag2 -0.00148 -0.00015 -0.00097
Ag3 -0.00128 -0.00093 -0.00266
Ag4 0.00031 0.00027 -0.00028
Ag5 0.00061 0.00064 0.00098
Ag6 -0.00285 -0.00001 -0.00127
In1 -0.00119 0.00607 -0.00190
In2 -0.00029 0.00007 -0.00038
In3 0.00025 -0.00050 -0.00427
In4 -0.00009 -0.00006 -0.00064
In5 -0.00033 0.04747 -0.00328
In6 0.00039 0.00000 -0.00069
Hg1 0.00082 -0.00202 0.00175
Hg2 -0.00161 0.00027 0.00711
Hg3 0.00257 0.00019 0.00156
Hg4 -0.00005 0.00090 0.00069
Hg5 0.00591 0.00121 -0.00012
Hg6 -0.00039 -0.00133 0.00242

O12 moved by -0.01473 0.00282 -0.00002
O1 -0.01153 0.00008 0.00414
O2 -0.00043 -0.00003 0.00162
O3 -0.00019 0.00000 -0.00102
O4 -0.03313 0.00149 -0.00255
O5 -0.00877 -0.00119 -0.01609
O6 -0.00071 0.00000 -0.00100
O7 0.00011 0.00006 -0.00058
O8 -0.03431 0.00103 -0.00187
O9 0.01319 0.00225 0.01415
O10 0.00134 -0.00002 -0.00062
O11 0.00012 -0.00022 0.00065
O12 0.13752 -0.01746 0.00852
Na1 0.00171 -0.00002 -0.00188
Na2 -0.00751 0.00064 -0.00209
Na3 0.00219 0.00008 0.00233
Na4 -0.01309 0.00270 -0.00268
Na5 -0.00380 0.00001 -0.00042
Na6 0.00027 0.00009 0.00047
Ag1 -0.00320 0.00094 0.00215
Ag2 -0.00144 -0.00015 -0.00079
Ag3 -0.00126 -0.00094 -0.00257
Ag4 0.00026 0.00027 -0.00019
Ag5 0.00062 0.00064 0.00089
Ag6 -0.00266 -0.00003 -0.00094
In1 -0.02629 0.00111 0.00166
In2 0.00061 0.00007 -0.00007
In3 0.03005 -0.00015 -0.00097
In4 -0.00013 -0.00005 0.00052
In5 -0.04723 0.00941 -0.01430
In6 -0.00051 0.00000 -0.00124
Hg1 0.00091 -0.00203 0.00178
Hg2 -0.00068 0.00025 0.00790
Hg3 0.00243 0.00018 0.00154
Hg4 -0.00009 0.00091 0.00063
Hg5 0.00612 0.00143 0.00027
Hg6 -0.00051 -0.00134 0.00266

O12 moved by 0.01473 -0.00282 0.00002
O1 0.01226 -0.00002 -0.00139
O2 0.00007 -0.00006 -0.00111
O3 -0.00005 0.00000 0.00002
O4 0.03360 -0.00082 -0.00637
O5 0.00792 0.00122 0.01841
O6 0.00131 -0.00001 0.00121
O7 -0.00048 0.00006 -0.00013
O8 0.03227 -0.00150 0.00298
O9 -0.01414 -0.00231 -0.01203
O10 -0.00132 0.00000 0.00156
O11 0.00063 -0.00022 0.00068
O12 -0.13877 0.01623 -0.00877
Na1 -0.00196 -0.00007 0.00108
Na2 0.00735 -0.00010 0.00078
Na3 -0.00151 0.00006 -0.00256
Na4 0.01441 -0.00348 0.00398
Na5 0.00363 0.00004 0.00011
Na6 0.00025 0.00009 0.00018
Ag1 -0.00352 0.00097 0.00234
Ag2 -0.00152 -0.00016 -0.00115
Ag3 -0.00131 -0.00099 -0.00274
Ag4 0.00035 0.00027 -0.00037
Ag5 0.00059 0.00066 0.00107
Ag6 -0.00304 -0.00002 -0.00160
In1 0.02753 -0.00124 -0.00776
In2 -0.00118 0.00007 -0.00069
In3 -0.02965 0.00000 -0.00753
In4 -0.00006 -0.00005 -0.00181
In5 0.04874 -0.00819 0.00980
In6 0.00129 0.00000 -0.00016
Hg1 0.00072 -0.00200 0.00172
Hg2 -0.00256 0.00038 0.00627
Hg3 0.00272 0.00018 0.00158
Hg4 -0.00002 0.00088 0.00075
Hg5 0.00570 0.00150 -0.00050
Hg6 -0.00027 -0.00135 0.00217

O12 moved by -0.00157 0.00115 -0.01487
O1 0.00173 0.00005 0.00515
O2 0.00122 -0.00004 -0.00677
O3 -0.00141 -0.00001 -0.00637
O4 -0.00310 0.00084 0.01247
O5 -0.02068 -0.00045 -0.00937
O6 -0.00037 0.00000 -0.00534
O7 -0.00002 0.00006 -0.00476
O8 -0.00401 0.00028 0.01763
O9 0.01774 0.00097 -0.01642
O10 -0.00071 -0.00001 -0.00630
O11 0.00090 -0.00022 -0.00649
O12 0.02397 -0.00723 0.14147
Na1 -0.00273 -0.00004 0.00392
Na2 -0.00216 0.00043 -0.00803
Na3 0.00205 0.00008 0.00455
Na4 -0.00326 0.00089 -0.01330
Na5 0.00082 0.00002 0.00685
Na6 0.00033 0.00009 0.00272
Ag1 -0.00316 0.00095 0.00136
Ag2 -0.00064 -0.00016 0.00207
Ag3 -0.00166 -0.00096 -0.00398
Ag4 0.00025 0.00026 0.00262
Ag5 0.00102 0.00063 0.00102
Ag6 -0.00266 -0.00004 -0.00092
In1 0.00642 0.00034 -0.04734
In2 -0.00042 0.00007 0.00660
In3 0.00757 -0.00010 -0.01723
In4 0.00137 -0.00005 0.00627
In5 -0.02393 0.00384 -0.07581
In6 -0.00097 0.00000 0.00621
Hg1 0.00037 -0.00199 0.00170
Hg2 -0.00171 0.00031 0.00452
Hg3 0.00305 0.00019 0.00195
Hg4 -0.00032 0.00090 0.00060
Hg5 0.00560 0.00146 -0.00391
Hg6 -0.00051 -0.00135 0.00267

O12 moved by 0.00157 -0.00115 0.01487
O1 -0.00095 0.00002 -0.00226
O2 -0.00157 -0.00005 0.00728
O3 0.00117 0.00000 0.00537
O4 0.00300 -0.00010 -0.02144
O5 0.01945 0.00051 0.01167
O6 0.00097 -0.00001 0.00557
O7 -0.00035 0.00006 0.00406
O8 0.00236 -0.00081 -0.01647
O9 -0.01807 -0.00092 0.01828
O10 0.00072 -0.00001 0.00724
O11 -0.00016 -0.00022 0.00782
O12 -0.02261 0.00627 -0.14256
Na1 0.00244 -0.00005 -0.00474
Na2 0.00251 0.00013 0.00638
Na3 -0.00136 0.00007 -0.00478
Na4 0.00502 -0.00155 0.01491
Na5 -0.00097 0.00003 -0.00713
Na6 0.00019 0.00009 -0.00208
Ag1 -0.00357 0.00095 0.00313
Ag2 -0.00232 -0.00015 -0.00402
Ag3 -0.00090 -0.00097 -0.00132
Ag4 0.00036 0.00028 -0.00319
Ag5 0.00020 0.00066 0.00094
Ag6 -0.00304 -0.00001 -0.00161
In1 -0.00749 -0.00058 0.04296
In2 -0.00015 0.00007 -0.00737
In3 -0.00710 -0.00004 0.00843
In4 -0.00156 -0.00005 -0.00756
In5 0.02399 -0.00308 0.07077
In6 0.00175 0.00000 -0.00761
Hg1 0.00127 -0.00205 0.00180
Hg2 -0.00152 0.00032 0.00972
Hg3 0.00209 0.00017 0.00117
Hg4 0.00020 0.00089 0.00079
Hg5 0.00623 0.00147 0.00369
Hg6 -0.00026 -0.00134 0.00216

Na1 moved by 0.00001 -0.01500 0.00000
O1 0.00060 -0.00947 0.00175
O2 -0.00045 -0.01027 -0.00022
O3 -0.00012 -0.00012 -0.00051
O4 0.00002 0.00042 -0.00448
O5 -0.00043 -0.00007 0.00126
O6 0.00026 -0.00186 0.00014
O7 -0.00019 0.00002 -0.00036
O8 -0.00088 -0.00030 0.00056
O9 -0.00030 -0.00202 0.00104
O10 0.00000 -0.00012 0.00046
O11 0.00038 -0.00016 0.00066
O12 0.00039 -0.00038 -0.00145
Na1 -0.00005 0.03301 -0.00032
Na2 0.00033 0.00028 -0.00094
Na3 0.00037 -0.00213 -0.00010
Na4 0.00054 -0.00025 0.00043
Na5 -0.00012 -0.00189 -0.00015
Na6 0.00026 0.00009 0.00033
Ag1 -0.00336 0.00095 0.00225
Ag2 -0.00148 -0.00016 -0.00097
Ag3 -0.00128 -0.00096 -0.00265
Ag4 0.00030 0.00027 -0.00028
Ag5 0.00061 0.00065 0.00098
Ag6 -0.00285 -0.00002 -0.00127
In1 -0.00104 -0.00393 -0.00186
In2 -0.00028 -0.00328 -0.00045
In3 0.00020 0.00110 -0.00434
In4 -0.00009 -0.00013 -0.00064
In5 0.00096 -0.00001 -0.00164
In6 0.00042 0.00128 -0.00065
Hg1 0.00082 -0.00202 0.00175
Hg2 -0.00161 0.00031 0.00711
Hg3 0.00257 0.00018 0.00156
Hg4 -0.00005 0.00089 0.00069
Hg5 0.00591 0.00147 -0.00010
Hg6 -0.00039 -0.00134 0.00241

Na1 moved by -0.00001 0.01500 0.00000
O1 0.00066 0.00953 0.00185
O2 -0.00040 0.01018 -0.00012
O3 -0.00012 0.00011 -0.00051
O4 0.00002 0.00031 -0.00448
O5 -0.00043 0.00017 0.00126
O6 0.00025 0.00185 0.00015
O7 -0.00019 0.00010 -0.00036
O8 -0.00088 -0.00023 0.00056
O9 -0.00030 0.00201 0.00105
O10 0.00000 0.00010 0.00047
O11 0.00038 -0.00028 0.00066
O12 0.00039 -0.00015 -0.00145
Na1 -0.00018 -0.03311 -0.00048
Na2 0.00033 0.00028 -0.00094
Na3 0.00040 0.00228 -0.00010
Na4 0.00054 -0.00023 0.00043
Na5 -0.00010 0.00194 -0.00014
Na6 0.00026 0.00009 0.00033
Ag1 -0.00336 0.00095 0.00225
Ag2 -0.00148 -0.00015 -0.00097
Ag3 -0.00128 -0.00096 -0.00265
Ag4 0.00031 0.00027 -0.00028
Ag5 0.00061 0.00065 0.00098
Ag6 -0.00285 -0.00002 -0.00127
In1 -0.00103 0.00371 -0.00188
In2 -0.00028 0.00343 -0.00046
In3 0.00019 -0.00124 -0.00435
In4 -0.00009 0.00003 -0.00064
In5 0.00096 0.00016 -0.00164
In6 0.00041 -0.00128 -0.00067
Hg1 0.00082 -0.00202 0.00175
Hg2 -0.00161 0.00032 0.00711
Hg3 0.00257 0.00018 0.00156
Hg4 -0.00005 0.00090 0.00069
Hg5 0.00591 0.00147 -0.00010
Hg6 -0.00039 -0.00135 0.00241

Na1 moved by -0.01473 0.00282 -0.00002
O1 -0.01099 0.00170 0.00425
O2 -0.01207 0.00195 0.00243
O3 0.00189 0.00002 -0.00360
O4 -0.00430 0.00036 -0.00309
O5 0.00616 0.00007 0.00313
O6 -0.00691 0.00035 -0.00354
O7 0.00161 0.00007 0.00101
O8 0.00092 -0.00026 0.00196
O9 -0.00555 0.00037 -0.00401
O10 0.00648 0.00001 0.00221
O11 -0.00342 -0.00023 0.00232
O12 0.00222 -0.00024 -0.00421
Na1 0.05345 -0.00620 -0.00021
Na2 -0.00011 0.00028 -0.00101
Na3 -0.01292 0.00046 -0.00058
Na4 0.00085 -0.00024 0.00091
Na5 -0.01258 0.00039 -0.00047
Na6 -0.00009 0.00009 0.00020
Ag1 -0.00337 0.00095 0.00222
Ag2 -0.00111 -0.00015 -0.00040
Ag3 -0.00128 -0.00096 -0.00271
Ag4 0.00029 0.00027 -0.00059
Ag5 0.00063 0.00065 0.00105
Ag6 -0.00282 -0.00002 -0.00127
In1 0.01005 0.00062 0.00915
In2 0.01018 0.00070 0.00973
In3 -0.00486 -0.00028 -0.01571
In4 -0.00761 -0.00004 0.00066
In5 -0.00661 0.00009 -0.00028
In6 -0.00530 -0.00025 -0.01279
Hg1 0.00079 -0.00202 0.00173
Hg2 -0.00161 0.00032 0.00696
Hg3 0.00257 0.00018 0.00159
Hg4 -0.00007 0.00089 0.00067
Hg5 0.00589 0.00147 -0.00015
Hg6 -0.00041 -0.00135 0.00242

Na1 moved by 0.01473 -0.00282 0.00002
O1 0.01195 -0.00182 -0.00119
O2 0.01156 -0.00184 -0.00220
O3 -0.00214 -0.00002 0.00260
O4 0.00432 0.00037 -0.00585
O5 -0.00705 0.00003 -0.00069
O6 0.00822 -0.00034 0.00321
O7 -0.00200 0.00006 -0.00172
O8 -0.00265 -0.00027 -0.00083
O9 0.00426 -0.00038 0.00659
O10 -0.00645 -0.00003 -0.00121
O11 0.00419 -0.00021 -0.00101
O12 -0.00146 -0.00028 0.00130
Na1 -0.05382 0.00608 -0.00044
Na2 0.00076 0.00028 -0.00087
Na3 0.01380 -0.00034 0.00036
Na4 0.00024 -0.00024 -0.00005
Na5 0.01225 -0.00031 0.00019
Na6 0.00061 0.00009 0.00045
Ag1 -0.00336 0.00095 0.00228
Ag2 -0.00185 -0.00016 -0.00155
Ag3 -0.00128 -0.00096 -0.00259
Ag4 0.00032 0.00027 0.00003
Ag5 0.00059 0.00065 0.00091
Ag6 -0.00288 -0.00002 -0.00126
In1 -0.01197 -0.00083 -0.01307
In2 -0.01086 -0.00057 -0.01047
In3 0.00523 0.00016 0.00717
In4 0.00739 -0.00007 -0.00201
In5 0.00857 0.00006 -0.00295
In6 0.00615 0.00023 0.01129
Hg1 0.00085 -0.00202 0.00177
Hg2 -0.00162 0.00031 0.00725
Hg3 0.00257 0.00018 0.00152
Hg4 -0.00004 0.00090 0.00071
Hg5 0.00593 0.00147 -0.00006
Hg6 -0.00036 -0.00134 0.00240

Na1 moved by -0.00157 0.00115 -0.01487
O1 -0.00130 0.00064 -0.00629
O2 -0.00283 0.00076 -0.00899
O3 -0.00045 0.00002 0.00443
O4 -0.00083 0.00035 0.00407
O5 0.00213 0.00006 -0.00158
O6 -0.00045 0.00013 -0.00694
O7 0.00221 0.00007 0.00311
O8 0.00097 -0.00026 0.00542
O9 -0.00296 0.00015 -0.00439
O10 0.00260 0.00000 -0.00290
O11 -0.00088 -0.00022 0.00984
O12 -0.00091 -0.00025 0.00275
Na1 0.00559 -0.00249 0.07493
Na2 0.00055 0.00028 -0.00377
Na3 -0.00165 0.00024 0.00876
Na4 0.00039 -0.00024 -0.00275
Na5 -0.00162 0.00017 0.00847
Na6 0.00008 0.00009 -0.00177
Ag1 -0.00345 0.00094 0.00246
Ag2 -0.00205 -0.00015 -0.00379
Ag3 -0.00111 -0.00096 -0.00253
Ag4 0.00027 0.00027 -0.00391
Ag5 0.00054 0.00064 0.00100
Ag6 -0.00267 -0.00003 -0.00175
In1 0.01033 0.00018 -0.02254
In2 0.01014 0.00034 -0.02122
In3 -0.01185 -0.00016 -0.02029
In4 0.00115 -0.00005 -0.00251
In5 0.00280 0.00008 -0.00367
In6 -0.01198 -0.00010 -0.01598
Hg1 0.00116 -0.00201 0.00187
Hg2 -0.00168 0.00037 0.00510
Hg3 0.00241 0.00017 0.00181
Hg4 -0.00015 0.00087 0.00074
Hg5 0.00587 0.00145 0.00038
Hg6 -0.00036 -0.00136 0.00239

Na1 moved by 0.00157 -0.00115 0.01487
O1 0.00256 -0.00071 0.00988
O2 0.00201 -0.00071 0.00870
O3 0.00019 -0.00002 -0.00546
O4 0.00086 0.00039 -0.01305
O5 -0.00300 0.00004 0.00411
O6 0.00138 -0.00015 0.00686
O7 -0.00258 0.00006 -0.00384
O8 -0.00273 -0.00027 -0.00428
O9 0.00206 -0.00016 0.00679
O10 -0.00258 -0.00001 0.00381
O11 0.00165 -0.00022 -0.00850
O12 0.00170 -0.00027 -0.00564
Na1 -0.00590 0.00240 -0.07566
Na2 0.00010 0.00028 0.00189
Na3 0.00226 -0.00010 -0.00900
Na4 0.00069 -0.00024 0.00362
Na5 0.00155 -0.00012 -0.00874
Na6 0.00044 0.00009 0.00242
Ag1 -0.00327 0.00096 0.00204
Ag2 -0.00091 -0.00016 0.00185
Ag3 -0.00144 -0.00097 -0.00278
Ag4 0.00034 0.00027 0.00335
Ag5 0.00068 0.00066 0.00097
Ag6 -0.00302 -0.00002 -0.00079
In1 -0.01259 -0.00042 0.01887
In2 -0.01052 -0.00018 0.02022
In3 0.01249 0.00002 0.01182
In4 -0.00135 -0.00006 0.00125
In5 -0.00086 0.00006 0.00037
In6 0.01255 0.00009 0.01442
Hg1 0.00048 -0.00203 0.00162
Hg2 -0.00155 0.00026 0.00911
Hg3 0.00273 0.00019 0.00130
Hg4 0.00003 0.00091 0.00064
Hg5 0.00596 0.00148 -0.00058
Hg6 -0.00041 -0.00133 0.00243

Na2 moved by 0.00001 -0.01500 0.00000
O1 0.00038 0.00012 0.00139
O2 -0.00018 -0.00004 0.00024
O3 -0.00012 0.00000 -0.00051
O4 0.00001 0.00021 -0.00447
O5 -0.00041 -0.00008 0.00125
O6 0.00030 0.00000 0.00010
O7 -0.00018 0.00006 -0.00036
O8 -0.00145 -0.03065 -0.00051
O9 -0.00033 -0.00011 0.00107
O10 0.00001 -0.00001 0.00046
O11 0.00037 -0.00022 0.00065
O12 0.00034 -0.00222 -0.00141
Na1 -0.00014 -0.00005 -0.00040
Na2 0.00089 0.03583 0.00030
Na3 0.00034 0.00007 -0.00010
Na4 0.00056 -0.00150 0.00042
Na5 -0.00008 0.00002 -0.00013
Na6 0.00026 0.00009 0.00033
Ag1 -0.00336 0.00095 0.00225
Ag2 -0.00148 -0.00015 -0.00096
Ag3 -0.00128 -0.00095 -0.00265
Ag4 0.00030 0.00027 -0.00027
Ag5 0.00061 0.00065 0.00098
Ag6 -0.00285 -0.00005 -0.00126
In1 -0.00101 -0.00018 -0.00196
In2 -0.00029 0.00007 -0.00037
In3 0.00029 0.00248 -0.00424
In4 -0.00009 -0.00005 -0.00063
In5 0.00096 -0.00420 -0.00173
In6 0.00039 0.00000 -0.00069
Hg1 0.00082 -0.00203 0.00175
Hg2 -0.00173 -0.00072 0.00715
Hg3 0.00258 0.00016 0.00156
Hg4 -0.00005 0.00089 0.00069
Hg5 0.00594 0.00177 -0.00008
Hg6 -0.00032 -0.00042 0.00217

Na2 moved by -0.00001 0.01500 0.00000
O1 0.00039 -0.00006 0.00139
O2 -0.00018 -0.00004 0.00024
O3 -0.00012 0.00000 -0.00051
O4 0.00002 0.00052 -0.00448
O5 -0.00042 0.00018 0.00125
O6 0.00030 -0.00001 0.00010
O7 -0.00018 0.00006 -0.00036
O8 -0.00133 0.03012 -0.00024
O9 -0.00033 0.00010 0.00108
O10 0.00001 -0.00001 0.00046
O11 0.00037 -0.00022 0.00066
O12 0.00034 0.00169 -0.00141
Na1 -0.00014 -0.00004 -0.00040
Na2 0.00077 -0.03528 -0.00022
Na3 0.00034 0.00007 -0.00011
Na4 0.00059 0.00102 0.00043
Na5 -0.00008 0.00003 -0.00014
Na6 0.00026 0.00009 0.00033
Ag1 -0.00336 0.00095 0.00225
Ag2 -0.00148 -0.00016 -0.00097
Ag3 -0.00128 -0.00098 -0.00266
Ag4 0.00031 0.00027 -0.00028
Ag5 0.00061 0.00065 0.00098
Ag6 -0.00285 0.00000 -0.00127
In1 -0.00101 -0.00004 -0.00196
In2 -0.00029 0.00007 -0.00037
In3 0.00026 -0.00262 -0.00428
In4 -0.00009 -0.00005 -0.00063
In5 0.00097 0.00434 -0.00174
In6 0.00039 0.00000 -0.00069
Hg1 0.00082 -0.00201 0.00175
Hg2 -0.00155 0.00135 0.00708
Hg3 0.00257 0.00020 0.00155
Hg4 -0.00006 0.00090 0.00070
Hg5 0.00588 0.00116 -0.00014
Hg6 -0.00044 -0.00227 0.00260

Na2 moved by -0.01473 0.00282 -0.00002
O1 0.00169 0.00001 0.00202
O2 -0.00006 -0.00005 -0.00030
O3 -0.00019 0.00000 -0.00102
O4 0.00482 0.00040 -0.00343
O5 -0.00368 0.00008 0.00181
O6 0.00036 -0.00001 -0.00017
O7 -0.00026 0.00006 -0.00070
O8 -0.01441 0.00557 -0.00948
O9 0.00158 0.00001 -0.00144
O10 -0.00017 -0.00001 -0.00001
O11 0.00049 -0.00022 0.00038
O12 -0.00662 0.00011 -0.00327
Na1 -0.00057 -0.00004 -0.00013
Na2 0.03547 -0.00653 0.00722
Na3 0.00051 0.00007 0.00000
Na4 -0.00878 -0.00002 -0.00106
Na5 0.00019 0.00003 0.00058
Na6 0.00031 0.00009 0.00045
Ag1 -0.00345 0.00095 0.00233
Ag2 -0.00147 -0.00016 -0.00077
Ag3 -0.00121 -0.00097 -0.00156
Ag4 0.00027 0.00028 0.00002
Ag5 0.00037 0.00067 0.00098
Ag6 -0.00335 0.00000 -0.00116
In1 -0.00747 -0.00010 -0.00069
In2 -0.00052 0.00007 0.00003
In3 -0.00619 -0.00056 -0.01889
In4 0.00007 -0.00005 -0.00018
In5 0.00905 0.00087 0.01068
In6 0.00046 0.00000 -0.00014
Hg1 0.00072 -0.00204 0.00149
Hg2 -0.00552 0.00038 0.01015
Hg3 0.00221 0.00017 0.00105
Hg4 0.00032 0.00090 0.00071
Hg5 0.00481 0.00145 -0.00055
Hg6 0.00020 -0.00142 0.00508

Na2 moved by 0.01473 -0.00282 0.00002
O1 -0.00092 0.00005 0.00077
O2 -0.00029 -0.00004 0.00078
O3 -0.00006 0.00000 -0.00001
O4 -0.00476 0.00033 -0.00547
O5 0.00284 0.00003 0.00067
O6 0.00024 0.00000 0.00037
O7 -0.00011 0.00006 -0.00002
O8 0.01266 -0.00572 0.01024
O9 -0.00224 -0.00002 0.00359
O10 0.00018 -0.00001 0.00092
O11 0.00026 -0.00022 0.00092
O12 0.00825 -0.00061 -0.00021
Na1 0.00029 -0.00005 -0.00066
Na2 -0.03572 0.00671 -0.00816
Na3 0.00019 0.00007 -0.00021
Na4 0.01002 -0.00048 0.00190
Na5 -0.00035 0.00002 -0.00084
Na6 0.00021 0.00009 0.00021
Ag1 -0.00327 0.00095 0.00216
Ag2 -0.00149 -0.00015 -0.00115
Ag3 -0.00135 -0.00095 -0.00375
Ag4 0.00034 0.00026 -0.00057
Ag5 0.00085 0.00062 0.00097
Ag6 -0.00234 -0.00005 -0.00136
In1 0.00540 -0.00012 -0.00325
In2 -0.00006 0.00007 -0.00077
In3 0.00672 0.00040 0.01011
In4 -0.00026 -0.00005 -0.00108
In5 -0.00727 -0.00075 -0.01395
In6 0.00032 0.00000 -0.00123
Hg1 0.00091 -0.00200 0.00201
Hg2 0.00216 0.00027 0.00414
Hg3 0.00292 0.00019 0.00207
Hg4 -0.00043 0.00089 0.00068
Hg5 0.00707 0.00149 0.00041
Hg6 -0.00094 -0.00128 -0.00023

Na2 moved by -0.00157 0.00115 -0.01487
O1 0.00324 0.00003 0.00412
O2 -0.00046 -0.00004 0.00367
O3 0.00057 0.00000 0.00298
O4 0.00148 0.00040 -0.00981
O5 -0.00116 0.00006 0.00693
O6 0.00057 0.00000 0.00374
O7 -0.00030 0.00007 0.00209
O8 -0.01017 0.00207 -0.02583
O9 -0.00244 0.00001 0.00362
O10 0.00000 -0.00001 0.00417
O11 0.00020 -0.00021 0.00451
O12 -0.00173 -0.00012 -0.00877
Na1 -0.00025 -0.00004 -0.00320
Na2 0.01218 -0.00234 0.07207
Na3 -0.00007 0.00007 -0.00356
Na4 0.00077 -0.00015 0.00662
Na5 0.00046 0.00003 -0.00318
Na6 0.00023 0.00009 -0.00099
Ag1 -0.00334 0.00093 0.00160
Ag2 -0.00197 -0.00015 -0.00259
Ag3 -0.00125 -0.00096 -0.00237
Ag4 0.00030 0.00027 -0.00192
Ag5 0.00058 0.00064 0.00075
Ag6 -0.00292 -0.00002 -0.00093
In1 0.00135 -0.00011 -0.00222
In2 -0.00052 0.00007 -0.00452
In3 -0.01804 -0.00027 -0.02187
In4 -0.00063 -0.00005 -0.00458
In5 0.01361 0.00041 -0.02113
In6 0.00118 0.00000 -0.00422
Hg1 0.00090 -0.00202 0.00174
Hg2 -0.00031 0.00043 0.01045
Hg3 0.00217 0.00019 0.00151
Hg4 -0.00013 0.00087 0.00082
Hg5 0.00302 0.00154 -0.00289
Hg6 0.00287 -0.00167 -0.00680

Na2 moved by 0.00157 -0.00115 0.01487
O1 -0.00244 0.00003 -0.00133
O2 0.00011 -0.00004 -0.00318
O3 -0.00081 -0.00001 -0.00399
O4 -0.00143 0.00033 0.00084
O5 0.00031 0.00004 -0.00440
O6 0.00003 -0.00001 -0.00352
O7 -0.00007 0.00006 -0.00280
O8 0.00762 -0.00231 0.02583
O9 0.00176 -0.00001 -0.00149
O10 0.00001 -0.00001 -0.00323
O11 0.00055 -0.00023 -0.00318
O12 0.00274 -0.00041 0.00566
Na1 -0.00003 -0.00004 0.00239
Na2 -0.01084 0.00258 -0.07274
Na3 0.00075 0.00007 0.00333
Na4 0.00026 -0.00033 -0.00577
Na5 -0.00060 0.00003 0.00290
Na6 0.00028 0.00009 0.00164
Ag1 -0.00338 0.00097 0.00291
Ag2 -0.00100 -0.00016 0.00065
Ag3 -0.00130 -0.00097 -0.00293
Ag4 0.00031 0.00027 0.00136
Ag5 0.00064 0.00066 0.00121
Ag6 -0.00277 -0.00003 -0.00161
In1 -0.00341 -0.00012 -0.00167
In2 -0.00006 0.00007 0.00376
In3 0.01816 0.00012 0.01300
In4 0.00044 -0.00005 0.00329
In5 -0.01144 -0.00025 0.01763
In6 -0.00040 0.00000 0.00283
Hg1 0.00074 -0.00201 0.00175
Hg2 -0.00291 0.00019 0.00372
Hg3 0.00297 0.00017 0.00162
Hg4 0.00002 0.00092 0.00057
Hg5 0.00897 0.00139 0.00284
Hg6 -0.00381 -0.00100 0.01209

Na3 moved by 0.00001 -0.01500 0.00000
O1 0.00046 -0.00171 0.00135
O2 -0.00018 -0.00015 0.00025
O3 -0.00012 0.00008 -0.00051
O4 0.00003 0.00023 -0.00448
O5 -0.00019 -0.01066 0.00164
O6 0.00007 -0.00809 -0.00031
O7 -0.00019 -0.00006 -0.00036
O8 -0.00088 -0.00023 0.00057
O9 -0.00033 -0.00011 0.00107
O10 -0.00002 -0.00200 0.00049
O11 0.00037 -0.00027 0.00066
O12 0.00039 -0.00030 -0.00145
Na1 -0.00019 -0.00225 -0.00041
Na2 0.00033 0.00028 -0.00094
Na3 0.00034 0.03192 -0.00007
Na4 0.00054 -0.00024 0.00043
Na5 -0.00005 -0.00186 -0.00013
Na6 0.00026 0.00008 0.00033
Ag1 -0.00336 0.00095 0.00225
Ag2 -0.00148 -0.00016 -0.00097
Ag3 -0.00128 -0.00096 -0.00265
Ag4 0.00031 0.00027 -0.00028
Ag5 0.00061 0.00065 0.00098
Ag6 -0.00285 -0.00002 -0.00127
In1 -0.00103 -0.00018 -0.00195
In2 -0.00026 0.00116 -0.00034
In3 0.00021 -0.00334 -0.00423
In4 -0.00008 -0.00389 -0.00071
In5 0.00094 0.00145 -0.00167
In6 0.00040 -0.00008 -0.00070
Hg1 0.00082 -0.00202 0.00175
Hg2 -0.00161 0.00032 0.00711
Hg3 0.00257 0.00018 0.00156
Hg4 -0.00005 0.00090 0.00069
Hg5 0.00591 0.00147 -0.00010
Hg6 -0.00039 -0.00134 0.00241

Na3 moved by -0.00001 0.01500 0.00000
O1 0.00044 0.00177 0.00136
O2 -0.00018 0.00007 0.00025
O3 -0.00012 -0.00009 -0.00051
O4 0.00003 0.00050 -0.00448
O5 -0.00014 0.01076 0.00173
O6 0.00012 0.00808 -0.00020
O7 -0.00019 0.00019 -0.00036
O8 -0.00089 -0.00030 0.00056
O9 -0.00033 0.00010 0.00107
O10 -0.00003 0.00199 0.00050
O11 0.00037 -0.00017 0.00066
O12 0.00039 -0.00022 -0.00145
Na1 -0.00017 0.00216 -0.00041
Na2 0.00033 0.00028 -0.00094
Na3 0.00022 -0.03179 -0.00023
Na4 0.00054 -0.00024 0.00043
Na5 -0.00003 0.00192 -0.00013
Na6 0.00026 0.00010 0.00033
Ag1 -0.00336 0.00095 0.00225
Ag2 -0.00148 -0.00015 -0.00097
Ag3 -0.00128 -0.00096 -0.00265
Ag4 0.00030 0.00027 -0.00028
Ag5 0.00061 0.00065 0.00098
Ag6 -0.00285 -0.00002 -0.00127
In1 -0.00103 -0.00004 -0.00195
In2 -0.00027 -0.00102 -0.00035
In3 0.00021 0.00320 -0.00425
In4 -0.00008 0.00379 -0.00073
In5 0.00094 -0.00131 -0.00168
In6 0.00040 0.00008 -0.00070
Hg1 0.00082 -0.00202 0.00175
Hg2 -0.00162 0.00031 0.00711
Hg3 0.00257 0.00018 0.00156
Hg4 -0.00005 0.00089 0.00069
Hg5 0.00591 0.00147 -0.00010
Hg6 -0.00039 -0.00134 0.00241

Na3 moved by -0.01473 0.00282 -0.00002
O1 -0.00956 0.00035 -0.00034
O2 0.00620 -0.00002 0.00231
O3 -0.00387 -0.00002 0.00068
O4 0.00247 0.00039 -0.00731
O5 -0.01237 0.00194 0.00354
O6 -0.01089 0.00157 0.00329
O7 0.00183 0.00009 -0.00326
O8 -0.00487 -0.00027 0.00212
O9 0.00616 0.00002 0.00280
O10 -0.00551 0.00037 -0.00455
O11 0.00205 -0.00021 0.00219
O12 0.00224 -0.00025 0.00005
Na1 -0.01359 0.00037 -0.00092
Na2 0.00049 0.00028 -0.00137
Na3 0.05679 -0.00583 -0.00240
Na4 0.00015 -0.00024 0.00034
Na5 -0.01236 0.00036 -0.00033
Na6 0.00048 0.00009 0.00088
Ag1 -0.00336 0.00095 0.00228
Ag2 -0.00155 -0.00015 -0.00117
Ag3 -0.00127 -0.00096 -0.00265
Ag4 0.00022 0.00027 -0.00057
Ag5 0.00059 0.00065 0.00100
Ag6 -0.00284 -0.00002 -0.00126
In1 -0.00864 -0.00010 -0.00070
In2 -0.00547 -0.00014 -0.01153
In3 0.01083 0.00055 0.00617
In4 0.01062 0.00066 0.01093
In5 -0.00536 -0.00018 -0.01428
In6 -0.00700 0.00001 0.00050
Hg1 0.00086 -0.00202 0.00174
Hg2 -0.00151 0.00031 0.00726
Hg3 0.00258 0.00018 0.00153
Hg4 -0.00005 0.00090 0.00068
Hg5 0.00590 0.00147 -0.00007
Hg6 -0.00039 -0.00135 0.00242

Na3 moved by 0.01473 -0.00282 0.00002
O1 0.00956 -0.00031 0.00378
O2 -0.00653 -0.00006 -0.00174
O3 0.00365 0.00001 -0.00170
O4 -0.00242 0.00034 -0.00165
O5 0.01167 -0.00204 -0.00076
O6 0.01134 -0.00142 -0.00330
O7 -0.00219 0.00004 0.00255
O8 0.00308 -0.00026 -0.00098
O9 -0.00684 -0.00003 -0.00073
O10 0.00618 -0.00038 0.00501
O11 -0.00132 -0.00023 -0.00087
O12 -0.00145 -0.00027 -0.00295
Na1 0.01312 -0.00043 0.00012
Na2 0.00016 0.00028 -0.00051
Na3 -0.05594 0.00601 0.00194
Na4 0.00094 -0.00024 0.00053
Na5 0.01239 -0.00033 0.00004
Na6 0.00004 0.00009 -0.00023
Ag1 -0.00336 0.00095 0.00221
Ag2 -0.00141 -0.00016 -0.00077
Ag3 -0.00129 -0.00097 -0.00265
Ag4 0.00038 0.00027 0.00001
Ag5 0.00063 0.00065 0.00096
Ag6 -0.00285 -0.00002 -0.00127
In1 0.00662 -0.00012 -0.00314
In2 0.00496 0.00027 0.01068
In3 -0.01029 -0.00068 -0.01481
In4 -0.01094 -0.00079 -0.01220
In5 0.00723 0.00034 0.01112
In6 0.00776 -0.00001 -0.00194
Hg1 0.00079 -0.00202 0.00175
Hg2 -0.00172 0.00032 0.00695
Hg3 0.00257 0.00018 0.00158
Hg4 -0.00006 0.00089 0.00070
Hg5 0.00592 0.00147 -0.00014
Hg6 -0.00038 -0.00134 0.00241

Na3 moved by -0.00157 0.00115 -0.01487
O1 -0.00003 0.00016 -0.00661
O2 0.00203 -0.00004 -0.00258
O3 -0.00005 0.00000 0.00800
O4 -0.00110 0.00037 0.00079
O5 -0.00231 0.00076 -0.00788
O6 -0.00062 0.00062 -0.00699
O7 -0.00175 0.00007 0.00286
O8 -0.00246 -0.00026 0.00828
O9 0.00262 0.00000 -0.00195
O10 -0.00209 0.00014 -0.00613
O11 0.00243 -0.00021 0.00656
O12 0.00304 -0.00026 0.00312
Na1 -0.00200 0.00012 0.00848
Na2 0.00046 0.00028 -0.00444
Na3 0.00406 -0.00228 0.07612
Na4 -0.00008 -0.00024 -0.00244
Na5 -0.00156 0.00017 0.00851
Na6 0.00051 0.00009 -0.00198
Ag1 -0.00342 0.00094 0.00250
Ag2 -0.00259 -0.00016 -0.00456
Ag3 -0.00113 -0.00095 -0.00249
Ag4 0.00035 0.00027 -0.00306
Ag5 0.00051 0.00064 0.00087
Ag6 -0.00269 -0.00003 -0.00172
In1 0.00036 -0.00011 -0.00455
In2 -0.01297 -0.00001 -0.01625
In3 0.01164 0.00018 -0.02422
In4 0.01139 0.00026 -0.02114
In5 -0.01302 -0.00003 -0.01714
In6 0.00298 0.00000 -0.00255
Hg1 0.00122 -0.00201 0.00195
Hg2 -0.00151 0.00036 0.00528
Hg3 0.00240 0.00018 0.00179
Hg4 -0.00016 0.00088 0.00076
Hg5 0.00587 0.00145 0.00038
Hg6 -0.00033 -0.00136 0.00245

Na3 moved by 0.00157 -0.00115 0.01487
O1 0.00046 -0.00010 0.00972
O2 -0.00238 -0.00005 0.00307
O3 -0.00018 -0.00001 -0.00900
O4 0.00116 0.00037 -0.00973
O5 0.00193 -0.00079 0.01119
O6 0.00081 -0.00051 0.00645
O7 0.00136 0.00005 -0.00359
O8 0.00069 -0.00027 -0.00716
O9 -0.00329 -0.00001 0.00411
O10 0.00237 -0.00016 0.00680
O11 -0.00168 -0.00023 -0.00525
O12 -0.00227 -0.00026 -0.00601
Na1 0.00180 -0.00021 -0.00927
Na2 0.00020 0.00028 0.00257
Na3 -0.00339 0.00244 -0.07644
Na4 0.00117 -0.00024 0.00331
Na5 0.00134 -0.00012 -0.00880
Na6 0.00002 0.00009 0.00263
Ag1 -0.00330 0.00096 0.00200
Ag2 -0.00037 -0.00016 0.00261
Ag3 -0.00143 -0.00097 -0.00282
Ag4 0.00026 0.00027 0.00251
Ag5 0.00070 0.00065 0.00110
Ag6 -0.00301 -0.00001 -0.00082
In1 -0.00240 -0.00012 0.00062
In2 0.01221 0.00015 0.01533
In3 -0.01141 -0.00034 0.01581
In4 -0.01137 -0.00035 0.01961
In5 0.01518 0.00018 0.01403
In6 -0.00221 -0.00001 0.00118
Hg1 0.00042 -0.00203 0.00155
Hg2 -0.00172 0.00026 0.00894
Hg3 0.00274 0.00019 0.00132
Hg4 0.00005 0.00091 0.00063
Hg5 0.00596 0.00148 -0.00058
Hg6 -0.00044 -0.00133 0.00237

Na4 moved by 0.00001 -0.01500 0.00000
O1 0.00040 -0.00007 0.00140
O2 -0.00018 -0.00004 0.00024
O3 -0.00012 0.00000 -0.00051
O4 -0.00008 0.00034 -0.00439
O5 -0.00044 0.00006 0.00125
O6 0.00030 -0.00001 0.00010
O7 -0.00018 0.00006 -0.00036
O8 -0.00089 -0.00042 0.00057
O9 -0.00032 0.00001 0.00107
O10 0.00001 -0.00001 0.00046
O11 0.00037 -0.00022 0.00066
O12 -0.00006 -0.01686 -0.00205
Na1 -0.00014 -0.00005 -0.00040
Na2 0.00031 -0.00098 -0.00096
Na3 0.00035 0.00007 -0.00011
Na4 0.00074 0.02743 0.00105
Na5 -0.00008 0.00003 -0.00013
Na6 0.00026 0.00009 0.00033
Ag1 -0.00336 0.00094 0.00225
Ag2 -0.00148 -0.00015 -0.00097
Ag3 -0.00128 -0.00097 -0.00266
Ag4 0.00031 0.00027 -0.00028
Ag5 0.00061 0.00062 0.00098
Ag6 -0.00285 -0.00003 -0.00127
In1 -0.00102 -0.00555 -0.00206
In2 -0.00029 0.00007 -0.00037
In3 0.00023 -0.00010 -0.00432
In4 -0.00009 -0.00005 -0.00063
In5 0.00101 0.00164 -0.00160
In6 0.00039 0.00000 -0.00069
Hg1 0.00082 -0.00200 0.00175
Hg2 -0.00136 -0.00228 0.00723
Hg3 0.00258 0.00018 0.00156
Hg4 -0.00006 0.00091 0.00069
Hg5 0.00598 -0.00158 -0.00026
Hg6 -0.00038 -0.00131 0.00242

Na4 moved by -0.00001 0.01500 0.00000
O1 0.00040 0.00013 0.00140
O2 -0.00018 -0.00004 0.00024
O3 -0.00012 0.00000 -0.00051
O4 -0.00010 0.00040 -0.00436
O5 -0.00044 0.00004 0.00125
O6 0.00030 0.00000 0.00011
O7 -0.00018 0.00006 -0.00036
O8 -0.00089 -0.00011 0.00056
O9 -0.00032 -0.00002 0.00107
O10 0.00001 -0.00001 0.00046
O11 0.00037 -0.00022 0.00066
O12 0.00001 0.01634 -0.00194
Na1 -0.00014 -0.00004 -0.00040
Na2 0.00031 0.00154 -0.00095
Na3 0.00035 0.00007 -0.00011
Na4 0.00129 -0.02792 0.00067
Na5 -0.00008 0.00002 -0.00014
Na6 0.00026 0.00009 0.00033
Ag1 -0.00336 0.00096 0.00225
Ag2 -0.00148 -0.00016 -0.00097
Ag3 -0.00128 -0.00096 -0.00265
Ag4 0.00030 0.00027 -0.00028
Ag5 0.00061 0.00067 0.00098
Ag6 -0.00285 -0.00002 -0.00126
In1 -0.00102 0.00533 -0.00209
In2 -0.00029 0.00007 -0.00038
In3 0.00024 -0.00004 -0.00432
In4 -0.00009 -0.00005 -0.00064
In5 0.00099 -0.00149 -0.00161
In6 0.00039 0.00000 -0.00069
Hg1 0.00082 -0.00204 0.00175
Hg2 -0.00175 0.00291 0.00704
Hg3 0.00257 0.00019 0.00155
Hg4 -0.00005 0.00088 0.00070
Hg5 0.00578 0.00451 0.00020
Hg6 -0.00039 -0.00138 0.00241

Na4 moved by -0.01473 0.00282 -0.00002
O1 0.00217 0.00005 -0.00001
O2 -0.00032 -0.00004 0.00083
O3 0.00004 0.00000 0.00023
O4 -0.02086 0.00039 0.01016
O5 0.00132 0.00005 0.00286
O6 0.00035 0.00000 0.00058
O7 -0.00015 0.00006 0.00009
O8 0.00443 -0.00024 0.00163
O9 -0.00398 0.00000 0.00285
O10 0.00010 -0.00001 0.00124
O11 0.00027 -0.00022 0.00110
O12 -0.01349 0.00299 -0.00433
Na1 0.00016 -0.00004 -0.00058
Na2 -0.00916 0.00051 0.00029
Na3 -0.00005 0.00007 -0.00069
Na4 0.05011 -0.00588 -0.00852
Na5 0.00000 0.00003 -0.00095
Na6 0.00022 0.00009 0.00013
Ag1 -0.00335 0.00095 0.00203
Ag2 -0.00154 -0.00016 -0.00117
Ag3 -0.00143 -0.00097 -0.00356
Ag4 0.00034 0.00026 -0.00068
Ag5 0.00083 0.00064 0.00103
Ag6 -0.00276 -0.00002 -0.00199
In1 0.00879 0.00090 0.00818
In2 -0.00012 0.00007 -0.00097
In3 -0.00548 -0.00006 -0.00374
In4 -0.00033 -0.00005 -0.00138
In5 -0.00578 -0.00023 -0.01409
In6 0.00047 0.00000 -0.00136
Hg1 0.00068 -0.00196 0.00184
Hg2 -0.00896 0.00106 0.00205
Hg3 0.00286 0.00020 0.00202
Hg4 -0.00026 0.00087 0.00074
Hg5 0.00537 0.00212 0.00140
Hg6 -0.00051 -0.00139 0.00271

Na4 moved by 0.01473 -0.00282 0.00002
O1 -0.00136 0.00001 0.00279
O2 -0.00003 -0.00005 -0.00036
O3 -0.00029 0.00000 -0.00127
O4 0.02213 0.00041 -0.02043
O5 -0.00220 0.00005 -0.00035
O6 0.00025 -0.00001 -0.00039
O7 -0.00021 0.00006 -0.00082
O8 -0.00615 -0.00029 -0.00042
O9 0.00333 0.00000 -0.00072
O10 -0.00008 -0.00001 -0.00033
O11 0.00047 -0.00022 0.00020
O12 0.01400 -0.00320 0.00100
Na1 -0.00045 -0.00005 -0.00021
Na2 0.00965 0.00007 -0.00221
Na3 0.00074 0.00007 0.00048
Na4 -0.05001 0.00505 0.01099
Na5 -0.00015 0.00003 0.00069
Na6 0.00030 0.00009 0.00053
Ag1 -0.00337 0.00096 0.00247
Ag2 -0.00141 -0.00015 -0.00076
Ag3 -0.00113 -0.00096 -0.00174
Ag4 0.00027 0.00028 0.00013
Ag5 0.00038 0.00066 0.00094
Ag6 -0.00294 -0.00002 -0.00053
In1 -0.01094 -0.00115 -0.01201
In2 -0.00046 0.00007 0.00023
In3 0.00586 -0.00008 -0.00494
In4 0.00015 -0.00005 0.00012
In5 0.00777 0.00036 0.01070
In6 0.00031 0.00000 -0.00001
Hg1 0.00096 -0.00207 0.00166
Hg2 0.00596 -0.00049 0.01232
Hg3 0.00229 0.00017 0.00109
Hg4 0.00015 0.00092 0.00064
Hg5 0.00648 0.00083 -0.00158
Hg6 -0.00026 -0.00130 0.00212

Na4 moved by -0.00157 0.00115 -0.01487
O1 -0.00129 0.00004 0.00430
O2 -0.00058 -0.00004 0.00424
O3 0.00058 0.00000 0.00314
O4 0.00890 0.00038 -0.02219
O5 0.00201 0.00005 0.00407
O6 0.00037 0.00000 0.00369
O7 -0.00021 0.00006 0.00222
O8 0.00274 -0.00027 -0.00397
O9 -0.00116 0.00000 0.00667
O10 0.00035 -0.00001 0.00416
O11 0.00012 -0.00021 0.00470
O12 -0.00472 0.00105 -0.01585
Na1 0.00038 -0.00004 -0.00367
Na2 -0.00215 0.00037 0.00555
Na3 0.00021 0.00007 -0.00304
Na4 -0.00411 -0.00229 0.06955
Na5 -0.00045 0.00003 -0.00368
Na6 0.00023 0.00009 -0.00106
Ag1 -0.00344 0.00098 0.00240
Ag2 -0.00194 -0.00015 -0.00271
Ag3 -0.00121 -0.00098 -0.00281
Ag4 0.00029 0.00026 -0.00201
Ag5 0.00061 0.00065 0.00078
Ag6 -0.00366 -0.00001 -0.00203
In1 0.01251 0.00034 -0.02503
In2 -0.00025 0.00007 -0.00467
In3 0.00207 -0.00007 -0.00443
In4 -0.00070 -0.00005 -0.00459
In5 -0.01350 -0.00006 -0.01554
In6 0.00098 0.00000 -0.00461
Hg1 0.00088 -0.00203 0.00173
Hg2 -0.00623 0.00066 0.00924
Hg3 0.00234 0.00018 0.00135
Hg4 -0.00013 0.00087 0.00064
Hg5 0.01027 0.00149 -0.00899
Hg6 -0.00011 -0.00142 0.00244

Na4 moved by 0.00157 -0.00115 0.01487
O1 0.00206 0.00002 -0.00152
O2 0.00023 -0.00004 -0.00374
O3 -0.00082 -0.00001 -0.00415
O4 -0.00809 0.00033 0.01277
O5 -0.00286 0.00005 -0.00157
O6 0.00023 -0.00001 -0.00347
O7 -0.00016 0.00006 -0.00293
O8 -0.00450 -0.00026 0.00509
O9 0.00052 0.00000 -0.00449
O10 -0.00033 -0.00001 -0.00323
O11 0.00063 -0.00023 -0.00337
O12 0.00491 -0.00140 0.01221
Na1 -0.00066 -0.00005 0.00285
Na2 0.00286 0.00019 -0.00743
Na3 0.00047 0.00007 0.00282
Na4 0.00502 0.00164 -0.06745
Na5 0.00030 0.00003 0.00339
Na6 0.00029 0.00009 0.00170
Ag1 -0.00328 0.00092 0.00211
Ag2 -0.00102 -0.00016 0.00077
Ag3 -0.00135 -0.00095 -0.00248
Ag4 0.00032 0.00028 0.00145
Ag5 0.00060 0.00065 0.00119
Ag6 -0.00202 -0.00003 -0.00046
In1 -0.01430 -0.00053 0.02080
In2 -0.00032 0.00007 0.00390
In3 -0.00163 -0.00007 -0.00418
In4 0.00051 -0.00005 0.00330
In5 0.01520 0.00019 0.01213
In6 -0.00019 0.00000 0.00322
Hg1 0.00076 -0.00201 0.00177
Hg2 0.00309 -0.00004 0.00494
Hg3 0.00281 0.00018 0.00176
Hg4 0.00002 0.00092 0.00075
Hg5 0.00137 0.00143 0.00915
Hg6 -0.00067 -0.00127 0.00239

Na5 moved by 0.00001 -0.01500 0.00000
O1 0.00040 -0.00008 0.00140
O2 -0.00021 -0.00209 0.00028
O3 -0.00013 -0.00004 -0.00051
O4 0.00003 0.00034 -0.00448
O5 -0.00040 -0.00203 0.00123
O6 0.00030 -0.00012 0.00011
O7 -0.00018 0.00009 -0.00036
O8 -0.00088 -0.00039 0.00056
O9 -0.00009 -0.01197 0.00148
O10 -0.00032 -0.01283 -0.00006
O11 0.00037 -0.00034 0.00066
O12 0.00038 -0.00021 -0.00145
Na1 -0.00011 -0.00196 -0.00040
Na2 0.00033 0.00027 -0.00094
Na3 0.00030 -0.00182 -0.00012
Na4 0.00054 -0.00024 0.00043
Na5 0.00001 0.03808 -0.00005
Na6 0.00026 0.00009 0.00033
Ag1 -0.00336 0.00095 0.00225
Ag2 -0.00148 -0.00015 -0.00097
Ag3 -0.00128 -0.00096 -0.00265
Ag4 0.00030 0.00027 -0.00028
Ag5 0.00061 0.00065 0.00098
Ag6 -0.00285 -0.00002 -0.00127
In1 -0.00105 0.00122 -0.00198
In2 -0.00028 -0.00001 -0.00038
In3 0.00021 -0.00015 -0.00431
In4 -0.00006 0.00141 -0.00060
In5 0.00096 -0.00378 -0.00155
In6 0.00040 -0.00367 -0.00077
Hg1 0.00082 -0.00202 0.00175
Hg2 -0.00161 0.00031 0.00711
Hg3 0.00257 0.00018 0.00156
Hg4 -0.00005 0.00089 0.00069
Hg5 0.00591 0.00147 -0.00010
Hg6 -0.00039 -0.00134 0.00241

Na5 moved by -0.00001 0.01500 0.00000
O1 0.00041 0.00014 0.00140
O2 -0.00021 0.00201 0.00028
O3 -0.00012 0.00003 -0.00051
O4 0.00003 0.00039 -0.00448
O5 -0.00040 0.00213 0.00123
O6 0.00030 0.00011 0.00011
O7 -0.00018 0.00003 -0.00036
O8 -0.00088 -0.00014 0.00056
O9 -0.00003 0.01196 0.00158
O10 -0.00026 0.01281 0.00003
O11 0.00037 -0.00010 0.00066
O12 0.00038 -0.00032 -0.00145
Na1 -0.00009 0.00187 -0.00039
Na2 0.00033 0.00029 -0.00094
Na3 0.00032 0.00196 -0.00012
Na4 0.00054 -0.00024 0.00043
Na5 -0.00011 -0.03802 -0.00020
Na6 0.00026 0.00009 0.00033
Ag1 -0.00336 0.00095 0.00225
Ag2 -0.00148 -0.00016 -0.00097
Ag3 -0.00128 -0.00096 -0.00265
Ag4 0.00030 0.00028 -0.00028
Ag5 0.00061 0.00065 0.00098
Ag6 -0.00285 -0.00002 -0.00127
In1 -0.00105 -0.00144 -0.00199
In2 -0.00028 0.00016 -0.00038
In3 0.00021 0.00001 -0.00431
In4 -0.00007 -0.00151 -0.00061
In5 0.00096 0.00393 -0.00156
In6 0.00040 0.00366 -0.00078
Hg1 0.00082 -0.00202 0.00175
Hg2 -0.00161 0.00031 0.00711
Hg3 0.00257 0.00018 0.00156
Hg4 -0.00005 0.00090 0.00069
Hg5 0.00591 0.00147 -0.00010
Hg6 -0.00039 -0.00134 0.00241

Na5 moved by -0.01473 0.00282 -0.00002
O1 0.00665 0.00005 0.00327
O2 -0.00571 0.00034 -0.00488
O3 0.00158 0.00000 0.00134
O4 0.00183 0.00037 -0.00309
O5 -0.00613 0.00043 -0.00389
O6 0.00654 0.00002 0.00197
O7 -0.00407 0.00006 0.00125
O8 0.00108 -0.00024 -0.00235
O9 -0.01266 0.00211 0.00245
O10 -0.01261 0.00249 0.00127
O11 0.00230 -0.00020 -0.00253
O12 -0.00335 -0.00027 -0.00016
Na1 -0.01247 0.00029 -0.00066
Na2 0.00060 0.00028 -0.00045
Na3 -0.01213 0.00043 -0.00023
Na4 0.00062 -0.00024 0.00005
Na5 0.05365 -0.00706 0.00534
Na6 0.00038 0.00009 -0.00011
Ag1 -0.00335 0.00095 0.00224
Ag2 -0.00178 -0.00016 -0.00134
Ag3 -0.00129 -0.00097 -0.00259
Ag4 0.00040 0.00027 0.00033
Ag5 0.00061 0.00065 0.00090
Ag6 -0.00288 -0.00002 -0.00126
In1 -0.00713 -0.00036 -0.01399
In2 -0.00723 0.00009 0.00100
In3 -0.00700 -0.00006 -0.00310
In4 -0.00653 -0.00034 -0.01376
In5 0.01194 0.00081 0.00942
In6 0.01094 0.00068 0.01011
Hg1 0.00081 -0.00202 0.00177
Hg2 -0.00172 0.00032 0.00711
Hg3 0.00257 0.00018 0.00155
Hg4 -0.00005 0.00090 0.00072
Hg5 0.00594 0.00147 -0.00010
Hg6 -0.00036 -0.00134 0.00240

Na5 moved by 0.01473 -0.00282 0.00002
O1 -0.00587 0.00001 -0.00055
O2 0.00601 -0.00042 0.00491
O3 -0.00185 -0.00001 -0.00235
O4 -0.00175 0.00037 -0.00587
O5 0.00465 -0.00034 0.00684
O6 -0.00592 -0.00003 -0.00167
O7 0.00373 0.00007 -0.00198
O8 -0.00284 -0.00029 0.00347
O9 0.01214 -0.00234 -0.00003
O10 0.01246 -0.00228 -0.00064
O11 -0.00155 -0.00024 0.00386
O12 0.00409 -0.00025 -0.00274
Na1 0.01237 -0.00040 -0.00015
Na2 0.00006 0.00028 -0.00143
Na3 0.01263 -0.00026 0.00001
Na4 0.00047 -0.00024 0.00082
Na5 -0.05382 0.00710 -0.00555
Na6 0.00014 0.00009 0.00076
Ag1 -0.00337 0.00095 0.00225
Ag2 -0.00118 -0.00015 -0.00061
Ag3 -0.00127 -0.00096 -0.00271
Ag4 0.00021 0.00027 -0.00089
Ag5 0.00060 0.00065 0.00106
Ag6 -0.00281 -0.00002 -0.00127
In1 0.00501 0.00015 0.01020
In2 0.00664 0.00006 -0.00181
In3 0.00746 -0.00008 -0.00548
In4 0.00641 0.00022 0.01235
In5 -0.00987 -0.00065 -0.01272
In6 -0.01027 -0.00070 -0.01149
Hg1 0.00083 -0.00202 0.00172
Hg2 -0.00151 0.00031 0.00711
Hg3 0.00258 0.00018 0.00157
Hg4 -0.00007 0.00089 0.00066
Hg5 0.00589 0.00147 -0.00011
Hg6 -0.00041 -0.00135 0.00243

Na5 moved by -0.00157 0.00115 -0.01487
O1 0.00247 0.00003 -0.00142
O2 -0.00288 0.00011 -0.00600
O3 0.00334 0.00001 0.00503
O4 0.00311 0.00036 0.00102
O5 -0.00367 0.00021 -0.00446
O6 0.00295 0.00000 -0.00253
O7 -0.00110 0.00006 0.00605
O8 -0.00306 -0.00025 0.00510
O9 -0.00265 0.00079 -0.00922
O10 -0.00339 0.00100 -0.01176
O11 -0.00146 -0.00020 0.00629
O12 -0.00030 -0.00027 0.00570
Na1 -0.00184 0.00010 0.00821
Na2 0.00107 0.00028 -0.00400
Na3 -0.00113 0.00022 0.00855
Na4 -0.00027 -0.00024 -0.00305
Na5 0.01107 -0.00281 0.08145
Na6 -0.00005 0.00009 -0.00253
Ag1 -0.00343 0.00094 0.00248
Ag2 -0.00224 -0.00015 -0.00387
Ag3 -0.00112 -0.00096 -0.00246
Ag4 0.00041 0.00027 -0.00307
Ag5 0.00053 0.00064 0.00091
Ag6 -0.00270 -0.00003 -0.00172
In1 -0.01526 -0.00021 -0.01783
In2 0.00129 0.00008 -0.00342
In3 0.00239 -0.00006 -0.00700
In4 -0.01529 -0.00017 -0.01674
In5 0.01280 0.00037 -0.02194
In6 0.01303 0.00030 -0.02053
Hg1 0.00117 -0.00201 0.00191
Hg2 -0.00160 0.00036 0.00540
Hg3 0.00238 0.00018 0.00179
Hg4 -0.00014 0.00088 0.00077
Hg5 0.00588 0.00145 0.00046
Hg6 -0.00035 -0.00136 0.00243

Na5 moved by 0.00157 -0.00115 0.01487
O1 -0.00167 0.00003 0.00423
O2 0.00279 -0.00020 0.00623
O3 -0.00358 -0.00002 -0.00606
O4 -0.00306 0.00038 -0.00997
O5 0.00256 -0.00011 0.00723
O6 -0.00235 -0.00001 0.00273
O7 0.00075 0.00006 -0.00675
O8 0.00131 -0.00028 -0.00397
O9 0.00248 -0.00095 0.01220
O10 0.00287 -0.00086 0.01185
O11 0.00220 -0.00024 -0.00498
O12 0.00105 -0.00026 -0.00861
Na1 0.00148 -0.00019 -0.00902
Na2 -0.00043 0.00028 0.00212
Na3 0.00190 -0.00007 -0.00877
Na4 0.00136 -0.00024 0.00393
Na5 -0.01119 0.00286 -0.08172
Na6 0.00056 0.00009 0.00317
Ag1 -0.00329 0.00096 0.00202
Ag2 -0.00072 -0.00016 0.00194
Ag3 -0.00144 -0.00097 -0.00285
Ag4 0.00020 0.00027 0.00252
Ag5 0.00068 0.00065 0.00105
Ag6 -0.00300 -0.00002 -0.00081
In1 0.01342 0.00000 0.01409
In2 -0.00187 0.00007 0.00268
In3 -0.00194 -0.00008 -0.00165
In4 0.01487 0.00006 0.01528
In5 -0.01107 -0.00024 0.01891
In6 -0.01204 -0.00028 0.01890
Hg1 0.00047 -0.00203 0.00158
Hg2 -0.00163 0.00026 0.00881
Hg3 0.00276 0.00019 0.00132
Hg4 0.00003 0.00091 0.00062
Hg5 0.00595 0.00148 -0.00067
Hg6 -0.00043 -0.00133 0.00240

Na6 moved by 0.00001 -0.01500 0.00000
O1 0.00040 0.00003 0.00141
O2 -0.00016 0.00007 0.00025
O3 -0.00008 -0.00163 -0.00055
O4 0.00002 0.00037 -0.00448
O5 -0.00043 0.00005 0.00127
O6 0.00030 -0.00010 0.00011
O7 0.00035 -0.03193 0.00070
O8 -0.00088 -0.00027 0.00057
O9 -0.00033 0.00000 0.00108
O10 -0.00001 -0.00016 0.00047
O11 0.00038 -0.00046 0.00065
O12 0.00038 -0.00026 -0.00145
Na1 -0.00014 -0.00005 -0.00041
Na2 0.00033 0.00028 -0.00095
Na3 0.00035 0.00007 -0.00011
Na4 0.00054 -0.00024 0.00043
Na5 -0.00007 0.00003 -0.00015
Na6 -0.00027 0.03799 -0.00076
Ag1 -0.00336 0.00096 0.00225
Ag2 -0.00146 0.00158 -0.00096
Ag3 -0.00128 -0.00095 -0.00266
Ag4 0.00031 0.00071 -0.00027
Ag5 0.00061 0.00065 0.00098
Ag6 -0.00285 -0.00005 -0.00127
In1 -0.00103 -0.00011 -0.00196
In2 -0.00030 0.00001 -0.00037
In3 0.00022 -0.00007 -0.00432
In4 -0.00009 -0.00421 -0.00053
In5 0.00097 0.00007 -0.00165
In6 0.00033 0.00271 -0.00075
Hg1 0.00082 -0.00347 0.00175
Hg2 -0.00162 0.00033 0.00711
Hg3 0.00257 0.00022 0.00155
Hg4 -0.00005 -0.00229 0.00070
Hg5 0.00591 0.00149 -0.00010
Hg6 -0.00039 -0.00134 0.00242

Na6 moved by -0.00001 0.01500 0.00000
O1 0.00040 0.00003 0.00140
O2 -0.00017 -0.00016 0.00025
O3 -0.00009 0.00162 -0.00053
O4 0.00002 0.00036 -0.00448
O5 -0.00043 0.00005 0.00126
O6 0.00030 0.00009 0.00010
O7 0.00027 0.03205 0.00057
O8 -0.00088 -0.00027 0.00056
O9 -0.00033 0.00000 0.00107
O10 0.00000 0.00014 0.00046
O11 0.00038 0.00002 0.00066
O12 0.00038 -0.00026 -0.00145
Na1 -0.00014 -0.00004 -0.00040
Na2 0.00033 0.00028 -0.00094
Na3 0.00034 0.00008 -0.00011
Na4 0.00055 -0.00024 0.00043
Na5 -0.00007 0.00002 -0.00014
Na6 -0.00026 -0.03780 -0.00039
Ag1 -0.00336 0.00095 0.00224
Ag2 -0.00141 -0.00190 -0.00096
Ag3 -0.00128 -0.00098 -0.00265
Ag4 0.00028 -0.00017 -0.00027
Ag5 0.00061 0.00065 0.00098
Ag6 -0.00285 0.00000 -0.00127
In1 -0.00102 -0.00011 -0.00195
In2 -0.00030 0.00014 -0.00037
In3 0.00022 -0.00007 -0.00432
In4 -0.00010 0.00410 -0.00056
In5 0.00097 0.00007 -0.00164
In6 0.00035 -0.00271 -0.00074
Hg1 0.00078 -0.00057 0.00167
Hg2 -0.00161 0.00030 0.00711
Hg3 0.00257 0.00014 0.00156
Hg4 0.00002 0.00408 0.00054
Hg5 0.00591 0.00145 -0.00010
Hg6 -0.00039 -0.00135 0.00241

Na6 moved by -0.01473 0.00282 -0.00002
O1 0.00048 0.00003 0.00139
O2 0.00111 -0.00006 0.00110
O3 -0.00560 0.00031 0.00084
O4 0.00011 0.00037 -0.00435
O5 -0.00055 0.00005 0.00135
O6 0.00183 0.00001 -0.00156
O7 -0.01278 0.00593 -0.01000
O8 -0.00097 -0.00027 0.00066
O9 -0.00030 -0.00001 0.00131
O10 -0.00274 0.00002 0.00153
O11 0.00475 -0.00018 0.00130
O12 0.00040 -0.00026 -0.00138
Na1 -0.00049 -0.00004 -0.00055
Na2 0.00038 0.00028 -0.00098
Na3 0.00057 0.00007 0.00010
Na4 0.00050 -0.00024 0.00040
Na5 0.00004 0.00003 -0.00046
Na6 0.04305 -0.00684 0.01169
Ag1 -0.00333 0.00094 0.00292
Ag2 -0.01773 -0.00055 -0.00703
Ag3 -0.00167 -0.00095 -0.00280
Ag4 -0.00443 0.00020 0.00190
Ag5 -0.00041 0.00066 0.00085
Ag6 -0.00296 -0.00006 -0.00112
In1 -0.00117 -0.00011 -0.00214
In2 -0.00569 0.00008 0.00045
In3 0.00028 -0.00007 -0.00437
In4 0.00637 0.00074 0.01101
In5 0.00106 0.00007 -0.00176
In6 -0.00581 -0.00050 -0.01565
Hg1 0.00023 -0.00170 -0.00074
Hg2 -0.00173 0.00033 0.00719
Hg3 0.00275 0.00018 0.00101
Hg4 -0.00148 0.00146 0.00609
Hg5 0.00595 0.00143 -0.00042
Hg6 -0.00005 -0.00136 0.00223

Na6 moved by 0.01473 -0.00282 0.00002
O1 0.00032 0.00003 0.00143
O2 -0.00143 -0.00002 -0.00060
O3 0.00462 -0.00033 -0.00136
O4 -0.00007 0.00036 -0.00461
O5 -0.00031 0.00005 0.00118
O6 -0.00124 -0.00002 0.00178
O7 0.01235 -0.00619 0.00959
O8 -0.00079 -0.00027 0.00047
O9 -0.00036 0.00000 0.00085
O10 0.00273 -0.00004 -0.00057
O11 -0.00403 -0.00026 -0.00004
O12 0.00037 -0.00026 -0.00152
Na1 0.00021 -0.00005 -0.00026
Na2 0.00028 0.00028 -0.00091
Na3 0.00013 0.00007 -0.00033
Na4 0.00058 -0.00024 0.00046
Na5 -0.00020 0.00003 0.00017
Na6 -0.04133 0.00741 -0.01161
Ag1 -0.00340 0.00096 0.00157
Ag2 0.01418 0.00021 0.00495
Ag3 -0.00089 -0.00098 -0.00250
Ag4 0.00519 0.00034 -0.00250
Ag5 0.00162 0.00064 0.00111
Ag6 -0.00274 0.00001 -0.00141
In1 -0.00088 -0.00011 -0.00178
In2 0.00515 0.00006 -0.00116
In3 0.00016 -0.00007 -0.00427
In4 -0.00641 -0.00082 -0.01229
In5 0.00088 0.00007 -0.00153
In6 0.00647 0.00052 0.01441
Hg1 0.00141 -0.00232 0.00417
Hg2 -0.00150 0.00030 0.00702
Hg3 0.00240 0.00018 0.00209
Hg4 0.00136 0.00030 -0.00479
Hg5 0.00587 0.00150 0.00021
Hg6 -0.00072 -0.00133 0.00259

Na6 moved by -0.00157 0.00115 -0.01487
O1 0.00024 0.00003 0.00401
O2 0.00319 -0.00005 0.00214
O3 -0.00583 0.00012 -0.00943
O4 0.00022 0.00036 -0.00175
O5 -0.00060 0.00005 0.00425
O6 -0.00147 0.00001 0.00152
O7 -0.00993 0.00242 -0.02558
O8 -0.00121 -0.00026 0.00301
O9 -0.00001 0.00000 0.00394
O10 -0.00153 0.00001 0.00562
O11 0.00380 -0.00022 -0.00695
O12 0.00053 -0.00026 0.00094
Na1 -0.00030 -0.00004 -0.00249
Na2 0.00045 0.00028 -0.00228
Na3 0.00093 0.00007 -0.00245
Na4 0.00034 -0.00024 -0.00093
Na5 -0.00050 0.00003 -0.00297
Na6 0.01600 -0.00286 0.07289
Ag1 -0.00323 0.00092 0.00234
Ag2 -0.00396 -0.00031 0.00624
Ag3 -0.00145 -0.00092 -0.00354
Ag4 0.00035 0.00022 0.00557
Ag5 0.00060 0.00067 0.00075
Ag6 -0.00282 -0.00006 -0.00157
In1 -0.00136 -0.00011 -0.00505
In2 0.00151 0.00008 0.00141
In3 0.00061 -0.00007 -0.00733
In4 0.01439 0.00027 -0.01793
In5 0.00092 0.00007 -0.00474
In6 -0.01923 -0.00021 -0.01999
Hg1 -0.00313 -0.00188 -0.00266
Hg2 -0.00165 0.00033 0.00631
Hg3 0.00241 0.00021 0.00148
Hg4 0.00620 0.00128 -0.00730
Hg5 0.00588 0.00144 0.00006
Hg6 -0.00037 -0.00134 0.00247

Na6 moved by 0.00157 -0.00115 0.01487
O1 0.00056 0.00003 -0.00121
O2 -0.00354 -0.00003 -0.00163
O3 0.00538 -0.00012 0.00858
O4 -0.00018 0.00037 -0.00721
O5 -0.00026 0.00005 -0.00174
O6 0.00209 -0.00002 -0.00129
O7 0.01034 -0.00261 0.02609
O8 -0.00055 -0.00027 -0.00189
O9 -0.00065 0.00000 -0.00180
O10 0.00153 -0.00002 -0.00471
O11 -0.00305 -0.00022 0.00828
O12 0.00024 -0.00026 -0.00385
Na1 0.00002 -0.00004 0.00169
Na2 0.00020 0.00028 0.00039
Na3 -0.00024 0.00007 0.00224
Na4 0.00075 -0.00024 0.00179
Na5 0.00035 0.00003 0.00270
Na6 -0.01624 0.00332 -0.07375
Ag1 -0.00349 0.00098 0.00214
Ag2 0.00101 -0.00001 -0.00810
Ag3 -0.00112 -0.00100 -0.00178
Ag4 0.00024 0.00032 -0.00611
Ag5 0.00062 0.00063 0.00121
Ag6 -0.00288 0.00002 -0.00096
In1 -0.00069 -0.00011 0.00115
In2 -0.00208 0.00007 -0.00218
In3 -0.00018 -0.00007 -0.00130
In4 -0.01479 -0.00040 0.01685
In5 0.00102 0.00007 0.00146
In6 0.02035 0.00022 0.01890
Hg1 0.00461 -0.00214 0.00596
Hg2 -0.00157 0.00030 0.00791
Hg3 0.00274 0.00015 0.00162
Hg4 -0.00609 0.00053 0.00846
Hg5 0.00594 0.00149 -0.00026
Hg6 -0.00040 -0.00135 0.00235

Ag1 moved by 0.00001 -0.01500 0.00000
O1 0.00040 0.00003 0.00141
O2 -0.00017 -0.00004 0.00025
O3 -0.00013 0.00012 -0.00048
O4 0.00003 0.00034 -0.00447
O5 -0.00043 0.00005 0.00127
O6 0.00030 0.00001 0.00012
O7 -0.00017 0.00005 -0.00034
O8 -0.00087 -0.00029 0.00058
O9 -0.00033 0.00000 0.00109
O10 0.00001 -0.00001 0.00048
O11 0.00037 -0.00031 0.00066
O12 0.00037 -0.00022 -0.00144
Na1 -0.00014 -0.00004 -0.00041
Na2 0.00033 0.00028 -0.00097
Na3 0.00034 0.00007 -0.00012
Na4 0.00054 -0.00025 0.00045
Na5 -0.00008 0.00003 -0.00015
Na6 0.00025 0.00009 0.00030
Ag1 -0.00228 0.02409 0.00361
Ag2 -0.00147 -0.00041 -0.00096
Ag3 -0.00154 -0.00989 -0.00268
Ag4 0.00030 0.00055 -0.00030
Ag5 0.00070 -0.00799 0.00079
Ag6 -0.00292 -0.00040 -0.00125
In1 -0.00103 -0.00011 -0.00196
In2 -0.00027 0.00008 -0.00039
In3 0.00022 -0.00007 -0.00433
In4 -0.00010 -0.00006 -0.00066
In5 0.00097 0.00007 -0.00165
In6 0.00038 0.00000 -0.00071
Hg1 0.00097 -0.00067 0.00194
Hg2 -0.00157 0.00058 0.00707
Hg3 0.00254 -0.00013 0.00162
Hg4 -0.00010 0.00123 0.00069
Hg5 0.00597 0.00032 0.00006
Hg6 -0.00142 -0.00709 0.00092

Ag1 moved by -0.00001 0.01500 0.00000
O1 0.00040 0.00003 0.00139
O2 -0.00018 -0.00004 0.00024
O3 -0.00011 -0.00013 -0.00053
O4 0.00003 0.00039 -0.00448
O5 -0.00043 0.00005 0.00125
O6 0.00031 -0.00002 0.00010
O7 -0.00019 0.00007 -0.00037
O8 -0.00089 -0.00025 0.00055
O9 -0.00033 0.00000 0.00107
O10 0.00000 0.00000 0.00045
O11 0.00038 -0.00014 0.00067
O12 0.00039 -0.00030 -0.00146
Na1 -0.00014 -0.00004 -0.00040
Na2 0.00032 0.00028 -0.00092
Na3 0.00034 0.00007 -0.00010
Na4 0.00055 -0.00023 0.00040
Na5 -0.00008 0.00003 -0.00013
Na6 0.00027 0.00008 0.00035
Ag1 -0.00453 -0.02218 0.00086
Ag2 -0.00149 0.00009 -0.00098
Ag3 -0.00032 0.00796 -0.00250
Ag4 0.00030 -0.00001 -0.00025
Ag5 0.00017 0.00929 0.00170
Ag6 -0.00278 0.00035 -0.00128
In1 -0.00102 -0.00011 -0.00194
In2 -0.00030 0.00006 -0.00038
In3 0.00022 -0.00007 -0.00429
In4 -0.00009 -0.00005 -0.00063
In5 0.00096 0.00008 -0.00162
In6 0.00040 0.00000 -0.00069
Hg1 0.00060 -0.00337 0.00142
Hg2 -0.00164 0.00005 0.00714
Hg3 0.00264 0.00049 0.00152
Hg4 -0.00001 0.00057 0.00070
Hg5 0.00593 0.00262 -0.00033
Hg6 0.00031 0.00439 0.00347

Ag1 moved by -0.01473 0.00282 -0.00002
O1 0.00033 0.00003 0.00148
O2 -0.00025 -0.00004 0.00038
O3 0.00003 -0.00004 -0.00055
O4 0.00002 0.00036 -0.00433
O5 -0.00039 0.00005 0.00131
O6 0.00039 -0.00001 0.00018
O7 -0.00027 0.00006 -0.00049
O8 -0.00102 -0.00026 0.00044
O9 -0.00032 0.00000 0.00118
O10 0.00001 0.00000 0.00050
O11 0.00028 -0.00018 0.00116
O12 0.00054 -0.00027 -0.00127
Na1 -0.00015 -0.00004 -0.00049
Na2 0.00024 0.00028 -0.00091
Na3 0.00034 0.00007 -0.00017
Na4 0.00055 -0.00024 0.00034
Na5 -0.00007 0.00003 -0.00021
Na6 0.00030 0.00009 0.00046
Ag1 0.04769 -0.00227 0.01555
Ag2 -0.00186 -0.00010 -0.00081
Ag3 -0.02322 -0.00008 -0.00523
Ag4 0.00046 0.00019 -0.00033
Ag5 -0.00318 0.00260 0.01312
Ag6 -0.00430 0.00008 -0.00024
In1 -0.00103 -0.00011 -0.00209
In2 -0.00049 0.00007 -0.00057
In3 0.00038 -0.00007 -0.00434
In4 -0.00015 -0.00005 -0.00062
In5 0.00084 0.00008 -0.00170
In6 0.00064 0.00000 -0.00070
Hg1 -0.00289 -0.00207 -0.01312
Hg2 -0.00078 0.00023 0.00809
Hg3 -0.01341 0.00025 0.00219
Hg4 -0.00069 0.00086 0.00013
Hg5 0.00581 0.00169 0.00245
Hg6 -0.00442 -0.00115 -0.01078

Ag1 moved by 0.01473 -0.00282 0.00002
O1 0.00047 0.00003 0.00132
O2 -0.00010 -0.00005 0.00011
O3 -0.00027 0.00003 -0.00046
O4 0.00003 0.00037 -0.00463
O5 -0.00047 0.00005 0.00122
O6 0.00021 0.00000 0.00004
O7 -0.00010 0.00007 -0.00023
O8 -0.00074 -0.00027 0.00069
O9 -0.00034 -0.00001 0.00097
O10 0.00001 -0.00001 0.00043
O11 0.00047 -0.00026 0.00017
O12 0.00022 -0.00025 -0.00163
Na1 -0.00014 -0.00004 -0.00032
Na2 0.00042 0.00028 -0.00098
Na3 0.00035 0.00007 -0.00005
Na4 0.00053 -0.00024 0.00051
Na5 -0.00008 0.00003 -0.00007
Na6 0.00022 0.00009 0.00020
Ag1 -0.05472 0.00419 -0.01172
Ag2 -0.00111 -0.00021 -0.00111
Ag3 0.02219 -0.00208 0.00022
Ag4 0.00015 0.00035 -0.00022
Ag5 0.00433 -0.00116 -0.01072
Ag6 -0.00140 -0.00013 -0.00230
In1 -0.00102 -0.00011 -0.00182
In2 -0.00009 0.00007 -0.00019
In3 0.00006 -0.00007 -0.00429
In4 -0.00004 -0.00005 -0.00065
In5 0.00110 0.00007 -0.00158
In6 0.00014 0.00000 -0.00069
Hg1 0.00452 -0.00194 0.01699
Hg2 -0.00246 0.00040 0.00613
Hg3 0.01749 0.00010 0.00099
Hg4 0.00060 0.00093 0.00125
Hg5 0.00601 0.00124 -0.00277
Hg6 0.00357 -0.00147 0.01521

Ag1 moved by -0.00157 0.00115 -0.01487
O1 0.00033 0.00003 0.00120
O2 -0.00014 -0.00004 0.00004
O3 -0.00019 -0.00002 -0.00177
O4 0.00023 0.00035 -0.00438
O5 -0.00051 0.00005 0.00094
O6 0.00041 -0.00001 -0.00022
O7 -0.00066 0.00006 -0.00031
O8 -0.00096 -0.00026 0.00022
O9 -0.00017 0.00000 0.00078
O10 -0.00015 -0.00001 0.00022
O11 0.00058 -0.00020 0.00061
O12 0.00030 -0.00027 -0.00230
Na1 -0.00017 -0.00004 -0.00020
Na2 0.00039 0.00028 -0.00162
Na3 0.00038 0.00007 0.00013
Na4 0.00033 -0.00024 0.00058
Na5 -0.00008 0.00003 0.00008
Na6 0.00095 0.00009 0.00038
Ag1 0.01602 0.00071 0.05894
Ag2 -0.00192 -0.00015 -0.00167
Ag3 -0.00837 -0.00053 0.00065
Ag4 -0.00010 0.00030 -0.00074
Ag5 0.01166 0.00085 -0.01173
Ag6 -0.00228 0.00006 -0.00194
In1 -0.00139 -0.00011 -0.00169
In2 -0.00066 0.00007 -0.00022
In3 0.00048 -0.00007 -0.00400
In4 0.00028 -0.00005 -0.00008
In5 0.00106 0.00007 -0.00118
In6 0.00042 0.00000 -0.00069
Hg1 -0.01379 -0.00163 -0.02629
Hg2 -0.00016 0.00018 0.00831
Hg3 0.00106 0.00021 0.00416
Hg4 0.00019 0.00075 0.00048
Hg5 0.01091 0.00159 -0.00438
Hg6 -0.01431 -0.00212 -0.01232

Ag1 moved by 0.00157 -0.00115 0.01487
O1 0.00047 0.00003 0.00160
O2 -0.00021 -0.00004 0.00046
O3 -0.00006 0.00001 0.00075
O4 -0.00018 0.00038 -0.00458
O5 -0.00035 0.00005 0.00159
O6 0.00020 0.00000 0.00043
O7 0.00029 0.00007 -0.00039
O8 -0.00079 -0.00027 0.00092
O9 -0.00049 -0.00001 0.00137
O10 0.00015 0.00000 0.00071
O11 0.00017 -0.00024 0.00073
O12 0.00045 -0.00026 -0.00060
Na1 -0.00011 -0.00004 -0.00061
Na2 0.00025 0.00028 -0.00029
Na3 0.00031 0.00007 -0.00035
Na4 0.00077 -0.00024 0.00027
Na5 -0.00007 0.00003 -0.00036
Na6 -0.00042 0.00008 0.00029
Ag1 -0.02265 0.00128 -0.05593
Ag2 -0.00105 -0.00016 -0.00025
Ag3 0.00583 -0.00143 -0.00603
Ag4 0.00070 0.00024 0.00019
Ag5 -0.01107 0.00038 0.01430
Ag6 -0.00341 -0.00011 -0.00060
In1 -0.00065 -0.00011 -0.00220
In2 0.00008 0.00007 -0.00056
In3 -0.00006 -0.00007 -0.00462
In4 -0.00046 -0.00006 -0.00122
In5 0.00087 0.00007 -0.00210
In6 0.00036 0.00000 -0.00072
Hg1 0.01646 -0.00240 0.03152
Hg2 -0.00308 0.00045 0.00590
Hg3 0.00409 0.00015 -0.00102
Hg4 -0.00029 0.00104 0.00090
Hg5 0.00115 0.00136 0.00402
Hg6 0.01278 -0.00059 0.01647

Ag2 moved by 0.00001 -0.01500 0.00000
O1 0.00039 0.00003 0.00140
O2 -0.00016 0.00009 0.00021
O3 -0.00031 -0.00281 -0.00082
O4 0.00003 0.00037 -0.00446
O5 -0.00043 0.00005 0.00126
O6 0.00026 -0.00047 0.00012
O7 -0.00012 0.00001 -0.00034
O8 -0.00089 -0.00026 0.00055
O9 -0.00033 -0.00001 0.00107
O10 0.00004 0.00040 0.00048
O11 0.00043 0.00040 0.00055
O12 0.00039 -0.00027 -0.00146
Na1 -0.00013 -0.00005 -0.00040
Na2 0.00032 0.00028 -0.00093
Na3 0.00035 0.00007 -0.00011
Na4 0.00054 -0.00024 0.00044
Na5 -0.00008 0.00003 -0.00014
Na6 0.00016 0.00183 0.00031
Ag1 -0.00335 0.00070 0.00224
Ag2 -0.00098 0.02606 -0.00033
Ag3 -0.00130 -0.00006 -0.00266
Ag4 -0.00047 -0.01639 -0.00039
Ag5 0.00075 0.00174 0.00119
Ag6 -0.00286 -0.00011 -0.00127
In1 -0.00103 -0.00011 -0.00194
In2 -0.00014 0.00152 -0.00039
In3 0.00023 -0.00007 -0.00430
In4 -0.00011 0.00032 -0.00067
In5 0.00096 0.00007 -0.00163
In6 0.00030 0.00011 -0.00069
Hg1 0.00113 -0.01416 0.00147
Hg2 -0.00159 0.00027 0.00715
Hg3 0.00249 -0.00020 0.00152
Hg4 -0.00006 0.00073 0.00067
Hg5 0.00593 0.00156 -0.00009
Hg6 -0.00037 -0.00142 0.00237

Ag2 moved by -0.00001 0.01500 0.00000
O1 0.00040 0.00003 0.00141
O2 -0.00018 -0.00017 0.00026
O3 -0.00015 0.00281 -0.00056
O4 0.00002 0.00037 -0.00449
O5 -0.00043 0.00005 0.00127
O6 0.00031 0.00046 0.00012
O7 -0.00020 0.00012 -0.00037
O8 -0.00088 -0.00027 0.00058
O9 -0.00033 0.00000 0.00108
O10 0.00000 -0.00041 0.00046
O11 0.00036 -0.00084 0.00070
O12 0.00038 -0.00026 -0.00145
Na1 -0.00014 -0.00004 -0.00041
Na2 0.00033 0.00028 -0.00096
Na3 0.00034 0.00007 -0.00012
Na4 0.00055 -0.00024 0.00043
Na5 -0.00007 0.00002 -0.00014
Na6 0.00026 -0.00165 0.00033
Ag1 -0.00337 0.00120 0.00227
Ag2 -0.00130 -0.02637 -0.00026
Ag3 -0.00125 -0.00187 -0.00264
Ag4 -0.00005 0.01693 -0.00030
Ag5 0.00052 -0.00044 0.00087
Ag6 -0.00284 0.00007 -0.00127
In1 -0.00102 -0.00011 -0.00196
In2 -0.00031 -0.00138 -0.00039
In3 0.00021 -0.00007 -0.00433
In4 -0.00010 -0.00043 -0.00063
In5 0.00097 0.00007 -0.00165
In6 0.00042 -0.00011 -0.00070
Hg1 0.00112 0.01012 0.00114
Hg2 -0.00163 0.00036 0.00707
Hg3 0.00265 0.00056 0.00158
Hg4 -0.00007 0.00106 0.00072
Hg5 0.00589 0.00137 -0.00012
Hg6 -0.00039 -0.00127 0.00245

Ag2 moved by -0.01473 0.00282 -0.00002
O1 0.00024 0.00003 0.00242
O2 0.00010 -0.00007 -0.00032
O3 -0.01015 0.00049 -0.02363
O4 -0.00004 0.00037 -0.00361
O5 -0.00035 0.00005 0.00231
O6 -0.00217 0.00008 0.00248
O7 0.00325 0.00008 -0.00112
O8 -0.00087 -0.00027 0.00143
O9 -0.00025 0.00000 0.00186
O10 0.00193 -0.00008 0.00180
O11 -0.00120 -0.00031 0.00095
O12 0.00042 -0.00026 -0.00061
Na1 0.00023 -0.00004 -0.00101
Na2 0.00034 0.00028 -0.00143
Na3 0.00028 0.00007 -0.00121
Na4 0.00048 -0.00024 -0.00002
Na5 -0.00037 0.00003 -0.00087
Na6 -0.01542 -0.00025 -0.00036
Ag1 -0.00373 0.00101 0.00187
Ag2 0.07535 -0.00503 0.02879
Ag3 -0.00095 -0.00112 -0.00431
Ag4 -0.03461 0.00346 -0.00475
Ag5 -0.00567 0.00055 -0.01578
Ag6 -0.00276 0.00004 -0.00146
In1 -0.00096 -0.00011 -0.00291
In2 0.00755 -0.00018 0.00468
In3 0.00028 -0.00007 -0.00541
In4 -0.00513 -0.00013 -0.00638
In5 0.00085 0.00007 -0.00270
In6 -0.00294 -0.00002 0.00038
Hg1 -0.00825 0.00006 0.01730
Hg2 -0.00143 0.00036 0.00665
Hg3 0.00266 0.00022 0.00199
Hg4 -0.00175 0.00084 0.00040
Hg5 0.00579 0.00147 0.00033
Hg6 -0.00076 -0.00136 0.00226

Ag2 moved by 0.01473 -0.00282 0.00002
O1 0.00056 0.00003 0.00039
O2 -0.00045 -0.00002 0.00079
O3 0.00974 -0.00043 0.02327
O4 0.00009 0.00037 -0.00534
O5 -0.00051 0.00005 0.00022
O6 0.00273 -0.00009 -0.00224
O7 -0.00358 0.00005 0.00039
O8 -0.00089 -0.00026 -0.00029
O9 -0.00041 -0.00001 0.00029
O10 -0.00189 0.00007 -0.00086
O11 0.00194 -0.00014 0.00037
O12 0.00035 -0.00026 -0.00228
Na1 -0.00051 -0.00005 0.00020
Na2 0.00032 0.00028 -0.00046
Na3 0.00041 0.00007 0.00098
Na4 0.00061 -0.00024 0.00089
Na5 0.00022 0.00003 0.00058
Na6 0.01650 0.00046 0.00118
Ag1 -0.00299 0.00089 0.00264
Ag2 -0.07671 0.00447 -0.03009
Ag3 -0.00159 -0.00080 -0.00099
Ag4 0.03309 -0.00251 0.00394
Ag5 0.00681 0.00070 0.01713
Ag6 -0.00294 -0.00008 -0.00108
In1 -0.00108 -0.00011 -0.00101
In2 -0.00797 0.00032 -0.00540
In3 0.00016 -0.00007 -0.00323
In4 0.00489 0.00002 0.00509
In5 0.00109 0.00007 -0.00059
In6 0.00367 0.00001 -0.00174
Hg1 0.01000 -0.00431 -0.01439
Hg2 -0.00181 0.00027 0.00757
Hg3 0.00248 0.00014 0.00111
Hg4 0.00164 0.00095 0.00094
Hg5 0.00604 0.00147 -0.00054
Hg6 -0.00001 -0.00134 0.00256

Ag2 moved by -0.00157 0.00115 -0.01487
O1 0.00006 0.00003 0.00526
O2 -0.00066 -0.00005 0.00180
O3 -0.02623 0.00005 -0.05841
O4 0.00017 0.00036 -0.00098
O5 -0.00031 0.00005 0.00505
O6 -0.00338 0.00004 0.00661
O7 0.00595 0.00007 -0.00414
O8 -0.00127 -0.00026 0.00387
O9 -0.00012 0.00000 0.00454
O10 0.00392 -0.00004 0.00478
O11 -0.00458 -0.00029 -0.00820
O12 0.00057 -0.00026 0.00166
Na1 0.00048 -0.00004 -0.00334
Na2 0.00052 0.00028 -0.00263
Na3 0.00014 0.00007 -0.00378
Na4 0.00033 -0.00024 -0.00134
Na5 -0.00047 0.00003 -0.00308
Na6 -0.00749 -0.00005 0.00802
Ag1 -0.00325 0.00098 0.00146
Ag2 0.03514 -0.00228 0.13384
Ag3 -0.00152 -0.00101 -0.00196
Ag4 -0.00827 0.00155 0.01152
Ag5 -0.02104 0.00077 -0.03662
Ag6 -0.00262 -0.00006 -0.00157
In1 -0.00111 -0.00011 -0.00590
In2 0.01727 -0.00008 -0.01523
In3 0.00043 -0.00007 -0.00853
In4 -0.01131 -0.00008 -0.01362
In5 0.00087 0.00007 -0.00554
In6 -0.00138 -0.00001 -0.00070
Hg1 0.02292 -0.00088 -0.02187
Hg2 -0.00197 0.00037 0.00604
Hg3 0.00277 0.00026 0.00067
Hg4 -0.00011 0.00083 0.00027
Hg5 0.00549 0.00142 -0.00011
Hg6 0.00001 -0.00138 0.00215

Ag2 moved by 0.00157 -0.00115 0.01487
O1 0.00074 0.00003 -0.00248
O2 0.00031 -0.00003 -0.00130
O3 0.02858 0.00004 0.06236
O4 -0.00013 0.00037 -0.00800
O5 -0.00056 0.00005 -0.00255
O6 0.00398 -0.00005 -0.00645
O7 -0.00637 0.00006 0.00341
O8 -0.00049 -0.00027 -0.00276
O9 -0.00055 0.00000 -0.00240
O10 -0.00390 0.00002 -0.00385
O11 0.00523 -0.00015 0.00966
O12 0.00020 -0.00026 -0.00457
Na1 -0.00077 -0.00005 0.00255
Na2 0.00013 0.00028 0.00075
Na3 0.00055 0.00007 0.00358
Na4 0.00076 -0.00024 0.00220
Na5 0.00033 0.00003 0.00281
Na6 0.00802 0.00023 -0.00744
Ag1 -0.00348 0.00093 0.00300
Ag2 -0.04015 0.00171 -0.13809
Ag3 -0.00102 -0.00092 -0.00339
Ag4 0.00905 -0.00096 -0.01194
Ag5 0.02084 0.00051 0.03627
Ag6 -0.00307 0.00001 -0.00098
In1 -0.00094 -0.00011 0.00200
In2 -0.01818 0.00024 0.01478
In3 0.00000 -0.00007 -0.00008
In4 0.01126 -0.00003 0.01254
In5 0.00107 0.00007 0.00226
In6 0.00220 0.00001 -0.00068
Hg1 -0.02029 -0.00302 0.02446
Hg2 -0.00126 0.00026 0.00819
Hg3 0.00236 0.00010 0.00242
Hg4 0.00000 0.00096 0.00111
Hg5 0.00632 0.00152 -0.00009
Hg6 -0.00078 -0.00131 0.00268

Ag3 moved by 0.00001 -0.01500 0.00000
O1 0.00039 0.00003 0.00139
O2 -0.00017 -0.00004 0.00023
O3 -0.00012 -0.00022 -0.00052
O4 0.00001 0.00041 -0.00447
O5 -0.00043 0.00005 0.00125
O6 0.00030 -0.00001 0.00009
O7 -0.00019 0.00009 -0.00035
O8 -0.00088 -0.00027 0.00053
O9 -0.00033 0.00000 0.00107
O10 0.00000 0.00000 0.00045
O11 0.00037 -0.00020 0.00065
O12 0.00040 -0.00029 -0.00145
Na1 -0.00014 -0.00004 -0.00039
Na2 0.00032 0.00030 -0.00094
Na3 0.00035 0.00007 -0.00010
Na4 0.00053 -0.00025 0.00042
Na5 -0.00008 0.00003 -0.00013
Na6 0.00028 0.00010 0.00037
Ag1 -0.00441 -0.00797 0.00202
Ag2 -0.00148 0.00075 -0.00094
Ag3 -0.00055 0.02808 -0.00202
Ag4 0.00029 0.00054 -0.00023
Ag5 0.00062 0.00005 0.00100
Ag6 -0.00279 -0.01337 -0.00136
In1 -0.00103 -0.00012 -0.00196
In2 -0.00028 0.00009 -0.00035
In3 0.00024 -0.00007 -0.00430
In4 -0.00008 -0.00005 -0.00062
In5 0.00095 0.00007 -0.00163
In6 0.00038 0.00001 -0.00068
Hg1 0.00098 -0.00965 0.00142
Hg2 -0.00152 0.00065 0.00714
Hg3 0.00263 -0.00025 0.00157
Hg4 -0.00006 0.00100 0.00074
Hg5 0.00583 0.00145 -0.00023
Hg6 -0.00036 -0.00096 0.00232

Ag3 moved by -0.00001 0.01500 0.00000
O1 0.00041 0.00003 0.00141
O2 -0.00018 -0.00005 0.00026
O3 -0.00012 0.00021 -0.00049
O4 0.00003 0.00032 -0.00449
O5 -0.00043 0.00005 0.00127
O6 0.00030 0.00000 0.00012
O7 -0.00018 0.00004 -0.00037
O8 -0.00088 -0.00026 0.00060
O9 -0.00034 0.00000 0.00108
O10 0.00001 -0.00002 0.00047
O11 0.00038 -0.00024 0.00068
O12 0.00036 -0.00023 -0.00145
Na1 -0.00014 -0.00004 -0.00041
Na2 0.00033 0.00026 -0.00095
Na3 0.00034 0.00007 -0.00012
Na4 0.00055 -0.00023 0.00045
Na5 -0.00007 0.00003 -0.00015
Na6 0.00025 0.00008 0.00029
Ag1 -0.00303 0.00988 0.00235
Ag2 -0.00149 -0.00106 -0.00098
Ag3 -0.00151 -0.03002 -0.00304
Ag4 0.00031 0.00000 -0.00032
Ag5 0.00058 0.00125 0.00097
Ag6 -0.00236 0.01332 -0.00198
In1 -0.00102 -0.00010 -0.00195
In2 -0.00029 0.00006 -0.00040
In3 0.00020 -0.00007 -0.00434
In4 -0.00011 -0.00006 -0.00066
In5 0.00099 0.00007 -0.00165
In6 0.00041 -0.00001 -0.00071
Hg1 0.00032 0.00561 0.00265
Hg2 -0.00171 -0.00003 0.00707
Hg3 0.00246 0.00061 0.00155
Hg4 0.00001 0.00080 0.00067
Hg5 0.00604 0.00149 0.00007
Hg6 -0.00042 -0.00173 0.00249

Ag3 moved by -0.01473 0.00282 -0.00002
O1 0.00038 0.00003 0.00124
O2 -0.00014 -0.00004 0.00002
O3 -0.00003 0.00004 -0.00021
O4 0.00008 0.00036 -0.00452
O5 -0.00045 0.00005 0.00106
O6 0.00017 0.00000 -0.00006
O7 0.00004 0.00006 -0.00077
O8 -0.00094 -0.00027 0.00039
O9 -0.00028 -0.00001 0.00087
O10 0.00010 -0.00001 0.00029
O11 -0.00003 -0.00024 0.00021
O12 0.00040 -0.00025 -0.00184
Na1 -0.00014 -0.00004 -0.00024
Na2 0.00040 0.00027 -0.00093
Na3 0.00035 0.00007 0.00004
Na4 0.00040 -0.00024 0.00052
Na5 -0.00008 0.00003 0.00002
Na6 -0.00013 0.00008 0.00020
Ag1 -0.02680 0.00214 -0.00254
Ag2 -0.00118 -0.00035 -0.00125
Ag3 0.04913 -0.00603 -0.01892
Ag4 0.00149 0.00022 0.00013
Ag5 -0.00128 0.00080 0.00216
Ag6 -0.00989 0.00211 0.01540
In1 -0.00114 -0.00011 -0.00176
In2 -0.00002 0.00006 -0.00014
In3 0.00028 -0.00007 -0.00412
In4 -0.00029 -0.00006 -0.00062
In5 0.00102 0.00007 -0.00137
In6 0.00033 0.00000 -0.00036
Hg1 -0.00206 -0.00011 0.01442
Hg2 -0.00153 0.00030 0.00724
Hg3 -0.01316 0.00053 0.00057
Hg4 -0.00014 0.00079 -0.00132
Hg5 0.00641 0.00136 -0.00516
Hg6 -0.00128 -0.00154 0.00136

Ag3 moved by 0.01473 -0.00282 0.00002
O1 0.00042 0.00003 0.00156
O2 -0.00022 -0.00004 0.00048
O3 -0.00022 -0.00005 -0.00082
O4 -0.00002 0.00038 -0.00444
O5 -0.00041 0.00005 0.00146
O6 0.00044 -0.00001 0.00028
O7 -0.00042 0.00007 0.00005
O8 -0.00082 -0.00027 0.00074
O9 -0.00038 0.00000 0.00128
O10 -0.00009 -0.00001 0.00063
O11 0.00078 -0.00020 0.00113
O12 0.00036 -0.00027 -0.00107
Na1 -0.00014 -0.00004 -0.00056
Na2 0.00025 0.00028 -0.00096
Na3 0.00034 0.00007 -0.00026
Na4 0.00070 -0.00024 0.00034
Na5 -0.00007 0.00003 -0.00030
Na6 0.00065 0.00009 0.00046
Ag1 0.01857 -0.00001 0.00675
Ag2 -0.00181 0.00004 -0.00066
Ag3 -0.05147 0.00394 0.01418
Ag4 -0.00088 0.00032 -0.00069
Ag5 0.00250 0.00049 -0.00018
Ag6 0.00429 -0.00235 -0.01852
In1 -0.00091 -0.00011 -0.00213
In2 -0.00056 0.00008 -0.00063
In3 0.00015 -0.00007 -0.00450
In4 0.00010 -0.00005 -0.00067
In5 0.00092 0.00007 -0.00190
In6 0.00046 0.00000 -0.00104
Hg1 0.00371 -0.00381 -0.01059
Hg2 -0.00170 0.00033 0.00698
Hg3 0.01946 -0.00015 0.00250
Hg4 0.00005 0.00100 0.00278
Hg5 0.00546 0.00156 0.00489
Hg6 0.00050 -0.00115 0.00345

Ag3 moved by -0.00157 0.00115 -0.01487
O1 0.00046 0.00003 0.00128
O2 -0.00023 -0.00004 0.00017
O3 -0.00005 0.00002 -0.00169
O4 0.00036 0.00037 -0.00440
O5 -0.00065 0.00005 0.00109
O6 0.00051 0.00000 -0.00017
O7 -0.00015 0.00006 -0.00079
O8 -0.00142 -0.00026 0.00091
O9 -0.00019 -0.00001 0.00073
O10 -0.00012 0.00000 0.00018
O11 -0.00008 -0.00023 0.00107
O12 0.00047 -0.00026 -0.00283
Na1 -0.00020 -0.00004 -0.00025
Na2 0.00144 0.00028 -0.00079
Na3 0.00034 0.00007 0.00007
Na4 -0.00039 -0.00025 0.00037
Na5 -0.00002 0.00003 0.00007
Na6 0.00008 0.00008 -0.00054
Ag1 -0.00849 0.00149 0.00542
Ag2 -0.00313 -0.00024 -0.00010
Ag3 -0.01258 -0.00269 0.04815
Ag4 0.00206 0.00025 -0.00001
Ag5 0.00073 0.00081 0.00137
Ag6 0.01350 0.00133 -0.01989
In1 -0.00156 -0.00011 -0.00176
In2 -0.00080 0.00007 -0.00047
In3 0.00016 -0.00007 -0.00440
In4 0.00005 -0.00006 -0.00025
In5 0.00159 0.00007 -0.00108
In6 0.00077 0.00000 -0.00038
Hg1 0.01483 -0.00224 -0.01555
Hg2 -0.00206 0.00025 0.00609
Hg3 0.00246 0.00026 0.00402
Hg4 -0.00574 0.00097 -0.00112
Hg5 -0.00129 0.00144 -0.01693
Hg6 -0.00068 -0.00141 0.00241

Ag3 moved by 0.00157 -0.00115 0.01487
O1 0.00034 0.00003 0.00152
O2 -0.00012 -0.00004 0.00032
O3 -0.00019 -0.00003 0.00066
O4 -0.00031 0.00037 -0.00457
O5 -0.00021 0.00005 0.00143
O6 0.00010 -0.00001 0.00038
O7 -0.00023 0.00007 0.00006
O8 -0.00034 -0.00027 0.00022
O9 -0.00047 0.00000 0.00141
O10 0.00013 -0.00001 0.00074
O11 0.00084 -0.00021 0.00026
O12 0.00029 -0.00027 -0.00007
Na1 -0.00008 -0.00004 -0.00055
Na2 -0.00079 0.00028 -0.00111
Na3 0.00034 0.00007 -0.00029
Na4 0.00149 -0.00024 0.00048
Na5 -0.00013 0.00003 -0.00034
Na6 0.00046 0.00009 0.00122
Ag1 0.00179 0.00043 -0.00086
Ag2 0.00016 -0.00007 -0.00182
Ag3 0.01016 0.00067 -0.05262
Ag4 -0.00147 0.00029 -0.00056
Ag5 0.00048 0.00048 0.00059
Ag6 -0.01835 -0.00124 0.01662
In1 -0.00048 -0.00011 -0.00214
In2 0.00021 0.00007 -0.00028
In3 0.00027 -0.00007 -0.00423
In4 -0.00023 -0.00005 -0.00101
In5 0.00035 0.00007 -0.00221
In6 0.00002 0.00000 -0.00100
Hg1 -0.01390 -0.00184 0.01985
Hg2 -0.00118 0.00038 0.00810
Hg3 0.00262 0.00010 -0.00096
Hg4 0.00584 0.00082 0.00261
Hg5 0.01270 0.00148 0.01573
Hg6 -0.00011 -0.00129 0.00243

Ag4 moved by 0.00001 -0.01500 0.00000
O1 0.00040 0.00003 0.00141
O2 -0.00018 -0.00045 0.00025
O3 -0.00010 -0.00048 -0.00050
O4 0.00002 0.00037 -0.00448
O5 -0.00043 0.00005 0.00126
O6 0.00031 0.00020 0.00012
O7 -0.00018 0.00046 -0.00038
O8 -0.00088 -0.00027 0.00057
O9 -0.00033 -0.00001 0.00108
O10 0.00001 0.00005 0.00046
O11 0.00032 -0.00206 0.00007
O12 0.00039 -0.00026 -0.00145
Na1 -0.00014 -0.00005 -0.00041
Na2 0.00034 0.00028 -0.00095
Na3 0.00034 0.00007 -0.00011
Na4 0.00053 -0.00024 0.00042
Na5 -0.00007 0.00002 -0.00014
Na6 0.00028 0.00053 0.00031
Ag1 -0.00339 0.00123 0.00230
Ag2 -0.00104 -0.01682 -0.00089
Ag3 -0.00127 -0.00069 -0.00265
Ag4 -0.00009 0.03349 0.00154
Ag5 0.00092 -0.00654 0.00010
Ag6 -0.00282 0.00000 -0.00122
In1 -0.00103 -0.00011 -0.00196
In2 -0.00028 0.00004 -0.00038
In3 0.00022 -0.00007 -0.00432
In4 -0.00011 -0.00001 -0.00063
In5 0.00097 0.00007 -0.00164
In6 0.00043 0.00023 -0.00071
Hg1 0.00086 -0.00249 0.00168
Hg2 -0.00161 0.00034 0.00710
Hg3 0.00264 0.00049 0.00159
Hg4 -0.00053 -0.00746 0.00021
Hg5 0.00593 0.00133 -0.00010
Hg6 -0.00044 -0.00128 0.00247

Ag4 moved by -0.00001 0.01500 0.00000
O1 0.00040 0.00003 0.00140
O2 -0.00018 0.00036 0.00026
O3 -0.00011 0.00048 -0.00052
O4 0.00003 0.00036 -0.00447
O5 -0.00043 0.00005 0.00126
O6 0.00031 -0.00021 0.00011
O7 -0.00019 -0.00033 -0.00037
O8 -0.00088 -0.00026 0.00056
O9 -0.00033 0.00000 0.00108
O10 0.00000 -0.00007 0.00046
O11 0.00038 0.00161 0.00080
O12 0.00038 -0.00027 -0.00144
Na1 -0.00014 -0.00004 -0.00041
Na2 0.00031 0.00028 -0.00094
Na3 0.00034 0.00007 -0.00011
Na4 0.00056 -0.00024 0.00044
Na5 -0.00007 0.00003 -0.00014
Na6 0.00026 -0.00035 0.00035
Ag1 -0.00334 0.00067 0.00219
Ag2 -0.00075 0.01650 -0.00088
Ag3 -0.00128 -0.00124 -0.00265
Ag4 -0.00008 -0.03292 -0.00060
Ag5 0.00057 0.00784 0.00129
Ag6 -0.00288 -0.00005 -0.00131
In1 -0.00102 -0.00011 -0.00194
In2 -0.00031 0.00010 -0.00039
In3 0.00022 -0.00007 -0.00431
In4 -0.00010 -0.00010 -0.00065
In5 0.00096 0.00007 -0.00163
In6 0.00041 -0.00023 -0.00070
Hg1 0.00078 -0.00155 0.00180
Hg2 -0.00162 0.00029 0.00711
Hg3 0.00251 -0.00013 0.00152
Hg4 -0.00028 0.00924 0.00058
Hg5 0.00589 0.00161 -0.00011
Hg6 -0.00034 -0.00142 0.00236

Ag4 moved by -0.01473 0.00282 -0.00002
O1 0.00042 0.00003 0.00140
O2 -0.00072 0.00003 0.00063
O3 -0.00105 0.00007 -0.00117
O4 0.00000 0.00036 -0.00455
O5 -0.00041 0.00005 0.00117
O6 0.00042 -0.00004 0.00009
O7 0.00034 -0.00001 -0.00139
O8 -0.00080 -0.00027 0.00048
O9 -0.00038 0.00000 0.00106
O10 0.00019 -0.00002 0.00003
O11 -0.00064 0.00010 -0.00891
O12 0.00034 -0.00026 -0.00149
Na1 -0.00016 -0.00004 -0.00045
Na2 0.00029 0.00028 -0.00095
Na3 0.00026 0.00007 -0.00007
Na4 0.00058 -0.00024 0.00040
Na5 0.00002 0.00003 -0.00006
Na6 -0.00463 0.00001 0.00093
Ag1 -0.00320 0.00090 0.00182
Ag2 -0.03428 0.00256 -0.00583
Ag3 -0.00010 -0.00103 -0.00102
Ag4 0.05909 -0.00583 0.01799
Ag5 0.00129 0.00213 0.00809
Ag6 -0.00285 0.00002 -0.00155
In1 -0.00098 -0.00011 -0.00190
In2 -0.00125 0.00008 -0.00210
In3 0.00018 -0.00007 -0.00426
In4 -0.00132 -0.00006 -0.00038
In5 0.00097 0.00007 -0.00158
In6 0.00184 -0.00004 0.00191
Hg1 -0.00090 -0.00199 0.00296
Hg2 -0.00159 0.00027 0.00688
Hg3 0.00219 0.00011 0.00182
Hg4 -0.01849 0.00259 -0.01301
Hg5 0.00609 0.00149 0.00035
Hg6 -0.00078 -0.00124 0.00264

Ag4 moved by 0.01473 -0.00282 0.00002
O1 0.00038 0.00003 0.00142
O2 0.00034 -0.00012 -0.00011
O3 0.00086 -0.00009 0.00017
O4 0.00005 0.00037 -0.00440
O5 -0.00045 0.00005 0.00136
O6 0.00021 0.00003 0.00015
O7 -0.00073 0.00013 0.00065
O8 -0.00096 -0.00027 0.00066
O9 -0.00029 -0.00001 0.00110
O10 -0.00017 0.00000 0.00090
O11 0.00130 -0.00053 0.00992
O12 0.00042 -0.00026 -0.00140
Na1 -0.00012 -0.00004 -0.00037
Na2 0.00037 0.00028 -0.00094
Na3 0.00042 0.00007 -0.00016
Na4 0.00051 -0.00024 0.00045
Na5 -0.00017 0.00002 -0.00023
Na6 0.00499 0.00016 -0.00022
Ag1 -0.00352 0.00100 0.00266
Ag2 0.03344 -0.00329 0.00419
Ag3 -0.00247 -0.00091 -0.00427
Ag4 -0.05967 0.00665 -0.01750
Ag5 -0.00006 -0.00092 -0.00638
Ag6 -0.00283 -0.00007 -0.00098
In1 -0.00107 -0.00011 -0.00202
In2 0.00061 0.00006 0.00132
In3 0.00026 -0.00007 -0.00439
In4 0.00112 -0.00005 -0.00088
In5 0.00097 0.00007 -0.00172
In6 -0.00099 0.00004 -0.00330
Hg1 0.00254 -0.00204 0.00049
Hg2 -0.00164 0.00036 0.00733
Hg3 0.00295 0.00025 0.00131
Hg4 0.01766 -0.00058 0.01355
Hg5 0.00574 0.00144 -0.00056
Hg6 0.00000 -0.00145 0.00219

Ag4 moved by -0.00157 0.00115 -0.01487
O1 0.00040 0.00003 0.00514
O2 -0.00330 -0.00001 0.00698
O3 0.00185 0.00003 -0.00992
O4 0.00027 0.00036 -0.00092
O5 -0.00041 0.00005 0.00452
O6 0.00530 -0.00002 0.00372
O7 -0.00633 0.00003 -0.00335
O8 -0.00122 -0.00026 0.00367
O9 -0.00038 0.00000 0.00481
O10 -0.00155 -0.00001 0.00197
O11 -0.00211 -0.00025 -0.04751
O12 0.00046 -0.00026 0.00142
Na1 -0.00045 -0.00005 -0.00399
Na2 0.00062 0.00028 -0.00261
Na3 0.00004 0.00007 -0.00285
Na4 0.00014 -0.00024 -0.00125
Na5 0.00055 0.00003 -0.00298
Na6 0.00197 0.00005 0.00597
Ag1 -0.00340 0.00090 0.00173
Ag2 -0.00957 0.00104 0.01061
Ag3 -0.00074 -0.00094 -0.00225
Ag4 0.02448 -0.00130 0.08891
Ag5 0.01169 0.00064 -0.01660
Ag6 -0.00285 -0.00004 -0.00158
In1 -0.00138 -0.00011 -0.00608
In2 -0.01406 0.00009 -0.01182
In3 0.00036 -0.00007 -0.00829
In4 0.00057 -0.00006 0.00068
In5 0.00121 0.00007 -0.00520
In6 0.01346 -0.00002 -0.00908
Hg1 0.00180 -0.00197 0.00173
Hg2 -0.00157 0.00035 0.00606
Hg3 0.00222 0.00013 -0.00054
Hg4 -0.02361 0.00135 -0.01358
Hg5 0.00587 0.00148 0.00004
Hg6 -0.00035 -0.00135 0.00240

Ag4 moved by 0.00157 -0.00115 0.01487
O1 0.00040 0.00003 -0.00237
O2 0.00296 -0.00008 -0.00657
O3 -0.00211 -0.00003 0.00901
O4 -0.00022 0.00037 -0.00808
O5 -0.00045 0.00005 -0.00204
O6 -0.00473 0.00001 -0.00353
O7 0.00602 0.00010 0.00269
O8 -0.00054 -0.00027 -0.00258
O9 -0.00028 -0.00001 -0.00270
O10 0.00158 0.00000 -0.00106
O11 0.00360 -0.00013 0.05359
O12 0.00030 -0.00026 -0.00436
Na1 0.00017 -0.00004 0.00322
Na2 0.00003 0.00028 0.00074
Na3 0.00065 0.00007 0.00265
Na4 0.00094 -0.00024 0.00213
Na5 -0.00071 0.00003 0.00273
Na6 -0.00144 0.00012 -0.00537
Ag1 -0.00331 0.00100 0.00275
Ag2 0.00644 -0.00139 -0.01271
Ag3 -0.00183 -0.00099 -0.00306
Ag4 -0.02414 0.00165 -0.09314
Ag5 -0.00988 0.00072 0.01767
Ag6 -0.00284 -0.00001 -0.00094
In1 -0.00067 -0.00011 0.00221
In2 0.01369 0.00005 0.01134
In3 0.00008 -0.00007 -0.00030
In4 -0.00076 -0.00005 -0.00196
In5 0.00072 0.00007 0.00195
In6 -0.01289 0.00003 0.00787
Hg1 -0.00016 -0.00206 0.00177
Hg2 -0.00166 0.00028 0.00816
Hg3 0.00291 0.00023 0.00359
Hg4 0.02256 0.00054 0.01450
Hg5 0.00596 0.00146 -0.00026
Hg6 -0.00041 -0.00134 0.00244

Ag5 moved by 0.00001 -0.01500 0.00000
O1 0.00040 0.00004 0.00141
O2 -0.00018 -0.00008 0.00026
O3 -0.00012 0.00058 -0.00056
O4 0.00004 0.00046 -0.00447
O5 -0.00043 0.00005 0.00127
O6 0.00032 0.00005 0.00011
O7 -0.00021 0.00009 -0.00037
O8 -0.00090 -0.00029 0.00059
O9 -0.00033 0.00000 0.00108
O10 0.00000 -0.00002 0.00046
O11 0.00038 -0.00096 0.00074
O12 0.00038 -0.00025 -0.00147
Na1 -0.00014 -0.00004 -0.00041
Na2 0.00035 0.00028 -0.00096
Na3 0.00034 0.00007 -0.00012
Na4 0.00053 -0.00027 0.00043
Na5 -0.00007 0.00003 -0.00014
Na6 0.00027 0.00009 0.00035
Ag1 -0.00292 -0.00769 0.00150
Ag2 -0.00140 0.00094 -0.00086
Ag3 -0.00123 -0.00157 -0.00254
Ag4 0.00035 -0.00692 -0.00060
Ag5 0.00036 0.02328 0.00202
Ag6 -0.00284 0.00061 -0.00127
In1 -0.00104 -0.00012 -0.00197
In2 -0.00032 0.00010 -0.00039
In3 0.00022 -0.00007 -0.00434
In4 -0.00009 -0.00009 -0.00063
In5 0.00098 0.00007 -0.00165
In6 0.00042 -0.00001 -0.00070
Hg1 0.00050 -0.00361 0.00164
Hg2 -0.00162 0.00081 0.00717
Hg3 0.00252 -0.00625 0.00136
Hg4 -0.00007 0.00019 0.00071
Hg5 0.00590 0.00137 -0.00018
Hg6 -0.00036 -0.00086 0.00251

Ag5 moved by -0.00001 0.01500 0.00000
O1 0.00040 0.00002 0.00139
O2 -0.00017 -0.00001 0.00023
O3 -0.00011 -0.00058 -0.00043
O4 0.00001 0.00027 -0.00450
O5 -0.00043 0.00005 0.00125
O6 0.00028 -0.00006 0.00010
O7 -0.00016 0.00003 -0.00035
O8 -0.00086 -0.00025 0.00054
O9 -0.00033 0.00000 0.00107
O10 0.00002 0.00000 0.00046
O11 0.00035 0.00052 0.00057
O12 0.00039 -0.00027 -0.00144
Na1 -0.00014 -0.00005 -0.00039
Na2 0.00030 0.00027 -0.00094
Na3 0.00034 0.00007 -0.00010
Na4 0.00056 -0.00021 0.00043
Na5 -0.00008 0.00003 -0.00013
Na6 0.00025 0.00009 0.00031
Ag1 -0.00344 0.00959 0.00242
Ag2 -0.00168 -0.00125 -0.00130
Ag3 -0.00131 -0.00036 -0.00277
Ag4 0.00001 0.00746 0.00064
Ag5 0.00097 -0.02198 0.00057
Ag6 -0.00285 -0.00065 -0.00125
In1 -0.00101 -0.00010 -0.00194
In2 -0.00025 0.00004 -0.00036
In3 0.00022 -0.00007 -0.00429
In4 -0.00010 -0.00002 -0.00065
In5 0.00095 0.00007 -0.00164
In6 0.00036 0.00000 -0.00068
Hg1 0.00142 -0.00043 0.00191
Hg2 -0.00161 -0.00018 0.00704
Hg3 0.00218 0.00661 0.00128
Hg4 0.00000 0.00161 0.00068
Hg5 0.00593 0.00156 -0.00003
Hg6 -0.00043 -0.00183 0.00232

Ag5 moved by -0.01473 0.00282 -0.00002
O1 0.00042 0.00003 0.00144
O2 -0.00024 -0.00003 0.00030
O3 0.00049 -0.00010 0.00105
O4 -0.00012 0.00035 -0.00467
O5 -0.00036 0.00005 0.00135
O6 0.00016 -0.00001 0.00025
O7 0.00028 0.00005 -0.00073
O8 -0.00078 -0.00026 0.00053
O9 -0.00043 0.00000 0.00119
O10 0.00020 -0.00001 0.00055
O11 -0.00044 -0.00004 0.00027
O12 0.00040 -0.00026 -0.00104
Na1 -0.00012 -0.00004 -0.00047
Na2 0.00008 0.00028 -0.00095
Na3 0.00032 0.00007 -0.00020
Na4 0.00078 -0.00024 0.00041
Na5 -0.00007 0.00003 -0.00021
Na6 -0.00076 0.00009 0.00042
Ag1 -0.00708 0.00277 0.01375
Ag2 -0.00770 -0.00024 -0.02087
Ag3 -0.00317 -0.00083 -0.00235
Ag4 0.00100 0.00185 0.01057
Ag5 0.05216 -0.00392 0.01091
Ag6 -0.00175 -0.00006 -0.00069
In1 -0.00078 -0.00011 -0.00199
In2 0.00012 0.00006 -0.00064
In3 0.00013 -0.00007 -0.00433
In4 -0.00055 -0.00005 -0.00101
In5 0.00082 0.00007 -0.00181
In6 0.00046 0.00000 -0.00037
Hg1 -0.01129 -0.00210 -0.00013
Hg2 -0.00141 0.00024 0.00706
Hg3 -0.00720 0.00151 -0.01456
Hg4 -0.01914 0.00099 0.00433
Hg5 0.00582 0.00143 0.00032
Hg6 -0.00025 -0.00149 0.00232

Ag5 moved by 0.01473 -0.00282 0.00002
O1 0.00039 0.00003 0.00136
O2 -0.00011 -0.00005 0.00019
O3 -0.00073 0.00009 -0.00204
O4 0.00016 0.00038 -0.00430
O5 -0.00050 0.00005 0.00117
O6 0.00044 0.00000 -0.00004
O7 -0.00065 0.00007 0.00001
O8 -0.00098 -0.00027 0.00060
O9 -0.00023 0.00000 0.00096
O10 -0.00018 -0.00001 0.00038
O11 0.00119 -0.00040 0.00104
O12 0.00037 -0.00026 -0.00186
Na1 -0.00016 -0.00004 -0.00033
Na2 0.00057 0.00028 -0.00094
Na3 0.00037 0.00007 -0.00002
Na4 0.00032 -0.00025 0.00045
Na5 -0.00008 0.00003 -0.00007
Na6 0.00127 0.00009 0.00024
Ag1 0.00043 -0.00101 -0.00971
Ag2 0.00478 -0.00005 0.01943
Ag3 0.00061 -0.00110 -0.00296
Ag4 -0.00035 -0.00121 -0.01085
Ag5 -0.05039 0.00516 -0.00915
Ag6 -0.00395 0.00001 -0.00186
In1 -0.00126 -0.00011 -0.00192
In2 -0.00069 0.00008 -0.00011
In3 0.00031 -0.00007 -0.00430
In4 0.00035 -0.00006 -0.00028
In5 0.00111 0.00007 -0.00147
In6 0.00032 0.00000 -0.00101
Hg1 0.01375 -0.00201 0.00384
Hg2 -0.00183 0.00039 0.00717
Hg3 0.01203 -0.00099 0.01704
Hg4 0.01782 0.00077 -0.00265
Hg5 0.00602 0.00150 -0.00054
Hg6 -0.00053 -0.00120 0.00252

Ag5 moved by -0.00157 0.00115 -0.01487
O1 0.00042 0.00003 0.00148
O2 0.00007 -0.00004 -0.00003
O3 0.00004 -0.00001 0.00241
O4 -0.00001 0.00037 -0.00450
O5 -0.00044 0.00005 0.00141
O6 -0.00022 -0.00001 0.00039
O7 0.00015 0.00006 0.00022
O8 -0.00079 -0.00027 0.00077
O9 -0.00032 -0.00001 0.00112
O10 0.00029 -0.00001 0.00078
O11 0.00138 -0.00017 -0.00172
O12 0.00029 -0.00026 -0.00135
Na1 -0.00007 -0.00004 -0.00040
Na2 0.00030 0.00028 -0.00117
Na3 0.00036 0.00007 -0.00024
Na4 0.00062 -0.00024 0.00022
Na5 -0.00016 0.00003 -0.00021
Na6 0.00002 0.00009 0.00012
Ag1 0.00850 0.00122 -0.01110
Ag2 -0.01801 -0.00007 -0.03665
Ag3 -0.00030 -0.00090 -0.00235
Ag4 0.00728 0.00023 -0.01659
Ag5 0.01593 -0.00043 0.07617
Ag6 -0.00193 -0.00005 -0.00064
In1 -0.00097 -0.00011 -0.00201
In2 0.00113 0.00007 -0.00018
In3 0.00012 -0.00007 -0.00444
In4 -0.00029 -0.00005 -0.00112
In5 0.00100 0.00007 -0.00179
In6 -0.00077 0.00000 -0.00108
Hg1 -0.00453 -0.00188 0.00545
Hg2 -0.00182 0.00031 0.00645
Hg3 -0.01515 0.00071 -0.01310
Hg4 0.00230 0.00107 0.00345
Hg5 0.00629 0.00137 0.00000
Hg6 -0.00073 -0.00139 0.00022

Ag5 moved by 0.00157 -0.00115 0.01487
O1 0.00038 0.00003 0.00133
O2 -0.00043 -0.00005 0.00052
O3 -0.00026 0.00000 -0.00340
O4 0.00005 0.00037 -0.00447
O5 -0.00041 0.00005 0.00112
O6 0.00082 0.00000 -0.00017
O7 -0.00052 0.00006 -0.00094
O8 -0.00097 -0.00026 0.00036
O9 -0.00034 0.00000 0.00104
O10 -0.00027 -0.00001 0.00015
O11 -0.00063 -0.00027 0.00308
O12 0.00047 -0.00027 -0.00154
Na1 -0.00021 -0.00005 -0.00041
Na2 0.00035 0.00028 -0.00072
Na3 0.00033 0.00007 0.00001
Na4 0.00048 -0.00024 0.00064
Na5 0.00001 0.00003 -0.00007
Na6 0.00050 0.00009 0.00054
Ag1 -0.01461 0.00074 0.01497
Ag2 0.01642 -0.00023 0.03704
Ag3 -0.00226 -0.00103 -0.00294
Ag4 -0.00729 0.00026 0.01694
Ag5 -0.01535 0.00164 -0.07616
Ag6 -0.00378 0.00000 -0.00192
In1 -0.00107 -0.00011 -0.00190
In2 -0.00170 0.00007 -0.00058
In3 0.00032 -0.00007 -0.00420
In4 0.00009 -0.00005 -0.00016
In5 0.00094 0.00007 -0.00151
In6 0.00155 0.00000 -0.00030
Hg1 0.00618 -0.00216 -0.00200
Hg2 -0.00142 0.00032 0.00779
Hg3 0.01945 -0.00026 0.01561
Hg4 -0.00232 0.00071 -0.00211
Hg5 0.00556 0.00156 -0.00021
Hg6 -0.00006 -0.00130 0.00455

Ag6 moved by 0.00001 -0.01500 0.00000
O1 0.00040 0.00005 0.00141
O2 -0.00017 -0.00005 0.00025
O3 -0.00013 0.00002 -0.00045
O4 0.00004 0.00072 -0.00447
O5 -0.00044 0.00005 0.00127
O6 0.00029 0.00000 0.00012
O7 -0.00016 0.00008 -0.00035
O8 -0.00091 -0.00030 0.00060
O9 -0.00033 -0.00002 0.00108
O10 0.00001 -0.00001 0.00048
O11 0.00035 -0.00029 0.00062
O12 0.00037 -0.00027 -0.00146
Na1 -0.00014 -0.00004 -0.00041
Na2 0.00034 0.00025 -0.00094
Na3 0.00034 0.00007 -0.00012
Na4 0.00055 -0.00025 0.00044
Na5 -0.00008 0.00003 -0.00015
Na6 0.00022 0.00006 0.00029
Ag1 -0.00333 0.00058 0.00230
Ag2 -0.00144 -0.00025 -0.00101
Ag3 -0.00185 -0.01431 -0.00196
Ag4 0.00036 0.00029 -0.00030
Ag5 0.00070 0.00128 0.00100
Ag6 -0.00361 0.03237 -0.00165
In1 -0.00103 -0.00014 -0.00196
In2 -0.00026 0.00007 -0.00038
In3 0.00021 -0.00006 -0.00435
In4 -0.00011 -0.00006 -0.00067
In5 0.00099 0.00007 -0.00165
In6 0.00038 -0.00001 -0.00070
Hg1 0.00092 -0.00202 0.00183
Hg2 -0.00117 -0.00398 0.00618
Hg3 0.00291 -0.00713 0.00175
Hg4 -0.00018 0.00046 0.00069
Hg5 0.00651 -0.00541 0.00014
Hg6 -0.00059 -0.00185 0.00253

Ag6 moved by -0.00001 0.01500 0.00000
O1 0.00039 0.00001 0.00140
O2 -0.00018 -0.00004 0.00024
O3 -0.00011 -0.00003 -0.00056
O4 0.00001 0.00001 -0.00448
O5 -0.00042 0.00005 0.00125
O6 0.00031 -0.00001 0.00009
O7 -0.00021 0.00004 -0.00037
O8 -0.00086 -0.00023 0.00053
O9 -0.00033 0.00001 0.00107
O10 0.00000 -0.00001 0.00045
O11 0.00039 -0.00015 0.00070
O12 0.00039 -0.00025 -0.00144
Na1 -0.00014 -0.00004 -0.00040
Na2 0.00031 0.00031 -0.00094
Na3 0.00034 0.00007 -0.00010
Na4 0.00055 -0.00023 0.00042
Na5 -0.00007 0.00003 -0.00013
Na6 0.00030 0.00011 0.00037
Ag1 -0.00341 0.00132 0.00220
Ag2 -0.00153 -0.00006 -0.00092
Ag3 -0.00127 0.01238 -0.00252
Ag4 0.00026 0.00025 -0.00026
Ag5 0.00053 0.00002 0.00097
Ag6 -0.00156 -0.03242 -0.00155
In1 -0.00102 -0.00008 -0.00195
In2 -0.00032 0.00008 -0.00037
In3 0.00023 -0.00008 -0.00429
In4 -0.00008 -0.00005 -0.00061
In5 0.00095 0.00007 -0.00164
In6 0.00041 0.00000 -0.00069
Hg1 0.00070 -0.00201 0.00168
Hg2 -0.00184 0.00460 0.00760
Hg3 0.00272 0.00749 0.00187
Hg4 0.00006 0.00133 0.00070
Hg5 0.00463 0.00835 -0.00060
Hg6 -0.00014 -0.00084 0.00228

Ag6 moved by -0.01473 0.00282 -0.00002
O1 0.00033 0.00003 0.00121
O2 -0.00011 -0.00004 -0.00002
O3 -0.00011 -0.00001 -0.00024
O4 -0.00014 0.00029 -0.00453
O5 -0.00035 0.00005 0.00103
O6 0.00015 -0.00001 -0.00004
O7 -0.00006 0.00006 -0.00051
O8 -0.00059 -0.00026 0.00004
O9 -0.00032 0.00000 0.00094
O10 0.00009 -0.00001 0.00031
O11 0.00036 -0.00022 0.00000
O12 0.00057 -0.00026 -0.00128
Na1 -0.00011 -0.00004 -0.00023
Na2 -0.00018 0.00028 -0.00097
Na3 0.00035 0.00007 0.00005
Na4 0.00063 -0.00024 -0.00040
Na5 -0.00011 0.00003 0.00001
Na6 0.00016 0.00009 0.00038
Ag1 -0.00482 0.00095 0.00294
Ag2 -0.00140 -0.00015 -0.00074
Ag3 -0.00840 0.00144 0.01405
Ag4 0.00029 0.00030 -0.00028
Ag5 0.00170 0.00053 0.00178
Ag6 0.04270 -0.00724 -0.00169
In1 -0.00088 -0.00011 -0.00181
In2 0.00001 0.00007 -0.00007
In3 0.00039 -0.00007 -0.00398
In4 -0.00017 -0.00005 -0.00051
In5 0.00063 0.00007 -0.00148
In6 0.00018 0.00000 -0.00050
Hg1 0.00043 -0.00194 0.00167
Hg2 -0.00252 0.00139 0.01594
Hg3 -0.00751 0.00147 -0.01325
Hg4 0.00009 0.00089 0.00085
Hg5 -0.01649 0.00375 -0.01162
Hg6 -0.00480 -0.00113 0.00295

Ag6 moved by 0.01473 -0.00282 0.00002
O1 0.00048 0.00003 0.00160
O2 -0.00024 -0.00004 0.00051
O3 -0.00013 0.00000 -0.00077
O4 0.00019 0.00044 -0.00444
O5 -0.00052 0.00005 0.00149
O6 0.00045 0.00000 0.00025
O7 -0.00031 0.00007 -0.00020
O8 -0.00118 -0.00027 0.00110
O9 -0.00034 -0.00001 0.00121
O10 -0.00007 -0.00001 0.00062
O11 0.00038 -0.00023 0.00131
O12 0.00019 -0.00026 -0.00163
Na1 -0.00017 -0.00004 -0.00057
Na2 0.00084 0.00027 -0.00093
Na3 0.00034 0.00007 -0.00027
Na4 0.00046 -0.00024 0.00125
Na5 -0.00004 0.00003 -0.00029
Na6 0.00037 0.00008 0.00028
Ag1 -0.00189 0.00095 0.00155
Ag2 -0.00156 -0.00017 -0.00119
Ag3 0.00575 -0.00317 -0.01879
Ag4 0.00032 0.00024 -0.00028
Ag5 -0.00047 0.00077 0.00018
Ag6 -0.04759 0.00696 -0.00107
In1 -0.00117 -0.00012 -0.00210
In2 -0.00058 0.00007 -0.00068
In3 0.00004 -0.00007 -0.00466
In4 -0.00002 -0.00005 -0.00077
In5 0.00131 0.00007 -0.00181
In6 0.00059 0.00000 -0.00089
Hg1 0.00121 -0.00210 0.00185
Hg2 -0.00073 -0.00086 -0.00203
Hg3 0.01292 -0.00127 0.01701
Hg4 -0.00021 0.00090 0.00052
Hg5 0.02702 -0.00051 0.01078
Hg6 0.00435 -0.00157 0.00184

Ag6 moved by -0.00157 0.00115 -0.01487
O1 0.00024 0.00003 0.00200
O2 -0.00021 -0.00005 0.00080
O3 -0.00016 -0.00001 -0.00017
O4 0.00025 0.00032 -0.00332
O5 -0.00040 0.00005 0.00173
O6 0.00034 -0.00001 0.00064
O7 -0.00027 0.00006 0.00025
O8 -0.00152 -0.00025 0.00076
O9 -0.00022 0.00000 0.00162
O10 -0.00003 -0.00001 0.00098
O11 0.00056 -0.00022 0.00122
O12 0.00073 -0.00026 -0.00112
Na1 -0.00015 -0.00004 -0.00086
Na2 0.00037 0.00029 -0.00062
Na3 0.00035 0.00007 -0.00055
Na4 -0.00019 -0.00024 -0.00038
Na5 -0.00008 0.00003 -0.00058
Na6 0.00040 0.00009 0.00001
Ag1 -0.00247 0.00099 0.00154
Ag2 -0.00166 -0.00015 -0.00122
Ag3 0.01479 0.00029 -0.02059
Ag4 0.00003 0.00032 -0.00056
Ag5 0.00132 0.00059 0.00165
Ag6 0.00154 -0.00260 0.04187
In1 -0.00135 -0.00011 -0.00282
In2 -0.00039 0.00007 -0.00099
In3 0.00055 -0.00007 -0.00485
In4 -0.00002 -0.00005 -0.00119
In5 0.00100 0.00007 -0.00205
In6 0.00043 0.00000 -0.00132
Hg1 0.00126 -0.00200 0.00133
Hg2 0.00529 -0.00002 -0.00222
Hg3 -0.01458 0.00070 -0.01218
Hg4 0.00033 0.00087 -0.00110
Hg5 -0.00684 0.00252 -0.00102
Hg6 0.00072 -0.00126 0.00334

Ag6 moved by 0.00157 -0.00115 0.01487
O1 0.00056 0.00003 0.00081
O2 -0.00014 -0.00004 -0.00031
O3 -0.00008 0.00000 -0.00083
O4 -0.00019 0.00041 -0.00564
O5 -0.00047 0.00005 0.00080
O6 0.00025 0.00000 -0.00042
O7 -0.00009 0.00007 -0.00096
O8 -0.00025 -0.00028 0.00039
O9 -0.00045 -0.00001 0.00053
O10 0.00004 -0.00001 -0.00005
O11 0.00018 -0.00022 0.00009
O12 0.00003 -0.00027 -0.00178
Na1 -0.00014 -0.00004 0.00006
Na2 0.00029 0.00027 -0.00128
Na3 0.00034 0.00007 0.00032
Na4 0.00126 -0.00024 0.00120
Na5 -0.00007 0.00003 0.00030
Na6 0.00012 0.00009 0.00065
Ag1 -0.00424 0.00091 0.00295
Ag2 -0.00129 -0.00016 -0.00072
Ag3 -0.01815 -0.00235 0.01602
Ag4 0.00059 0.00022 0.00001
Ag5 -0.00008 0.00070 0.00032
Ag6 -0.00739 0.00269 -0.04523
In1 -0.00070 -0.00011 -0.00110
In2 -0.00017 0.00007 0.00024
In3 -0.00012 -0.00007 -0.00380
In4 -0.00017 -0.00006 -0.00009
In5 0.00094 0.00007 -0.00125
In6 0.00035 0.00000 -0.00007
Hg1 0.00035 -0.00204 0.00220
Hg2 -0.00811 0.00067 0.01583
Hg3 0.02053 -0.00042 0.01590
Hg4 -0.00045 0.00093 0.00251
Hg5 0.01840 0.00046 0.00088
Hg6 -0.00151 -0.00143 0.00151

In1 moved by 0.00001 -0.01500 0.00000
O1 0.00023 -0.00537 0.00153
O2 -0.00018 -0.00013 0.00025
O3 -0.00012 0.00000 -0.00051
O4 0.00215 -0.09093 -0.00181
O5 -0.00041 0.00042 0.00125
O6 0.00030 -0.00004 0.00010
O7 -0.00019 0.00007 -0.00036
O8 -0.00090 0.00009 0.00056
O9 -0.00225 -0.05933 -0.00123
O10 0.00001 -0.00003 0.00046
O11 0.00037 -0.00022 0.00066
O12 0.00054 -0.00644 -0.00158
Na1 -0.00012 -0.00387 -0.00046
Na2 0.00033 0.00021 -0.00095
Na3 0.00034 0.00000 -0.00011
Na4 0.00053 -0.00568 0.00053
Na5 -0.00004 0.00136 -0.00009
Na6 0.00026 0.00009 0.00033
Ag1 -0.00336 0.00095 0.00225
Ag2 -0.00148 -0.00015 -0.00097
Ag3 -0.00128 -0.00097 -0.00265
Ag4 0.00031 0.00027 -0.00028
Ag5 0.00061 0.00064 0.00098
Ag6 -0.00285 -0.00005 -0.00127
In1 -0.00115 0.19104 -0.00245
In2 -0.00029 0.00007 -0.00038
In3 0.00037 -0.01154 -0.00429
In4 -0.00009 -0.00005 -0.00064
In5 0.00070 -0.00970 -0.00162
In6 0.00039 0.00000 -0.00070
Hg1 0.00082 -0.00202 0.00174
Hg2 -0.00161 0.00013 0.00712
Hg3 0.00257 0.00019 0.00156
Hg4 -0.00005 0.00089 0.00069
Hg5 0.00592 0.00148 -0.00010
Hg6 -0.00038 -0.00135 0.00241

In1 moved by -0.00001 0.01500 0.00000
O1 0.00014 0.00543 0.00158
O2 -0.00018 0.00004 0.00024
O3 -0.00012 0.00000 -0.00051
O4 0.00238 0.09167 -0.00143
O5 -0.00040 -0.00032 0.00126
O6 0.00030 0.00003 0.00010
O7 -0.00018 0.00006 -0.00036
O8 -0.00089 -0.00063 0.00057
O9 -0.00195 0.05931 -0.00085
O10 0.00001 0.00001 0.00047
O11 0.00037 -0.00022 0.00066
O12 0.00049 0.00592 -0.00155
Na1 -0.00012 0.00378 -0.00048
Na2 0.00033 0.00035 -0.00094
Na3 0.00034 0.00014 -0.00011
Na4 0.00054 0.00520 0.00051
Na5 -0.00005 -0.00130 -0.00011
Na6 0.00026 0.00009 0.00033
Ag1 -0.00336 0.00095 0.00225
Ag2 -0.00148 -0.00016 -0.00097
Ag3 -0.00128 -0.00096 -0.00266
Ag4 0.00031 0.00027 -0.00028
Ag5 0.00061 0.00066 0.00098
Ag6 -0.00285 0.00001 -0.00127
In1 -0.00179 -0.19126 -0.00321
In2 -0.00028 0.00007 -0.00037
In3 0.00051 0.01140 -0.00430
In4 -0.00010 -0.00005 -0.00064
In5 0.00080 0.00985 -0.00163
In6 0.00039 -0.00001 -0.00069
Hg1 0.00082 -0.00202 0.00175
Hg2 -0.00161 0.00050 0.00711
Hg3 0.00258 0.00018 0.00156
Hg4 -0.00005 0.00090 0.00069
Hg5 0.00591 0.00146 -0.00011
Hg6 -0.00039 -0.00134 0.00241

In1 moved by -0.01473 0.00282 -0.00002
O1 -0.04390 0.00115 0.02629
O2 -0.00462 -0.00003 0.00261
O3 0.00107 0.00000 -0.00034
O4 -0.05801 0.01656 -0.03322
O5 0.02934 -0.00002 0.00479
O6 0.00192 0.00000 -0.00445
O7 -0.00032 0.00006 0.00076
O8 0.02634 -0.00033 0.00549
O9 -0.05241 0.01166 -0.02733
O10 0.00279 0.00000 0.00465
O11 -0.00059 -0.00022 0.00114
O12 -0.02825 0.00087 0.00945
Na1 0.01081 0.00067 0.00977
Na2 -0.00612 0.00029 0.00214
Na3 -0.00729 0.00008 0.00201
Na4 0.01048 0.00080 0.01262
Na5 -0.00611 -0.00023 -0.01378
Na6 0.00011 0.00009 0.00000
Ag1 -0.00337 0.00095 0.00188
Ag2 -0.00142 -0.00016 -0.00107
Ag3 -0.00140 -0.00097 -0.00318
Ag4 0.00035 0.00027 -0.00065
Ag5 0.00085 0.00064 0.00100
Ag6 -0.00271 -0.00002 -0.00160
In1 0.29871 -0.03551 0.02870
In2 0.00216 0.00007 0.00161
In3 -0.08743 0.00190 -0.02077
In4 -0.00374 -0.00005 -0.00212
In5 -0.08455 0.00191 -0.01076
In6 0.00149 0.00000 -0.00348
Hg1 0.00064 -0.00198 0.00175
Hg2 -0.00282 0.00043 0.00261
Hg3 0.00275 0.00018 0.00191
Hg4 -0.00025 0.00087 0.00070
Hg5 0.00578 0.00144 -0.00141
Hg6 -0.00030 -0.00135 0.00228

In1 moved by 0.01473 -0.00282 0.00002
O1 0.04955 -0.00093 -0.02670
O2 0.00427 -0.00006 -0.00213
O3 -0.00131 -0.00001 -0.00064
O4 0.05830 -0.01750 0.02572
O5 -0.03015 0.00012 -0.00220
O6 -0.00131 -0.00001 0.00471
O7 -0.00006 0.00006 -0.00145
O8 -0.02813 -0.00020 -0.00450
O9 0.05127 -0.01037 0.02807
O10 -0.00280 -0.00001 -0.00369
O11 0.00134 -0.00022 0.00020
O12 0.02558 -0.00149 -0.00993
Na1 -0.01121 -0.00078 -0.01056
Na2 0.00675 0.00027 -0.00393
Na3 0.00798 0.00006 -0.00231
Na4 -0.00925 -0.00126 -0.01178
Na5 0.00602 0.00027 0.01338
Na6 0.00041 0.00009 0.00064
Ag1 -0.00336 0.00095 0.00261
Ag2 -0.00154 -0.00015 -0.00088
Ag3 -0.00116 -0.00096 -0.00213
Ag4 0.00026 0.00027 0.00008
Ag5 0.00037 0.00066 0.00096
Ag6 -0.00299 -0.00002 -0.00093
In1 -0.30212 0.03562 -0.03173
In2 -0.00275 0.00007 -0.00240
In3 0.08904 -0.00222 0.01225
In4 0.00355 -0.00005 0.00080
In5 0.08546 -0.00161 0.00743
In6 -0.00069 0.00000 0.00209
Hg1 0.00100 -0.00206 0.00174
Hg2 -0.00044 0.00020 0.01158
Hg3 0.00239 0.00018 0.00121
Hg4 0.00014 0.00092 0.00068
Hg5 0.00605 0.00149 0.00119
Hg6 -0.00048 -0.00134 0.00254

In1 moved by -0.00157 0.00115 -0.01487
O1 0.01150 0.00041 -0.04699
O2 -0.00181 -0.00003 0.01401
O3 0.00155 0.00001 0.00732
O4 -0.02942 0.00666 -0.09014
O5 0.00581 0.00003 -0.00998
O6 -0.00111 0.00000 0.00573
O7 0.00058 0.00006 0.00565
O8 0.00184 -0.00029 -0.01124
O9 -0.02336 0.00467 -0.07835
O10 0.00314 -0.00001 0.00762
O11 -0.00111 -0.00021 0.01047
O12 0.00188 0.00020 -0.04581
Na1 0.01239 0.00027 -0.02132
Na2 0.00093 0.00028 -0.00106
Na3 0.00078 0.00008 -0.00256
Na4 0.01170 0.00018 -0.02209
Na5 -0.01304 -0.00008 -0.01633
Na6 0.00006 0.00008 -0.00279
Ag1 -0.00350 0.00094 0.00248
Ag2 -0.00243 -0.00016 -0.00483
Ag3 -0.00111 -0.00097 -0.00253
Ag4 0.00038 0.00027 -0.00447
Ag5 0.00059 0.00063 0.00093
Ag6 -0.00268 -0.00003 -0.00218
In1 0.06123 -0.01423 0.23580
In2 0.00250 0.00007 -0.00984
In3 -0.02193 0.00080 0.04398
In4 -0.00232 -0.00006 -0.00837
In5 -0.01894 0.00083 0.04896
In6 -0.00019 -0.00001 -0.01144
Hg1 0.00114 -0.00197 0.00190
Hg2 -0.00295 0.00047 0.00220
Hg3 0.00239 0.00017 0.00190
Hg4 -0.00022 0.00085 0.00078
Hg5 0.00587 0.00143 0.00027
Hg6 -0.00012 -0.00137 0.00231

In1 moved by 0.00157 -0.00115 0.01487
O1 -0.00979 -0.00038 0.04946
O2 0.00145 -0.00005 -0.01338
O3 -0.00179 -0.00002 -0.00833
O4 0.03171 -0.00687 0.08284
O5 -0.00668 0.00008 0.01242
O6 0.00168 -0.00001 -0.00555
O7 -0.00092 0.00006 -0.00635
O8 -0.00358 -0.00024 0.01244
O9 0.02071 -0.00400 0.07897
O10 -0.00309 -0.00001 -0.00672
O11 0.00184 -0.00023 -0.00912
O12 -0.00197 -0.00071 0.04342
Na1 -0.01244 -0.00034 0.02029
Na2 -0.00028 0.00027 -0.00088
Na3 -0.00008 0.00007 0.00240
Na4 -0.01086 -0.00069 0.02328
Na5 0.01262 0.00013 0.01591
Na6 0.00045 0.00009 0.00344
Ag1 -0.00322 0.00096 0.00201
Ag2 -0.00053 -0.00016 0.00289
Ag3 -0.00145 -0.00096 -0.00277
Ag4 0.00023 0.00027 0.00391
Ag5 0.00062 0.00066 0.00103
Ag6 -0.00301 -0.00002 -0.00035
In1 -0.06328 0.01429 -0.23993
In2 -0.00301 0.00007 0.00906
In3 0.02206 -0.00095 -0.05274
In4 0.00212 -0.00005 0.00710
In5 0.02119 -0.00068 -0.05219
In6 0.00092 0.00000 0.01000
Hg1 0.00050 -0.00206 0.00160
Hg2 -0.00029 0.00016 0.01197
Hg3 0.00276 0.00019 0.00121
Hg4 0.00011 0.00093 0.00060
Hg5 0.00595 0.00150 -0.00047
Hg6 -0.00065 -0.00132 0.00250

In2 moved by 0.00001 -0.01500 0.00000
O1 0.00040 -0.00002 0.00140
O2 0.00003 -0.00618 0.00010
O3 -0.00025 -0.00429 -0.00042
O4 0.00002 0.00037 -0.00448
O5 -0.00043 0.00003 0.00126
O6 0.00176 -0.05835 0.00196
O7 -0.00018 0.00043 -0.00037
O8 -0.00088 -0.00026 0.00056
O9 -0.00033 -0.00005 0.00108
O10 -0.00003 0.00041 0.00046
O11 -0.00206 -0.08679 -0.00216
O12 0.00038 -0.00026 -0.00145
Na1 -0.00016 -0.00340 -0.00034
Na2 0.00033 0.00028 -0.00094
Na3 0.00033 0.00116 -0.00014
Na4 0.00054 -0.00024 0.00043
Na5 -0.00007 -0.00006 -0.00014
Na6 0.00026 0.00002 0.00033
Ag1 -0.00336 0.00096 0.00225
Ag2 -0.00146 0.00129 -0.00099
Ag3 -0.00128 -0.00095 -0.00266
Ag4 0.00031 0.00024 -0.00026
Ag5 0.00061 0.00068 0.00099
Ag6 -0.00285 -0.00003 -0.00126
In1 -0.00103 -0.00011 -0.00196
In2 0.00074 0.17645 0.00062
In3 0.00022 -0.00007 -0.00432
In4 0.00006 -0.01025 -0.00063
In5 0.00097 0.00007 -0.00165
In6 0.00015 -0.01065 -0.00069
Hg1 0.00082 -0.00199 0.00174
Hg2 -0.00161 0.00032 0.00711
Hg3 0.00258 0.00018 0.00155
Hg4 -0.00005 0.00095 0.00070
Hg5 0.00591 0.00147 -0.00010
Hg6 -0.00039 -0.00135 0.00241

In2 moved by -0.00001 0.01500 0.00000
O1 0.00040 0.00009 0.00140
O2 -0.00004 0.00610 0.00014
O3 -0.00041 0.00428 -0.00035
O4 0.00002 0.00037 -0.00448
O5 -0.00043 0.00007 0.00126
O6 0.00220 0.05835 0.00256
O7 -0.00016 -0.00031 -0.00036
O8 -0.00088 -0.00027 0.00057
O9 -0.00033 0.00004 0.00108
O10 -0.00002 -0.00043 0.00047
O11 -0.00170 0.08634 -0.00172
O12 0.00038 -0.00026 -0.00145
Na1 -0.00016 0.00331 -0.00035
Na2 0.00033 0.00028 -0.00095
Na3 0.00032 -0.00101 -0.00016
Na4 0.00055 -0.00024 0.00043
Na5 -0.00007 0.00011 -0.00014
Na6 0.00025 0.00015 0.00033
Ag1 -0.00336 0.00094 0.00225
Ag2 -0.00150 -0.00160 -0.00088
Ag3 -0.00127 -0.00098 -0.00265
Ag4 0.00030 0.00030 -0.00030
Ag5 0.00061 0.00062 0.00098
Ag6 -0.00285 -0.00002 -0.00127
In1 -0.00103 -0.00011 -0.00196
In2 -0.00004 -0.17631 -0.00057
In3 0.00022 -0.00008 -0.00432
In4 0.00021 0.01014 -0.00064
In5 0.00097 0.00007 -0.00165
In6 0.00023 0.01065 -0.00069
Hg1 0.00082 -0.00204 0.00175
Hg2 -0.00162 0.00031 0.00711
Hg3 0.00257 0.00018 0.00156
Hg4 -0.00005 0.00084 0.00069
Hg5 0.00591 0.00147 -0.00011
Hg6 -0.00038 -0.00134 0.00241

In2 moved by -0.01473 0.00282 -0.00002
O1 -0.00354 0.00004 0.00333
O2 -0.04179 0.00106 0.02475
O3 -0.04133 0.00088 0.00635
O4 -0.00103 0.00037 -0.00444
O5 0.00205 0.00005 0.00456
O6 -0.04711 0.01013 -0.02541
O7 0.02595 -0.00001 0.00374
O8 -0.00087 -0.00027 0.00131
O9 0.00128 0.00000 -0.00356
O10 0.02690 -0.00008 0.00293
O11 -0.05534 0.01675 -0.02330
O12 0.00128 -0.00026 -0.00168
Na1 0.01044 0.00060 0.00869
Na2 0.00010 0.00028 -0.00114
Na3 -0.00490 -0.00013 -0.01200
Na4 0.00072 -0.00024 0.00045
Na5 -0.00702 0.00004 0.00219
Na6 -0.00515 0.00010 0.00263
Ag1 -0.00356 0.00096 0.00191
Ag2 0.00623 -0.00033 0.01574
Ag3 -0.00101 -0.00096 -0.00318
Ag4 -0.00059 0.00029 -0.01392
Ag5 0.00100 0.00061 0.00232
Ag6 -0.00254 0.00001 -0.00141
In1 0.00144 -0.00011 0.00053
In2 0.29986 -0.03288 0.02687
In3 0.00100 -0.00007 -0.00634
In4 -0.08366 0.00168 -0.01101
In5 -0.00232 0.00007 -0.00247
In6 -0.08266 0.00201 -0.01137
Hg1 0.00033 -0.00207 0.00115
Hg2 -0.00153 0.00033 0.00685
Hg3 0.00259 0.00016 0.00186
Hg4 -0.00016 0.00085 0.00061
Hg5 0.00578 0.00149 0.00014
Hg6 -0.00086 -0.00134 0.00235

In2 moved by 0.01473 -0.00282 0.00002
O1 0.00433 0.00002 -0.00052
O2 0.03733 -0.00128 -0.02134
O3 0.04573 -0.00075 -0.01017
O4 0.00106 0.00036 -0.00455
O5 -0.00289 0.00005 -0.00208
O6 0.04808 -0.01138 0.02692
O7 -0.02626 0.00014 -0.00432
O8 -0.00088 -0.00027 -0.00021
O9 -0.00195 -0.00001 0.00565
O10 -0.02692 0.00006 -0.00208
O11 0.05568 -0.01554 0.02303
O12 -0.00051 -0.00026 -0.00125
Na1 -0.01060 -0.00067 -0.00950
Na2 0.00055 0.00028 -0.00073
Na3 0.00553 0.00028 0.01189
Na4 0.00038 -0.00024 0.00043
Na5 0.00686 0.00001 -0.00239
Na6 0.00569 0.00008 -0.00208
Ag1 -0.00316 0.00094 0.00259
Ag2 -0.00928 0.00003 -0.01772
Ag3 -0.00155 -0.00097 -0.00212
Ag4 0.00123 0.00026 0.01339
Ag5 0.00021 0.00069 -0.00040
Ag6 -0.00315 -0.00006 -0.00113
In1 -0.00346 -0.00011 -0.00439
In2 -0.30084 0.03255 -0.02760
In3 -0.00058 -0.00007 -0.00227
In4 0.08453 -0.00195 0.00985
In5 0.00424 0.00007 -0.00076
In6 0.08228 -0.00184 0.00997
Hg1 0.00131 -0.00197 0.00237
Hg2 -0.00171 0.00030 0.00738
Hg3 0.00255 0.00020 0.00125
Hg4 0.00005 0.00094 0.00077
Hg5 0.00605 0.00145 -0.00035
Hg6 0.00010 -0.00135 0.00249

In2 moved by -0.00157 0.00115 -0.01487
O1 -0.00084 0.00004 0.01514
O2 0.00570 0.00043 -0.04512
O3 0.01346 0.00027 -0.04486
O4 -0.00054 0.00035 0.00478
O5 0.00211 0.00005 0.00886
O6 -0.01795 0.00380 -0.07782
O7 0.00288 0.00003 -0.01493
O8 -0.00092 -0.00026 0.00851
O9 -0.00153 0.00000 0.00723
O10 0.00618 -0.00004 -0.01017
O11 -0.03654 0.00661 -0.07319
O12 0.00078 -0.00026 0.00548
Na1 0.01111 0.00021 -0.02112
Na2 0.00071 0.00028 -0.00514
Na3 -0.01129 -0.00001 -0.01593
Na4 -0.00004 -0.00024 -0.00379
Na5 0.00060 0.00003 -0.00313
Na6 0.00050 0.00010 0.00232
Ag1 -0.00358 0.00094 0.00239
Ag2 0.00450 -0.00026 -0.01479
Ag3 -0.00099 -0.00094 -0.00283
Ag4 -0.00152 0.00028 -0.01314
Ag5 0.00037 0.00063 0.00135
Ag6 -0.00251 -0.00003 -0.00193
In1 0.00125 -0.00011 -0.01136
In2 0.05914 -0.01291 0.22045
In3 -0.00100 -0.00007 -0.01613
In4 -0.02424 0.00072 0.04857
In5 0.00011 0.00007 -0.00964
In6 -0.01372 0.00082 0.04932
Hg1 0.00172 -0.00201 0.00080
Hg2 -0.00159 0.00040 0.00443
Hg3 0.00255 0.00016 0.00181
Hg4 -0.00012 0.00084 0.00067
Hg5 0.00578 0.00144 0.00055
Hg6 -0.00054 -0.00137 0.00234

In2 moved by 0.00157 -0.00115 0.01487
O1 0.00165 0.00002 -0.01245
O2 -0.00707 -0.00049 0.04613
O3 -0.01284 -0.00031 0.04365
O4 0.00061 0.00038 -0.01375
O5 -0.00300 0.00005 -0.00631
O6 0.02057 -0.00449 0.07985
O7 -0.00326 0.00009 0.01413
O8 -0.00086 -0.00027 -0.00739
O9 0.00089 -0.00001 -0.00504
O10 -0.00615 0.00002 0.01119
O11 0.03504 -0.00620 0.07319
O12 -0.00002 -0.00026 -0.00837
Na1 -0.01161 -0.00032 0.02053
Na2 -0.00006 0.00028 0.00326
Na3 0.01222 0.00016 0.01583
Na4 0.00113 -0.00024 0.00466
Na5 -0.00076 0.00002 0.00278
Na6 0.00003 0.00008 -0.00160
Ag1 -0.00314 0.00096 0.00210
Ag2 -0.00736 -0.00006 0.01273
Ag3 -0.00157 -0.00099 -0.00248
Ag4 0.00209 0.00027 0.01256
Ag5 0.00083 0.00067 0.00061
Ag6 -0.00319 -0.00002 -0.00060
In1 -0.00336 -0.00011 0.00745
In2 -0.05945 0.01291 -0.22204
In3 0.00149 -0.00007 0.00754
In4 0.02375 -0.00084 -0.04998
In5 0.00184 0.00007 0.00633
In6 0.01485 -0.00081 -0.05068
Hg1 -0.00007 -0.00202 0.00268
Hg2 -0.00164 0.00022 0.00978
Hg3 0.00260 0.00020 0.00130
Hg4 0.00001 0.00095 0.00070
Hg5 0.00604 0.00150 -0.00075
Hg6 -0.00023 -0.00132 0.00249

In3 moved by 0.00001 -0.01500 0.00000
O1 -0.00133 -0.05669 -0.00099
O2 -0.00017 -0.00006 0.00025
O3 -0.00012 0.00000 -0.00051
O4 0.00038 -0.00359 -0.00469
O5 -0.00054 -0.00638 0.00135
O6 0.00030 -0.00005 0.00011
O7 -0.00018 0.00006 -0.00036
O8 0.00080 -0.06095 0.00236
O9 -0.00032 0.00047 0.00106
O10 0.00000 -0.00005 0.00046
O11 0.00037 -0.00022 0.00066
O12 0.00036 0.00016 -0.00144
Na1 -0.00011 0.00112 -0.00036
Na2 0.00029 0.00283 -0.00100
Na3 0.00036 -0.00319 -0.00016
Na4 0.00055 -0.00028 0.00043
Na5 -0.00008 -0.00006 -0.00014
Na6 0.00026 0.00009 0.00033
Ag1 -0.00336 0.00095 0.00225
Ag2 -0.00148 -0.00016 -0.00097
Ag3 -0.00128 -0.00096 -0.00265
Ag4 0.00030 0.00027 -0.00028
Ag5 0.00061 0.00065 0.00098
Ag6 -0.00285 -0.00001 -0.00127
In1 -0.00134 -0.01158 -0.00196
In2 -0.00029 0.00008 -0.00038
In3 0.00021 0.14759 -0.00356
In4 -0.00009 -0.00005 -0.00064
In5 0.00112 -0.00928 -0.00165
In6 0.00039 0.00000 -0.00069
Hg1 0.00082 -0.00202 0.00174
Hg2 -0.00162 0.00011 0.00713
Hg3 0.00257 0.00018 0.00156
Hg4 -0.00006 0.00089 0.00069
Hg5 0.00591 0.00147 -0.00010
Hg6 -0.00039 -0.00133 0.00241

In3 moved by -0.00001 0.01500 0.00000
O1 -0.00103 0.05674 -0.00054
O2 -0.00017 -0.00003 0.00025
O3 -0.00012 -0.00001 -0.00051
O4 0.00024 0.00433 -0.00461
O5 -0.00060 0.00648 0.00139
O6 0.00030 0.00003 0.00011
O7 -0.00018 0.00007 -0.00036
O8 0.00124 0.06043 0.00288
O9 -0.00030 -0.00048 0.00107
O10 0.00001 0.00003 0.00045
O11 0.00037 -0.00022 0.00066
O12 0.00037 -0.00069 -0.00144
Na1 -0.00012 -0.00121 -0.00037
Na2 0.00028 -0.00227 -0.00102
Na3 0.00036 0.00334 -0.00017
Na4 0.00054 -0.00021 0.00043
Na5 -0.00008 0.00011 -0.00014
Na6 0.00026 0.00009 0.00033
Ag1 -0.00336 0.00095 0.00225
Ag2 -0.00148 -0.00016 -0.00097
Ag3 -0.00128 -0.00096 -0.00266
Ag4 0.00030 0.00027 -0.00028
Ag5 0.00061 0.00065 0.00098
Ag6 -0.00285 -0.00003 -0.00127
In1 -0.00121 0.01136 -0.00196
In2 -0.00029 0.00007 -0.00038
In3 -0.00057 -0.14773 -0.00455
In4 -0.00009 -0.00005 -0.00063
In5 0.00121 0.00942 -0.00167
In6 0.00039 0.00000 -0.00069
Hg1 0.00082 -0.00202 0.00175
Hg2 -0.00162 0.00052 0.00710
Hg3 0.00257 0.00018 0.00156
Hg4 -0.00005 0.00089 0.00069
Hg5 0.00591 0.00146 -0.00010
Hg6 -0.00038 -0.00136 0.00241

In3 moved by -0.01473 0.00282 -0.00002
O1 -0.04914 0.01114 -0.02431
O2 0.00222 -0.00004 0.00303
O3 -0.00111 0.00000 -0.00125
O4 -0.06466 0.00111 0.02369
O5 -0.02804 0.00133 0.01450
O6 -0.00363 0.00000 0.00124
O7 0.00081 0.00006 -0.00138
O8 -0.05414 0.01026 -0.02396
O9 0.02880 -0.00010 0.00476
O10 0.00163 0.00000 -0.00514
O11 0.00027 -0.00022 0.00089
O12 0.03020 -0.00034 0.00258
Na1 -0.00515 -0.00027 -0.01200
Na2 -0.00615 -0.00019 -0.01811
Na3 0.01085 0.00068 0.01016
Na4 -0.00514 -0.00024 0.00292
Na5 -0.00731 0.00004 0.00272
Na6 0.00032 0.00009 0.00070
Ag1 -0.00320 0.00095 0.00249
Ag2 -0.00142 -0.00014 -0.00078
Ag3 -0.00121 -0.00094 -0.00271
Ag4 0.00027 0.00027 -0.00015
Ag5 0.00052 0.00065 0.00089
Ag6 -0.00267 -0.00004 -0.00096
In1 -0.08985 0.00204 -0.01443
In2 0.00051 0.00007 -0.00172
In3 0.32142 -0.02722 0.02640
In4 0.00237 -0.00005 0.00284
In5 -0.08395 0.00168 -0.00965
In6 -0.00290 0.00000 -0.00083
Hg1 0.00115 -0.00205 0.00194
Hg2 0.00077 0.00025 0.01011
Hg3 0.00245 0.00019 0.00153
Hg4 -0.00016 0.00092 0.00062
Hg5 0.00583 0.00148 0.00036
Hg6 -0.00058 -0.00136 0.00300

In3 moved by 0.01473 -0.00282 0.00002
O1 0.04964 -0.00990 0.02592
O2 -0.00259 -0.00005 -0.00249
O3 0.00088 0.00000 0.00027
O4 0.05871 -0.00058 -0.02897
O5 0.03083 -0.00113 -0.01450
O6 0.00424 -0.00001 -0.00102
O7 -0.00118 0.00006 0.00069
O8 0.05303 -0.01218 0.02664
O9 -0.02941 0.00009 -0.00254
O10 -0.00160 -0.00001 0.00613
O11 0.00047 -0.00022 0.00046
O12 -0.02949 -0.00019 -0.00562
Na1 0.00494 0.00017 0.01109
Na2 0.00674 0.00075 0.01643
Na3 -0.01028 -0.00055 -0.01038
Na4 0.00621 -0.00024 -0.00194
Na5 0.00717 0.00001 -0.00308
Na6 0.00020 0.00009 -0.00006
Ag1 -0.00352 0.00096 0.00200
Ag2 -0.00154 -0.00017 -0.00117
Ag3 -0.00135 -0.00099 -0.00260
Ag4 0.00035 0.00027 -0.00042
Ag5 0.00070 0.00065 0.00107
Ag6 -0.00302 -0.00001 -0.00158
In1 0.08663 -0.00208 0.01043
In2 -0.00107 0.00007 0.00094
In3 -0.31880 0.02737 -0.03652
In4 -0.00259 -0.00006 -0.00416
In5 0.08698 -0.00169 0.00638
In6 0.00369 0.00000 -0.00060
Hg1 0.00049 -0.00198 0.00156
Hg2 -0.00399 0.00037 0.00405
Hg3 0.00269 0.00017 0.00159
Hg4 0.00005 0.00087 0.00077
Hg5 0.00599 0.00145 -0.00057
Hg6 -0.00019 -0.00133 0.00183

In3 moved by -0.00157 0.00115 -0.01487
O1 -0.01912 0.00448 -0.07956
O2 0.00190 -0.00004 0.00781
O3 0.00039 0.00001 0.00836
O4 0.02027 0.00065 -0.05088
O5 0.00167 0.00052 -0.04323
O6 -0.00061 0.00000 0.01327
O7 -0.00006 0.00006 0.00487
O8 -0.02639 0.00380 -0.07212
O9 0.00500 -0.00003 -0.01048
O10 -0.00125 0.00000 0.00570
O11 0.00058 -0.00021 0.00974
O12 0.00689 -0.00029 -0.01414
Na1 -0.01233 -0.00014 -0.01654
Na2 -0.01480 0.00010 -0.01855
Na3 0.01221 0.00034 -0.02026
Na4 0.00053 -0.00024 0.00047
Na5 0.00037 0.00003 -0.00260
Na6 0.00022 0.00008 -0.00264
Ag1 -0.00337 0.00094 0.00259
Ag2 -0.00257 -0.00015 -0.00506
Ag3 -0.00108 -0.00094 -0.00276
Ag4 0.00037 0.00027 -0.00426
Ag5 0.00058 0.00062 0.00085
Ag6 -0.00249 -0.00005 -0.00180
In1 -0.02698 0.00077 0.04691
In2 -0.00226 0.00007 -0.01215
In3 0.06569 -0.01090 0.21565
In4 0.00179 -0.00006 -0.00895
In5 -0.01421 0.00079 0.04801
In6 0.00067 0.00000 -0.00798
Hg1 0.00142 -0.00200 0.00208
Hg2 -0.00036 0.00041 0.00218
Hg3 0.00241 0.00018 0.00196
Hg4 -0.00037 0.00087 0.00075
Hg5 0.00565 0.00144 0.00023
Hg6 -0.00039 -0.00138 0.00255

In3 moved by 0.00157 -0.00115 0.01487
O1 0.01790 -0.00372 0.08038
O2 -0.00222 -0.00005 -0.00735
O3 -0.00065 -0.00002 -0.00936
O4 -0.02105 0.00012 0.04202
O5 -0.00167 -0.00045 0.04525
O6 0.00120 -0.00001 -0.01295
O7 -0.00031 0.00006 -0.00560
O8 0.02663 -0.00500 0.07455
O9 -0.00568 0.00003 0.01254
O10 0.00123 -0.00001 -0.00482
O11 0.00018 -0.00023 -0.00841
O12 -0.00611 -0.00023 0.01134
Na1 0.01181 0.00004 0.01559
Na2 0.01581 0.00047 0.01690
Na3 -0.01130 -0.00018 0.01982
Na4 0.00053 -0.00024 0.00033
Na5 -0.00051 0.00002 0.00239
Na6 0.00030 0.00009 0.00329
Ag1 -0.00335 0.00096 0.00191
Ag2 -0.00040 -0.00016 0.00312
Ag3 -0.00148 -0.00098 -0.00254
Ag4 0.00024 0.00027 0.00371
Ag5 0.00063 0.00067 0.00111
Ag6 -0.00320 0.00000 -0.00074
In1 0.02525 -0.00098 -0.05069
In2 0.00165 0.00007 0.01137
In3 -0.06562 0.01069 -0.22323
In4 -0.00192 -0.00005 0.00768
In5 0.01584 -0.00065 -0.05130
In6 0.00010 0.00000 0.00662
Hg1 0.00021 -0.00204 0.00142
Hg2 -0.00286 0.00022 0.01202
Hg3 0.00273 0.00018 0.00115
Hg4 0.00026 0.00092 0.00064
Hg5 0.00618 0.00149 -0.00042
Hg6 -0.00039 -0.00131 0.00227

In4 moved by 0.00001 -0.01500 0.00000
O1 0.00040 -0.00001 0.00141
O2 -0.00020 0.00038 0.00025
O3 -0.00194 -0.07373 -0.00299
O4 0.00002 0.00037 -0.00448
O5 -0.00043 -0.00004 0.00126
O6 0.00061 -0.00502 -0.00009
O7 -0.00038 -0.00531 -0.00021
O8 -0.00088 -0.00027 0.00057
O9 -0.00033 -0.00002 0.00107
O10 0.00184 -0.06788 0.00267
O11 0.00039 0.00015 0.00064
O12 0.00038 -0.00026 -0.00145
Na1 -0.00013 -0.00013 -0.00041
Na2 0.00033 0.00028 -0.00094
Na3 0.00032 -0.00377 -0.00004
Na4 0.00054 -0.00024 0.00043
Na5 -0.00010 0.00149 -0.00018
Na6 0.00028 -0.00407 0.00027
Ag1 -0.00336 0.00095 0.00225
Ag2 -0.00148 0.00022 -0.00096
Ag3 -0.00128 -0.00096 -0.00266
Ag4 0.00031 0.00031 -0.00027
Ag5 0.00061 0.00061 0.00098
Ag6 -0.00285 -0.00003 -0.00127
In1 -0.00102 -0.00011 -0.00196
In2 -0.00057 -0.01012 -0.00036
In3 0.00022 -0.00007 -0.00432
In4 -0.00007 0.17749 -0.00030
In5 0.00097 0.00008 -0.00164
In6 0.00057 -0.00984 -0.00070
Hg1 0.00082 -0.00198 0.00175
Hg2 -0.00161 0.00031 0.00711
Hg3 0.00258 0.00018 0.00155
Hg4 -0.00005 0.00090 0.00069
Hg5 0.00591 0.00147 -0.00010
Hg6 -0.00039 -0.00135 0.00241

In4 moved by -0.00001 0.01500 0.00000
O1 0.00040 0.00007 0.00141
O2 -0.00019 -0.00047 0.00025
O3 -0.00194 0.07372 -0.00294
O4 0.00002 0.00037 -0.00448
O5 -0.00043 0.00014 0.00126
O6 0.00048 0.00501 -0.00002
O7 -0.00046 0.00543 -0.00017
O8 -0.00088 -0.00026 0.00056
O9 -0.00033 0.00001 0.00107
O10 0.00201 0.06787 0.00293
O11 0.00040 -0.00059 0.00065
O12 0.00038 -0.00026 -0.00145
Na1 -0.00014 0.00004 -0.00040
Na2 0.00033 0.00028 -0.00095
Na3 0.00033 0.00391 -0.00005
Na4 0.00055 -0.00024 0.00043
Na5 -0.00011 -0.00144 -0.00019
Na6 0.00029 0.00424 0.00024
Ag1 -0.00336 0.00096 0.00224
Ag2 -0.00149 -0.00053 -0.00097
Ag3 -0.00128 -0.00097 -0.00265
Ag4 0.00030 0.00023 -0.00027
Ag5 0.00061 0.00068 0.00098
Ag6 -0.00285 -0.00002 -0.00127
In1 -0.00102 -0.00011 -0.00196
In2 -0.00042 0.01027 -0.00037
In3 0.00022 -0.00007 -0.00432
In4 -0.00028 -0.17761 -0.00064
In5 0.00097 0.00007 -0.00164
In6 0.00064 0.00984 -0.00071
Hg1 0.00082 -0.00205 0.00174
Hg2 -0.00161 0.00031 0.00711
Hg3 0.00257 0.00018 0.00156
Hg4 -0.00005 0.00089 0.00069
Hg5 0.00591 0.00146 -0.00010
Hg6 -0.00038 -0.00134 0.00242

In4 moved by -0.01473 0.00282 -0.00002
O1 0.00188 0.00004 -0.00291
O2 0.02979 -0.00012 0.00375
O3 -0.04824 0.01455 -0.02328
O4 0.00135 0.00037 -0.00408
O5 -0.00488 0.00007 0.00422
O6 -0.05811 0.00089 0.03251
O7 -0.04857 0.00118 0.02293
O8 -0.00195 -0.00026 0.00150
O9 0.00237 0.00000 0.00551
O10 -0.05368 0.01196 -0.02777
O11 0.02594 -0.00030 0.00427
O12 0.00035 -0.00026 0.00001
Na1 -0.00764 -0.00003 0.00166
Na2 0.00049 0.00028 -0.00149
Na3 0.01118 0.00081 0.00999
Na4 0.00031 -0.00024 -0.00014
Na5 -0.00658 -0.00025 -0.01434
Na6 0.00660 0.00087 0.01406
Ag1 -0.00342 0.00095 0.00262
Ag2 -0.00646 -0.00023 -0.01164
Ag3 -0.00147 -0.00095 -0.00249
Ag4 -0.00093 0.00025 0.00046
Ag5 0.00016 0.00066 0.00084
Ag6 -0.00293 -0.00004 -0.00119
In1 -0.00467 -0.00011 -0.00376
In2 -0.08494 0.00197 -0.01531
In3 0.00271 -0.00007 -0.00274
In4 0.32726 -0.03322 0.00725
In5 0.00199 0.00007 -0.00502
In6 -0.08627 0.00170 -0.00792
Hg1 0.00129 -0.00201 0.00181
Hg2 -0.00162 0.00033 0.00695
Hg3 0.00285 0.00018 0.00113
Hg4 0.00007 0.00089 0.00060
Hg5 0.00597 0.00146 -0.00021
Hg6 -0.00023 -0.00137 0.00223

In4 moved by 0.01473 -0.00282 0.00002
O1 -0.00109 0.00002 0.00567
O2 -0.03023 0.00004 -0.00331
O3 0.04778 -0.01320 0.02098
O4 -0.00131 0.00037 -0.00491
O5 0.00401 0.00003 -0.00168
O6 0.05334 -0.00108 -0.02881
O7 0.05310 -0.00089 -0.02719
O8 0.00018 -0.00027 -0.00039
O9 -0.00301 -0.00001 -0.00339
O10 0.05412 -0.01340 0.03010
O11 -0.02514 -0.00014 -0.00274
O12 0.00042 -0.00026 -0.00293
Na1 0.00736 -0.00006 -0.00239
Na2 0.00016 0.00028 -0.00039
Na3 -0.01038 -0.00064 -0.01022
Na4 0.00079 -0.00024 0.00102
Na5 0.00637 0.00031 0.01420
Na6 -0.00618 -0.00071 -0.01343
Ag1 -0.00330 0.00096 0.00188
Ag2 0.00355 -0.00007 0.00970
Ag3 -0.00109 -0.00098 -0.00281
Ag4 0.00151 0.00029 -0.00111
Ag5 0.00105 0.00063 0.00112
Ag6 -0.00277 -0.00001 -0.00134
In1 0.00262 -0.00011 -0.00011
In2 0.08324 -0.00166 0.01439
In3 -0.00226 -0.00007 -0.00586
In4 -0.32713 0.03318 -0.00863
In5 -0.00007 0.00007 0.00174
In6 0.08820 -0.00186 0.00650
Hg1 0.00034 -0.00203 0.00168
Hg2 -0.00161 0.00030 0.00727
Hg3 0.00230 0.00018 0.00198
Hg4 -0.00018 0.00090 0.00080
Hg5 0.00586 0.00148 0.00001
Hg6 -0.00054 -0.00132 0.00260

In4 moved by -0.00157 0.00115 -0.01487
O1 -0.00179 0.00003 0.00650
O2 0.00575 -0.00007 -0.01232
O3 -0.02430 0.00603 -0.07629
O4 0.00078 0.00035 0.00302
O5 -0.00147 0.00006 0.01460
O6 0.01163 0.00038 -0.04804
O7 0.01683 0.00044 -0.05468
O8 -0.00276 -0.00026 0.00849
O9 0.00298 0.00000 0.00807
O10 -0.02246 0.00467 -0.08121
O11 0.00372 -0.00024 -0.01306
O12 0.00153 -0.00026 0.00548
Na1 0.00041 -0.00004 -0.00224
Na2 0.00080 0.00028 -0.00498
Na3 0.01307 0.00037 -0.02052
Na4 -0.00023 -0.00024 -0.00348
Na5 -0.01379 -0.00009 -0.01620
Na6 0.01285 0.00044 -0.01696
Ag1 -0.00336 0.00093 0.00285
Ag2 -0.00781 -0.00020 -0.01459
Ag3 -0.00126 -0.00094 -0.00226
Ag4 0.00042 0.00027 0.00113
Ag5 0.00019 0.00066 0.00052
Ag6 -0.00273 -0.00006 -0.00183
In1 -0.00287 -0.00011 -0.00972
In2 -0.01968 0.00086 0.04849
In3 0.00400 -0.00007 -0.01282
In4 0.04227 -0.01353 0.24229
In5 -0.00107 0.00007 -0.01243
In6 -0.01979 0.00075 0.04984
Hg1 0.00166 -0.00197 0.00225
Hg2 -0.00162 0.00038 0.00487
Hg3 0.00242 0.00018 0.00164
Hg4 -0.00004 0.00089 0.00076
Hg5 0.00592 0.00142 0.00038
Hg6 -0.00021 -0.00136 0.00244

In4 moved by 0.00157 -0.00115 0.01487
O1 0.00263 0.00003 -0.00367
O2 -0.00608 -0.00001 0.01289
O3 0.02196 -0.00524 0.07344
O4 -0.00074 0.00038 -0.01200
O5 0.00062 0.00004 -0.01223
O6 -0.01192 -0.00035 0.04850
O7 -0.01602 -0.00036 0.05354
O8 0.00102 -0.00027 -0.00741
O9 -0.00368 -0.00001 -0.00591
O10 0.02456 -0.00545 0.08372
O11 -0.00299 -0.00020 0.01428
O12 -0.00079 -0.00026 -0.00842
Na1 -0.00071 -0.00005 0.00138
Na2 -0.00015 0.00028 0.00311
Na3 -0.01262 -0.00025 0.02053
Na4 0.00132 -0.00024 0.00437
Na5 0.01393 0.00014 0.01608
Na6 -0.01208 -0.00024 0.01738
Ag1 -0.00336 0.00097 0.00165
Ag2 0.00480 -0.00011 0.01262
Ag3 -0.00130 -0.00098 -0.00304
Ag4 0.00018 0.00027 -0.00163
Ag5 0.00102 0.00063 0.00142
Ag6 -0.00296 0.00001 -0.00071
In1 0.00084 -0.00011 0.00582
In2 0.01938 -0.00070 -0.04912
In3 -0.00363 -0.00007 0.00422
In4 -0.04292 0.01337 -0.24326
In5 0.00307 0.00008 0.00921
In6 0.02025 -0.00076 -0.05126
Hg1 -0.00002 -0.00206 0.00126
Hg2 -0.00161 0.00025 0.00935
Hg3 0.00272 0.00018 0.00147
Hg4 -0.00007 0.00090 0.00062
Hg5 0.00590 0.00151 -0.00060
Hg6 -0.00055 -0.00133 0.00239

In5 moved by 0.00001 -0.01500 0.00000
O1 0.00041 0.00044 0.00140
O2 -0.00018 -0.00009 0.00024
O3 -0.00012 0.00000 -0.00051
O4 0.00000 0.00081 -0.00447
O5 -0.00258 -0.07244 -0.00130
O6 0.00030 -0.00002 0.00011
O7 -0.00019 0.00006 -0.00036
O8 -0.00063 -0.00584 0.00038
O9 -0.00051 -0.00526 0.00120
O10 0.00001 -0.00010 0.00046
O11 0.00037 -0.00022 0.00066
O12 0.00170 -0.04766 0.00028
Na1 -0.00014 -0.00013 -0.00040
Na2 0.00030 -0.00399 -0.00087
Na3 0.00038 0.00145 -0.00006
Na4 0.00052 0.00132 0.00040
Na5 -0.00006 -0.00383 -0.00020
Na6 0.00026 0.00009 0.00033
Ag1 -0.00336 0.00095 0.00225
Ag2 -0.00148 -0.00016 -0.00097
Ag3 -0.00128 -0.00096 -0.00265
Ag4 0.00030 0.00027 -0.00028
Ag5 0.00061 0.00065 0.00098
Ag6 -0.00285 -0.00002 -0.00127
In1 -0.00086 -0.00989 -0.00197
In2 -0.00029 0.00007 -0.00037
In3 -0.00004 -0.00942 -0.00430
In4 -0.00009 -0.00005 -0.00064
In5 0.00183 0.15449 -0.00080
In6 0.00039 0.00000 -0.00069
Hg1 0.00082 -0.00202 0.00175
Hg2 -0.00161 0.00030 0.00711
Hg3 0.00257 0.00018 0.00156
Hg4 -0.00005 0.00089 0.00069
Hg5 0.00591 0.00147 -0.00011
Hg6 -0.00038 -0.00135 0.00242

In5 moved by -0.00001 0.01500 0.00000
O1 0.00043 -0.00038 0.00141
O2 -0.00018 0.00000 0.00024
O3 -0.00012 -0.00001 -0.00051
O4 0.00001 -0.00007 -0.00447
O5 -0.00236 0.07253 -0.00099
O6 0.00030 0.00001 0.00011
O7 -0.00019 0.00006 -0.00036
O8 -0.00069 0.00531 0.00042
O9 -0.00060 0.00525 0.00126
O10 0.00000 0.00009 0.00046
O11 0.00037 -0.00022 0.00066
O12 0.00193 0.04715 0.00061
Na1 -0.00015 0.00004 -0.00040
Na2 0.00030 0.00455 -0.00086
Na3 0.00037 -0.00131 -0.00007
Na4 0.00051 -0.00180 0.00039
Na5 -0.00005 0.00388 -0.00021
Na6 0.00026 0.00009 0.00033
Ag1 -0.00336 0.00095 0.00225
Ag2 -0.00148 -0.00016 -0.00097
Ag3 -0.00128 -0.00097 -0.00266
Ag4 0.00031 0.00027 -0.00028
Ag5 0.00061 0.00065 0.00098
Ag6 -0.00285 -0.00003 -0.00127
In1 -0.00076 0.00966 -0.00199
In2 -0.00029 0.00007 -0.00037
In3 0.00006 0.00928 -0.00431
In4 -0.00009 -0.00006 -0.00064
In5 0.00133 -0.15435 -0.00147
In6 0.00039 0.00000 -0.00069
Hg1 0.00082 -0.00202 0.00175
Hg2 -0.00161 0.00033 0.00711
Hg3 0.00258 0.00018 0.00155
Hg4 -0.00006 0.00090 0.00069
Hg5 0.00591 0.00146 -0.00010
Hg6 -0.00039 -0.00134 0.00241

In5 moved by -0.01473 0.00282 -0.00002
O1 0.02980 -0.00005 0.00474
O2 0.00154 -0.00004 -0.00507
O3 -0.00028 -0.00001 0.00007
O4 0.02825 0.00027 -0.00042
O5 -0.05733 0.01433 -0.03159
O6 0.00276 0.00000 0.00343
O7 -0.00111 0.00006 -0.00039
O8 -0.04981 0.00070 0.02447
O9 -0.04781 0.00109 0.02792
O10 -0.00461 0.00001 0.00220
O11 0.00144 -0.00022 -0.00007
O12 -0.04741 0.00800 -0.01958
Na1 -0.00774 -0.00003 0.00217
Na2 0.00854 0.00109 0.01058
Na3 -0.00592 -0.00019 -0.01350
Na4 -0.00624 -0.00053 -0.01301
Na5 0.01077 0.00075 0.01051
Na6 0.00035 0.00009 0.00026
Ag1 -0.00349 0.00096 0.00236
Ag2 -0.00161 -0.00016 -0.00107
Ag3 -0.00123 -0.00098 -0.00205
Ag4 0.00030 0.00027 -0.00004
Ag5 0.00046 0.00066 0.00102
Ag6 -0.00318 0.00000 -0.00121
In1 -0.08551 0.00157 -0.01280
In2 -0.00357 0.00007 -0.00092
In3 -0.08578 0.00169 -0.01011
In4 0.00094 -0.00005 -0.00281
In5 0.31840 -0.02886 0.00745
In6 0.00278 0.00000 0.00222
Hg1 0.00068 -0.00202 0.00156
Hg2 -0.00302 0.00033 0.00890
Hg3 0.00248 0.00017 0.00123
Hg4 0.00023 0.00089 0.00075
Hg5 0.00617 0.00147 0.00078
Hg6 -0.00025 -0.00132 0.00200

In5 moved by 0.01473 -0.00282 0.00002
O1 -0.02891 0.00011 -0.00186
O2 -0.00188 -0.00005 0.00560
O3 0.00003 0.00000 -0.00106
O4 -0.02826 0.00046 -0.00866
O5 0.05600 -0.01272 0.03262
O6 -0.00217 -0.00001 -0.00317
O7 0.00075 0.00006 -0.00031
O8 0.04348 -0.00139 -0.01998
O9 0.05200 -0.00093 -0.02919
O10 0.00463 -0.00003 -0.00129
O11 -0.00069 -0.00022 0.00142
O12 0.04855 -0.00960 0.01790
Na1 0.00745 -0.00006 -0.00305
Na2 -0.00778 -0.00051 -0.01245
Na3 0.00667 0.00033 0.01314
Na4 0.00730 0.00006 0.01403
Na5 -0.01104 -0.00071 -0.01077
Na6 0.00017 0.00009 0.00038
Ag1 -0.00323 0.00095 0.00214
Ag2 -0.00136 -0.00015 -0.00089
Ag3 -0.00132 -0.00095 -0.00326
Ag4 0.00030 0.00027 -0.00053
Ag5 0.00075 0.00063 0.00093
Ag6 -0.00251 -0.00004 -0.00133
In1 0.08449 -0.00195 0.00893
In2 0.00300 0.00007 0.00011
In3 0.08516 -0.00168 0.00154
In4 -0.00112 -0.00005 0.00151
In5 -0.31670 0.02855 -0.01044
In6 -0.00201 0.00000 -0.00365
Hg1 0.00097 -0.00201 0.00194
Hg2 -0.00018 0.00030 0.00532
Hg3 0.00266 0.00019 0.00189
Hg4 -0.00034 0.00090 0.00063
Hg5 0.00566 0.00146 -0.00099
Hg6 -0.00052 -0.00137 0.00283

In5 moved by -0.00157 0.00115 -0.01487
O1 0.00676 0.00001 -0.01081
O2 -0.00248 -0.00004 0.00526
O3 0.00211 0.00001 0.00747
O4 0.00629 0.00033 -0.01747
O5 -0.02852 0.00583 -0.08419
O6 0.00316 0.00000 0.00682
O7 -0.00130 0.00006 0.00581
O8 0.01093 0.00017 -0.05165
O9 0.01220 0.00036 -0.04796
O10 -0.00063 0.00000 0.01353
O11 0.00003 -0.00021 0.00861
O12 -0.01586 0.00288 -0.07454
Na1 0.00040 -0.00004 -0.00226
Na2 0.01353 0.00060 -0.02029
Na3 -0.01326 -0.00004 -0.01584
Na4 -0.01255 -0.00036 -0.01345
Na5 0.01242 0.00034 -0.02073
Na6 0.00016 0.00009 -0.00277
Ag1 -0.00344 0.00094 0.00273
Ag2 -0.00255 -0.00015 -0.00477
Ag3 -0.00101 -0.00096 -0.00206
Ag4 0.00038 0.00027 -0.00384
Ag5 0.00042 0.00064 0.00086
Ag6 -0.00272 -0.00003 -0.00168
In1 -0.01946 0.00064 0.04839
In2 -0.00149 0.00007 -0.00833
In3 -0.01687 0.00066 0.04557
In4 -0.00341 -0.00006 -0.01136
In5 0.04376 -0.01151 0.24222
In6 0.00497 0.00000 -0.00819
Hg1 0.00129 -0.00202 0.00192
Hg2 -0.00118 0.00036 0.00654
Hg3 0.00220 0.00017 0.00164
Hg4 -0.00006 0.00088 0.00079
Hg5 0.00610 0.00146 0.00154
Hg6 -0.00033 -0.00136 0.00248

In5 moved by 0.00157 -0.00115 0.01487
O1 -0.00598 0.00006 0.01354
O2 0.00210 -0.00005 -0.00479
O3 -0.00233 -0.00002 -0.00845
O4 -0.00623 0.00040 0.00860
O5 0.02553 -0.00494 0.08522
O6 -0.00253 -0.00001 -0.00661
O7 0.00092 0.00006 -0.00650
O8 -0.01391 -0.00066 0.05333
O9 -0.01178 -0.00041 0.04970
O10 0.00064 -0.00002 -0.01246
O11 0.00072 -0.00023 -0.00728
O12 0.01855 -0.00402 0.07347
Na1 -0.00067 -0.00005 0.00151
Na2 -0.01313 -0.00007 0.01864
Na3 0.01367 0.00018 0.01547
Na4 0.01388 -0.00012 0.01446
Na5 -0.01233 -0.00027 0.02022
Na6 0.00036 0.00009 0.00341
Ag1 -0.00328 0.00096 0.00177
Ag2 -0.00041 -0.00016 0.00282
Ag3 -0.00155 -0.00097 -0.00326
Ag4 0.00023 0.00027 0.00327
Ag5 0.00080 0.00065 0.00110
Ag6 -0.00298 -0.00002 -0.00086
In1 0.01711 -0.00087 -0.05238
In2 0.00091 0.00007 0.00757
In3 0.01761 -0.00079 -0.05420
In4 0.00317 -0.00005 0.01002
In5 -0.04144 0.01147 -0.24598
In6 -0.00412 0.00000 0.00678
Hg1 0.00034 -0.00202 0.00158
Hg2 -0.00205 0.00027 0.00765
Hg3 0.00295 0.00019 0.00148
Hg4 -0.00006 0.00091 0.00060
Hg5 0.00572 0.00147 -0.00178
Hg6 -0.00044 -0.00133 0.00235

In6 moved by 0.00001 -0.01500 0.00000
O1 0.00040 0.00001 0.00140
O2 0.00153 -0.06448 0.00232
O3 -0.00011 0.00046 -0.00051
O4 0.00002 0.00037 -0.00448
O5 -0.00043 0.00001 0.00127
O6 0.00027 0.00044 0.00011
O7 -0.00228 -0.06673 -0.00271
O8 -0.00088 -0.00027 0.00056
O9 -0.00033 -0.00008 0.00108
O10 0.00019 -0.00623 0.00033
O11 0.00017 -0.00395 0.00079
O12 0.00039 -0.00026 -0.00145
Na1 -0.00016 0.00123 -0.00043
Na2 0.00033 0.00028 -0.00094
Na3 0.00035 -0.00001 -0.00011
Na4 0.00054 -0.00024 0.00043
Na5 -0.00010 -0.00364 -0.00007
Na6 0.00030 0.00280 0.00040
Ag1 -0.00336 0.00095 0.00225
Ag2 -0.00148 -0.00005 -0.00097
Ag3 -0.00128 -0.00095 -0.00266
Ag4 0.00031 0.00050 -0.00028
Ag5 0.00061 0.00064 0.00098
Ag6 -0.00285 -0.00003 -0.00127
In1 -0.00103 -0.00011 -0.00195
In2 -0.00010 -0.01058 -0.00038
In3 0.00022 -0.00007 -0.00432
In4 -0.00034 -0.00990 -0.00062
In5 0.00097 0.00007 -0.00165
In6 0.00086 0.16027 -0.00053
Hg1 0.00082 -0.00201 0.00175
Hg2 -0.00161 0.00032 0.00712
Hg3 0.00257 0.00019 0.00155
Hg4 -0.00005 0.00092 0.00069
Hg5 0.00591 0.00147 -0.00010
Hg6 -0.00038 -0.00135 0.00241

In6 moved by -0.00001 0.01500 0.00000
O1 0.00040 0.00005 0.00140
O2 0.00181 0.06441 0.00269
O3 -0.00010 -0.00046 -0.00051
O4 0.00002 0.00036 -0.00449
O5 -0.00043 0.00010 0.00126
O6 0.00028 -0.00045 0.00011
O7 -0.00208 0.06685 -0.00245
O8 -0.00088 -0.00026 0.00056
O9 -0.00033 0.00007 0.00107
O10 0.00013 0.00622 0.00035
O11 0.00008 0.00351 0.00083
O12 0.00038 -0.00026 -0.00145
Na1 -0.00017 -0.00132 -0.00045
Na2 0.00033 0.00028 -0.00094
Na3 0.00035 0.00015 -0.00011
Na4 0.00055 -0.00024 0.00043
Na5 -0.00009 0.00369 -0.00008
Na6 0.00030 -0.00262 0.00039
Ag1 -0.00336 0.00095 0.00225
Ag2 -0.00149 -0.00026 -0.00096
Ag3 -0.00128 -0.00097 -0.00265
Ag4 0.00030 0.00004 -0.00025
Ag5 0.00061 0.00065 0.00098
Ag6 -0.00285 -0.00002 -0.00127
In1 -0.00102 -0.00012 -0.00195
In2 0.00001 0.01072 -0.00038
In3 0.00022 -0.00007 -0.00432
In4 -0.00026 0.00979 -0.00063
In5 0.00097 0.00007 -0.00164
In6 0.00035 -0.16028 -0.00122
Hg1 0.00082 -0.00203 0.00174
Hg2 -0.00162 0.00031 0.00711
Hg3 0.00257 0.00017 0.00156
Hg4 -0.00005 0.00087 0.00069
Hg5 0.00591 0.00146 -0.00010
Hg6 -0.00039 -0.00134 0.00242

In6 moved by -0.01473 0.00282 -0.00002
O1 0.00292 0.00003 0.00359
O2 -0.05227 0.01126 -0.03049
O3 0.02710 -0.00007 0.00842
O4 -0.00022 0.00037 -0.00502
O5 0.00119 0.00006 -0.00516
O6 0.02800 -0.00009 0.00314
O7 -0.05376 0.01326 -0.02804
O8 0.00019 -0.00027 -0.00120
O9 -0.00476 0.00001 0.00141
O10 -0.03367 0.00112 0.01871
O11 -0.04795 0.00057 0.01535
O12 -0.00052 -0.00026 -0.00270
Na1 -0.00589 -0.00028 -0.01190
Na2 0.00039 0.00028 -0.00017
Na3 -0.00704 0.00009 0.00327
Na4 0.00062 -0.00024 0.00100
Na5 0.01059 0.00073 0.01112
Na6 -0.00584 -0.00044 -0.01874
Ag1 -0.00311 0.00094 0.00225
Ag2 -0.00483 -0.00023 -0.00243
Ag3 -0.00135 -0.00098 -0.00227
Ag4 0.00170 0.00024 0.01258
Ag5 0.00068 0.00068 -0.00018
Ag6 -0.00306 -0.00004 -0.00120
In1 0.00005 -0.00011 -0.00263
In2 -0.08220 0.00192 -0.00579
In3 -0.00308 -0.00007 -0.00368
In4 -0.08788 0.00181 -0.01124
In5 0.00337 0.00007 0.00261
In6 0.31344 -0.02989 0.03444
Hg1 0.00078 -0.00200 0.00243
Hg2 -0.00171 0.00028 0.00749
Hg3 0.00231 0.00019 0.00173
Hg4 -0.00008 0.00093 0.00087
Hg5 0.00601 0.00146 -0.00027
Hg6 -0.00011 -0.00132 0.00270

In6 moved by 0.01473 -0.00282 0.00002
O1 -0.00210 0.00003 -0.00082
O2 0.05233 -0.01272 0.03239
O3 -0.02724 0.00007 -0.00925
O4 0.00027 0.00037 -0.00397
O5 -0.00206 0.00004 0.00764
O6 -0.02747 0.00008 -0.00298
O7 0.05285 -0.01167 0.02576
O8 -0.00195 -0.00027 0.00230
O9 0.00408 -0.00002 0.00075
O10 0.02983 -0.00125 -0.01510
O11 0.05353 -0.00085 -0.01736
O12 0.00128 -0.00026 -0.00021
Na1 0.00555 0.00020 0.01122
Na2 0.00026 0.00028 -0.00171
Na3 0.00772 0.00006 -0.00342
Na4 0.00047 -0.00024 -0.00013
Na5 -0.01062 -0.00066 -0.01142
Na6 0.00642 0.00060 0.01921
Ag1 -0.00361 0.00096 0.00225
Ag2 0.00181 -0.00008 0.00042
Ag3 -0.00121 -0.00095 -0.00303
Ag4 -0.00111 0.00031 -0.01320
Ag5 0.00052 0.00062 0.00213
Ag6 -0.00264 -0.00001 -0.00133
In1 -0.00211 -0.00011 -0.00127
In2 0.08276 -0.00194 0.00500
In3 0.00351 -0.00007 -0.00492
In4 0.08657 -0.00176 0.00991
In5 -0.00142 0.00007 -0.00587
In6 -0.31359 0.02973 -0.03490
Hg1 0.00087 -0.00204 0.00107
Hg2 -0.00152 0.00035 0.00674
Hg3 0.00284 0.00017 0.00138
Hg4 -0.00003 0.00086 0.00052
Hg5 0.00582 0.00147 0.00006
Hg6 -0.00065 -0.00137 0.00213

In6 moved by -0.00157 0.00115 -0.01487
O1 0.00260 0.00003 0.00795
O2 -0.02298 0.00433 -0.08128
O3 0.00644 -0.00004 -0.01284
O4 0.00134 0.00035 0.00308
O5 -0.00209 0.00005 0.00579
O6 0.00629 -0.00003 -0.01227
O7 -0.02951 0.00540 -0.07900
O8 -0.00149 -0.00026 0.00666
O9 -0.00116 0.00001 0.01347
O10 0.00310 0.00047 -0.04503
O11 0.01740 0.00004 -0.04510
O12 -0.00025 -0.00026 0.00537
Na1 -0.01275 -0.00014 -0.01548
Na2 0.00089 0.00028 -0.00444
Na3 0.00078 0.00008 -0.00178
Na4 -0.00012 -0.00024 -0.00334
Na5 0.01186 0.00031 -0.01969
Na6 -0.01573 -0.00014 -0.01969
Ag1 -0.00334 0.00093 0.00225
Ag2 -0.00076 -0.00015 -0.00121
Ag3 -0.00093 -0.00095 -0.00233
Ag4 0.00310 0.00024 -0.00767
Ag5 0.00094 0.00064 0.00042
Ag6 -0.00268 -0.00003 -0.00191
In1 -0.00368 -0.00011 -0.01242
In2 -0.02005 0.00089 0.05016
In3 -0.00023 -0.00007 -0.01154
In4 -0.01655 0.00071 0.04957
In5 0.00416 0.00007 -0.00898
In6 0.06859 -0.01190 0.22818
Hg1 0.00108 -0.00201 0.00200
Hg2 -0.00162 0.00037 0.00490
Hg3 0.00221 0.00017 0.00208
Hg4 -0.00037 0.00088 0.00099
Hg5 0.00591 0.00144 0.00052
Hg6 -0.00043 -0.00134 0.00260

In6 moved by 0.00157 -0.00115 0.01487
O1 -0.00184 0.00003 -0.00514
O2 0.02470 -0.00515 0.08340
O3 -0.00671 0.00003 0.01172
O4 -0.00131 0.00038 -0.01207
O5 0.00126 0.00005 -0.00325
O6 -0.00568 0.00002 0.01257
O7 0.02708 -0.00454 0.07695
O8 -0.00027 -0.00027 -0.00554
O9 0.00051 -0.00002 -0.01145
O10 -0.00398 -0.00047 0.04644
O11 -0.01554 -0.00052 0.04608
O12 0.00104 -0.00026 -0.00830
Na1 0.01273 0.00006 0.01482
Na2 -0.00024 0.00028 0.00256
Na3 -0.00010 0.00007 0.00150
Na4 0.00121 -0.00024 0.00422
Na5 -0.01225 -0.00028 0.01964
Na6 0.01587 0.00031 0.02004
Ag1 -0.00338 0.00097 0.00224
Ag2 -0.00219 -0.00016 -0.00066
Ag3 -0.00162 -0.00098 -0.00297
Ag4 -0.00248 0.00030 0.00710
Ag5 0.00028 0.00065 0.00152
Ag6 -0.00302 -0.00002 -0.00063
In1 0.00168 -0.00011 0.00857
In2 0.01917 -0.00075 -0.05096
In3 0.00068 -0.00007 0.00291
In4 0.01669 -0.00081 -0.05082
In5 -0.00228 0.00007 0.00571
In6 -0.06772 0.01194 -0.22998
Hg1 0.00055 -0.00202 0.00150
Hg2 -0.00161 0.00026 0.00931
Hg3 0.00293 0.00019 0.00103
Hg4 0.00025 0.00091 0.00041
Hg5 0.00592 0.00149 -0.00073
Hg6 -0.00034 -0.00135 0.00223

Hg1 moved by 0.00001 -0.01500 0.00000
O1 0.00041 0.00003 0.00138
O2 -0.00019 -0.00002 0.00023
O3 -0.00014 -0.00106 -0.00057
O4 0.00000 0.00039 -0.00455
O5 -0.00043 0.00005 0.00125
O6 0.00032 -0.00004 0.00009
O7 -0.00021 0.00007 -0.00037
O8 -0.00085 -0.00027 0.00057
O9 -0.00035 0.00000 0.00106
O10 0.00000 0.00002 0.00044
O11 0.00044 0.00000 0.00069
O12 0.00037 -0.00026 -0.00143
Na1 -0.00014 -0.00005 -0.00039
Na2 0.00031 0.00027 -0.00095
Na3 0.00034 0.00007 -0.00010
Na4 0.00060 -0.00022 0.00041
Na5 -0.00007 0.00003 -0.00012
Na6 0.00033 -0.00136 0.00038
Ag1 -0.00313 0.00230 0.00278
Ag2 -0.00190 -0.01230 -0.00034
Ag3 -0.00071 -0.00860 -0.00378
Ag4 0.00024 -0.00020 -0.00027
Ag5 0.00013 -0.00094 0.00101
Ag6 -0.00277 -0.00003 -0.00126
In1 -0.00098 -0.00011 -0.00191
In2 -0.00033 0.00010 -0.00036
In3 0.00018 -0.00007 -0.00429
In4 -0.00008 -0.00002 -0.00059
In5 0.00097 0.00007 -0.00164
In6 0.00041 0.00001 -0.00069
Hg1 0.00138 0.02151 0.00186
Hg2 -0.00182 0.00049 0.00690
Hg3 0.00254 0.00066 0.00147
Hg4 -0.00024 0.00001 0.00081
Hg5 0.00590 0.00127 0.00004
Hg6 -0.00055 -0.00179 0.00223

Hg1 moved by -0.00001 0.01500 0.00000
O1 0.00039 0.00003 0.00142
O2 -0.00017 -0.00006 0.00026
O3 -0.00012 0.00106 -0.00044
O4 0.00005 0.00034 -0.00441
O5 -0.00043 0.00005 0.00127
O6 0.00028 0.00003 0.00012
O7 -0.00016 0.00006 -0.00035
O8 -0.00091 -0.00026 0.00056
O9 -0.00032 0.00000 0.00109
O10 0.00002 -0.00004 0.00048
O11 0.00031 -0.00044 0.00063
O12 0.00040 -0.00027 -0.00149
Na1 -0.00014 -0.00004 -0.00041
Na2 0.00035 0.00029 -0.00094
Na3 0.00035 0.00007 -0.00012
Na4 0.00048 -0.00026 0.00045
Na5 -0.00008 0.00003 -0.00015
Na6 0.00024 0.00154 0.00035
Ag1 -0.00352 -0.00040 0.00182
Ag2 -0.00169 0.01199 -0.00063
Ag3 -0.00154 0.00667 -0.00209
Ag4 0.00037 0.00074 -0.00031
Ag5 0.00082 0.00223 0.00089
Ag6 -0.00293 -0.00002 -0.00128
In1 -0.00106 -0.00011 -0.00198
In2 -0.00024 0.00005 -0.00040
In3 0.00025 -0.00007 -0.00433
In4 -0.00011 -0.00009 -0.00070
In5 0.00097 0.00007 -0.00163
In6 0.00037 -0.00001 -0.00071
Hg1 0.00088 -0.02551 0.00114
Hg2 -0.00142 0.00013 0.00731
Hg3 0.00260 -0.00030 0.00165
Hg4 -0.00002 0.00176 0.00055
Hg5 0.00592 0.00166 -0.00026
Hg6 -0.00020 -0.00092 0.00261

Hg1 moved by -0.01473 0.00282 -0.00002
O1 0.00029 0.00003 0.00103
O2 -0.00010 -0.00005 -0.00009
O3 -0.00071 0.00017 -0.00106
O4 0.00004 0.00035 -0.00449
O5 -0.00042 0.00005 0.00076
O6 0.00038 0.00000 -0.00040
O7 -0.00055 0.00007 -0.00026
O8 -0.00086 -0.00027 -0.00014
O9 -0.00023 0.00000 0.00068
O10 -0.00019 -0.00001 0.00004
O11 0.00053 -0.00024 0.00070
O12 0.00048 -0.00026 -0.00191
Na1 -0.00018 -0.00004 -0.00007
Na2 0.00024 0.00028 -0.00085
Na3 0.00038 0.00007 0.00028
Na4 0.00039 -0.00024 0.00051
Na5 -0.00008 0.00003 0.00021
Na6 -0.00032 0.00037 -0.00340
Ag1 -0.00705 0.00087 -0.01262
Ag2 -0.01065 0.00225 0.02168
Ag3 -0.00419 0.00073 0.01186
Ag4 -0.00140 0.00040 0.00089
Ag5 -0.01234 0.00053 -0.00314
Ag6 -0.00322 0.00009 -0.00078
In1 -0.00121 -0.00011 -0.00162
In2 -0.00077 0.00007 0.00056
In3 0.00055 -0.00007 -0.00376
In4 0.00038 -0.00006 0.00014
In5 0.00083 0.00007 -0.00116
In6 0.00034 0.00000 -0.00043
Hg1 0.06560 -0.00627 -0.01000
Hg2 -0.00085 0.00023 0.00771
Hg3 0.00065 -0.00004 0.00131
Hg4 -0.03111 0.00083 -0.00445
Hg5 0.00588 0.00148 -0.00002
Hg6 -0.00056 -0.00128 0.00228

Hg1 moved by 0.01473 -0.00282 0.00002
O1 0.00051 0.00003 0.00177
O2 -0.00025 -0.00004 0.00058
O3 0.00046 -0.00017 0.00003
O4 0.00000 0.00039 -0.00449
O5 -0.00044 0.00005 0.00176
O6 0.00022 -0.00001 0.00061
O7 0.00017 0.00006 -0.00045
O8 -0.00090 -0.00026 0.00127
O9 -0.00043 -0.00001 0.00147
O10 0.00020 0.00000 0.00089
O11 0.00022 -0.00020 0.00063
O12 0.00028 -0.00026 -0.00099
Na1 -0.00011 -0.00005 -0.00074
Na2 0.00042 0.00028 -0.00104
Na3 0.00031 0.00007 -0.00050
Na4 0.00070 -0.00024 0.00035
Na5 -0.00007 0.00003 -0.00048
Na6 0.00086 -0.00021 0.00415
Ag1 0.00036 0.00101 0.01677
Ag2 0.00757 -0.00233 -0.02291
Ag3 0.00163 -0.00279 -0.01751
Ag4 0.00199 0.00014 -0.00142
Ag5 0.01274 0.00085 0.00490
Ag6 -0.00246 -0.00013 -0.00176
In1 -0.00083 -0.00011 -0.00228
In2 0.00019 0.00008 -0.00131
In3 -0.00012 -0.00007 -0.00488
In4 -0.00056 -0.00005 -0.00140
In5 0.00111 0.00007 -0.00213
In6 0.00044 0.00000 -0.00096
Hg1 -0.06521 0.00204 0.01345
Hg2 -0.00239 0.00040 0.00649
Hg3 0.00447 0.00040 0.00179
Hg4 0.03319 0.00100 0.00598
Hg5 0.00595 0.00146 -0.00021
Hg6 -0.00023 -0.00141 0.00258

Hg1 moved by -0.00157 0.00115 -0.01487
O1 0.00032 0.00003 0.00119
O2 -0.00032 -0.00005 0.00021
O3 0.00073 0.00003 -0.00380
O4 0.00002 0.00035 -0.00450
O5 -0.00037 0.00005 0.00095
O6 0.00058 0.00000 -0.00022
O7 -0.00078 0.00007 -0.00089
O8 -0.00080 -0.00027 0.00003
O9 -0.00030 0.00000 0.00090
O10 -0.00010 -0.00001 0.00013
O11 -0.00013 -0.00023 0.00127
O12 0.00042 -0.00027 -0.00156
Na1 -0.00017 -0.00004 -0.00024
Na2 0.00006 0.00028 -0.00092
Na3 0.00035 0.00007 0.00013
Na4 0.00062 -0.00024 0.00041
Na5 -0.00005 0.00003 0.00006
Na6 -0.00219 0.00023 -0.00402
Ag1 -0.01942 0.00111 -0.02754
Ag2 0.01315 0.00089 -0.02304
Ag3 0.01128 -0.00093 -0.02053
Ag4 0.00137 0.00025 -0.00032
Ag5 -0.00278 0.00058 0.00451
Ag6 -0.00295 0.00007 -0.00164
In1 -0.00104 -0.00011 -0.00177
In2 -0.00096 0.00006 -0.00115
In3 0.00044 -0.00007 -0.00395
In4 0.00003 -0.00005 -0.00007
In5 0.00077 0.00007 -0.00140
In6 0.00107 0.00000 -0.00049
Hg1 -0.00345 -0.00339 0.07525
Hg2 -0.00061 0.00031 0.00788
Hg3 0.00303 0.00019 0.00144
Hg4 -0.00317 0.00073 0.00202
Hg5 0.00619 0.00150 -0.00011
Hg6 -0.00082 -0.00125 0.00178

Hg1 moved by 0.00157 -0.00115 0.01487
O1 0.00049 0.00003 0.00162
O2 -0.00003 -0.00004 0.00029
O3 -0.00097 -0.00005 0.00281
O4 0.00003 0.00038 -0.00447
O5 -0.00049 0.00005 0.00158
O6 0.00003 -0.00001 0.00044
O7 0.00040 0.00006 0.00019
O8 -0.00096 -0.00026 0.00110
O9 -0.00036 -0.00001 0.00125
O10 0.00011 -0.00001 0.00080
O11 0.00088 -0.00021 0.00008
O12 0.00034 -0.00026 -0.00135
Na1 -0.00012 -0.00004 -0.00056
Na2 0.00060 0.00028 -0.00098
Na3 0.00034 0.00007 -0.00035
Na4 0.00047 -0.00024 0.00045
Na5 -0.00010 0.00003 -0.00034
Na6 0.00287 -0.00007 0.00487
Ag1 0.01164 0.00079 0.03022
Ag2 -0.01705 -0.00133 0.02191
Ag3 -0.01313 -0.00096 0.01438
Ag4 -0.00074 0.00029 -0.00025
Ag5 0.00392 0.00071 -0.00249
Ag6 -0.00271 -0.00011 -0.00090
In1 -0.00100 -0.00011 -0.00214
In2 0.00037 0.00008 0.00040
In3 -0.00001 -0.00007 -0.00469
In4 -0.00020 -0.00006 -0.00120
In5 0.00118 0.00007 -0.00188
In6 -0.00029 0.00000 -0.00090
Hg1 0.00641 -0.00054 -0.07009
Hg2 -0.00262 0.00032 0.00634
Hg3 0.00208 0.00017 0.00167
Hg4 0.00297 0.00104 -0.00073
Hg5 0.00565 0.00142 -0.00018
Hg6 0.00001 -0.00144 0.00311

Hg2 moved by 0.00001 -0.01500 0.00000
O1 0.00042 0.00014 0.00133
O2 -0.00017 -0.00004 0.00019
O3 -0.00015 -0.00001 -0.00054
O4 0.00003 0.00153 -0.00459
O5 -0.00043 0.00002 0.00122
O6 0.00030 -0.00001 0.00005
O7 -0.00018 0.00004 -0.00037
O8 -0.00083 -0.00048 0.00054
O9 -0.00036 -0.00006 0.00102
O10 0.00000 -0.00001 0.00042
O11 0.00039 -0.00014 0.00056
O12 0.00034 -0.00022 -0.00146
Na1 -0.00014 -0.00005 -0.00035
Na2 0.00022 -0.00076 -0.00090
Na3 0.00034 0.00007 -0.00007
Na4 0.00077 -0.00283 0.00053
Na5 -0.00007 0.00003 -0.00010
Na6 0.00028 0.00010 0.00033
Ag1 -0.00341 0.00122 0.00213
Ag2 -0.00145 -0.00020 -0.00093
Ag3 -0.00123 -0.00062 -0.00270
Ag4 0.00027 0.00030 -0.00025
Ag5 0.00063 0.00114 0.00101
Ag6 -0.00265 -0.00431 -0.00178
In1 -0.00096 -0.00030 -0.00184
In2 -0.00027 0.00007 -0.00030
In3 0.00014 -0.00028 -0.00424
In4 -0.00008 -0.00005 -0.00059
In5 0.00098 0.00006 -0.00161
In6 0.00036 0.00000 -0.00064
Hg1 0.00076 -0.00184 0.00176
Hg2 -0.00258 0.00953 0.00707
Hg3 0.00258 0.00029 0.00147
Hg4 -0.00003 0.00110 0.00086
Hg5 0.00585 0.00113 -0.00008
Hg6 0.00032 -0.00455 0.00285

Hg2 moved by -0.00001 0.01500 0.00000
O1 0.00036 -0.00008 0.00150
O2 -0.00019 -0.00005 0.00033
O3 -0.00009 0.00001 -0.00045
O4 0.00004 -0.00080 -0.00432
O5 -0.00043 0.00008 0.00131
O6 0.00031 -0.00001 0.00019
O7 -0.00019 0.00009 -0.00033
O8 -0.00095 -0.00005 0.00059
O9 -0.00029 0.00005 0.00115
O10 0.00001 -0.00001 0.00053
O11 0.00036 -0.00030 0.00078
O12 0.00045 -0.00030 -0.00147
Na1 -0.00014 -0.00004 -0.00047
Na2 0.00050 0.00131 -0.00100
Na3 0.00035 0.00007 -0.00017
Na4 0.00018 0.00235 0.00029
Na5 -0.00008 0.00003 -0.00020
Na6 0.00024 0.00008 0.00031
Ag1 -0.00333 0.00068 0.00235
Ag2 -0.00152 -0.00011 -0.00102
Ag3 -0.00132 -0.00131 -0.00260
Ag4 0.00035 0.00024 -0.00033
Ag5 0.00059 0.00015 0.00095
Ag6 -0.00330 0.00427 -0.00034
In1 -0.00112 0.00008 -0.00209
In2 -0.00030 0.00007 -0.00049
In3 0.00034 0.00014 -0.00441
In4 -0.00011 -0.00005 -0.00073
In5 0.00095 0.00009 -0.00167
In6 0.00043 0.00000 -0.00078
Hg1 0.00088 -0.00220 0.00173
Hg2 -0.00059 -0.00889 0.00662
Hg3 0.00257 0.00007 0.00164
Hg4 -0.00008 0.00069 0.00052
Hg5 0.00598 0.00180 -0.00011
Hg6 -0.00084 0.00186 0.00219

Hg2 moved by -0.01473 0.00282 -0.00002
O1 -0.00034 0.00001 0.00166
O2 -0.00014 -0.00005 0.00027
O3 -0.00029 0.00001 -0.00049
O4 -0.00034 0.00015 -0.00405
O5 -0.00026 0.00006 0.00075
O6 0.00024 -0.00001 0.00013
O7 -0.00009 0.00007 -0.00034
O8 -0.00100 -0.00022 0.00032
O9 0.00025 0.00001 0.00128
O10 0.00003 -0.00001 0.00041
O11 0.00028 -0.00025 0.00053
O12 0.00133 -0.00027 -0.00165
Na1 -0.00014 -0.00004 -0.00048
Na2 -0.00343 0.00038 0.00070
Na3 0.00045 0.00007 -0.00004
Na4 -0.00707 0.00046 -0.00349
Na5 -0.00018 0.00003 -0.00013
Na6 0.00013 0.00009 0.00030
Ag1 -0.00250 0.00094 0.00362
Ag2 -0.00129 -0.00013 -0.00135
Ag3 -0.00119 -0.00093 -0.00309
Ag4 0.00034 0.00027 -0.00025
Ag5 0.00081 0.00055 0.00075
Ag6 -0.00372 0.00116 0.00575
In1 -0.00224 -0.00008 -0.00318
In2 -0.00020 0.00008 -0.00039
In3 0.00261 -0.00003 -0.00336
In4 -0.00011 -0.00005 -0.00066
In5 -0.00045 0.00007 -0.00108
In6 0.00030 0.00000 -0.00071
Hg1 0.00156 -0.00225 0.00265
Hg2 0.02314 -0.00240 0.00909
Hg3 0.00299 0.00011 0.00157
Hg4 -0.00062 0.00099 0.00064
Hg5 0.00192 0.00158 -0.00025
Hg6 -0.01082 -0.00036 -0.00546

Hg2 moved by 0.01473 -0.00282 0.00002
O1 0.00114 0.00005 0.00115
O2 -0.00021 -0.00004 0.00022
O3 0.00004 -0.00002 -0.00051
O4 0.00039 0.00059 -0.00491
O5 -0.00061 0.00004 0.00178
O6 0.00036 0.00000 0.00010
O7 -0.00028 0.00006 -0.00037
O8 -0.00074 -0.00032 0.00079
O9 -0.00091 -0.00002 0.00087
O10 -0.00001 -0.00001 0.00052
O11 0.00047 -0.00019 0.00080
O12 -0.00057 -0.00025 -0.00126
Na1 -0.00015 -0.00005 -0.00033
Na2 0.00424 0.00016 -0.00267
Na3 0.00024 0.00007 -0.00019
Na4 0.00789 -0.00089 0.00418
Na5 0.00003 0.00003 -0.00016
Na6 0.00038 0.00009 0.00036
Ag1 -0.00421 0.00097 0.00086
Ag2 -0.00166 -0.00018 -0.00059
Ag3 -0.00137 -0.00099 -0.00222
Ag4 0.00027 0.00027 -0.00031
Ag5 0.00040 0.00075 0.00120
Ag6 -0.00195 -0.00112 -0.00800
In1 0.00019 -0.00015 -0.00074
In2 -0.00037 0.00007 -0.00038
In3 -0.00219 -0.00011 -0.00529
In4 -0.00009 -0.00005 -0.00063
In5 0.00240 0.00007 -0.00222
In6 0.00048 0.00000 -0.00069
Hg1 0.00008 -0.00179 0.00084
Hg2 -0.02647 0.00301 0.00470
Hg3 0.00214 0.00025 0.00154
Hg4 0.00051 0.00080 0.00074
Hg5 0.00983 0.00135 0.00007
Hg6 0.01031 -0.00244 0.01073

Hg2 moved by -0.00157 0.00115 -0.01487
O1 -0.00016 0.00002 0.00458
O2 -0.00024 -0.00004 0.00247
O3 0.00022 0.00000 0.00134
O4 0.00153 0.00031 -0.00512
O5 -0.00132 0.00005 0.00309
O6 0.00038 0.00000 0.00236
O7 -0.00028 0.00007 0.00120
O8 -0.00350 -0.00026 0.00022
O9 0.00106 0.00000 0.00302
O10 0.00004 -0.00001 0.00255
O11 0.00030 -0.00023 0.00324
O12 0.00133 -0.00027 -0.00418
Na1 -0.00028 -0.00005 -0.00242
Na2 0.00298 0.00039 0.00231
Na3 0.00051 0.00007 -0.00197
Na4 -0.00549 0.00007 0.00275
Na5 -0.00009 0.00003 -0.00186
Na6 0.00033 0.00009 -0.00049
Ag1 -0.00228 0.00090 0.00349
Ag2 -0.00192 -0.00011 -0.00205
Ag3 -0.00114 -0.00095 -0.00371
Ag4 0.00010 0.00026 -0.00131
Ag5 0.00058 0.00067 0.00030
Ag6 0.00575 -0.00037 -0.01020
In1 -0.00573 -0.00009 -0.00657
In2 -0.00054 0.00008 -0.00305
In3 0.00359 -0.00004 -0.00954
In4 -0.00026 -0.00005 -0.00289
In5 0.00263 0.00007 -0.00234
In6 0.00077 0.00000 -0.00296
Hg1 0.00148 -0.00225 0.00255
Hg2 0.00337 -0.00025 0.03009
Hg3 0.00180 0.00021 -0.00225
Hg4 -0.00071 0.00091 0.00065
Hg5 0.00873 0.00186 -0.00057
Hg6 -0.01354 -0.00110 -0.00273

Hg2 moved by 0.00157 -0.00115 0.01487
O1 0.00096 0.00004 -0.00171
O2 -0.00011 -0.00004 -0.00194
O3 -0.00046 -0.00001 -0.00231
O4 -0.00151 0.00043 -0.00397
O5 0.00044 0.00005 -0.00053
O6 0.00022 -0.00001 -0.00211
O7 -0.00009 0.00005 -0.00189
O8 0.00172 -0.00027 0.00087
O9 -0.00170 -0.00001 -0.00083
O10 -0.00003 -0.00001 -0.00158
O11 0.00044 -0.00022 -0.00187
O12 -0.00054 -0.00026 0.00124
Na1 0.00000 -0.00004 0.00158
Na2 -0.00230 0.00017 -0.00413
Na3 0.00018 0.00007 0.00171
Na4 0.00647 -0.00054 -0.00182
Na5 -0.00006 0.00003 0.00155
Na6 0.00018 0.00009 0.00114
Ag1 -0.00443 0.00100 0.00099
Ag2 -0.00105 -0.00020 0.00009
Ag3 -0.00143 -0.00099 -0.00159
Ag4 0.00053 0.00028 0.00074
Ag5 0.00063 0.00063 0.00167
Ag6 -0.01192 0.00030 0.00829
In1 0.00358 -0.00013 0.00252
In2 -0.00004 0.00007 0.00224
In3 -0.00307 -0.00010 0.00076
In4 0.00007 -0.00005 0.00157
In5 -0.00067 0.00007 -0.00097
In6 0.00002 -0.00001 0.00154
Hg1 0.00016 -0.00178 0.00096
Hg2 -0.00646 0.00093 -0.01654
Hg3 0.00335 0.00015 0.00546
Hg4 0.00059 0.00088 0.00071
Hg5 0.00304 0.00108 0.00036
Hg6 0.01325 -0.00165 0.00778

Hg3 moved by 0.00001 -0.01500 0.00000
O1 0.00040 0.00003 0.00141
O2 -0.00018 -0.00004 0.00026
O3 -0.00011 0.00006 -0.00054
O4 0.00002 0.00036 -0.00447
O5 -0.00043 0.00006 0.00126
O6 0.00031 0.00001 0.00011
O7 -0.00020 0.00009 -0.00035
O8 -0.00088 -0.00026 0.00055
O9 -0.00033 -0.00001 0.00109
O10 0.00000 -0.00001 0.00047
O11 0.00039 -0.00026 0.00071
O12 0.00039 -0.00027 -0.00144
Na1 -0.00014 -0.00004 -0.00041
Na2 0.00031 0.00025 -0.00094
Na3 0.00034 0.00007 -0.00011
Na4 0.00056 -0.00025 0.00043
Na5 -0.00008 0.00003 -0.00015
Na6 0.00027 0.00013 0.00036
Ag1 -0.00335 0.00064 0.00226
Ag2 -0.00152 -0.00054 -0.00091
Ag3 -0.00100 -0.00140 -0.00264
Ag4 0.00028 0.00059 -0.00030
Ag5 0.00088 -0.00578 0.00122
Ag6 -0.00309 -0.00733 -0.00152
In1 -0.00102 -0.00011 -0.00196
In2 -0.00031 0.00007 -0.00039
In3 0.00023 -0.00007 -0.00432
In4 -0.00009 -0.00005 -0.00063
In5 0.00096 0.00007 -0.00165
In6 0.00040 0.00001 -0.00070
Hg1 0.00069 -0.00154 0.00180
Hg2 -0.00166 0.00042 0.00715
Hg3 0.00176 0.01757 0.00204
Hg4 0.00008 -0.00115 0.00069
Hg5 0.00591 0.00192 -0.00013
Hg6 0.00017 -0.00325 0.00176

Hg3 moved by -0.00001 0.01500 0.00000
O1 0.00040 0.00003 0.00139
O2 -0.00017 -0.00004 0.00024
O3 -0.00014 -0.00007 -0.00049
O4 0.00002 0.00037 -0.00450
O5 -0.00043 0.00004 0.00126
O6 0.00030 -0.00002 0.00010
O7 -0.00017 0.00004 -0.00035
O8 -0.00088 -0.00027 0.00057
O9 -0.00033 0.00000 0.00107
O10 0.00001 0.00000 0.00046
O11 0.00036 -0.00018 0.00062
O12 0.00038 -0.00025 -0.00146
Na1 -0.00014 -0.00004 -0.00040
Na2 0.00034 0.00030 -0.00096
Na3 0.00034 0.00007 -0.00011
Na4 0.00053 -0.00024 0.00043
Na5 -0.00007 0.00003 -0.00013
Na6 0.00025 0.00005 0.00030
Ag1 -0.00339 0.00126 0.00225
Ag2 -0.00144 0.00022 -0.00102
Ag3 -0.00154 -0.00053 -0.00267
Ag4 0.00031 -0.00004 -0.00025
Ag5 0.00080 0.00708 0.00123
Ag6 -0.00309 0.00729 -0.00153
In1 -0.00102 -0.00012 -0.00195
In2 -0.00027 0.00007 -0.00036
In3 0.00021 -0.00007 -0.00431
In4 -0.00009 -0.00006 -0.00064
In5 0.00098 0.00007 -0.00164
In6 0.00038 -0.00001 -0.00069
Hg1 0.00094 -0.00250 0.00169
Hg2 -0.00156 0.00021 0.00707
Hg3 0.00336 -0.01720 0.00109
Hg4 -0.00027 0.00295 0.00086
Hg5 0.00592 0.00101 -0.00007
Hg6 -0.00082 0.00055 0.00288

Hg3 moved by -0.01473 0.00282 -0.00002
O1 0.00045 0.00003 0.00158
O2 -0.00010 -0.00005 0.00042
O3 -0.00024 0.00002 -0.00053
O4 -0.00011 0.00038 -0.00446
O5 -0.00040 0.00005 0.00148
O6 0.00028 -0.00001 0.00025
O7 -0.00021 0.00006 0.00029
O8 -0.00057 -0.00027 0.00074
O9 -0.00040 0.00000 0.00131
O10 -0.00007 -0.00001 0.00072
O11 0.00060 -0.00025 0.00055
O12 0.00023 -0.00026 -0.00096
Na1 -0.00014 -0.00004 -0.00056
Na2 -0.00003 0.00028 -0.00130
Na3 0.00035 0.00007 -0.00028
Na4 0.00083 -0.00024 0.00017
Na5 -0.00008 0.00003 -0.00033
Na6 0.00043 0.00008 0.00014
Ag1 -0.01827 0.00097 0.00232
Ag2 -0.00140 -0.00016 -0.00079
Ag3 -0.01823 -0.00082 -0.00097
Ag4 -0.00006 0.00028 -0.00058
Ag5 -0.00883 0.00194 -0.01482
Ag6 -0.01320 0.00153 -0.01793
In1 -0.00085 -0.00011 -0.00216
In2 -0.00026 0.00007 -0.00040
In3 0.00010 -0.00007 -0.00446
In4 0.00018 -0.00005 -0.00082
In5 0.00088 0.00007 -0.00200
In6 0.00012 0.00000 -0.00102
Hg1 -0.00107 -0.00214 0.00243
Hg2 -0.00118 0.00030 0.00630
Hg3 0.05877 -0.00385 0.01556
Hg4 0.00044 0.00136 0.00685
Hg5 0.00545 0.00115 0.00004
Hg6 -0.00344 -0.00034 0.01321

Hg3 moved by 0.01473 -0.00282 0.00002
O1 0.00035 0.00003 0.00123
O2 -0.00025 -0.00004 0.00008
O3 0.00000 -0.00002 -0.00048
O4 0.00016 0.00035 -0.00450
O5 -0.00046 0.00005 0.00104
O6 0.00032 0.00000 -0.00003
O7 -0.00016 0.00006 -0.00100
O8 -0.00119 -0.00026 0.00039
O9 -0.00027 -0.00001 0.00084
O10 0.00009 0.00000 0.00022
O11 0.00014 -0.00019 0.00077
O12 0.00053 -0.00026 -0.00194
Na1 -0.00014 -0.00005 -0.00025
Na2 0.00068 0.00027 -0.00059
Na3 0.00034 0.00007 0.00005
Na4 0.00026 -0.00024 0.00070
Na5 -0.00007 0.00003 0.00004
Na6 0.00009 0.00010 0.00052
Ag1 0.01265 0.00096 0.00207
Ag2 -0.00156 -0.00015 -0.00115
Ag3 0.01447 -0.00113 -0.00426
Ag4 0.00067 0.00027 0.00001
Ag5 0.01035 -0.00081 0.01744
Ag6 0.00720 -0.00140 0.01471
In1 -0.00120 -0.00011 -0.00176
In2 -0.00031 0.00007 -0.00036
In3 0.00034 -0.00007 -0.00418
In4 -0.00037 -0.00005 -0.00046
In5 0.00106 0.00007 -0.00129
In6 0.00066 0.00000 -0.00037
Hg1 0.00272 -0.00190 0.00111
Hg2 -0.00205 0.00033 0.00795
Hg3 -0.05360 0.00423 -0.01227
Hg4 -0.00049 0.00046 -0.00538
Hg5 0.00638 0.00177 -0.00029
Hg6 0.00267 -0.00241 -0.00863

Hg3 moved by -0.00157 0.00115 -0.01487
O1 0.00040 0.00003 0.00108
O2 -0.00025 -0.00004 -0.00004
O3 -0.00006 0.00000 -0.00009
O4 -0.00016 0.00037 -0.00496
O5 -0.00029 0.00005 0.00099
O6 0.00020 0.00000 -0.00009
O7 0.00004 0.00006 -0.00120
O8 -0.00065 -0.00027 0.00009
O9 -0.00045 0.00000 0.00089
O10 0.00014 -0.00001 0.00015
O11 -0.00004 -0.00025 -0.00013
O12 0.00034 -0.00026 -0.00101
Na1 -0.00011 -0.00004 -0.00017
Na2 -0.00022 0.00028 -0.00099
Na3 0.00032 0.00007 0.00011
Na4 0.00104 -0.00023 0.00015
Na5 -0.00008 0.00003 0.00008
Na6 -0.00027 0.00008 0.00030
Ag1 -0.00442 0.00102 0.00478
Ag2 -0.00102 -0.00017 -0.00187
Ag3 -0.00397 -0.00091 0.00014
Ag4 0.00054 0.00029 -0.00237
Ag5 -0.01589 0.00115 -0.01311
Ag6 -0.01964 0.00052 -0.01575
In1 -0.00066 -0.00011 -0.00166
In2 0.00003 0.00006 -0.00015
In3 0.00017 -0.00007 -0.00392
In4 -0.00049 -0.00005 -0.00053
In5 0.00063 0.00007 -0.00156
In6 0.00052 -0.00001 -0.00022
Hg1 0.00036 -0.00214 0.00172
Hg2 -0.00157 0.00022 0.00310
Hg3 0.02265 -0.00075 0.05448
Hg4 0.00862 0.00099 -0.01114
Hg5 0.00481 0.00125 0.00075
Hg6 0.00941 -0.00123 -0.00783

Hg3 moved by 0.00157 -0.00115 0.01487
O1 0.00041 0.00003 0.00171
O2 -0.00010 -0.00004 0.00052
O3 -0.00019 -0.00001 -0.00090
O4 0.00022 0.00036 -0.00401
O5 -0.00057 0.00005 0.00153
O6 0.00039 -0.00001 0.00030
O7 -0.00040 0.00007 0.00050
O8 -0.00111 -0.00027 0.00105
O9 -0.00021 0.00000 0.00125
O10 -0.00012 -0.00001 0.00078
O11 0.00079 -0.00019 0.00141
O12 0.00042 -0.00026 -0.00190
Na1 -0.00017 -0.00004 -0.00063
Na2 0.00089 0.00027 -0.00091
Na3 0.00037 0.00007 -0.00033
Na4 0.00005 -0.00025 0.00071
Na5 -0.00007 0.00003 -0.00036
Na6 0.00079 0.00009 0.00036
Ag1 -0.00236 0.00088 -0.00031
Ag2 -0.00192 -0.00014 -0.00005
Ag3 0.00149 -0.00101 -0.00540
Ag4 0.00008 0.00025 0.00187
Ag5 0.01801 0.00006 0.01565
Ag6 0.01307 -0.00049 0.01259
In1 -0.00140 -0.00011 -0.00224
In2 -0.00059 0.00008 -0.00059
In3 0.00026 -0.00007 -0.00471
In4 0.00030 -0.00005 -0.00075
In5 0.00131 0.00007 -0.00172
In6 0.00024 0.00000 -0.00116
Hg1 0.00127 -0.00189 0.00178
Hg2 -0.00169 0.00040 0.01100
Hg3 -0.01753 0.00113 -0.05142
Hg4 -0.00911 0.00078 0.01290
Hg5 0.00700 0.00169 -0.00098
Hg6 -0.00981 -0.00148 0.01247

Hg4 moved by 0.00001 -0.01500 0.00000
O1 0.00039 0.00003 0.00143
O2 -0.00018 -0.00012 0.00028
O3 -0.00009 -0.00007 -0.00051
O4 0.00003 0.00041 -0.00442
O5 -0.00043 0.00005 0.00127
O6 0.00031 0.00002 0.00012
O7 -0.00021 0.00026 -0.00037
O8 -0.00089 -0.00029 0.00056
O9 -0.00032 0.00000 0.00110
O10 0.00000 0.00002 0.00048
O11 0.00034 -0.00122 0.00078
O12 0.00039 -0.00027 -0.00145
Na1 -0.00014 -0.00005 -0.00042
Na2 0.00033 0.00027 -0.00097
Na3 0.00035 0.00007 -0.00013
Na4 0.00052 -0.00023 0.00041
Na5 -0.00007 0.00003 -0.00016
Na6 0.00020 -0.00309 0.00054
Ag1 -0.00334 0.00128 0.00212
Ag2 -0.00156 -0.00032 -0.00103
Ag3 -0.00138 -0.00087 -0.00256
Ag4 0.00064 -0.00808 -0.00020
Ag5 0.00058 -0.00006 0.00111
Ag6 -0.00293 -0.00046 -0.00132
In1 -0.00105 -0.00012 -0.00199
In2 -0.00032 0.00013 -0.00042
In3 0.00025 -0.00007 -0.00434
In4 -0.00009 -0.00005 -0.00065
In5 0.00096 0.00007 -0.00166
In6 0.00042 0.00003 -0.00071
Hg1 0.00063 -0.00288 0.00155
Hg2 -0.00148 0.00052 0.00713
Hg3 0.00268 -0.00187 0.00142
Hg4 -0.00013 0.01641 0.00044
Hg5 0.00590 0.00153 -0.00003
Hg6 -0.00033 -0.00103 0.00259

Hg4 moved by -0.00001 0.01500 0.00000
O1 0.00041 0.00003 0.00138
O2 -0.00017 0.00003 0.00021
O3 -0.00016 0.00006 -0.00051
O4 0.00001 0.00033 -0.00454
O5 -0.00043 0.00005 0.00125
O6 0.00029 -0.00003 0.00009
O7 -0.00017 -0.00014 -0.00034
O8 -0.00087 -0.00025 0.00057
O9 -0.00034 0.00000 0.00105
O10 0.00001 -0.00003 0.00045
O11 0.00042 0.00078 0.00052
O12 0.00037 -0.00026 -0.00145
Na1 -0.00014 -0.00004 -0.00038
Na2 0.00032 0.00028 -0.00092
Na3 0.00034 0.00007 -0.00010
Na4 0.00057 -0.00025 0.00045
Na5 -0.00008 0.00003 -0.00012
Na6 0.00025 0.00327 0.00027
Ag1 -0.00339 0.00062 0.00236
Ag2 -0.00139 0.00001 -0.00090
Ag3 -0.00121 -0.00107 -0.00276
Ag4 0.00061 0.00862 0.00027
Ag5 0.00061 0.00136 0.00086
Ag6 -0.00276 0.00041 -0.00121
In1 -0.00100 -0.00011 -0.00192
In2 -0.00025 0.00001 -0.00033
In3 0.00019 -0.00007 -0.00429
In4 -0.00009 -0.00005 -0.00063
In5 0.00097 0.00007 -0.00163
In6 0.00035 -0.00003 -0.00068
Hg1 0.00111 -0.00113 0.00195
Hg2 -0.00175 0.00010 0.00709
Hg3 0.00254 0.00223 0.00154
Hg4 -0.00069 -0.01463 0.00037
Hg5 0.00592 0.00140 -0.00019
Hg6 -0.00044 -0.00167 0.00223

Hg4 moved by -0.01473 0.00282 -0.00002
O1 0.00046 0.00003 0.00153
O2 -0.00011 -0.00003 0.00034
O3 -0.00014 0.00002 -0.00072
O4 0.00014 0.00037 -0.00432
O5 -0.00053 0.00005 0.00143
O6 0.00031 -0.00001 0.00017
O7 -0.00037 0.00002 -0.00004
O8 -0.00108 -0.00026 0.00101
O9 -0.00027 0.00000 0.00113
O10 -0.00004 -0.00002 0.00058
O11 0.00029 -0.00004 0.00054
O12 0.00034 -0.00026 -0.00171
Na1 -0.00015 -0.00004 -0.00049
Na2 0.00071 0.00028 -0.00105
Na3 0.00035 0.00007 -0.00021
Na4 0.00035 -0.00024 0.00038
Na5 -0.00007 0.00003 -0.00022
Na6 -0.00116 0.00067 0.00658
Ag1 -0.00402 0.00084 0.00257
Ag2 -0.00316 -0.00012 -0.00082
Ag3 -0.00138 -0.00101 -0.00848
Ag4 -0.01746 0.00158 -0.02076
Ag5 -0.01726 0.00076 0.00503
Ag6 -0.00270 -0.00006 -0.00089
In1 -0.00121 -0.00011 -0.00209
In2 -0.00038 0.00006 -0.00042
In3 0.00010 -0.00007 -0.00461
In4 0.00004 -0.00005 -0.00064
In5 0.00126 0.00007 -0.00167
In6 0.00036 -0.00001 -0.00099
Hg1 -0.03242 -0.00200 0.00205
Hg2 -0.00221 0.00030 0.00651
Hg3 0.00302 0.00073 0.01024
Hg4 0.07240 -0.00160 0.00806
Hg5 0.00542 0.00149 -0.00059
Hg6 0.00055 -0.00142 0.00256

Hg4 moved by 0.01473 -0.00282 0.00002
O1 0.00034 0.00003 0.00128
O2 -0.00024 -0.00006 0.00015
O3 -0.00010 -0.00003 -0.00030
O4 -0.00010 0.00037 -0.00465
O5 -0.00033 0.00005 0.00109
O6 0.00029 0.00000 0.00005
O7 0.00000 0.00011 -0.00067
O8 -0.00068 -0.00027 0.00013
O9 -0.00040 0.00000 0.00102
O10 0.00005 0.00000 0.00034
O11 0.00046 -0.00040 0.00080
O12 0.00042 -0.00026 -0.00120
Na1 -0.00013 -0.00004 -0.00032
Na2 -0.00005 0.00027 -0.00084
Na3 0.00034 0.00007 -0.00001
Na4 0.00074 -0.00024 0.00048
Na5 -0.00008 0.00003 -0.00005
Na6 0.00169 -0.00046 -0.00581
Ag1 -0.00270 0.00106 0.00192
Ag2 0.00020 -0.00019 -0.00110
Ag3 -0.00123 -0.00090 0.00301
Ag4 0.01872 -0.00130 0.02113
Ag5 0.01971 0.00058 -0.00340
Ag6 -0.00298 0.00001 -0.00163
In1 -0.00083 -0.00011 -0.00182
In2 -0.00019 0.00008 -0.00033
In3 0.00032 -0.00007 -0.00402
In4 -0.00022 -0.00005 -0.00064
In5 0.00069 0.00007 -0.00162
In6 0.00042 0.00000 -0.00039
Hg1 0.03185 -0.00208 0.00131
Hg2 -0.00104 0.00033 0.00769
Hg3 0.00206 -0.00039 -0.00723
Hg4 -0.07208 0.00364 -0.00702
Hg5 0.00639 0.00145 0.00037
Hg6 -0.00132 -0.00128 0.00228

Hg4 moved by -0.00157 0.00115 -0.01487
O1 0.00046 0.00003 0.00134
O2 -0.00024 -0.00003 0.00026
O3 -0.00004 0.00000 -0.00049
O4 0.00003 0.00038 -0.00460
O5 -0.00046 0.00005 0.00121
O6 0.00031 -0.00001 0.00000
O7 0.00003 0.00004 -0.00150
O8 -0.00090 -0.00027 0.00063
O9 -0.00035 -0.00001 0.00100
O10 0.00001 -0.00001 0.00034
O11 -0.00048 -0.00013 0.00001
O12 0.00032 -0.00026 -0.00157
Na1 -0.00016 -0.00004 -0.00035
Na2 0.00038 0.00027 -0.00083
Na3 0.00033 0.00007 -0.00005
Na4 0.00058 -0.00025 0.00037
Na5 -0.00004 0.00003 -0.00008
Na6 0.00551 0.00040 -0.00737
Ag1 -0.00400 0.00092 0.00213
Ag2 -0.00193 -0.00017 -0.00135
Ag3 -0.00344 -0.00094 -0.00497
Ag4 -0.01459 0.00066 -0.01492
Ag5 0.00214 0.00071 0.00385
Ag6 -0.00266 -0.00001 -0.00307
In1 -0.00103 -0.00011 -0.00187
In2 -0.00038 0.00007 -0.00039
In3 0.00013 -0.00007 -0.00428
In4 -0.00019 -0.00005 -0.00056
In5 0.00106 0.00007 -0.00155
In6 0.00058 0.00000 -0.00044
Hg1 -0.00779 -0.00184 0.00380
Hg2 -0.00171 0.00047 0.00703
Hg3 0.00896 0.00028 -0.01039
Hg4 0.01476 -0.00018 0.03557
Hg5 0.00558 0.00141 -0.00010
Hg6 -0.00077 -0.00148 0.00319

Hg4 moved by 0.00157 -0.00115 0.01487
O1 0.00034 0.00003 0.00146
O2 -0.00012 -0.00005 0.00023
O3 -0.00019 -0.00001 -0.00051
O4 0.00002 0.00035 -0.00436
O5 -0.00040 0.00005 0.00130
O6 0.00030 0.00000 0.00022
O7 -0.00040 0.00009 0.00076
O8 -0.00086 -0.00027 0.00050
O9 -0.00031 0.00000 0.00115
O10 0.00001 0.00000 0.00058
O11 0.00122 -0.00032 0.00138
O12 0.00045 -0.00026 -0.00134
Na1 -0.00012 -0.00004 -0.00045
Na2 0.00027 0.00028 -0.00105
Na3 0.00035 0.00007 -0.00017
Na4 0.00051 -0.00024 0.00050
Na5 -0.00010 0.00003 -0.00020
Na6 -0.00523 -0.00025 0.00824
Ag1 -0.00272 0.00098 0.00235
Ag2 -0.00103 -0.00015 -0.00061
Ag3 0.00069 -0.00098 -0.00044
Ag4 0.01610 -0.00021 0.01477
Ag5 -0.00097 0.00058 -0.00185
Ag6 -0.00304 -0.00003 0.00050
In1 -0.00101 -0.00011 -0.00202
In2 -0.00020 0.00007 -0.00039
In3 0.00030 -0.00007 -0.00434
In4 -0.00003 -0.00006 -0.00073
In5 0.00088 0.00007 -0.00172
In6 0.00024 0.00000 -0.00094
Hg1 0.00951 -0.00219 -0.00018
Hg2 -0.00153 0.00016 0.00718
Hg3 -0.00349 0.00010 0.01310
Hg4 -0.01571 0.00206 -0.03448
Hg5 0.00624 0.00152 -0.00011
Hg6 -0.00001 -0.00121 0.00165

Hg5 moved by 0.00001 -0.01500 0.00000
O1 0.00039 0.00002 0.00143
O2 -0.00017 -0.00003 0.00027
O3 -0.00011 -0.00006 -0.00047
O4 0.00005 0.00032 -0.00444
O5 -0.00043 0.00003 0.00128
O6 0.00029 -0.00001 0.00013
O7 -0.00017 0.00005 -0.00034
O8 -0.00092 -0.00030 0.00058
O9 -0.00033 0.00001 0.00110
O10 0.00001 -0.00001 0.00049
O11 0.00034 -0.00017 0.00066
O12 0.00039 -0.00001 -0.00143
Na1 -0.00014 -0.00004 -0.00042
Na2 0.00037 0.00058 -0.00084
Na3 0.00034 0.00007 -0.00013
Na4 0.00065 -0.00329 0.00013
Na5 -0.00008 0.00003 -0.00016
Na6 0.00023 0.00011 0.00030
Ag1 -0.00337 -0.00020 0.00230
Ag2 -0.00146 -0.00006 -0.00101
Ag3 -0.00140 -0.00098 -0.00268
Ag4 0.00030 0.00013 -0.00028
Ag5 0.00055 0.00055 0.00088
Ag6 -0.00167 -0.00691 -0.00072
In1 -0.00104 -0.00010 -0.00199
In2 -0.00027 0.00007 -0.00041
In3 0.00023 -0.00007 -0.00435
In4 -0.00010 -0.00005 -0.00069
In5 0.00097 0.00008 -0.00165
In6 0.00038 0.00000 -0.00072
Hg1 0.00080 -0.00221 0.00178
Hg2 -0.00157 -0.00002 0.00748
Hg3 0.00234 0.00064 0.00139
Hg4 -0.00003 0.00096 0.00064
Hg5 0.00384 0.01055 -0.00034
Hg6 0.00075 0.00030 0.00222

Hg5 moved by -0.00001 0.01500 0.00000
O1 0.00041 0.00004 0.00138
O2 -0.00018 -0.00005 0.00023
O3 -0.00014 0.00005 -0.00054
O4 0.00000 0.00041 -0.00453
O5 -0.00043 0.00007 0.00124
O6 0.00031 0.00000 0.00009
O7 -0.00020 0.00007 -0.00037
O8 -0.00084 -0.00023 0.00055
O9 -0.00034 -0.00002 0.00106
O10 0.00000 -0.00001 0.00044
O11 0.00041 -0.00028 0.00066
O12 0.00037 -0.00052 -0.00146
Na1 -0.00014 -0.00004 -0.00039
Na2 0.00030 -0.00002 -0.00103
Na3 0.00034 0.00007 -0.00009
Na4 0.00050 0.00281 0.00056
Na5 -0.00007 0.00003 -0.00012
Na6 0.00029 0.00007 0.00035
Ag1 -0.00339 0.00210 0.00226
Ag2 -0.00150 -0.00025 -0.00092
Ag3 -0.00118 -0.00095 -0.00267
Ag4 0.00031 0.00041 -0.00028
Ag5 0.00065 0.00074 0.00108
Ag6 -0.00338 0.00685 -0.00156
In1 -0.00100 -0.00012 -0.00192
In2 -0.00031 0.00007 -0.00035
In3 0.00020 -0.00007 -0.00429
In4 -0.00008 -0.00006 -0.00059
In5 0.00096 0.00007 -0.00164
In6 0.00040 0.00000 -0.00067
Hg1 0.00085 -0.00182 0.00173
Hg2 -0.00168 0.00065 0.00676
Hg3 0.00279 -0.00028 0.00172
Hg4 -0.00009 0.00083 0.00075
Hg5 0.00719 -0.00758 0.00001
Hg6 -0.00137 -0.00302 0.00258

Hg5 moved by -0.01473 0.00282 -0.00002
O1 0.00046 0.00003 0.00144
O2 -0.00020 -0.00005 0.00032
O3 -0.00020 0.00000 -0.00072
O4 0.00020 0.00037 -0.00453
O5 -0.00048 0.00005 0.00138
O6 0.00035 0.00000 0.00012
O7 -0.00020 0.00007 -0.00037
O8 -0.00145 -0.00026 0.00093
O9 -0.00033 -0.00001 0.00108
O10 -0.00004 -0.00001 0.00049
O11 0.00025 -0.00024 0.00084
O12 0.00059 -0.00031 -0.00179
Na1 -0.00015 -0.00004 -0.00044
Na2 -0.00083 0.00025 -0.00385
Na3 0.00034 0.00007 -0.00015
Na4 -0.00002 0.00042 0.00490
Na5 -0.00005 0.00003 -0.00018
Na6 0.00030 0.00008 0.00030
Ag1 -0.00346 0.00119 0.00714
Ag2 -0.00160 -0.00015 -0.00136
Ag3 -0.00082 -0.00106 -0.00960
Ag4 0.00049 0.00031 -0.00034
Ag5 0.00050 0.00066 0.00138
Ag6 -0.02395 0.00203 -0.01117
In1 -0.00115 -0.00011 -0.00196
In2 -0.00042 0.00007 -0.00050
In3 0.00014 -0.00007 -0.00455
In4 -0.00004 -0.00005 -0.00065
In5 0.00122 0.00007 -0.00147
In6 0.00049 0.00000 -0.00072
Hg1 0.00080 -0.00199 0.00201
Hg2 -0.00555 0.00031 0.01023
Hg3 0.00215 0.00009 0.00055
Hg4 -0.00056 0.00087 0.00042
Hg5 0.06682 -0.00172 0.00518
Hg6 -0.03361 -0.00090 0.00563

Hg5 moved by 0.01473 -0.00282 0.00002
O1 0.00034 0.00003 0.00137
O2 -0.00016 -0.00004 0.00017
O3 -0.00004 0.00000 -0.00028
O4 -0.00015 0.00036 -0.00443
O5 -0.00038 0.00005 0.00114
O6 0.00025 -0.00001 0.00010
O7 -0.00017 0.00006 -0.00035
O8 -0.00031 -0.00028 0.00019
O9 -0.00034 0.00000 0.00108
O10 0.00005 -0.00001 0.00044
O11 0.00050 -0.00020 0.00049
O12 0.00017 -0.00022 -0.00110
Na1 -0.00013 -0.00004 -0.00036
Na2 0.00142 0.00030 0.00184
Na3 0.00035 0.00007 -0.00007
Na4 0.00109 -0.00093 -0.00410
Na5 -0.00010 0.00003 -0.00011
Na6 0.00021 0.00009 0.00036
Ag1 -0.00325 0.00072 -0.00252
Ag2 -0.00136 -0.00016 -0.00058
Ag3 -0.00179 -0.00086 0.00439
Ag4 0.00013 0.00023 -0.00022
Ag5 0.00069 0.00064 0.00059
Ag6 0.01953 -0.00239 0.00932
In1 -0.00089 -0.00011 -0.00194
In2 -0.00015 0.00007 -0.00027
In3 0.00030 -0.00007 -0.00407
In4 -0.00015 -0.00005 -0.00065
In5 0.00071 0.00007 -0.00181
In6 0.00030 0.00000 -0.00069
Hg1 0.00086 -0.00204 0.00149
Hg2 0.00241 0.00032 0.00391
Hg3 0.00299 0.00028 0.00255
Hg4 0.00043 0.00092 0.00096
Hg5 -0.05409 0.00495 -0.00638
Hg6 0.03070 -0.00179 -0.00047

Hg5 moved by -0.00157 0.00115 -0.01487
O1 0.00031 0.00003 0.00104
O2 -0.00009 -0.00004 -0.00040
O3 -0.00037 0.00000 -0.00074
O4 0.00076 0.00035 -0.00384
O5 -0.00082 0.00005 0.00064
O6 0.00020 -0.00001 -0.00040
O7 -0.00001 0.00007 -0.00083
O8 -0.00200 -0.00026 0.00046
O9 0.00012 0.00000 0.00021
O10 0.00005 -0.00001 -0.00012
O11 0.00020 -0.00022 -0.00014
O12 0.00080 -0.00027 -0.00533
Na1 -0.00019 -0.00004 0.00008
Na2 -0.00036 0.00029 -0.00415
Na3 0.00038 0.00007 0.00036
Na4 0.00206 -0.00022 -0.00849
Na5 -0.00007 0.00003 0.00042
Na6 -0.00005 0.00009 0.00052
Ag1 -0.00077 0.00122 -0.00165
Ag2 -0.00104 -0.00015 -0.00107
Ag3 -0.00609 -0.00112 -0.01867
Ag4 0.00078 0.00029 -0.00019
Ag5 0.00102 0.00058 0.00107
Ag6 -0.01626 0.00093 -0.00216
In1 -0.00234 -0.00011 -0.00145
In2 -0.00005 0.00008 0.00023
In3 0.00067 -0.00007 -0.00407
In4 -0.00020 -0.00006 -0.00014
In5 0.00188 0.00007 -0.00007
In6 0.00023 0.00000 -0.00005
Hg1 0.00096 -0.00185 0.00185
Hg2 -0.00223 0.00035 0.00697
Hg3 0.00267 0.00011 0.00233
Hg4 -0.00059 0.00096 0.00071
Hg5 0.01786 0.00046 0.03165
Hg6 0.00255 -0.00161 0.00541

Hg5 moved by 0.00157 -0.00115 0.01487
O1 0.00050 0.00003 0.00177
O2 -0.00026 -0.00005 0.00089
O3 0.00011 -0.00001 -0.00027
O4 -0.00073 0.00038 -0.00515
O5 -0.00004 0.00005 0.00189
O6 0.00040 0.00000 0.00062
O7 -0.00036 0.00006 0.00013
O8 0.00025 -0.00027 0.00067
O9 -0.00079 0.00000 0.00195
O10 -0.00004 -0.00001 0.00105
O11 0.00055 -0.00022 0.00146
O12 -0.00004 -0.00026 0.00243
Na1 -0.00010 -0.00005 -0.00089
Na2 0.00084 0.00027 0.00209
Na3 0.00031 0.00007 -0.00059
Na4 -0.00076 -0.00025 0.00901
Na5 -0.00008 0.00003 -0.00070
Na6 0.00057 0.00009 0.00013
Ag1 -0.00611 0.00065 0.00626
Ag2 -0.00189 -0.00017 -0.00088
Ag3 0.00396 -0.00079 0.01443
Ag4 -0.00017 0.00025 -0.00037
Ag5 0.00019 0.00072 0.00087
Ag6 0.01091 -0.00105 -0.00046
In1 0.00031 -0.00011 -0.00246
In2 -0.00052 0.00007 -0.00099
In3 -0.00025 -0.00007 -0.00457
In4 0.00001 -0.00005 -0.00115
In5 0.00005 0.00007 -0.00324
In6 0.00055 0.00000 -0.00134
Hg1 0.00071 -0.00218 0.00173
Hg2 -0.00106 0.00028 0.00723
Hg3 0.00242 0.00025 0.00083
Hg4 0.00046 0.00082 0.00064
Hg5 -0.00671 0.00253 -0.03250
Hg6 -0.00321 -0.00109 -0.00055

Hg6 moved by 0.00001 -0.01500 0.00000
O1 0.00041 0.00002 0.00143
O2 -0.00019 -0.00005 0.00026
O3 -0.00011 0.00005 -0.00046
O4 0.00001 0.00013 -0.00445
O5 -0.00044 0.00005 0.00128
O6 0.00030 0.00000 0.00013
O7 -0.00018 0.00007 -0.00039
O8 -0.00088 -0.00029 0.00061
O9 -0.00033 0.00001 0.00109
O10 0.00002 -0.00001 0.00047
O11 0.00035 -0.00035 0.00071
O12 0.00039 -0.00028 -0.00146
Na1 -0.00014 -0.00004 -0.00042
Na2 0.00043 0.00121 -0.00120
Na3 0.00034 0.00007 -0.00013
Na4 0.00051 -0.00021 0.00037
Na5 -0.00007 0.00003 -0.00015
Na6 0.00024 0.00010 0.00034
Ag1 -0.00414 -0.00479 0.00135
Ag2 -0.00150 -0.00023 -0.00101
Ag3 -0.00140 -0.00058 -0.00266
Ag4 0.00042 0.00034 -0.00029
Ag5 0.00055 0.00114 0.00099
Ag6 -0.00273 -0.00053 -0.00122
In1 -0.00104 -0.00011 -0.00198
In2 -0.00029 0.00007 -0.00041
In3 0.00021 -0.00006 -0.00435
In4 -0.00012 -0.00005 -0.00065
In5 0.00099 0.00007 -0.00166
In6 0.00042 -0.00001 -0.00069
Hg1 0.00080 -0.00246 0.00181
Hg2 -0.00127 -0.00289 0.00701
Hg3 0.00321 -0.00172 0.00153
Hg4 -0.00007 0.00122 0.00058
Hg5 0.00663 0.00315 -0.00032
Hg6 -0.00135 0.00696 0.00394

Hg6 moved by -0.00001 0.01500 0.00000
O1 0.00039 0.00004 0.00138
O2 -0.00017 -0.00004 0.00023
O3 -0.00013 -0.00006 -0.00055
O4 0.00004 0.00061 -0.00450
O5 -0.00042 0.00005 0.00124
O6 0.00030 -0.00001 0.00009
O7 -0.00019 0.00005 -0.00032
O8 -0.00088 -0.00024 0.00051
O9 -0.00033 -0.00002 0.00106
O10 0.00000 0.00000 0.00045
O11 0.00039 -0.00010 0.00061
O12 0.00038 -0.00024 -0.00145
Na1 -0.00014 -0.00004 -0.00039
Na2 0.00021 -0.00065 -0.00064
Na3 0.00035 0.00007 -0.00010
Na4 0.00058 -0.00027 0.00050
Na5 -0.00008 0.00003 -0.00013
Na6 0.00028 0.00008 0.00031
Ag1 -0.00227 0.00669 0.00358
Ag2 -0.00145 -0.00008 -0.00093
Ag3 -0.00114 -0.00135 -0.00263
Ag4 0.00019 0.00020 -0.00027
Ag5 0.00067 0.00016 0.00100
Ag6 -0.00299 0.00048 -0.00129
In1 -0.00102 -0.00011 -0.00194
In2 -0.00029 0.00008 -0.00035
In3 0.00024 -0.00008 -0.00429
In4 -0.00007 -0.00005 -0.00063
In5 0.00094 0.00008 -0.00162
In6 0.00036 0.00000 -0.00070
Hg1 0.00083 -0.00159 0.00168
Hg2 -0.00216 0.00352 0.00703
Hg3 0.00183 0.00208 0.00172
Hg4 -0.00005 0.00058 0.00080
Hg5 0.00507 -0.00018 0.00011
Hg6 0.00073 -0.00968 0.00039

Hg6 moved by -0.01473 0.00282 -0.00002
O1 0.00046 0.00003 0.00131
O2 -0.00025 -0.00004 0.00030
O3 0.00001 -0.00002 -0.00106
O4 0.00015 0.00042 -0.00503
O5 -0.00047 0.00005 0.00121
O6 0.00052 0.00000 0.00004
O7 -0.00049 0.00006 -0.00029
O8 -0.00086 -0.00026 0.00072
O9 -0.00040 -0.00001 0.00100
O10 -0.00009 -0.00001 0.00040
O11 0.00068 -0.00018 0.00141
O12 0.00026 -0.00026 -0.00156
Na1 -0.00017 -0.00005 -0.00037
Na2 0.00087 0.00016 0.00233
Na3 0.00034 0.00007 -0.00006
Na4 0.00042 -0.00024 0.00072
Na5 -0.00005 0.00003 -0.00010
Na6 0.00060 0.00009 0.00031
Ag1 -0.00731 0.00113 -0.01042
Ag2 -0.00185 -0.00013 -0.00053
Ag3 -0.00214 -0.00101 -0.00282
Ag4 -0.00012 0.00021 -0.00021
Ag5 0.00076 0.00059 0.00063
Ag6 -0.00767 -0.00016 0.00034
In1 -0.00094 -0.00011 -0.00170
In2 -0.00077 0.00007 -0.00048
In3 0.00003 -0.00007 -0.00429
In4 0.00007 -0.00005 -0.00048
In5 0.00110 0.00007 -0.00160
In6 0.00066 0.00000 -0.00077
Hg1 0.00064 -0.00211 0.00135
Hg2 -0.01228 0.00154 -0.00528
Hg3 -0.00052 0.00106 0.01156
Hg4 0.00090 0.00089 0.00023
Hg5 -0.02513 0.00218 0.00606
Hg6 0.05301 -0.00394 0.00712

Hg6 moved by 0.01473 -0.00282 0.00002
O1 0.00034 0.00003 0.00149
O2 -0.00010 -0.00005 0.00019
O3 -0.00026 0.00001 0.00004
O4 -0.00010 0.00031 -0.00392
O5 -0.00040 0.00005 0.00131
O6 0.00008 -0.00001 0.00018
O7 0.00011 0.00006 -0.00042
O8 -0.00090 -0.00027 0.00041
O9 -0.00027 0.00000 0.00115
O10 0.00010 -0.00001 0.00053
O11 0.00007 -0.00026 -0.00008
O12 0.00050 -0.00026 -0.00134
Na1 -0.00011 -0.00004 -0.00043
Na2 -0.00025 0.00040 -0.00424
Na3 0.00035 0.00007 -0.00017
Na4 0.00066 -0.00024 0.00012
Na5 -0.00010 0.00003 -0.00018
Na6 -0.00008 0.00009 0.00035
Ag1 0.00065 0.00068 0.01528
Ag2 -0.00112 -0.00018 -0.00141
Ag3 -0.00041 -0.00092 -0.00246
Ag4 0.00073 0.00033 -0.00035
Ag5 0.00044 0.00070 0.00133
Ag6 0.00162 0.00009 -0.00281
In1 -0.00111 -0.00011 -0.00221
In2 0.00019 0.00007 -0.00028
In3 0.00041 -0.00007 -0.00435
In4 -0.00025 -0.00005 -0.00079
In5 0.00084 0.00007 -0.00169
In6 0.00013 0.00000 -0.00062
Hg1 0.00102 -0.00193 0.00218
Hg2 0.00879 -0.00080 0.01898
Hg3 0.00566 -0.00063 -0.00819
Hg4 -0.00101 0.00090 0.00114
Hg5 0.03908 0.00075 -0.00664
Hg6 -0.05533 0.00119 -0.00209

Hg6 moved by -0.00157 0.00115 -0.01487
O1 0.00017 0.00003 0.00139
O2 -0.00031 -0.00004 0.00029
O3 0.00001 0.00000 -0.00049
O4 0.00041 0.00038 -0.00411
O5 -0.00029 0.00005 0.00111
O6 0.00038 0.00000 0.00010
O7 -0.00023 0.00006 -0.00073
O8 -0.00132 -0.00025 -0.00001
O9 -0.00022 0.00000 0.00118
O10 0.00004 0.00000 0.00035
O11 0.00031 -0.00024 0.00095
O12 0.00062 -0.00026 -0.00124
Na1 -0.00013 -0.00004 -0.00042
Na2 0.00312 -0.00001 -0.01055
Na3 0.00035 0.00007 -0.00007
Na4 0.00083 -0.00024 0.00046
Na5 -0.00009 0.00003 -0.00012
Na6 0.00012 0.00009 0.00040
Ag1 -0.01671 0.00004 -0.01181
Ag2 -0.00167 -0.00019 -0.00118
Ag3 -0.00242 -0.00108 -0.00255
Ag4 0.00048 0.00031 -0.00032
Ag5 0.00055 0.00071 -0.00118
Ag6 -0.00276 0.00012 -0.00024
In1 -0.00115 -0.00011 -0.00201
In2 -0.00041 0.00007 -0.00045
In3 0.00078 -0.00007 -0.00424
In4 -0.00026 -0.00006 -0.00058
In5 0.00057 0.00008 -0.00153
In6 0.00070 0.00000 -0.00055
Hg1 0.00063 -0.00219 0.00106
Hg2 -0.01109 0.00097 0.00131
Hg3 0.01292 -0.00017 -0.00860
Hg4 0.00022 0.00106 0.00139
Hg5 0.00541 0.00127 0.00321
Hg6 0.01040 -0.00036 0.03976

Hg6 moved by 0.00157 -0.00115 0.01487
O1 0.00064 0.00003 0.00141
O2 -0.00004 -0.00004 0.00020
O3 -0.00027 -0.00001 -0.00053
O4 -0.00036 0.00036 -0.00486
O5 -0.00058 0.00005 0.00142
O6 0.00022 -0.00001 0.00012
O7 -0.00014 0.00006 0.00003
O8 -0.00043 -0.00028 0.00116
O9 -0.00045 0.00000 0.00097
O10 -0.00003 -0.00001 0.00058
O11 0.00044 -0.00021 0.00037
O12 0.00014 -0.00026 -0.00167
Na1 -0.00015 -0.00004 -0.00039
Na2 -0.00230 0.00054 0.00820
Na3 0.00034 0.00007 -0.00016
Na4 0.00025 -0.00024 0.00040
Na5 -0.00006 0.00003 -0.00016
Na6 0.00041 0.00009 0.00025
Ag1 0.01072 0.00188 0.01696
Ag2 -0.00127 -0.00012 -0.00077
Ag3 -0.00010 -0.00085 -0.00271
Ag4 0.00012 0.00023 -0.00024
Ag5 0.00066 0.00059 0.00320
Ag6 -0.00292 -0.00017 -0.00229
In1 -0.00090 -0.00011 -0.00190
In2 -0.00016 0.00007 -0.00030
In3 -0.00036 -0.00007 -0.00441
In4 0.00008 -0.00005 -0.00070
In5 0.00138 0.00007 -0.00176
In6 0.00007 0.00000 -0.00084
Hg1 0.00104 -0.00184 0.00248
Hg2 0.00741 -0.00029 0.01265
Hg3 -0.00820 0.00054 0.01197
Hg4 -0.00033 0.00073 -0.00006
Hg5 0.00624 0.00166 -0.00345
Hg6 -0.01112 -0.00240 -0.03518
```

### The modes' shifts

Each relaxed mode's eigenvector was applied to the two cells' dynamical matrices, which gives its frequency in each to first order and keeps the modes paired. The bulk modulus from the two cells is 1.5278/0.02400 = 63.7 GPa. For the highest mode the slope is (557.79 − 549.89)/1.5278 = 5.17 cm⁻¹ per GPa, and its Grüneisen parameter, the modulus times the slope over the frequency, is 63.7 × 5.17/553.9 = 0.59. An error bar is half the difference between the slopes from squeezing and from stretching, so it holds both the noise and the curvature.

| cm⁻¹ | Symmetry | Squeezed | Stretched | Slope (cm⁻¹ per GPa) | Grüneisen parameter | Kinetic energy and motion |
| --- | --- | --- | --- | --- | --- | --- |
| 13.51 | A | 13.32 | 13.71 | -0.26 ± 0.03 | -1.23 | In 40%, Hg 28% |
| 20.82 | A | 21.77 | 20.01 | 1.15 ± 0.05 | 3.53 | Hg 72%, Ag 23% |
| 21.55 | A | 23.04 | 20.31 | 1.79 ± 0.11 | 5.29 | Hg 42%, In 25%, Ag 22% |
| 23.35 | A | 24.90 | 22.20 | 1.77 ± 0.19 | 4.83 | Hg 59%, Ag 24% |
| 24.50 | A | 26.38 | 22.91 | 2.27 ± 0.11 | 5.90 | Hg 87% |
| 30.59 | A | 32.51 | 29.00 | 2.30 ± 0.13 | 4.79 | Hg 69%, Ag 20% |
| 31.65 | A | 32.63 | 30.68 | 1.28 ± 0.05 | 2.57 | Hg 84% |
| 33.07 | A | 36.59 | 30.31 | 4.11 ± 0.34 | 7.91 | Hg 74%, Ag 16% |
| 36.08 | A | 37.43 | 34.89 | 1.67 ± 0.04 | 2.94 | Hg 90% |
| 38.80 | A | 40.74 | 37.08 | 2.40 ± 0.06 | 3.93 | Hg 84% |
| 39.58 | A | 41.43 | 37.94 | 2.29 ± 0.06 | 3.68 | Hg 82%, Ag 16% |
| 43.05 | A | 44.97 | 41.51 | 2.27 ± 0.17 | 3.35 | Hg 56%, Ag 28% |
| 45.97 | A | 46.84 | 45.13 | 1.12 ± 0.02 | 1.55 | In 68%, O 16% |
| 46.84 | A | 48.62 | 45.36 | 2.13 ± 0.12 | 2.90 | Hg 46%, Ag 24%, In 22% |
| 49.67 | A | 51.11 | 48.41 | 1.77 ± 0.05 | 2.27 | Ag 62%, Hg 35% |
| 50.13 | A | 51.87 | 48.50 | 2.21 ± 0.01 | 2.80 | Hg 43%, In 36% |
| 52.41 | A | 54.23 | 50.69 | 2.32 ± 0.02 | 2.82 | Hg 43%, In 30%, Ag 16% |
| 53.91 | A | 55.64 | 52.21 | 2.25 ± 0.07 | 2.65 | Ag 70%, Hg 26% |
| 55.69 | A | 57.89 | 53.55 | 2.85 ± 0.08 | 3.25 | Hg 65%, Ag 31% |
| 60.11 | A | 61.79 | 58.41 | 2.21 ± 0.10 | 2.34 | Hg 59%, Ag 36% |
| 63.16 | A | 64.24 | 62.22 | 1.32 ± 0.05 | 1.33 | Hg 51%, Ag 38% |
| 64.58 | A | 66.15 | 63.00 | 2.06 ± 0.08 | 2.03 | Ag 70%, Hg 29% |
| 69.73 | A | 72.34 | 67.28 | 3.31 ± 0.02 | 3.02 | Ag 52%, Hg 41% |
| 74.58 | A | 75.32 | 73.89 | 0.94 ± 0.01 | 0.80 | Ag 59%, Hg 31% |
| 75.87 | A | 77.47 | 74.37 | 2.03 ± 0.02 | 1.70 | Ag 92% |
| 78.13 | A | 80.71 | 75.71 | 3.27 ± 0.02 | 2.67 | Ag 41%, Hg 30%, In 21% |
| 87.97 | A | 90.65 | 85.50 | 3.38 ± 0.02 | 2.44 | Hg 39%, Ag 30%, In 23% |
| 88.44 | A | 88.51 | 88.41 | 0.07 ± 0.03 | 0.05 | Ag 95% |
| 90.03 | A | 93.16 | 87.16 | 3.92 ± 0.03 | 2.77 | Hg 44%, Ag 33%, In 17% |
| 93.23 | A | 94.66 | 91.82 | 1.86 ± 0.06 | 1.27 | Ag 94% |
| 93.57 | A | 96.07 | 91.17 | 3.20 ± 0.05 | 2.18 | Ag 38%, Hg 36%, In 20% |
| 97.25 | A | 98.93 | 95.64 | 2.16 ± 0.04 | 1.41 | In 37%, Ag 30%, Hg 21% |
| 99.04 | A | 100.81 | 97.37 | 2.25 ± 0.03 | 1.45 | In 41%, Hg 36% |
| 102.39 | A | 103.79 | 101.10 | 1.76 ± 0.01 | 1.10 | In 67% |
| 104.52 | A | 106.11 | 103.06 | 2.00 ± 0.02 | 1.22 | In 38%, Ag 28%, Hg 26% |
| 107.98 | A | 109.84 | 106.10 | 2.45 ± 0.11 | 1.44 | Ag 39%, In 29%, Hg 23% |
| 113.97 | A | 115.88 | 112.19 | 2.42 ± 0.01 | 1.35 | Ag 45%, In 35% |
| 115.66 | A | 116.02 | 115.30 | 0.47 ± 0.02 | 0.26 | In 78% |
| 117.03 | A | 119.05 | 115.06 | 2.61 ± 0.08 | 1.42 | Ag 66%, Hg 23% |
| 117.19 | A | 117.64 | 116.72 | 0.61 ± 0.04 | 0.33 | In 73%, Na 16% |
| 121.07 | A | 123.07 | 119.07 | 2.62 ± 0.11 | 1.38 | Ag 70%, Hg 20% |
| 122.34 | A | 122.95 | 121.73 | 0.80 ± 0.03 | 0.42 | In 81% |
| 124.09 | A | 124.74 | 123.44 | 0.86 ± 0.03 | 0.44 | In 86% |
| 124.68 | A | 126.63 | 122.79 | 2.52 ± 0.07 | 1.29 | Ag 76% |
| 135.39 | A | 136.78 | 133.97 | 1.84 ± 0.09 | 0.87 | Ag 80%, Hg 15% |
| 142.44 | A | 145.19 | 139.71 | 3.59 ± 0.13 | 1.60 | Na 87% |
| 144.55 | A | 147.15 | 141.99 | 3.37 ± 0.11 | 1.49 | Ag 70% |
| 149.26 | A | 153.37 | 145.27 | 5.30 ± 0.12 | 2.26 | Na 89% |
| 152.03 | A | 155.01 | 149.11 | 3.86 ± 0.11 | 1.62 | Na 86% |
| 156.43 | A | 157.94 | 154.83 | 2.04 ± 0.14 | 0.83 | Na 80%, In 16% |
| 157.88 | A | 162.94 | 152.99 | 6.51 ± 0.14 | 2.63 | Na 80%, In 16% |
| 160.59 | A | 162.69 | 158.52 | 2.73 ± 0.09 | 1.08 | Na 80%, In 17% |
| 161.70 | A | 164.70 | 158.71 | 3.92 ± 0.15 | 1.54 | Ag 67%, Na 18% |
| 166.73 | A | 169.95 | 163.59 | 4.16 ± 0.11 | 1.59 | Na 92% |
| 173.43 | A | 176.67 | 170.26 | 4.20 ± 0.11 | 1.54 | Na 91% |
| 182.80 | A | 184.97 | 180.71 | 2.79 ± 0.06 | 0.97 | In 49%, Na 43% |
| 190.34 | A | 192.69 | 188.05 | 3.03 ± 0.08 | 1.01 | Na 61%, In 25% |
| 194.57 | A | 196.90 | 192.32 | 3.00 ± 0.06 | 0.98 | In 54%, Na 36% |
| 206.23 | A | 209.47 | 203.10 | 4.17 ± 0.10 | 1.29 | Na 50%, In 39% |
| 212.16 | A | 214.09 | 210.28 | 2.49 ± 0.07 | 0.75 | In 67%, Na 22% |
| 217.48 | A | 220.32 | 214.73 | 3.66 ± 0.08 | 1.07 | In 51%, Na 39% |
| 227.43 | A | 231.41 | 223.56 | 5.14 ± 0.12 | 1.44 | Na 89% |
| 234.77 | A | 238.28 | 231.36 | 4.53 ± 0.11 | 1.23 | Na 87% |
| 241.99 | A | 246.13 | 238.00 | 5.32 ± 0.11 | 1.40 | Na 83% |
| 246.07 | A | 249.19 | 243.15 | 3.96 ± 0.03 | 1.02 | Na 85% |
| 255.76 | A | 260.07 | 251.56 | 5.57 ± 0.14 | 1.39 | Na 67%, In 28% |
| 258.23 | A | 261.61 | 255.07 | 4.28 ± 0.02 | 1.06 | Na 76%, In 20% |
| 261.85 | A | 265.07 | 258.72 | 4.16 ± 0.11 | 1.01 | Na 65%, In 30% |
| 276.81 | A | 280.62 | 273.07 | 4.94 ± 0.15 | 1.14 | Na 87% |
| 316.53 | A | 320.99 | 312.07 | 5.84 ± 0.24 | 1.17 | O 95%; stretches In–O |
| 318.11 | A | 322.72 | 313.58 | 5.98 ± 0.19 | 1.20 | O 96%; stretches In–O |
| 325.85 | A | 329.67 | 322.10 | 4.96 ± 0.15 | 0.97 | O 93%; stretches In–O |
| 327.62 | A | 331.12 | 324.12 | 4.58 ± 0.18 | 0.89 | O 92%; stretches In–O |
| 328.48 | A | 332.80 | 324.23 | 5.61 ± 0.18 | 1.09 | O 95%; stretches In–O |
| 334.53 | A | 338.70 | 330.39 | 5.44 ± 0.20 | 1.03 | O 97%; stretches In–O |
| 337.99 | A | 341.40 | 334.67 | 4.41 ± 0.11 | 0.83 | O 83%; stretches In–O |
| 338.97 | A | 341.61 | 336.32 | 3.47 ± 0.14 | 0.65 | O 91%; stretches In–O |
| 339.89 | A | 343.67 | 336.17 | 4.91 ± 0.15 | 0.92 | O 82%, In 16%; stretches In–O |
| 342.64 | A | 346.81 | 338.54 | 5.41 ± 0.17 | 1.01 | O 98%; stretches In–O |
| 354.46 | A | 357.53 | 351.48 | 3.96 ± 0.10 | 0.71 | O 90%; stretches In–O |
| 360.75 | A | 365.04 | 356.44 | 5.63 ± 0.23 | 0.99 | O 88%; stretches In–O |
| 363.51 | A | 367.37 | 359.68 | 5.03 ± 0.17 | 0.88 | O 90%; stretches In–O |
| 363.84 | A | 367.73 | 359.97 | 5.08 ± 0.19 | 0.89 | O 87%; stretches In–O |
| 374.44 | A | 378.18 | 370.80 | 4.83 ± 0.13 | 0.82 | O 88%; stretches In–O |
| 377.20 | A | 380.28 | 374.14 | 4.02 ± 0.15 | 0.68 | O 90%; stretches In–O |
| 397.53 | A | 401.04 | 394.04 | 4.58 ± 0.16 | 0.73 | O 90%; stretches In–O |
| 399.07 | A | 401.26 | 396.88 | 2.86 ± 0.12 | 0.46 | O 90%; stretches In–O |
| 402.82 | A | 405.31 | 400.36 | 3.24 ± 0.10 | 0.51 | O 88%; stretches In–O |
| 409.89 | A | 413.68 | 406.08 | 4.98 ± 0.21 | 0.77 | O 93%; stretches In–O |
| 416.70 | A | 420.01 | 413.42 | 4.31 ± 0.15 | 0.66 | O 92%; stretches In–O |
| 419.10 | A | 422.70 | 415.52 | 4.69 ± 0.17 | 0.71 | O 91%; stretches In–O |
| 424.26 | A | 428.06 | 420.51 | 4.94 ± 0.16 | 0.74 | O 84%, In 15%; stretches In–O |
| 431.60 | A | 434.42 | 428.76 | 3.71 ± 0.16 | 0.55 | O 94%; stretches In–O |
| 442.79 | A | 446.28 | 439.33 | 4.55 ± 0.16 | 0.65 | O 93%; stretches In–O |
| 449.08 | A | 451.74 | 446.45 | 3.47 ± 0.12 | 0.49 | O 98%; stretches In–O |
| 459.47 | A | 462.59 | 456.39 | 4.06 ± 0.13 | 0.56 | O 96%; stretches In–O |
| 467.60 | A | 470.85 | 464.38 | 4.24 ± 0.14 | 0.58 | O 98%; stretches In–O |
| 482.72 | A | 485.92 | 479.55 | 4.17 ± 0.14 | 0.55 | O 97%; stretches In–O |
| 508.93 | A | 512.35 | 505.59 | 4.42 ± 0.12 | 0.55 | O 96%; stretches In–O |
| 513.30 | A | 516.24 | 510.36 | 3.85 ± 0.15 | 0.48 | O 95%; stretches In–O |
| 515.06 | A | 518.93 | 511.23 | 5.04 ± 0.16 | 0.62 | O 95%; stretches In–O |
| 524.74 | A | 528.35 | 521.16 | 4.70 ± 0.16 | 0.57 | O 93%; stretches In–O |
| 531.10 | A | 533.50 | 528.64 | 3.18 ± 0.17 | 0.38 | O 94%; stretches In–O |
| 537.75 | A | 541.05 | 534.44 | 4.33 ± 0.17 | 0.51 | O 91%; stretches In–O |
| 553.90 | A | 557.79 | 549.89 | 5.17 ± 0.27 | 0.59 | O 92%; stretches In–O and Ag–O |

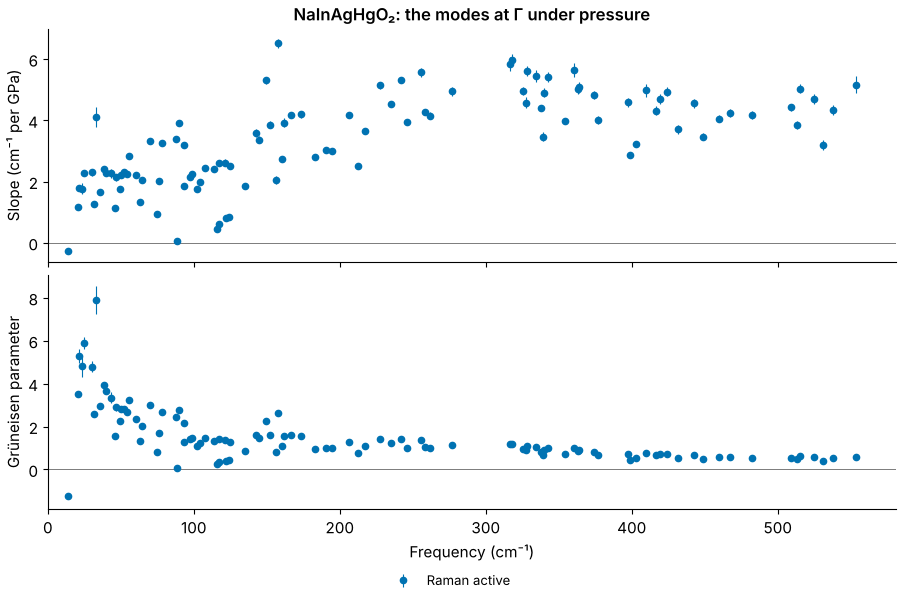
The slope with pressure (top) and the Grüneisen parameter (bottom) of each mode at Γ of ordering F1-1 (P1). An error bar is half the difference between the slopes from squeezing and from stretching.

The error bars are numerical, and rounded up. They leave out the functional's own error, which is usually the larger, and all effects of temperature.

```
Our DFT code, r²SCAN+rVV10, the stress and forces of a strained cell: 36 atoms (P1 at rest), 12×5×2 k-points, 500 eV, 13 s (median of 12 runs) on one NVIDIA H100 GPU
Our DFT code, r²SCAN+rVV10, the forces in the squeezed cell: 36 atoms (P1 at rest), 11×4×2 k-points, 500 eV, 6 s (median of 217 runs) on one NVIDIA H100 GPU
Our DFT code, r²SCAN+rVV10, the forces in the stretched cell: 36 atoms (P1 at rest), 11×4×2 k-points, 500 eV, 6 s (median of 217 runs) on one NVIDIA H100 GPU
```

## Thermal expansion and heat capacity of polymorph F1

The phonons here are calculated in the learned interatomic potential that was used for the structure search.

A harmonic crystal doesn't expand. A real one does because its frequencies change with strain, so that straining it can lower the phonons' free energy at the cost of some elastic energy. Two routes are taken. The first expands to first order about the static structure, which gives every direction. The second finds the least of the free energy over several volumes, which also gives the bulk modulus against temperature, but it keeps the static shape of the cell at each volume. Neither includes the change of frequency that the phonons' own amplitudes bring.

Polymorph F1 is an ensemble of orderings. The values are for ordering F1-1 (Cm, 36 atoms) and ordering F1-37 (Cm, 36 atoms), which stand for 70% and 28% of its weight at 300 K, each for itself and for any uncalculated orderings that are assigned to it. Its values are their averages with those weights, scaled to add up to one, at every temperature, and a spread is their weighted standard deviation. Each is a periodic ordering, so disorder within a crystal isn't included.

### Ordering F1-1

The ordering (Cm, 36 atoms) was taken from DFT and relaxed again in the learned potential, since phonons need a structure at rest in the forces that are used. Its volume went from 15.462 to 15.333 Å³ per atom, a change of −0.8%, and the furthest that an atom moved within the cell was 0.117 Å. The conventional cell is then a = 16.732, b = 3.199 and c = 21.531 Å, with α = 90.0°, β = 106.7° and γ = 90.0°.

The force constants come from moving each of the 36 atoms of the primitive cell by ±0.02 Å along three axes, in a supercell of 2628 atoms whose shortest repeat is 36.5 Å. On a mesh of 20×8×4 wave vectors, which avoids Γ, the frequencies reach 17.27 THz and average 6.80 THz. The lowest is 0.13 THz, so none is imaginary.

The mesh's modes are spread as follows, per atom of the crystal. Each mode is divided among the elements by their shares of its kinetic energy.

| Frequency (THz) | All | O | Na | Ag | In | Hg |
| --- | --- | --- | --- | --- | --- | --- |
| 0.00 to 0.58 | 0.0201 | 0.0002 | 0.0002 | 0.0064 | 0.0008 | 0.0124 |
| 0.58 to 1.15 | 0.1720 | 0.0009 | 0.0010 | 0.0424 | 0.0034 | 0.1244 |
| 1.15 to 1.73 | 0.2234 | 0.0023 | 0.0018 | 0.0637 | 0.0088 | 0.1469 |
| 1.73 to 2.30 | 0.2128 | 0.0041 | 0.0032 | 0.0891 | 0.0174 | 0.0990 |
| 2.30 to 2.88 | 0.1693 | 0.0065 | 0.0051 | 0.0780 | 0.0326 | 0.0471 |
| 2.88 to 3.46 | 0.2105 | 0.0078 | 0.0092 | 0.0938 | 0.0597 | 0.0400 |
| 3.46 to 4.03 | 0.1916 | 0.0068 | 0.0087 | 0.0761 | 0.0768 | 0.0232 |
| 4.03 to 4.61 | 0.1082 | 0.0053 | 0.0273 | 0.0229 | 0.0479 | 0.0049 |
| 4.61 to 5.18 | 0.1605 | 0.0052 | 0.0872 | 0.0201 | 0.0464 | 0.0016 |
| 5.18 to 5.76 | 0.1076 | 0.0042 | 0.0646 | 0.0028 | 0.0358 | 0.0002 |
| 5.76 to 6.33 | 0.0999 | 0.0044 | 0.0599 | 0.0024 | 0.0330 | 0.0001 |
| 6.33 to 6.91 | 0.0964 | 0.0039 | 0.0654 | 0.0011 | 0.0259 | 0.0001 |
| 6.91 to 7.49 | 0.1213 | 0.0043 | 0.0934 | 0.0003 | 0.0233 | 0.0001 |
| 7.49 to 8.06 | 0.0932 | 0.0050 | 0.0559 | 0.0002 | 0.0322 | 0.0000 |
| 8.06 to 8.64 | 0.0134 | 0.0010 | 0.0071 | 0.0000 | 0.0052 | 0.0000 |
| 9.21 to 9.79 | 0.0108 | 0.0100 | 0.0003 | 0.0000 | 0.0005 | 0.0000 |
| 9.79 to 10.37 | 0.0996 | 0.0936 | 0.0017 | 0.0000 | 0.0043 | 0.0000 |
| 10.37 to 10.94 | 0.1018 | 0.0957 | 0.0011 | 0.0000 | 0.0049 | 0.0000 |
| 10.94 to 11.52 | 0.1293 | 0.1188 | 0.0014 | 0.0001 | 0.0091 | 0.0000 |
| 11.52 to 12.09 | 0.0845 | 0.0777 | 0.0008 | 0.0001 | 0.0058 | 0.0000 |
| 12.09 to 12.67 | 0.0753 | 0.0688 | 0.0005 | 0.0001 | 0.0058 | 0.0000 |
| 12.67 to 13.24 | 0.0850 | 0.0783 | 0.0006 | 0.0001 | 0.0060 | 0.0000 |
| 13.24 to 13.82 | 0.0691 | 0.0646 | 0.0004 | 0.0001 | 0.0041 | 0.0000 |
| 13.82 to 14.40 | 0.0662 | 0.0634 | 0.0004 | 0.0000 | 0.0024 | 0.0000 |
| 14.40 to 14.97 | 0.0799 | 0.0774 | 0.0006 | 0.0000 | 0.0018 | 0.0000 |
| 14.97 to 15.55 | 0.0483 | 0.0469 | 0.0002 | 0.0001 | 0.0010 | 0.0000 |
| 15.55 to 16.12 | 0.0828 | 0.0800 | 0.0008 | 0.0001 | 0.0020 | 0.0000 |
| 16.12 to 16.70 | 0.0536 | 0.0504 | 0.0009 | 0.0001 | 0.0023 | 0.0000 |
| 16.70 to 17.28 | 0.0139 | 0.0127 | 0.0003 | 0.0001 | 0.0008 | 0.0000 |

#### Heat capacity and entropy

With x = hν/kT, a mode adds k·x²eˣ/(eˣ − 1)² to the heat capacity, k[x/(eˣ − 1) − ln(1 − e⁻ˣ)] to the entropy, and hν/2 + kT ln(1 − e⁻ˣ) to the free energy. These are averaged over the mesh, and given per atom. The mean square frequency is 69.06 THz², which corresponds to a Debye temperature of (h/k)·√(5⟨ν²⟩/3) = 515 K.

| T (K) | Free energy (meV) | Energy (meV) | Entropy (k) | Cv (k) | Cv (J/(g K)) |
| --- | --- | --- | --- | --- | --- |
| 0 | 42.18 | 42.18 | 0.0000 | 0.0000 | 0.0000 |
| 30 | 41.92 | 42.70 | 0.3017 | 0.5172 | 0.0540 |
| 40 | 41.58 | 43.24 | 0.4799 | 0.7276 | 0.0759 |
| 50 | 41.09 | 43.94 | 0.6628 | 0.9151 | 0.0955 |
| 75 | 39.18 | 46.35 | 1.1095 | 1.2955 | 0.1351 |
| 100 | 36.33 | 49.47 | 1.5242 | 1.5912 | 0.1660 |
| 125 | 32.63 | 53.16 | 1.9060 | 1.8325 | 0.1911 |
| 150 | 28.14 | 57.33 | 2.2583 | 2.0304 | 0.2118 |
| 200 | 17.03 | 66.75 | 2.8851 | 2.3207 | 0.2421 |
| 250 | 3.40 | 77.18 | 3.4247 | 2.5092 | 0.2617 |
| 300 | −12.39 | 88.28 | 3.8939 | 2.6335 | 0.2747 |
| 350 | −30.07 | 99.82 | 4.3066 | 2.7180 | 0.2835 |
| 400 | −49.43 | 111.67 | 4.6737 | 2.7772 | 0.2897 |
| 450 | −70.29 | 123.73 | 5.0034 | 2.8200 | 0.2942 |
| 500 | −92.50 | 135.95 | 5.3022 | 2.8519 | 0.2975 |
| 600 | −140.52 | 160.73 | 5.8263 | 2.8949 | 0.3020 |
| 700 | −192.70 | 185.80 | 6.2747 | 2.9218 | 0.3048 |
| 800 | −248.50 | 211.06 | 6.6661 | 2.9396 | 0.3066 |
| 900 | −307.46 | 236.45 | 7.0131 | 2.9520 | 0.3079 |
| 1000 | −369.26 | 261.93 | 7.3246 | 2.9610 | 0.3088 |

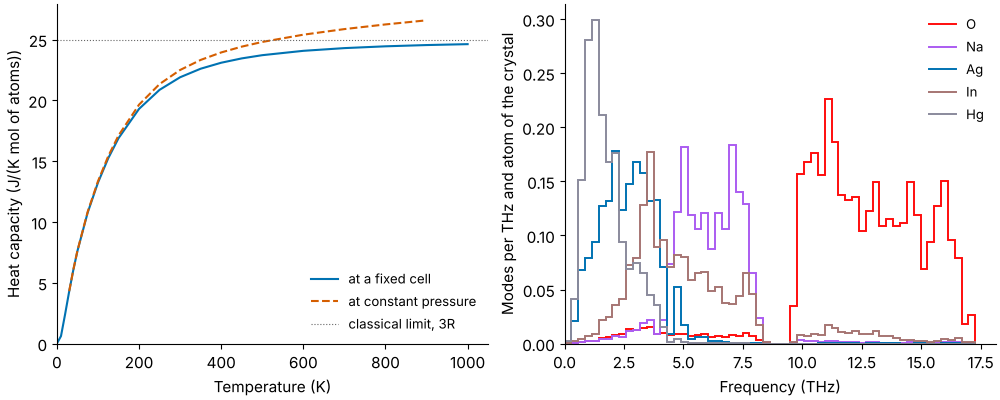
The lattice's heat capacity in ordering F1-1 (left), and the density of the phonons from which it comes, divided among the elements by their shares of each mode's kinetic energy (right). The curve at constant pressure ends before the strain from warming passes 1.7% in the mean or 3% in one direction.

#### Stiffness

The cell was strained by ±0.6% in each of the six Voigt directions, with shears as engineering strains, and its atoms were relaxed each time. x, y and z are the Cartesian axes in which the conventional cell's unit vectors are a = (1.000, 0.000, 0.001), b = (0.000, 1.000, 0.000), c = (−0.288, 0.000, 0.958). Stresses are in GPa, and positive in tension.

| Strain | xx | yy | zz | yz | xz | xy | Energy (meV/atom) | Largest shift (Å) |
| --- | --- | --- | --- | --- | --- | --- | --- | --- |
| +xx | 0.941 | 0.349 | 0.216 | 0.000 | 0.039 | 0.000 | 0.273 | 0.022 |
| −xx | −0.981 | −0.368 | −0.232 | 0.000 | −0.039 | 0.000 | 0.281 | 0.020 |
| +yy | 0.353 | 0.860 | 0.178 | 0.000 | 0.001 | 0.000 | 0.249 | 0.027 |
| −yy | −0.364 | −0.897 | −0.193 | 0.000 | −0.004 | 0.000 | 0.256 | 0.025 |
| +zz | 0.213 | 0.173 | 0.465 | 0.000 | −0.001 | 0.000 | 0.136 | 0.039 |
| −zz | −0.235 | −0.198 | −0.520 | 0.000 | −0.003 | 0.000 | 0.147 | 0.034 |
| +yz | 0.000 | 0.001 | −0.002 | 0.061 | 0.000 | 0.003 | 0.018 | 0.032 |
| −yz | 0.000 | 0.001 | −0.002 | −0.061 | 0.000 | −0.003 | 0.018 | 0.032 |
| +xz | 0.038 | 0.001 | −0.005 | 0.000 | 0.133 | 0.000 | 0.039 | 0.018 |
| −xz | −0.040 | −0.004 | −0.006 | 0.000 | −0.137 | 0.000 | 0.040 | 0.018 |
| +xy | −0.003 | 0.000 | −0.003 | 0.004 | −0.001 | 0.293 | 0.085 | 0.010 |
| −xy | −0.003 | 0.000 | −0.003 | −0.004 | −0.001 | −0.293 | 0.085 | 0.010 |

Each column of the stiffness is the difference between two such stresses over 0.012. So C₁₁ = (0.941 − (−0.981))/0.012 = 160.2 GPa. Making the matrix symmetric and giving it the relaxed structure's symmetry changes no entry by more than 0.1 GPa.

| C (GPa) | xx | yy | zz | yz | xz | xy |
| --- | --- | --- | --- | --- | --- | --- |
| xx | 160.2 | 59.7 | 37.3 | 0.0 | 6.5 | 0.0 |
| yy | 59.7 | 146.4 | 31.0 | 0.0 | 0.4 | 0.0 |
| zz | 37.3 | 31.0 | 82.1 | 0.0 | 0.1 | 0.0 |
| yz | 0.0 | 0.0 | 0.0 | 10.2 | 0.0 | 0.6 |
| xz | 6.5 | 0.4 | 0.1 | 0.0 | 22.5 | 0.0 |
| xy | 0.0 | 0.0 | 0.0 | 0.6 | 0.0 | 48.8 |

Its least eigenvalue is 10.2 GPa, so it resists every strain. Its inverse is the compliance S, and one over the sum of S's upper left nine entries is the static bulk modulus under even pressure, 62.7 GPa.

#### Grüneisen parameters

The force constants were calculated again in each of the twelve strained cells. A mode with eigenvector e and angular frequency ω then has γᵢ = −⟨e|∂D/∂εᵢ|e⟩/(2ω²) = −∂ln ω/∂εᵢ, where D is the dynamical matrix, and its volume parameter is the mean of γ along x, y and z. The optical modes at Γ are these. Each tensor is given the relaxed structure's symmetry, since a supercell can have less. Modes within 0.005 THz share their mean. No separate long-range electric term is added to the phonons, so the splitting of longitudinal from transverse optical modes is missing at Γ and rough near it.

| Mode | THz | Mostly | γ xx | γ yy | γ zz | γ volume |
| --- | --- | --- | --- | --- | --- | --- |
| 4 | 0.41 | In 43% | −1.70 | −3.32 | −2.14 | −2.39 |
| 5 | 0.67 | In 40% | 1.97 | 1.58 | 5.76 | 3.10 |
| 6 | 0.70 | Hg 74% | 0.69 | −0.16 | 2.91 | 1.15 |
| 7 | 0.80 | Hg 67% | 5.37 | 3.33 | 6.33 | 5.01 |
| 8 | 0.91 | Hg 66% | 1.81 | 2.43 | 5.12 | 3.12 |
| 9 | 0.95 | Hg 94% | 2.16 | 1.07 | 6.36 | 3.20 |
| 10 | 1.05 | Hg 83% | 3.03 | −1.08 | 1.31 | 1.09 |
| 11 | 1.09 | Hg 84% | 4.33 | 3.09 | 6.94 | 4.79 |
| 12 | 1.21 | Hg 86% | 2.19 | −0.18 | 2.70 | 1.57 |
| 13 | 1.26 | Hg 81% | 3.54 | 1.69 | 2.87 | 2.70 |
| 14 | 1.29 | Hg 75% | 2.45 | 0.30 | 4.60 | 2.45 |
| 15 | 1.36 | In 56% | 1.15 | 1.19 | 2.38 | 1.57 |
| 16 | 1.38 | Hg 47% | 3.20 | 1.96 | 4.06 | 3.07 |
| 17 | 1.46 | In 47% | 2.91 | 1.71 | 3.53 | 2.72 |
| 18 | 1.50 | Hg 68% | 3.25 | 1.86 | 4.99 | 3.37 |
| 19 | 1.64 | Hg 46% | 2.90 | 1.83 | 3.96 | 2.89 |
| 20 | 1.65 | Ag 76% | 0.57 | −0.71 | 3.00 | 0.95 |
| 21 | 1.72 | Hg 61% | 2.95 | 1.95 | 4.72 | 3.21 |
| 22 | 1.74 | Ag 69% | 3.26 | −0.14 | 2.55 | 1.89 |
| 23 | 1.94 | Ag 51% | 1.47 | 1.21 | 1.89 | 1.53 |
| 24 | 1.99 | Hg 62% | 2.17 | 0.89 | 0.62 | 1.22 |
| 25 | 2.10 | Ag 75% | 0.89 | −0.61 | 2.54 | 0.94 |
| 26 | 2.15 | Hg 48% | 3.07 | 2.00 | 2.93 | 2.67 |
| 27 | 2.24 | Ag 52% | 1.38 | 0.97 | 1.74 | 1.36 |
| 28 | 2.35 | Ag 91% | 2.47 | −0.12 | 2.76 | 1.70 |
| 29 | 2.46 | Ag 45% | 2.31 | 1.42 | 1.80 | 1.85 |
| 30 | 2.70 | In 41% | 2.04 | 1.10 | 1.28 | 1.48 |
| 31 | 2.72 | Ag 93% | 2.04 | −0.29 | 2.15 | 1.30 |
| 32 | 2.82 | Hg 52% | 3.34 | 2.05 | 3.90 | 3.09 |
| 33 | 2.83 | Ag 93% | 0.63 | −1.22 | −0.20 | −0.26 |
| 34 | 2.94 | Hg 39% | 2.17 | 1.21 | 2.03 | 1.80 |
| 35 | 2.97 | In 57% | 1.03 | 0.88 | 1.52 | 1.14 |
| 36 | 3.05 | Hg 43% | 2.74 | 1.46 | 1.86 | 2.02 |
| 37 | 3.10 | In 55% | 1.78 | 1.01 | 1.50 | 1.43 |
| 38 | 3.16 | In 52% | 1.01 | 0.94 | 1.16 | 1.04 |
| 39 | 3.36 | Ag 49% | 2.09 | 0.89 | 0.93 | 1.30 |
| 40 | 3.42 | Ag 42% | 1.80 | 1.04 | 1.69 | 1.51 |
| 41 | 3.54 | In 77% | 1.13 | −0.15 | 0.19 | 0.39 |
| 42 | 3.59 | In 71% | 1.36 | 0.09 | 0.28 | 0.58 |
| 43 | 3.62 | Ag 76% | 1.92 | 1.10 | 1.36 | 1.46 |
| 44 | 3.72 | In 77% | 1.23 | 0.01 | 0.66 | 0.63 |
| 45 | 3.74 | Ag 58% | 1.72 | 0.86 | 1.16 | 1.25 |
| 46 | 3.79 | In 85% | 1.15 | 0.03 | 0.31 | 0.49 |
| 47 | 3.85 | Ag 75% | 0.94 | 0.99 | 2.27 | 1.40 |
| 48 | 4.14 | Ag 76% | 0.89 | 0.67 | 1.21 | 0.92 |
| 49 | 4.21 | Na 83% | 1.57 | 1.75 | 2.23 | 1.85 |
| 50 | 4.33 | Ag 67% | 1.92 | 1.21 | 1.43 | 1.52 |
| 51 | 4.41 | Na 90% | 2.58 | 0.89 | 2.45 | 1.97 |
| 52 | 4.48 | Na 86% | 1.23 | 2.33 | 2.05 | 1.87 |
| 53 | 4.71 | Na 80% | 2.61 | 1.89 | 3.65 | 2.72 |
| 54 | 4.75 | Na 83% | 0.71 | 1.24 | 0.54 | 0.83 |
| 55 | 4.82 | Na 78% | 0.59 | 1.44 | 0.81 | 0.95 |
| 56 | 4.92 | Ag 66% | 1.67 | 0.75 | 1.66 | 1.36 |
| 57 | 4.93 | Na 91% | 1.37 | 2.01 | 1.50 | 1.63 |
| 58 | 5.12 | Na 91% | 1.19 | 1.91 | 1.52 | 1.54 |
| 59 | 5.54 | Na 48% | 2.19 | 0.91 | 0.81 | 1.31 |
| 60 | 5.75 | Na 60% | 2.24 | 0.70 | 1.02 | 1.32 |
| 61 | 5.91 | In 49% | 1.85 | 1.01 | 0.99 | 1.28 |
| 62 | 6.23 | Na 57% | 1.88 | 1.27 | 1.43 | 1.53 |
| 63 | 6.46 | In 68% | 1.79 | 0.75 | 0.45 | 1.00 |
| 64 | 6.60 | In 53% | 1.60 | 0.97 | 0.88 | 1.15 |
| 65 | 6.80 | Na 87% | 2.56 | 0.66 | 1.39 | 1.54 |
| 66 | 7.05 | Na 85% | 2.21 | 0.64 | 1.06 | 1.30 |
| 67 | 7.25 | Na 79% | 1.43 | 1.12 | 1.44 | 1.33 |
| 68 | 7.39 | Na 84% | 1.12 | 1.16 | 1.04 | 1.11 |
| 69 | 7.66 | Na 65% | 1.41 | 1.40 | 1.38 | 1.40 |
| 70 | 7.84 | Na 72% | 1.01 | 1.03 | 1.15 | 1.06 |
| 71 | 7.91 | Na 63% | 0.87 | 1.05 | 0.68 | 0.87 |
| 72 | 8.26 | Na 87% | 1.75 | 1.71 | 2.10 | 1.85 |
| 73 | 9.60 | O 94% | 1.47 | 2.73 | 0.79 | 1.66 |
| 74 | 9.77 | O 96% | 1.14 | 2.06 | 0.78 | 1.33 |
| 75 | 9.95 | O 93% | 2.62 | 0.20 | 0.65 | 1.16 |
| 76 | 10.05 | O 95% | 2.37 | 0.36 | 0.91 | 1.21 |
| 77 | 10.06 | O 93% | 1.03 | 1.68 | 0.42 | 1.05 |
| 78 | 10.22 | O 96% | 0.64 | 2.03 | 0.94 | 1.20 |
| 79 | 10.29 | O 82% | 2.42 | 0.41 | 0.84 | 1.22 |
| 80 | 10.33 | O 82% | 2.32 | 0.36 | 0.70 | 1.13 |
| 81 | 10.37 | O 91% | 0.82 | 1.86 | 0.13 | 0.94 |
| 82 | 10.53 | O 98% | 0.63 | 1.51 | 0.80 | 0.98 |
| 83 | 10.84 | O 90% | 1.79 | 0.70 | −0.06 | 0.81 |
| 84 | 11.06 | O 88% | 0.75 | 2.14 | 0.58 | 1.16 |
| 85 | 11.08 | O 90% | 2.09 | 1.10 | 0.43 | 1.21 |
| 86 | 11.10 | O 87% | 0.63 | 2.02 | 0.52 | 1.06 |
| 87 | 11.41 | O 88% | 1.45 | 1.77 | 0.27 | 1.16 |
| 88 | 11.48 | O 89% | 1.78 | 1.03 | 0.27 | 1.03 |
| 89 | 12.15 | O 90% | 0.61 | 1.30 | 0.56 | 0.82 |
| 90 | 12.29 | O 90% | 0.37 | 1.01 | −0.03 | 0.45 |
| 91 | 12.36 | O 88% | 0.98 | 1.72 | 0.04 | 0.92 |
| 92 | 12.63 | O 93% | 0.64 | 1.35 | 0.45 | 0.81 |
| 93 | 12.78 | O 86% | 1.76 | 1.61 | 1.03 | 1.47 |
| 94 | 12.80 | O 92% | 0.62 | 1.44 | 0.34 | 0.80 |
| 95 | 12.97 | O 90% | 1.48 | 1.94 | 0.92 | 1.45 |
| 96 | 13.33 | O 94% | 1.35 | 1.03 | 0.23 | 0.87 |
| 97 | 13.57 | O 93% | 1.11 | 1.25 | 0.29 | 0.88 |
| 98 | 13.86 | O 98% | 1.73 | 0.14 | 0.23 | 0.70 |
| 99 | 14.06 | O 96% | 1.29 | 0.56 | 0.32 | 0.73 |
| 100 | 14.37 | O 98% | 1.47 | 0.43 | 0.32 | 0.74 |
| 101 | 14.83 | O 97% | 1.35 | 0.52 | 0.28 | 0.72 |
| 102 | 15.59 | O 96% | 1.07 | 0.87 | 0.36 | 0.77 |
| 103 | 15.77 | O 94% | 1.00 | 1.01 | 0.24 | 0.75 |
| 104 | 15.87 | O 95% | 0.94 | 0.82 | 0.38 | 0.71 |
| 105 | 16.18 | O 93% | 0.79 | 0.96 | 0.32 | 0.69 |
| 106 | 16.41 | O 94% | 0.89 | 0.64 | 0.04 | 0.52 |
| 107 | 16.62 | O 92% | 0.94 | 0.83 | 0.24 | 0.67 |
| 108 | 17.22 | O 92% | 0.80 | 0.95 | 0.31 | 0.69 |

Over the whole mesh, with the branches numbered by frequency at each wave vector:

| Branch | Range (THz) | Mean γ | Its standard deviation | Heat capacity at 300 K (k) | Mostly |
| --- | --- | --- | --- | --- | --- |
| 1 | 0.13 to 0.81 | 6.94 | 3.20 | 0.999 | Hg 62% |
| 2 | 0.20 to 0.89 | 4.87 | 1.36 | 0.999 | Hg 67% |
| 3 | 0.33 to 0.99 | 4.33 | 0.88 | 0.999 | Hg 73% |
| 4 | 0.53 to 1.04 | 3.72 | 0.94 | 0.998 | Hg 76% |
| 5 | 0.68 to 1.12 | 3.37 | 0.83 | 0.998 | Hg 72% |
| 6 | 0.74 to 1.23 | 3.58 | 0.68 | 0.998 | Hg 73% |
| 7 | 0.82 to 1.26 | 3.02 | 0.73 | 0.997 | Hg 71% |
| 8 | 0.92 to 1.31 | 3.01 | 0.68 | 0.997 | Hg 74% |
| 9 | 0.96 to 1.38 | 3.32 | 0.62 | 0.997 | Hg 81% |
| 10 | 1.05 to 1.45 | 2.83 | 0.34 | 0.996 | Hg 71% |
| 11 | 1.07 to 1.49 | 2.74 | 0.35 | 0.996 | Hg 71% |
| 12 | 1.11 to 1.64 | 2.66 | 0.29 | 0.995 | Hg 76% |
| 13 | 1.20 to 1.68 | 2.62 | 0.29 | 0.995 | Hg 62% |
| 14 | 1.28 to 1.86 | 2.69 | 0.37 | 0.994 | Hg 58% |
| 15 | 1.31 to 1.92 | 2.65 | 0.36 | 0.994 | Hg 57% |
| 16 | 1.42 to 1.99 | 2.32 | 0.37 | 0.993 | Hg 53% |
| 17 | 1.45 to 2.06 | 2.21 | 0.32 | 0.992 | Hg 46% |
| 18 | 1.52 to 2.17 | 2.15 | 0.26 | 0.992 | Hg 49% |
| 19 | 1.64 to 2.26 | 2.17 | 0.38 | 0.991 | Hg 47% |
| 20 | 1.66 to 2.34 | 2.19 | 0.38 | 0.991 | Hg 47% |
| 21 | 1.74 to 2.45 | 2.10 | 0.45 | 0.990 | Hg 46% |
| 22 | 1.75 to 2.55 | 1.98 | 0.43 | 0.989 | Ag 48% |
| 23 | 1.94 to 2.69 | 1.96 | 0.39 | 0.988 | Ag 50% |
| 24 | 1.99 to 2.75 | 1.71 | 0.30 | 0.987 | Ag 48% |
| 25 | 2.10 to 2.87 | 1.54 | 0.28 | 0.986 | Ag 53% |
| 26 | 2.14 to 3.01 | 1.69 | 0.38 | 0.985 | Ag 47% |
| 27 | 2.22 to 3.09 | 1.57 | 0.24 | 0.984 | Ag 47% |
| 28 | 2.33 to 3.16 | 1.66 | 0.39 | 0.983 | Ag 50% |
| 29 | 2.38 to 3.24 | 1.48 | 0.42 | 0.982 | Ag 41% |
| 30 | 2.44 to 3.32 | 1.40 | 0.32 | 0.981 | Ag 40% |
| 31 | 2.51 to 3.38 | 1.29 | 0.34 | 0.981 | Ag 42% |
| 32 | 2.60 to 3.41 | 1.27 | 0.34 | 0.980 | Ag 48% |
| 33 | 2.67 to 3.50 | 1.05 | 0.32 | 0.979 | Ag 42% |
| 34 | 2.79 to 3.55 | 1.07 | 0.36 | 0.978 | Ag 44% |
| 35 | 2.84 to 3.61 | 1.25 | 0.46 | 0.977 | Ag 44% |
| 36 | 2.87 to 3.66 | 1.14 | 0.42 | 0.976 | In 41% |
| 37 | 2.96 to 3.72 | 1.23 | 0.46 | 0.975 | In 48% |
| 38 | 2.97 to 3.81 | 1.15 | 0.42 | 0.974 | In 48% |
| 39 | 3.24 to 3.88 | 1.26 | 0.31 | 0.973 | Ag 42% |
| 40 | 3.34 to 3.96 | 1.09 | 0.22 | 0.972 | Ag 43% |
| 41 | 3.35 to 4.00 | 1.08 | 0.24 | 0.970 | Ag 50% |
| 42 | 3.51 to 4.43 | 1.12 | 0.48 | 0.968 | In 48% |
| 43 | 3.60 to 4.61 | 1.04 | 0.31 | 0.967 | In 44% |
| 44 | 3.73 to 4.65 | 1.29 | 0.60 | 0.965 | In 48% |
| 45 | 3.79 to 4.72 | 1.06 | 0.31 | 0.963 | In 44% |
| 46 | 3.85 to 4.88 | 1.59 | 0.69 | 0.959 | In 38% |
| 47 | 3.87 to 4.93 | 1.14 | 0.24 | 0.957 | In 39% |
| 48 | 4.13 to 5.08 | 1.45 | 0.37 | 0.954 | Na 53% |
| 49 | 4.22 to 5.14 | 1.46 | 0.30 | 0.953 | Na 55% |
| 50 | 4.22 to 5.19 | 1.45 | 0.25 | 0.951 | Na 52% |
| 51 | 4.27 to 5.32 | 1.48 | 0.27 | 0.949 | Na 63% |
| 52 | 4.40 to 5.79 | 1.35 | 0.41 | 0.946 | Na 47% |
| 53 | 4.53 to 5.82 | 1.33 | 0.33 | 0.943 | Na 53% |
| 54 | 4.68 to 5.92 | 1.27 | 0.22 | 0.941 | Na 62% |
| 55 | 4.79 to 6.09 | 1.18 | 0.21 | 0.938 | Na 61% |
| 56 | 4.85 to 6.19 | 1.21 | 0.26 | 0.935 | Na 57% |
| 57 | 4.91 to 6.32 | 1.12 | 0.23 | 0.933 | Na 62% |
| 58 | 4.98 to 6.50 | 1.13 | 0.25 | 0.930 | Na 63% |
| 59 | 5.16 to 6.55 | 1.25 | 0.16 | 0.927 | Na 69% |
| 60 | 5.21 to 6.71 | 1.17 | 0.18 | 0.924 | Na 72% |
| 61 | 5.54 to 6.78 | 1.24 | 0.22 | 0.921 | Na 73% |
| 62 | 5.80 to 6.96 | 1.34 | 0.27 | 0.918 | Na 70% |
| 63 | 5.82 to 7.03 | 1.25 | 0.20 | 0.913 | Na 71% |
| 64 | 6.40 to 7.16 | 1.24 | 0.21 | 0.908 | Na 68% |
| 65 | 6.70 to 7.32 | 1.24 | 0.14 | 0.903 | Na 65% |
| 66 | 6.98 to 7.38 | 1.26 | 0.10 | 0.898 | Na 80% |
| 67 | 7.07 to 7.44 | 1.25 | 0.06 | 0.896 | Na 79% |
| 68 | 7.15 to 7.58 | 1.21 | 0.18 | 0.893 | Na 70% |
| 69 | 7.30 to 7.72 | 1.19 | 0.19 | 0.887 | Na 66% |
| 70 | 7.47 to 7.91 | 1.05 | 0.17 | 0.883 | Na 56% |
| 71 | 7.55 to 8.09 | 1.07 | 0.14 | 0.880 | Na 58% |
| 72 | 7.70 to 8.38 | 1.12 | 0.17 | 0.873 | Na 60% |
| 73 | 9.62 to 10.15 | 1.38 | 0.14 | 0.816 | O 93% |
| 74 | 9.74 to 10.28 | 1.31 | 0.12 | 0.814 | O 94% |
| 75 | 9.95 to 10.40 | 1.33 | 0.15 | 0.806 | O 95% |
| 76 | 10.03 to 10.57 | 1.15 | 0.15 | 0.801 | O 95% |
| 77 | 10.11 to 10.68 | 1.27 | 0.17 | 0.797 | O 95% |
| 78 | 10.21 to 10.82 | 1.18 | 0.11 | 0.791 | O 94% |
| 79 | 10.31 to 10.96 | 1.11 | 0.09 | 0.785 | O 93% |
| 80 | 10.41 to 11.09 | 1.02 | 0.06 | 0.781 | O 93% |
| 81 | 10.47 to 11.20 | 1.06 | 0.09 | 0.777 | O 92% |
| 82 | 10.60 to 11.47 | 1.08 | 0.08 | 0.771 | O 93% |
| 83 | 10.84 to 11.51 | 1.03 | 0.09 | 0.767 | O 92% |
| 84 | 11.06 to 11.74 | 1.03 | 0.09 | 0.762 | O 92% |
| 85 | 11.16 to 11.87 | 1.08 | 0.09 | 0.757 | O 92% |
| 86 | 11.21 to 12.06 | 1.05 | 0.07 | 0.752 | O 91% |
| 87 | 11.40 to 12.26 | 1.00 | 0.09 | 0.746 | O 92% |
| 88 | 11.49 to 12.42 | 0.95 | 0.12 | 0.740 | O 91% |
| 89 | 11.98 to 12.57 | 0.98 | 0.11 | 0.731 | O 91% |
| 90 | 12.19 to 12.74 | 0.91 | 0.12 | 0.723 | O 91% |
| 91 | 12.32 to 13.15 | 0.93 | 0.09 | 0.714 | O 92% |
| 92 | 12.65 to 13.22 | 0.87 | 0.07 | 0.706 | O 92% |
| 93 | 12.74 to 13.39 | 0.81 | 0.12 | 0.700 | O 93% |
| 94 | 12.89 to 13.66 | 0.80 | 0.09 | 0.692 | O 93% |
| 95 | 12.94 to 14.11 | 0.69 | 0.17 | 0.683 | O 93% |
| 96 | 13.21 to 14.18 | 0.78 | 0.07 | 0.676 | O 93% |
| 97 | 13.46 to 14.43 | 0.75 | 0.08 | 0.668 | O 95% |
| 98 | 13.66 to 14.58 | 0.76 | 0.06 | 0.661 | O 96% |
| 99 | 14.04 to 14.69 | 0.74 | 0.03 | 0.653 | O 97% |
| 100 | 14.38 to 14.86 | 0.72 | 0.03 | 0.645 | O 97% |
| 101 | 14.78 to 15.20 | 0.72 | 0.02 | 0.636 | O 97% |
| 102 | 15.03 to 15.64 | 0.73 | 0.02 | 0.622 | O 96% |
| 103 | 15.20 to 15.79 | 0.68 | 0.02 | 0.612 | O 98% |
| 104 | 15.32 to 15.91 | 0.57 | 0.07 | 0.607 | O 97% |
| 105 | 15.81 to 16.17 | 0.62 | 0.05 | 0.597 | O 96% |
| 106 | 15.89 to 16.53 | 0.56 | 0.04 | 0.589 | O 95% |
| 107 | 16.10 to 16.69 | 0.61 | 0.04 | 0.581 | O 94% |
| 108 | 16.16 to 17.27 | 0.62 | 0.02 | 0.569 | O 93% |

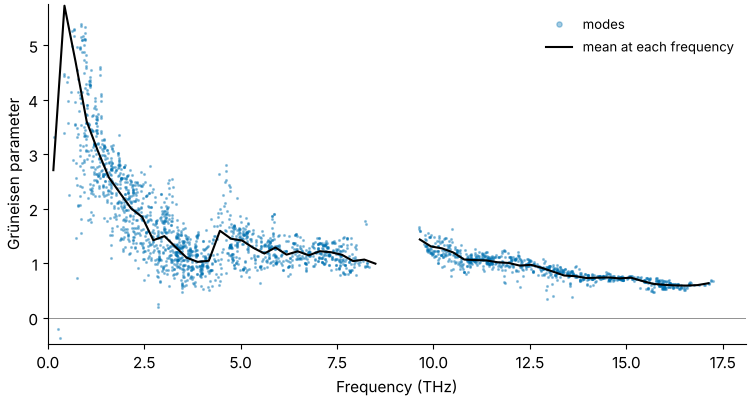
The volume Grüneisen parameters of 2,500 modes of ordering F1-1 picked at random from the mesh, of which 22 lie outside the plot. A positive one softens as the crystal swells. Modes with a negative one hold 0.0% of the heat capacity at 300 K.

#### Expansion to first order

Warming at a fixed cell builds up a thermal pressure, positive in compression, whose slope with temperature is Σ c·γᵢ/V over the modes, where c is a mode's heat capacity. Letting the cell yield turns that into α = S·Σ c·γ/V. At 300 K, Cv = 2.6335 k per atom and V = 15.333 Å³ per atom, so Cv/V = 2.3714 MPa/K.

| Direction | γ, weighted by heat capacity | Thermal pressure's slope (MPa/K) | α (10⁻⁶/K) |
| --- | --- | --- | --- |
| xx | 1.710 | 4.054 | 12.44 |
| yy | 1.654 | 3.923 | 15.24 |
| zz | 1.455 | 3.451 | 30.64 |
| yz | 0.000 | 0.000 | 0.00 |
| xz | 0.050 | 0.119 | 1.22 |
| xy | 0.000 | 0.000 | 0.00 |

The first three add up to a volume coefficient of 58.3×10⁻⁶/K, and the shears are engineering strains. The tensor's principal values are 12.4, 15.2, 30.7×10⁻⁶/K. Zero-point motion alone swells the static cell by 0.66% in volume. The heat capacity at constant pressure adds T·V·α·C·α, which is 0.0720 k per atom at 300 K.

| T (K) | γ = αBV/Cv | α along a (10⁻⁶/K) | along b | along c | α volume | Volume over the static one (%) | Cp (J/(K mol of atoms)) |
| --- | --- | --- | --- | --- | --- | --- | --- |
| 30 | 2.877 | 2.05 | 6.38 | 11.89 | 21.38 | 0.684 | 4.308 |
| 40 | 2.586 | 3.13 | 7.26 | 15.33 | 27.03 | 0.708 | 6.067 |
| 50 | 2.392 | 4.07 | 7.92 | 17.97 | 31.45 | 0.737 | 7.637 |
| 75 | 2.108 | 5.95 | 9.25 | 22.32 | 39.24 | 0.826 | 10.838 |
| 100 | 1.943 | 7.41 | 10.42 | 24.78 | 44.41 | 0.931 | 13.344 |
| 125 | 1.828 | 8.61 | 11.46 | 26.23 | 48.12 | 1.047 | 15.405 |
| 150 | 1.745 | 9.58 | 12.36 | 27.12 | 50.90 | 1.171 | 17.108 |
| 200 | 1.638 | 10.98 | 13.73 | 28.07 | 54.63 | 1.436 | 19.644 |
| 250 | 1.578 | 11.86 | 14.64 | 28.54 | 56.88 | 1.715 | 21.336 |
| 300 | 1.541 | 12.44 | 15.24 | 28.80 | 58.32 | 2.003 | 22.495 |
| 350 | 1.518 | 12.82 | 15.65 | 28.95 | 59.27 | 2.297 | 23.321 |
| 400 | 1.502 | 13.09 | 15.94 | 29.05 | 59.92 | 2.596 | 23.936 |
| 450 | 1.491 | 13.28 | 16.15 | 29.12 | 60.39 | 2.896 | 24.414 |
| 500 | 1.483 | 13.43 | 16.30 | 29.17 | 60.74 | 3.199 | 24.799 |
| 600 | 1.472 | 13.62 | 16.51 | 29.23 | 61.21 | 3.809 | 25.396 |
| 700 | 1.465 | 13.74 | 16.64 | 29.27 | 61.50 | 4.423 | 25.857 |
| 800 | 1.461 | 13.82 | 16.73 | 29.29 | 61.69 | 5.039 | 26.240 |
| 900 | 1.458 | 13.87 | 16.79 | 29.31 | 61.82 | 5.656 | 26.577 |

Under 30 K the mesh is too coarse for the few modes that count. By 1000 K the strain from warming has passed 1.7% in the mean or 3% in one direction, and a theory of first order gives no value.

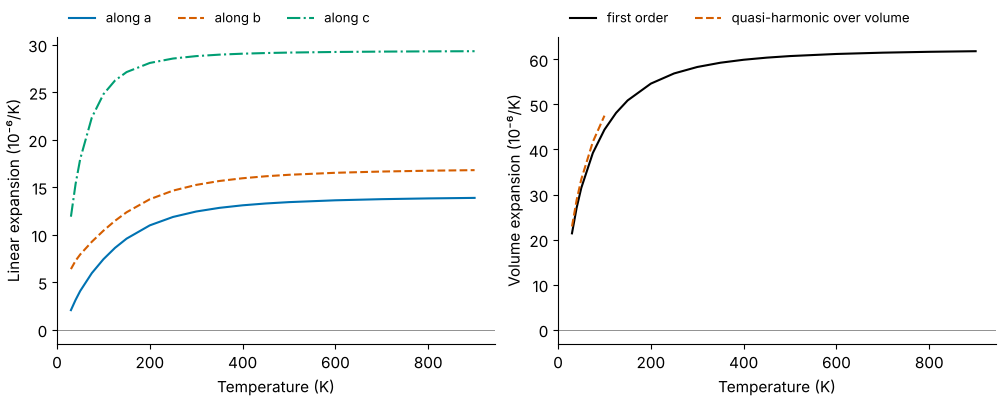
The coefficients of thermal expansion of ordering F1-1, along the conventional cell's axes to first order (left) and of its volume (right). The first-order curves end before the strain from warming passes 1.7% in the mean or 3% in one direction. The quasi-harmonic curve ends where its least free energy leaves the volumes in the fit, or at 1,000 K.

#### The quasi-harmonic approximation over volume

At each of these volumes the cell's shape and the atoms were relaxed in the static potential, and the phonons were calculated again. Energies are in meV per atom, the static one being measured from the static minimum.

| Change (%) | Volume (Å³/atom) | Static energy | Static pressure (GPa) | Lowest mode (THz) | Mean (THz) | Phonons' free energy at 0 K | 300 K | 600 K | 900 K | In the fit |
| --- | --- | --- | --- | --- | --- | --- | --- | --- | --- | --- |
| −3.5 | 14.796 | 4.19 | 2.646 | 0.17 | 7.049 | 43.73 | −8.03 | −132.29 | −295.27 | yes |
| −2.0 | 15.026 | 1.30 | 1.405 | 0.17 | 6.936 | 43.03 | −9.90 | −135.81 | −300.49 | yes |
| −1.0 | 15.180 | 0.31 | 0.666 | 0.16 | 6.865 | 42.59 | −11.16 | −138.19 | −304.01 | yes |
| 0.0 | 15.333 | 0.00 | 0.001 | 0.14 | 6.799 | 42.18 | −12.38 | −140.51 | −307.46 | yes |
| 1.0 | 15.486 | 0.29 | −0.587 | 0.06 | 6.739 | 41.80 | −13.55 | −142.74 | −310.76 | yes |
| 2.0 | 15.640 | 1.10 | −1.096 | 0.06i | 6.683 | 41.46 | −14.72 | −144.98 | −314.09 | no |
| 3.5 | 15.870 | 3.13 | −1.709 | 0.13 | 6.612 | 41.02 | −16.40 | −148.22 | −318.92 | no |
| 5.0 | 16.100 | 5.93 | −2.168 | 0.17i | 6.552 | 40.64 | −17.98 | −151.21 | −323.31 | no |
| 7.0 | 16.406 | 10.25 | −2.239 | 0.10i | 6.553 | 40.65 | −18.30 | −151.93 | −324.46 | no |
| 9.5 | 16.790 | 10.96 | −1.827 | 0.12 | 6.601 | 40.95 | −16.86 | −149.12 | −320.27 | no |

Modes that are imaginary or under 0.1 THz are left out of the sums, and take their entropy with them. So the fit uses the longest run of volumes round the static one in which a real lowest mode keeps a third of its frequency, the share that is left out changes by under 0.05%, the cell relaxed, and the results lie on smooth curves.

The static energy is fitted by a third-order Birch–Murnaghan curve, which gives the calculated pressures within 0.01 GPa, and the phonons' free energy by a parabola, which misses it at 300 K by at most 0.017 meV per atom. Their sum F is least at the equilibrium volume. There B = V·∂²F/∂V², α = (∂s/∂V)/B with s the entropy, and Cp = Cv + T·V·B·α².

| T (K) | Volume (Å³/atom) | B (GPa) | α volume (10⁻⁶/K) | The same to first order | Cp (J/(K mol of atoms)) |
| --- | --- | --- | --- | --- | --- |
| 0 | 15.4329 | 61.8 | 0.0 | 0.0 | 0.000 |
| 50 | 15.4465 | 60.9 | 33.4 | 31.4 | 7.722 |
| 75 | 15.4612 | 60.2 | 41.7 | 39.2 | 10.931 |
| 100 | 15.4785 | 59.4 | 47.5 | 44.4 | 13.446 |

By 125 K the least free energy has left the volumes in the fit, and no value is given.

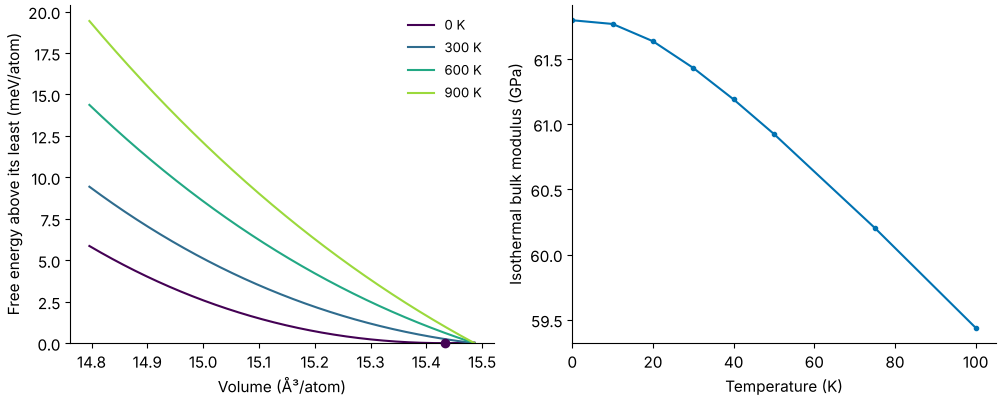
The fitted quasi-harmonic free energy of ordering F1-1 against volume, each curve measured from its own lowest value, with a dot on each minimum that lies inside the range (left). The bulk modulus is the curvature at the minimum (right).

#### Error bars

The first-order calculation was repeated with a supercell of 1116 atoms, a mesh of 14×6×2 and strains of ±1.0%. Its lowest mode is 0.24 THz. At 300 K the two runs give the following.

| Run | α along a (10⁻⁶/K) | along b | along c | α volume | γ = αBV/Cv | Static B (GPa) | Cp (J/(K mol of atoms)) | Entropy (J/(K mol of atoms)) |
| --- | --- | --- | --- | --- | --- | --- | --- | --- |
| Main | 12.44 | 15.24 | 28.80 | 58.32 | 1.54 | 62.68 | 22.49 | 32.38 |
| Repeated | 12.24 | 14.90 | 29.41 | 58.04 | 1.53 | 62.67 | 22.49 | 32.38 |

The route over volume ends at 100 K, so the two theories' difference there is carried to 300 K in proportion to the temperature.

The potential was tested against r²SCAN+rVV10 in a cell of 36 atoms of ordering F1-1, at rest and with every atom moved at random by about 0.06 Å along each axis, one way and then the opposite way. The part of the forces that changes sign is harmonic, and the part that keeps its sign is anharmonic.

| Part | DFT's rms force (eV/Å) | The potential's over DFT's, by least squares | Rms miss |
| --- | --- | --- | --- |
| Harmonic | 0.6949 | 0.99 | 3% |
| Anharmonic | 0.1312 | 1.00 | 8% |

Scaling each set of constants to match DFT gives a further row. The expansion goes as the cubic constants over the square of the harmonic ones, γ as their plain ratio, B as the harmonic ones, and the entropy as −1.5R times their logarithm.

| Value | Source | Arithmetic | Change |
| --- | --- | --- | --- |
| Volume expansion, first order (10⁻⁶/K) | supercell, mesh and strain | 58.04 − 58.32 | −0.28 |
| Volume expansion, first order (10⁻⁶/K) | the two theories | (47.51 − 44.41) × 300/100 | 9.30 |
| Volume expansion, first order (10⁻⁶/K) | the overall force ratio to DFT | 58.32 × (0.99²/1.00 − 1) | −1.16 |
| Grüneisen parameter, αBV/Cv | supercell, mesh and strain | 1.53 − 1.54 | −0.01 |
| Grüneisen parameter, αBV/Cv | the two theories | 9.30 × 0.0264, which is BV/Cv in 10⁶ K | 0.25 |
| Grüneisen parameter, αBV/Cv | the overall force ratio to DFT | 1.54 × (0.99/1.00 − 1) | −0.02 |
| Cp (J/(K mol of atoms)) | supercell, mesh and strain | 22.49 − 22.49 | 0.00 |
| Cp (J/(K mol of atoms)) | the expansion's bar | 2 × 9.38/58.32 × 0.60, which is Cp − Cv | 0.19 |
| Vibrational entropy (J/(K mol of atoms)) | supercell, mesh and strain | 32.38 − 32.38 | 0.00 |
| Vibrational entropy (J/(K mol of atoms)) | the overall force ratio to DFT | 1.5R × ln 0.99 | −0.13 |
| Static bulk modulus (GPa) | supercell, mesh and strain | 62.67 − 62.68 | −0.01 |
| Static bulk modulus (GPa) | the overall force ratio to DFT | 62.68 × (1/0.99 − 1) | 0.63 |

A value's bar is the root of the sum of the squares of its changes, and at least one in the last place that is printed.

### Ordering F1-37

The ordering (Cm, 36 atoms) was taken from DFT and relaxed again in the learned potential, since phonons need a structure at rest in the forces that are used. Its volume went from 15.421 to 15.288 Å³ per atom, a change of −0.9%, and the furthest that an atom moved within the cell was 0.071 Å. The conventional cell is then a = 16.793, b = 3.194 and c = 21.500 Å, with α = 90.0°, β = 107.4° and γ = 90.0°.

The force constants come from moving each of the 36 atoms of the primitive cell by ±0.02 Å along three axes, in a supercell of 2628 atoms whose shortest repeat is 36.4 Å. On a mesh of 20×8×4 wave vectors, which avoids Γ, the frequencies reach 17.28 THz and average 6.80 THz. The lowest is 0.16 THz, so none is imaginary.

The mesh's modes are spread as follows, per atom of the crystal. Each mode is divided among the elements by their shares of its kinetic energy.

| Frequency (THz) | All | Na | Ag | In | O | Hg |
| --- | --- | --- | --- | --- | --- | --- |
| 0.00 to 0.58 | 0.0170 | 0.0002 | 0.0056 | 0.0007 | 0.0002 | 0.0103 |
| 0.58 to 1.15 | 0.1634 | 0.0010 | 0.0508 | 0.0035 | 0.0010 | 0.1071 |
| 1.15 to 1.73 | 0.2259 | 0.0017 | 0.0558 | 0.0085 | 0.0022 | 0.1577 |
| 1.73 to 2.30 | 0.1967 | 0.0030 | 0.0810 | 0.0170 | 0.0040 | 0.0917 |
| 2.30 to 2.88 | 0.1860 | 0.0052 | 0.0945 | 0.0319 | 0.0064 | 0.0481 |
| 2.88 to 3.46 | 0.2117 | 0.0095 | 0.0890 | 0.0620 | 0.0081 | 0.0431 |
| 3.46 to 4.03 | 0.1916 | 0.0090 | 0.0702 | 0.0761 | 0.0068 | 0.0295 |
| 4.03 to 4.61 | 0.1341 | 0.0295 | 0.0385 | 0.0500 | 0.0056 | 0.0105 |
| 4.61 to 5.18 | 0.1469 | 0.0897 | 0.0070 | 0.0439 | 0.0048 | 0.0015 |
| 5.18 to 5.76 | 0.1068 | 0.0623 | 0.0034 | 0.0366 | 0.0042 | 0.0003 |
| 5.76 to 6.34 | 0.0981 | 0.0589 | 0.0016 | 0.0331 | 0.0044 | 0.0001 |
| 6.34 to 6.91 | 0.0955 | 0.0645 | 0.0010 | 0.0260 | 0.0039 | 0.0001 |
| 6.91 to 7.49 | 0.1222 | 0.0941 | 0.0003 | 0.0234 | 0.0043 | 0.0001 |
| 7.49 to 8.06 | 0.0917 | 0.0547 | 0.0002 | 0.0317 | 0.0050 | 0.0000 |
| 8.06 to 8.64 | 0.0125 | 0.0066 | 0.0000 | 0.0049 | 0.0009 | 0.0000 |
| 9.22 to 9.79 | 0.0194 | 0.0005 | 0.0000 | 0.0009 | 0.0179 | 0.0000 |
| 9.79 to 10.37 | 0.0972 | 0.0016 | 0.0000 | 0.0042 | 0.0914 | 0.0000 |
| 10.37 to 10.94 | 0.1089 | 0.0012 | 0.0001 | 0.0055 | 0.1021 | 0.0000 |
| 10.94 to 11.52 | 0.1173 | 0.0013 | 0.0001 | 0.0082 | 0.1077 | 0.0000 |
| 11.52 to 12.10 | 0.0865 | 0.0009 | 0.0001 | 0.0059 | 0.0796 | 0.0000 |
| 12.10 to 12.67 | 0.0730 | 0.0005 | 0.0001 | 0.0056 | 0.0668 | 0.0000 |
| 12.67 to 13.25 | 0.0850 | 0.0006 | 0.0001 | 0.0060 | 0.0783 | 0.0000 |
| 13.25 to 13.82 | 0.0707 | 0.0004 | 0.0001 | 0.0040 | 0.0661 | 0.0000 |
| 13.82 to 14.40 | 0.0679 | 0.0004 | 0.0001 | 0.0025 | 0.0650 | 0.0000 |
| 14.40 to 14.98 | 0.0767 | 0.0005 | 0.0001 | 0.0018 | 0.0743 | 0.0000 |
| 14.98 to 15.55 | 0.0516 | 0.0003 | 0.0001 | 0.0010 | 0.0502 | 0.0000 |
| 15.55 to 16.13 | 0.0796 | 0.0008 | 0.0001 | 0.0019 | 0.0768 | 0.0000 |
| 16.13 to 16.70 | 0.0521 | 0.0008 | 0.0001 | 0.0022 | 0.0489 | 0.0000 |
| 16.70 to 17.28 | 0.0142 | 0.0003 | 0.0001 | 0.0009 | 0.0130 | 0.0000 |

#### Heat capacity and entropy

With x = hν/kT, a mode adds k·x²eˣ/(eˣ − 1)² to the heat capacity, k[x/(eˣ − 1) − ln(1 − e⁻ˣ)] to the entropy, and hν/2 + kT ln(1 − e⁻ˣ) to the free energy. These are averaged over the mesh, and given per atom. The mean square frequency is 68.87 THz², which corresponds to a Debye temperature of (h/k)·√(5⟨ν²⟩/3) = 514 K.

| T (K) | Free energy (meV) | Energy (meV) | Entropy (k) | Cv (k) | Cv (J/(g K)) |
| --- | --- | --- | --- | --- | --- |
| 0 | 42.16 | 42.16 | 0.0000 | 0.0000 | 0.0000 |
| 30 | 41.91 | 42.66 | 0.2910 | 0.5093 | 0.0531 |
| 40 | 41.59 | 43.20 | 0.4671 | 0.7217 | 0.0753 |
| 50 | 41.11 | 43.90 | 0.6489 | 0.9112 | 0.0950 |
| 75 | 39.22 | 46.30 | 1.0947 | 1.2947 | 0.1350 |
| 100 | 36.41 | 49.42 | 1.5094 | 1.5918 | 0.1660 |
| 125 | 32.74 | 53.12 | 1.8915 | 1.8337 | 0.1913 |
| 150 | 28.28 | 57.29 | 2.2439 | 2.0318 | 0.2119 |
| 200 | 17.23 | 66.71 | 2.8712 | 2.3220 | 0.2422 |
| 250 | 3.67 | 77.15 | 3.4110 | 2.5103 | 0.2618 |
| 300 | −12.06 | 88.25 | 3.8804 | 2.6344 | 0.2748 |
| 350 | −29.69 | 99.80 | 4.2933 | 2.7187 | 0.2836 |
| 400 | −49.00 | 111.64 | 4.6604 | 2.7778 | 0.2897 |
| 450 | −69.80 | 123.71 | 4.9901 | 2.8205 | 0.2942 |
| 500 | −91.95 | 135.93 | 5.2890 | 2.8523 | 0.2975 |
| 600 | −139.85 | 160.71 | 5.8132 | 2.8952 | 0.3020 |
| 700 | −191.92 | 185.79 | 6.2616 | 2.9220 | 0.3048 |
| 800 | −247.61 | 211.05 | 6.6531 | 2.9398 | 0.3066 |
| 900 | −306.46 | 236.44 | 7.0001 | 2.9521 | 0.3079 |
| 1000 | −368.15 | 261.92 | 7.3116 | 2.9611 | 0.3089 |

#### Stiffness

The cell was strained by ±0.6% in each of the six Voigt directions, with shears as engineering strains, and its atoms were relaxed each time. x, y and z are the Cartesian axes in which the conventional cell's unit vectors are a = (−1.000, 0.000, 0.000), b = (0.000, 1.000, 0.000), c = (0.298, 0.000, −0.954). Stresses are in GPa, and positive in tension.

| Strain | xx | yy | zz | yz | xz | xy | Energy (meV/atom) | Largest shift (Å) |
| --- | --- | --- | --- | --- | --- | --- | --- | --- |
| +xx | 0.942 | 0.344 | 0.226 | 0.000 | 0.031 | 0.000 | 0.272 | 0.024 |
| −xx | −0.982 | −0.362 | −0.237 | 0.000 | −0.030 | 0.000 | 0.280 | 0.022 |
| +yy | 0.348 | 0.874 | 0.192 | 0.000 | 0.001 | 0.000 | 0.253 | 0.026 |
| −yy | −0.358 | −0.912 | −0.203 | 0.000 | −0.004 | 0.000 | 0.260 | 0.025 |
| +zz | 0.222 | 0.187 | 0.537 | 0.000 | 0.013 | 0.000 | 0.156 | 0.032 |
| −zz | −0.242 | −0.210 | −0.581 | 0.000 | −0.017 | 0.000 | 0.165 | 0.027 |
| +yz | −0.001 | 0.001 | 0.000 | 0.043 | 0.002 | −0.007 | 0.012 | 0.037 |
| −yz | −0.001 | 0.001 | 0.000 | −0.043 | 0.002 | 0.007 | 0.012 | 0.037 |
| +xz | 0.030 | 0.001 | 0.011 | 0.000 | 0.143 | 0.000 | 0.042 | 0.017 |
| −xz | −0.032 | −0.004 | −0.018 | 0.000 | −0.143 | 0.000 | 0.042 | 0.017 |
| +xy | −0.003 | 0.000 | −0.001 | −0.007 | −0.001 | 0.291 | 0.083 | 0.015 |
| −xy | −0.003 | 0.000 | −0.001 | 0.007 | −0.001 | −0.291 | 0.083 | 0.015 |

Each column of the stiffness is the difference between two such stresses over 0.012. So C₁₁ = (0.942 − (−0.982))/0.012 = 160.3 GPa. Making the matrix symmetric and giving it the relaxed structure's symmetry changes no entry by more than 0.1 GPa.

| C (GPa) | xx | yy | zz | yz | xz | xy |
| --- | --- | --- | --- | --- | --- | --- |
| xx | 160.3 | 58.8 | 38.6 | 0.0 | 5.2 | 0.0 |
| yy | 58.8 | 148.8 | 33.0 | 0.0 | 0.4 | 0.0 |
| zz | 38.6 | 33.0 | 93.2 | 0.0 | 2.5 | 0.0 |
| yz | 0.0 | 0.0 | 0.0 | 7.1 | 0.0 | −1.1 |
| xz | 5.2 | 0.4 | 2.5 | 0.0 | 23.8 | 0.0 |
| xy | 0.0 | 0.0 | 0.0 | −1.1 | 0.0 | 48.5 |

Its least eigenvalue is 7.1 GPa, so it resists every strain. Its inverse is the compliance S, and one over the sum of S's upper left nine entries is the static bulk modulus under even pressure, 67.1 GPa.

#### Grüneisen parameters

The force constants were calculated again in each of the twelve strained cells. A mode with eigenvector e and angular frequency ω then has γᵢ = −⟨e|∂D/∂εᵢ|e⟩/(2ω²) = −∂ln ω/∂εᵢ, where D is the dynamical matrix, and its volume parameter is the mean of γ along x, y and z. The optical modes at Γ are these. Each tensor is given the relaxed structure's symmetry, since a supercell can have less. Modes within 0.005 THz share their mean. No separate long-range electric term is added to the phonons, so the splitting of longitudinal from transverse optical modes is missing at Γ and rough near it.

| Mode | THz | Mostly | γ xx | γ yy | γ zz | γ volume |
| --- | --- | --- | --- | --- | --- | --- |
| 4 | 0.40 | In 42% | −1.19 | −3.63 | −1.68 | −2.17 |
| 5 | 0.65 | Hg 60% | −0.28 | −0.21 | 3.35 | 0.95 |
| 6 | 0.70 | In 43% | 1.11 | 1.70 | 4.19 | 2.33 |
| 7 | 0.83 | Hg 62% | 1.42 | 1.37 | 4.62 | 2.47 |
| 8 | 1.00 | Hg 96% | 2.97 | 1.68 | 6.00 | 3.55 |
| 9 | 1.02 | Hg 62% | 2.21 | 3.60 | 6.32 | 4.04 |
| 10 | 1.08 | Hg 86% | 2.90 | 0.23 | 3.34 | 2.16 |
| 11 | 1.10 | Hg 92% | 1.34 | −0.34 | 3.21 | 1.40 |
| 12 | 1.22 | Hg 80% | 0.94 | 1.19 | 3.86 | 2.00 |
| 13 | 1.27 | Hg 70% | 4.59 | 2.36 | 3.67 | 3.54 |
| 14 | 1.30 | Hg 65% | 2.12 | −0.11 | 3.15 | 1.72 |
| 15 | 1.36 | In 49% | 1.37 | 1.36 | 2.75 | 1.82 |
| 16 | 1.46 | In 58% | 2.42 | 1.31 | 3.42 | 2.38 |
| 17 | 1.53 | Hg 68% | 3.01 | 1.45 | 2.86 | 2.44 |
| 18 | 1.53 | Ag 67% | 1.35 | 0.24 | 3.44 | 1.68 |
| 19 | 1.55 | Hg 62% | 2.51 | 1.76 | 3.15 | 2.48 |
| 20 | 1.61 | Hg 67% | 2.69 | 1.66 | 4.00 | 2.78 |
| 21 | 1.78 | Hg 57% | 1.94 | 1.50 | 2.32 | 1.92 |
| 22 | 1.86 | Ag 72% | 1.25 | −0.14 | 4.29 | 1.80 |
| 23 | 1.95 | Ag 71% | 2.17 | 1.50 | 3.62 | 2.43 |
| 24 | 2.02 | Ag 82% | 2.10 | −0.36 | 2.23 | 1.32 |
| 25 | 2.12 | Ag 61% | 0.84 | 1.35 | 3.70 | 1.96 |
| 26 | 2.17 | Hg 63% | 2.91 | 1.17 | 0.97 | 1.68 |
| 27 | 2.32 | Ag 55% | 2.00 | 1.10 | 1.39 | 1.50 |
| 28 | 2.39 | Ag 91% | 2.30 | −0.24 | 2.29 | 1.45 |
| 29 | 2.43 | Hg 43% | 3.36 | 1.52 | 1.89 | 2.26 |
| 30 | 2.64 | Ag 88% | 1.08 | −0.76 | 1.96 | 0.76 |
| 31 | 2.72 | Ag 94% | 1.01 | −0.65 | 1.76 | 0.71 |
| 32 | 2.73 | In 42% | 1.48 | 1.18 | 1.95 | 1.54 |
| 33 | 2.86 | Hg 34% | 2.19 | 1.12 | 1.66 | 1.66 |
| 34 | 3.01 | In 67% | 0.50 | 0.68 | 1.18 | 0.78 |
| 35 | 3.04 | Ag 57% | 2.26 | 1.44 | 2.93 | 2.21 |
| 36 | 3.11 | In 70% | 1.37 | 0.79 | 0.89 | 1.02 |
| 37 | 3.19 | Ag 47% | 2.80 | 1.34 | 2.12 | 2.09 |
| 38 | 3.28 | In 36% | 1.55 | 0.91 | 1.60 | 1.35 |
| 39 | 3.36 | Ag 56% | 1.98 | 1.25 | 1.93 | 1.72 |
| 40 | 3.46 | Ag 50% | 2.83 | 1.25 | 1.57 | 1.89 |
| 41 | 3.53 | In 76% | 1.07 | −0.15 | 0.29 | 0.41 |
| 42 | 3.54 | Ag 65% | 1.27 | 0.97 | 1.76 | 1.34 |
| 43 | 3.56 | In 69% | 1.44 | 0.25 | 0.42 | 0.70 |
| 44 | 3.69 | In 67% | 1.80 | 0.51 | 1.20 | 1.17 |
| 45 | 3.69 | Ag 56% | 1.80 | 0.51 | 1.20 | 1.17 |
| 46 | 3.77 | In 85% | 1.12 | 0.03 | 0.37 | 0.51 |
| 47 | 3.94 | Ag 71% | 0.59 | 0.58 | 1.59 | 0.92 |
| 48 | 4.12 | Na 75% | 1.38 | 1.56 | 2.21 | 1.71 |
| 49 | 4.21 | Ag 57% | 2.25 | 1.21 | 1.73 | 1.73 |
| 50 | 4.23 | Ag 83% | 1.10 | 0.84 | 1.53 | 1.16 |
| 51 | 4.40 | Na 90% | 2.87 | 0.94 | 2.50 | 2.10 |
| 52 | 4.48 | Na 87% | 1.11 | 2.35 | 2.20 | 1.89 |
| 53 | 4.70 | Ag 45% | 1.91 | 0.90 | 1.86 | 1.56 |
| 54 | 4.75 | Na 82% | 0.65 | 1.28 | 0.83 | 0.92 |
| 55 | 4.77 | Na 79% | 2.71 | 1.96 | 3.42 | 2.70 |
| 56 | 4.82 | Na 78% | 0.66 | 1.53 | 1.12 | 1.10 |
| 57 | 4.94 | Na 91% | 1.36 | 2.02 | 1.81 | 1.73 |
| 58 | 5.11 | Na 91% | 1.17 | 1.95 | 1.81 | 1.64 |
| 59 | 5.49 | Na 54% | 2.45 | 0.67 | 0.91 | 1.34 |
| 60 | 5.65 | Na 45% | 2.28 | 0.89 | 1.13 | 1.43 |
| 61 | 5.89 | In 49% | 1.93 | 0.97 | 1.03 | 1.31 |
| 62 | 6.21 | Na 57% | 2.04 | 1.23 | 1.44 | 1.57 |
| 63 | 6.44 | In 70% | 1.89 | 0.77 | 0.50 | 1.05 |
| 64 | 6.56 | In 53% | 1.67 | 0.98 | 0.90 | 1.18 |
| 65 | 6.76 | Na 86% | 2.67 | 0.73 | 1.43 | 1.61 |
| 66 | 6.99 | Na 86% | 2.38 | 0.49 | 1.01 | 1.29 |
| 67 | 7.24 | Na 77% | 1.37 | 1.27 | 1.67 | 1.44 |
| 68 | 7.40 | Na 85% | 1.07 | 1.12 | 1.22 | 1.14 |
| 69 | 7.65 | Na 65% | 1.39 | 1.44 | 1.57 | 1.47 |
| 70 | 7.84 | Na 72% | 1.05 | 1.13 | 1.29 | 1.16 |
| 71 | 7.93 | Na 64% | 0.72 | 1.02 | 0.79 | 0.84 |
| 72 | 8.35 | Na 87% | 0.03 | 0.39 | −0.30 | 0.04 |
| 73 | 9.60 | O 94% | 1.33 | 2.67 | 0.91 | 1.64 |
| 74 | 9.79 | O 96% | 1.15 | 2.06 | 0.90 | 1.37 |
| 75 | 9.88 | O 93% | 2.83 | 0.21 | 0.68 | 1.24 |
| 76 | 9.97 | O 95% | 2.52 | 0.35 | 0.87 | 1.24 |
| 77 | 10.04 | O 93% | 0.93 | 1.66 | 0.51 | 1.03 |
| 78 | 10.22 | O 82% | 2.59 | 0.35 | 0.73 | 1.22 |
| 79 | 10.23 | O 83% | 2.58 | 0.42 | 0.71 | 1.24 |
| 80 | 10.24 | O 96% | 0.64 | 2.04 | 1.06 | 1.25 |
| 81 | 10.45 | O 93% | 0.89 | 1.75 | 0.39 | 1.01 |
| 82 | 10.52 | O 97% | 0.50 | 1.66 | 0.83 | 0.99 |
| 83 | 10.75 | O 90% | 1.94 | 0.69 | 0.13 | 0.92 |
| 84 | 11.02 | O 90% | 2.06 | 1.08 | 0.46 | 1.20 |
| 85 | 11.06 | O 88% | 0.76 | 2.15 | 0.70 | 1.20 |
| 86 | 11.13 | O 87% | 0.57 | 1.98 | 0.72 | 1.09 |
| 87 | 11.37 | O 88% | 1.51 | 1.62 | 0.34 | 1.16 |
| 88 | 11.49 | O 89% | 1.77 | 1.04 | 0.29 | 1.04 |
| 89 | 12.21 | O 90% | 0.60 | 1.26 | 0.67 | 0.84 |
| 90 | 12.22 | O 90% | 0.31 | 1.01 | 0.09 | 0.47 |
| 91 | 12.38 | O 90% | 0.87 | 1.50 | −0.10 | 0.76 |
| 92 | 12.63 | O 93% | 0.67 | 1.43 | 0.63 | 0.91 |
| 93 | 12.81 | O 92% | 0.56 | 1.45 | 0.45 | 0.82 |
| 94 | 12.85 | O 92% | 1.15 | 1.46 | 0.17 | 0.93 |
| 95 | 13.11 | O 83% | −0.54 | 0.36 | −1.49 | −0.56 |
| 96 | 13.32 | O 93% | 1.19 | 0.75 | −0.04 | 0.63 |
| 97 | 13.56 | O 93% | 1.02 | 1.29 | 0.24 | 0.85 |
| 98 | 13.79 | O 98% | 1.77 | 0.17 | 0.23 | 0.73 |
| 99 | 14.03 | O 96% | 1.21 | 0.64 | 0.31 | 0.72 |
| 100 | 14.30 | O 98% | 1.42 | 0.49 | 0.34 | 0.75 |
| 101 | 14.77 | O 97% | 1.31 | 0.36 | 0.20 | 0.62 |
| 102 | 15.55 | O 96% | 0.88 | 0.75 | 0.04 | 0.55 |
| 103 | 15.79 | O 94% | 0.75 | 0.95 | 0.11 | 0.60 |
| 104 | 15.87 | O 95% | 0.94 | 0.86 | 0.42 | 0.74 |
| 105 | 16.16 | O 93% | 0.81 | 1.01 | 0.34 | 0.72 |
| 106 | 16.37 | O 94% | 0.90 | 0.61 | 0.12 | 0.54 |
| 107 | 16.61 | O 93% | 0.91 | 0.88 | 0.31 | 0.70 |
| 108 | 17.24 | O 91% | 0.78 | 0.89 | 0.37 | 0.68 |

Over the whole mesh, with the branches numbered by frequency at each wave vector:

| Branch | Range (THz) | Mean γ | Its standard deviation | Heat capacity at 300 K (k) | Mostly |
| --- | --- | --- | --- | --- | --- |
| 1 | 0.16 to 0.84 | 5.73 | 3.26 | 0.999 | Hg 62% |
| 2 | 0.21 to 0.90 | 3.84 | 1.38 | 0.999 | Hg 60% |
| 3 | 0.33 to 0.98 | 3.43 | 1.20 | 0.999 | Hg 64% |
| 4 | 0.54 to 1.11 | 3.36 | 0.79 | 0.998 | Hg 65% |
| 5 | 0.65 to 1.17 | 3.07 | 0.78 | 0.998 | Hg 64% |
| 6 | 0.74 to 1.22 | 3.04 | 0.65 | 0.997 | Hg 65% |
| 7 | 0.89 to 1.30 | 2.83 | 0.51 | 0.997 | Hg 72% |
| 8 | 0.99 to 1.40 | 2.75 | 0.47 | 0.997 | Hg 73% |
| 9 | 1.01 to 1.48 | 2.56 | 0.38 | 0.996 | Hg 75% |
| 10 | 1.08 to 1.56 | 2.67 | 0.31 | 0.996 | Hg 78% |
| 11 | 1.10 to 1.62 | 2.59 | 0.31 | 0.996 | Hg 79% |
| 12 | 1.18 to 1.71 | 2.52 | 0.18 | 0.995 | Hg 78% |
| 13 | 1.23 to 1.78 | 2.43 | 0.27 | 0.995 | Hg 69% |
| 14 | 1.30 to 1.80 | 2.33 | 0.31 | 0.994 | Hg 65% |
| 15 | 1.32 to 1.92 | 2.28 | 0.30 | 0.994 | Hg 56% |
| 16 | 1.43 to 1.99 | 2.28 | 0.33 | 0.993 | Hg 59% |
| 17 | 1.50 to 2.04 | 2.16 | 0.20 | 0.993 | Hg 50% |
| 18 | 1.53 to 2.17 | 2.12 | 0.27 | 0.992 | Hg 49% |
| 19 | 1.55 to 2.27 | 1.97 | 0.29 | 0.991 | Hg 45% |
| 20 | 1.61 to 2.39 | 1.99 | 0.31 | 0.990 | Ag 42% |
| 21 | 1.82 to 2.50 | 1.98 | 0.31 | 0.989 | Ag 45% |
| 22 | 1.86 to 2.63 | 2.02 | 0.35 | 0.988 | Ag 54% |
| 23 | 1.96 to 2.74 | 1.88 | 0.30 | 0.987 | Ag 55% |
| 24 | 2.01 to 2.82 | 1.82 | 0.24 | 0.987 | Ag 55% |
| 25 | 2.10 to 2.92 | 1.72 | 0.33 | 0.986 | Ag 51% |
| 26 | 2.16 to 3.05 | 1.68 | 0.37 | 0.985 | Ag 49% |
| 27 | 2.28 to 3.15 | 1.52 | 0.30 | 0.984 | Ag 48% |
| 28 | 2.39 to 3.24 | 1.48 | 0.27 | 0.983 | Ag 50% |
| 29 | 2.41 to 3.26 | 1.44 | 0.35 | 0.982 | Ag 42% |
| 30 | 2.54 to 3.34 | 1.30 | 0.33 | 0.981 | Ag 49% |
| 31 | 2.60 to 3.40 | 1.28 | 0.33 | 0.980 | Ag 37% |
| 32 | 2.63 to 3.43 | 1.19 | 0.36 | 0.980 | Ag 39% |
| 33 | 2.74 to 3.51 | 1.19 | 0.38 | 0.979 | Ag 37% |
| 34 | 2.78 to 3.59 | 1.36 | 0.42 | 0.978 | Ag 40% |
| 35 | 2.85 to 3.62 | 1.40 | 0.45 | 0.977 | In 35% |
| 36 | 2.90 to 3.68 | 1.27 | 0.32 | 0.976 | In 38% |
| 37 | 2.95 to 3.71 | 1.26 | 0.32 | 0.975 | Ag 42% |
| 38 | 3.02 to 3.77 | 1.33 | 0.39 | 0.974 | Ag 38% |
| 39 | 3.16 to 3.82 | 1.23 | 0.30 | 0.973 | Ag 43% |
| 40 | 3.32 to 3.94 | 1.20 | 0.39 | 0.972 | In 46% |
| 41 | 3.43 to 4.06 | 1.17 | 0.29 | 0.970 | Ag 49% |
| 42 | 3.49 to 4.44 | 1.21 | 0.44 | 0.968 | In 49% |
| 43 | 3.55 to 4.47 | 1.06 | 0.31 | 0.967 | In 40% |
| 44 | 3.66 to 4.60 | 1.16 | 0.29 | 0.965 | In 47% |
| 45 | 3.76 to 4.64 | 1.26 | 0.52 | 0.963 | In 38% |
| 46 | 3.84 to 4.82 | 1.29 | 0.29 | 0.960 | In 39% |
| 47 | 3.94 to 4.89 | 1.69 | 0.69 | 0.958 | Na 41% |
| 48 | 4.12 to 4.96 | 1.50 | 0.29 | 0.955 | Na 50% |
| 49 | 4.18 to 5.10 | 1.50 | 0.34 | 0.954 | Na 48% |
| 50 | 4.23 to 5.17 | 1.47 | 0.37 | 0.952 | Na 54% |
| 51 | 4.26 to 5.31 | 1.50 | 0.36 | 0.950 | Na 62% |
| 52 | 4.33 to 5.80 | 1.29 | 0.30 | 0.946 | In 46% |
| 53 | 4.54 to 5.82 | 1.39 | 0.37 | 0.944 | Na 52% |
| 54 | 4.68 to 5.92 | 1.38 | 0.30 | 0.941 | Na 65% |
| 55 | 4.78 to 6.06 | 1.28 | 0.27 | 0.938 | Na 60% |
| 56 | 4.83 to 6.16 | 1.24 | 0.22 | 0.936 | Na 58% |
| 57 | 4.92 to 6.30 | 1.19 | 0.24 | 0.933 | Na 62% |
| 58 | 4.94 to 6.50 | 1.21 | 0.31 | 0.930 | Na 65% |
| 59 | 5.12 to 6.56 | 1.32 | 0.18 | 0.927 | Na 69% |
| 60 | 5.16 to 6.72 | 1.28 | 0.16 | 0.924 | Na 75% |
| 61 | 5.49 to 6.79 | 1.24 | 0.23 | 0.921 | Na 67% |
| 62 | 5.70 to 6.96 | 1.38 | 0.28 | 0.918 | Na 70% |
| 63 | 5.84 to 7.04 | 1.34 | 0.26 | 0.914 | Na 71% |
| 64 | 6.37 to 7.17 | 1.29 | 0.23 | 0.909 | Na 67% |
| 65 | 6.67 to 7.33 | 1.29 | 0.17 | 0.903 | Na 65% |
| 66 | 6.94 to 7.39 | 1.33 | 0.11 | 0.899 | Na 80% |
| 67 | 7.06 to 7.43 | 1.31 | 0.06 | 0.896 | Na 78% |
| 68 | 7.15 to 7.58 | 1.29 | 0.21 | 0.893 | Na 70% |
| 69 | 7.30 to 7.71 | 1.28 | 0.24 | 0.887 | Na 66% |
| 70 | 7.47 to 7.90 | 1.12 | 0.20 | 0.883 | Na 57% |
| 71 | 7.53 to 8.08 | 1.12 | 0.17 | 0.880 | Na 59% |
| 72 | 7.68 to 8.37 | 1.13 | 0.18 | 0.874 | Na 59% |
| 73 | 9.61 to 10.08 | 1.39 | 0.14 | 0.818 | O 93% |
| 74 | 9.68 to 10.21 | 1.38 | 0.12 | 0.815 | O 93% |
| 75 | 9.90 to 10.38 | 1.36 | 0.18 | 0.808 | O 95% |
| 76 | 9.96 to 10.52 | 1.18 | 0.18 | 0.803 | O 94% |
| 77 | 10.08 to 10.66 | 1.29 | 0.18 | 0.798 | O 95% |
| 78 | 10.19 to 10.80 | 1.18 | 0.12 | 0.792 | O 94% |
| 79 | 10.25 to 10.93 | 1.11 | 0.11 | 0.786 | O 93% |
| 80 | 10.39 to 11.03 | 1.08 | 0.09 | 0.782 | O 93% |
| 81 | 10.49 to 11.19 | 1.12 | 0.10 | 0.778 | O 93% |
| 82 | 10.60 to 11.45 | 1.11 | 0.11 | 0.772 | O 93% |
| 83 | 10.75 to 11.55 | 1.08 | 0.08 | 0.768 | O 92% |
| 84 | 11.00 to 11.69 | 1.08 | 0.08 | 0.763 | O 93% |
| 85 | 11.16 to 11.85 | 1.10 | 0.07 | 0.758 | O 92% |
| 86 | 11.24 to 12.02 | 1.08 | 0.07 | 0.753 | O 91% |
| 87 | 11.36 to 12.25 | 1.02 | 0.11 | 0.747 | O 92% |
| 88 | 11.49 to 12.38 | 1.00 | 0.10 | 0.741 | O 92% |
| 89 | 11.98 to 12.56 | 1.00 | 0.11 | 0.732 | O 91% |
| 90 | 12.13 to 12.75 | 0.91 | 0.16 | 0.723 | O 91% |
| 91 | 12.33 to 13.13 | 0.98 | 0.08 | 0.714 | O 92% |
| 92 | 12.63 to 13.22 | 0.89 | 0.08 | 0.707 | O 92% |
| 93 | 12.76 to 13.36 | 0.83 | 0.14 | 0.700 | O 93% |
| 94 | 12.87 to 13.73 | 0.83 | 0.08 | 0.692 | O 93% |
| 95 | 12.94 to 14.09 | 0.72 | 0.13 | 0.684 | O 93% |
| 96 | 13.19 to 14.20 | 0.79 | 0.11 | 0.676 | O 93% |
| 97 | 13.43 to 14.43 | 0.79 | 0.07 | 0.668 | O 95% |
| 98 | 13.62 to 14.58 | 0.78 | 0.07 | 0.662 | O 96% |
| 99 | 14.02 to 14.67 | 0.76 | 0.03 | 0.654 | O 97% |
| 100 | 14.32 to 14.87 | 0.75 | 0.03 | 0.645 | O 97% |
| 101 | 14.77 to 15.17 | 0.75 | 0.04 | 0.637 | O 97% |
| 102 | 15.04 to 15.58 | 0.75 | 0.04 | 0.622 | O 96% |
| 103 | 15.24 to 15.79 | 0.69 | 0.03 | 0.612 | O 98% |
| 104 | 15.27 to 15.91 | 0.60 | 0.08 | 0.608 | O 97% |
| 105 | 15.78 to 16.15 | 0.64 | 0.06 | 0.598 | O 96% |
| 106 | 15.89 to 16.44 | 0.59 | 0.04 | 0.590 | O 95% |
| 107 | 16.08 to 16.71 | 0.65 | 0.03 | 0.582 | O 94% |
| 108 | 16.16 to 17.28 | 0.65 | 0.02 | 0.570 | O 93% |

#### Expansion to first order

Warming at a fixed cell builds up a thermal pressure, positive in compression, whose slope with temperature is Σ c·γᵢ/V over the modes, where c is a mode's heat capacity. Letting the cell yield turns that into α = S·Σ c·γ/V. At 300 K, Cv = 2.6344 k per atom and V = 15.288 Å³ per atom, so Cv/V = 2.3791 MPa/K.

| Direction | γ, weighted by heat capacity | Thermal pressure's slope (MPa/K) | α (10⁻⁶/K) |
| --- | --- | --- | --- |
| xx | 1.612 | 3.836 | 12.07 |
| yy | 1.627 | 3.872 | 15.38 |
| zz | 1.442 | 3.431 | 26.51 |
| yz | 0.000 | 0.000 | 0.00 |
| xz | 0.003 | 0.006 | −5.34 |
| xy | 0.000 | 0.000 | 0.00 |

The first three add up to a volume coefficient of 54.0×10⁻⁶/K, and the shears are engineering strains. The tensor's principal values are 11.6, 15.4, 27.0×10⁻⁶/K. Zero-point motion alone swells the static cell by 0.66% in volume. The heat capacity at constant pressure adds T·V·α·C·α, which is 0.0654 k per atom at 300 K.

| T (K) | γ = αBV/Cv | α along a (10⁻⁶/K) | along b | along c | α volume | Volume over the static one (%) | Cp (J/(K mol of atoms)) |
| --- | --- | --- | --- | --- | --- | --- | --- |
| 30 | 2.569 | 1.44 | 6.65 | 9.46 | 17.61 | 0.681 | 4.241 |
| 40 | 2.354 | 2.50 | 7.58 | 12.80 | 22.87 | 0.701 | 6.014 |
| 50 | 2.208 | 3.47 | 8.25 | 15.44 | 27.09 | 0.726 | 7.599 |
| 75 | 1.991 | 5.44 | 9.56 | 19.88 | 34.70 | 0.804 | 10.821 |
| 100 | 1.859 | 6.97 | 10.69 | 22.42 | 39.84 | 0.898 | 13.333 |
| 125 | 1.765 | 8.21 | 11.70 | 23.93 | 43.57 | 1.002 | 15.393 |
| 150 | 1.696 | 9.21 | 12.57 | 24.88 | 46.38 | 1.115 | 17.093 |
| 200 | 1.606 | 10.62 | 13.90 | 25.93 | 50.18 | 1.357 | 19.618 |
| 250 | 1.553 | 11.50 | 14.79 | 26.45 | 52.49 | 1.614 | 21.300 |
| 300 | 1.522 | 12.07 | 15.38 | 26.75 | 53.96 | 1.881 | 22.447 |
| 350 | 1.501 | 12.45 | 15.79 | 26.93 | 54.94 | 2.153 | 23.262 |
| 400 | 1.487 | 12.71 | 16.07 | 27.05 | 55.62 | 2.429 | 23.867 |
| 450 | 1.478 | 12.90 | 16.28 | 27.13 | 56.10 | 2.709 | 24.335 |
| 500 | 1.471 | 13.04 | 16.43 | 27.19 | 56.46 | 2.990 | 24.710 |
| 600 | 1.461 | 13.23 | 16.64 | 27.27 | 56.94 | 3.558 | 25.287 |
| 700 | 1.455 | 13.35 | 16.77 | 27.32 | 57.24 | 4.129 | 25.728 |
| 800 | 1.451 | 13.43 | 16.85 | 27.35 | 57.44 | 4.702 | 26.093 |
| 900 | 1.449 | 13.48 | 16.91 | 27.37 | 57.57 | 5.277 | 26.411 |

Under 30 K the mesh is too coarse for the few modes that count. By 1000 K the strain from warming has passed 1.7% in the mean or 3% in one direction, and a theory of first order gives no value.

#### The quasi-harmonic approximation over volume

At each of these volumes the cell's shape and the atoms were relaxed in the static potential, and the phonons were calculated again. Energies are in meV per atom, the static one being measured from the static minimum.

| Change (%) | Volume (Å³/atom) | Static energy | Static pressure (GPa) | Lowest mode (THz) | Mean (THz) | Phonons' free energy at 0 K | 300 K | 600 K | 900 K | In the fit |
| --- | --- | --- | --- | --- | --- | --- | --- | --- | --- | --- |
| −3.5 | 14.753 | 4.38 | 2.760 | 0.02i | 7.057 | 43.78 | −7.68 | −131.59 | −294.21 | no |
| −2.0 | 14.982 | 1.36 | 1.476 | 0.06 | 6.941 | 43.06 | −9.56 | −135.12 | −299.45 | yes |
| −1.0 | 15.135 | 0.33 | 0.704 | 0.11 | 6.867 | 42.60 | −10.83 | −137.51 | −302.99 | yes |
| 0.0 | 15.288 | 0.00 | 0.000 | 0.16 | 6.796 | 42.16 | −12.06 | −139.85 | −306.46 | yes |
| 1.0 | 15.441 | 0.31 | −0.640 | 0.14 | 6.730 | 41.75 | −13.24 | −142.08 | −309.76 | yes |
| 2.0 | 15.594 | 1.20 | −1.217 | 0.10 | 6.668 | 41.36 | −14.41 | −144.30 | −313.07 | yes |
| 3.5 | 15.823 | 3.48 | −1.939 | 0.05 | 6.582 | 40.83 | −16.18 | −147.68 | −318.09 | no |
| 5.0 | 16.052 | 6.64 | −2.439 | 0.04 | 6.517 | 40.43 | −17.65 | −150.51 | −322.29 | no |
| 7.0 | 16.358 | 11.76 | −2.879 | 0.17i | 6.456 | 40.05 | −19.06 | −153.17 | −326.21 | no |
| 9.5 | 16.740 | 13.93 | −1.943 | 0.12 | 6.585 | 40.85 | −16.11 | −147.55 | −317.90 | no |

Modes that are imaginary or under 0.1 THz are left out of the sums, and take their entropy with them. So the fit uses the longest run of volumes round the static one in which a real lowest mode keeps a third of its frequency, the share that is left out changes by under 0.05%, the cell relaxed, and the results lie on smooth curves.

The static energy is fitted by a third-order Birch–Murnaghan curve, which gives the calculated pressures within 0.01 GPa, and the phonons' free energy by a parabola, which misses it at 300 K by at most 0.010 meV per atom. Their sum F is least at the equilibrium volume. There B = V·∂²F/∂V², α = (∂s/∂V)/B with s the entropy, and Cp = Cv + T·V·B·α².

| T (K) | Volume (Å³/atom) | B (GPa) | α volume (10⁻⁶/K) | The same to first order | Cp (J/(K mol of atoms)) |
| --- | --- | --- | --- | --- | --- |
| 0 | 15.3884 | 65.9 | 0.0 | 0.0 | 0.000 |
| 50 | 15.3993 | 65.4 | 28.1 | 27.1 | 7.684 |
| 75 | 15.4118 | 64.9 | 36.0 | 34.7 | 10.914 |
| 100 | 15.4268 | 64.4 | 41.4 | 39.8 | 13.432 |
| 125 | 15.4436 | 63.9 | 45.4 | 43.6 | 15.498 |
| 150 | 15.4616 | 63.4 | 48.5 | 46.4 | 17.201 |
| 200 | 15.5011 | 62.4 | 52.9 | 50.2 | 19.728 |
| 250 | 15.5433 | 61.3 | 55.8 | 52.5 | 21.406 |
| 300 | 15.5874 | 60.2 | 57.8 | 54.0 | 22.550 |

By 350 K the least free energy has left the volumes in the fit, and no value is given.

#### Error bars

The first-order calculation was repeated with a supercell of 1116 atoms, a mesh of 14×6×2 and strains of ±1.0%. Its lowest mode is 0.24 THz. At 300 K the two runs give the following.

| Run | α along a (10⁻⁶/K) | along b | along c | α volume | γ = αBV/Cv | Static B (GPa) | Cp (J/(K mol of atoms)) | Entropy (J/(K mol of atoms)) |
| --- | --- | --- | --- | --- | --- | --- | --- | --- |
| Main | 12.07 | 15.38 | 26.75 | 53.96 | 1.52 | 67.09 | 22.45 | 32.26 |
| Repeated | 12.01 | 15.39 | 26.86 | 54.00 | 1.52 | 67.18 | 22.45 | 32.26 |

The fit over volume was repeated without an outer volume.

| Fit | B (GPa) | α volume (10⁻⁶/K) |
| --- | --- | --- |
| All volumes | 60.22 | 57.79 |
| Without the smallest | 59.96 | 58.28 |

The potential was tested against r²SCAN+rVV10 in a cell of 36 atoms of ordering F1-37, at rest and with every atom moved at random by about 0.06 Å along each axis, one way and then the opposite way. The part of the forces that changes sign is harmonic, and the part that keeps its sign is anharmonic.

| Part | DFT's rms force (eV/Å) | The potential's over DFT's, by least squares | Rms miss |
| --- | --- | --- | --- |
| Harmonic | 0.7354 | 1.00 | 3% |
| Anharmonic | 0.1156 | 0.98 | 15% |

Scaling each set of constants to match DFT gives a further row. The expansion goes as the cubic constants over the square of the harmonic ones, γ as their plain ratio, B as the harmonic ones, and the entropy as −1.5R times their logarithm.

| Value | Source | Arithmetic | Change |
| --- | --- | --- | --- |
| Volume expansion, first order (10⁻⁶/K) | supercell, mesh and strain | 54.00 − 53.96 | 0.04 |
| Volume expansion, first order (10⁻⁶/K) | the two theories | 57.79 − 53.96 | 3.83 |
| Volume expansion, first order (10⁻⁶/K) | the overall force ratio to DFT | 53.96 × (1.00²/0.98 − 1) | 1.10 |
| Volume expansion, quasi-harmonic over volume (10⁻⁶/K) | the two theories | 53.96 − 57.79 | −3.83 |
| Volume expansion, quasi-harmonic over volume (10⁻⁶/K) | the fit's range | 58.28 − 57.79 | 0.49 |
| Volume expansion, quasi-harmonic over volume (10⁻⁶/K) | the overall force ratio to DFT | 57.79 × (1.00²/0.98 − 1) | 1.18 |
| Grüneisen parameter, αBV/Cv | supercell, mesh and strain | 1.52 − 1.52 | 0.00 |
| Grüneisen parameter, αBV/Cv | the two theories | 3.83 × 0.0282, which is BV/Cv in 10⁶ K | 0.11 |
| Grüneisen parameter, αBV/Cv | the overall force ratio to DFT | 1.52 × (1.00/0.98 − 1) | 0.03 |
| Cp (J/(K mol of atoms)) | supercell, mesh and strain | 22.45 − 22.45 | 0.00 |
| Cp (J/(K mol of atoms)) | the expansion's bar | 2 × 3.99/53.96 × 0.54, which is Cp − Cv | 0.08 |
| Vibrational entropy (J/(K mol of atoms)) | supercell, mesh and strain | 32.26 − 32.26 | 0.00 |
| Vibrational entropy (J/(K mol of atoms)) | the overall force ratio to DFT | 1.5R × ln 1.00 | 0.00 |
| Static bulk modulus (GPa) | supercell, mesh and strain | 67.18 − 67.09 | 0.09 |
| Static bulk modulus (GPa) | the overall force ratio to DFT | 67.09 × (1/1.00 − 1) | 0.00 |
| Bulk modulus, quasi-harmonic over volume (GPa) | the fit's range | 59.96 − 60.22 | −0.26 |
| Bulk modulus, quasi-harmonic over volume (GPa) | the overall force ratio to DFT | 60.22 × (1/1.00 − 1) | 0.00 |

A value's bar is the root of the sum of the squares of its changes, and at least one in the last place that is printed.

### The polymorph's values

| At 300 K | Value | Error bar | The bar covers | Spread among orderings |
| --- | --- | --- | --- | --- |
| Volume expansion, first order (10⁻⁶/K) | 57.1 | ±7.8 | supercell, mesh and strain; the two theories; the overall force ratio to DFT | 2.0 |
| Grüneisen parameter, αBV/Cv | 1.54 | ±0.21 | supercell, mesh and strain; the two theories; the overall force ratio to DFT | 0.01 |
| Cp (J/(K mol of atoms)) | 22.48 | ±0.16 | supercell, mesh and strain; the expansion's bar | 0.02 |
| Vibrational entropy (J/(K mol of atoms)) | 32.34 | ±0.09 | supercell, mesh and strain; the overall force ratio to DFT | 0.05 |
| Static bulk modulus (GPa) | 63.9 | ±0.5 | supercell, mesh and strain; the overall force ratio to DFT | 2.0 |
| Cp (J/(g K)) | 0.282 | ±0.002 | supercell, mesh and strain; the expansion's bar | 0.000 |
| Debye temperature of the hot limit, from the mean square frequency (K) | 515 | not calculated | nothing | 0 |

The linear expansion of ordering F1-1 at 300 K, to first order and in 10⁻⁶/K, is:

| Run | Along a | Along b | Along c | Least principal value | Middle | Greatest |
| --- | --- | --- | --- | --- | --- | --- |
| Main | 12.4 | 15.2 | 28.8 | 12.4 | 15.2 | 30.7 |
| Repeated with other settings | 12.2 | 14.9 | 29.4 | 12.2 | 14.9 | 30.9 |

As a test, six supercells were drawn from the harmonic phonons' own distribution of displacements, with zero-point motion. This is the rms force that the harmonic constants miss in them, as a share of the whole, at the first of 100, 300 and 600 K where it passes 40%. The test's supercell is smaller than the phonons', and has harmonic constants of its own. A large share need not shift an element's mean frequency much.

| T (K) | All atoms of ordering F1-1 | O | Na | Ag | In | Hg |
| --- | --- | --- | --- | --- | --- | --- |
| 300 | 28% | 22% | 26% | 43% | 22% | 51% |
| 600 | 43% | 31% | 37% | 67% | 31% | 60% |

| T (K) | All atoms of ordering F1-37 | Na | Ag | In | O | Hg |
| --- | --- | --- | --- | --- | --- | --- |
| 300 | 28% | 27% | 48% | 23% | 23% | 43% |
| 600 | 52% | 36% | 74% | 31% | 31% | 79% |

Each error bar is the weighted mean of the orderings' own. No bar covers anharmonicity beyond the quasi-harmonic level or the functional's error. The test against DFT enters only as overall ratios of the forces in a fixed cell, and strains nothing, so the potential's error can be far over these bars, most of all in the bulk modulus. In ordering F1-1 43% of the rms force at 600 K isn't harmonic, so its values at that temperature and above are rough. For Hg in ordering F1-1 51% of the rms force isn't harmonic at 300 K, so that element's motion is rough from there. In ordering F1-37 52% of the rms force at 600 K isn't harmonic, so its values at that temperature and above are rough. For Ag in ordering F1-37 48% of the rms force isn't harmonic at 300 K, so that element's motion is rough from there. No separate long-range electric term is added to the phonons, so the splitting of longitudinal from transverse optical modes is missing at Γ and rough near it. Values above room temperature assume that the phase survives. The electrons' heat capacity is left out.

